# Simulated properties of Sr3V5F26, polymorph S2 (part 1 of 2)

The nominal charges in Sr3V5F26 are Sr +2, V +4 and F -1. A structure search gave the polymorphs and their orderings their names. “The learned potential” is the interatomic potential of that search. PET-MAD and PET-OMat are open learned potentials, and are named wherever they're used. Our DFT code, like VASP, is a plane-wave DFT code. These logs supplement a report on the compound, whose other calculations supply the inputs that aren't derived here.

S2, an ordered state, as relaxed in r²SCAN+rVV10 with no U, in fractional coordinates:
P1; a 5.145, b 8.889, c 10.954, α 67.7, β 85.5, γ 80.7
Sr 0.070 0.263 0.531
Sr 0.951 0.498 0.879
Sr 0.978 0.036 0.163
V 0.331 0.866 0.871
V 0.500 0.348 0.211
V 0.669 0.886 0.551
V 0.505 0.261 0.826
V 0.528 0.653 0.349
F 0.283 0.218 0.970
F 0.595 0.714 0.946
F 0.683 0.825 0.226
F 0.379 0.030 0.489
F 0.196 0.896 0.020
F 0.691 0.305 0.677
F 0.896 0.710 0.642
F 0.194 0.338 0.728
F 0.791 0.208 0.935
F 0.329 0.455 0.062
F 0.871 0.951 0.402
F 0.460 0.818 0.714
F 0.689 0.272 0.357
F 0.088 0.736 0.884
F 0.138 0.040 0.758
F 0.213 0.769 0.300
F 0.557 0.034 0.851
F 0.488 0.474 0.819
F 0.188 0.336 0.302
F 0.370 0.479 0.465
F 0.793 0.031 0.603
F 0.843 0.543 0.407
F 0.519 0.742 0.486
F 0.825 0.346 0.111
F 0.490 0.144 0.207
F 0.528 0.564 0.216
Sr has 8 to 10 F at 2.36–2.82 Å; V has 6 F at 1.76–1.98 Å.
By those neighbours, the Sr polyhedra share corners and faces with one another and form chains; the V polyhedra share corners with one another and form isolated groups. All the bonds between cations and anions together form a three-dimensional network.

A calculation below may use another cell or other axes, or relax the structure again.

## Magnetism of Sr3V5F26, polymorph S2

The report has this polymorph's magnetic study, which fixed its Hubbard U as follows.

Our DFT code, linear response in r²SCAN+U, polymorph S2, in a first state, with U in = V 4.0 eV, cell repeated 2×1×1
Crystal: 68 atoms, lattice volume = 914.375 Å³
V (atom 26 and its equivalents): n₀ = 2.8205, χ₀ = -0.3007 eV⁻¹, χ = -0.1190 eV⁻¹, U = 5.076 eV
V (atom 27 and its equivalents): n₀ = 2.8234, χ₀ = -0.3029 eV⁻¹, χ = -0.1197 eV⁻¹, U = 5.052 eV
V (atom 28 and its equivalents): n₀ = 2.8074, χ₀ = -0.3030 eV⁻¹, χ = -0.1197 eV⁻¹, U = 5.052 eV
V (atom 29 and its equivalents): n₀ = 2.8219, χ₀ = -0.3039 eV⁻¹, χ = -0.1205 eV⁻¹, U = 5.011 eV
V (atom 30 and its equivalents): n₀ = 2.7986, χ₀ = -0.3019 eV⁻¹, χ = -0.1200 eV⁻¹, U = 5.018 eV

Our DFT code, linear response in r²SCAN+U, polymorph S2, in the lowest state of that study, with U in = V 5.04 eV, cell repeated 2×1×1
Crystal: 68 atoms, lattice volume = 914.375 Å³
V (atom 26 and its equivalents): n₀ = 2.7835, χ₀ = -0.2923 eV⁻¹, χ = -0.1178 eV⁻¹, U = 5.070 eV
V (atom 27 and its equivalents): n₀ = 2.7859, χ₀ = -0.2942 eV⁻¹, χ = -0.1184 eV⁻¹, U = 5.047 eV
V (atom 28 and its equivalents): n₀ = 2.7699, χ₀ = -0.2943 eV⁻¹, χ = -0.1184 eV⁻¹, U = 5.046 eV
V (atom 29 and its equivalents): n₀ = 2.7838, χ₀ = -0.2947 eV⁻¹, χ = -0.1191 eV⁻¹, U = 5.005 eV
V (atom 30 and its equivalents): n₀ = 2.7606, χ₀ = -0.2927 eV⁻¹, χ = -0.1187 eV⁻¹, U = 5.012 eV

U by element, polymorph S2. The U used comes from the state before the last search, as the mean over that element's sites, and the last column is how far it moves when recalculated in that search's lowest state
element  U used (eV)  from             change (eV)
V        5.04         linear response  0.0

## The Hubbard U of Sr3V5F26, polymorph S2

Semilocal functionals spread the electrons of a partly filled d or f shell too far, because each electron partly repels itself. DFT+U adds a penalty on fractional occupations of that shell, and its strength U has to come from somewhere. Here it is calculated in two ways, in VASP 6.6.1 with r²SCAN.

The structure is polymorph S2. These are its lattice vectors in Å, and its atoms with their fractional coordinates:

```
   5.1452   -0.0010   -0.0427
   1.4350    8.7719   -0.0129
   0.9464    4.0803   10.1211
1 F 0.2828 0.2183 0.9702
2 F 0.5955 0.7139 0.9464
3 F 0.6831 0.8248 0.2261
4 F 0.3785 0.0296 0.4886
5 F 0.1958 0.8960 0.0197
6 F 0.6911 0.3051 0.6772
7 F 0.8959 0.7104 0.6415
8 F 0.1944 0.3378 0.7283
9 F 0.7907 0.2079 0.9347
10 F 0.3290 0.4549 0.0616
11 F 0.8708 0.9511 0.4020
12 F 0.4602 0.8181 0.7143
13 F 0.6888 0.2720 0.3569
14 F 0.0884 0.7361 0.8838
15 F 0.1375 0.0397 0.7578
16 F 0.2130 0.7694 0.3004
17 F 0.5571 0.0338 0.8511
18 F 0.4879 0.4739 0.8195
19 F 0.1879 0.3363 0.3024
20 F 0.3698 0.4789 0.4651
21 F 0.7933 0.0306 0.6032
22 F 0.8432 0.5432 0.4071
23 F 0.5193 0.7416 0.4860
24 F 0.8246 0.3461 0.1113
25 F 0.4896 0.1435 0.2071
26 F 0.5280 0.5644 0.2162
27 V 0.3310 0.8659 0.8714
28 V 0.4998 0.3476 0.2109
29 V 0.6693 0.8863 0.5505
30 V 0.5048 0.2611 0.8264
31 V 0.5277 0.6527 0.3491
32 Sr 0.0699 0.2633 0.5315
33 Sr 0.9511 0.4979 0.8793
34 Sr 0.9777 0.0361 0.1634
```

### The U that matches a hybrid functional

A hybrid functional removes part of the same self-interaction error as a U does, with no parameter for each element. So one way to fix U is to ask at which value r²SCAN+U leaves the same moment on the open shell as HSE06 does. That moment measures how far the shell's electrons are shared with its neighbours. All these runs have the cell of 34 atoms, a 3×2×2 k-mesh and a cutoff of 500 eV, so that they can be compared directly. The U has Dudarev's form, in which it stands for U − J. Every run starts from the orbitals at U = 4 eV, directly or through its neighbours in U, and is restarted if it doesn't settle, sometimes from free atoms. The inputs shown are excerpts, and the cycles shown are the last start's last. HSE06 has PRECFOCK = Fast. In the tables of moments, ion 27 is V, ion 28 is V, ion 29 is V, ion 30 is V, ion 31 is V.

#### r²SCAN+U at U = 0 eV

```
DAV:  17    -0.338155573176E+03   -0.64494E-04   -0.94729E-05  4251   0.778E-02    0.163E-01
DAV:  18    -0.338155595307E+03   -0.22131E-04   -0.79516E-05  3666   0.719E-02
   1 F= -.33815560E+03 E0= -.33815560E+03  d E =-.165576E-17  mag=     5.0000

 magnetization (x)
# of ion       s       p       d       f       tot
   27        0.003   0.005   0.896   0.000   0.905
   28        0.003   0.005   0.905   0.000   0.914
   29        0.003   0.005   0.911   0.000   0.920
   30        0.003   0.005   0.922   0.000   0.931
   31        0.003   0.005   0.911   0.000   0.920
```

| Spin | Highest filled level (eV) | Lowest empty level (eV) |
| --- | --- | --- |
| 1 | 1.5382 | 2.0928 |
| 2 | -1.4683 | 2.8487 |

The gap is 2.0928 − (1.5382) = 0.5546 eV.

#### r²SCAN+U at U = 2 eV

```
DAV:  13    -0.332128253789E+03    0.25569E-03   -0.24149E-04  6402   0.104E-01    0.121E-01
DAV:  14    -0.332128259647E+03   -0.58583E-05   -0.15315E-04  5412   0.112E-01
   1 F= -.33212826E+03 E0= -.33212826E+03  d E =-.235273E-16  mag=     5.0000

 magnetization (x)
# of ion       s       p       d       f       tot
   27        0.003   0.005   0.923   0.000   0.932
   28        0.003   0.005   0.924   0.000   0.933
   29        0.003   0.005   0.924   0.000   0.932
   30        0.003   0.005   0.921   0.000   0.930
   31        0.003   0.005   0.922   0.000   0.931
```

| Spin | Highest filled level (eV) | Lowest empty level (eV) |
| --- | --- | --- |
| 1 | 0.6742 | 2.3481 |
| 2 | -1.4126 | 3.1085 |

The gap is 2.3481 − (0.6742) = 1.6739 eV.

#### r²SCAN+U at U = 4 eV

```
ENCUT = 500
LASPH = True
LMAXMIX = 6
EDIFF = 3.4e-05
ISMEAR = 0
SIGMA = 0.03
ISPIN = 2
LDAU = True
LDAUTYPE = 2
LDAUL = -1 2 -1
LDAUU = 0 4 0
LDAUJ = 0 0 0
METAGGA = R2SCAN
ISTART = 0
ICHARG = 2
```

```
DAV:  37    -0.326359619643E+03   -0.96965E-04   -0.18389E-04  4665   0.905E-02    0.125E-02
DAV:  38    -0.326359631010E+03   -0.11366E-04   -0.17280E-04  3936   0.921E-02
   1 F= -.32635963E+03 E0= -.32635963E+03  d E =-.160076E-17  mag=     5.0000

 magnetization (x)
# of ion       s       p       d       f       tot
   27        0.003   0.005   0.937   0.000   0.946
   28        0.003   0.005   0.937   0.000   0.946
   29        0.003   0.005   0.936   0.000   0.945
   30        0.003   0.006   0.932   0.000   0.941
   31        0.003   0.005   0.933   0.000   0.942
```

| Spin | Highest filled level (eV) | Lowest empty level (eV) |
| --- | --- | --- |
| 1 | -0.1169 | 2.6583 |
| 2 | -1.3740 | 3.4546 |

The gap is 2.6583 − (-0.1169) = 2.7752 eV.

#### r²SCAN+U at U = 6 eV

```
DAV:  11    -0.320831361693E+03   -0.11720E-03   -0.10198E-04  4980   0.120E-01    0.112E-01
DAV:  12    -0.320831341343E+03    0.20350E-04   -0.14720E-04  5403   0.122E-01
   1 F= -.32083134E+03 E0= -.32083134E+03  d E =-.650886E-49  mag=     5.0000

 magnetization (x)
# of ion       s       p       d       f       tot
   27        0.003   0.006   0.947   0.000   0.957
   28        0.003   0.006   0.947   0.000   0.957
   29        0.003   0.005   0.946   0.000   0.955
   30        0.003   0.006   0.942   0.000   0.952
   31        0.003   0.006   0.944   0.000   0.953
```

| Spin | Highest filled level (eV) | Lowest empty level (eV) |
| --- | --- | --- |
| 1 | -0.6614 | 3.0031 |
| 2 | -1.3266 | 3.8328 |

The gap is 3.0031 − (-0.6614) = 3.6645 eV.

#### r²SCAN+U at U = 8 eV

```
DAV:  12    -0.315537342288E+03   -0.85654E-04   -0.43374E-05  3819   0.824E-02    0.212E-02
DAV:  13    -0.315537356059E+03   -0.13772E-04   -0.29686E-05  3495   0.742E-02
   1 F= -.31553736E+03 E0= -.31553736E+03  d E =-.241906E-37  mag=     5.0000

 magnetization (x)
# of ion       s       p       d       f       tot
   27        0.003   0.006   0.956   0.000   0.966
   28        0.003   0.006   0.956   0.000   0.966
   29        0.003   0.006   0.955   0.000   0.964
   30        0.004   0.006   0.951   0.000   0.961
   31        0.003   0.006   0.953   0.000   0.962
```

| Spin | Highest filled level (eV) | Lowest empty level (eV) |
| --- | --- | --- |
| 1 | -0.9504 | 3.3732 |
| 2 | -1.2813 | 4.2315 |

The gap is 3.3732 − (-0.9504) = 4.3236 eV.

#### r²SCAN+U at U = 10 eV

```
DAV:  15    -0.310473594348E+03    0.50818E-04   -0.39272E-05  3360   0.818E-02    0.223E-02
DAV:  16    -0.310473607091E+03   -0.12743E-04   -0.29922E-05  3540   0.664E-02
   1 F= -.31047361E+03 E0= -.31047361E+03  d E =-.580172E-13  mag=     5.0000

 magnetization (x)
# of ion       s       p       d       f       tot
   27        0.004   0.006   0.964   0.000   0.974
   28        0.004   0.006   0.964   0.000   0.974
   29        0.004   0.006   0.962   0.000   0.972
   30        0.004   0.006   0.959   0.000   0.969
   31        0.003   0.006   0.961   0.000   0.971
```

| Spin | Highest filled level (eV) | Lowest empty level (eV) |
| --- | --- | --- |
| 1 | -1.0862 | 3.7646 |
| 2 | -1.2384 | 4.6459 |

The gap is 3.7646 − (-1.0862) = 4.8508 eV.

#### HSE06

```
ENCUT = 500
LASPH = True
LMAXMIX = 6
EDIFF = 0.000136
ISMEAR = 0
SIGMA = 0.03
ISPIN = 2
GGA = PE
LHFCALC = True
HFSCREEN = 0.20787
PRECFOCK = Fast
ISTART = 1
ICHARG = 0
```

```
DAV:   4    -0.284094299531E+03    0.11493E-05   -0.48744E-05  3840   0.720E-02    0.517E-02
DAV:   5    -0.284094304850E+03   -0.53191E-05   -0.44731E-05  3840   0.659E-02
   1 F= -.28409430E+03 E0= -.28409430E+03  d E =-.826514E-27  mag=     5.0000

 magnetization (x)
# of ion       s       p       d       f       tot
   27        0.003   0.005   0.912   0.000   0.920
   28        0.003   0.005   0.913   0.000   0.921
   29        0.003   0.005   0.912   0.000   0.919
   30        0.003   0.005   0.908   0.000   0.916
   31        0.003   0.005   0.910   0.000   0.917
```

| Spin | Highest filled level (eV) | Lowest empty level (eV) |
| --- | --- | --- |
| 1 | -0.2901 | 2.7323 |
| 2 | -2.4997 | 3.3580 |

The gap is 2.7323 − (-0.2901) = 3.0224 eV.

#### Matching

The gap matches HSE06's at U = 4 + 2 × (3.0224 − 2.7752) / (3.6645 − 2.7752) = 4.56 eV. Between those runs, 0.1 eV of gap is worth 0.22 eV of U.

The gap reaches half of HSE06's at U = 0 + 2 × (1.5112 − 0.5546) / (1.6739 − 0.5546) = 1.71 eV. No shell that gets a U is given a lower one, so that the crystal stays clearly an insulator, as it is in HSE06.

V's mean moment is 0.9110 μB in HSE06, and 0.9090 and 0.9228 at U = 0 and 2 eV. So U = 0 + 2 × (0.9110 − 0.9090) / (0.9228 − 0.9090) = 0.29 eV. Atom by atom the same working gives 1.19, 0.84, 0.15, none, none, and those that match have a standard deviation of 0.43 eV. The moment changes by 0.0069 μB per eV there, so its last printed digit is worth 0.14 eV. In quadrature these give ± 0.45 eV, which is numerical only.

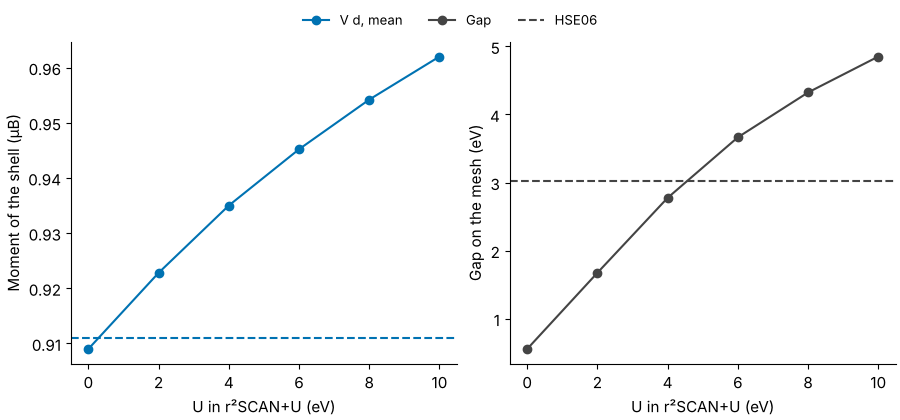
The open shell's moment (left) and the gap (right) in r²SCAN+U against U. The dashed lines are HSE06's values on the same cell and k-mesh.

### Linear response

The exact energy is straight between whole numbers of electrons, and a semilocal functional's is curved. DFT+U assumes that the same should hold for one shell. Linear response measures that curvature. The levels of one atom's shell are lowered by a small amount α, and the shell's electrons N are counted. With the density held the answer is χ₀ = dN/dα, which comes from the orbitals mixing anew, and in a metal also from their refilling. Once the density is self-consistent it is χ, which the electrons' repulsion has made smaller. Then U = 1/χ − 1/χ₀. In VASP the shift is LDAUTYPE = 3, whose LDAUU and LDAUJ lower the two spins' levels. It can't be joined with a U, so the state that answers is plain r²SCAN's. A meta-GGA's potential depends on the kinetic-energy density too, so that is held along with the density. The occupation matrices are held with them, which is why the bare count is read from the table of charges. Only the shifted atom's own answer is inverted, and not the matrix over all sites.

#### V (atom 30), in a cell of 34 atoms

The cell is the primitive one, which puts the shifted atom's nearest image 5.15 Å away, and the k-mesh is 3×2×2. The shifted atom is made a species of its own, so these outputs number the ions anew, with it as ion 1. Of the other V, ion 31 lies 3.61 Å from it, ion 32 lies 4.56 Å from it, ion 33 lies 5.22 Å from it, ion 34 lies 5.06 Å from it.

The main lines of the ground state's input and its cycles, both from its last start if it needed several, the shell's occupation matrix for each spin, and the charges and moments:

```
ENCUT = 500
LASPH = True
LMAXMIX = 6
EDIFF = 6.800000000000001e-07
ISMEAR = 0
SIGMA = 0.03
ISPIN = 2
METAGGA = R2SCAN
LDAU = True
LDAUTYPE = 3
LDAUL = 2 -1 -1 2
LDAUU = 0 0 0 0
LDAUJ = 0 0 0 0
ISTART = 0
ICHARG = 2
```

```
       N       E                     dE             d eps       ncg     rms          rms(c)
DAV:   1     0.579867477815E+04    0.57987E+04   -0.12890E+05  6250   0.174E+03
DAV:   2     0.608900966866E+03   -0.51898E+04   -0.50017E+04  7450   0.922E+02
DAV:   3    -0.363145842315E+03   -0.97205E+03   -0.91133E+03 10490   0.473E+02
DAV:   4    -0.504619193782E+03   -0.14147E+03   -0.13876E+03 11060   0.230E+02
DAV:   5    -0.517983788460E+03   -0.13365E+02   -0.13065E+02 10780   0.635E+01
DAV:   6    -0.519703396395E+03   -0.17196E+01   -0.16510E+01 11140   0.228E+01    0.524E+01
DAV:   7    -0.351797527075E+03    0.16791E+03   -0.48648E+01 10110   0.739E+01    0.338E+01
DAV:   8    -0.338280354872E+03    0.13517E+02   -0.38491E+01 10770   0.419E+01    0.269E+01
DAV:   9    -0.337828962212E+03    0.45139E+00   -0.12629E+01 10960   0.306E+01    0.251E+01
DAV:  10    -0.337398763282E+03    0.43020E+00   -0.50663E+00 10710   0.143E+01    0.193E+01
DAV:  11    -0.337756763913E+03   -0.35800E+00   -0.16626E+00 10620   0.106E+01    0.157E+01
DAV:  12    -0.337946812316E+03   -0.19005E+00   -0.14097E+00 10440   0.130E+01    0.721E+00
DAV:  13    -0.337926680784E+03    0.20132E-01   -0.74167E-01 10730   0.736E+00    0.382E+00
DAV:  14    -0.338168618465E+03   -0.24194E+00   -0.34606E-01 10670   0.727E+00    0.275E+00
DAV:  15    -0.338153587071E+03    0.15031E-01   -0.77993E-02 10900   0.285E+00    0.169E+00
DAV:  16    -0.338150292014E+03    0.32951E-02   -0.20314E-02 10650   0.195E+00    0.101E+00
DAV:  17    -0.338155399543E+03   -0.51075E-02   -0.19347E-02 10600   0.168E+00    0.426E-01
DAV:  18    -0.338155509648E+03   -0.11010E-03   -0.53060E-03 10740   0.724E-01    0.307E-01
DAV:  19    -0.338155533488E+03   -0.23840E-04   -0.90923E-04 11100   0.236E-01    0.206E-01
DAV:  20    -0.338155578461E+03   -0.44973E-04   -0.91888E-04 10050   0.282E-01    0.100E-01
DAV:  21    -0.338155476978E+03    0.10148E-03   -0.43068E-04 10640   0.168E-01    0.692E-02
DAV:  22    -0.338155443539E+03    0.33439E-04   -0.13604E-04 11120   0.900E-02    0.483E-02
DAV:  23    -0.338155441034E+03    0.25047E-05   -0.11168E-04 10650   0.850E-02    0.337E-02
DAV:  24    -0.338155448791E+03   -0.77566E-05   -0.71795E-05 10700   0.618E-02    0.228E-02
DAV:  25    -0.338155468526E+03   -0.19735E-04   -0.22189E-05  8790   0.306E-02    0.160E-02
DAV:  26    -0.338155467076E+03    0.14498E-05   -0.22212E-05  7180   0.274E-02    0.122E-02
DAV:  27    -0.338155494225E+03   -0.27149E-04   -0.27782E-05  8150   0.291E-02    0.940E-03
DAV:  28    -0.338155499803E+03   -0.55778E-05   -0.55818E-06  5000   0.186E-02    0.635E-03
DAV:  29    -0.338155510138E+03   -0.10335E-04   -0.10838E-05  5950   0.182E-02    0.382E-03
DAV:  30    -0.338155511927E+03   -0.17896E-05   -0.39333E-06  5310   0.118E-02    0.251E-03
DAV:  31    -0.338155509309E+03    0.26182E-05   -0.73964E-07  3700   0.897E-03    0.157E-03
DAV:  32    -0.338155509252E+03    0.57251E-07   -0.49756E-07  3660   0.668E-03
   1 F= -.33815551E+03 E0= -.33815551E+03  d E =-.564588E-27  mag=     5.0000
```

```
spin component  1
  0.7919  0.1991 -0.0698 -0.0142  0.1300
  0.1991  0.2035 -0.0079 -0.0222  0.0497
 -0.0698 -0.0079  0.1749 -0.0369  0.0216
 -0.0142 -0.0222 -0.0369  0.2206  0.0070
  0.1300  0.0497  0.0216  0.0070  0.2026
spin component  2
  0.0700 -0.0123 -0.0071  0.0024 -0.0215
 -0.0123  0.0959  0.0143 -0.0161  0.0039
 -0.0071  0.0143  0.1399 -0.0361  0.0359
  0.0024 -0.0161 -0.0361  0.1951  0.0162
 -0.0215  0.0039  0.0359  0.0162  0.1654
```

```
 total charge
# of ion       s       p       d       f       tot
    1        2.085   6.130   2.235   0.052  10.502
   31        2.086   6.132   2.245   0.054  10.517
   32        2.086   6.131   2.238   0.053  10.508
   33        2.084   6.125   2.233   0.051  10.494
   34        2.083   6.130   2.217   0.052  10.482

 magnetization (x)
# of ion       s       p       d       f       tot
    1        0.003   0.005   0.922   0.000   0.931
   31        0.003   0.005   0.896   0.000   0.905
   32        0.003   0.005   0.905   0.000   0.914
   33        0.003   0.005   0.911   0.000   0.920
   34        0.003   0.005   0.911   0.000   0.920
```

The two traces add to 1.5935 + 0.6663 = 2.2598 d electrons. The table of charges is a slightly different projection, and has 2.235. A run with the density held has this input, and a self-consistent one ICHARG = 1 in place of 11:

```
ENCUT = 500
LASPH = True
LMAXMIX = 6
EDIFF = 6.800000000000001e-07
ISMEAR = 0
SIGMA = 0.03
ISPIN = 2
METAGGA = R2SCAN
LDAU = True
LDAUTYPE = 3
LDAUL = 2 -1 -1 2
LDAUU = 0.1 0.0 0.0 0.0
LDAUJ = 0.1 0.0 0.0 0.0
ISTART = 1
ICHARG = 11
```

With the density held, and LDAUU = 0 and LDAUJ = 0, which should give back the ground state:

```
DAV:   5    -0.338155510550E+03   -0.59990E-08   -0.59728E-08  3520   0.292E-03
DAV:   6    -0.338155510555E+03   -0.47039E-08   -0.46309E-08  3520   0.237E-03
   1 F= -.33815551E+03 E0= -.33815551E+03  d E =-.513167E-39  mag=     5.0000

 total charge
# of ion       s       p       d       f       tot
    1        2.085   6.130   2.235   0.052  10.502
   31        2.086   6.132   2.245   0.054  10.517
   32        2.086   6.131   2.238   0.053  10.508
   33        2.084   6.125   2.233   0.051  10.494
   34        2.083   6.130   2.217   0.052  10.482

 magnetization (x)
# of ion       s       p       d       f       tot
    1        0.003   0.005   0.922   0.000   0.931
   31        0.003   0.005   0.896   0.000   0.905
   32        0.003   0.005   0.905   0.000   0.914
   33        0.003   0.005   0.911   0.000   0.920
   34        0.003   0.005   0.911   0.000   0.920
```

With the density held, and LDAUU = 0.1 and LDAUJ = 0.1:

```
DAV:   5    -0.338382843913E+03   -0.68019E-07   -0.68105E-07  3580   0.740E-03
DAV:   6    -0.338382843961E+03   -0.48036E-07   -0.47715E-07  3520   0.667E-03
   1 F= -.33838284E+03 E0= -.33838284E+03  d E =-.500115E-22  mag=     5.0000

 total charge
# of ion       s       p       d       f       tot
    1        2.085   6.130   2.262   0.052  10.529
   31        2.086   6.132   2.241   0.054  10.513
   32        2.086   6.131   2.238   0.053  10.508
   33        2.084   6.125   2.233   0.051  10.494
   34        2.083   6.130   2.217   0.052  10.482

 magnetization (x)
# of ion       s       p       d       f       tot
    1        0.003   0.005   0.928   0.000   0.937
   31        0.003   0.005   0.893   0.000   0.901
   32        0.003   0.005   0.905   0.000   0.914
   33        0.003   0.005   0.911   0.000   0.920
   34        0.003   0.005   0.911   0.000   0.919
```

With the density held, and LDAUU = -0.1 and LDAUJ = -0.1:

```
DAV:   5    -0.337930823602E+03   -0.79519E-07   -0.79600E-07  3580   0.776E-03
DAV:   6    -0.337930823658E+03   -0.56581E-07   -0.56508E-07  3520   0.747E-03
   1 F= -.33793082E+03 E0= -.33793082E+03  d E =-.198634E-39  mag=     5.0000

 total charge
# of ion       s       p       d       f       tot
    1        2.085   6.130   2.209   0.052  10.476
   31        2.086   6.132   2.248   0.054  10.520
   32        2.086   6.131   2.238   0.053  10.508
   33        2.084   6.125   2.233   0.051  10.494
   34        2.083   6.130   2.218   0.052  10.482

 magnetization (x)
# of ion       s       p       d       f       tot
    1        0.003   0.005   0.917   0.000   0.926
   31        0.003   0.005   0.899   0.000   0.908
   32        0.003   0.005   0.905   0.000   0.914
   33        0.003   0.005   0.911   0.000   0.920
   34        0.003   0.005   0.911   0.000   0.920
```

Self-consistent, with LDAUU = 0.1 and LDAUJ = 0.1:

```
DAV:  11    -0.338381875174E+03    0.76149E-06   -0.13423E-07  3520   0.446E-03    0.314E-04
DAV:  12    -0.338381874595E+03    0.57865E-06   -0.10365E-07  3520   0.333E-03
   1 F= -.33838187E+03 E0= -.33838187E+03  d E =-.108310E-33  mag=     5.0000

spin component  1
  0.7925  0.1984 -0.0695 -0.0142  0.1300
  0.1984  0.2048 -0.0080 -0.0221  0.0496
 -0.0695 -0.0080  0.1758 -0.0369  0.0217
 -0.0142 -0.0221 -0.0369  0.2216  0.0071
  0.1300  0.0496  0.0217  0.0071  0.2035
spin component  2
  0.0704 -0.0123 -0.0071  0.0024 -0.0216
 -0.0123  0.0964  0.0143 -0.0161  0.0039
 -0.0071  0.0143  0.1406 -0.0362  0.0360
  0.0024 -0.0161 -0.0362  0.1959  0.0162
 -0.0216  0.0039  0.0360  0.0162  0.1661
```

The traces are 1.5982 + 0.6694 = 2.2676.

Self-consistent, with LDAUU = -0.1 and LDAUJ = -0.1:

```
DAV:   9    -0.337929897865E+03   -0.87959E-07   -0.23868E-07  3520   0.570E-03    0.116E-03
DAV:  10    -0.337929897452E+03    0.41307E-06   -0.20495E-07  3520   0.465E-03
   1 F= -.33792990E+03 E0= -.33792990E+03  d E =-.294697E-31  mag=     5.0000

spin component  1
  0.7912  0.1999 -0.0700 -0.0141  0.1300
  0.1999  0.2023 -0.0079 -0.0222  0.0498
 -0.0700 -0.0079  0.1739 -0.0369  0.0215
 -0.0141 -0.0222 -0.0369  0.2197  0.0070
  0.1300  0.0498  0.0215  0.0070  0.2018
spin component  2
  0.0697 -0.0122 -0.0071  0.0024 -0.0214
 -0.0122  0.0954  0.0143 -0.0161  0.0039
 -0.0071  0.0143  0.1393 -0.0360  0.0358
  0.0024 -0.0161 -0.0360  0.1943  0.0161
 -0.0214  0.0039  0.0358  0.0161  0.1647
```

The traces are 1.5889 + 0.6634 = 2.2523.

With the density held, and LDAUU = 0.05 and LDAUJ = 0.05:

```
DAV:   5    -0.338268837461E+03   -0.50077E-07   -0.50043E-07  3520   0.668E-03
DAV:   6    -0.338268837496E+03   -0.34484E-07   -0.34787E-07  3520   0.546E-03
   1 F= -.33826884E+03 E0= -.33826884E+03  d E =-.596562E-30  mag=     5.0000

 total charge
# of ion       s       p       d       f       tot
    1        2.085   6.130   2.248   0.052  10.515
   31        2.086   6.132   2.243   0.054  10.515
   32        2.086   6.131   2.238   0.053  10.508
   33        2.084   6.125   2.233   0.051  10.494
   34        2.083   6.130   2.217   0.052  10.482

 magnetization (x)
# of ion       s       p       d       f       tot
    1        0.003   0.005   0.925   0.000   0.934
   31        0.003   0.005   0.895   0.000   0.903
   32        0.003   0.005   0.905   0.000   0.914
   33        0.003   0.005   0.911   0.000   0.920
   34        0.003   0.005   0.911   0.000   0.920
```

With the density held, and LDAUU = -0.05 and LDAUJ = -0.05:

```
DAV:   5    -0.338042844546E+03   -0.50073E-07   -0.50317E-07  3520   0.659E-03
DAV:   6    -0.338042844582E+03   -0.35394E-07   -0.35020E-07  3520   0.555E-03
   1 F= -.33804284E+03 E0= -.33804284E+03  d E =-.194938E-39  mag=     5.0000

 total charge
# of ion       s       p       d       f       tot
    1        2.085   6.130   2.222   0.052  10.489
   31        2.086   6.132   2.246   0.054  10.519
   32        2.086   6.131   2.238   0.053  10.508
   33        2.084   6.125   2.233   0.051  10.494
   34        2.083   6.130   2.217   0.052  10.482

 magnetization (x)
# of ion       s       p       d       f       tot
    1        0.003   0.005   0.920   0.000   0.929
   31        0.003   0.005   0.898   0.000   0.907
   32        0.003   0.005   0.905   0.000   0.914
   33        0.003   0.005   0.911   0.000   0.920
   34        0.003   0.005   0.911   0.000   0.920
```

Self-consistent, with LDAUU = 0.05 and LDAUJ = 0.05:

```
DAV:   9    -0.338268595224E+03    0.41039E-06   -0.13540E-07  3520   0.422E-03    0.443E-04
DAV:  10    -0.338268594656E+03    0.56710E-06   -0.84552E-08  3520   0.326E-03
   1 F= -.33826859E+03 E0= -.33826859E+03  d E =-.943655E-35  mag=     5.0000

spin component  1
  0.7922  0.1988 -0.0697 -0.0142  0.1300
  0.1988  0.2041 -0.0079 -0.0221  0.0497
 -0.0697 -0.0079  0.1753 -0.0369  0.0216
 -0.0142 -0.0221 -0.0369  0.2211  0.0070
  0.1300  0.0497  0.0216  0.0070  0.2030
spin component  2
  0.0702 -0.0123 -0.0071  0.0024 -0.0216
 -0.0123  0.0962  0.0143 -0.0161  0.0039
 -0.0071  0.0143  0.1403 -0.0361  0.0359
  0.0024 -0.0161 -0.0361  0.1955  0.0162
 -0.0216  0.0039  0.0359  0.0162  0.1658
```

The traces are 1.5957 + 0.6680 = 2.2637.

Self-consistent, with LDAUU = -0.05 and LDAUJ = -0.05:

```
DAV:   9    -0.338042602710E+03    0.18965E-06   -0.15676E-07  3520   0.434E-03    0.658E-04
DAV:  10    -0.338042602813E+03   -0.10261E-06   -0.11948E-07  3530   0.379E-03
   1 F= -.33804260E+03 E0= -.33804260E+03  d E =-.236971E-32  mag=     5.0000

spin component  1
  0.7915  0.1995 -0.0699 -0.0141  0.1300
  0.1995  0.2029 -0.0079 -0.0222  0.0498
 -0.0699 -0.0079  0.1744 -0.0369  0.0216
 -0.0141 -0.0222 -0.0369  0.2201  0.0070
  0.1300  0.0498  0.0216  0.0070  0.2022
spin component  2
  0.0699 -0.0123 -0.0071  0.0024 -0.0215
 -0.0123  0.0957  0.0143 -0.0161  0.0039
 -0.0071  0.0143  0.1396 -0.0361  0.0358
  0.0024 -0.0161 -0.0361  0.1947  0.0161
 -0.0215  0.0039  0.0358  0.0161  0.1651
```

The traces are 1.5911 + 0.6650 = 2.2561.

With the density held, and LDAUU = 0.1 and LDAUJ = -0.1:

```
DAV:   5    -0.338249549878E+03   -0.73436E-07   -0.73492E-07  3580   0.756E-03
DAV:   6    -0.338249549931E+03   -0.52198E-07   -0.51939E-07  3520   0.703E-03
   1 F= -.33824955E+03 E0= -.33824955E+03  d E =-.500115E-22  mag=     5.0000

 total charge
# of ion       s       p       d       f       tot
    1        2.085   6.130   2.241   0.052  10.508
   31        2.086   6.132   2.241   0.054  10.513
   32        2.086   6.131   2.238   0.053  10.508
   33        2.084   6.125   2.233   0.051  10.494
   34        2.083   6.130   2.217   0.052  10.482

 magnetization (x)
# of ion       s       p       d       f       tot
    1        0.003   0.005   0.949   0.000   0.958
   31        0.003   0.005   0.893   0.000   0.901
   32        0.003   0.005   0.905   0.000   0.914
   33        0.003   0.005   0.911   0.000   0.920
   34        0.003   0.005   0.911   0.000   0.919
```

With the density held, and LDAUU = -0.1 and LDAUJ = 0.1:

```
DAV:   5    -0.338064117637E+03   -0.74688E-07   -0.74212E-07  3580   0.760E-03
DAV:   6    -0.338064117689E+03   -0.51990E-07   -0.52282E-07  3520   0.711E-03
   1 F= -.33806412E+03 E0= -.33806412E+03  d E =-.198634E-39  mag=     5.0000

 total charge
# of ion       s       p       d       f       tot
    1        2.085   6.130   2.230   0.052  10.497
   31        2.086   6.132   2.248   0.054  10.520
   32        2.086   6.131   2.238   0.053  10.508
   33        2.084   6.125   2.233   0.051  10.494
   34        2.083   6.130   2.218   0.052  10.482

 magnetization (x)
# of ion       s       p       d       f       tot
    1        0.003   0.005   0.896   0.000   0.905
   31        0.003   0.005   0.899   0.000   0.908
   32        0.003   0.005   0.905   0.000   0.914
   33        0.003   0.005   0.911   0.000   0.920
   34        0.003   0.005   0.911   0.000   0.920
```

Self-consistent, with LDAUU = 0.1 and LDAUJ = -0.1:

```
DAV:   9    -0.338249939654E+03    0.17598E-06   -0.37035E-07  3580   0.691E-03    0.842E-04
DAV:  10    -0.338249939143E+03    0.51073E-06   -0.34534E-07  3520   0.637E-03
   1 F= -.33824994E+03 E0= -.33824994E+03  d E =-.205334E-26  mag=     5.0000

spin component  1
  0.7936  0.1974 -0.0690 -0.0139  0.1295
  0.1974  0.2094 -0.0084 -0.0219  0.0494
 -0.0690 -0.0084  0.1786 -0.0369  0.0217
 -0.0139 -0.0219 -0.0369  0.2243  0.0071
  0.1295  0.0494  0.0217  0.0071  0.2057
spin component  2
  0.0681 -0.0118 -0.0071  0.0024 -0.0211
 -0.0118  0.0927  0.0142 -0.0160  0.0040
 -0.0071  0.0142  0.1364 -0.0359  0.0355
  0.0024 -0.0160 -0.0359  0.1911  0.0160
 -0.0211  0.0040  0.0355  0.0160  0.1617
```

The traces are 1.6116 + 0.6500 = 2.2616.

Self-consistent, with LDAUU = -0.1 and LDAUJ = 0.1:

```
DAV:   9    -0.338064511522E+03    0.45209E-06   -0.44361E-07  3540   0.766E-03    0.703E-04
DAV:  10    -0.338064511191E+03    0.33071E-06   -0.40362E-07  3520   0.648E-03
   1 F= -.33806451E+03 E0= -.33806451E+03  d E =-.417566E-33  mag=     5.0000

spin component  1
  0.7901  0.2008 -0.0705 -0.0143  0.1304
  0.2008  0.1980 -0.0076 -0.0224  0.0500
 -0.0705 -0.0076  0.1711 -0.0369  0.0215
 -0.0143 -0.0224 -0.0369  0.2169  0.0070
  0.1304  0.0500  0.0215  0.0070  0.1995
spin component  2
  0.0720 -0.0127 -0.0071  0.0025 -0.0220
 -0.0127  0.0991  0.0144 -0.0162  0.0038
 -0.0071  0.0144  0.1435 -0.0363  0.0362
  0.0025 -0.0162 -0.0363  0.1991  0.0163
 -0.0220  0.0038  0.0362  0.0163  0.1691
```

The traces are 1.5756 + 0.6828 = 2.2584.

For shifts of ±0.1 eV, χ₀ = (2.262 − 2.209) / 0.2 = 0.26500 and χ = (2.2676 − 2.2523) / 0.2 = 0.07650 electrons per eV. So U = 1/χ − 1/χ₀ = 13.07 − 3.77 = 9.30 eV, which the rounding of the printed numbers leaves uncertain by 0.11.

The energy falls by Nα + χα²/2, so the last cycles' energies give the same quantities by another road: χ₀ = (2 × (-338.1555106) − (-338.3828440) − (-337.9308237)) / 0.1² = 0.26465, and χ = (2 × (-338.1555093) − (-338.3818746) − (-337.9298975)) / 0.1² = 0.07535. From these U = 9.49 eV.

For shifts of ±0.05 eV, χ₀ = (2.248 − 2.222) / 0.1 = 0.26000 and χ = (2.2637 − 2.2561) / 0.1 = 0.07600 electrons per eV. So U = 1/χ − 1/χ₀ = 13.16 − 3.85 = 9.31 eV, which the rounding of the printed numbers leaves uncertain by 0.23.

The energy falls by Nα + χα²/2, so the last cycles' energies give the same quantities by another road: χ₀ = (2 × (-338.1555106) − (-338.2688375) − (-338.0428446)) / 0.05² = 0.26439, and χ = (2 × (-338.1555093) − (-338.2685947) − (-338.0426028)) / 0.05² = 0.07159. From these U = 10.19 eV.

For Hund's J the two spins are counted apart. With the density held they are half the sum and half the difference of the charge and the moment.

| Run | Lowering of ↑ (eV) | Of ↓ (eV) | ↑ electrons | ↓ electrons |
| --- | --- | --- | --- | --- |
| bare | 0.1 | 0.1 | 1.5950 | 0.6670 |
| bare | -0.1 | -0.1 | 1.5630 | 0.6460 |
| bare | 0.1 | -0.1 | 1.5950 | 0.6460 |
| bare | -0.1 | 0.1 | 1.5630 | 0.6670 |
| screened | 0.1 | 0.1 | 1.5982 | 0.6694 |
| screened | -0.1 | -0.1 | 1.5889 | 0.6634 |
| screened | 0.1 | -0.1 | 1.6116 | 0.6500 |
| screened | -0.1 | 0.1 | 1.5756 | 0.6828 |

Half the sum of the two kinds of shift's slopes is the answer to ↑ alone, and half their difference that to ↓ alone. With a row for each spin that answers and a column for each that is shifted, χ₀ = [[0.1600, 0.0000], [0.0000, 0.1050]] and χ = [[0.1133, -0.0667], [-0.0670, 0.0970]]. Then f = χ⁻¹ − χ₀⁻¹ = [[8.64, 10.25], [10.29, 7.86]] eV, and J = (f↑↓ + f↓↑ − f↑↑ − f↓↓) / 4 = 1.01 eV. With no numerical error f↑↓ and f↓↑ would be equal. That formula weighs the two spins equally. Under opposite shifts they really change by a = 0.1800 and b = -0.1640 per eV, and with those weights J = −((f↑↑ − f↓↑)a + (f↑↓ − f↓↓)b) / (2(a − b)) = 1.00 eV. The latter is the one quoted, and moving the printed numbers at random by their rounding moves it by 0.033 eV.

#### V (atom 30), in a cell of 68 atoms

The cell is the primitive one repeated 2×1×1, which puts the shifted atom's nearest image 8.89 Å away, and the k-mesh is 2×2×2. The shifted atom is made a species of its own, so these outputs number the ions anew, with it as ion 1. Of the other V, ion 60 lies 3.61 Å from it, ion 61 lies 4.56 Å from it, ion 62 lies 5.22 Å from it, ion 63 lies 5.06 Å from it, ion 64 lies 4.98 Å from it, ion 65 lies 6.54 Å from it, ion 66 lies 6.33 Å from it, ion 67 lies 5.15 Å from it, ion 68 lies 7.03 Å from it.

The main lines of the ground state's input and its cycles, both from its last start if it needed several, the shell's occupation matrix for each spin, and the charges and moments:

```
ENCUT = 500
LASPH = True
LMAXMIX = 6
EDIFF = 1.3600000000000001e-06
ISMEAR = 0
SIGMA = 0.03
ISPIN = 2
METAGGA = R2SCAN
LDAU = True
LDAUTYPE = 3
LDAUL = 2 -1 -1 2
LDAUU = 0 0 0 0
LDAUJ = 0 0 0 0
ISTART = 0
ICHARG = 2
```

```
       N       E                     dE             d eps       ncg     rms          rms(c)
DAV:   1     0.113157733773E+05    0.11316E+05   -0.25906E+05 12435   0.177E+03
DAV:   2     0.113845525927E+04   -0.10177E+05   -0.98580E+04 13935   0.937E+02
DAV:   3    -0.721238030017E+03   -0.18597E+04   -0.17565E+04 20520   0.466E+02
DAV:   4    -0.100580068863E+04   -0.28456E+03   -0.27988E+03 21570   0.246E+02
DAV:   5    -0.103516521255E+04   -0.29365E+02   -0.28615E+02 21465   0.653E+01
DAV:   6    -0.103918766080E+04   -0.40224E+01   -0.38378E+01 21825   0.240E+01    0.744E+01
DAV:   7    -0.703128341934E+03    0.33606E+03   -0.23767E+02 19875   0.750E+01    0.477E+01
DAV:   8    -0.675972370633E+03    0.27156E+02   -0.78158E+01 21075   0.423E+01    0.367E+01
DAV:   9    -0.675805435264E+03    0.16694E+00   -0.41741E+01 21720   0.308E+01    0.352E+01
DAV:  10    -0.674918149694E+03    0.88729E+00   -0.46727E+00 21060   0.147E+01    0.269E+01
DAV:  11    -0.675568107890E+03   -0.64996E+00   -0.12619E+00 21675   0.101E+01    0.219E+01
DAV:  12    -0.675272188438E+03    0.29592E+00   -0.50951E+00 19680   0.138E+01    0.711E+00
DAV:  13    -0.676105365477E+03   -0.83318E+00   -0.10897E+00 21210   0.908E+00    0.489E+00
DAV:  14    -0.676305969755E+03   -0.20060E+00   -0.27427E-01 21390   0.341E+00    0.290E+00
DAV:  15    -0.676312153663E+03   -0.61839E-02   -0.78060E-02 21555   0.181E+00    0.179E+00
DAV:  16    -0.676320303080E+03   -0.81494E-02   -0.33816E-02 21450   0.152E+00    0.500E-01
DAV:  17    -0.676322871035E+03   -0.25680E-02   -0.80106E-03 21345   0.509E-01    0.337E-01
DAV:  18    -0.676322690820E+03    0.18022E-03   -0.18057E-03 21615   0.321E-01    0.265E-01
DAV:  19    -0.676322874775E+03   -0.18396E-03   -0.20503E-03 20535   0.343E-01    0.178E-01
DAV:  20    -0.676322833022E+03    0.41753E-04   -0.94483E-04 21765   0.191E-01    0.123E-01
DAV:  21    -0.676322746658E+03    0.86365E-04   -0.40744E-04 21090   0.109E-01    0.814E-02
DAV:  22    -0.676322698167E+03    0.48491E-04   -0.24073E-04 20625   0.886E-02    0.634E-02
DAV:  23    -0.676322730569E+03   -0.32402E-04   -0.11670E-04 21300   0.686E-02    0.495E-02
DAV:  24    -0.676322784426E+03   -0.53857E-04   -0.97624E-05 20505   0.629E-02    0.359E-02
DAV:  25    -0.676322789701E+03   -0.52742E-05   -0.53894E-05 19935   0.456E-02    0.275E-02
DAV:  26    -0.676322850286E+03   -0.60586E-04   -0.35488E-05 19620   0.352E-02    0.182E-02
DAV:  27    -0.676322880263E+03   -0.29976E-04   -0.13411E-05 12195   0.232E-02    0.121E-02
DAV:  28    -0.676322908855E+03   -0.28592E-04   -0.10124E-05 12840   0.205E-02    0.674E-03
DAV:  29    -0.676322930640E+03   -0.21785E-04   -0.54373E-06  9540   0.135E-02    0.469E-03
DAV:  30    -0.676322925356E+03    0.52843E-05   -0.31868E-06  8655   0.147E-02    0.353E-03
DAV:  31    -0.676322920970E+03    0.43854E-05   -0.22194E-06  8940   0.927E-03    0.239E-03
DAV:  32    -0.676322917417E+03    0.35529E-05   -0.10809E-06  7500   0.846E-03    0.127E-03
DAV:  33    -0.676322915481E+03    0.19362E-05   -0.51724E-07  6960   0.548E-03    0.913E-04
DAV:  34    -0.676322914159E+03    0.13221E-05   -0.36248E-07  6960   0.564E-03
   1 F= -.67632291E+03 E0= -.67632291E+03  d E =-.159561E-14  mag=    10.0000
```

```
spin component  1
  0.7920  0.1991 -0.0696 -0.0141  0.1299
  0.1991  0.2034 -0.0078 -0.0221  0.0497
 -0.0696 -0.0078  0.1748 -0.0369  0.0216
 -0.0141 -0.0221 -0.0369  0.2206  0.0070
  0.1299  0.0497  0.0216  0.0070  0.2026
spin component  2
  0.0700 -0.0123 -0.0071  0.0024 -0.0215
 -0.0123  0.0959  0.0143 -0.0161  0.0039
 -0.0071  0.0143  0.1399 -0.0361  0.0359
  0.0024 -0.0161 -0.0361  0.1951  0.0162
 -0.0215  0.0039  0.0359  0.0162  0.1654
```

```
 total charge
# of ion       s       p       d       f       tot
    1        2.085   6.130   2.235   0.052  10.502
   60        2.086   6.132   2.245   0.054  10.517
   61        2.086   6.131   2.238   0.053  10.508
   62        2.084   6.125   2.233   0.051  10.494
   63        2.083   6.130   2.217   0.052  10.482
   64        2.086   6.132   2.245   0.054  10.517
   65        2.086   6.131   2.238   0.053  10.508
   66        2.084   6.125   2.233   0.051  10.494
   67        2.085   6.130   2.235   0.052  10.502
   68        2.083   6.130   2.217   0.052  10.482

 magnetization (x)
# of ion       s       p       d       f       tot
    1        0.003   0.005   0.922   0.000   0.931
   60        0.003   0.005   0.896   0.000   0.905
   61        0.003   0.005   0.905   0.000   0.914
   62        0.003   0.005   0.911   0.000   0.920
   63        0.003   0.005   0.911   0.000   0.920
   64        0.003   0.005   0.896   0.000   0.905
   65        0.003   0.005   0.905   0.000   0.914
   66        0.003   0.005   0.911   0.000   0.920
   67        0.003   0.005   0.922   0.000   0.931
   68        0.003   0.005   0.911   0.000   0.920
```

The two traces add to 1.5934 + 0.6663 = 2.2597 d electrons. The table of charges is a slightly different projection, and has 2.235. A run with the density held has this input, and a self-consistent one ICHARG = 1 in place of 11:

```
ENCUT = 500
LASPH = True
LMAXMIX = 6
EDIFF = 1.3600000000000001e-06
ISMEAR = 0
SIGMA = 0.03
ISPIN = 2
METAGGA = R2SCAN
LDAU = True
LDAUTYPE = 3
LDAUL = 2 -1 -1 2
LDAUU = 0.1 0.0 0.0 0.0
LDAUJ = 0.1 0.0 0.0 0.0
ISTART = 1
ICHARG = 11
```

With the density held, and LDAUU = 0 and LDAUJ = 0, which should give back the ground state:

```
DAV:   5    -0.676322912468E+03   -0.33644E-07   -0.33389E-07  6960   0.451E-03
DAV:   6    -0.676322912492E+03   -0.24804E-07   -0.24821E-07  6960   0.422E-03
   1 F= -.67632291E+03 E0= -.67632291E+03  d E =-.956654E-13  mag=    10.0000

 total charge
# of ion       s       p       d       f       tot
    1        2.085   6.130   2.235   0.052  10.502
   60        2.086   6.132   2.245   0.054  10.517
   61        2.086   6.131   2.238   0.053  10.508
   62        2.084   6.125   2.233   0.051  10.494
   63        2.083   6.130   2.217   0.052  10.482
   64        2.086   6.132   2.245   0.054  10.517
   65        2.086   6.131   2.238   0.053  10.508
   66        2.084   6.125   2.233   0.051  10.494
   67        2.085   6.130   2.235   0.052  10.502
   68        2.083   6.130   2.217   0.052  10.482

 magnetization (x)
# of ion       s       p       d       f       tot
    1        0.003   0.005   0.922   0.000   0.931
   60        0.003   0.005   0.896   0.000   0.905
   61        0.003   0.005   0.905   0.000   0.914
   62        0.003   0.005   0.911   0.000   0.920
   63        0.003   0.005   0.911   0.000   0.920
   64        0.003   0.005   0.896   0.000   0.905
   65        0.003   0.005   0.905   0.000   0.914
   66        0.003   0.005   0.911   0.000   0.920
   67        0.003   0.005   0.922   0.000   0.931
   68        0.003   0.005   0.911   0.000   0.920
```

With the density held, and LDAUU = 0.1 and LDAUJ = 0.1:

```
DAV:   5    -0.676550247815E+03   -0.10534E-06   -0.10488E-06  7275   0.691E-03
DAV:   6    -0.676550247889E+03   -0.73989E-07   -0.74409E-07  6960   0.604E-03
   1 F= -.67655025E+03 E0= -.67655025E+03  d E =-.912346E-13  mag=    10.0000

 total charge
# of ion       s       p       d       f       tot
    1        2.085   6.130   2.262   0.052  10.529
   60        2.086   6.132   2.241   0.054  10.513
   61        2.086   6.131   2.238   0.053  10.508
   62        2.084   6.125   2.233   0.051  10.494
   63        2.083   6.130   2.217   0.052  10.482
   64        2.086   6.132   2.245   0.054  10.517
   65        2.086   6.131   2.238   0.053  10.508
   66        2.084   6.125   2.233   0.051  10.494
   67        2.085   6.130   2.234   0.052  10.502
   68        2.083   6.130   2.217   0.052  10.482

 magnetization (x)
# of ion       s       p       d       f       tot
    1        0.003   0.005   0.928   0.000   0.937
   60        0.003   0.005   0.893   0.000   0.901
   61        0.003   0.005   0.905   0.000   0.914
   62        0.003   0.005   0.911   0.000   0.920
   63        0.003   0.005   0.911   0.000   0.920
   64        0.003   0.005   0.896   0.000   0.905
   65        0.003   0.005   0.905   0.000   0.914
   66        0.003   0.005   0.911   0.000   0.920
   67        0.003   0.005   0.922   0.000   0.931
   68        0.003   0.005   0.911   0.000   0.920
```

With the density held, and LDAUU = -0.1 and LDAUJ = -0.1:

```
DAV:   5    -0.676098230237E+03   -0.12357E-06   -0.12373E-06  7365   0.746E-03
DAV:   6    -0.676098230326E+03   -0.88519E-07   -0.88440E-07  6960   0.651E-03
   1 F= -.67609823E+03 E0= -.67609823E+03  d E =-.101893E-12  mag=    10.0000

 total charge
# of ion       s       p       d       f       tot
    1        2.085   6.130   2.209   0.052  10.476
   60        2.086   6.132   2.248   0.054  10.520
   61        2.086   6.131   2.238   0.053  10.508
   62        2.084   6.125   2.233   0.051  10.494
   63        2.083   6.130   2.218   0.052  10.482
   64        2.086   6.132   2.245   0.054  10.517
   65        2.086   6.131   2.238   0.053  10.508
   66        2.084   6.125   2.233   0.051  10.494
   67        2.085   6.130   2.235   0.052  10.502
   68        2.083   6.130   2.217   0.052  10.482

 magnetization (x)
# of ion       s       p       d       f       tot
    1        0.003   0.005   0.917   0.000   0.926
   60        0.003   0.005   0.899   0.000   0.908
   61        0.003   0.005   0.905   0.000   0.914
   62        0.003   0.005   0.911   0.000   0.920
   63        0.003   0.005   0.912   0.000   0.920
   64        0.003   0.005   0.896   0.000   0.905
   65        0.003   0.005   0.905   0.000   0.914
   66        0.003   0.005   0.911   0.000   0.920
   67        0.003   0.005   0.922   0.000   0.931
   68        0.003   0.005   0.911   0.000   0.920
```

Self-consistent, with LDAUU = 0.1 and LDAUJ = 0.1:

```
DAV:   9    -0.676549280984E+03    0.13048E-05   -0.37802E-07  6960   0.502E-03    0.886E-04
DAV:  10    -0.676549279727E+03    0.12573E-05   -0.25473E-07  6960   0.387E-03
   1 F= -.67654928E+03 E0= -.67654928E+03  d E =-.650214E-12  mag=    10.0000

spin component  1
  0.7926  0.1984 -0.0694 -0.0141  0.1299
  0.1984  0.2048 -0.0079 -0.0221  0.0496
 -0.0694 -0.0079  0.1758 -0.0369  0.0217
 -0.0141 -0.0221 -0.0369  0.2216  0.0071
  0.1299  0.0496  0.0217  0.0071  0.2034
spin component  2
  0.0704 -0.0123 -0.0071  0.0024 -0.0216
 -0.0123  0.0964  0.0143 -0.0161  0.0039
 -0.0071  0.0143  0.1406 -0.0361  0.0360
  0.0024 -0.0161 -0.0361  0.1959  0.0162
 -0.0216  0.0039  0.0360  0.0162  0.1661
```

The traces are 1.5982 + 0.6694 = 2.2676.

Self-consistent, with LDAUU = -0.1 and LDAUJ = -0.1:

```
DAV:   9    -0.676097287779E+03   -0.92982E-06   -0.39051E-07  6960   0.532E-03    0.115E-03
DAV:  10    -0.676097288331E+03   -0.55246E-06   -0.27874E-07  6960   0.391E-03
   1 F= -.67609729E+03 E0= -.67609729E+03  d E =-.114696E-10  mag=    10.0000

spin component  1
  0.7913  0.1999 -0.0699 -0.0141  0.1299
  0.1999  0.2022 -0.0078 -0.0222  0.0498
 -0.0699 -0.0078  0.1739 -0.0368  0.0216
 -0.0141 -0.0222 -0.0368  0.2197  0.0070
  0.1299  0.0498  0.0216  0.0070  0.2018
spin component  2
  0.0697 -0.0122 -0.0071  0.0024 -0.0214
 -0.0122  0.0954  0.0143 -0.0161  0.0039
 -0.0071  0.0143  0.1393 -0.0360  0.0358
  0.0024 -0.0161 -0.0360  0.1943  0.0161
 -0.0214  0.0039  0.0358  0.0161  0.1647
```

The traces are 1.5889 + 0.6634 = 2.2523.

With the density held, and LDAUU = 0.1 and LDAUJ = -0.1:

```
DAV:   5    -0.676416955941E+03   -0.11597E-06   -0.11575E-06  7410   0.719E-03
DAV:   6    -0.676416956024E+03   -0.82808E-07   -0.82712E-07  6960   0.630E-03
   1 F= -.67641696E+03 E0= -.67641696E+03  d E =-.933913E-13  mag=    10.0000

 total charge
# of ion       s       p       d       f       tot
    1        2.085   6.130   2.241   0.052  10.508
   60        2.086   6.132   2.241   0.054  10.513
   61        2.086   6.131   2.238   0.053  10.508
   62        2.084   6.125   2.233   0.051  10.494
   63        2.083   6.130   2.217   0.052  10.482
   64        2.086   6.132   2.245   0.054  10.517
   65        2.086   6.131   2.238   0.053  10.508
   66        2.084   6.125   2.233   0.051  10.494
   67        2.085   6.130   2.234   0.052  10.502
   68        2.083   6.130   2.217   0.052  10.482

 magnetization (x)
# of ion       s       p       d       f       tot
    1        0.003   0.005   0.949   0.000   0.958
   60        0.003   0.005   0.893   0.000   0.901
   61        0.003   0.005   0.905   0.000   0.914
   62        0.003   0.005   0.911   0.000   0.920
   63        0.003   0.005   0.911   0.000   0.920
   64        0.003   0.005   0.896   0.000   0.905
   65        0.003   0.005   0.905   0.000   0.914
   66        0.003   0.005   0.911   0.000   0.920
   67        0.003   0.005   0.922   0.000   0.931
   68        0.003   0.005   0.911   0.000   0.920
```

With the density held, and LDAUU = -0.1 and LDAUJ = 0.1:

```
DAV:   5    -0.676231522111E+03   -0.11290E-06   -0.11286E-06  7230   0.718E-03
DAV:   6    -0.676231522191E+03   -0.80370E-07   -0.80131E-07  6960   0.624E-03
   1 F= -.67623152E+03 E0= -.67623152E+03  d E =-.995454E-13  mag=    10.0000

 total charge
# of ion       s       p       d       f       tot
    1        2.085   6.130   2.230   0.052  10.497
   60        2.086   6.132   2.248   0.054  10.520
   61        2.086   6.131   2.238   0.053  10.508
   62        2.084   6.125   2.233   0.051  10.494
   63        2.083   6.130   2.218   0.052  10.482
   64        2.086   6.132   2.245   0.054  10.517
   65        2.086   6.131   2.238   0.053  10.508
   66        2.084   6.125   2.233   0.051  10.494
   67        2.085   6.130   2.235   0.052  10.502
   68        2.083   6.130   2.217   0.052  10.482

 magnetization (x)
# of ion       s       p       d       f       tot
    1        0.003   0.005   0.896   0.000   0.905
   60        0.003   0.005   0.899   0.000   0.908
   61        0.003   0.005   0.905   0.000   0.914
   62        0.003   0.005   0.911   0.000   0.920
   63        0.003   0.005   0.912   0.000   0.920
   64        0.003   0.005   0.896   0.000   0.905
   65        0.003   0.005   0.905   0.000   0.914
   66        0.003   0.005   0.911   0.000   0.920
   67        0.003   0.005   0.922   0.000   0.931
   68        0.003   0.005   0.911   0.000   0.920
```

Self-consistent, with LDAUU = 0.1 and LDAUJ = -0.1:

```
DAV:   9    -0.676417349409E+03    0.75327E-06   -0.72818E-07  7095   0.656E-03    0.883E-04
DAV:  10    -0.676417348240E+03    0.11693E-05   -0.64626E-07  7125   0.581E-03
   1 F= -.67641735E+03 E0= -.67641735E+03  d E =-.478955E-12  mag=    10.0000

spin component  1
  0.7937  0.1974 -0.0688 -0.0138  0.1295
  0.1974  0.2094 -0.0083 -0.0218  0.0494
 -0.0688 -0.0083  0.1786 -0.0368  0.0217
 -0.0138 -0.0218 -0.0368  0.2243  0.0071
  0.1295  0.0494  0.0217  0.0071  0.2056
spin component  2
  0.0681 -0.0118 -0.0071  0.0024 -0.0211
 -0.0118  0.0927  0.0141 -0.0160  0.0040
 -0.0071  0.0141  0.1364 -0.0359  0.0355
  0.0024 -0.0160 -0.0359  0.1911  0.0160
 -0.0211  0.0040  0.0355  0.0160  0.1617
```

The traces are 1.6116 + 0.6500 = 2.2616.

Self-consistent, with LDAUU = -0.1 and LDAUJ = 0.1:

```
DAV:   9    -0.676231905475E+03   -0.37236E-06   -0.74069E-07  6960   0.662E-03    0.786E-04
DAV:  10    -0.676231906046E+03   -0.57115E-06   -0.66308E-07  7005   0.568E-03
   1 F= -.67623191E+03 E0= -.67623191E+03  d E =-.822930E-12  mag=    10.0000

spin component  1
  0.7902  0.2008 -0.0704 -0.0143  0.1303
  0.2008  0.1980 -0.0075 -0.0224  0.0499
 -0.0704 -0.0075  0.1711 -0.0368  0.0215
 -0.0143 -0.0224 -0.0368  0.2169  0.0070
  0.1303  0.0499  0.0215  0.0070  0.1995
spin component  2
  0.0720 -0.0127 -0.0071  0.0025 -0.0220
 -0.0127  0.0991  0.0144 -0.0162  0.0038
 -0.0071  0.0144  0.1436 -0.0362  0.0362
  0.0025 -0.0162 -0.0362  0.1991  0.0163
 -0.0220  0.0038  0.0362  0.0163  0.1691
```

The traces are 1.5757 + 0.6829 = 2.2586.

For shifts of ±0.1 eV, χ₀ = (2.262 − 2.209) / 0.2 = 0.26500 and χ = (2.2676 − 2.2523) / 0.2 = 0.07650 electrons per eV. So U = 1/χ − 1/χ₀ = 13.07 − 3.77 = 9.30 eV, which the rounding of the printed numbers leaves uncertain by 0.11.

The energy falls by Nα + χα²/2, so the last cycles' energies give the same quantities by another road: χ₀ = (2 × (-676.3229125) − (-676.5502479) − (-676.0982303)) / 0.1² = 0.26532, and χ = (2 × (-676.3229142) − (-676.5492797) − (-676.0972883)) / 0.1² = 0.07397. From these U = 9.75 eV.

For Hund's J the two spins are counted apart. With the density held they are half the sum and half the difference of the charge and the moment.

| Run | Lowering of ↑ (eV) | Of ↓ (eV) | ↑ electrons | ↓ electrons |
| --- | --- | --- | --- | --- |
| bare | 0.1 | 0.1 | 1.5950 | 0.6670 |
| bare | -0.1 | -0.1 | 1.5630 | 0.6460 |
| bare | 0.1 | -0.1 | 1.5950 | 0.6460 |
| bare | -0.1 | 0.1 | 1.5630 | 0.6670 |
| screened | 0.1 | 0.1 | 1.5982 | 0.6694 |
| screened | -0.1 | -0.1 | 1.5889 | 0.6634 |
| screened | 0.1 | -0.1 | 1.6116 | 0.6500 |
| screened | -0.1 | 0.1 | 1.5757 | 0.6829 |

Half the sum of the two kinds of shift's slopes is the answer to ↑ alone, and half their difference that to ↓ alone. With a row for each spin that answers and a column for each that is shifted, χ₀ = [[0.1600, 0.0000], [0.0000, 0.1050]] and χ = [[0.1130, -0.0665], [-0.0672, 0.0972]]. Then f = χ⁻¹ − χ₀⁻¹ = [[8.67, 10.20], [10.32, 7.82]] eV, and J = (f↑↓ + f↓↑ − f↑↑ − f↓↓) / 4 = 1.01 eV. With no numerical error f↑↓ and f↓↑ would be equal. That formula weighs the two spins equally. Under opposite shifts they really change by a = 0.1795 and b = -0.1645 per eV, and with those weights J = −((f↑↑ − f↓↑)a + (f↑↓ − f↓↓)b) / (2(a − b)) = 1.00 eV. The latter is the one quoted, and moving the printed numbers at random by their rounding moves it by 0.033 eV.

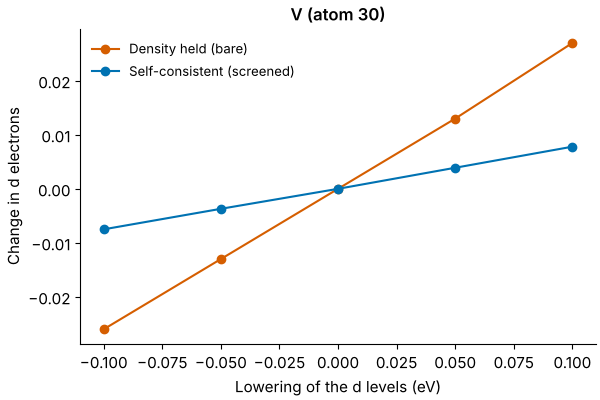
The electrons that one atom's shell gains as its levels are lowered, in the cell of 34 atoms. U is the inverse slope of the screened line less that of the bare one.

#### Results of the linear response

V (atom 30) has U = 9.30 eV in the cell of 68 atoms, from the counts. Its errors are 0.11 eV from the printed digits, 0.45 eV from the difference between counts and energies, 0.69 eV from halving the shift (by the energies), 0.00 eV from the change from the smaller cell, or 0.84 eV in quadrature. Its J is 1.00 ± 0.03 eV, with 0.03 from the printed digits, 0.01 from the weighting of the spins, 0.00 from the cell.

### The U that is adopted

All of this crystal's polymorphs share one U for each element, so that their results can be compared. It was fixed on polymorph S7, and is rounded to 0.1 eV. The moment on V gives no firm U, so it takes the U that matches HSE06's gap.

| Element | U (eV) | Fixed by |
| --- | --- | --- |
| V | 4.5 | HSE06's gap |

That U was fixed without the runs above, on state S5 of polymorph S7, which gave this scan.

A hybrid functional removes part of the same self-interaction error as a U does, with no parameter for each element. So one way to fix U is to ask at which value r²SCAN+U leaves the same moment on the open shell as HSE06 does. That moment measures how far the shell's electrons are shared with its neighbours. All these runs have the cell of 34 atoms, a 3×2×2 k-mesh and a cutoff of 500 eV, so that they can be compared directly. The U has Dudarev's form, in which it stands for U − J. Every run starts from the orbitals at U = 4 eV, directly or through its neighbours in U, and is restarted if it doesn't settle, sometimes from free atoms. The inputs shown are excerpts, and the cycles shown are the last start's last. HSE06 has PRECFOCK = Fast. In the tables of moments, ion 27 is V, ion 28 is V, ion 29 is V, ion 30 is V, ion 31 is V.

#### r²SCAN+U at U = 0 eV, in state S5

```
DAV:  20    -0.338034360971E+03   -0.77758E-04   -0.79430E-05  4710   0.777E-02    0.659E-02
DAV:  21    -0.338034352316E+03    0.86546E-05   -0.30341E-05  3792   0.615E-02
   1 F= -.33803435E+03 E0= -.33803435E+03  d E =-.150265E-18  mag=     5.0000

 magnetization (x)
# of ion       s       p       d       f       tot
   27        0.003   0.005   0.908   0.000   0.917
   28        0.003   0.005   0.903   0.000   0.911
   29        0.003   0.005   0.912   0.000   0.921
   30        0.003   0.005   0.904   0.000   0.913
   31        0.003   0.005   0.927   0.000   0.935
```

| Spin | Highest filled level (eV) | Lowest empty level (eV) |
| --- | --- | --- |
| 1 | 1.5418 | 2.3072 |
| 2 | -1.5744 | 3.0159 |

The gap is 2.3072 − (1.5418) = 0.7654 eV.

#### r²SCAN+U at U = 2 eV, in state S5

```
DAV:  27    -0.331982844378E+03   -0.15632E-03   -0.21247E-04  6249   0.135E-01    0.109E-01
DAV:  28    -0.331982834029E+03    0.10348E-04   -0.10896E-04  4809   0.123E-01
   1 F= -.33198283E+03 E0= -.33198283E+03  d E =-.559655E-20  mag=     4.9999

 magnetization (x)
# of ion       s       p       d       f       tot
   27        0.003   0.005   0.922   0.000   0.931
   28        0.003   0.005   0.921   0.000   0.930
   29        0.003   0.005   0.929   0.000   0.937
   30        0.003   0.005   0.918   0.000   0.927
   31        0.003   0.005   0.936   0.000   0.944
```

| Spin | Highest filled level (eV) | Lowest empty level (eV) |
| --- | --- | --- |
| 1 | 0.6852 | 2.5982 |
| 2 | -1.5216 | 3.3570 |

The gap is 2.5982 − (0.6852) = 1.9130 eV.

#### r²SCAN+U at U = 4 eV, in state S5

```
ENCUT = 500
LASPH = True
LMAXMIX = 6
EDIFF = 3.4e-05
ISMEAR = 0
SIGMA = 0.03
ISPIN = 2
LDAU = True
LDAUTYPE = 2
LDAUL = -1 2 -1
LDAUU = 0 4 0
LDAUJ = 0 0 0
METAGGA = R2SCAN
ISTART = 0
ICHARG = 2
```

```
DAV:  34    -0.326182913930E+03   -0.12962E-03   -0.13783E-04  5025   0.903E-02    0.193E-02
DAV:  35    -0.326182941377E+03   -0.27447E-04   -0.22404E-04  5115   0.145E-01
   1 F= -.32618294E+03 E0= -.32618294E+03  d E =-.236268E-11  mag=     5.0001

 magnetization (x)
# of ion       s       p       d       f       tot
   27        0.003   0.006   0.935   0.000   0.944
   28        0.003   0.005   0.934   0.000   0.943
   29        0.003   0.005   0.942   0.000   0.950
   30        0.003   0.005   0.930   0.000   0.939
   31        0.003   0.005   0.947   0.000   0.956
```

| Spin | Highest filled level (eV) | Lowest empty level (eV) |
| --- | --- | --- |
| 1 | -0.1219 | 2.9054 |
| 2 | -1.4871 | 3.7090 |

The gap is 2.9054 − (-0.1219) = 3.0273 eV.

#### r²SCAN+U at U = 6 eV, in state S5

```
DAV:  12    -0.320620370066E+03   -0.80205E-04   -0.29071E-05  3792   0.610E-02    0.321E-02
DAV:  13    -0.320620345842E+03    0.24224E-04   -0.51668E-05  3702   0.745E-02
   1 F= -.32062035E+03 E0= -.32062035E+03  d E =-.107483E-59  mag=     5.0000

 magnetization (x)
# of ion       s       p       d       f       tot
   27        0.003   0.006   0.946   0.000   0.955
   28        0.003   0.005   0.945   0.000   0.954
   29        0.003   0.005   0.952   0.000   0.961
   30        0.003   0.006   0.941   0.000   0.950
   31        0.003   0.005   0.958   0.000   0.967
```

| Spin | Highest filled level (eV) | Lowest empty level (eV) |
| --- | --- | --- |
| 1 | -0.7743 | 3.2383 |
| 2 | -1.4481 | 4.0798 |

The gap is 3.2383 − (-0.7743) = 4.0126 eV.

#### r²SCAN+U at U = 8 eV, in state S5

```
DAV:  12    -0.315290556564E+03   -0.63569E-04   -0.32744E-05  3882   0.736E-02    0.288E-02
DAV:  13    -0.315290525359E+03    0.31204E-04   -0.48613E-05  3990   0.837E-02
   1 F= -.31529053E+03 E0= -.31529053E+03  d E =-.466539E-73  mag=     5.0000

 magnetization (x)
# of ion       s       p       d       f       tot
   27        0.004   0.006   0.955   0.000   0.965
   28        0.003   0.006   0.953   0.000   0.963
   29        0.003   0.005   0.962   0.000   0.971
   30        0.003   0.006   0.950   0.000   0.959
   31        0.003   0.006   0.967   0.000   0.977
```

| Spin | Highest filled level (eV) | Lowest empty level (eV) |
| --- | --- | --- |
| 1 | -1.1942 | 3.5948 |
| 2 | -1.4078 | 4.4662 |

The gap is 3.5948 − (-1.1942) = 4.7890 eV.

#### r²SCAN+U at U = 10 eV, in state S5

```
DAV:  13    -0.310190104751E+03    0.52136E-04   -0.20707E-04  6717   0.114E-01    0.762E-02
DAV:  14    -0.310190072654E+03    0.32097E-04   -0.59875E-05  3765   0.961E-02
   1 F= -.31019007E+03 E0= -.31019007E+03  d E =-.237465E-23  mag=     5.0000

 magnetization (x)
# of ion       s       p       d       f       tot
   27        0.004   0.006   0.963   0.000   0.973
   28        0.004   0.006   0.961   0.000   0.971
   29        0.004   0.005   0.969   0.000   0.979
   30        0.004   0.006   0.958   0.000   0.967
   31        0.003   0.006   0.976   0.000   0.986
```

| Spin | Highest filled level (eV) | Lowest empty level (eV) |
| --- | --- | --- |
| 1 | -1.3196 | 3.9741 |
| 2 | -1.3682 | 4.8680 |

The gap is 3.9741 − (-1.3196) = 5.2937 eV.

#### HSE06, in state S5

```
ENCUT = 500
LASPH = True
LMAXMIX = 6
EDIFF = 0.000136
ISMEAR = 0
SIGMA = 0.03
ISPIN = 2
GGA = PE
LHFCALC = True
HFSCREEN = 0.20787
ISTART = 1
ICHARG = 0
```

```
DAV:   4    -0.284032944191E+03    0.10225E-04   -0.52616E-05  3840   0.753E-02    0.493E-02
DAV:   5    -0.284032940936E+03    0.32551E-05   -0.46101E-05  3840   0.673E-02
   1 F= -.28403294E+03 E0= -.28403294E+03  d E =-.118919E-46  mag=     5.0000

 magnetization (x)
# of ion       s       p       d       f       tot
   27        0.003   0.005   0.911   0.000   0.919
   28        0.003   0.004   0.910   0.000   0.917
   29        0.003   0.004   0.916   0.000   0.924
   30        0.003   0.005   0.907   0.000   0.914
   31        0.002   0.004   0.922   0.000   0.929
```

| Spin | Highest filled level (eV) | Lowest empty level (eV) |
| --- | --- | --- |
| 1 | -0.2794 | 3.0072 |
| 2 | -2.6114 | 3.6398 |

The gap is 3.0072 − (-0.2794) = 3.2866 eV.

#### Matching, in state S5

The gap matches HSE06's at U = 4 + 2 × (3.2866 − 3.0273) / (4.0126 − 3.0273) = 4.53 eV. Between those runs, 0.1 eV of gap is worth 0.20 eV of U.

The gap reaches half of HSE06's at U = 0 + 2 × (1.6433 − 0.7654) / (1.9130 − 0.7654) = 1.53 eV. No shell that gets a U is given a lower one, so that the crystal stays clearly an insulator, as it is in HSE06.

V's mean moment is 0.9132 μB in HSE06, and 0.9108 and 0.9252 at U = 0 and 2 eV. So U = 0 + 2 × (0.9132 − 0.9108) / (0.9252 − 0.9108) = 0.33 eV. Atom by atom the same working gives 0.43, 0.78, 0.47, 0.43, none, and those that match have a standard deviation of 0.15 eV. The moment changes by 0.0072 μB per eV there, so its last printed digit is worth 0.14 eV. In quadrature these give ± 0.20 eV, which is numerical only.


```
```

### Limits

The open shells' moments start parallel. That need not be the lowest spin order, so gaps in another order or on another k-mesh will differ. There is no spin–orbit coupling, and the atoms are held where r²SCAN+rVV10 put them. The runs leave out rVV10. A U belongs to the projectors on which it acts, here those of VASP's V_sv_GW, and doesn't carry over to another code or another PAW file. Only the atoms named were shifted. Any other kind of site may answer differently, which the errors leave out. A matched U is a fit to HSE06, and the linear response's is a curvature of r²SCAN's energy, so the two need not agree, and neither's error covers their difference. The moment on V changes by only 0.0069 μB per eV, so it fixes the Hubbard U poorly. 2 of the 5 V atoms never reach HSE06's moment, and the error of that match leaves them out. The gap reaches half of HSE06's only at U = 1.7 eV, above the U that matches V's moment. The adopted U was fixed earlier, on state S5 of polymorph S7, and can differ from this state's.

## Charges and bonding of Sr3V5F26 in polymorph S2

It is one ordered structure, in space group P1.

Bader's analysis divides space at the surfaces across which the electron density has no gradient, so that each nucleus has a basin. The basins were found in the density of all electrons, rebuilt from the projector-augmented waves, with the weights of Yu and Trinkle in critic2. The smooth valence density was then added up in them, since a grid can't resolve the cusps at the nuclei.

The cell has 34 atoms, and these vectors in Å, which fix the axes x, y and z and all fractional coordinates: a₁ = (5.1452, -0.0010, -0.0427); a₂ = (1.4350, 8.7719, -0.0129); a₃ = (0.9464, 4.0803, 10.1211). The density is that of r²SCAN+rVV10 in VASP at 600 eV, on a 5×3×3 mesh of k-points, and is tabulated on a grid of 80×128×160 points. A Hubbard U − J of 4.5 eV on the d shell of V is added, as calculated in VASP for this composition, chosen within the range tried to match HSE06's gap, and the structure is kept as it was relaxed, without a U and with the relaxation's own spins. The spins are in the lowest collinear order that was found for a cell of 34 atoms, with opposed sublattices.

```
       N       E                     dE             d eps       ncg     rms          rms(c)
DAV:   1     0.743040000980E+04    0.74304E+04   -0.13479E+05 17226   0.208E+03
DAV:   2     0.129245382210E+04   -0.61379E+04   -0.59406E+04 22311   0.120E+03
DAV:   3    -0.158708942743E+03   -0.14512E+04   -0.13544E+04 29718   0.612E+02
DAV:   4    -0.453447322775E+03   -0.29474E+03   -0.28821E+03 31437   0.346E+02
DAV:   5    -0.489778340743E+03   -0.36331E+02   -0.35662E+02 31347   0.105E+02
DAV:   6    -0.495320881385E+03   -0.55425E+01   -0.53587E+01 31437   0.441E+01    0.550E+01
DAV:   7    -0.320841482401E+03    0.17448E+03   -0.15672E+02 28035   0.821E+01    0.309E+01
DAV:   8    -0.311866165384E+03    0.89753E+01   -0.88980E+01 29961   0.591E+01    0.229E+01
DAV:   9    -0.313784656819E+03   -0.19185E+01   -0.13055E+01 30807   0.267E+01    0.210E+01
DAV:  10    -0.314663151605E+03   -0.87849E+00   -0.15157E+00 31275   0.971E+00    0.180E+01
DAV:  11    -0.315556483953E+03   -0.89333E+00   -0.22239E+00 28962   0.176E+01    0.506E+00
DAV:  12    -0.315815326882E+03   -0.25884E+00   -0.67745E-01 30546   0.714E+00    0.266E+00
DAV:  13    -0.315892265710E+03   -0.76939E-01   -0.16272E-01 30384   0.713E+00    0.194E+00
DAV:  14    -0.315912669707E+03   -0.20404E-01   -0.36494E-02 30627   0.187E+00    0.144E+00
DAV:  15    -0.315913472535E+03   -0.80283E-03   -0.11736E-02 29826   0.126E+00    0.591E-01
DAV:  16    -0.315915682883E+03   -0.22103E-02   -0.61026E-03 30528   0.622E-01    0.223E-01
DAV:  17    -0.315915868123E+03   -0.18524E-03   -0.13234E-03 29592   0.441E-01    0.167E-01
DAV:  18    -0.315916387422E+03   -0.51930E-03   -0.15947E-03 30042   0.329E-01    0.992E-02
DAV:  19    -0.315916586172E+03   -0.19875E-03   -0.47524E-04 29322   0.168E-01    0.816E-02
DAV:  20    -0.315916827271E+03   -0.24110E-03   -0.44600E-04 15714   0.129E-01    0.749E-02
DAV:  21    -0.315917303964E+03   -0.47669E-03   -0.21353E-03 22536   0.260E-01    0.717E-02
DAV:  22    -0.315917569840E+03   -0.26588E-03   -0.85955E-04 22221   0.162E-01    0.665E-02
DAV:  23    -0.315918104735E+03   -0.53489E-03   -0.35901E-03 23490   0.326E-01    0.626E-02
DAV:  24    -0.315918859626E+03   -0.75489E-03   -0.10741E-02 29718   0.551E-01    0.591E-02
DAV:  25    -0.315919256412E+03   -0.39679E-03   -0.27787E-03 24228   0.277E-01    0.517E-02
DAV:  26    -0.315919689272E+03   -0.43286E-03   -0.62320E-03 26280   0.412E-01    0.475E-02
DAV:  27    -0.315920068075E+03   -0.37880E-03   -0.66527E-03 27243   0.416E-01    0.423E-02
DAV:  28    -0.315920383315E+03   -0.31524E-03   -0.63601E-03 28350   0.396E-01    0.398E-02
DAV:  29    -0.315920602548E+03   -0.21923E-03   -0.33961E-03 24786   0.283E-01    0.341E-02
DAV:  30    -0.315920753057E+03   -0.15051E-03   -0.16084E-03 20376   0.182E-01    0.293E-02
DAV:  31    -0.315920891577E+03   -0.13852E-03   -0.33739E-03 22536   0.262E-01    0.291E-02
DAV:  32    -0.315920974064E+03   -0.82487E-04   -0.48530E-04 17712   0.106E-01    0.249E-02
DAV:  33    -0.315921040625E+03   -0.66561E-04   -0.54486E-04 16029   0.110E-01    0.229E-02
DAV:  34    -0.315921159164E+03   -0.11854E-03   -0.35095E-03 25209   0.250E-01    0.235E-02
DAV:  35    -0.315921262695E+03   -0.10353E-03   -0.28478E-03 23706   0.225E-01    0.217E-02
DAV:  36    -0.315921351103E+03   -0.88407E-04   -0.23554E-03 21375   0.237E-01    0.188E-02
DAV:  37    -0.315921395642E+03   -0.44539E-04   -0.86524E-03 27432   0.408E-01    0.243E-02
DAV:  38    -0.315921490503E+03   -0.94861E-04   -0.24952E-04 20925   0.880E-02    0.116E-02
DAV:  39    -0.315921500501E+03   -0.99979E-05   -0.11045E-03 14958   0.148E-01    0.126E-02
DAV:  40    -0.315921517551E+03   -0.17050E-04   -0.58414E-05 17307   0.516E-02    0.651E-03
DAV:  41    -0.315921521800E+03   -0.42497E-05   -0.34314E-04 14706   0.973E-02    0.722E-03
DAV:  42    -0.315921522776E+03   -0.97553E-06   -0.15851E-04 11178   0.774E-02    0.524E-03
DAV:  43    -0.315921527505E+03   -0.47288E-05   -0.19353E-04 11952   0.741E-02    0.400E-03
DAV:  44    -0.315921531282E+03   -0.37773E-05   -0.61135E-05 12555   0.420E-02
   1 F= -.31592153E+03 E0= -.31592153E+03  d E =-.160134E-44  mag=     3.0000
```

This is critic2's table, with the atoms in order of atomic number. Volumes are in bohr³, each of 0.14818 Å³. The last column has the valence electrons in each basin, and the columns cp, ncp and mult, which label the sites, aren't used. Nor are Pop and Lap, the sums of the whole density and its Laplacian, which the cusps spoil.

```
* Integrated atomic properties
# Integrable properties 1 to 4
# Id   cp   ncp   Name  Z   mult     Volume            Pop             Lap          electrons
  1    1    1      F    9   --   8.57606324E+01  9.70382837E+00  2.43984558E-01  7.69872859E+00
  2    2    2      F    9   --   9.89025281E+01  9.56546086E+00  3.09210688E-01  7.62986339E+00
  3    3    3      F    9   --   1.13092983E+02  9.67466795E+00 -2.84254661E-01  7.71958247E+00
  4    4    4      F    9   --   9.72776107E+01  9.70111872E+00  6.62723881E-02  7.66379328E+00
  5    5    5      F    9   --   1.10690195E+02  9.67238304E+00 -5.45058556E-02  7.69151950E+00
  6    6    6      F    9   --   9.61543557E+01  9.62793968E+00 -1.55774955E-01  7.65293950E+00
  7    7    7      F    9   --   1.14794365E+02  9.63066010E+00  3.82058312E-01  7.66332587E+00
  8    8    8      F    9   --   9.59160984E+01  9.67410387E+00  4.92209436E-01  7.73150404E+00
  9    9    9      F    9   --   9.02405068E+01  9.67014454E+00  3.80229345E-01  7.72267809E+00
  10   10   10     F    9   --   9.42677319E+01  9.65803016E+00 -3.99201296E-01  7.64718639E+00
  11   11   11     F    9   --   9.76529282E+01  9.65608507E+00  2.58983242E-01  7.68619498E+00
  12   12   12     F    9   --   8.90151878E+01  9.73960913E+00 -7.56825010E-01  7.72840745E+00
  13   13   13     F    9   --   8.93679232E+01  9.81894909E+00  4.92022437E-02  7.66099288E+00
  14   14   14     F    9   --   9.93145016E+01  9.66084432E+00 -1.12493954E+00  7.68426484E+00
  15   15   15     F    9   --   8.89150688E+01  9.72776452E+00 -9.22091687E-02  7.66005812E+00
  16   16   16     F    9   --   9.71726095E+01  9.64709665E+00 -8.99265049E-02  7.65563187E+00
  17   17   17     F    9   --   9.40273324E+01  9.66317369E+00 -2.04841019E-01  7.71106817E+00
  18   18   18     F    9   --   9.62994979E+01  9.76172014E+00  9.31140116E-02  7.71156208E+00
  19   19   19     F    9   --   9.78652105E+01  9.71377469E+00 -8.03663299E-02  7.70084252E+00
  20   20   20     F    9   --   9.76399377E+01  9.64677592E+00  2.75774528E-02  7.71110673E+00
  21   21   21     F    9   --   9.67782643E+01  9.63189011E+00 -5.02351541E-02  7.68629637E+00
  22   22   22     F    9   --   9.88609035E+01  9.60527719E+00  6.12678012E-02  7.65747325E+00
  23   23   23     F    9   --   1.00735098E+02  9.69081072E+00 -5.44415132E-01  7.71585793E+00
  24   24   24     F    9   --   9.40623973E+01  9.82727769E+00  4.87102155E-04  7.76464584E+00
  25   25   25     F    9   --   9.76946329E+01  9.68730614E+00 -1.52060799E+00  7.70927634E+00
  26   26   26     F    9   --   9.67589754E+01  9.67618567E+00 -5.96631267E-01  7.70006678E+00
  27   27   27     V    23  --   4.36413212E+01  1.96310265E+01  8.62652131E-01  1.04735190E+01
  28   28   28     V    23  --   4.32779821E+01  2.00612118E+01  1.63789342E+00  1.04809852E+01
  29   29   29     V    23  --   4.35794834E+01  1.96006896E+01 -1.50585416E-01  1.04669799E+01
  30   30   30     V    23  --   4.30986153E+01  1.95616039E+01  4.14736040E-01  1.04786813E+01
  31   31   31     V    23  --   4.32037658E+01  1.98261323E+01  7.09141402E-01  1.04555151E+01
  32   32   32     Sr   38  --   1.11802063E+02  3.48463127E+01 -6.81691125E-01  8.22376953E+00
  33   33   33     Sr   38  --   1.11761704E+02  3.49025503E+01  6.18040488E-01  8.23130144E+00
  34   34   34     Sr   38  --   1.15632871E+02  3.57261978E+01  1.79950369E-01  8.22438436E+00
------------------------------------------------------------------------------------------------
  Sum                            3.08525528E+03  4.55888603E+02 -3.16210946E-12  2.77000003E+02
```

critic2 took 4.9 s, reading the grids included, with 16 threads (Intel(R) Xeon(R) Processor).

The basins hold 277.000 of the cell's 277 valence electrons, and fill 457.19 of its 457.19 Å³. An atom's charge is the valence count that the calculation gives it, less the electrons N in its basin. Its radius is that of a sphere of the basin's volume.

The moments are sums of VASP's spin density in soft-edged spheres round the atoms, as large as can be without overlapping (radii V 0.80 Å). They miss the spin between the spheres, so they can lie below VASP's projected moments.

| Site | Atoms | Fractional position | Valence | N | Charge (e) | Volume (Å³) | Radius (Å) | Moment in a sphere (μB) |
| --- | --- | --- | --- | --- | --- | --- | --- | --- |
| Sr1 | 1 | 0.070 0.263 0.531 | 10 | 8.224 | +1.776 | 16.57 | 1.58 | 0.00 |
| Sr2 | 1 | 0.951 0.498 0.879 | 10 | 8.231 | +1.769 | 16.56 | 1.58 | 0.00 |
| Sr3 | 1 | 0.978 0.036 0.163 | 10 | 8.224 | +1.776 | 17.14 | 1.60 | 0.00 |
| V1 | 1 | 0.331 0.866 0.871 | 13 | 10.473 | +2.527 | 6.47 | 1.16 | +0.78 |
| V2 | 1 | 0.500 0.348 0.211 | 13 | 10.481 | +2.519 | 6.41 | 1.15 | +0.78 |
| V3 | 1 | 0.669 0.886 0.551 | 13 | 10.467 | +2.533 | 6.46 | 1.16 | -0.78 |
| V4 | 1 | 0.505 0.261 0.826 | 13 | 10.479 | +2.521 | 6.39 | 1.15 | +0.78 |
| V5 | 1 | 0.528 0.653 0.349 | 13 | 10.456 | +2.544 | 6.40 | 1.15 | +0.78 |
| F1 | 1 | 0.283 0.218 0.970 | 7 | 7.699 | -0.699 | 12.71 | 1.45 | -0.02 |
| F2 | 1 | 0.595 0.714 0.946 | 7 | 7.630 | -0.630 | 14.66 | 1.52 | -0.03 |
| F3 | 1 | 0.683 0.825 0.226 | 7 | 7.720 | -0.720 | 16.76 | 1.59 | +0.02 |
| F4 | 1 | 0.379 0.030 0.489 | 7 | 7.664 | -0.664 | 14.42 | 1.51 | +0.03 |
| F5 | 1 | 0.196 0.896 0.020 | 7 | 7.691 | -0.691 | 16.40 | 1.58 | +0.02 |
| F6 | 1 | 0.691 0.305 0.677 | 7 | 7.653 | -0.653 | 14.25 | 1.50 | -0.03 |
| F7 | 1 | 0.896 0.710 0.642 | 7 | 7.663 | -0.663 | 17.01 | 1.60 | +0.03 |
| F8 | 1 | 0.194 0.338 0.728 | 7 | 7.731 | -0.731 | 14.21 | 1.50 | +0.01 |
| F9 | 1 | 0.791 0.208 0.935 | 7 | 7.723 | -0.723 | 13.37 | 1.47 | +0.01 |
| F10 | 1 | 0.329 0.455 0.062 | 7 | 7.647 | -0.647 | 13.97 | 1.49 | -0.03 |
| F11 | 1 | 0.871 0.951 0.402 | 7 | 7.686 | -0.686 | 14.47 | 1.51 | -0.02 |
| F12 | 1 | 0.460 0.818 0.714 | 7 | 7.728 | -0.728 | 13.19 | 1.47 | 0.00 |
| F13 | 1 | 0.689 0.272 0.357 | 7 | 7.661 | -0.661 | 13.24 | 1.47 | -0.03 |
| F14 | 1 | 0.088 0.736 0.884 | 7 | 7.684 | -0.684 | 14.72 | 1.52 | +0.01 |
| F15 | 1 | 0.138 0.040 0.758 | 7 | 7.660 | -0.660 | 13.18 | 1.47 | -0.02 |
| F16 | 1 | 0.213 0.769 0.300 | 7 | 7.656 | -0.656 | 14.40 | 1.51 | -0.03 |
| F17 | 1 | 0.557 0.034 0.851 | 7 | 7.711 | -0.711 | 13.93 | 1.49 | +0.01 |
| F18 | 1 | 0.488 0.474 0.819 | 7 | 7.712 | -0.712 | 14.27 | 1.50 | +0.01 |
| F19 | 1 | 0.188 0.336 0.302 | 7 | 7.701 | -0.701 | 14.50 | 1.51 | +0.02 |
| F20 | 1 | 0.370 0.479 0.465 | 7 | 7.711 | -0.711 | 14.47 | 1.51 | +0.02 |
| F21 | 1 | 0.793 0.031 0.603 | 7 | 7.686 | -0.686 | 14.34 | 1.51 | -0.01 |
| F22 | 1 | 0.843 0.543 0.407 | 7 | 7.657 | -0.657 | 14.65 | 1.52 | -0.03 |
| F23 | 1 | 0.519 0.742 0.486 | 7 | 7.716 | -0.716 | 14.93 | 1.53 | 0.00 |
| F24 | 1 | 0.825 0.346 0.111 | 7 | 7.765 | -0.765 | 13.94 | 1.49 | +0.01 |
| F25 | 1 | 0.490 0.144 0.207 | 7 | 7.709 | -0.709 | 14.48 | 1.51 | +0.01 |
| F26 | 1 | 0.528 0.564 0.216 | 7 | 7.700 | -0.700 | 14.34 | 1.51 | +0.01 |

For an error bar the charges were found again in r²SCAN+U with lighter settings: 500 eV, a 2×1×1 mesh, a grid of 64×108×144 points and no rVV10.

```
* Integrated atomic properties
# Integrable properties 1 to 4
# Id   cp   ncp   Name  Z   mult     Volume            Pop             Lap          electrons
  1    1    1      F    9   --   8.57540647E+01  9.64993260E+00  5.94488598E-01  7.69716016E+00
  2    2    2      F    9   --   9.86272411E+01  9.69881869E+00 -6.85484025E-02  7.62623342E+00
  3    3    3      F    9   --   1.12855053E+02  9.67649783E+00  7.65112692E-01  7.71676760E+00
  4    4    4      F    9   --   9.69201278E+01  9.60860202E+00 -6.03407835E-01  7.66022545E+00
  5    5    5      F    9   --   1.10948927E+02  9.60850227E+00 -4.03176978E-01  7.69093712E+00
  6    6    6      F    9   --   9.60835279E+01  9.62538369E+00 -6.19405500E-02  7.65031255E+00
  7    7    7      F    9   --   1.14441268E+02  9.59406957E+00 -1.38894976E-01  7.66056776E+00
  8    8    8      F    9   --   9.58881767E+01  9.61871902E+00  1.01047143E+00  7.72938072E+00
  9    9    9      F    9   --   9.00295924E+01  9.60528412E+00  8.63675309E-02  7.72020250E+00
  10   10   10     F    9   --   9.43067028E+01  1.00136429E+01 -9.21709113E-01  7.64468880E+00
  11   11   11     F    9   --   9.78254466E+01  9.64326728E+00 -9.89146063E-01  7.68543087E+00
  12   12   12     F    9   --   8.96511191E+01  9.63836459E+00 -1.54138718E-01  7.73066758E+00
  13   13   13     F    9   --   8.91335040E+01  9.61003544E+00 -5.84189789E-01  7.65790920E+00
  14   14   14     F    9   --   9.86794335E+01  9.57614734E+00  1.86765534E+00  7.68177242E+00
  15   15   15     F    9   --   8.88054436E+01  9.67516729E+00 -3.00685463E-01  7.65756310E+00
  16   16   16     F    9   --   9.64848130E+01  9.62000883E+00 -1.35047923E-01  7.65412912E+00
  17   17   17     F    9   --   9.38012441E+01  9.60122960E+00 -3.65091912E-01  7.70956605E+00
  18   18   18     F    9   --   9.61334945E+01  9.79980681E+00  1.33069168E+00  7.70965689E+00
  19   19   19     F    9   --   9.80602119E+01  9.69327286E+00 -4.81335263E-01  7.70009120E+00
  20   20   20     F    9   --   9.74251893E+01  9.65660411E+00  8.81487086E-02  7.70783680E+00
  21   21   21     F    9   --   9.68099679E+01  9.73220917E+00  2.02223365E+00  7.68455253E+00
  22   22   22     F    9   --   9.84747091E+01  9.61839931E+00  4.41567549E-01  7.65619804E+00
  23   23   23     F    9   --   1.01002571E+02  9.87462533E+00  2.14508386E-01  7.71739549E+00
  24   24   24     F    9   --   9.38033444E+01  9.74330904E+00 -4.16450687E-02  7.76367455E+00
  25   25   25     F    9   --   9.78468061E+01  9.61092518E+00 -1.58155038E-01  7.70800917E+00
  26   26   26     F    9   --   9.67490748E+01  9.90111131E+00 -3.64077348E-01  7.70068722E+00
  27   27   27     V    23  --   4.37928770E+01  1.95305173E+01  2.10696207E-02  1.04818237E+01
  28   28   28     V    23  --   4.33753384E+01  1.98336702E+01  5.93795941E-01  1.04887545E+01
  29   29   29     V    23  --   4.37712677E+01  2.07516389E+01 -2.09785913E+00  1.04753299E+01
  30   30   30     V    23  --   4.31687361E+01  2.03737648E+01 -4.19800876E-01  1.04861372E+01
  31   31   31     V    23  --   4.32899501E+01  1.94442997E+01  9.52198479E-01  1.04629784E+01
  32   32   32     Sr   38  --   1.12636539E+02  3.45212459E+01 -2.94505659E-01  8.22584938E+00
  33   33   33     Sr   38  --   1.11887160E+02  3.47190503E+01 -1.48638572E+00  8.23167719E+00
  34   34   34     Sr   38  --   1.15940477E+02  3.45730323E+01  1.25013357E-01  8.22517276E+00
  35    --   --    ??   --  --   3.68985814E-01  2.85728682E-04 -6.01933040E-02  2.85603119E-04
  36    --   --    ??   --  --   4.82896361E-01  3.82568382E-04  1.66121615E-02  3.80413899E-04
------------------------------------------------------------------------------------------------
  Sum                            3.08525528E+03  4.55441824E+02 -1.30210426E-12  2.77000005E+02
```

critic2 took 2.7 s, reading the grids included, with 16 threads (AMD EPYC).

Then they were found with those settings in the hybrid HSE06, with no U.

```
       N       E                     dE             d eps       ncg     rms          rms(c)
DAV:   1    -0.284191592302E+03   -0.28419E+03   -0.36153E+00  2190   0.159E+01    0.313E+00
DAV:   2    -0.284184992862E+03    0.65994E-02   -0.26960E-01  2820   0.352E+00    0.533E+00
DAV:   3    -0.284182667913E+03    0.23249E-02   -0.41935E-02  2820   0.170E+00    0.436E+00
DAV:   4    -0.284183599241E+03   -0.93133E-03   -0.77507E-03  1920   0.457E-01    0.335E+00
DAV:   5    -0.284182704056E+03    0.89519E-03   -0.55867E-03  1710   0.560E-01    0.256E+00
DAV:   6    -0.284182775540E+03   -0.71484E-04   -0.47409E-03  1410   0.334E-01    0.197E+00
DAV:   7    -0.284183129860E+03   -0.35432E-03   -0.46985E-03  1470   0.281E-01    0.153E+00
DAV:   8    -0.284183543145E+03   -0.41329E-03   -0.40324E-03  1350   0.260E-01    0.119E+00
DAV:   9    -0.284183997393E+03   -0.45425E-03   -0.39722E-03  1380   0.249E-01    0.934E-01
DAV:  10    -0.284184423552E+03   -0.42616E-03   -0.35518E-03  1350   0.229E-01    0.736E-01
DAV:  11    -0.284184788978E+03   -0.36543E-03   -0.29955E-03  1230   0.218E-01    0.585E-01
DAV:  12    -0.284185105630E+03   -0.31665E-03   -0.27445E-03  1200   0.213E-01    0.471E-01
DAV:  13    -0.284185365940E+03   -0.26031E-03   -0.23168E-03  1200   0.188E-01    0.386E-01
DAV:  14    -0.284185593968E+03   -0.22803E-03   -0.22333E-03  1230   0.181E-01
   1 F= -.28418559E+03 E0= -.28418559E+03  d E =-.489722E-44  mag=     3.0000
```

```
* Integrated atomic properties
# Integrable properties 1 to 4
# Id   cp   ncp   Name  Z   mult     Volume            Pop             Lap          electrons
  1    1    1      F    9   --   8.56973775E+01  9.64613419E+00  5.74177719E-01  7.69374929E+00
  2    2    2      F    9   --   9.85498236E+01  9.69128363E+00 -8.29260509E-02  7.61874408E+00
  3    3    3      F    9   --   1.12953217E+02  9.67348414E+00  7.44184661E-01  7.71306971E+00
  4    4    4      F    9   --   9.69109746E+01  9.60304068E+00 -6.09341278E-01  7.65447161E+00
  5    5    5      F    9   --   1.10855352E+02  9.60118815E+00 -3.82007671E-01  7.68376163E+00
  6    6    6      F    9   --   9.60193093E+01  9.61826428E+00 -6.31360018E-02  7.64390093E+00
  7    7    7      F    9   --   1.14572990E+02  9.58807528E+00 -1.93104339E-01  7.65452777E+00
  8    8    8      F    9   --   9.57761267E+01  9.61611145E+00  9.69311436E-01  7.72670485E+00
  9    9    9      F    9   --   8.99596325E+01  9.60149918E+00  9.90670614E-02  7.71635159E+00
  10   10   10     F    9   --   9.42637879E+01  1.00067630E+01 -8.99863273E-01  7.63787269E+00
  11   11   11     F    9   --   9.77213942E+01  9.63559578E+00 -9.42115825E-01  7.67761023E+00
  12   12   12     F    9   --   8.94995648E+01  9.63314935E+00 -7.20134617E-02  7.72512345E+00
  13   13   13     F    9   --   8.90587440E+01  9.60394107E+00 -6.01900594E-01  7.65162628E+00
  14   14   14     F    9   --   9.84908531E+01  9.56864609E+00  1.81390150E+00  7.67429101E+00
  15   15   15     F    9   --   8.87334825E+01  9.66881948E+00 -3.00197931E-01  7.65119819E+00
  16   16   16     F    9   --   9.63569804E+01  9.61335463E+00 -1.37122365E-01  7.64772554E+00
  17   17   17     F    9   --   9.37422635E+01  9.59420197E+00 -2.88794770E-01  7.70248674E+00
  18   18   18     F    9   --   9.60805668E+01  9.79424581E+00  1.45807189E+00  7.70429680E+00
  19   19   19     F    9   --   9.79800492E+01  9.68691533E+00 -4.74355475E-01  7.69364639E+00
  20   20   20     F    9   --   9.72880362E+01  9.65247054E+00  1.31813240E-01  7.70300588E+00
  21   21   21     F    9   --   9.67033992E+01  9.72387108E+00  1.78752636E+00  7.67611009E+00
  22   22   22     F    9   --   9.84380795E+01  9.61177470E+00  4.45420730E-01  7.64986590E+00
  23   23   23     F    9   --   1.00846037E+02  9.86743324E+00  2.64063476E-01  7.70987579E+00
  24   24   24     F    9   --   9.37341985E+01  9.74236601E+00 -5.93456683E-02  7.76279303E+00
  25   25   25     F    9   --   9.77518021E+01  9.60414871E+00 -1.06209973E-01  7.70119381E+00
  26   26   26     F    9   --   9.65722425E+01  9.89293500E+00 -3.30768683E-01  7.69221944E+00
  27   27   27     V    23  --   4.42806038E+01  1.95688428E+01 -1.48282733E-02  1.05198524E+01
  28   28   28     V    23  --   4.38541685E+01  1.98711963E+01  5.51615051E-01  1.05262387E+01
  29   29   29     V    23  --   4.42558981E+01  2.07900722E+01 -1.90416877E+00  1.05134328E+01
  30   30   30     V    23  --   4.36504378E+01  2.04105235E+01 -6.64185561E-01  1.05229656E+01
  31   31   31     V    23  --   4.37846124E+01  1.94815197E+01  8.89772053E-01  1.04998582E+01
  32   32   32     Sr   38  --   1.12510580E+02  3.45104262E+01 -2.44528262E-01  8.21551384E+00
  33   33   33     Sr   38  --   1.11715706E+02  3.47070470E+01 -1.46527531E+00  8.22045630E+00
  34   34   34     Sr   38  --   1.15816647E+02  3.45620535E+01  1.51007991E-01  8.21484850E+00
  35    --   --    ??   --  --   3.82182727E-01  2.77210784E-04 -5.99821582E-02  2.78460863E-04
  36    --   --    ??   --  --   4.48160331E-01  3.36052236E-04  1.62385223E-02  3.37771971E-04
------------------------------------------------------------------------------------------------
  Sum                            3.08525528E+03  4.55442007E+02 -3.20146687E-12  2.77000005E+02
```

The error bar is the root of the sum of the squares of the two changes in each element's mean. It covers the settings and the choice between these two functionals, and not the choice of how to divide space.

| Element | First run (e) | Lighter settings (e) | HSE06 (e) | ± |
| --- | --- | --- | --- | --- |
| Sr | +1.774 | +1.772 | +1.783 | 0.011 |
| V | +2.529 | +2.521 | +2.484 | 0.038 |
| F | -0.691 | -0.689 | -0.683 | 0.006 |

Hirshfeld's rule divides space otherwise. It shares the density at each point among the atoms in proportion to their free, neutral densities, and usually gives smaller charges. Here it was applied to the smooth valence density of the first run.

```
* Integrated atomic properties
# Integrable properties 1 to 4
# Id   cp   ncp   Name  Z   mult     Volume            Pop             Lap          electrons
  1    1    1      F    9   --   5.84853823E+01  9.17699717E+00 -2.25470388E+00  7.17247763E+00
  2    2    2      F    9   --   6.69972307E+01  9.09998468E+00 -1.95858312E+00  7.16503673E+00
  3    3    3      F    9   --   6.90885984E+01  9.18447999E+00 -2.04835112E+00  7.22975931E+00
  4    4    4      F    9   --   6.47230528E+01  9.21421157E+00 -2.07499433E+00  7.17742859E+00
  5    5    5      F    9   --   6.86152554E+01  9.18601621E+00 -2.05284998E+00  7.20555082E+00
  6    6    6      F    9   --   6.30898285E+01  9.13043707E+00 -2.11930559E+00  7.15592700E+00
  7    7    7      F    9   --   7.21103256E+01  9.14756150E+00 -2.03421845E+00  7.18074949E+00
  8    8    8      F    9   --   6.23830338E+01  9.14934226E+00 -2.20284900E+00  7.20724464E+00
  9    9    9      F    9   --   5.95231412E+01  9.13714964E+00 -2.26118255E+00  7.19015453E+00
  10   10   10     F    9   --   6.31712936E+01  9.17816553E+00 -2.03586323E+00  7.16802208E+00
  11   11   11     F    9   --   6.41966680E+01  9.16892063E+00 -2.06251052E+00  7.19946090E+00
  12   12   12     F    9   --   5.92753404E+01  9.19926242E+00 -2.27345045E+00  7.18902015E+00
  13   13   13     F    9   --   6.10224311E+01  9.32249923E+00 -2.11800642E+00  7.16526607E+00
  14   14   14     F    9   --   6.46824089E+01  9.18161556E+00 -2.03386213E+00  7.20522413E+00
  15   15   15     F    9   --   6.13609689E+01  9.24611653E+00 -2.06745338E+00  7.17893383E+00
  16   16   16     F    9   --   6.50584048E+01  9.16996359E+00 -2.03224945E+00  7.17888300E+00
  17   17   17     F    9   --   6.11535316E+01  9.12183013E+00 -2.25050416E+00  7.17071036E+00
  18   18   18     F    9   --   6.30774387E+01  9.24088848E+00 -2.19956190E+00  7.19125944E+00
  19   19   19     F    9   --   6.38123303E+01  9.22413916E+00 -2.06771206E+00  7.21148259E+00
  20   20   20     F    9   --   6.46136715E+01  9.16008804E+00 -2.04280358E+00  7.22487525E+00
  21   21   21     F    9   --   6.37992575E+01  9.14894875E+00 -2.01931362E+00  7.20387459E+00
  22   22   22     F    9   --   6.55477727E+01  9.12323402E+00 -2.04334088E+00  7.17586534E+00
  23   23   23     F    9   --   6.44983367E+01  9.15492029E+00 -2.22949565E+00  7.18090988E+00
  24   24   24     F    9   --   6.08040097E+01  9.28291418E+00 -2.30846289E+00  7.22052060E+00
  25   25   25     F    9   --   6.32559927E+01  9.17223211E+00 -2.15086608E+00  7.19479191E+00
  26   26   26     F    9   --   6.27124518E+01  9.14458535E+00 -2.22294614E+00  7.16944262E+00
  27   27   27     V    23  --   1.51267438E+02  2.14524695E+01  7.35391144E+00  1.22911412E+01
  28   28   28     V    23  --   1.39290143E+02  2.18943632E+01  7.30060042E+00  1.23097516E+01
  29   29   29     V    23  --   1.50757033E+02  2.14267843E+01  7.34161016E+00  1.22892942E+01
  30   30   30     V    23  --   1.34384459E+02  2.13826390E+01  7.17346387E+00  1.22947010E+01
  31   31   31     V    23  --   1.55537491E+02  2.16617732E+01  7.37969030E+00  1.22873333E+01
  32   32   32     Sr   38  --   2.28185614E+02  3.61758380E+01  6.35115280E+00  9.55531547E+00
  33   33   33     Sr   38  --   2.27313163E+02  3.62090618E+01  6.17989563E+00  9.54023210E+00
  34   34   34     Sr   38  --   2.41461781E+02  3.70191700E+01  6.08511593E+00  9.51936280E+00
------------------------------------------------------------------------------------------------
  Sum                            3.08525528E+03  4.55888603E+02 -7.66959829E-11  2.77000003E+02
```

critic2 took 9.8 s, reading the grids included, with 16 threads (Intel(R) Xeon(R) Processor).

| Element | Valence | Mean N | Hirshfeld charge (e) | Bader charge (e) |
| --- | --- | --- | --- | --- |
| Sr | 10 | 9.538 | +0.462 | +1.774 |
| V | 13 | 12.294 | +0.706 | +2.529 |
| F | 7 | 7.189 | -0.189 | -0.691 |

The nominal charges are oxidation states that were assumed with the composition, and not calculated, so they need not be this structure's. Against them the mean Bader charges are Sr +1.77 for +2 (89%), V +2.53 for +4 (63%) and F -0.69 for -1 (69%).

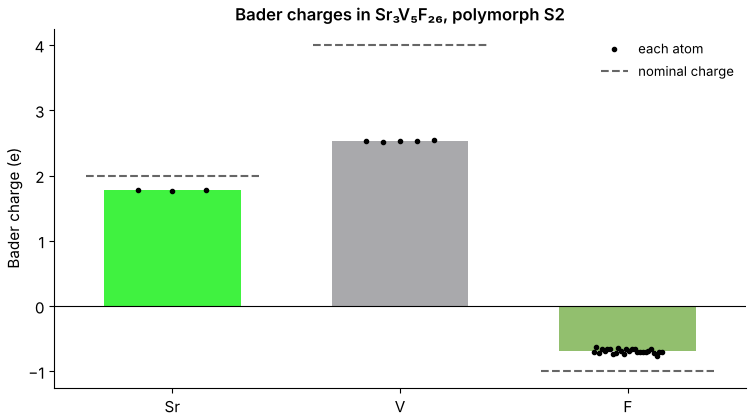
The Bader charge of each atom (dots) and each element's mean (bars), with the assumed nominal charges (dashed).

Neighbours are pairs with no third atom in the sphere that they span, and within 1.2 times either atom's nearest distance, with each distance scaled by the two covalent radii. A contact with under a fifth of the density of the densest one between the same elements is left out, as is one whose line dips twice. Along each pair's straight line the density of all electrons was interpolated, and its least value found. That lies close to the bond critical point of an unbent bond. It is low where closed shells touch, and higher where electrons are shared. Its place divides the distance into two radii.

| Pair | Distance (Å) | In the cell | Least density (e/Å³) | First radius (Å) | Second radius (Å) |
| --- | --- | --- | --- | --- | --- |
| V1–F2 | 1.758 | 1 | 1.059 | 0.90 | 0.86 |
| V2–F10 | 1.768 | 1 | 1.031 | 0.90 | 0.87 |
| V4–F6 | 1.769 | 1 | 1.020 | 0.90 | 0.87 |
| V5–F16 | 1.777 | 1 | 1.002 | 0.91 | 0.87 |
| V1–F15 | 1.778 | 1 | 0.999 | 0.91 | 0.87 |
| V5–F22 | 1.780 | 1 | 0.996 | 0.91 | 0.87 |
| V2–F13 | 1.781 | 1 | 0.993 | 0.91 | 0.87 |
| V3–F4 | 1.791 | 1 | 0.967 | 0.90 | 0.90 |
| V3–F7 | 1.791 | 1 | 0.964 | 0.90 | 0.90 |
| V1–F14 | 1.796 | 1 | 0.918 | 0.90 | 0.90 |
| V3–F11 | 1.807 | 1 | 0.892 | 0.90 | 0.90 |
| V3–F21 | 1.808 | 1 | 0.899 | 0.90 | 0.90 |
| V1–F5 | 1.813 | 1 | 0.877 | 0.91 | 0.91 |
| V2–F19 | 1.820 | 1 | 0.867 | 0.91 | 0.91 |
| V4–F1 | 1.825 | 1 | 0.874 | 0.91 | 0.91 |
| V2–F25 | 1.839 | 1 | 0.826 | 0.92 | 0.92 |
| V5–F20 | 1.847 | 1 | 0.806 | 0.92 | 0.92 |
| V4–F9 | 1.849 | 1 | 0.800 | 0.92 | 0.92 |
| V4–F18 | 1.853 | 1 | 0.800 | 0.93 | 0.93 |
| V5–F3 | 1.858 | 1 | 0.778 | 0.93 | 0.93 |
| V4–F8 | 1.879 | 1 | 0.744 | 0.94 | 0.94 |
| V5–F26 | 1.898 | 1 | 0.669 | 0.95 | 0.95 |
| V4–F17 | 1.909 | 1 | 0.655 | 0.95 | 0.95 |
| V2–F24 | 1.924 | 1 | 0.642 | 0.96 | 0.96 |
| V5–F23 | 1.938 | 1 | 0.593 | 0.97 | 0.97 |
| V3–F12 | 1.955 | 1 | 0.569 | 0.98 | 0.98 |
| V3–F23 | 1.961 | 1 | 0.556 | 0.98 | 0.98 |
| V1–F12 | 1.967 | 1 | 0.549 | 0.98 | 0.98 |
| V1–F17 | 1.974 | 1 | 0.537 | 0.99 | 0.99 |
| V2–F26 | 1.979 | 1 | 0.531 | 0.97 | 1.01 |
| Sr2–F14 | 2.357 | 1 | 0.278 | 1.25 | 1.11 |
| Sr1–F19 | 2.395 | 1 | 0.257 | 1.27 | 1.13 |
| Sr3–F16 | 2.448 | 1 | 0.220 | 1.30 | 1.15 |
| Sr3–F5 | 2.459 | 1 | 0.214 | 1.30 | 1.16 |
| Sr3–F3 | 2.464 | 1 | 0.214 | 1.31 | 1.16 |
| Sr3–F11 | 2.472 | 1 | 0.207 | 1.31 | 1.16 |
| Sr2–F24 | 2.474 | 1 | 0.214 | 1.31 | 1.16 |
| Sr1–F22 | 2.478 | 1 | 0.204 | 1.31 | 1.16 |
| Sr1–F6 | 2.493 | 1 | 0.194 | 1.32 | 1.17 |
| Sr1–F20 | 2.510 | 1 | 0.191 | 1.33 | 1.18 |
| Sr1–F15 | 2.526 | 1 | 0.181 | 1.34 | 1.19 |
| Sr1–F21 | 2.541 | 1 | 0.177 | 1.35 | 1.19 |
| Sr3–F9 | 2.556 | 1 | 0.170 | 1.35 | 1.20 |
| Sr1–F4 | 2.572 | 1 | 0.162 | 1.36 | 1.21 |
| Sr2–F7 | 2.575 | 1 | 0.162 | 1.36 | 1.21 |
| Sr2–F18 | 2.583 | 1 | 0.167 | 1.37 | 1.21 |
| Sr3–F24 | 2.591 | 1 | 0.166 | 1.37 | 1.22 |
| Sr3–F25 | 2.614 | 1 | 0.154 | 1.39 | 1.23 |
| Sr1–F8 | 2.634 | 1 | 0.141 | 1.40 | 1.24 |
| Sr2–F1 | 2.664 | 1 | 0.136 | 1.41 | 1.25 |
| Sr2–F9 | 2.666 | 1 | 0.137 | 1.41 | 1.25 |
| Sr2–F8 | 2.686 | 1 | 0.131 | 1.42 | 1.26 |
| Sr3–F1 | 2.694 | 1 | 0.118 | 1.43 | 1.27 |
| Sr2–F2 | 2.703 | 1 | 0.115 | 1.43 | 1.27 |
| Sr2–F10 | 2.776 | 1 | 0.094 | 1.47 | 1.30 |
| Sr2–F18 | 2.781 | 1 | 0.103 | 1.47 | 1.31 |
| Sr1–F13 | 2.817 | 1 | 0.085 | 1.49 | 1.32 |

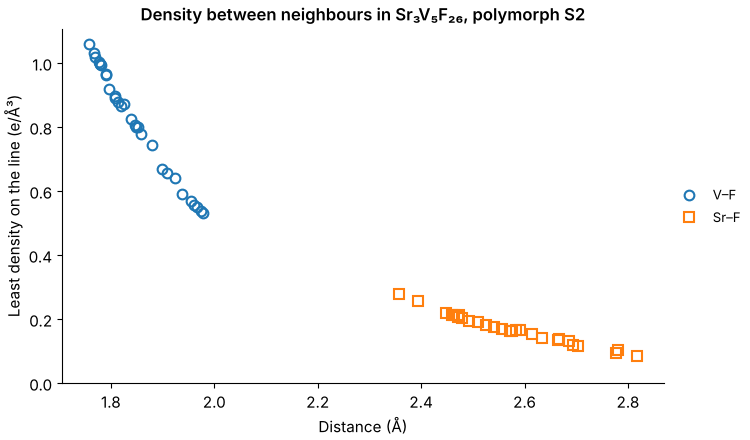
The least electron density on the straight line between each pair of neighbours, against their distance.

This is the density in e/Å³ along the densest contact of each pair of elements, against the share of the way from the first atom to the second.

| Share | V–F, 1.76 Å | Sr–F, 2.36 Å |
| --- | --- | --- |
| 0.15 | 19.3 | 22.5 |
| 0.20 | 12.3 | 6.07 |
| 0.25 | 8.8 | 3.31 |
| 0.30 | 5.44 | 2.12 |
| 0.35 | 3.15 | 1.28 |
| 0.40 | 1.87 | 0.745 |
| 0.45 | 1.25 | 0.44 |
| 0.50 | 1.06 | 0.301 |
| 0.55 | 1.16 | 0.284 |
| 0.60 | 1.52 | 0.377 |
| 0.65 | 2.19 | 0.619 |
| 0.70 | 3.29 | 1.13 |
| 0.75 | 5.02 | 2.15 |
| 0.80 | 7.54 | 4.09 |
| 0.85 | 10.8 | 7.47 |

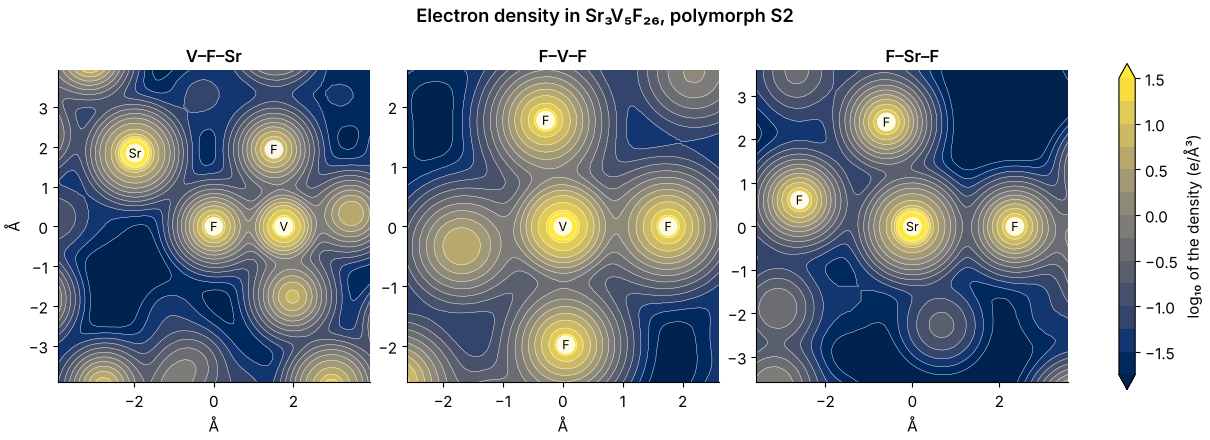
The density of all electrons in planes through V–F–Sr, F–V–F and F–Sr–F, with contours a quarter of a decade apart. Atoms within 0.35 Å of a plane are labelled.

The electron localisation function, ELF, is near 1 where electrons pair, 0.5 in a uniform gas, and near 0 between closed shells. It was found from the smooth valence orbitals, as the mean of the two spins', on a grid of 32×54×70 points, so it is only qualitative near a nucleus, and means nothing inside the cores. These are its values along the same lines.

| Share | V–F | Sr–F |
| --- | --- | --- |
| 0.25 | 0.79 | 0.88 |
| 0.30 | 0.78 | 0.88 |
| 0.35 | 0.66 | 0.85 |
| 0.40 | 0.42 | 0.68 |
| 0.45 | 0.23 | 0.32 |
| 0.50 | 0.20 | 0.08 |
| 0.55 | 0.36 | 0.08 |
| 0.60 | 0.61 | 0.26 |
| 0.65 | 0.77 | 0.55 |
| 0.70 | 0.81 | 0.77 |
| 0.75 | 0.79 | 0.83 |

| Pair | Mean ELF where the density is least |
| --- | --- |
| V–F | 0.17 |
| Sr–F | 0.04 |

Its maxima above 0.6 that lie over 0.45 Å from every nucleus mark bonding pairs, lone pairs, or the closed outer shell of an anion or a cation. One this close to a heavy atom can lie inside its core. In a void with almost no density the function is unreliable. Those over 0.5 Å beyond the nearest atom's covalent radius aren't listed. This is the highest beside each site.

| Nearest site | ELF | Fractional position | Distance (Å) | Next nearest | Its distance (Å) |
| --- | --- | --- | --- | --- | --- |
| Sr2 | 0.90 | 0.844 0.556 0.886 | 0.71 | F2 | 2.01 |
| Sr1 | 0.89 | 0.969 0.278 0.486 | 0.71 | F13 | 2.11 |
| Sr3 | 0.89 | 0.969 0.963 0.157 | 0.69 | F3 | 1.99 |
| F26 | 0.86 | 0.562 0.611 0.171 | 0.55 | V5 | 2.10 |
| F17 | 0.86 | 0.656 0.000 0.871 | 0.56 | V4 | 2.20 |
| F23 | 0.86 | 0.469 0.704 0.529 | 0.54 | V3 | 2.15 |
| F21 | 0.86 | 0.781 0.019 0.657 | 0.56 | V3 | 2.11 |
| F12 | 0.86 | 0.375 0.796 0.700 | 0.56 | V3 | 2.15 |
| F14 | 0.86 | 0.031 0.722 0.929 | 0.53 | V1 | 2.07 |
| F5 | 0.86 | 0.125 0.852 0.043 | 0.55 | V1 | 2.05 |
| F25 | 0.85 | 0.406 0.111 0.229 | 0.54 | V2 | 2.17 |
| F18 | 0.85 | 0.406 0.519 0.786 | 0.57 | V4 | 2.14 |
| F11 | 0.85 | 0.938 0.000 0.400 | 0.59 | V3 | 2.11 |
| F20 | 0.85 | 0.344 0.481 0.514 | 0.55 | V5 | 2.14 |
| F9 | 0.85 | 0.844 0.148 0.943 | 0.53 | V4 | 2.12 |
| F16 | 0.85 | 0.125 0.741 0.329 | 0.57 | V5 | 2.09 |
| F19 | 0.85 | 0.156 0.278 0.314 | 0.54 | V2 | 2.07 |
| F8 | 0.85 | 0.188 0.407 0.700 | 0.57 | V4 | 2.14 |
| F22 | 0.85 | 0.938 0.556 0.386 | 0.53 | V5 | 2.15 |
| F24 | 0.85 | 0.906 0.370 0.129 | 0.58 | V2 | 2.22 |
| F4 | 0.85 | 0.312 0.019 0.457 | 0.55 | V3 | 2.12 |
| F3 | 0.85 | 0.688 0.833 0.171 | 0.57 | V5 | 2.20 |
| F7 | 0.85 | 0.969 0.685 0.614 | 0.53 | V3 | 2.10 |
| F2 | 0.85 | 0.656 0.704 0.986 | 0.52 | V1 | 2.15 |
| F6 | 0.85 | 0.688 0.370 0.643 | 0.56 | V4 | 2.09 |
| F10 | 0.85 | 0.375 0.481 0.014 | 0.54 | V2 | 2.12 |
| F1 | 0.85 | 0.344 0.204 0.014 | 0.56 | V4 | 2.06 |
| F15 | 0.85 | 0.031 0.037 0.757 | 0.55 | V1 | 2.09 |
| F13 | 0.85 | 0.781 0.296 0.357 | 0.55 | V2 | 2.11 |
| V1 | 0.84 | 0.406 0.889 0.843 | 0.50 | F17 | 1.64 |
| V3 | 0.84 | 0.594 0.852 0.571 | 0.52 | F12 | 1.60 |
| V2 | 0.83 | 0.562 0.389 0.186 | 0.51 | F24 | 1.59 |
| V5 | 0.83 | 0.500 0.630 0.400 | 0.53 | F20 | 1.50 |
| V4 | 0.83 | 0.438 0.222 0.829 | 0.52 | F17 | 1.62 |

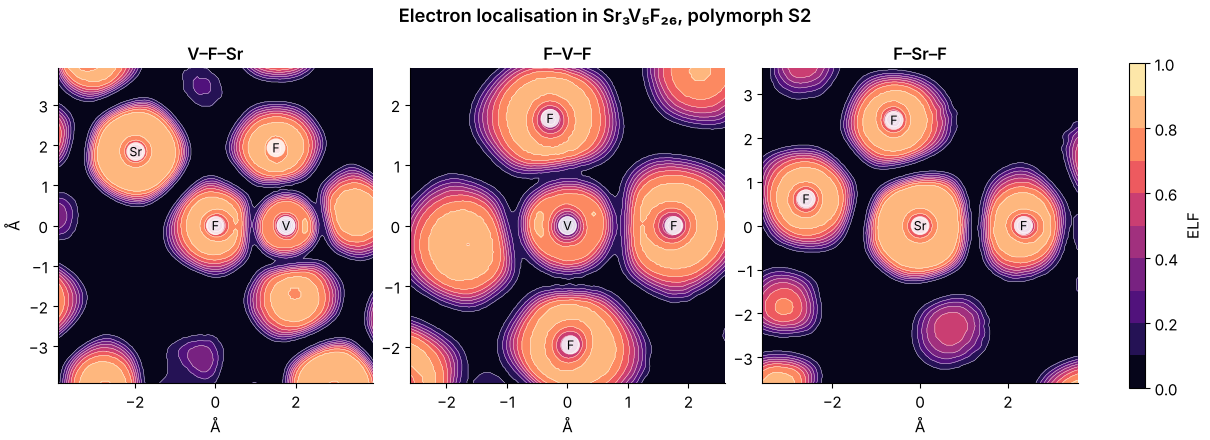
The electron localisation function of the valence electrons in planes through V–F–Sr, F–V–F and F–Sr–F. Atoms within 0.35 Å of a plane are labelled, and values inside their cores mean nothing. Any specks or ragged edges where the density is low are numerical noise.

VASP averages an electron's electrostatic energy in the smooth density over a small sphere round each nucleus. Between atoms of one element, a lower energy tends to bind the core electrons more tightly. It isn't a core level, which also feels exchange and correlation, and the true shape of the atom's own shells inside its sphere. So calculated core levels can split by more or less. These are VASP's values in eV, with the atoms in order of atomic number.

```
 average (electrostatic) potential at core
       1-120.8458       2-120.7474       3-119.6379       4-120.5805       5-120.2188
       6-121.1683       7-120.6820       8-120.2498       9-120.6246      10-120.4923
      11-120.1938      12-120.4429      13-120.4468      14-120.3460      15-120.6391
      16-120.5520      17-120.9603      18-120.5113      19-119.9667      20-119.6279
      21-120.1166      22-120.5677      23-120.5850      24-120.1108      25-120.1609
      26-120.6841      27-107.7201      28-107.5687      29-107.7500      30-108.1119
      31-107.6789      32 -62.0797      33 -62.5181      34 -62.2485
```

| Site | Energy at the core (eV) | Below the element's mean (eV) | Madelung potential of the Bader charges (V) | Of the nominal charges (V) |
| --- | --- | --- | --- | --- |
| Sr1 | -62.080 | -0.20 | -15.90 | -19.93 |
| Sr2 | -62.518 | +0.24 | -15.01 | -18.42 |
| Sr3 | -62.248 | -0.03 | -15.59 | -19.23 |
| V1 | -107.720 | -0.05 | -25.66 | -39.02 |
| V2 | -107.569 | -0.20 | -25.54 | -39.26 |
| V3 | -107.750 | -0.02 | -25.68 | -38.94 |
| V4 | -108.112 | +0.35 | -24.85 | -38.19 |
| V5 | -107.679 | -0.09 | -26.22 | -39.57 |
| F1 | -120.846 | +0.42 | +9.74 | +14.03 |
| F2 | -120.747 | +0.32 | +7.92 | +13.01 |
| F3 | -119.638 | -0.79 | +8.34 | +12.07 |
| F4 | -120.581 | +0.15 | +8.81 | +13.58 |
| F5 | -120.219 | -0.21 | +8.71 | +13.13 |
| F6 | -121.168 | +0.74 | +8.99 | +13.61 |
| F7 | -120.682 | +0.25 | +8.55 | +13.40 |
| F8 | -120.250 | -0.18 | +9.51 | +13.13 |
| F9 | -120.625 | +0.20 | +10.04 | +14.10 |
| F10 | -120.492 | +0.06 | +8.13 | +12.83 |
| F11 | -120.194 | -0.24 | +8.82 | +13.14 |
| F12 | -120.443 | +0.01 | +10.40 | +16.21 |
| F13 | -120.447 | +0.02 | +8.58 | +13.18 |
| F14 | -120.346 | -0.08 | +8.72 | +13.01 |
| F15 | -120.639 | +0.21 | +8.98 | +14.14 |
| F16 | -120.552 | +0.12 | +8.21 | +12.81 |
| F17 | -120.960 | +0.53 | +10.74 | +17.12 |
| F18 | -120.511 | +0.08 | +9.56 | +13.57 |
| F19 | -119.967 | -0.46 | +8.80 | +12.72 |
| F20 | -119.628 | -0.80 | +8.39 | +12.16 |
| F21 | -120.117 | -0.31 | +8.74 | +13.07 |
| F22 | -120.568 | +0.14 | +8.27 | +12.78 |
| F23 | -120.585 | +0.16 | +10.05 | +16.04 |
| F24 | -120.111 | -0.32 | +9.85 | +13.01 |
| F25 | -120.161 | -0.27 | +9.08 | +12.98 |
| F26 | -120.684 | +0.25 | +9.90 | +15.94 |

The Madelung potentials are Ewald sums over point charges at the other nuclei. A higher one binds electrons more tightly, but it leaves out the atom's own charge and the shapes of its neighbours, so it need not follow small shifts. Their energy, E = ½ Σ qV, is -8.37 eV per atom with the Bader charges and -18.38 with the nominal ones.

## Elastic constants of Sr3V5F26, polymorph S2

The elastic tensor says how hard the crystal is to deform in each way, and so whether it is mechanically stable, how stiff a polycrystal or a film of it would be, and how fast sound travels in it. It is found here by straining the cell a little, relaxing the atoms and reading the stress.

### The set-up

The calculations are in VASP, with the projector augmented-wave method, plane waves up to 600 eV and r²SCAN+rVV10 with a Hubbard U of 4.5 eV on V's d shell (fitted to HSE06's gap). The cell has 34 atoms, and its k-mesh is 4×3×2, centred on Γ. There is no spin–orbit coupling. Every distorted cell keeps that mesh and the same Fourier grids, of which the finer is 80×128×160, so that the errors of the grids cancel between cells. VASP calculates one fixed geometry at a time, which is called a point, and a quasi-Newton optimiser outside it moves the atoms between points, with a first guess at the curvatures that it corrects as it goes. The U comes from a separate calculation on this compound, and is held fixed as the cell is strained. No error bar here covers its uncertainty. The spins are in the lowest collinear order that was found for this structure. The cell's moment is 3.00 μB, and the moments within the atoms' spheres are 0.79, 0.79, -0.79, 0.79, 0.79 μB on V.

The U and these settings move the minimum a little, so the cell was relaxed again, from where an earlier relaxation had ended, and then the atoms alone. The points' volumes were 457.19, 466.38, 462.40, 462.37, 462.06, 462.06, 462.06, 462.06, 462.06, 462.06, 462.06, 462.06, 462.06, 462.06 and 462.06 Å³. The second is a deliberate change, which tests the stress against the energy. A soft crystal's stress depends strongly on where its atoms sit, so the limit on forces is 3 meV/Å, or 6 after eight points. VASP's input for the last of these points was:

```
ENCUT = 600
PREC = Normal
LASPH = True
GGA_COMPAT = False
LMAXMIX = 6
LREAL = False
ISIF = 2
ALGO = Normal
EDIFF = 1.7e-06
NELM = 100
NELMIN = 14
NBANDS = 171
ISMEAR = 0
SIGMA = 0.03
NGXF = 80
NGYF = 128
NGZF = 160
NGX = 32
NGY = 60
NGZ = 72
AMIX = 0.2
AMIX_MAG = 0.6
BMIX_MAG = 0.3
AMIN = 0.03
ISPIN = 2
MAGMOM = 0.0 0.0 0.0 0.0 0.0 0.0 0.0 0.0 0.0 0.0 0.0 0.0 0.0 0.0 0.0 0.0 0.0 0.0 0.0 0.0 0.0 0.0 0.0 0.0 0.0 0.0 0.904 0.912 -0.918 0.93 0.918 0.0 0.0 0.0
LDAU = True
LDAUTYPE = 2
LDAUL = -1 2 -1
LDAUU = 0.0 4.5 0.0
LDAUJ = 0 0 0
METAGGA = R2SCAN
LUSE_VDW = True
IVDW_NL = 2
BPARAM = 11.95
CPARAM = 0.0093
```

At the first point the electrons settled in these cycles, whose columns are the step, the energy in eV, its change, the change of the band energy, the number of evaluations, and the residuals of the orbitals and of the density:

```
DAV:   1     0.736022671273E+04    0.73602E+04   -0.13421E+05 10640   0.203E+03
DAV:   2     0.121870281795E+04   -0.61415E+04   -0.59259E+04 13760   0.116E+03
DAV:   3    -0.196385971982E+03   -0.14151E+04   -0.13138E+04 18390   0.583E+02
DAV:   4    -0.460756650891E+03   -0.26437E+03   -0.25761E+03 19580   0.326E+02
DAV:   5    -0.491518565354E+03   -0.30762E+02   -0.30010E+02 19590   0.972E+01
DAV:   6    -0.495974820810E+03   -0.44563E+01   -0.42655E+01 19580   0.417E+01    0.551E+01
DAV:   7    -0.320566736548E+03    0.17541E+03   -0.65913E+01 17460   0.801E+01    0.312E+01
DAV:   8    -0.312276605482E+03    0.82901E+01   -0.65348E+01 18630   0.575E+01    0.270E+01
DAV:   9    -0.313029242569E+03   -0.75264E+00   -0.93819E+00 19080   0.281E+01    0.218E+01
DAV:  10    -0.314171615244E+03   -0.11424E+01   -0.13900E+00 19480   0.102E+01    0.193E+01
DAV:  11    -0.315359092551E+03   -0.11875E+01   -0.25430E+00 17880   0.207E+01    0.756E+00
DAV:  12    -0.315645442797E+03   -0.28635E+00   -0.91875E-01 18790   0.728E+00    0.393E+00
DAV:  13    -0.315882552993E+03   -0.23711E+00   -0.23415E-01 19450   0.894E+00    0.235E+00
DAV:  14    -0.315902234507E+03   -0.19682E-01   -0.55891E-02 18990   0.243E+00    0.175E+00
DAV:  15    -0.315909190566E+03   -0.69561E-02   -0.38232E-02 18740   0.305E+00    0.778E-01
DAV:  16    -0.315911535425E+03   -0.23449E-02   -0.26263E-02 19160   0.157E+00    0.501E-01
DAV:  17    -0.315913458088E+03   -0.19227E-02   -0.50221E-03 18410   0.878E-01    0.306E-01
DAV:  18    -0.315913852795E+03   -0.39471E-03   -0.36341E-03 18060   0.522E-01    0.179E-01
DAV:  19    -0.315914306507E+03   -0.45371E-03   -0.82631E-04 19570   0.328E-01    0.992E-02
DAV:  20    -0.315914573907E+03   -0.26740E-03   -0.22854E-04 19020   0.162E-01    0.871E-02
DAV:  21    -0.315914935636E+03   -0.36173E-03   -0.27850E-04 18590   0.190E-01    0.827E-02
DAV:  22    -0.315915403711E+03   -0.46808E-03   -0.45404E-04 18650   0.251E-01    0.773E-02
DAV:  23    -0.315915911767E+03   -0.50806E-03   -0.52190E-04 18850   0.260E-01    0.734E-02
DAV:  24    -0.315916560092E+03   -0.64833E-03   -0.85562E-04 18530   0.355E-01    0.706E-02
DAV:  25    -0.315917184284E+03   -0.62419E-03   -0.10340E-03 18710   0.357E-01    0.654E-02
DAV:  26    -0.315918110137E+03   -0.92585E-03   -0.30083E-03 17960   0.698E-01    0.630E-02
DAV:  27    -0.315918869675E+03   -0.75954E-03   -0.32265E-03 18690   0.603E-01    0.579E-02
DAV:  28    -0.315919229287E+03   -0.35961E-03   -0.58254E-04 19350   0.227E-01    0.491E-02
DAV:  29    -0.315919517164E+03   -0.28788E-03   -0.52729E-04 17930   0.310E-01    0.455E-02
DAV:  30    -0.315919814479E+03   -0.29732E-03   -0.65512E-04 18590   0.298E-01    0.435E-02
DAV:  31    -0.315920082837E+03   -0.26836E-03   -0.22987E-03 18070   0.624E-01    0.508E-02
DAV:  32    -0.315920306271E+03   -0.22343E-03   -0.67838E-04 19430   0.171E-01    0.410E-02
DAV:  33    -0.315920363654E+03   -0.57383E-04   -0.11866E-04 15540   0.102E-01    0.297E-02
DAV:  34    -0.315920503389E+03   -0.13974E-03   -0.31997E-04 17240   0.273E-01    0.409E-02
DAV:  35    -0.315920605246E+03   -0.10186E-03   -0.36129E-04 17940   0.194E-01    0.411E-02
DAV:  36    -0.315920686308E+03   -0.81061E-04   -0.17469E-04 17290   0.164E-01    0.423E-02
DAV:  37    -0.315920759845E+03   -0.73538E-04   -0.35695E-04 17420   0.277E-01    0.482E-02
DAV:  38    -0.315920816566E+03   -0.56721E-04   -0.15314E-04 17130   0.853E-02    0.425E-02
DAV:  39    -0.315920853893E+03   -0.37327E-04   -0.95744E-05 16060   0.141E-01    0.426E-02
DAV:  40    -0.315920760092E+03    0.93801E-04   -0.17133E-03 17510   0.597E-01    0.460E-02
DAV:  41    -0.315920894164E+03   -0.13407E-03   -0.11363E-03 18790   0.274E-01    0.270E-02
DAV:  42    -0.315920904806E+03   -0.10643E-04   -0.31129E-04 17740   0.220E-01    0.220E-02
DAV:  43    -0.315920840789E+03    0.64018E-04   -0.88665E-04 17760   0.445E-01    0.523E-02
DAV:  44    -0.315920912246E+03   -0.71457E-04   -0.15369E-04 17220   0.839E-02    0.457E-02
DAV:  45    -0.315920912740E+03   -0.49479E-06   -0.75778E-06  9530   0.183E-02
```

For each point the next listing has VASP's last cycle, its energy in eV and its stress, and then the largest force. The stress is in kbar, in the order xx, yy, zz, xy, yz, zx, and is positive in compression. Below, stresses are multiplied by −0.1, to be in GPa and positive in tension, and are put in the order xx, yy, zz, yz, xz, xy.

```
point 1
DAV:  45    -0.315920912740E+03   -0.49479E-06   -0.75778E-06  9530   0.183E-02
   1 F= -.31592091E+03 E0= -.31592091E+03  d E =-.400250E-51  mag=     3.0000
  in kB      11.98663    10.92105    11.53566    -2.66394    -1.50769     2.69163
  largest force 485.5 meV/Å
point 2
DAV:  38    -0.315920803077E+03   -0.12191E-05   -0.53626E-06  9240   0.227E-02
   1 F= -.31592080E+03 E0= -.31592080E+03  d E =-.435026E-18  mag=     3.0000
  in kB       4.85036     3.00942     4.24197    -2.39581    -1.45139     2.83795
  largest force 449.2 meV/Å
point 3
DAV:  40    -0.315974193496E+03   -0.76721E-06   -0.23956E-06  6900   0.156E-02
   1 F= -.31597419E+03 E0= -.31597419E+03  d E =-.616812E-41  mag=     3.0000
  in kB      -7.22855    -6.68202    -7.10986     0.15898    -0.11233    -0.19948
  largest force 58.5 meV/Å
point 4
DAV:  24    -0.315973491647E+03   -0.33646E-06   -0.28975E-06  7920   0.152E-02
   1 F= -.31597349E+03 E0= -.31597349E+03  d E =-.287239E-43  mag=     3.0000
  in kB      -8.51828    -8.17555    -7.78737     0.24425     0.17623    -0.19606
  largest force 53.9 meV/Å
point 5
DAV:  28    -0.315978035240E+03   -0.14305E-05   -0.22017E-06  7460   0.140E-02
   1 F= -.31597804E+03 E0= -.31597804E+03  d E =-.455318E-42  mag=     3.0000
  in kB      -6.65553    -6.66052    -6.65398    -0.00512    -0.00413    -0.09719
  largest force 14.5 meV/Å
point 6
DAV:   5    -0.315978042683E+03   -0.12290E-05   -0.10483E-06  6630   0.117E-02
   1 F= -.31597804E+03 E0= -.31597804E+03  d E =-.739508E-42  mag=     3.0000
  in kB      -6.69888    -6.69755    -6.69304    -0.00712    -0.00663    -0.09644
  largest force 15.8 meV/Å
point 7
DAV:  22    -0.315977483486E+03   -0.79839E-06   -0.26546E-06  7590   0.146E-02
   1 F= -.31597748E+03 E0= -.31597748E+03  d E =-.151478E-39  mag=     3.0000
  in kB      -7.14815    -7.07158    -7.10939     0.07493     0.40764    -0.13490
  largest force 28.8 meV/Å
point 8
DAV:  21    -0.315978506825E+03   -0.12868E-05   -0.47256E-06  7760   0.184E-02
   1 F= -.31597851E+03 E0= -.31597851E+03  d E =-.124654E-39  mag=     3.0000
  in kB      -6.88568    -6.73877    -6.80353     0.05733     0.08804    -0.13686
  largest force 3.6 meV/Å
point 9
DAV:   8    -0.315978495357E+03   -0.76052E-06   -0.25249E-06  7310   0.217E-02
   1 F= -.31597850E+03 E0= -.31597850E+03  d E =-.204380E-39  mag=     3.0000
  in kB      -6.83277    -6.80035    -6.77919     0.09473     0.15722    -0.14393
  largest force 6.6 meV/Å
point 10
DAV:  14    -0.315978344243E+03   -0.39796E-06   -0.18422E-06  7190   0.120E-02
   1 F= -.31597834E+03 E0= -.31597834E+03  d E =-.515777E-40  mag=     3.0000
  in kB      -6.90917    -6.84849    -6.80705     0.13884     0.23512    -0.22532
  largest force 8.3 meV/Å
point 11
DAV:  14    -0.315978511928E+03   -0.24271E-06   -0.12018E-06  7500   0.894E-03
   1 F= -.31597851E+03 E0= -.31597851E+03  d E =-.186450E-39  mag=     3.0000
  in kB      -6.90445    -6.78221    -6.83337     0.10469     0.17541    -0.17400
  largest force 4.5 meV/Å
point 12
DAV:  14    -0.315978500365E+03   -0.76240E-06   -0.24845E-06  6840   0.119E-02
   1 F= -.31597850E+03 E0= -.31597850E+03  d E =-.171492E-40  mag=     3.0000
  in kB      -6.97757    -6.80128    -6.83487     0.14297     0.18337    -0.24848
  largest force 7.1 meV/Å
point 13
DAV:  14    -0.315978527043E+03   -0.16734E-06   -0.87330E-07  6670   0.827E-03
   1 F= -.31597853E+03 E0= -.31597853E+03  d E =-.114031E-39  mag=     3.0000
  in kB      -6.89354    -6.77006    -6.80707     0.12627     0.16722    -0.19443
  largest force 3.6 meV/Å
point 14
DAV:  14    -0.315978533078E+03   -0.39021E-07   -0.29595E-07  6220   0.721E-03
   1 F= -.31597853E+03 E0= -.31597853E+03  d E =-.563547E-40  mag=     3.0000
  in kB      -6.94755    -6.76834    -6.80015     0.11562     0.15750    -0.20138
  largest force 4.1 meV/Å
point 15
DAV:  14    -0.315978533448E+03   -0.52849E-07   -0.59352E-08  5320   0.340E-03
   1 F= -.31597853E+03 E0= -.31597853E+03  d E =-.704087E-40  mag=     3.0000
  in kB      -6.97205    -6.79239    -6.82539     0.11538     0.15808    -0.20192
  largest force 4.3 meV/Å
```

The last point's cell, and its atoms' positions in Å and forces in eV/Å, follow. The atoms are in the order 26 F, 5 V and 3 Sr.

```
  volume of cell :      462.06
      direct lattice vectors                 reciprocal lattice vectors
     5.160281480  0.002054679 -0.001516434     0.193799425 -0.031707365 -0.003668133
     1.441086737  8.808038928  0.000566255    -0.000058656  0.113545188 -0.045752738
     0.862764027  4.097149893 10.166846138     0.000028909 -0.000011053  0.098360921

 POSITION                                       TOTAL-FORCE (eV/Angst)
 -----------------------------------------------------------------------------------
      2.62806      5.89027      9.86914        -0.000347     -0.000297     -0.000475
      4.90544     10.14801      9.64460        -0.000355      0.000020      0.000585
      4.89257      8.20213      2.30572        -0.000553     -0.000708      0.000080
      2.42062      2.27793      4.97108         0.000029     -0.000564      0.000581
      2.32194      7.99033      0.19671         0.000827      0.000220      0.001045
      4.59775      5.45921      6.87939        -0.000005      0.000002     -0.000727
      6.21463      8.87198      6.50863        -0.000009     -0.000185      0.000791
      2.12423      5.96153      7.41301        -0.000794      0.000452     -0.001187
      5.20612      5.66503      9.49427        -0.000512      0.000491     -0.000478
      2.37172      4.25356      0.62377         0.000530     -0.000279     -0.001008
      6.21258     10.00699      4.07552        -0.000148     -0.000711     -0.000172
      4.20085     10.14924      7.26654         0.000502      0.001528     -0.000991
      4.25115      3.84077      3.63494        -0.000941     -0.000071      0.001195
      2.27003     10.11041      8.96604         0.000203     -0.001263     -0.000232
      1.42174      3.46968      7.70102        -0.002311      0.000756      0.000688
      2.45800      8.00438      3.02852         0.001743      0.003259     -0.002115
      3.67369      3.77606      8.64257         0.000068     -0.000271     -0.000342
      3.92088      7.53534      8.32821        -0.000659      0.000933     -0.000456
      1.70771      4.22157      3.07995         0.000093     -0.000688     -0.000138
      2.99515      6.12031      4.73649         0.000691     -0.000378     -0.000034
      4.68077      2.73524      6.12632        -0.000623      0.000333     -0.000486
      5.46962      6.44436      4.16284        -0.000093     -0.002694      0.002590
      4.15424      8.53485      4.94169         0.000664      0.000442      0.000948
      4.83307      3.50639      1.12643         0.000311      0.000504     -0.000067
      2.90446      2.11300      2.10526         0.000198     -0.000568      0.000304
      3.73500      5.84862      2.20234        -0.000159     -0.000736     -0.000436
      3.71347     11.20210      8.85544         0.000460      0.000196      0.000118
      3.25600      3.93144      2.14338         0.000344      0.000050      0.000585
      5.20985     10.06184      5.59308         0.001277      0.000860     -0.000361
      3.70092      5.68934      8.40265         0.000428     -0.000487      0.000600
      3.95482      7.18412      3.55839        -0.000423      0.000253     -0.000799
      1.19341      4.49308      5.40312        -0.000273      0.000610      0.000335
      6.38860      8.00638      8.94987        -0.000457     -0.000320      0.000421
      5.22114      0.98484      1.65389         0.000293     -0.000686     -0.000362
 -----------------------------------------------------------------------------------
    total drift:                               -0.001874      0.001960     -0.002843
```

This is the unstrained structure of polymorph S2. Reduced by its symmetry, with the conventional cell in Å and degrees and one atom of each site, it is:

```
P1; a 5.160, b 8.925, c 10.995, α 67.6, β 85.5, γ 80.7
Sr 0.069 0.263 0.531
Sr 0.951 0.499 0.880
Sr 0.975 0.036 0.163
V 0.332 0.867 0.871
V 0.498 0.348 0.211
V 0.670 0.886 0.550
V 0.506 0.261 0.827
V 0.526 0.653 0.350
F 0.286 0.217 0.971
F 0.594 0.711 0.949
F 0.680 0.826 0.227
F 0.379 0.031 0.489
F 0.196 0.898 0.019
F 0.693 0.305 0.677
F 0.899 0.709 0.640
F 0.195 0.338 0.729
F 0.794 0.209 0.934
F 0.322 0.454 0.061
F 0.872 0.949 0.401
F 0.466 0.820 0.715
F 0.689 0.270 0.358
F 0.086 0.738 0.882
F 0.137 0.042 0.757
F 0.211 0.770 0.298
F 0.561 0.033 0.850
F 0.490 0.474 0.819
F 0.186 0.338 0.303
F 0.369 0.478 0.466
F 0.798 0.030 0.603
F 0.840 0.541 0.410
F 0.516 0.743 0.486
F 0.821 0.346 0.111
F 0.488 0.143 0.207
F 0.530 0.563 0.217
Sr has 8 to 10 F at 2.35–2.82 Å; V has 6 F at 1.78–1.98 Å.
```

Tensors and directions refer to the frame that has x along a and y in the plane of a and b. In it the conventional cell's vectors, in Å, are:

```
a = 5.1603 0.0021 -0.0015
b = 1.4411 8.8080 0.0006
c = 0.8628 4.0971 10.1668
```

### The strained cells

Hooke's law in Voigt's notation is σ = C ε, where the indices 1 to 6 stand for xx, yy, zz, yz, xz and xy, and a shear is the engineering strain, twice the tensor's entry. The symmetry of this cell leaves 21 independent constants. Each strain gives six stresses, and 6 strains fix them all. Each is taken with both signs, and half the difference of the two stresses is used, which cancels the stress at rest and the term of second order. In each run the first point has the atoms carried along by the strain, and the later ones relax them at a fixed cell. The last geometry is calculated again, from its own orbitals, since the stress settles later than the energy. The forces' change between such repeats is their noise, and can take them a little over the limit.

Strain 1 is ε₁ = 1%.

```
point 1
DAV:  64    -0.315951859626E+03   -0.82982E-06   -0.10416E-05  9920   0.270E-02
   1 F= -.31595186E+03 E0= -.31595186E+03  d E =-.198693E-48  mag=     3.0000
  in kB     -25.01123   -14.69811   -15.78223     1.14940     1.37159    -0.74563
  largest force 294.0 meV/Å
point 2
DAV:  23    -0.315970427979E+03   -0.11756E-05   -0.72260E-06  7470   0.225E-02
   1 F= -.31597043E+03 E0= -.31597043E+03  d E =-.268268E-42  mag=     3.0000
  in kB     -10.93637    -9.35127    -8.84887    -0.20759    -0.20325     0.64285
  largest force 20.9 meV/Å
point 3
DAV:  22    -0.315970955870E+03   -0.10100E-05   -0.23269E-06  8940   0.127E-02
   1 F= -.31597096E+03 E0= -.31597096E+03  d E =-.704985E-38  mag=     3.0000
  in kB     -11.44966    -9.17069    -8.42886    -0.37701    -0.21456     0.47069
  largest force 23.8 meV/Å
point 4
DAV:   9    -0.315971252743E+03    0.13434E-05   -0.45585E-06  8100   0.255E-02
   1 F= -.31597125E+03 E0= -.31597125E+03  d E =-.893618E-38  mag=     3.0000
  in kB     -11.90443    -9.49261    -8.92720    -0.26904    -0.17424     0.43826
  largest force 6.6 meV/Å
point 5
DAV:  14    -0.315971265194E+03   -0.32790E-06   -0.18331E-06  7570   0.105E-02
   1 F= -.31597127E+03 E0= -.31597127E+03  d E =-.441363E-38  mag=     3.0000
  in kB     -11.85923    -9.43095    -8.83519    -0.23817    -0.13202     0.42589
  largest force 5.5 meV/Å
point 6
DAV:  14    -0.315971276638E+03   -0.13366E-06   -0.72458E-07  6230   0.831E-03
   1 F= -.31597128E+03 E0= -.31597128E+03  d E =-.194380E-37  mag=     3.0000
  in kB     -11.84937    -9.50292    -8.85270    -0.26222    -0.15925     0.42032
  largest force 3.5 meV/Å
point 7
DAV:  14    -0.315971269526E+03   -0.15278E-06   -0.10717E-06  6790   0.970E-03
   1 F= -.31597127E+03 E0= -.31597127E+03  d E =-.145773E-36  mag=     3.0000
  in kB     -11.82685    -9.40965    -8.91761    -0.27987    -0.17168     0.47136
  largest force 5.8 meV/Å
point 8
DAV:  14    -0.315971283935E+03   -0.99790E-07   -0.47608E-07  5660   0.783E-03
   1 F= -.31597128E+03 E0= -.31597128E+03  d E =-.923383E-36  mag=     3.0000
  in kB     -11.84156    -9.47898    -8.81670    -0.25118    -0.15849     0.43090
  largest force 4.6 meV/Å
point 9
DAV:  14    -0.315971270978E+03   -0.62657E-07   -0.51101E-07  5970   0.734E-03
   1 F= -.31597127E+03 E0= -.31597127E+03  d E =-.105147E-34  mag=     3.0000
  in kB     -11.83386    -9.45545    -8.87170    -0.25884    -0.16111     0.44963
  largest force 4.5 meV/Å
point 10
DAV:  14    -0.315971271232E+03    0.11823E-08   -0.68882E-08  5320   0.278E-03
   1 F= -.31597127E+03 E0= -.31597127E+03  d E =-.212878E-32  mag=     3.0000
  in kB     -11.83686    -9.45858    -8.87391    -0.25811    -0.16245     0.45092
  largest force 1.8 meV/Å
```

The last point's cell, positions and forces are:

```
  volume of cell :      466.68
      direct lattice vectors                 reciprocal lattice vectors
     5.211884300  0.002054700 -0.001516400     0.191880619 -0.031707365 -0.003668132
     1.455497600  8.808038900  0.000566300    -0.000058075  0.113545189 -0.045752739
     0.871391600  4.097149900 10.166846100     0.000028623 -0.000011054  0.098360921

 POSITION                                       TOTAL-FORCE (eV/Angst)
 -----------------------------------------------------------------------------------
      2.64903      5.89405      9.86430         0.000349     -0.000158      0.000240
      4.95753     10.15412      9.63367        -0.000774     -0.000260     -0.000993
      4.95387      8.18611      2.31257        -0.000200     -0.000247      0.000666
      2.46395      2.28965      4.97015         0.000433      0.000777     -0.000803
      2.34680      7.98495      0.19454        -0.000529      0.000455      0.000046
      4.64053      5.45938      6.88745        -0.000080      0.000266     -0.000646
      6.25850      8.87427      6.51424        -0.001193     -0.001221      0.000658
      2.15237      5.96163      7.41037         0.000287      0.000253     -0.000518
      5.24232      5.66379      9.49267        -0.000448      0.000249      0.000451
      2.40848      4.24929      0.63105        -0.000105      0.000503      0.000515
      6.26680     10.00038      4.07469         0.000274     -0.000299     -0.000205
      4.24308     10.15848      7.25946        -0.000585     -0.000087      0.000310
      4.30635      3.84521      3.63034         0.000124     -0.000192     -0.000274
      2.31399     10.09254      8.97006        -0.000270      0.000250     -0.000257
      1.42780      3.46261      7.70535        -0.000378      0.001063      0.000246
      2.50819      8.02590      3.02311         0.000212     -0.000896      0.000179
      3.68772      3.77985      8.63536         0.000184      0.000207     -0.000310
      3.95931      7.53703      8.32740        -0.000411      0.000027      0.000238
      1.75023      4.21145      3.09048         0.000391     -0.000605      0.000192
      3.01178      6.13323      4.73408         0.000535      0.000319     -0.000265
      4.73347      2.73125      6.12283         0.000271     -0.000114     -0.000059
      5.50063      6.43467      4.17229         0.000015      0.000475      0.000348
      4.20175      8.53925      4.94207        -0.000519      0.000115     -0.000350
      4.87816      3.51099      1.12452         0.000298      0.000288     -0.000019
      2.95813      2.11018      2.10485         0.000648     -0.000157     -0.000234
      3.76283      5.85228      2.20613         0.000325     -0.000592     -0.000015
      3.74891     11.19805      8.85221        -0.000708     -0.000120     -0.000077
      3.29779      3.92939      2.14657        -0.000093     -0.000659      0.000500
      5.26165     10.06635      5.59026         0.000439     -0.000385      0.001025
      3.73019      5.69486      8.40323         0.000515     -0.000333     -0.000177
      3.99143      7.18532      3.56200         0.000454      0.000123     -0.000960
      1.20014      4.49551      5.40701         0.000051      0.000668     -0.000181
      6.44103      8.00526      8.94952         0.000224      0.000167      0.000237
      5.24759      0.97302      1.64600         0.000264      0.000119      0.000491
 -----------------------------------------------------------------------------------
    total drift:                               -0.008120     -0.001181      0.002517
```

Strain 1 reversed is ε₁ = −1%.

```
point 1
DAV:  55    -0.315950835975E+03   -0.47147E-06   -0.44225E-07  6160   0.888E-03
   1 F= -.31595084E+03 E0= -.31595084E+03  d E =-.131466E-12  mag=     3.0000
  in kB      12.17481     1.50325     2.57014    -1.16356    -1.13913     0.51018
  largest force 319.9 meV/Å
point 2
DAV:  23    -0.315967452555E+03   -0.12762E-05   -0.64490E-06  7320   0.197E-02
   1 F= -.31596745E+03 E0= -.31596745E+03  d E =-.380499E-14  mag=     3.0000
  in kB      -3.00153    -4.15714    -5.02007     0.66600     0.75181    -1.22677
  largest force 55.5 meV/Å
point 3
DAV:  26    -0.315967566408E+03   -0.54262E-06   -0.21737E-06  7830   0.119E-02
   1 F= -.31596757E+03 E0= -.31596757E+03  d E =-.550250E-12  mag=     3.0000
  in kB      -2.44873    -4.14955    -5.38671     0.71938     0.13299    -0.61890
  largest force 55.9 meV/Å
point 4
DAV:  21    -0.315970074153E+03   -0.15521E-05   -0.14017E-05  8440   0.298E-02
   1 F= -.31597007E+03 E0= -.31597007E+03  d E =-.111309E-10  mag=     3.0000
  in kB      -1.09031    -3.77405    -4.13895     0.61821     0.49119    -0.81604
  largest force 11.5 meV/Å
point 5
DAV:  18    -0.315970088741E+03   -0.12687E-05   -0.64528E-06  7030   0.245E-02
   1 F= -.31597009E+03 E0= -.31597009E+03  d E =-.121711E-10  mag=     3.0000
  in kB      -1.50282    -3.53266    -4.58186     0.55790     0.38291    -0.80608
  largest force 9.9 meV/Å
point 6
DAV:  14    -0.315970252307E+03   -0.18371E-06   -0.76382E-07  6220   0.107E-02
   1 F= -.31597025E+03 E0= -.31597025E+03  d E =-.217244E-60  mag=     3.0000
  in kB      -1.58694    -3.68597    -4.55412     0.59456     0.42019    -0.81187
  largest force 3.8 meV/Å
point 7
DAV:  14    -0.315970226788E+03   -0.58975E-07   -0.37452E-07  6180   0.743E-03
   1 F= -.31597023E+03 E0= -.31597023E+03  d E =-.449084E-59  mag=     3.0000
  in kB      -1.58985    -3.62526    -4.56206     0.62109     0.44569    -0.82785
  largest force 5.0 meV/Å
point 8
DAV:  14    -0.315970259867E+03   -0.31447E-07   -0.22239E-07  5920   0.671E-03
   1 F= -.31597026E+03 E0= -.31597026E+03  d E =-.762670E-58  mag=     3.0000
  in kB      -1.56360    -3.67936    -4.54952     0.59374     0.42682    -0.83437
  largest force 3.4 meV/Å
point 9
DAV:  14    -0.315970261091E+03   -0.51696E-07   -0.38589E-07  6110   0.655E-03
   1 F= -.31597026E+03 E0= -.31597026E+03  d E =-.175743E-56  mag=     3.0000
  in kB      -1.46846    -3.66084    -4.50767     0.59699     0.42017    -0.78858
  largest force 4.0 meV/Å
point 10
DAV:  14    -0.315970261466E+03   -0.22606E-07   -0.21570E-07  5610   0.350E-03
   1 F= -.31597026E+03 E0= -.31597026E+03  d E =-.117700E-55  mag=     3.0000
  in kB      -1.47096    -3.66455    -4.51102     0.59720     0.41852    -0.78689
  largest force 2.1 meV/Å
```

The last point's cell, positions and forces are:

```
  volume of cell :      457.44
      direct lattice vectors                 reciprocal lattice vectors
     5.108678700  0.002054700 -0.001516400     0.195756994 -0.031707363 -0.003668134
     1.426675800  8.808038900  0.000566300    -0.000059248  0.113545189 -0.045752739
     0.854136400  4.097149900 10.166846100     0.000029201 -0.000011054  0.098360921

 POSITION                                       TOTAL-FORCE (eV/Angst)
 -----------------------------------------------------------------------------------
      2.60477      5.88977      9.87117         0.000235      0.000068     -0.000076
      4.85396     10.14504      9.66042        -0.000481     -0.001704     -0.000868
      4.83864      8.21411      2.30176         0.000002     -0.000027     -0.000672
      2.37407      2.26109      4.97388         0.000166      0.000334     -0.000243
      2.29371      7.99609      0.19792         0.000886     -0.000109      0.000434
      4.55144      5.45526      6.86902         0.000175     -0.000554     -0.000492
      6.17688      8.87266      6.50171        -0.000400      0.000403      0.000643
      2.09264      5.95945      7.41385         0.001219      0.001534      0.000701
      5.16610      5.66922      9.49454         0.001129     -0.001069      0.000087
      2.33985      4.25777      0.61509        -0.001865      0.000328      0.000452
      6.15682     10.01407      4.07513         0.000038     -0.000167      0.000268
      4.16441     10.13920      7.27688        -0.000655     -0.000192     -0.000420
      4.19295      3.83571      3.64208         0.000191     -0.000356     -0.000263
      2.22863     10.12444      8.96176        -0.000927      0.001077     -0.000315
      1.41367      3.47271      7.69636         0.001033      0.001187      0.000113
      2.41669      7.99153      3.02965        -0.001000     -0.000292      0.000579
      3.65729      3.77310      8.65017         0.000914     -0.000130      0.000533
      3.88019      7.53377      8.32215         0.001632     -0.000529      0.000632
      1.66511      4.23336      3.06833        -0.000966      0.000136     -0.000314
      2.97533      6.11153      4.73751        -0.000436      0.000050      0.000243
      4.62488      2.74224      6.12779         0.000271     -0.000169     -0.000036
      5.43609      6.44980      4.16173         0.000086     -0.000454     -0.000715
      4.10997      8.52830      4.94490         0.000092     -0.000147     -0.000238
      4.78943      3.50152      1.13006        -0.000749     -0.000121     -0.000019
      2.84968      2.11609      2.10551        -0.000265     -0.000180      0.000467
      3.70855      5.84482      2.20070        -0.000405     -0.000324     -0.000050
      3.67815     11.20546      8.85972         0.000051      0.000687     -0.000006
      3.21480      3.93375      2.14077         0.000085      0.001196     -0.000379
      5.15937     10.05721      5.59611         0.000161     -0.000449      0.000259
      3.66913      5.68417      8.39931        -0.000657      0.000511     -0.000894
      3.92045      7.18335      3.55633         0.000059     -0.000376      0.000232
      1.18859      4.48771      5.39936         0.000237      0.000530      0.000542
      6.33105      8.00843      8.94890         0.000258     -0.000275     -0.000262
      5.19479      0.99758      1.66026        -0.000113     -0.000417      0.000079
 -----------------------------------------------------------------------------------
    total drift:                                0.003882      0.001871     -0.002992
```

Strain 2 is ε₂ = 1%.

```
point 1
DAV:  42    -0.315950030384E+03   -0.22320E-06   -0.28080E-06  9580   0.201E-02
   1 F= -.31595003E+03 E0= -.31595003E+03  d E =-.149018E-16  mag=     3.0000
  in kB     -14.67735   -26.76433   -12.93514    -0.80692     0.77256    -0.87042
  largest force 298.5 meV/Å
point 2
DAV:  23    -0.315966440282E+03   -0.99908E-06   -0.31352E-06  8100   0.147E-02
   1 F= -.31596644E+03 E0= -.31596644E+03  d E =-.740780E-58  mag=     3.0000
  in kB      -9.65805   -14.81894   -10.54049    -0.33894    -0.29518     0.03643
  largest force 18.6 meV/Å
point 3
DAV:  20    -0.315967001464E+03   -0.14370E-05   -0.14752E-05  9500   0.304E-02
   1 F= -.31596700E+03 E0= -.31596700E+03  d E =-.143557E-44  mag=     3.0000
  in kB      -9.31070   -14.94857    -9.75545    -0.25353    -0.26571    -0.03298
  largest force 14.5 meV/Å
point 4
DAV:   8    -0.315967122881E+03   -0.40110E-06   -0.13901E-06  6690   0.182E-02
   1 F= -.31596712E+03 E0= -.31596712E+03  d E =-.894848E-41  mag=     3.0000
  in kB      -9.52042   -15.21431   -10.09151    -0.25480    -0.25313    -0.02509
  largest force 5.6 meV/Å
point 5
DAV:  23    -0.315965964330E+03   -0.82943E-06   -0.30251E-06  7180   0.176E-02
   1 F= -.31596596E+03 E0= -.31596596E+03  d E =-.589415E-33  mag=     3.0000
  in kB      -9.77007   -15.24570   -10.95935    -0.27219    -0.30154     0.11368
  largest force 28.4 meV/Å
point 6
DAV:  18    -0.315967102375E+03   -0.16535E-05   -0.53579E-06  9070   0.235E-02
   1 F= -.31596710E+03 E0= -.31596710E+03  d E =-.183855E-30  mag=     3.0000
  in kB      -9.55140   -15.12377   -10.22231    -0.27295    -0.25197     0.00819
  largest force 6.6 meV/Å
point 7
DAV:  14    -0.315967139657E+03   -0.17439E-06   -0.13486E-06  7400   0.875E-03
   1 F= -.31596714E+03 E0= -.31596714E+03  d E =-.328313E-30  mag=     3.0000
  in kB      -9.51149   -15.10343   -10.14912    -0.25680    -0.25676    -0.00939
  largest force 2.4 meV/Å
point 8
DAV:  14    -0.315967140340E+03   -0.23978E-07   -0.18548E-07  5320   0.458E-03
   1 F= -.31596714E+03 E0= -.31596714E+03  d E =-.543300E-30  mag=     3.0000
  in kB      -9.51157   -15.10124   -10.15343    -0.26016    -0.26109    -0.00335
  largest force 2.7 meV/Å
```

The last point's cell, positions and forces are:

```
  volume of cell :      466.68
      direct lattice vectors                 reciprocal lattice vectors
     5.160281500  0.002075200 -0.001516400     0.193799425 -0.031393430 -0.003668133
     1.441086700  8.896119300  0.000566300    -0.000058655  0.112420978 -0.045752739
     0.862764000  4.138121400 10.166846100     0.000028909 -0.000010944  0.098360921

 POSITION                                       TOTAL-FORCE (eV/Angst)
 -----------------------------------------------------------------------------------
      2.62141      5.95712      9.87575        -0.000568     -0.000772      0.000944
      4.90937     10.27628      9.63958        -0.000210      0.000139      0.000426
      4.89082      8.27765      2.31240        -0.002540     -0.000481      0.000269
      2.42055      2.29615      4.96232        -0.000282      0.000251      0.000230
      2.29770      8.07279      0.18219         0.000408     -0.000324      0.000059
      4.57829      5.48701      6.88120         0.000988      0.001436      0.000178
      6.20188      8.97141      6.51035         0.000224      0.000822     -0.000468
      2.10674      6.00471      7.42074         0.000519     -0.000269      0.000143
      5.19474      5.72967      9.49639        -0.000220     -0.000581      0.000402
      2.41412      4.29400      0.62130        -0.001112      0.000514      0.000563
      6.20991     10.09991      4.07040         0.000286      0.000297     -0.000385
      4.19668     10.26117      7.26245         0.000177      0.000348      0.000115
      4.27410      3.88787      3.64742         0.000634     -0.000446     -0.000550
      2.28431     10.19546      8.97226         0.000414      0.000080     -0.000242
      1.40954      3.48850      7.69210         0.000033     -0.000316      0.000018
      2.46083      8.07779      3.00972        -0.000691      0.001087     -0.001124
      3.65271      3.82693      8.65169         0.000109      0.000018     -0.000110
      3.91318      7.58829      8.31272         0.000059     -0.000257      0.001125
      1.73569      4.27271      3.08199        -0.000043      0.000109      0.000458
      2.98419      6.19842      4.73839         0.002627      0.000110     -0.000531
      4.68113      2.74583      6.11657         0.000332      0.000259     -0.000267
      5.45828      6.51224      4.18730         0.000866     -0.001333      0.001270
      4.14867      8.62814      4.93273        -0.000222      0.000460     -0.000798
      4.86339      3.54332      1.13445        -0.000864     -0.000227     -0.000539
      2.93532      2.15746      2.10922        -0.000686     -0.000076      0.000145
      3.75345      5.90134      2.21816         0.000072     -0.000585      0.000131
      3.70631     11.31751      8.85088        -0.000861     -0.000124      0.000752
      3.28528      3.97714      2.14858         0.001292      0.001313     -0.001210
      5.20377     10.16288      5.58673        -0.000468     -0.001940      0.001026
      3.68800      5.74141      8.40520        -0.000057      0.000481     -0.001576
      3.95151      7.25790      3.56403        -0.000205      0.000365     -0.000208
      1.18481      4.53409      5.39823        -0.000284     -0.000966     -0.000720
      6.38525      8.09054      8.94915        -0.000353      0.000035      0.000525
      5.20829      0.98358      1.64823         0.000628      0.000573     -0.000050
 -----------------------------------------------------------------------------------
    total drift:                               -0.004269      0.002239      0.000560
```

Strain 2 reversed is ε₂ = −1%.

```
point 1
DAV:  76    -0.315946042443E+03    0.11854E-05   -0.42098E-07  6130   0.996E-03
   1 F= -.31594604E+03 E0= -.31594604E+03  d E =-.221385E-55  mag=     3.0000
  in kB       1.62813    14.33940    -0.62871     1.16540    -0.32960     0.52676
  largest force 332.3 meV/Å
point 2
DAV:  23    -0.315962484961E+03   -0.12168E-05   -0.81884E-06  7650   0.218E-02
   1 F= -.31596248E+03 E0= -.31596248E+03  d E =-.168004E-11  mag=     3.0000
  in kB      -4.26376     1.23145    -3.23618     0.61357     0.65957    -0.45614
  largest force 35.8 meV/Å
point 3
DAV:  34    -0.315963271264E+03   -0.13578E-05   -0.64939E-06  8350   0.150E-02
   1 F= -.31596327E+03 E0= -.31596327E+03  d E =-.132835E-57  mag=     3.0000
  in kB      -4.22097     1.47218    -3.61865     0.26474     0.41705    -0.15084
  largest force 33.1 meV/Å
point 4
DAV:   9    -0.315964376665E+03    0.14856E-05   -0.10374E-05 12010   0.362E-02
   1 F= -.31596438E+03 E0= -.31596438E+03  d E =-.292980E-58  mag=     3.0000
  in kB      -3.91727     2.08530    -3.32696     0.40119     0.50573    -0.23135
  largest force 9.6 meV/Å
point 5
DAV:  14    -0.315964338631E+03   -0.16686E-05   -0.42208E-06  8320   0.216E-02
   1 F= -.31596434E+03 E0= -.31596434E+03  d E =-.195652E-56  mag=     3.0000
  in kB      -3.98241     1.97748    -3.20370     0.44362     0.60774    -0.37245
  largest force 10.0 meV/Å
point 6
DAV:  14    -0.315964410099E+03   -0.20736E-06   -0.62743E-07  6950   0.954E-03
   1 F= -.31596441E+03 E0= -.31596441E+03  d E =-.411666E-55  mag=     3.0000
  in kB      -3.90901     1.90557    -3.21225     0.39763     0.50972    -0.28288
  largest force 5.4 meV/Å
point 7
DAV:  14    -0.315964415041E+03   -0.26648E-06   -0.11365E-06  6520   0.117E-02
   1 F= -.31596442E+03 E0= -.31596442E+03  d E =-.133078E-54  mag=     3.0000
  in kB      -3.93985     2.00138    -3.27946     0.38785     0.49511    -0.21953
  largest force 6.9 meV/Å
point 8
DAV:  14    -0.315964431301E+03   -0.14446E-06   -0.70617E-07  6160   0.104E-02
   1 F= -.31596443E+03 E0= -.31596443E+03  d E =-.953742E-53  mag=     3.0000
  in kB      -3.88361     2.00471    -3.27131     0.40842     0.51240    -0.26619
  largest force 4.9 meV/Å
point 9
DAV:  14    -0.315964427036E+03   -0.25551E-06   -0.11805E-06  7180   0.979E-03
   1 F= -.31596443E+03 E0= -.31596443E+03  d E =-.119147E-52  mag=     3.0000
  in kB      -3.92382     1.94987    -3.15098     0.39696     0.50282    -0.28496
  largest force 6.1 meV/Å
point 10
DAV:  14    -0.315964424021E+03   -0.80294E-07   -0.57382E-07  6490   0.971E-03
   1 F= -.31596442E+03 E0= -.31596442E+03  d E =-.720251E-52  mag=     3.0000
  in kB      -3.85698     2.09301    -3.28519     0.38865     0.48241    -0.20573
  largest force 6.6 meV/Å
point 11
DAV:  14    -0.315964438774E+03   -0.55534E-07   -0.37023E-07  6100   0.862E-03
   1 F= -.31596444E+03 E0= -.31596444E+03  d E =-.268167E-52  mag=     3.0000
  in kB      -3.91727     1.99641    -3.23929     0.40405     0.50753    -0.27289
  largest force 5.7 meV/Å
point 12
DAV:  14    -0.315964429600E+03   -0.90120E-07   -0.51703E-07  6320   0.916E-03
   1 F= -.31596443E+03 E0= -.31596443E+03  d E =-.577137E-52  mag=     3.0000
  in kB      -3.89312     1.97038    -3.22153     0.38474     0.50738    -0.24518
  largest force 4.7 meV/Å
point 13
DAV:  14    -0.315964436823E+03   -0.14992E-06   -0.54790E-07  6140   0.969E-03
   1 F= -.31596444E+03 E0= -.31596444E+03  d E =-.499085E-52  mag=     3.0000
  in kB      -3.88738     2.05444    -3.26447     0.39159     0.47731    -0.23642
  largest force 5.3 meV/Å
point 14
DAV:  14    -0.315964437072E+03   -0.40363E-07   -0.28971E-07  5830   0.716E-03
   1 F= -.31596444E+03 E0= -.31596444E+03  d E =-.413544E-52  mag=     3.0000
  in kB      -3.89836     2.02207    -3.23709     0.39462     0.50729    -0.25117
  largest force 5.7 meV/Å
point 15
DAV:  14    -0.315964437297E+03   -0.16797E-07   -0.53238E-08  5320   0.324E-03
   1 F= -.31596444E+03 E0= -.31596444E+03  d E =-.424017E-52  mag=     3.0000
  in kB      -3.89696     2.02180    -3.23745     0.39482     0.50732    -0.25091
  largest force 2.4 meV/Å
```

The last point's cell, positions and forces are:

```
  volume of cell :      457.44
      direct lattice vectors                 reciprocal lattice vectors
     5.160281500  0.002034200 -0.001516400     0.193799425 -0.032027641 -0.003668133
     1.441086700  8.719958500  0.000566300    -0.000058657  0.114692110 -0.045752739
     0.862764000  4.056178400 10.166846100     0.000028909 -0.000011165  0.098360921

 POSITION                                       TOTAL-FORCE (eV/Angst)
 -----------------------------------------------------------------------------------
      2.63203      5.82437      9.85880         0.000197     -0.000339      0.000653
      4.90237     10.02465      9.64952        -0.000811     -0.002145     -0.000654
      4.90433      8.11984      2.30148        -0.000367     -0.000089     -0.000370
      2.41815      2.25406      4.97611        -0.000024      0.000075     -0.000172
      2.34737      7.90743      0.21427         0.000184      0.000339      0.000089
      4.61763      5.43282      6.87602        -0.000636     -0.000193     -0.000499
      6.22781      8.77636      6.51144         0.000049      0.000408     -0.000317
      2.14217      5.91867      7.40117        -0.000423     -0.000046      0.000215
      5.21460      5.60027      9.49223         0.000148      0.000114     -0.000278
      2.33220      4.21362      0.62443        -0.001461      0.000084      0.000930
      6.21423      9.91169      4.08123         0.000433      0.000522      0.000135
      4.20204     10.04196      7.26985        -0.000671     -0.000454     -0.000592
      4.22588      3.79342      3.62270         0.000931      0.000272     -0.000607
      2.25609     10.02486      8.96402        -0.001135      0.000054      0.000172
      1.42618      3.45258      7.71481         0.000025      0.000141     -0.000043
      2.46360      7.93730      3.04771         0.001269      0.001364     -0.001143
      3.69119      3.72623      8.62902        -0.000014     -0.000058      0.000259
      3.92725      7.48293      8.34221        -0.000797     -0.000166      0.000012
      1.67866      4.16623      3.07742         0.000391      0.000206      0.000306
      3.00551      6.04335      4.73278         0.000716      0.000105     -0.000245
      4.67728      2.72686      6.13270        -0.000704      0.000513      0.000268
      5.48211      6.37169      4.14262        -0.000002     -0.000304      0.001242
      4.16405      8.43653      4.95497         0.000072      0.000024     -0.000630
      4.80389      3.47167      1.11913        -0.000164      0.000148     -0.000127
      2.87406      2.06778      2.09805         0.000425      0.000425      0.000468
      3.71408      5.79627      2.18717         0.000378     -0.000345      0.000101
      3.71820     11.08813      8.86104         0.001325      0.000121     -0.000075
      3.22633      3.88534      2.13756         0.000567     -0.000026      0.000565
      5.21519      9.96039      5.59962         0.000087     -0.000222      0.000458
      3.71301      5.63791      8.39759        -0.000338     -0.000663     -0.000400
      3.96188      7.10872      3.55359         0.000433      0.000001      0.000483
      1.20415      4.45038      5.40927         0.000016     -0.000023      0.000193
      6.39067      7.92237      8.95054        -0.000178     -0.000283     -0.000347
      5.23601      0.98671      1.65977         0.000081      0.000442     -0.000050
 -----------------------------------------------------------------------------------
    total drift:                               -0.002405     -0.000104      0.001364
```

Strain 3 is ε₃ = 1%.

```
point 1
DAV:  61    -0.315949156924E+03   -0.12358E-05   -0.12237E-05  9600   0.387E-02
   1 F= -.31594916E+03 E0= -.31594916E+03  d E =-.189873E-12  mag=     3.0000
  in kB     -15.75585   -12.91975   -27.69384     1.58122     0.34906     0.69083
  largest force 289.1 meV/Å
point 2
DAV:  26    -0.315967136626E+03   -0.82912E-06   -0.25595E-06  7760   0.108E-02
   1 F= -.31596714E+03 E0= -.31596714E+03  d E =-.699123E-37  mag=     3.0000
  in kB      -8.74172   -10.33910   -14.03664     0.99381    -0.60369     0.52284
  largest force 16.6 meV/Å
point 3
DAV:  19    -0.315967775935E+03   -0.99513E-06   -0.14287E-06  6940   0.145E-02
   1 F= -.31596778E+03 E0= -.31596778E+03  d E =-.111604E-33  mag=     3.0000
  in kB      -8.73990    -9.82519   -14.61071     0.80903    -0.55186     0.63510
  largest force 14.9 meV/Å
point 4
DAV:   8    -0.315967851296E+03    0.11066E-05   -0.32949E-06  7860   0.219E-02
   1 F= -.31596785E+03 E0= -.31596785E+03  d E =-.185173E-33  mag=     3.0000
  in kB      -8.98376   -10.04662   -14.91386     0.90838    -0.53549     0.52901
  largest force 4.2 meV/Å
point 5
DAV:  14    -0.315967846572E+03   -0.11426E-05   -0.26264E-06  7120   0.157E-02
   1 F= -.31596785E+03 E0= -.31596785E+03  d E =-.505928E-32  mag=     3.0000
  in kB      -8.99296   -10.04959   -14.97207     0.90527    -0.53705     0.53942
  largest force 6.1 meV/Å
point 6
DAV:  14    -0.315967870370E+03   -0.42344E-06   -0.23821E-06  7750   0.905E-03
   1 F= -.31596787E+03 E0= -.31596787E+03  d E =-.121110E-31  mag=     3.0000
  in kB      -8.92523   -10.00983   -14.82086     0.87020    -0.54249     0.55665
  largest force 3.2 meV/Å
point 7
DAV:  14    -0.315967871785E+03   -0.46031E-06   -0.13426E-06  6090   0.109E-02
   1 F= -.31596787E+03 E0= -.31596787E+03  d E =-.286374E-31  mag=     3.0000
  in kB      -8.89929    -9.98308   -14.79356     0.88288    -0.54454     0.56163
  largest force 3.1 meV/Å
point 8
DAV:  14    -0.315967882160E+03   -0.71079E-07   -0.75709E-07  6430   0.830E-03
   1 F= -.31596788E+03 E0= -.31596788E+03  d E =-.702840E-31  mag=     3.0000
  in kB      -8.90338   -10.02738   -14.83752     0.89063    -0.54965     0.55287
  largest force 2.6 meV/Å
point 9
DAV:  14    -0.315967881941E+03   -0.21363E-06   -0.94830E-07  6460   0.960E-03
   1 F= -.31596788E+03 E0= -.31596788E+03  d E =-.473467E-31  mag=     3.0000
  in kB      -8.95626   -10.01937   -14.83506     0.88845    -0.53094     0.53142
  largest force 2.6 meV/Å
point 10
DAV:  14    -0.315967883557E+03   -0.19130E-06   -0.11977E-06  6540   0.664E-03
   1 F= -.31596788E+03 E0= -.31596788E+03  d E =-.629522E-31  mag=     3.0000
  in kB      -8.95983   -10.01709   -14.83851     0.88312    -0.53339     0.54047
  largest force 2.1 meV/Å
```

The last point's cell, positions and forces are:

```
  volume of cell :      466.68
      direct lattice vectors                 reciprocal lattice vectors
     5.160281500  0.002054700 -0.001531600     0.193799425 -0.031707364 -0.003631815
     1.441086700  8.808038900  0.000572000    -0.000058656  0.113545189 -0.045299741
     0.862764000  4.097149900 10.268514600     0.000028909 -0.000011054  0.097387050

 POSITION                                       TOTAL-FORCE (eV/Angst)
 -----------------------------------------------------------------------------------
      2.62569      5.89565      9.95482         0.001062     -0.000705     -0.000332
      4.89519     10.15307      9.72712         0.000120      0.000416     -0.000190
      4.90160      8.19399      2.34797        -0.001073     -0.000535      0.000355
      2.42357      2.27639      5.02759         0.000339      0.000629      0.000246
      2.31226      7.99497      0.17074         0.000332     -0.000292     -0.000152
      4.61084      5.47072      6.96794        -0.000969      0.000478      0.000638
      6.20480      8.86921      6.57470        -0.000234     -0.000114     -0.000342
      2.13632      5.96597      7.49023        -0.000290      0.000386      0.000280
      5.20026      5.66495      9.59472         0.000878     -0.000778     -0.000532
      2.36417      4.26481      0.65383        -0.000068     -0.000293      0.000812
      6.19828      9.99159      4.11776        -0.000151     -0.000204     -0.000000
      4.21177     10.16907      7.33369         0.000244      0.000511     -0.000200
      4.25698      3.82310      3.65242        -0.000209      0.000201     -0.000596
      2.27156     10.10610      9.03617         0.000166     -0.000507      0.000051
      1.41355      3.47438      7.77441        -0.000839      0.000198      0.000821
      2.46886      8.00739      3.05269         0.000133      0.001464     -0.001334
      3.67002      3.78055      8.71756        -0.000477     -0.000196     -0.000658
      3.92295      7.54291      8.42971         0.000106     -0.000193      0.000338
      1.71697      4.21801      3.12738         0.000095     -0.000483      0.000534
      3.00110      6.11783      4.78089         0.001219      0.000525     -0.000469
      4.69163      2.73308      6.16434         0.000439     -0.000239     -0.000242
      5.46941      6.43687      4.21162        -0.000056     -0.001250      0.001698
      4.15137      8.53144      4.98826        -0.000252      0.000269     -0.000052
      4.82441      3.50149      1.13836        -0.000442      0.000054     -0.000305
      2.89412      2.10994      2.11842         0.000055      0.000030      0.000050
      3.74018      5.84573      2.24164        -0.000072     -0.000368      0.000190
      3.70856     11.20863      8.92781        -0.000408      0.000415     -0.000002
      3.25282      3.92888      2.16897        -0.000101      0.000426     -0.000082
      5.21277     10.05667      5.64689         0.000145     -0.000116     -0.000130
      3.70446      5.69467      8.48935         0.000718      0.000053      0.000051
      3.95812      7.18210      3.60081        -0.000410      0.000170     -0.000291
      1.19727      4.49488      5.46056         0.000037      0.000431      0.000292
      6.38324      8.00751      9.05694        -0.000039     -0.000273     -0.000145
      5.21513      0.97774      1.67044        -0.000001     -0.000110     -0.000301
 -----------------------------------------------------------------------------------
    total drift:                               -0.000884      0.001398      0.002479
```

Strain 3 reversed is ε₃ = −1%.

```
point 1
DAV:   5    -0.315946081518E+03   -0.20967E-06   -0.10062E-06  7150   0.120E-02
   1 F= -.31594608E+03 E0= -.31594608E+03  d E =-.123451E-15  mag=     3.0000
  in kB       2.43812    -0.28916    15.40144    -1.55498     0.03407    -1.23340
  largest force 310.9 meV/Å
point 2
DAV:  26    -0.315962112980E+03   -0.11008E-05   -0.14657E-06  6490   0.146E-02
   1 F= -.31596211E+03 E0= -.31596211E+03  d E =-.117825E-11  mag=     3.0000
  in kB      -4.95312    -2.60041     0.21810    -0.89516     0.66542    -0.46794
  largest force 34.3 meV/Å
point 3
DAV:  25    -0.315962756927E+03   -0.15339E-05   -0.92032E-06 10040   0.189E-02
   1 F= -.31596276E+03 E0= -.31596276E+03  d E =-.460632E-12  mag=     3.0000
  in kB      -5.81174    -4.28372     1.00773    -0.61401     1.12551    -1.11605
  largest force 46.2 meV/Å
point 4
DAV:  22    -0.315964997862E+03   -0.91486E-06   -0.41251E-06  7990   0.180E-02
   1 F= -.31596500E+03 E0= -.31596500E+03  d E =-.109376E-59  mag=     3.0000
  in kB      -4.07462    -2.98807     2.51485    -0.67973     0.66418    -0.89144
  largest force 14.9 meV/Å
point 5
DAV:  16    -0.315965113838E+03   -0.16347E-05   -0.37115E-06  7700   0.180E-02
   1 F= -.31596511E+03 E0= -.31596511E+03  d E =-.136174E-59  mag=     3.0000
  in kB      -4.65172    -3.00772     1.98450    -0.74279     0.83985    -0.84336
  largest force 11.3 meV/Å
point 6
DAV:  14    -0.315965260921E+03   -0.12425E-06   -0.82400E-07  6460   0.967E-03
   1 F= -.31596526E+03 E0= -.31596526E+03  d E =-.125341E-58  mag=     3.0000
  in kB      -4.59357    -3.15467     1.90463    -0.71204     0.77291    -0.85315
  largest force 6.8 meV/Å
point 7
DAV:  14    -0.315965241546E+03   -0.16444E-06   -0.16190E-06  7350   0.887E-03
   1 F= -.31596524E+03 E0= -.31596524E+03  d E =-.115926E-57  mag=     3.0000
  in kB      -4.59820    -3.10743     1.87255    -0.70862     0.82950    -0.85025
  largest force 6.2 meV/Å
point 8
DAV:  14    -0.315965254685E+03   -0.11507E-06   -0.67609E-07  6900   0.898E-03
   1 F= -.31596525E+03 E0= -.31596525E+03  d E =-.109467E-56  mag=     3.0000
  in kB      -4.64134    -3.11663     1.89697    -0.71361     0.80061    -0.87437
  largest force 4.3 meV/Å
point 9
DAV:  14    -0.315965267343E+03   -0.17419E-06   -0.12926E-06  7110   0.956E-03
   1 F= -.31596527E+03 E0= -.31596527E+03  d E =-.136570E-55  mag=     3.0000
  in kB      -4.54327    -3.12188     1.95926    -0.74393     0.77254    -0.82282
  largest force 3.4 meV/Å
point 10
DAV:  14    -0.315965268126E+03    0.24724E-07   -0.23022E-07  5320   0.671E-03
   1 F= -.31596527E+03 E0= -.31596527E+03  d E =-.122195E-54  mag=     3.0000
  in kB      -4.54811    -3.12395     1.95683    -0.74159     0.77182    -0.82433
  largest force 2.0 meV/Å
```

The last point's cell, positions and forces are:

```
  volume of cell :      457.44
      direct lattice vectors                 reciprocal lattice vectors
     5.160281500  0.002054700 -0.001501200     0.193799425 -0.031707364 -0.003705185
     1.441086700  8.808038900  0.000560600    -0.000058656  0.113545188 -0.046214888
     0.862764000  4.097149900 10.065177600     0.000028908 -0.000011053  0.099354466

 POSITION                                       TOTAL-FORCE (eV/Angst)
 -----------------------------------------------------------------------------------
      2.62678      5.88799      9.77941         0.000140      0.000125      0.000194
      4.91813     10.14393      9.55880        -0.000905     -0.001199     -0.000389
      4.89162      8.20503      2.26649        -0.000105      0.000529     -0.000307
      2.41418      2.27547      4.91180         0.000466      0.001117     -0.000334
      2.33446      7.98520      0.22457         0.000180      0.000040      0.000288
      4.58301      5.44621      6.78840         0.000179     -0.000772     -0.000632
      6.22673      8.88037      6.44431        -0.001713     -0.000391      0.000652
      2.10994      5.95596      7.33245         0.000743      0.000508     -0.000014
      5.20780      5.66876      9.39266         0.000056     -0.000394      0.000208
      2.38493      4.24097      0.59253        -0.000344     -0.000438     -0.000463
      6.22689     10.02397      4.03461        -0.000016      0.000162      0.000065
      4.18656     10.13205      7.19782        -0.000168     -0.000617      0.000111
      4.24381      3.85764      3.61949        -0.000096      0.000160     -0.000257
      2.27045     10.11258      8.90096        -0.000148      0.000148     -0.000454
      1.42324      3.46452      7.63182         0.000581      0.000991      0.000105
      2.45503      8.00961      3.00516        -0.001082     -0.001381      0.000916
      3.67441      3.77357      8.56585         0.000466     -0.000171      0.000076
      3.91648      7.52893      8.22002         0.000577     -0.000131      0.000276
      1.69855      4.22248      3.03127        -0.000146      0.000729     -0.000152
      2.98714      6.12386      4.69047        -0.000280      0.000303      0.000455
      4.66516      2.74075      6.08689         0.000453     -0.000005      0.000237
      5.46941      6.44648      4.11911         0.000507      0.000700     -0.000982
      4.16159      8.53481      4.89854        -0.000262      0.000532      0.000045
      4.84495      3.51127      1.11787        -0.000305     -0.000271      0.000096
      2.91650      2.11445      2.08991        -0.000684      0.000188      0.000403
      3.72898      5.85077      2.16520        -0.000182      0.000146     -0.000363
      3.71777     11.19590      8.78341         0.000670     -0.000556     -0.000180
      3.26026      3.93272      2.11871         0.001286     -0.000072      0.000637
      5.20613     10.06776      5.53909         0.000570     -0.000176     -0.000520
      3.69516      5.68560      8.31234        -0.000159     -0.000423      0.000339
      3.95399      7.18514      3.51772        -0.000449      0.000358     -0.000250
      1.19110      4.48770      5.34623        -0.000053      0.000290     -0.000043
      6.39163      8.00565      8.84500         0.000245      0.000174     -0.000218
      5.22747      0.99219      1.63601        -0.000022     -0.000205      0.000453
 -----------------------------------------------------------------------------------
    total drift:                               -0.004254      0.001582      0.001249
```

Strain 4 is ε₄ = 1.5%.

```
point 1
DAV:  50    -0.315957857093E+03    0.12101E-05   -0.42020E-06  8960   0.173E-02
   1 F= -.31595786E+03 E0= -.31595786E+03  d E =-.230193E-12  mag=     3.0000
  in kB      -5.22051    -5.81033    -6.69741    -1.20447    -9.24747     1.90369
  largest force 213.9 meV/Å
point 2
DAV:  22    -0.315967997669E+03   -0.12185E-05   -0.48650E-06  8680   0.259E-02
   1 F= -.31596800E+03 E0= -.31596800E+03  d E =-.345333E-57  mag=     3.0000
  in kB      -7.83001    -7.61457    -8.05237     0.06280    -3.53560     0.29728
  largest force 50.8 meV/Å
point 3
DAV:  34    -0.315968673108E+03   -0.14360E-05   -0.62035E-06  9570   0.339E-02
   1 F= -.31596867E+03 E0= -.31596867E+03  d E =-.103183E-54  mag=     3.0000
  in kB      -6.96659    -7.18754    -7.68517     0.10094    -3.60660     0.35613
  largest force 38.1 meV/Å
point 4
DAV:  22    -0.315970060733E+03   -0.16245E-05   -0.96731E-06  9310   0.208E-02
   1 F= -.31597006E+03 E0= -.31597006E+03  d E =-.194941E-54  mag=     3.0000
  in kB      -7.33786    -7.33045    -7.57645     0.09887    -4.15912     0.22163
  largest force 9.0 meV/Å
point 5
DAV:  16    -0.315970101188E+03   -0.88533E-06   -0.30600E-06  7450   0.129E-02
   1 F= -.31597010E+03 E0= -.31597010E+03  d E =-.770813E-53  mag=     3.0000
  in kB      -7.21217    -7.30494    -7.74424     0.13576    -4.08886     0.28990
  largest force 7.3 meV/Å
point 6
DAV:  14    -0.315970159424E+03   -0.59618E-06   -0.38599E-06  9290   0.128E-02
   1 F= -.31597016E+03 E0= -.31597016E+03  d E =-.360451E-53  mag=     3.0000
  in kB      -7.28230    -7.28108    -7.67373     0.11531    -4.04541     0.25248
  largest force 2.3 meV/Å
point 7
DAV:  14    -0.315970167185E+03    0.18263E-06   -0.29633E-07  5350   0.692E-03
   1 F= -.31597017E+03 E0= -.31597017E+03  d E =-.144088E-52  mag=     3.0000
  in kB      -7.29801    -7.28436    -7.68942     0.10710    -4.04621     0.26164
  largest force 2.4 meV/Å
```

The last point's cell, positions and forces are:

```
  volume of cell :      462.04
      direct lattice vectors                 reciprocal lattice vectors
     5.160281500  0.002043300 -0.001501000     0.193799425 -0.031681635 -0.003430521
     1.441086700  8.808043100  0.066626600    -0.000058655  0.113894741 -0.046606949
     0.862764000  4.173401200 10.197574700     0.000028909 -0.000748803  0.098366537

 POSITION                                       TOTAL-FORCE (eV/Angst)
 -----------------------------------------------------------------------------------
      2.63444      5.96113      9.91716         0.000067     -0.000209     -0.001012
      4.91102     10.21676      9.72833        -0.000373     -0.000413     -0.000350
      4.87876      8.23583      2.35770        -0.001338     -0.000798      0.000799
      2.40726      2.30753      4.98254         0.000381      0.000227      0.000310
      2.31575      7.98066      0.25017         0.000154      0.000830      0.000492
      4.61084      5.52809      6.92566         0.000053     -0.000090      0.000389
      6.20387      8.90387      6.57950        -0.000492      0.000045     -0.000448
      2.12990      6.02270      7.45618        -0.000611      0.000013      0.000020
      5.20695      5.73902      9.54038         0.000622     -0.000121      0.000194
      2.37965      4.26634      0.65390        -0.000079     -0.000376      0.000229
      6.20340     10.02946      4.14985        -0.000102     -0.000052      0.000192
      4.20473     10.20622      7.35080        -0.000656      0.000306     -0.000408
      4.26166      3.86603      3.66526         0.000318      0.000482      0.000122
      2.26925     10.17708      9.04290        -0.000017     -0.000137     -0.000327
      1.42279      3.52938      7.71784        -0.000169      0.000145      0.000408
      2.44678      8.01994      3.09600         0.000019      0.001438     -0.000384
      3.67224      3.84515      8.67227         0.000221      0.000228      0.000039
      3.91772      7.60505      8.37715         0.000413     -0.000062      0.000157
      1.71697      4.25879      3.11188        -0.000013     -0.000594     -0.000049
      3.00467      6.13429      4.78864         0.001394      0.001237     -0.000613
      4.67620      2.76442      6.13793         0.000236     -0.000244      0.000007
      5.47780      6.48408      4.20498        -0.000066     -0.002398      0.000494
      4.15012      8.56095      5.00243        -0.000291      0.000500     -0.000767
      4.83801      3.51904      1.15584         0.000074     -0.000251     -0.000128
      2.90573      2.13962      2.13580         0.000768      0.000065     -0.000604
      3.73701      5.87799      2.24976         0.000266     -0.001054      0.000201
      3.71483     11.26602      8.94331         0.000023     -0.000373     -0.001175
      3.26245      3.95547      2.17593        -0.000067      0.000241     -0.000208
      5.19841     10.09544      5.66533         0.000644     -0.000109      0.000423
      3.70263      5.75865      8.44227        -0.000813      0.000188      0.000905
      3.95296      7.20985      3.61258        -0.000294      0.001753      0.000914
      1.18181      4.52725      5.43242        -0.000171      0.000230      0.000232
      6.39076      8.07185      9.00784        -0.000252     -0.000314     -0.000277
      5.22287      0.99578      1.65550         0.000150     -0.000334      0.000223
 -----------------------------------------------------------------------------------
    total drift:                               -0.002744      0.004348     -0.002871
```

Strain 4 reversed is ε₄ = −1.5%.

```
point 1
DAV:  59    -0.315957650760E+03   -0.50932E-10   -0.39961E-06  7610   0.163E-02
   1 F= -.31595765E+03 E0= -.31595765E+03  d E =-.180227E-55  mag=     3.0000
  in kB      -8.70376    -7.57215    -6.89162     1.24519     9.69386    -2.02787
  largest force 211.5 meV/Å
point 2
DAV:  24    -0.315968503718E+03   -0.12610E-05   -0.30491E-06  7650   0.237E-02
   1 F= -.31596850E+03 E0= -.31596850E+03  d E =-.145945E-45  mag=     3.0000
  in kB      -6.28428    -6.08727    -5.81448     0.14615     4.05484    -0.50053
  largest force 21.1 meV/Å
point 3
DAV:  21    -0.315968757425E+03   -0.16553E-05   -0.13621E-05  9300   0.267E-02
   1 F= -.31596876E+03 E0= -.31596876E+03  d E =-.251831E-43  mag=     3.0000
  in kB      -6.33852    -5.92740    -5.21924     0.05843     4.18274    -0.53805
  largest force 20.8 meV/Å
point 4
DAV:  16    -0.315969220031E+03   -0.97866E-06   -0.47240E-06  8600   0.149E-02
   1 F= -.31596922E+03 E0= -.31596922E+03  d E =-.102039E-40  mag=     3.0000
  in kB      -6.36749    -6.10583    -5.69394     0.11792     4.44944    -0.55645
  largest force 6.2 meV/Å
point 5
DAV:  14    -0.315969234514E+03   -0.35382E-06   -0.67599E-07  6530   0.909E-03
   1 F= -.31596923E+03 E0= -.31596923E+03  d E =-.966982E-40  mag=     3.0000
  in kB      -6.43162    -6.16251    -5.67512     0.11944     4.38333    -0.58375
  largest force 4.0 meV/Å
point 6
DAV:  14    -0.315969250325E+03   -0.13104E-06   -0.36133E-07  5360   0.767E-03
   1 F= -.31596925E+03 E0= -.31596925E+03  d E =-.329355E-38  mag=     3.0000
  in kB      -6.42488    -6.14323    -5.65460     0.10292     4.35969    -0.56020
  largest force 3.5 meV/Å
point 7
DAV:  14    -0.315969246872E+03   -0.11091E-06   -0.68488E-07  5980   0.842E-03
   1 F= -.31596925E+03 E0= -.31596925E+03  d E =-.824733E-37  mag=     3.0000
  in kB      -6.39245    -6.14457    -5.61727     0.10740     4.35032    -0.57013
  largest force 5.3 meV/Å
point 8
DAV:  14    -0.315969249375E+03   -0.13618E-06   -0.61576E-07  5840   0.780E-03
   1 F= -.31596925E+03 E0= -.31596925E+03  d E =-.143050E-35  mag=     3.0000
  in kB      -6.39590    -6.13078    -5.64796     0.10209     4.36696    -0.55386
  largest force 4.0 meV/Å
point 9
DAV:  14    -0.315969251741E+03   -0.62311E-07   -0.37050E-07  5720   0.773E-03
   1 F= -.31596925E+03 E0= -.31596925E+03  d E =-.211706E-34  mag=     3.0000
  in kB      -6.42666    -6.11924    -5.65800     0.12604     4.38741    -0.56069
  largest force 2.1 meV/Å
point 10
DAV:  14    -0.315969252270E+03   -0.35103E-07   -0.16656E-07  5320   0.381E-03
   1 F= -.31596925E+03 E0= -.31596925E+03  d E =-.847142E-34  mag=     3.0000
  in kB      -6.43303    -6.12680    -5.66638     0.12418     4.38834    -0.55830
  largest force 1.9 meV/Å
```

The last point's cell, positions and forces are:

```
  volume of cell :      462.04
      direct lattice vectors                 reciprocal lattice vectors
     5.160281500  0.002066100 -0.001531800     0.193799425 -0.031736660 -0.003906158
     1.441086700  8.808034700 -0.065494000    -0.000058656  0.113208410 -0.044903676
     0.862764000  4.020898600 10.136117500     0.000028909  0.000726694  0.098366371

 POSITION                                       TOTAL-FORCE (eV/Angst)
 -----------------------------------------------------------------------------------
      2.62057      5.81938      9.81953        -0.000078     -0.000003      0.000297
      4.90166     10.08002      9.55877        -0.000227      0.000280     -0.000015
      4.91264      8.16497      2.25568         0.000211     -0.000643      0.000681
      2.43216      2.24604      4.95745         0.000336      0.000014      0.000290
      2.33250      7.99874      0.14616        -0.000020      0.001242     -0.000191
      4.58400      5.39211      6.83126        -0.000367      0.000173     -0.000714
      6.22464      8.84192      6.43948        -0.000770     -0.000512     -0.000431
      2.11805      5.90164      7.36850         0.000018      0.000174     -0.000221
      5.20391      5.59136      9.44742         0.000036      0.000398     -0.000644
      2.36515      4.24065      0.59334        -0.000429     -0.000302      0.000276
      6.22158      9.98328      4.00145        -0.000380     -0.000274     -0.000102
      4.19434     10.09556      7.18059         0.000565     -0.000486      0.000120
      4.23915      3.81478      3.60560         0.000412      0.000039      0.000114
      2.27214     10.04287      8.89235         0.000167     -0.000014      0.000262
      1.41499      3.41152      7.68938         0.000519      0.000114      0.000357
      2.47463      7.99205      2.95932         0.000033      0.000604      0.000702
      3.67368      3.70770      8.60911         0.000087      0.000015     -0.000271
      3.92341      7.46649      8.27836        -0.000215      0.000050     -0.000232
      1.69761      4.18455      3.04709         0.000070     -0.000545      0.000286
      2.98378      6.10619      4.68213         0.000228      0.000410     -0.000161
      4.68475      2.70592      6.11274         0.000309      0.000054     -0.000059
      5.46122      6.40328      4.12490        -0.000296     -0.000350     -0.000504
      4.15919      8.50680      4.88246        -0.000094     -0.000010      0.000785
      4.82873      3.49292      1.09864        -0.000165      0.000350     -0.000214
      2.90233      2.08610      2.07465        -0.000088     -0.000143     -0.000278
      3.73439      5.81882      2.15498        -0.000438     -0.000322      0.000214
      3.71175     11.13893      8.76804         0.000760      0.000490      0.000087
      3.24934      3.90713      2.11109        -0.000686     -0.000046      0.000139
      5.22043     10.02793      5.52031         0.000085     -0.001764      0.000218
      3.69871      5.62091      8.36133         0.000467     -0.000147     -0.000231
      3.95843      7.15730      3.50449        -0.000231      0.001302     -0.001357
      1.20434      4.45677      5.37334        -0.000014      0.000554      0.000031
      6.38579      7.94141      8.89327         0.000224      0.000185      0.000025
      5.22023      0.97486      1.65246        -0.000031     -0.000890      0.000742
 -----------------------------------------------------------------------------------
    total drift:                               -0.000373     -0.000633      0.001495
```

Strain 5 is ε₅ = 1.5%.

```
point 1
DAV:   5    -0.315950414489E+03   -0.83866E-07   -0.90622E-07  7300   0.111E-02
   1 F= -.31595041E+03 E0= -.31595041E+03  d E =-.246175E-11  mag=     3.0000
  in kB      -7.78353    -7.76133    -5.08309     1.47247     2.00684   -12.72703
  largest force 258.1 meV/Å
point 2
DAV:  31    -0.315971248042E+03   -0.16766E-05   -0.20985E-06  7540   0.189E-02
   1 F= -.31597125E+03 E0= -.31597125E+03  d E =-.130159E-10  mag=     3.0000
  in kB      -5.59102    -6.27774    -5.69113    -0.43904     0.43703    -2.21854
  largest force 29.4 meV/Å
point 3
DAV:  22    -0.315971973206E+03   -0.12406E-05   -0.12099E-06  6185   0.194E-02
   1 F= -.31597197E+03 E0= -.31597197E+03  d E =-.176805E-52  mag=     3.0000
  in kB      -5.70430    -6.44360    -5.10048    -0.39586     0.47024    -2.47391
  largest force 20.2 meV/Å
point 4
DAV:  21    -0.315972389549E+03   -0.16152E-05   -0.75138E-06  8465   0.175E-02
   1 F= -.31597239E+03 E0= -.31597239E+03  d E =-.146080E-47  mag=     3.0000
  in kB      -5.87665    -6.41475    -5.56575    -0.38011     0.45532    -2.76466
  largest force 8.2 meV/Å
point 5
DAV:  14    -0.315972412720E+03   -0.10130E-05   -0.35040E-06  7390   0.154E-02
   1 F= -.31597241E+03 E0= -.31597241E+03  d E =-.670400E-46  mag=     3.0000
  in kB      -5.93056    -6.46604    -5.59464    -0.42137     0.50730    -2.63584
  largest force 9.3 meV/Å
point 6
DAV:  14    -0.315972419739E+03   -0.10773E-05   -0.25609E-06  6610   0.203E-02
   1 F= -.31597242E+03 E0= -.31597242E+03  d E =-.309342E-44  mag=     3.0000
  in kB      -5.86382    -6.46128    -5.59368    -0.39430     0.48808    -2.60719
  largest force 6.6 meV/Å
point 7
DAV:  14    -0.315972423985E+03   -0.55065E-06   -0.15766E-06  6340   0.132E-02
   1 F= -.31597242E+03 E0= -.31597242E+03  d E =-.109675E-43  mag=     3.0000
  in kB      -5.91618    -6.45290    -5.61398    -0.42021     0.48290    -2.65186
  largest force 4.0 meV/Å
point 8
DAV:  14    -0.315972445556E+03   -0.24083E-06   -0.67279E-07  6160   0.929E-03
   1 F= -.31597245E+03 E0= -.31597245E+03  d E =-.109870E-43  mag=     3.0000
  in kB      -5.90983    -6.48693    -5.59840    -0.42284     0.49332    -2.63706
  largest force 3.5 meV/Å
point 9
DAV:  14    -0.315972445645E+03   -0.46662E-06   -0.98371E-07  5950   0.109E-02
   1 F= -.31597245E+03 E0= -.31597245E+03  d E =-.178629E-43  mag=     3.0000
  in kB      -5.90467    -6.47320    -5.61391    -0.41892     0.49466    -2.60783
  largest force 2.2 meV/Å
point 10
DAV:  14    -0.315972447364E+03   -0.24157E-06   -0.16344E-07  5320   0.821E-03
   1 F= -.31597245E+03 E0= -.31597245E+03  d E =-.285633E-43  mag=     3.0000
  in kB      -5.90696    -6.47826    -5.61408    -0.41400     0.49560    -2.61512
  largest force 1.8 meV/Å
```

The last point's cell, positions and forces are:

```
  volume of cell :      462.04
      direct lattice vectors                 reciprocal lattice vectors
     5.160270100  0.002054700  0.037185700     0.193837840 -0.031707363 -0.005121916
     1.441090900  8.808038900  0.011374500     0.000284506  0.113545189 -0.045754873
     0.939015300  4.097149900 10.173316800    -0.000708838 -0.000011054  0.098366238

 POSITION                                       TOTAL-FORCE (eV/Angst)
 -----------------------------------------------------------------------------------
      2.68132      5.89837      9.89409         0.000162     -0.001103      0.000758
      4.97046     10.15421      9.66345        -0.000525     -0.000118      0.000057
      4.95175      8.18735      2.34068         0.000668     -0.000640      0.000099
      2.45360      2.26438      4.99250        -0.000241     -0.000076      0.000182
      2.31575      7.99181      0.22299         0.000905      0.000487     -0.000229
      4.65806      5.47317      6.90573         0.000096      0.000971     -0.000443
      6.26787      8.88699      6.55336        -0.000092      0.000704      0.000468
      2.18383      5.95555      7.43775         0.000258     -0.000291     -0.000207
      5.25579      5.66755      9.53221        -0.000128     -0.000362      0.000301
      2.40376      4.24889      0.64176        -0.000139     -0.000111      0.000459
      6.25649     10.02035      4.11749         0.000390     -0.000321      0.000273
      4.23184     10.14044      7.29657        -0.000116     -0.000598     -0.000222
      4.25593      3.84044      3.66501        -0.000528     -0.000003     -0.000719
      2.33195     10.10279      9.02116         0.000073     -0.000282      0.000586
      1.45850      3.46086      7.72382        -0.000473     -0.001121     -0.000300
      2.51671      8.03224      3.05471         0.000554     -0.001677      0.000223
      3.72214      3.78010      8.65207         0.000275      0.000171     -0.000816
      3.97810      7.53768      8.35097        -0.000464      0.000222      0.000937
      1.71852      4.20754      3.09355         0.000218      0.001549      0.000193
      3.01817      6.12989      4.76185        -0.000726      0.000696     -0.000700
      4.70676      2.74414      6.15924         0.000086     -0.000435      0.000444
      5.49687      6.41789      4.19506         0.000435      0.001565      0.000106
      4.21480      8.52417      4.97826        -0.000640      0.000324     -0.001031
      4.86043      3.51203      1.15883        -0.000597     -0.000575     -0.000079
      2.93016      2.10744      2.12235        -0.000995      0.000086      0.000519
      3.75173      5.84986      2.22988         0.000082      0.000231      0.000095
      3.76647     11.20124      8.88561         0.000303     -0.000354     -0.000700
      3.27486      3.92925      2.16570         0.000381      0.000280      0.000223
      5.24973     10.06199      5.63110         0.000217      0.000268     -0.000343
      3.75994      5.69171      8.43045         0.000732      0.000346     -0.000087
      3.99536      7.18098      3.58650         0.000032      0.000091      0.000128
      1.24611      4.48609      5.41926        -0.000113      0.000057      0.000002
      6.44515      8.00486      8.98271        -0.000103      0.000174     -0.000518
      5.25076      0.99807      1.69322         0.000012     -0.000155      0.000341
 -----------------------------------------------------------------------------------
    total drift:                               -0.004280     -0.001710     -0.002645
```

Strain 5 reversed is ε₅ = −1.5%.

```
point 1
DAV:  47    -0.315951412969E+03   -0.18487E-06   -0.51495E-06  8640   0.422E-02
   1 F= -.31595141E+03 E0= -.31595141E+03  d E =-.180240E-19  mag=     3.0000
  in kB      -5.66482    -5.54618    -7.76077    -1.51830    -1.65848    12.45522
  largest force 279.2 meV/Å
point 2
DAV:  33    -0.315972146885E+03   -0.15840E-05   -0.85927E-06  9320   0.257E-02
   1 F= -.31597215E+03 E0= -.31597215E+03  d E =-.878822E-11  mag=     3.0000
  in kB      -8.16144    -7.16417    -7.39284     0.49310    -0.28681     2.09762
  largest force 30.8 meV/Å
point 3
DAV:  24    -0.315972753072E+03   -0.16908E-05   -0.30363E-06  7320   0.246E-02
   1 F= -.31597275E+03 E0= -.31597275E+03  d E =-.226795E-58  mag=     3.0000
  in kB      -7.31247    -6.68132    -7.80287     0.61115    -0.41756     2.28257
  largest force 14.8 meV/Å
point 4
DAV:  21    -0.315973168547E+03   -0.12441E-05   -0.11242E-05  7920   0.319E-02
   1 F= -.31597317E+03 E0= -.31597317E+03  d E =-.164903E-56  mag=     3.0000
  in kB      -7.80222    -6.87937    -7.79003     0.61354    -0.24897     2.48603
  largest force 8.4 meV/Å
point 5
DAV:  14    -0.315973196442E+03   -0.11863E-05   -0.31448E-06  6620   0.194E-02
   1 F= -.31597320E+03 E0= -.31597320E+03  d E =-.117751E-53  mag=     3.0000
  in kB      -7.71797    -6.94027    -7.70951     0.61060    -0.28882     2.41406
  largest force 9.6 meV/Å
point 6
DAV:  14    -0.315973206828E+03   -0.66756E-06   -0.20180E-06  7710   0.151E-02
   1 F= -.31597321E+03 E0= -.31597321E+03  d E =-.833666E-52  mag=     3.0000
  in kB      -7.71659    -6.79548    -7.68108     0.60883    -0.29930     2.36443
  largest force 8.2 meV/Å
point 7
DAV:  14    -0.315973215411E+03   -0.52087E-06   -0.31478E-06  8120   0.126E-02
   1 F= -.31597322E+03 E0= -.31597322E+03  d E =-.813378E-52  mag=     3.0000
  in kB      -7.80294    -6.94808    -7.71710     0.64116    -0.25949     2.36577
  largest force 6.2 meV/Å
point 8
DAV:  14    -0.315973219082E+03   -0.13848E-06   -0.13352E-06  7550   0.101E-02
   1 F= -.31597322E+03 E0= -.31597322E+03  d E =-.645974E-51  mag=     3.0000
  in kB      -7.72928    -6.87570    -7.67997     0.62449    -0.29449     2.39609
  largest force 4.2 meV/Å
point 9
DAV:  14    -0.315973238272E+03   -0.38731E-06   -0.24011E-06  7700   0.865E-03
   1 F= -.31597324E+03 E0= -.31597324E+03  d E =-.591813E-51  mag=     3.0000
  in kB      -7.75124    -6.87014    -7.68576     0.62312    -0.29436     2.35705
  largest force 3.3 meV/Å
point 10
DAV:  14    -0.315973240870E+03    0.24258E-07   -0.17716E-07  5480   0.441E-03
   1 F= -.31597324E+03 E0= -.31597324E+03  d E =-.132505E-50  mag=     3.0000
  in kB      -7.75352    -6.87661    -7.69698     0.61569    -0.29236     2.36321
  largest force 1.7 meV/Å
```

The last point's cell, positions and forces are:

```
  volume of cell :      462.04
      direct lattice vectors                 reciprocal lattice vectors
     5.160292900  0.002054700 -0.040218500     0.193782813 -0.031707365 -0.002214762
     1.441082500  8.808038900 -0.010241900    -0.000401824  0.113545188 -0.045755752
     0.786512700  4.097149900 10.160375400     0.000766659 -0.000011053  0.098366671

 POSITION                                       TOTAL-FORCE (eV/Angst)
 -----------------------------------------------------------------------------------
      2.57518      5.88663      9.83952        -0.001012      0.000707     -0.000930
      4.84232     10.14460      9.62172         0.000430      0.000142     -0.000507
      4.84014      8.21252      2.27398        -0.001066     -0.000006      0.000191
      2.38468      2.28873      4.94540         0.000367     -0.000193     -0.000290
      2.33057      7.99060      0.17273        -0.000813     -0.000350      0.000270
      4.53653      5.44441      6.84916         0.001153     -0.000735      0.000861
      6.15671      8.85937      6.46860         0.000604     -0.000019     -0.000609
      2.06336      5.96680      7.38413        -0.000526      0.000118      0.000186
      5.15535      5.66574      9.45274        -0.000275     -0.000137      0.000012
      2.34878      4.25734      0.60468         0.000483      0.001284      0.000197
      6.16807      9.98976      4.03609        -0.000258     -0.000212      0.000276
      4.16240     10.16300      7.23419         0.000038      0.000536     -0.000080
      4.24667      3.83864      3.60774         0.000411     -0.000907      0.000137
      2.21055     10.11444      8.91983        -0.000705      0.000139     -0.000387
      1.37406      3.47955      7.68524         0.000527      0.000243     -0.000849
      2.40711      7.97876      2.99665         0.000517      0.001489     -0.000139
      3.62115      3.77422      8.62843         0.000300      0.000170      0.000775
      3.86247      7.53492      8.29782        -0.000025      0.000146     -0.000399
      1.69873      4.23509      3.06517         0.000256     -0.000345     -0.000649
      2.97165      6.11163      4.71002         0.001235     -0.000766      0.000159
      4.65055      2.72737      6.09150        -0.000238     -0.000298     -0.000091
      5.44140      6.46874      4.14113         0.000006     -0.001554      0.000615
      4.09212      8.54450      4.90706        -0.000090      0.000022      0.000230
      4.81049      3.49946      1.09740         0.000183      0.000174      0.000264
      2.88059      2.11737      2.08779         0.000327     -0.000063     -0.000081
      3.72429      5.84539      2.17704         0.000859     -0.000607     -0.000179
      3.65788     11.20453      8.82631        -0.001240      0.000306      0.000272
      3.24027      3.93248      2.12227        -0.000656     -0.000410      0.000332
      5.16687     10.06162      5.55536         0.000155      0.000150      0.000122
      3.64117      5.68902      8.37027        -0.000694     -0.000109      0.000517
      3.91720      7.18612      3.53198        -0.000599      0.001025     -0.000447
      1.14403      4.49672      5.38812         0.000196      0.000175     -0.000008
      6.32740      8.00834      8.91595        -0.000024      0.000134      0.000190
      5.19009      0.97190      1.61574         0.000173     -0.000247      0.000041
 -----------------------------------------------------------------------------------
    total drift:                               -0.006064      0.000380      0.003551
```

Strain 6 is ε₆ = 1.5%.

```
point 1
DAV:  49    -0.315953474542E+03   -0.37781E-06   -0.21738E-06  6780   0.199E-02
   1 F= -.31595347E+03 E0= -.31595347E+03  d E =-.981236E-14  mag=     3.0000
  in kB      -4.85841    -7.94922    -4.27749   -11.40999    -1.02503     1.41985
  largest force 262.6 meV/Å
point 2
DAV:  22    -0.315969174945E+03   -0.59047E-06   -0.30943E-06  7680   0.158E-02
   1 F= -.31596917E+03 E0= -.31596917E+03  d E =-.448128E-59  mag=     3.0000
  in kB      -7.47411    -7.26995    -5.38985    -3.69789     0.08349    -0.65169
  largest force 29.9 meV/Å
point 3
DAV:  24    -0.315969510728E+03   -0.14602E-05   -0.25743E-06  7980   0.155E-02
   1 F= -.31596951E+03 E0= -.31596951E+03  d E =-.413606E-51  mag=     3.0000
  in kB      -7.48977    -6.99188    -5.75809    -3.61809     0.08703    -0.69025
  largest force 22.5 meV/Å
point 4
DAV:  11    -0.315969979265E+03   -0.67231E-06   -0.15184E-06  6370   0.169E-02
   1 F= -.31596998E+03 E0= -.31596998E+03  d E =-.500883E-49  mag=     3.0000
  in kB      -7.67305    -7.18664    -5.65466    -3.80289     0.18555    -0.72366
  largest force 7.4 meV/Å
point 5
DAV:  15    -0.315969836814E+03   -0.13370E-05   -0.19725E-06  6520   0.177E-02
   1 F= -.31596984E+03 E0= -.31596984E+03  d E =-.244262E-45  mag=     3.0000
  in kB      -7.52951    -7.19388    -5.59010    -3.74931     0.17086    -0.74163
  largest force 6.4 meV/Å
point 6
DAV:  14    -0.315970017393E+03   -0.45791E-06   -0.13294E-06  6560   0.116E-02
   1 F= -.31597002E+03 E0= -.31597002E+03  d E =-.192520E-43  mag=     3.0000
  in kB      -7.56423    -7.13850    -5.55643    -3.75759     0.17077    -0.73899
  largest force 3.9 meV/Å
point 7
DAV:  14    -0.315969966881E+03   -0.57367E-07   -0.42917E-07  6100   0.731E-03
   1 F= -.31596997E+03 E0= -.31596997E+03  d E =-.643731E-42  mag=     3.0000
  in kB      -7.45802    -7.17062    -5.53949    -3.71047     0.14240    -0.73744
  largest force 13.9 meV/Å
point 8
DAV:  14    -0.315970035699E+03   -0.37775E-06   -0.10750E-06  6630   0.106E-02
   1 F= -.31597004E+03 E0= -.31597004E+03  d E =-.334898E-42  mag=     3.0000
  in kB      -7.46570    -7.11633    -5.50420    -3.72383     0.15804    -0.71944
  largest force 3.6 meV/Å
point 9
DAV:  14    -0.315969971267E+03   -0.20278E-06   -0.99868E-07  6760   0.963E-03
   1 F= -.31596997E+03 E0= -.31596997E+03  d E =-.842820E-43  mag=     3.0000
  in kB      -7.66203    -7.14293    -5.64718    -3.77878     0.15567    -0.73656
  largest force 10.2 meV/Å
point 10
DAV:  14    -0.315970041900E+03   -0.20548E-06   -0.14836E-06  7490   0.932E-03
   1 F= -.31597004E+03 E0= -.31597004E+03  d E =-.163684E-41  mag=     3.0000
  in kB      -7.50608    -7.09125    -5.58109    -3.75112     0.13552    -0.70587
  largest force 5.2 meV/Å
point 11
DAV:  14    -0.315970043117E+03    0.76408E-07   -0.19086E-07  5320   0.458E-03
   1 F= -.31597004E+03 E0= -.31597004E+03  d E =-.447648E-41  mag=     3.0000
  in kB      -7.50696    -7.09762    -5.58629    -3.75114     0.13592    -0.70191
  largest force 2.5 meV/Å
```

The last point's cell, positions and forces are:

```
  volume of cell :      462.04
      direct lattice vectors                 reciprocal lattice vectors
     5.160296900  0.040756800 -0.001516400     0.194048146 -0.033162725 -0.003668133
     1.507147000  8.818847100  0.000566300    -0.000910296  0.113552015 -0.045752738
     0.893492600  4.103620600 10.166846100     0.000028993 -0.000011271  0.098360921

 POSITION                                       TOTAL-FORCE (eV/Angst)
 -----------------------------------------------------------------------------------
      2.66729      5.91413      9.88016        -0.000693     -0.000687     -0.001559
      4.98675     10.17441      9.65218         0.000753     -0.000378      0.002260
      4.93319      8.24552      2.30549        -0.000444     -0.001066      0.000389
      2.45163      2.31453      4.97687        -0.000241      0.000590      0.000499
      2.35979      7.98969      0.19672        -0.000118      0.000079      0.000525
      4.61711      5.46239      6.88095         0.001138      0.001800      0.001337
      6.29556      8.88815      6.48914         0.001090     -0.002083     -0.000294
      2.15121      5.97797      7.42486         0.000734     -0.000424     -0.000123
      5.24416      5.68718      9.49027        -0.001223      0.000999      0.000853
      2.40744      4.29188      0.62536        -0.001296     -0.000089     -0.000348
      6.29220     10.04437      4.06335         0.000631     -0.000543     -0.000208
      4.30755     10.18089      7.26897        -0.000279     -0.000108     -0.000292
      4.29057      3.87212      3.63522        -0.000308     -0.000141     -0.000252
      2.35492     10.12037      8.93638         0.000600      0.000568      0.000228
      1.44178      3.48417      7.70093         0.001043     -0.000393     -0.001179
      2.50108      8.02076      3.02962        -0.000515      0.001250     -0.001874
      3.68832      3.79319      8.65721        -0.000380     -0.000281     -0.000176
      3.96062      7.55208      8.32526        -0.000295     -0.000709     -0.000959
      1.74711      4.27538      3.08236        -0.000723      0.000074     -0.001044
      3.05117      6.15773      4.74576         0.001009      0.000642     -0.000300
      4.72617      2.74720      6.11837         0.000121     -0.000262      0.000461
      5.52545      6.49398      4.16883         0.001151     -0.000139      0.001811
      4.21582      8.58528      4.93403        -0.000520      0.000365      0.000316
      4.86425      3.53645      1.12406         0.000497     -0.000301      0.000978
      2.93006      2.15659      2.11024         0.000474      0.000023     -0.000365
      3.79024      5.88333      2.20841         0.000913     -0.000567     -0.000094
      3.79306     11.22284      8.85248        -0.001348      0.000538     -0.000840
      3.29133      3.97251      2.14592        -0.000338     -0.000005      0.000726
      5.30363     10.09622      5.58648        -0.000844      0.001396     -0.001251
      3.73382      5.70717      8.40891        -0.000680     -0.000370      0.000168
      4.00641      7.22254      3.56376        -0.000296      0.000063      0.000103
      1.23567      4.51017      5.40697        -0.000551      0.000400      0.000052
      6.43412      8.06301      8.95078         0.000637      0.000438     -0.000240
      5.20591      1.01517      1.64454         0.000300     -0.000681      0.000690
 -----------------------------------------------------------------------------------
    total drift:                               -0.003639      0.001347     -0.001221
```

Strain 6 reversed is ε₆ = −1.5%.

```
point 1
DAV: 150    -0.315734801015E+03    0.10193E-04   -0.57655E-05 12210   0.442E-02
   1 F= -.31573480E+03 E0= -.31573480E+03  d E =-.178502E-30  mag=     0.9991
  in kB      -0.59527    -4.84258   -11.37064     6.23741     4.47317    -0.36098
  largest force 805.9 meV/Å
point 2
DAV:  59    -0.315872509021E+03   -0.13565E-05   -0.74952E-07  5740   0.922E-03
   1 F= -.31587251E+03 E0= -.31587251E+03  d E =-.590677E-69  mag=     1.0000
  in kB      -2.40586    -2.17287    -5.63134     6.60818    -0.25433     0.18443
  largest force 475.9 meV/Å
point 3
DAV:  33    -0.315927042925E+03   -0.15077E-05   -0.23580E-06  7450   0.104E-02
   1 F= -.31592704E+03 E0= -.31592704E+03  d E =-.523311E-14  mag=     1.0000
  in kB      -4.98327    -4.08355    -6.46784     4.96061    -0.69032    -0.38044
  largest force 271.2 meV/Å
point 4
DAV:  53    -0.315886088561E+03   -0.10574E-06   -0.48709E-06  9100   0.159E-02
   1 F= -.31588609E+03 E0= -.31588609E+03  d E =-.130831E-51  mag=     3.0000
  in kB      -1.41510    -6.25539    -7.85100     3.85328     1.59866     0.33786
  largest force 290.8 meV/Å
point 5
DAV:  54    -0.315904581966E+03    0.16573E-05   -0.14489E-05 10450   0.602E-02
   1 F= -.31590458E+03 E0= -.31590458E+03  d E =-.265144E-41  mag=     3.0000
  in kB      -3.74959    -5.79077    -8.05042     5.32416    -0.95817    -2.22138
  largest force 254.3 meV/Å
point 6
DAV:  45    -0.315930469221E+03   -0.15666E-05   -0.76450E-06  8310   0.332E-02
   1 F= -.31593047E+03 E0= -.31593047E+03  d E =-.160881E-40  mag=     3.0000
  in kB      -5.73065    -6.99465    -7.29120     5.59832     0.02478    -3.38694
  largest force 276.6 meV/Å
point 7
DAV:  28    -0.315792682850E+03   -0.84228E-06   -0.33060E-06  8530   0.281E-02
   1 F= -.31579268E+03 E0= -.31579268E+03  d E =-.156865E-19  mag=     3.0000
  in kB       0.04076    -5.88075    -9.38625    -1.92825     1.66134     6.73512
  largest force 1329.1 meV/Å
point 8
DAV:  50    -0.315952136463E+03   -0.11820E-06   -0.35624E-06  8820   0.985E-03
   1 F= -.31595214E+03 E0= -.31595214E+03  d E =-.125765E-30  mag=     3.0000
  in kB      -6.67923    -6.78457    -7.71483     5.29162    -0.20573    -1.32133
  largest force 261.3 meV/Å
point 9
DAV:  30    -0.315930523063E+03   -0.75688E-06   -0.96560E-06 13470   0.320E-02
   1 F= -.31593052E+03 E0= -.31593052E+03  d E =-.621158E-51  mag=     3.0000
  in kB      -3.05687    -6.20244   -10.27538    -0.85563     1.11045     6.45160
  largest force 634.8 meV/Å
point 10
DAV:  18    -0.315963666926E+03   -0.14638E-06   -0.56395E-06  9820   0.153E-02
   1 F= -.31596367E+03 E0= -.31596367E+03  d E =-.129324E-33  mag=     3.0000
  in kB      -7.46804    -6.25916    -8.09065     3.93444    -0.38456     0.35915
  largest force 164.1 meV/Å
point 11
DAV:  14    -0.315964671479E+03    0.11612E-06   -0.80532E-07  6390   0.105E-02
   1 F= -.31596467E+03 E0= -.31596467E+03  d E =-.111153E-42  mag=     3.0000
  in kB      -5.12054    -6.55006    -9.11936     1.89701     0.43135     2.02356
  largest force 211.6 meV/Å
point 12
DAV:  24    -0.315969044001E+03   -0.14084E-05   -0.46351E-06  7780   0.243E-02
   1 F= -.31596904E+03 E0= -.31596904E+03  d E =-.113443E-40  mag=     3.0000
  in kB      -6.43518    -6.61220    -8.44696     3.76240     0.11546     0.98597
  largest force 41.5 meV/Å
point 13
DAV:  22    -0.315969577454E+03   -0.14068E-05   -0.34630E-06  7270   0.142E-02
   1 F= -.31596958E+03 E0= -.31596958E+03  d E =-.378730E-38  mag=     3.0000
  in kB      -6.30806    -6.03534    -8.18775     3.69886     0.04682     0.56155
  largest force 25.8 meV/Å
point 14
DAV:  24    -0.315969928796E+03   -0.46015E-06   -0.89142E-07  6070   0.110E-02
   1 F= -.31596993E+03 E0= -.31596993E+03  d E =-.108187E-38  mag=     3.0000
  in kB      -6.28845    -6.19591    -8.15732     3.70918     0.11299     0.43277
  largest force 16.0 meV/Å
point 15
DAV:  62    -0.315969930917E+03    0.11614E-05   -0.12940E-05  9780   0.597E-02
   1 F= -.31596993E+03 E0= -.31596993E+03  d E =-.328410E-17  mag=     3.0000
  in kB      -6.31006    -6.18229    -8.17903     3.67683     0.10544     0.47749
  largest force 19.5 meV/Å
point 16
DAV:  11    -0.315970073492E+03   -0.16775E-05   -0.29962E-06  8170   0.151E-02
   1 F= -.31597007E+03 E0= -.31597007E+03  d E =-.224270E-16  mag=     3.0000
  in kB      -6.31085    -6.20352    -8.02879     3.84022     0.15908     0.30641
  largest force 6.9 meV/Å
point 17
DAV:  10    -0.315970076170E+03   -0.11784E-05   -0.26246E-06  7670   0.187E-02
   1 F= -.31597008E+03 E0= -.31597008E+03  d E =-.470139E-15  mag=     3.0000
  in kB      -6.17710    -6.20831    -8.11658     3.83581     0.13236     0.37903
  largest force 9.2 meV/Å
point 18
DAV:   8    -0.315970112446E+03   -0.75870E-06   -0.15073E-06  6340   0.165E-02
   1 F= -.31597011E+03 E0= -.31597011E+03  d E =-.354266E-14  mag=     3.0000
  in kB      -6.30346    -6.13863    -8.07941     3.78093     0.16718     0.38021
  largest force 7.5 meV/Å
point 19
DAV:  27    -0.315953725321E+03   -0.10435E-05   -0.28340E-06  6910   0.137E-02
   1 F= -.31595373E+03 E0= -.31595373E+03  d E =-.357300E-12  mag=     3.0000
  in kB      -8.67702    -5.63478    -8.52585     3.97824     0.98555    -0.31847
  largest force 113.8 meV/Å
point 20
DAV:  36    -0.315969862596E+03   -0.90572E-06   -0.19468E-06  8520   0.102E-02
   1 F= -.31596986E+03 E0= -.31596986E+03  d E =-.941515E-48  mag=     3.0000
  in kB      -6.31611    -5.84797    -7.88077     3.81615     0.22249     0.30465
  largest force 11.7 meV/Å
point 21
DAV:  14    -0.315970114872E+03   -0.67508E-06   -0.36708E-06  8470   0.129E-02
   1 F= -.31597011E+03 E0= -.31597011E+03  d E =-.239243E-46  mag=     3.0000
  in kB      -6.34051    -6.06263    -8.00212     3.78674     0.19007     0.34426
  largest force 9.5 meV/Å
point 22
DAV:  14    -0.315970122571E+03   -0.15519E-05   -0.20651E-06  7330   0.162E-02
   1 F= -.31597012E+03 E0= -.31597012E+03  d E =-.109164E-45  mag=     3.0000
  in kB      -6.31792    -6.02766    -8.00867     3.88242     0.17724     0.25917
  largest force 5.1 meV/Å
point 23
DAV:  14    -0.315970157870E+03   -0.30264E-06   -0.37041E-07  5770   0.110E-02
   1 F= -.31597016E+03 E0= -.31597016E+03  d E =-.456684E-45  mag=     3.0000
  in kB      -6.32061    -6.04237    -8.03385     3.84824     0.17920     0.31935
  largest force 6.8 meV/Å
point 24
DAV:  14    -0.315970139743E+03   -0.12836E-06   -0.50745E-07  5770   0.899E-03
   1 F= -.31597014E+03 E0= -.31597014E+03  d E =-.235555E-44  mag=     3.0000
  in kB      -6.31013    -6.02274    -8.00955     3.85665     0.16467     0.34104
  largest force 6.8 meV/Å
point 25
DAV:  14    -0.315970148061E+03    0.24481E-06   -0.87666E-07  6950   0.143E-02
   1 F= -.31597015E+03 E0= -.31597015E+03  d E =-.100314E-43  mag=     3.0000
  in kB      -6.28728    -6.01765    -7.97803     3.85945     0.16609     0.28563
  largest force 5.5 meV/Å
point 26
DAV:  14    -0.315970156077E+03   -0.46714E-06   -0.21499E-06  6890   0.190E-02
   1 F= -.31597016E+03 E0= -.31597016E+03  d E =-.458517E-43  mag=     3.0000
  in kB      -6.30532    -6.00863    -7.97921     3.84743     0.16043     0.30055
  largest force 4.1 meV/Å
```

The last point's cell, positions and forces are:

```
  volume of cell :      462.04
      direct lattice vectors                 reciprocal lattice vectors
     5.160266100 -0.036647400 -0.001516400     0.193572508 -0.030255570 -0.003668133
     1.375026400  8.797230700  0.000566300     0.000792977  0.113551137 -0.045752739
     0.832035400  4.090679200 10.166846100     0.000028827 -0.000010838  0.098360921

 POSITION                                       TOTAL-FORCE (eV/Angst)
 -----------------------------------------------------------------------------------
      2.58732      5.86877      9.85584         0.000483     -0.001443      0.000750
      4.82138     10.12593      9.63795        -0.000335     -0.000610     -0.000430
      4.85851      8.15900      2.30911        -0.002755     -0.000408     -0.001159
      2.38693      2.23864      4.96369         0.000711     -0.000262     -0.000485
      2.28123      7.99153      0.19753         0.001348     -0.000590      0.000674
      4.57606      5.45225      6.87595        -0.000012      0.000910     -0.000797
      6.13110      8.85624      6.52956        -0.000330      0.000328      0.000534
      2.09635      5.94454      7.39904        -0.000133      0.000857      0.000736
      5.16567      5.63951      9.49778         0.000976     -0.000458     -0.001375
      2.34050      4.21756      0.62183        -0.000704     -0.000641      0.000626
      6.13115      9.96797      4.08932         0.000156      0.001059     -0.000924
      4.09073     10.11894      7.26478        -0.000704     -0.000272     -0.000646
      4.21548      3.80683      3.63411        -0.000318      0.001390      0.000481
      2.18241     10.09933      8.99876        -0.000601      0.000239      0.000268
      1.39395      3.45490      7.70302        -0.000286      0.000442      0.000730
      2.42035      7.98651      3.02242        -0.000194      0.003732      0.001659
      3.65400      3.75888      8.62583         0.000371     -0.000537     -0.001391
      3.88229      7.51725      8.32881         0.000365     -0.000612      0.000459
      1.67247      4.17227      3.07758         0.000071     -0.001394      0.000495
      2.94080      6.08272      4.72521         0.001960      0.000853      0.000344
      4.63115      2.72361      6.13319         0.000510      0.000003      0.000599
      5.41633      6.39820      4.16453        -0.000339     -0.002430     -0.001207
      4.08999      8.48412      4.95145         0.001477     -0.000172     -0.000626
      4.80411      3.47513      1.12751        -0.000382      0.000451      0.000089
      2.87730      2.07146      2.09987         0.000664     -0.000452      0.000274
      3.68906      5.81323      2.19708        -0.001141     -0.000232      0.000130
      3.62917     11.18196      8.85907        -0.000392     -0.000316     -0.000085
      3.22405      3.89169      2.14060         0.000195      0.000307     -0.000310
      5.11374     10.02684      5.60047         0.000325      0.000122      0.000625
      3.66729      5.67023      8.39468         0.000075     -0.000258     -0.000087
      3.90699      7.14608      3.55383        -0.000277      0.000361      0.000627
      1.15186      4.47531      5.39951        -0.000918      0.000856     -0.000599
      6.34527      7.94732      8.94634        -0.000114     -0.000155     -0.000454
      5.24009      0.95649      1.66457         0.000250     -0.000671      0.000475
 -----------------------------------------------------------------------------------
    total drift:                               -0.001116     -0.004458     -0.000721
```

### From the stresses to their changes

With a finite basis, VASP's normal stresses carry an offset, which its energies don't, and which falls as one over the volume. It can be read from any strain that changes the volume, provided that both its cells settled and stayed in the same state. Between the two signs, Simpson's rule gives the work per volume as (σ₊ + 4σ₀ + σ₋)·ε/3, and the excess of that over the rise in energy per volume, divided by the change in relative volume, is the offset.

| strain | work (MPa) | rise in energy (MPa) | change in relative volume | offset (GPa) |
| --- | --- | --- | --- | --- |
| 1 | 13.73 | -0.35 | 0.020 | 0.704 |
| 2 | 13.42 | -0.94 | 0.020 | 0.718 |
| 3 | 13.39 | -0.91 | 0.020 | 0.715 |

Their median, 0.715 GPa, times the unstrained volume over the cell's own, is taken off every normal stress from here on. The values span 0.014 GPa. That leaves the unstrained cell with a stress of -0.018 -0.036 -0.033 -0.016 0.020 -0.012 GPa.

Strain 1. Less the offset, the relaxed stress is 0.476 0.238 0.179 0.016 -0.045 0.026 GPa, and the opposite strain's -0.575 -0.356 -0.271 -0.042 0.079 -0.060. Half their difference is 0.525 0.297 0.225 0.029 -0.062 0.043 GPa. From the first points, with the atoms clamped, it is 1.866 0.817 0.925 -0.126 0.063 -0.116 GPa. The atoms relaxed away from where the strain put them. Taking half the difference between the two signs, the root mean square and the largest shift of each element are, in mÅ: F 17.1 and 29.9; V 7.1 and 9.6; Sr 18.4 and 29.5.

Strain 2. Less the offset, the relaxed stress is 0.243 0.802 0.307 0.026 0.000 0.026 GPa, and the opposite strain's -0.333 -0.924 -0.399 -0.051 0.025 -0.039. Half their difference is 0.288 0.863 0.353 0.038 -0.012 0.033 GPa. From the first points, with the atoms clamped, it is 0.822 2.062 0.622 -0.055 0.070 0.099 GPa. The atoms relaxed away from where the strain put them. Taking half the difference between the two signs, the root mean square and the largest shift of each element are, in mÅ: F 24.3 and 41.1; V 16.4 and 30.7; Sr 13.1 and 18.9.

Strain 3. Less the offset, the relaxed stress is 0.188 0.294 0.776 0.053 -0.054 -0.088 GPa, and the opposite strain's -0.267 -0.410 -0.918 -0.077 0.082 0.074. Half their difference is 0.228 0.352 0.847 0.065 -0.068 -0.081 GPa. From the first points, with the atoms clamped, it is 0.917 0.639 2.162 -0.016 -0.096 -0.157 GPa. The atoms relaxed away from where the strain put them. Taking half the difference between the two signs, the root mean square and the largest shift of each element are, in mÅ: F 18.4 and 31.3; V 10.1 and 18.1; Sr 11.7 and 17.0.

Strain 4. Less the offset, the relaxed stress is 0.015 0.013 0.054 0.405 -0.026 -0.011 GPa, and the opposite strain's -0.072 -0.102 -0.148 -0.439 0.056 -0.012. Half their difference is 0.043 0.058 0.101 0.422 -0.041 0.001 GPa. From the first points, with the atoms clamped, it is -0.174 -0.088 -0.010 0.947 -0.197 0.122 GPa. The atoms relaxed away from where the strain put them. Taking half the difference between the two signs, the root mean square and the largest shift of each element are, in mÅ: F 14.8 and 27.0; V 8.8 and 14.0; Sr 8.7 and 13.1.

Strain 5. Less the offset, the relaxed stress is -0.124 -0.067 -0.154 -0.050 0.262 0.041 GPa, and the opposite strain's 0.060 -0.027 0.055 0.029 -0.236 -0.062. Half their difference is -0.092 -0.020 -0.104 -0.039 0.249 0.051 GPa. From the first points, with the atoms clamped, it is 0.106 0.111 -0.134 -0.183 1.259 -0.150 GPa. The atoms relaxed away from where the strain put them. Taking half the difference between the two signs, the root mean square and the largest shift of each element are, in mÅ: F 22.4 and 43.1; V 8.4 and 12.9; Sr 17.9 and 22.2.

Strain 6. Less the offset, the relaxed stress is 0.036 -0.005 -0.156 -0.014 0.070 0.375 GPa, and the opposite strain's -0.085 -0.114 0.083 -0.016 -0.030 -0.385. Half their difference is 0.060 0.054 -0.120 0.001 0.050 0.380 GPa. From the first points, with the atoms clamped, it is 0.213 0.155 -0.355 0.275 -0.089 0.882 GPa. The atoms relaxed away from where the strain put them. Taking half the difference between the two signs, the root mean square and the largest shift of each element are, in mÅ: F 24.0 and 39.9; V 15.1 and 21.2; Sr 20.8 and 28.2.

### Checks

The energies give a second estimate of each strain's stiffness, ε·Cε/|ε|², which owes nothing to the stresses. It can be much noisier, since the number of plane waves changes in steps with the cell, and so is only a check against gross errors. The sag is the work done on a cell, by the trapezoid rule, less its rise in energy, as a mean over the two signs. It is near zero if the response is linear, and large if the atoms or electrons fell into another state.

| strain | stiffness from the stresses (GPa) | from the energies (GPa) | mean sag (meV/atom) | largest shift of an atom (mÅ) | largest stress that the fit misses (GPa) |
| --- | --- | --- | --- | --- | --- |
| 1 | 52.5 | 53.9 | -0.006 | 33.9 | 0.004 |
| 2 | 86.3 | 88.4 | -0.009 | 42.5 | 0.004 |
| 3 | 84.7 | 82.9 | 0.007 | 32.8 | 0.002 |
| 4 | 28.1 | 27.2 | 0.009 | 30.5 | 0.001 |
| 5 | 16.6 | 17.5 | -0.009 | 46.2 | 0.001 |
| 6 | 25.3 | 26.0 | -0.006 | 41.8 | 0.002 |

To test the k-mesh, strain 1's relaxed cells were calculated again on a 5×3×3 mesh, without relaxing further. Less the offset, the stress came out, in GPa, as:

```
strain 1          0.4773 0.2415 0.1880 0.0153 -0.0509 0.0315
strain 1 reversed -0.6038 -0.3150 -0.2551 -0.0568 0.1168 -0.0862
```

Divided by the strain's smallest component, 1%, the change in half their difference moves a constant by at most 2.19 GPa.

To test the strain's size, strain 6 was repeated at half of it.

For ε₆ = 0.75%, the points were:

```
point 1
DAV:  53    -0.315972168902E+03   -0.10175E-05   -0.63985E-06  9070   0.198E-02
   1 F= -.31597217E+03 E0= -.31597217E+03  d E =-.711199E-12  mag=     3.0000
  in kB      -5.92279    -7.51673    -5.62702    -5.60904    -0.40560     0.54298
  largest force 129.2 meV/Å
point 2
DAV:  20    -0.315976118087E+03   -0.13744E-05   -0.51824E-06  7130   0.169E-02
   1 F= -.31597612E+03 E0= -.31597612E+03  d E =-.206175E-48  mag=     3.0000
  in kB      -7.18752    -7.10028    -6.19688    -1.81907     0.10897    -0.36609
  largest force 14.8 meV/Å
point 3
DAV:  31    -0.315976320152E+03   -0.39829E-06   -0.73223E-07  6260   0.103E-02
   1 F= -.31597632E+03 E0= -.31597632E+03  d E =-.448694E-41  mag=     3.0000
  in kB      -7.27615    -6.95660    -6.20140    -1.77627     0.11707    -0.41668
  largest force 9.3 meV/Å
point 4
DAV:   7    -0.315976386140E+03   -0.15739E-05   -0.59020E-06 10610   0.253E-02
   1 F= -.31597639E+03 E0= -.31597639E+03  d E =-.594246E-41  mag=     3.0000
  in kB      -7.18847    -6.97360    -6.22805    -1.82452     0.15135    -0.42049
  largest force 8.0 meV/Å
point 5
DAV:  14    -0.315976104706E+03   -0.39752E-06   -0.80556E-07  6340   0.980E-03
   1 F= -.31597610E+03 E0= -.31597610E+03  d E =-.512961E-41  mag=     3.0000
  in kB      -7.30237    -7.12897    -6.27069    -1.86359     0.32223    -0.55025
  largest force 25.3 meV/Å
point 6
DAV:  14    -0.315976403276E+03   -0.55846E-06   -0.52386E-07  6240   0.117E-02
   1 F= -.31597640E+03 E0= -.31597640E+03  d E =-.832207E-40  mag=     3.0000
  in kB      -7.21845    -6.98801    -6.20537    -1.83538     0.16202    -0.44035
  largest force 4.4 meV/Å
point 7
DAV:  14    -0.315976412672E+03   -0.15296E-06   -0.74755E-07  6940   0.113E-02
   1 F= -.31597641E+03 E0= -.31597641E+03  d E =-.616473E-40  mag=     3.0000
  in kB      -7.22803    -6.99621    -6.18375    -1.80433     0.17016    -0.45764
  largest force 2.1 meV/Å
point 8
DAV:  14    -0.315976415947E+03   -0.40864E-06   -0.11836E-06  6880   0.958E-03
   1 F= -.31597642E+03 E0= -.31597642E+03  d E =-.727361E-40  mag=     3.0000
  in kB      -7.23591    -6.99204    -6.18522    -1.81199     0.16710    -0.44987
  largest force 2.8 meV/Å
```

For ε₆ = −0.75%, the points were:

```
point 1
DAV:  74    -0.315964641370E+03   -0.12165E-05   -0.39943E-06  9010   0.133E-02
   1 F= -.31596464E+03 E0= -.31596464E+03  d E =-.216697E-14  mag=     3.0000
  in kB      -7.01879    -6.85247    -8.56292     5.91021     1.23873    -1.17903
  largest force 129.1 meV/Å
point 2
DAV:  47    -0.315972813915E+03   -0.15313E-05   -0.44360E-06  8600   0.205E-02
   1 F= -.31597281E+03 E0= -.31597281E+03  d E =-.574062E-56  mag=     3.0000
  in kB      -6.79301    -6.68773    -8.13340     1.96430     0.09853     0.37977
  largest force 57.2 meV/Å
point 3
DAV:  17    -0.315974423176E+03    0.86300E-06   -0.15504E-05 10110   0.329E-02
   1 F= -.31597442E+03 E0= -.31597442E+03  d E =-.369514E-51  mag=     3.0000
  in kB      -6.89695    -6.96140    -7.72473     1.56118     0.07908     0.22450
  largest force 26.9 meV/Å
point 4
DAV:  25    -0.315975570018E+03    0.13294E-05   -0.73663E-07  6060   0.154E-02
   1 F= -.31597557E+03 E0= -.31597557E+03  d E =-.790572E-49  mag=     3.0000
  in kB      -6.53907    -6.61155    -7.38202     2.07327     0.09128     0.09367
  largest force 16.0 meV/Å
point 5
DAV:  23    -0.315975944096E+03   -0.83853E-06   -0.27517E-06  8660   0.216E-02
   1 F= -.31597594E+03 E0= -.31597594E+03  d E =-.798094E-47  mag=     3.0000
  in kB      -6.51702    -6.48371    -7.55475     2.08881     0.15171     0.16675
  largest force 6.8 meV/Å
point 6
DAV:  16    -0.315976016537E+03   -0.15014E-05   -0.50035E-06  8520   0.162E-02
   1 F= -.31597602E+03 E0= -.31597602E+03  d E =-.158154E-44  mag=     3.0000
  in kB      -6.60028    -6.50843    -7.46339     2.04045     0.15349     0.07501
  largest force 3.3 meV/Å
point 7
DAV:  14    -0.315976019663E+03   -0.27022E-06   -0.13791E-06  7380   0.691E-03
   1 F= -.31597602E+03 E0= -.31597602E+03  d E =-.260096E-42  mag=     3.0000
  in kB      -6.58671    -6.45621    -7.43052     1.98168     0.10821     0.10914
  largest force 4.5 meV/Å
point 8
DAV:  14    -0.315976027272E+03   -0.42406E-06   -0.22524E-06  7230   0.102E-02
   1 F= -.31597603E+03 E0= -.31597603E+03  d E =-.272151E-41  mag=     3.0000
  in kB      -6.58464    -6.48393    -7.41682     1.99237     0.12909     0.09665
  largest force 2.3 meV/Å
point 9
DAV:  14    -0.315976029090E+03   -0.28361E-06   -0.15160E-06  6250   0.927E-03
   1 F= -.31597603E+03 E0= -.31597603E+03  d E =-.221726E-39  mag=     3.0000
  in kB      -6.58965    -6.47563    -7.41174     1.98715     0.12583     0.10237
  largest force 3.1 meV/Å
```

Less the offset, the relaxed stress is 0.009 -0.016 -0.097 -0.017 0.045 0.181 GPa, and the opposite strain's -0.056 -0.068 0.026 -0.013 -0.010 -0.199. Half their difference is 0.032 0.026 -0.061 -0.002 0.028 0.190 GPa. Doubled, that is 0.065 0.052 -0.123 -0.004 0.055 0.380 GPa, against the whole strain's 0.060 0.054 -0.120 0.001 0.050 0.380. The difference has a part of 0.0004 GPa that is common to the three normal stresses, and at most 0.0054 GPa besides. The first is read as noise in the pressure, which any strain would have, and over a normal strain of 1% it is 0.04 GPa in a constant. The second holds noise as well as any curvature, and over the whole strain's smallest component, 1.5%, it is 0.36 GPa.

### The tensor

A least-squares fit of a tensor with the crystal's symmetry to all these stresses has 15 to spare. It leaves at most 0.45 GPa unexplained in a constant, and a standard deviation of 0.20 GPa. With the atoms relaxed it is, in GPa:

```
    52.5     29.2     22.7      2.9     -6.2      4.1
    29.2     86.3     35.2      3.9     -1.3      3.5
    22.7     35.2     84.7      6.7     -6.9     -8.0
     2.9      3.9      6.7     28.1     -2.7      0.1
    -6.2     -1.3     -6.9     -2.7     16.6      3.4
     4.1      3.5     -8.0      0.1      3.4     25.3
```

With the atoms clamped it is:

```
   186.6     82.0     92.1    -11.9      6.8      6.3
    82.0    206.2     63.1     -5.8      7.3     10.2
    92.1     63.1    216.2     -0.9     -9.1    -21.2
   -11.9     -5.8     -0.9     63.1    -12.7     13.2
     6.8      7.3     -9.1    -12.7     83.9     -8.0
     6.3     10.2    -21.2     13.2     -8.0     58.8
```

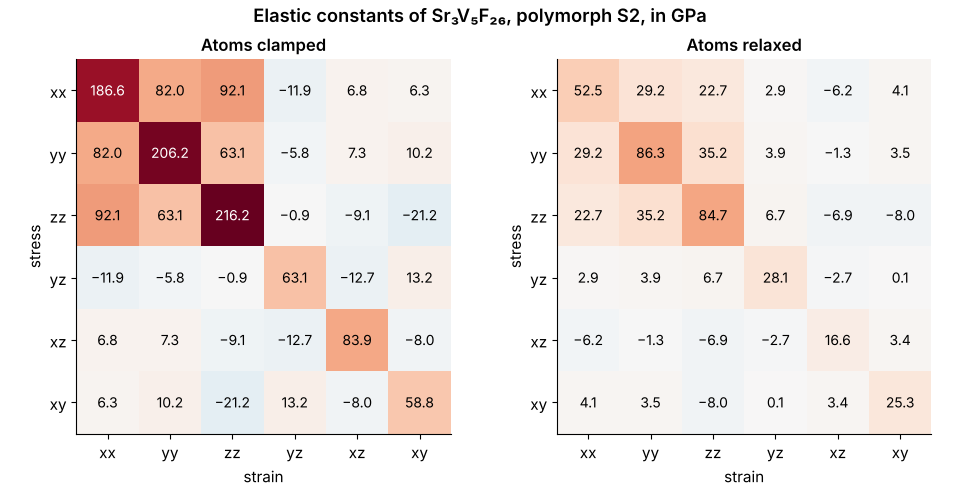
The elastic constants of polymorph S2 in GPa, with the atoms carried along by the strain (left) and after they relax (right). The atoms' own relaxation lowers the six diagonal constants by 55 to 80%.

The error bar of a constant is taken as the root of the summed squares of the fit's scatter, the change with the mesh and the change with the size of the strain, which is √(0.20² + 2.19² + 0.36²) = 2.23 GPa. A constant with an index of 1, 2 or 3 also has the noise in the pressure, which makes √(2.23² + 0.04²) = 2.23 GPa. It covers those alone, as far as the runs here test them. It leaves out the cutoff, the Fourier grids, the limit on forces, the stress left in the unstrained cell, the functional's error and the effect of temperature.

A crystal is mechanically stable if every strain costs energy, which needs all six eigenvalues to be positive in Kelvin's form, where each shear's row and column is multiplied by √2. They are 24.9, 37.6, 40.1, 54.9, 66.5 and 139.7 GPa. It is mechanically stable, since the tensor's least eigenvalue is 24.9 GPa, for a strain in the proportions ε₁ = 0.47, ε₂ = −0.17, ε₄ = 0.14, ε₅ = 1, ε₆ = −0.38. This tests uniform strains only. The atoms relax within each strained cell's own size and symmetry, so an unstable vibration need not show.

In 1 strained cell the first point's energy is 6.8 meV per atom from the work done, so the electrons hadn't settled there, or began in another state. The constants with the atoms clamped come from first points, so they, and any comparison with them, are unreliable.

### A polycrystal's moduli

The compliance is the tensor's inverse. In 1/TPa it is:

```
   25.98    -6.83    -3.94     0.04     8.64    -5.65
   -6.83    16.15    -5.33    -0.53    -3.08    -2.42
   -3.94    -5.33    16.10    -2.40     3.20     6.06
    0.04    -0.53    -2.40    36.71     5.21    -1.49
    8.64    -3.08     3.20     5.21    67.23    -8.96
   -5.65    -2.42     6.06    -1.49    -8.96    43.85
```

Voigt's bound gives every grain the same strain. With A = C₁₁ + C₂₂ + C₃₃ = 223.6, B = C₁₂ + C₁₃ + C₂₃ = 87.1 and D = C₄₄ + C₅₅ + C₆₆ = 70.0 GPa, the bulk modulus is (A + 2B)/9 = 44.2 GPa and the shear modulus (A − B + 3D)/15 = 23.1 GPa. Reuss's bound gives every grain the same stress. The same sums of the compliance are A′ = 58.23, B′ = -16.10 and D′ = 147.78 per TPa, so the bulk modulus is 1/(A′ + 2B′) = 38.4 GPa and the shear modulus 15/(4A′ − 4B′ + 3D′) = 20.3 GPa.

Hill's means of the two bounds are K = 41.3 GPa and G = 21.7 GPa. Young's modulus is then 9KG/(3K + G) = 55.4 GPa, and Poisson's ratio (3K − 2G)/(6K + 2G) = 0.277. The universal index of anisotropy comes from the ratios of the bounds, as 5 × 23.104/20.251 + 44.202/38.419 − 6 = 0.85, where an isotropic solid has 0.

Pugh's ratio K/G is 1.91. The larger it is, the more easily the crystal shears for its resistance to compression.

### How it depends on direction

Written with four indices, C_ijkl is the entry of Voigt's matrix, and S_ijkl is that of the compliance above, halved for each of its two pairs of indices that is a shear. Along a unit vector n, Young's modulus is 1/(S_ijkl n_i n_j n_k n_l), and the linear compressibility, by which a pressure shortens that direction, is S_ijkk n_i n_j. The shear modulus and Poisson's ratio also depend on a second direction at right angles, so the table has their ranges. The squares of the three sound speeds are the eigenvalues of C_ijkl n_j n_l over the density. The directions are those of the conventional cell.

| direction | Young's modulus (GPa) | linear compressibility (1/TPa) | shear modulus (GPa) | Poisson's ratio | sound speeds (km/s) |
| --- | --- | --- | --- | --- | --- |
| [1 0 0] | 38.5 | 15.21 | 14.2 to 24.5 | 0.15 to 0.26 | 1.97, 2.69, 3.85 |
| [0 1 0] | 65.3 | 3.96 | 22.8 to 26.1 | 0.21 to 0.53 | 2.62, 2.71, 4.94 |
| [0 0 1] | 67.3 | 6.07 | 17.0 to 25.2 | 0.24 to 0.35 | 2.23, 2.70, 5.09 |
| [1 1 0] | 74.1 | 7.06 | 17.2 to 21.0 | 0.12 to 0.36 | 2.33, 2.45, 4.88 |
| [1 −1 0] | 55.0 | 6.40 | 18.4 to 27.4 | 0.23 to 0.42 | 2.42, 2.79, 4.69 |
| [1 0 1] | 43.4 | 10.81 | 17.7 to 29.3 | 0.19 to 0.34 | 2.24, 2.88, 4.48 |
| [1 0 −1] | 78.0 | 4.23 | 18.7 to 21.3 | 0.12 to 0.55 | 2.27, 2.46, 5.26 |
| [0 1 1] | 71.9 | 4.42 | 17.7 to 33.0 | 0.22 to 0.46 | 2.25, 3.02, 5.13 |
| [0 1 −1] | 58.6 | 7.00 | 14.7 to 27.1 | 0.16 to 0.43 | 2.10, 2.80, 4.62 |
| [1 1 1] | 64.4 | 7.09 | 16.1 to 31.1 | 0.12 to 0.43 | 2.15, 2.99, 4.91 |
| [1 1 −1] | 46.9 | 5.49 | 21.5 to 31.2 | 0.25 to 0.49 | 2.46, 2.96, 4.47 |
| [1 −1 1] | 49.7 | 11.63 | 13.6 to 22.6 | 0.12 to 0.30 | 1.91, 2.56, 4.39 |
| [1 −1 −1] | 75.7 | 3.36 | 19.5 to 27.7 | 0.33 to 0.42 | 2.33, 2.83, 5.25 |

Over all directions, given as Cartesian unit vectors, Young's modulus runs from 29.7 GPa along (0.86, -0.12, 0.49) to 84.1 GPa along (-0.26, 0.54, 0.80), and the linear compressibility runs from 3.30 per TPa along (-0.11, 0.87, 0.49) to 17.25 per TPa along (0.91, -0.11, 0.40). The shear modulus runs from 13.0 to 33.4 GPa, and Poisson's ratio from 0.08 to 0.60.

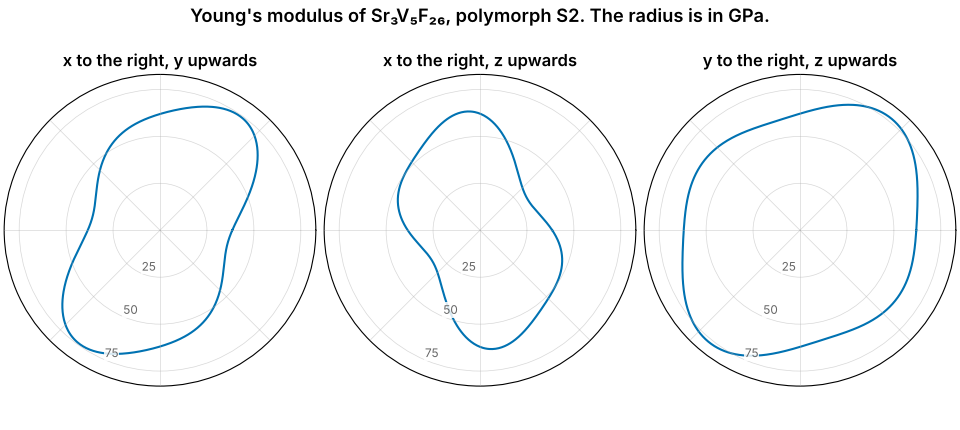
Young's modulus of polymorph S2 along each direction in the three Cartesian planes. An isotropic solid would give three equal circles. Over all directions, in these planes or not, it runs from 29.7 to 84.1 GPa.

### Sound and the Debye temperature

With the standard atomic masses, the cell's 1011.53 u in 462.06 Å³ make a density ρ of 3.635 g/cm³. In a polycrystal the longitudinal speed is √((K + 4G/3)/ρ) = 4.395 km/s and the transverse √(G/ρ) = 2.442 km/s. With these as v_l and v_t, Debye's mean speed is v = [(2/v_t³ + 1/v_l³)/3]^(−1/3) = 2.720 km/s. Averaging the single crystal's own 1/v³ over directions gives 2.673 km/s instead. With 34 atoms in the cell, Debye's wave number is k_D = (6π² N/V)^(1/3) = 1.6333 per Å, and the Debye temperature is ħ k_D v/k_B = 339 K. It governs the lattice's heat capacity at low temperatures, and ignores the optical branches.

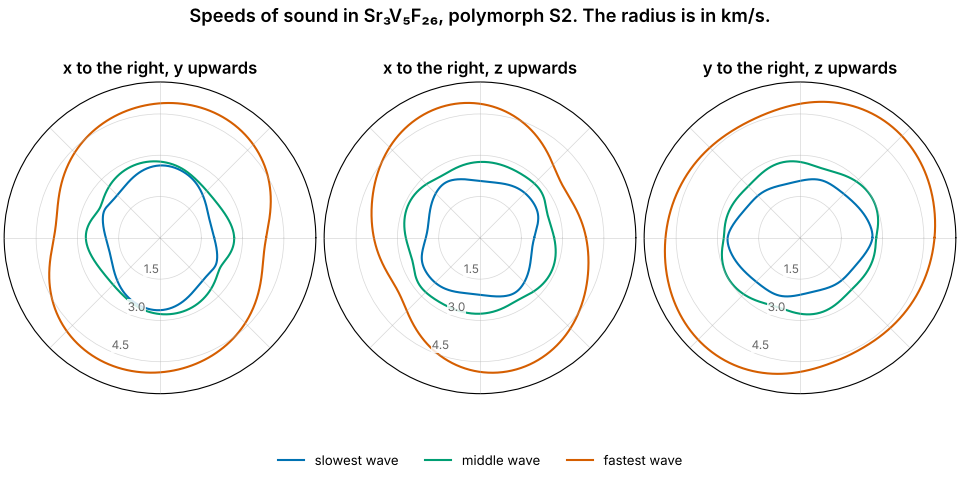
The phase speeds of the three sound waves of polymorph S2 along each direction in the three Cartesian planes. In these planes the slowest falls to 1.90 km/s, and the fastest reaches 5.24 km/s.

For error bars, the working above was repeated on 1,000 tensors. In each, every independent constant was shifted by a Gaussian draw with a standard deviation of 2.23 GPa. The noise in the pressure, 0.04 GPa, was drawn once for all the constants whose indices are both at most 3, and separately for each that has one such index. Half the range that holds the middle 68% of the results gives K = 41.3 ± 1.2 GPa, G = 21.7 ± 1.0 GPa, a Young's modulus of 55.4 ± 2.3 GPa, a Poisson's ratio of 0.277 ± 0.010, a longitudinal speed of 4.39 ± 0.06 km/s, a transverse speed of 2.44 ± 0.06 km/s and a Debye temperature of 339 ± 8 K. These leave out the uncertainty of Hill's mean itself, which the bounds put within ±2.9 GPa for K and ±1.4 GPa for G.

### Films

A film that is held to a substrate has an equal strain e in its plane and no stress on its faces. Its energy per volume is M e², where M is the plane's biaxial modulus, and its strain along the normal is proportional to e. The tensor gives these for the low-index planes:

| plane | biaxial modulus (GPa) | normal strain over e | energy at a misfit of 2% (meV/atom) |
| --- | --- | --- | --- |
| (1 0 0) | 89.0 | -1.04 | 3.0 |
| (0 1 0) | 76.9 | -0.71 | 2.6 |
| (0 0 1) | 78.6 | -0.67 | 2.7 |
| (1 1 0) | 90.1 | -0.76 | 3.1 |
| (1 0 1) | 84.1 | -1.29 | 2.9 |
| (1 0 −1) | 80.0 | -0.81 | 2.7 |
| (1 −1 0) | 82.2 | -0.95 | 2.8 |
| (0 1 1) | 63.1 | -0.70 | 2.1 |
| (0 1 −1) | 80.6 | -0.72 | 2.7 |
| (1 1 1) | 102.7 | -0.80 | 3.5 |
| (1 1 −1) | 69.3 | -0.93 | 2.4 |
| (1 −1 1) | 90.7 | -1.01 | 3.1 |
| (1 −1 −1) | 76.7 | -0.79 | 2.6 |

### How far to trust it

These are the constants of a perfect crystal at 0 K without vibrations. Warming usually softens a crystal, and pores soften a polycrystal much more. No error bar here covers the functional's own error. The cell has no centre of inversion, so a strain may polarise it. These constants are at zero electric field, and the sound speeds leave out the stiffening that such a polarisation would bring.

## Compression and biaxial strain of Sr3V5F26, polymorph S2

The elastic constants hold for small strains. These calculations go further, to see how the crystal stiffens under pressure, which of its bonds give way, and what it would cost to hold it to a substrate. They also follow its gap.

### The set-up

The settings and the unstrained structure are those of the elastic constants: VASP with plane waves up to 600 eV and r²SCAN+rVV10 with a Hubbard U of 4.5 eV on V's d shell (fitted to HSE06's gap), in a cell of 34 atoms with a 4×3×2 k-mesh. There is no spin–orbit coupling. The spins are in the lowest collinear order that was found for this structure. Normal stresses first have the finite basis's offset taken off, which the strained cells put at 0.715 GPa, with tension positive, times the unstrained volume over the cell's own. The unstrained cell keeps a stress of -0.018 -0.036 -0.033 -0.016 0.020 -0.012 GPa, with tension positive and in the order xx, yy, zz, yz, xz, xy. All pressures, stresses and energies here are counted from the unstrained cell's. A gap is the least over the k-mesh and the two k-points at which an earlier k-mesh had its band edges, so an edge that moved elsewhere, or to another k-point that was equivalent before the strain, would be missed. That earlier run had no U, so the true gap may be smaller even at rest. The k-points are in the calculated cell's reciprocal vectors. A relaxation starts from a guess in the open learned potential PET-OMat, as far as that stays near the start, and DFT takes it to forces under 10 meV/Å, or 20 after eight points. One that doesn't get there may end by repeating its best geometry. For each point the listings have VASP's last cycle, its energy in eV and its stress, and then the largest force. The stress is in kbar, in the order xx, yy, zz, xy, yz, zx, and is positive in compression, so a tenth of the mean of the first three is a pressure in GPa. The unstrained cell's last point was:

```
DAV:  14    -0.315978533448E+03   -0.52849E-07   -0.59352E-08  5320   0.340E-03
   1 F= -.31597853E+03 E0= -.31597853E+03  d E =-.704087E-40  mag=     3.0000
  in kB      -6.97205    -6.79239    -6.82539     0.11538     0.15808    -0.20192
```

The levels, in eV, are:

```
on the mesh  k = 0.0000 0.3333 0.0000  spin 1  highest filled -0.4578  lowest empty 2.5980
on the mesh  k = 0.0000 0.3333 0.5000  spin 1  highest filled -0.4595  lowest empty 2.5979
at an edge   k = 0.4000 0.3333 0.3333  spin 1  highest filled -0.4624  lowest empty 2.6137
at an edge   k = 0.0000 0.3333 0.0000  spin 1  highest filled -0.4576  lowest empty 2.5981
at an edge   k = 0.4000 0.3333 0.3333  spin 2  highest filled -0.6413  lowest empty 2.9271
at an edge   k = 0.0000 0.3333 0.0000  spin 2  highest filled -0.6660  lowest empty 2.9420
```

The gap is 2.5979 − (-0.4576) = 3.0555 eV.

### Under pressure

At each pressure the cell and the atoms relax to the least enthalpy, E + PV. The cell keeps its atoms and whatever symmetry it has, so a transition that needs a larger or less symmetric one would not show. Space groups are those found within 0.01 Å.

At a target of 1.50 GPa the points were:

```
point 1
DAV:  39    -0.315632518231E+03   -0.13634E-05   -0.46728E-06  8080   0.186E-02
   1 F= -.31563252E+03 E0= -.31563252E+03  d E =-.132989E-48  mag=     3.0000
  in kB       1.98639     0.12392    -2.14555    -2.55356    -1.35623    -1.17798
  largest force 428.2 meV/Å
point 2
DAV:  32    -0.315744195442E+03   -0.62144E-06   -0.20944E-06  7380   0.245E-02
   1 F= -.31574420E+03 E0= -.31574420E+03  d E =-.203705E-30  mag=     3.0000
  in kB       7.44032     6.52162     5.42446    -0.55216    -0.18454     0.40401
  largest force 134.2 meV/Å
point 3
DAV:  32    -0.315801291916E+03   -0.43290E-06   -0.17265E-06  6780   0.229E-02
   1 F= -.31580129E+03 E0= -.31580129E+03  d E =-.272520E-21  mag=     3.0000
  in kB       4.31689     5.15828     4.42135     0.06238    -0.11834     0.80612
  largest force 219.9 meV/Å
point 4
DAV:  32    -0.315853828596E+03   -0.11210E-05   -0.64066E-06  8730   0.196E-02
   1 F= -.31585383E+03 E0= -.31585383E+03  d E =-.343422E-20  mag=     3.0000
  in kB       5.82737     6.59516     8.14942     0.92040     0.24076    -0.28188
  largest force 242.6 meV/Å
point 5
DAV:  33    -0.315886449500E+03   -0.11388E-05   -0.61929E-06  9140   0.201E-02
   1 F= -.31588645E+03 E0= -.31588645E+03  d E =-.685001E-13  mag=     3.0000
  in kB       6.71145     7.46624     8.15646     0.39238     0.47372    -0.81447
  largest force 152.1 meV/Å
point 6
DAV:  33    -0.315900668456E+03   -0.13489E-05   -0.64096E-06  8870   0.177E-02
   1 F= -.31590067E+03 E0= -.31590067E+03  d E =-.974925E-17  mag=     3.0000
  in kB       7.23714     6.93507     6.80993     0.22995    -0.17133    -0.57484
  largest force 100.7 meV/Å
point 7
DAV:  13    -0.315894188286E+03   -0.14351E-05   -0.11372E-05 12980   0.199E-02
   1 F= -.31589419E+03 E0= -.31589419E+03  d E =-.111965E-16  mag=     3.0000
  in kB       5.06219     6.35292     6.79277     0.36122     0.00750    -0.85991
  largest force 155.9 meV/Å
point 8
DAV:  23    -0.315900910992E+03   -0.93593E-06   -0.48461E-06  7370   0.223E-02
   1 F= -.31590091E+03 E0= -.31590091E+03  d E =-.116084E-15  mag=     3.0000
  in kB       7.12744     7.84970     7.83625     0.27122     0.26860    -0.21721
  largest force 34.3 meV/Å
point 9
DAV:  25    -0.315902426170E+03   -0.43508E-06   -0.50433E-06  7330   0.250E-02
   1 F= -.31590243E+03 E0= -.31590243E+03  d E =-.227026E-16  mag=     3.0000
  in kB       6.35564     6.45718     6.64553     0.18673     0.26344    -0.56128
  largest force 65.8 meV/Å
point 10
DAV:  21    -0.315900053008E+03   -0.11659E-05   -0.93450E-06  8250   0.235E-02
   1 F= -.31590005E+03 E0= -.31590005E+03  d E =-.632317E-15  mag=     3.0000
  in kB       7.95313     8.15924     8.36783     0.18851     0.24438    -0.66382
  largest force 40.9 meV/Å
point 11
DAV:  22    -0.315903032220E+03   -0.49526E-06   -0.20841E-06  7940   0.123E-02
   1 F= -.31590303E+03 E0= -.31590303E+03  d E =-.611357E-17  mag=     3.0000
  in kB       7.46965     7.86102     7.91519     0.18055     0.11051    -0.03575
  largest force 24.9 meV/Å
point 12
DAV:   9    -0.315903882608E+03   -0.98235E-06   -0.65844E-06  9160   0.351E-02
   1 F= -.31590388E+03 E0= -.31590388E+03  d E =-.914140E-17  mag=     3.0000
  in kB       7.26040     7.45330     7.49229     0.10732     0.29950    -0.32828
  largest force 46.3 meV/Å
point 13
DAV:  10    -0.315901875155E+03   -0.15173E-05   -0.38965E-06  7260   0.202E-02
   1 F= -.31590188E+03 E0= -.31590188E+03  d E =-.710440E-17  mag=     3.0000
  in kB       7.79128     7.99381     7.91752     0.15845     0.14138    -0.26387
  largest force 7.1 meV/Å
```

The last point's cell, positions and forces are:

```
  volume of cell :      445.74
      direct lattice vectors                 reciprocal lattice vectors
     5.046559961  0.018793979 -0.039304752     0.198258779 -0.032477244 -0.002176814
     1.436728070  8.770294891  0.004108810    -0.000786211  0.114171763 -0.046353725
     0.781818571  4.097144417 10.078230529     0.000773523 -0.000173207  0.099234176

 POSITION                                       TOTAL-FORCE (eV/Angst)
 -----------------------------------------------------------------------------------
      2.54236      5.87519      9.79188        -0.000471      0.000057     -0.003258
      4.77574     10.09823      9.61836         0.000779     -0.000125     -0.001114
      4.71211      8.24498      2.23536         0.006270     -0.000008     -0.002848
      2.31527      2.29114      4.92963        -0.004941      0.001443     -0.002602
      2.27841      7.94373      0.20521         0.000785      0.000705      0.001408
      4.41799      5.39571      6.76531         0.003376      0.003157     -0.003141
      6.11355      8.79429      6.37432         0.000322      0.001875      0.000895
      1.98782      5.96300      7.34137         0.001223      0.000855     -0.000169
      5.08884      5.67554      9.37005         0.000624     -0.001493      0.000506
      2.28878      4.26473      0.57265         0.003411      0.001410      0.002434
      6.09496      9.98711      4.00254         0.001367     -0.000753      0.000570
      4.15391     10.08645      7.22736        -0.003812      0.000520      0.000158
      4.13096      3.83989      3.61341        -0.001912     -0.001395     -0.004550
      2.15189     10.12025      8.81220        -0.001669      0.002295      0.002701
      1.41260      3.49055      7.60439        -0.000962      0.000080      0.001459
      2.31051      7.91104      2.98022        -0.002799      0.001975      0.003746
      3.60972      3.75909      8.61920        -0.002485     -0.000660     -0.000499
      3.78089      7.51508      8.20775         0.001343      0.000258     -0.000830
      1.61111      4.29539      3.00737        -0.002087     -0.002567      0.002074
      2.94759      6.08973      4.69062        -0.004353     -0.001064      0.001389
      4.57876      2.72441      6.06912        -0.003470      0.001551      0.000138
      5.38527      6.50695      4.12414         0.001717     -0.001586     -0.006550
      3.99646      8.54109      4.87542         0.000735     -0.002824     -0.000500
      4.72317      3.48927      1.09767         0.002165      0.001451     -0.000561
      2.76256      2.14031      2.09535         0.002777     -0.005356     -0.001272
      3.69779      5.83584      2.15450        -0.000127      0.001010      0.003145
      3.62835     11.16567      8.78969        -0.003615      0.000840     -0.000260
      3.16069      3.94751      2.10536         0.001652      0.004865      0.001628
      5.10559     10.02540      5.52660         0.002202      0.002424     -0.000956
      3.57621      5.66585      8.30463        -0.003716     -0.000034      0.000891
      3.85326      7.18459      3.50422         0.000049     -0.006936      0.001527
      1.14531      4.49093      5.33908         0.000611     -0.001922      0.000823
      6.21063      8.01287      8.82769         0.001311     -0.000350      0.001085
      5.13388      1.01757      1.60635         0.003699      0.000305      0.002532
 -----------------------------------------------------------------------------------
    total drift:                                0.004611     -0.000222      0.002901
```

The levels, in eV, are:

```
on the mesh  k = 0.0000 0.3333 0.0000  spin 1  highest filled -0.1340  lowest empty 2.8897
on the mesh  k = 0.0000 0.3333 0.5000  spin 1  highest filled -0.1365  lowest empty 2.8896
at an edge   k = 0.4000 0.3333 0.3333  spin 1  highest filled -0.1461  lowest empty 2.9116
at an edge   k = 0.0000 0.3333 0.0000  spin 1  highest filled -0.1340  lowest empty 2.8896
at an edge   k = 0.4000 0.3333 0.3333  spin 2  highest filled -0.3310  lowest empty 3.2385
at an edge   k = 0.0000 0.3333 0.0000  spin 2  highest filled -0.3567  lowest empty 3.2580
```

The gap is 2.8896 − (-0.1340) = 3.0236 eV.

At a target of 4.00 GPa the points were:

```
point 1
DAV:  38    -0.315398917131E+03   -0.28405E-06   -0.52573E-06  7810   0.319E-02
   1 F= -.31539892E+03 E0= -.31539892E+03  d E =-.430069E-32  mag=     3.0000
  in kB      24.92530    23.57335    21.65600    -1.89271     0.17715    -1.44712
  largest force 294.2 meV/Å
point 2
DAV:  31    -0.315433476629E+03   -0.15165E-05   -0.64676E-06  8260   0.240E-02
   1 F= -.31543348E+03 E0= -.31543348E+03  d E =-.102065E-13  mag=     3.0000
  in kB      29.71518    30.56170    30.60728     1.14904    -0.05330    -0.03446
  largest force 153.5 meV/Å
point 3
DAV:  20    -0.315424745489E+03   -0.11825E-05   -0.32615E-06  8230   0.156E-02
   1 F= -.31542475E+03 E0= -.31542475E+03  d E =-.155885E-67  mag=     3.0000
  in kB      32.70571    33.57100    32.93396     0.60532     0.05004    -0.17486
  largest force 69.3 meV/Å
point 4
DAV:  27    -0.315444260702E+03   -0.14212E-05   -0.32272E-06  8170   0.179E-02
   1 F= -.31544426E+03 E0= -.31544426E+03  d E =-.114957E-10  mag=     3.0000
  in kB      32.52753    32.41509    32.09693    -0.03986     0.40825    -0.29165
  largest force 41.3 meV/Å
point 5
DAV:  13    -0.315448546145E+03   -0.16870E-05   -0.53521E-06  8640   0.190E-02
   1 F= -.31544855E+03 E0= -.31544855E+03  d E =-.116351E-10  mag=     3.0000
  in kB      32.31544    32.30075    32.46874     0.10339     0.16301    -0.18490
  largest force 16.5 meV/Å
point 6
DAV:  12    -0.315447568129E+03   -0.12298E-05   -0.41586E-06  7675   0.192E-02
   1 F= -.31544757E+03 E0= -.31544757E+03  d E =-.341719E-11  mag=     3.0000
  in kB      32.11344    32.43039    32.42391     0.13576     0.10425    -0.25244
  largest force 18.6 meV/Å
point 7
DAV:  10    -0.315447050531E+03   -0.71547E-06   -0.27126E-06  7210   0.194E-02
   1 F= -.31544705E+03 E0= -.31544705E+03  d E =-.674641E-11  mag=     3.0000
  in kB      32.37357    32.52744    32.44270     0.09274     0.18565    -0.18125
  largest force 8.7 meV/Å
point 8
DAV:   9    -0.315445796236E+03   -0.75271E-06   -0.15182E-06  6180   0.173E-02
   1 F= -.31544580E+03 E0= -.31544580E+03  d E =-.325228E-11  mag=     3.0000
  in kB      32.37680    32.78836    32.34675     0.03883     0.18501    -0.18538
  largest force 22.8 meV/Å
point 9
DAV:   7    -0.315446963843E+03   -0.41462E-07   -0.23269E-06  6850   0.196E-02
   1 F= -.31544696E+03 E0= -.31544696E+03  d E =-.683558E-11  mag=     3.0000
  in kB      32.25852    32.55339    32.31859     0.09871     0.16137    -0.15477
  largest force 5.9 meV/Å
```

The last point's cell, positions and forces are:

```
  volume of cell :      419.18
      direct lattice vectors                 reciprocal lattice vectors
     4.825294642  0.084921762 -0.142184216     0.207926110 -0.035367868  0.002118689
     1.489372228  8.754728557 -0.020433937    -0.003404443  0.114693378 -0.047033881
     0.595442864  4.096394600  9.946068106     0.002965418 -0.000269968  0.100475901

 POSITION                                       TOTAL-FORCE (eV/Angst)
 -----------------------------------------------------------------------------------
      2.35779      5.93638      9.66685         0.001500     -0.000842      0.001249
      4.60188     10.11196      9.56528        -0.001679     -0.001476     -0.001154
      4.27573      8.44603      2.09844        -0.000391      0.000498      0.000501
      2.18248      2.40263      4.86651        -0.002703     -0.000766     -0.000801
      2.15424      7.88026      0.12264         0.002258     -0.000854     -0.001703
      3.93277      5.08060      6.57554         0.003841      0.003188      0.001013
      5.87764      8.64437      6.06526        -0.000526     -0.000156      0.000747
      1.65528      5.98444      7.24775         0.000472      0.000427      0.000856
      4.81087      5.73007      9.13840         0.001952     -0.001238     -0.000802
      2.21131      4.39059      0.46713        -0.003420      0.002672      0.000782
      5.87372      9.93060      3.77816        -0.000749      0.000990      0.002006
      4.17562     10.05735      7.13874        -0.000614     -0.001460     -0.001030
      3.97473      3.85890      3.55619         0.000075     -0.001881     -0.002002
      2.02742     10.11374      8.43663        -0.000203      0.001586     -0.001047
      1.41461      3.53648      7.43367         0.003330     -0.001249     -0.001090
      2.01110      7.68416      2.76474         0.003402      0.001534      0.002125
      3.41927      3.75928      8.70832        -0.000589     -0.001336     -0.001910
      3.50209      7.45728      7.90651        -0.002103      0.001305      0.003628
      1.51964      4.57562      2.88302        -0.000095      0.001331      0.002163
      2.83625      6.14989      4.61324         0.001549     -0.000239     -0.000235
      4.51313      2.61705      5.88952        -0.002425      0.001753      0.000314
      5.16933      6.75863      4.14508         0.000740     -0.000414     -0.000155
      3.62456      8.69323      4.69487         0.000667     -0.001023     -0.000151
      4.55479      3.49586      1.01988        -0.003769     -0.000624     -0.001588
      2.51266      2.29425      2.08223        -0.003964      0.000935      0.001099
      3.74579      5.86867      2.10847        -0.000817     -0.000779     -0.001116
      3.49566     11.14266      8.64482        -0.000922     -0.000898     -0.000706
      3.03918      4.05952      2.02849         0.001601      0.002715     -0.000969
      4.96530     10.00608      5.34540         0.000916      0.000095      0.000667
      3.28820      5.61437      8.13320         0.003708     -0.003598      0.002762
      3.63747      7.28118      3.39896        -0.001970      0.001522     -0.001554
      1.04485      4.55021      5.23328        -0.000101     -0.001276     -0.001478
      5.81872      8.09734      8.57426        -0.000072     -0.000586     -0.001298
      0.21689      1.00118      1.62498         0.001102      0.000141      0.000878
 -----------------------------------------------------------------------------------
    total drift:                                0.005113     -0.005540      0.000483
```

The levels, in eV, are:

```
on the mesh  k = 0.0000 0.3333 0.0000  spin 1  highest filled 0.4206  lowest empty 3.3752
on the mesh  k = 0.0000 0.3333 0.5000  spin 1  highest filled 0.4178  lowest empty 3.3747
at an edge   k = 0.4000 0.3333 0.3333  spin 1  highest filled 0.3944  lowest empty 3.4129
at an edge   k = 0.0000 0.3333 0.0000  spin 1  highest filled 0.4204  lowest empty 3.3749
at an edge   k = 0.4000 0.3333 0.3333  spin 2  highest filled 0.2878  lowest empty 3.8454
at an edge   k = 0.0000 0.3333 0.0000  spin 2  highest filled 0.2502  lowest empty 3.8730
```

The gap is 3.3747 − 0.4206 = 2.9541 eV.

At a target of 7.00 GPa the points were:

```
point 1
DAV:  42    -0.315003223185E+03   -0.13359E-05   -0.95262E-06 10200   0.349E-02
   1 F= -.31500322E+03 E0= -.31500322E+03  d E =-.467303E-11  mag=     3.0000
  in kB      44.51818    48.30715    45.45147     0.79657     0.08596     0.01985
  largest force 475.0 meV/Å
point 2
DAV:  31    -0.314912476472E+03   -0.11807E-05   -0.18678E-06  6540   0.192E-02
   1 F= -.31491248E+03 E0= -.31491248E+03  d E =-.531429E-11  mag=     3.0000
  in kB      59.05088    60.40608    61.18473     1.53235     0.11999    -1.84180
  largest force 113.5 meV/Å
point 3
DAV:  29    -0.314846887147E+03   -0.16938E-05   -0.61712E-06  8000   0.254E-02
   1 F= -.31484689E+03 E0= -.31484689E+03  d E =-.664036E-56  mag=     3.0000
  in kB      60.08887    61.00732    61.14072     0.88148    -0.21076    -1.18609
  largest force 175.8 meV/Å
point 4
DAV:  28    -0.314780616172E+03   -0.13186E-05   -0.70239E-06  8080   0.231E-02
   1 F= -.31478062E+03 E0= -.31478062E+03  d E =-.626213E-58  mag=     3.0000
  in kB      62.53658    62.33192    61.68890    -0.01988    -0.55323     0.00122
  largest force 144.5 meV/Å
point 5
DAV:  24    -0.314798140129E+03   -0.16444E-05   -0.11462E-05  8010   0.265E-02
   1 F= -.31479814E+03 E0= -.31479814E+03  d E =-.582606E-62  mag=     3.0000
  in kB      60.53508    60.30250    62.20142     0.08861     0.41698    -0.47384
  largest force 145.7 meV/Å
point 6
DAV:  21    -0.314814808951E+03   -0.11073E-05   -0.61837E-06  8140   0.182E-02
   1 F= -.31481481E+03 E0= -.31481481E+03  d E =-.542626E-54  mag=     3.0000
  in kB      61.45835    62.00281    61.60766     0.03047     0.17343     0.12409
  largest force 72.6 meV/Å
point 7
DAV:  21    -0.314808911372E+03   -0.13124E-05   -0.22525E-06  6240   0.181E-02
   1 F= -.31480891E+03 E0= -.31480891E+03  d E =-.131355E-45  mag=     3.0000
  in kB      61.75541    61.46266    60.99639     0.43478    -0.14557    -0.12991
  largest force 158.9 meV/Å
point 8
DAV:  17    -0.314793673790E+03   -0.15789E-05   -0.31772E-06  7040   0.203E-02
   1 F= -.31479367E+03 E0= -.31479367E+03  d E =-.121392E-51  mag=     3.0000
  in kB      62.22384    62.27725    62.09142     0.13135     0.24320    -0.23185
  largest force 32.8 meV/Å
point 9
DAV:   9    -0.314803144756E+03    0.69601E-06   -0.78757E-06  9610   0.318E-02
   1 F= -.31480314E+03 E0= -.31480314E+03  d E =-.300045E-45  mag=     3.0000
  in kB      61.54584    61.76668    61.99424    -0.00365     0.16257    -0.12101
  largest force 32.5 meV/Å
point 10
DAV:  10    -0.314800660772E+03   -0.16817E-05   -0.22816E-06  6610   0.175E-02
   1 F= -.31480066E+03 E0= -.31480066E+03  d E =-.127438E-44  mag=     3.0000
  in kB      61.88625    62.07984    62.00450     0.09124     0.07865    -0.11891
  largest force 15.4 meV/Å
```

The last point's cell, positions and forces are:

```
  volume of cell :      400.08
      direct lattice vectors                 reciprocal lattice vectors
     4.695036922  0.110777844 -0.179802038     0.214014222 -0.036919401  0.003975610
     1.499955068  8.692442218 -0.023129780    -0.004556565  0.115701824 -0.047697141
     0.520495853  4.076762472  9.839524361     0.003900067 -0.000402664  0.101591455

 POSITION                                       TOTAL-FORCE (eV/Angst)
 -----------------------------------------------------------------------------------
      2.27338      5.95299      9.55875         0.002362     -0.003615     -0.002022
      4.52957     10.06132      9.49616         0.003024     -0.001758      0.002100
      4.11251      8.45921      2.03223        -0.000674      0.004417     -0.000361
      2.11198      2.43369      4.78131         0.001231      0.000381      0.002620
      2.09152      7.77122      0.14617         0.001019     -0.000376     -0.000504
      3.68167      4.88623      6.45746         0.000564      0.008451      0.010225
      5.76207      8.56842      5.95351         0.000994     -0.002037     -0.000675
      1.49937      5.97579      7.14493        -0.000101     -0.004535     -0.002193
      4.66503      5.70522      8.97050         0.001471      0.001286      0.002703
      2.15548      4.44280      0.41746         0.000110      0.001735     -0.000930
      5.74251      9.84557      3.67428         0.000808      0.000710      0.003034
      4.10641     10.01023      7.05653         0.002694     -0.000007     -0.000702
      3.88816      3.82649      3.50298        -0.001381     -0.000284     -0.001148
      1.95393     10.05611      8.27009         0.001736      0.002948      0.000321
      1.35372      3.57601      7.39325        -0.001004     -0.005753     -0.002114
      1.91063      7.56882      2.68768        -0.003449     -0.002235     -0.002830
      3.30613      3.74532      8.71189         0.001746     -0.001839     -0.000092
      3.36611      7.38762      7.71502        -0.000749      0.000206      0.000690
      1.46228      4.65245      2.82509         0.003813     -0.001288     -0.005037
      2.79574      6.11567      4.57039         0.000793      0.000217     -0.001618
      4.46063      2.57055      5.78105        -0.012189     -0.006115     -0.003287
      5.07006      6.81874      4.13321        -0.001940     -0.001250     -0.000938
      3.47268      8.68106      4.63195        -0.001896      0.001120     -0.001051
      4.44831      3.48417      0.96487        -0.000794      0.001772      0.003506
      2.39666      2.33482      2.06070         0.001642      0.000926     -0.000710
      3.73036      5.85595      2.08166         0.001610     -0.005168     -0.002106
      3.40779     11.06426      8.57204        -0.002835      0.001327     -0.001444
      2.96003      4.08181      1.98282        -0.004899     -0.001143      0.005148
      4.86950      9.94347      5.25333         0.007872      0.013192      0.000493
      3.13575      5.55126      8.00261         0.002483      0.001671     -0.007685
      3.54130      7.26919      3.34830         0.003495      0.000570      0.001496
      0.99699      4.54125      5.17819        -0.002172     -0.004122      0.003458
      5.61407      8.07473      8.42258        -0.003441      0.004297      0.001608
      0.22374      0.99230      1.59579        -0.001942     -0.003700      0.000047
 -----------------------------------------------------------------------------------
    total drift:                                0.007882      0.009490      0.007899
```

The levels, in eV, are:

```
on the mesh  k = 0.0000 0.3333 0.0000  spin 1  highest filled 0.8238  lowest empty 3.7773
on the mesh  k = 0.0000 0.3333 0.5000  spin 1  highest filled 0.8209  lowest empty 3.7767
at an edge   k = 0.4000 0.3333 0.3333  spin 1  highest filled 0.8141  lowest empty 3.8172
at an edge   k = 0.0000 0.3333 0.0000  spin 1  highest filled 0.8238  lowest empty 3.7769
at an edge   k = 0.4000 0.3333 0.3333  spin 2  highest filled 0.7782  lowest empty 4.3232
at an edge   k = 0.0000 0.3333 0.0000  spin 2  highest filled 0.7381  lowest empty 4.3548
```

The gap is 3.7767 − 0.8238 = 2.9529 eV.

Together, the points are:

| pressure (GPa) | volume (Å³/atom) | energy (meV/atom) | a, b, c (Å) | space group | gap (eV) | cell's moment (μB) | largest atom's moment (μB) | Sr–F (Å) | V–F (Å) |
| --- | --- | --- | --- | --- | --- | --- | --- | --- | --- |
| 0.000 | 13.590 | 0.00 | 5.1603, 8.9251, 10.9953 | P1 | 3.055 | 3.00 | 0.79 | 2.5799 | 1.8599 |
| 1.503 | 13.110 | 2.25 | 5.0467, 8.8872, 10.9073 | P1 | 3.024 | 3.00 | 0.79 | 2.5535 | 1.8564 |
| 3.997 | 12.329 | 15.63 | 4.8281, 8.8805, 10.7731 | P1 | 2.954 | 3.00 | 0.79 | 2.5332 | 1.8537 |
| 6.996 | 11.767 | 34.64 | 4.6998, 8.8209, 10.6634 | P1 | 2.953 | 3.00 | 0.79 | 2.5086 | 1.8496 |

By 7.00 GPa the crystal's lengths have changed by -4.69% on average, and its mean bond lengths by -2.77% for Sr–F and -0.56% for V–F. The columns of bonds follow the same pairs of atoms at every pressure, those that at rest are within 1.2 times an atom's nearest distance and under 1 Å longer than the sum of the covalent radii, or else under 1.1 times that sum, counting only a cation's distances to anions. No kind of bond shortens nearly as much as the cell, so the volume is lost largely by bending or from the spaces between the polyhedra.

The Birch–Murnaghan equation of third order is P = (3K/2)(x⁷ − x⁵)[1 + (3/4)(K′ − 4)(x² − 1)], with x = (V₀/V)^(1/3). With V₀ held at 13.590 Å³/atom, a fit to 4 points gives K = 32.9 ± 5.5 GPa and K′ = 5.32 ± 2.67, where the error bars are the standard errors of the fit. It returns the pressures 0.000 1.300 4.147 6.944 GPa, and misses none by more than 0.202. A single crystal under pressure has the same stress everywhere, so K should equal Reuss's bound from the elastic tensor, which is 38.4 GPa.

The parabola through the three points nearest to zero pressure gives the gap a slope of -18.7 ± 18.2 meV/GPa. Against the logarithm of the volume the slope, which is the gap's deformation potential, is +0.80 ± 0.69 eV. The error bar is the largest change as further points join the fit.

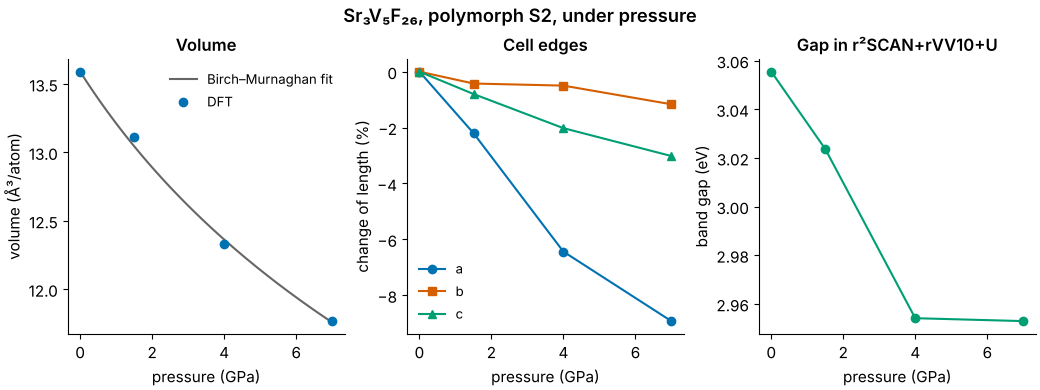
The volume of polymorph S2 against pressure (left), and the change in its cell's edges (middle) and its gap in DFT (right). That is the conventional P1 cell of these runs, whose a, b and c at rest are 5.16, 8.93 and 11.00 Å. At 7.00 GPa the volume is 13.4% smaller than at rest.

### As a strained film

The (0 0 1) planes are the lattice's most widely spaced, with the normal (0.00, 0.00, 1.00), and are the one orientation tried for a film. That plane is stretched or squeezed equally in all directions, as a substrate would hold it, with a positive misfit for a stretch, while the atoms, the thickness and the tilt of the cell's third axis relax. The cell is bulk crystal, with no surface or interface.

At a misfit of -2.0% the points were:

```
point 1
DAV:  45    -0.315636190726E+03    0.83091E-06   -0.66261E-06  9290   0.456E-02
   1 F= -.31563619E+03 E0= -.31563619E+03  d E =-.236437E-22  mag=     3.0000
  in kB      51.97908    57.38155    27.06575    -0.23100    -4.07780     3.15405
  largest force 859.6 meV/Å
point 2
DAV:  35    -0.315863519078E+03   -0.16316E-05   -0.95009E-06 10390   0.207E-02
   1 F= -.31586352E+03 E0= -.31586352E+03  d E =-.152592E-20  mag=     3.0000
  in kB       6.79807    14.22836    -4.92736     3.09814     0.41340    -0.93884
  largest force 126.5 meV/Å
point 3
DAV:  36    -0.315863934274E+03   -0.16955E-05   -0.53950E-06  9340   0.277E-02
   1 F= -.31586393E+03 E0= -.31586393E+03  d E =-.441962E-21  mag=     3.0000
  in kB       8.08803    11.80590    -9.52954     3.46201     0.13767     0.01911
  largest force 101.8 meV/Å
point 4
DAV:  32    -0.315877442305E+03   -0.11724E-05   -0.31842E-06  8590   0.211E-02
   1 F= -.31587744E+03 E0= -.31587744E+03  d E =-.139999E-19  mag=     3.0000
  in kB       9.45019    13.96018    -7.00341     3.23993     0.19984     0.07147
  largest force 42.6 meV/Å
point 5
DAV:  22    -0.315875880186E+03   -0.79427E-06   -0.10432E-05  7550   0.270E-02
   1 F= -.31587588E+03 E0= -.31587588E+03  d E =-.642336E-18  mag=     3.0000
  in kB       7.51229    13.71018    -6.09696     3.21776    -0.05331    -0.35759
  largest force 41.2 meV/Å
point 6
DAV:  23    -0.315879308022E+03   -0.85667E-06   -0.44471E-06  8090   0.159E-02
   1 F= -.31587931E+03 E0= -.31587931E+03  d E =-.721923E-15  mag=     3.0000
  in kB       8.56434    13.53628    -6.85912     3.19607     0.12588    -0.25068
  largest force 8.8 meV/Å
point 7
DAV:  18    -0.315879416403E+03   -0.13076E-05   -0.54534E-06  7630   0.155E-02
   1 F= -.31587942E+03 E0= -.31587942E+03  d E =-.371948E-15  mag=     3.0000
  in kB       7.82999    13.20835    -7.19257     3.23583     0.13059    -0.19013
  largest force 10.9 meV/Å
point 8
DAV:  11    -0.315879533253E+03   -0.94078E-06   -0.27017E-06  6680   0.178E-02
   1 F= -.31587953E+03 E0= -.31587953E+03  d E =-.143584E-13  mag=     3.0000
  in kB       8.17257    13.27236    -7.11288     3.21039     0.16263    -0.21973
  largest force 4.8 meV/Å
```

The last point's cell, positions and forces are:

```
  volume of cell :      450.05
      direct lattice vectors                 reciprocal lattice vectors
     5.057073505  0.002014516 -0.009636188     0.197749452 -0.032352564 -0.003285479
     1.412265858  8.631877772  0.003475465    -0.000132259  0.115889479 -0.045182242
     0.829223936  4.021288641 10.311913408     0.000184836 -0.000069291  0.096987371

 POSITION                                       TOTAL-FORCE (eV/Angst)
 -----------------------------------------------------------------------------------
      2.57930      5.76470      9.98407        -0.002679      0.000814     -0.000686
      4.76091      9.90090      9.79991         0.000661     -0.002019      0.001219
      4.79129      8.06829      2.33954         0.001237     -0.000282     -0.000212
      2.32995      2.21663      5.06447         0.001576     -0.000133     -0.001602
      2.29477      7.83377      0.19233         0.001171     -0.003464      0.002923
      4.54326      5.41304      6.97931        -0.000090     -0.000579      0.000325
      6.12084      8.65994      6.58889        -0.000280     -0.001261      0.001338
      2.09677      5.88897      7.50766         0.000012      0.000695     -0.002093
      5.12709      5.54472      9.62443        -0.002626      0.002308      0.002217
      2.21628      4.20850      0.65505         0.000966     -0.000463     -0.000935
      6.07955      9.79444      4.14867         0.002061     -0.001446     -0.000050
      4.13071      9.94520      7.38471        -0.001833      0.004094     -0.000512
      4.11340      3.70646      3.63992        -0.000968      0.000289     -0.000163
      2.13878      9.97365      9.03161         0.001181     -0.000230     -0.001860
      1.40560      3.45998      7.81285        -0.001412      0.002921      0.003513
      2.37780      7.82365      3.09525         0.000673      0.001436      0.000911
      3.65977      3.67744      8.74563        -0.000065     -0.000320      0.000191
      3.83817      7.43869      8.49347        -0.001449      0.000587     -0.001415
      1.59282      4.15327      3.12545        -0.001295     -0.003233     -0.000443
      2.99526      5.93650      4.79454         0.000031     -0.001072      0.000129
      4.58065      2.71630      6.19829         0.003639     -0.001140      0.000512
      5.42867      6.33499      4.19070         0.000506     -0.000892     -0.001222
      4.04629      8.33786      5.02869         0.001921     -0.001703      0.000813
      4.67194      3.41758      1.12510         0.001916      0.001073      0.002261
      2.71394      2.03643      2.11594         0.000545      0.000057     -0.001748
      3.66973      5.73293      2.22203        -0.002144      0.000559     -0.000777
      3.63032     10.99231      8.97401        -0.002478      0.000272     -0.002054
      3.11645      3.84814      2.16194        -0.001370      0.000495      0.000762
      5.11097      9.84272      5.68577        -0.003485      0.002480     -0.001963
      3.64965      5.58530      8.51190         0.001942     -0.001000      0.000641
      3.89467      7.03551      3.60243         0.000699      0.000171      0.000736
      1.18781      4.41390      5.48844         0.000221      0.000476      0.000810
      6.26036      7.84944      9.09505         0.000522      0.000212     -0.000861
      5.17973      0.99361      1.69117         0.000696      0.000298     -0.000705
 -----------------------------------------------------------------------------------
    total drift:                                0.002432      0.000355      0.000146
```

The levels, in eV, are:

```
on the mesh  k = 0.0000 0.3333 0.0000  spin 1  highest filled -0.2665  lowest empty 2.8247
at an edge   k = 0.4000 0.3333 0.3333  spin 1  highest filled -0.2791  lowest empty 2.8456
at an edge   k = 0.0000 0.3333 0.0000  spin 1  highest filled -0.2667  lowest empty 2.8243
at an edge   k = 0.4000 0.3333 0.3333  spin 2  highest filled -0.4161  lowest empty 3.1479
at an edge   k = 0.0000 0.3333 0.0000  spin 2  highest filled -0.4477  lowest empty 3.1679
```

The gap is 2.8243 − (-0.2665) = 3.0908 eV.

At a misfit of +2.0% the points were:

```
point 1
DAV:  59    -0.315676224884E+03    0.55285E-06   -0.15258E-06  6820   0.147E-02
   1 F= -.31567622E+03 E0= -.31567622E+03  d E =-.471495E-32  mag=     3.0000
  in kB     -54.68805   -58.76197   -34.98634     0.85918     3.65591    -2.88463
  largest force 720.9 meV/Å
point 2
DAV:  27    -0.315889405817E+03   -0.59090E-06   -0.10272E-05  9290   0.410E-02
   1 F= -.31588941E+03 E0= -.31588941E+03  d E =-.478777E-42  mag=     3.0000
  in kB     -16.68257   -22.68917    -6.46677    -2.65838    -0.05314     0.19745
  largest force 105.3 meV/Å
point 3
DAV:  39    -0.315891162142E+03   -0.83662E-06   -0.32465E-06  7880   0.312E-02
   1 F= -.31589116E+03 E0= -.31589116E+03  d E =-.351368E-22  mag=     3.0000
  in kB     -18.74865   -23.07190    -5.69116    -2.33707    -0.13441    -0.08437
  largest force 94.8 meV/Å
point 4
DAV:   9    -0.315893865139E+03    0.12025E-05   -0.11450E-05 13320   0.347E-02
   1 F= -.31589387E+03 E0= -.31589387E+03  d E =-.164092E-24  mag=     3.0000
  in kB     -18.91027   -23.83466    -6.88728    -2.24072     0.26858    -0.27723
  largest force 27.2 meV/Å
point 5
DAV:  26    -0.315887612073E+03    0.81102E-06   -0.70446E-07  6160   0.132E-02
   1 F= -.31588761E+03 E0= -.31588761E+03  d E =-.450015E-36  mag=     3.0000
  in kB     -17.51554   -22.88301    -7.27324    -2.58828     0.48365    -0.05043
  largest force 150.3 meV/Å
point 6
DAV:  19    -0.315894055074E+03   -0.12398E-05   -0.27789E-06  7040   0.157E-02
   1 F= -.31589406E+03 E0= -.31589406E+03  d E =-.119721E-26  mag=     3.0000
  in kB     -18.02418   -23.16365    -6.66403    -2.47659     0.17446    -0.01764
  largest force 18.5 meV/Å
point 7
DAV:  10    -0.315894306656E+03   -0.14529E-05   -0.37045E-06  8640   0.178E-02
   1 F= -.31589431E+03 E0= -.31589431E+03  d E =-.347999E-26  mag=     3.0000
  in kB     -17.98152   -23.19990    -6.59055    -2.30045     0.14072    -0.17065
  largest force 9.8 meV/Å
```

The last point's cell, positions and forces are:

```
  volume of cell :      474.74
      direct lattice vectors                 reciprocal lattice vectors
     5.263490789  0.002094389  0.011005318     0.190009115 -0.031088089 -0.004190387
     1.469907829  8.984199918 -0.001364702     0.000052444  0.111290909 -0.046261630
     0.904169366  4.172964944 10.039864139    -0.000208274  0.000049205  0.099601247

 POSITION                                       TOTAL-FORCE (eV/Angst)
 -----------------------------------------------------------------------------------
      2.67029      6.01967      9.77612         0.002307     -0.001906     -0.001577
      5.04114     10.40808      9.51069        -0.000731      0.000986     -0.000182
      5.01874      8.33125      2.28654        -0.000990      0.000354      0.000500
      2.51535      2.33599      4.88966         0.000289     -0.000181     -0.000087
      2.31662      8.13334      0.19190         0.001345     -0.000454     -0.000121
      4.64277      5.50048      6.79829         0.000314      0.000810     -0.000345
      6.30480      9.07463      6.44371        -0.000477      0.000885      0.000339
      2.14426      6.03422      7.33541        -0.000397     -0.000452     -0.001421
      5.27043      5.78469      9.38283         0.001413      0.000633      0.000043
      2.55742      4.32049      0.60326        -0.000901     -0.000797      0.000398
      6.35182     10.19968      4.02269        -0.001687      0.000281      0.000754
      4.27341     10.34960      7.16405         0.000196      0.000157     -0.000228
      4.41567      3.95971      3.63317        -0.000736      0.001118      0.000172
      2.39400     10.24461      8.89380         0.001521      0.000410     -0.000110
      1.44015      3.47611      7.59148         0.000995     -0.000902     -0.000152
      2.56592      8.18537      2.95682        -0.000351     -0.002430      0.001606
      3.67595      3.87320      8.56026        -0.000564     -0.000554      0.000398
      3.98669      7.62642      8.17895         0.000513      0.000005     -0.000895
      1.85306      4.30699      3.05290        -0.000390      0.001080     -0.001077
      3.01680      6.30427      4.68622         0.000924     -0.000344      0.000166
      4.77699      2.75072      6.06724         0.000020     -0.001262     -0.000439
      5.52770      6.57673      4.17616         0.000498      0.000864     -0.002835
      4.25518      8.73410      4.87020         0.001627     -0.000863     -0.000793
      5.00727      3.59863      1.12768        -0.002842     -0.000282      0.000954
      3.09666      2.20157      2.09940        -0.009283      0.002464      0.001806
      3.84389      5.96316      2.19989        -0.001278      0.000543      0.002071
      3.78710     11.40721      8.74760        -0.001075      0.000642      0.001170
      3.41693      4.02269      2.13360         0.002793      0.000856     -0.000288
      5.30978     10.27621      5.51412         0.002072      0.000867      0.000315
      3.74171      5.78927      8.31026        -0.001606      0.001194      0.000434
      4.03389      7.33569      3.52930        -0.001630      0.001377     -0.000763
      1.19430      4.57871      5.32988         0.002531     -0.002415      0.001986
      6.50911      8.16359      8.81679        -0.001397      0.000251      0.000238
      5.27244      0.96693      1.61947         0.006977     -0.002936     -0.002037
 -----------------------------------------------------------------------------------
    total drift:                                0.016189     -0.008570      0.002641
```

The levels, in eV, are:

```
on the mesh  k = 0.2500 0.3333 0.0000  spin 1  highest filled -0.6440  lowest empty 2.3913
on the mesh  k = 0.0000 0.3333 0.5000  spin 1  highest filled -0.6445  lowest empty 2.3815
at an edge   k = 0.4000 0.3333 0.3333  spin 1  highest filled -0.6453  lowest empty 2.3933
at an edge   k = 0.0000 0.3333 0.0000  spin 1  highest filled -0.6442  lowest empty 2.3818
at an edge   k = 0.4000 0.3333 0.3333  spin 2  highest filled -0.8462  lowest empty 2.7276
at an edge   k = 0.0000 0.3333 0.0000  spin 2  highest filled -0.8632  lowest empty 2.7369
```

The gap is 2.3815 − (-0.6440) = 3.0255 eV.

The stress that the unstrained cell keeps does work on any strain, which would favour one sign. So the strain energy is the energy less V₀ σ₀:ε, where ε is the whole strain of the relaxed cell. Together, the points are:

| misfit (%) | energy (meV/atom) | strain energy (meV/atom) | from the elastic tensor (meV/atom) | mean tension in the plane (GPa) | strain along the normal (%) | space group | gap (eV) | cell's moment (μB) | largest atom's moment (μB) |
| --- | --- | --- | --- | --- | --- | --- | --- | --- | --- |
| -2.0 | 2.91 | 2.87 | 2.67 | -1.780 | 1.42 | P1 | 3.091 | 3.00 | 0.79 |
| 0.0 | 0.00 | 0.00 | 0.00 | 0.000 | 0.00 | P1 | 3.055 | 3.00 | 0.79 |
| 2.0 | 2.48 | 2.52 | 2.67 | 1.390 | -1.25 | P1 | 3.026 | 3.00 | 0.79 |

The elastic tensor gives this plane a biaxial modulus M of 78.6 GPa, an energy of M e² per volume, and a strain along the normal of -0.67 e. The strain energies depart from that as the response stops being linear.

A strain can split a band edge or change which band it is, so the gap's slope is given for each side, from the unstrained point and the nearest other. For each 1% by which the misfit rises it is -18 meV when squeezed and -15 meV when stretched.

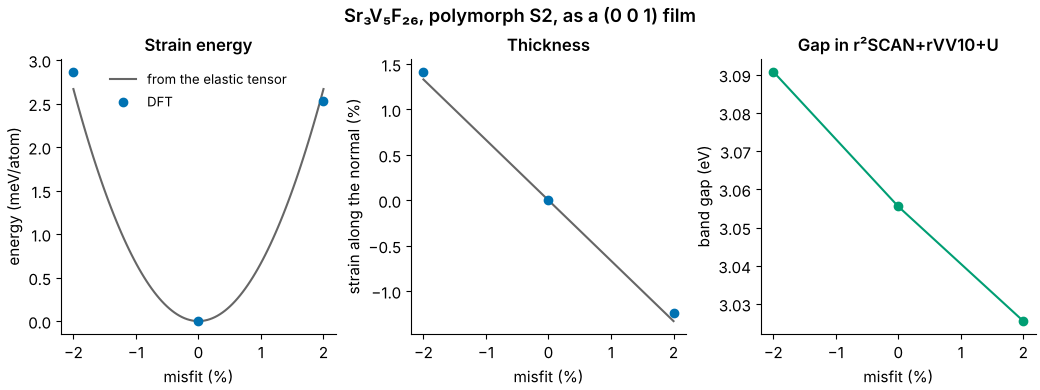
The strain energy of polymorph S2 when its (0 0 1) plane is stretched or squeezed equally in all directions (left), and its strain along the normal (middle) and its gap in DFT (right). The grey lines are what the elastic tensor predicts.

The crystal follows the Birch–Murnaghan form poorly (K′ is 5.3, and the worst point is 0.20 GPa off), so the fitted values only summarise the points.

The fitted bulk modulus, 32.9 GPa, disagrees with the 38.4 GPa that the elastic tensor gives for a small pressure, so the fit describes the range rather than the crystal at rest.

### How far to trust it

The error bars are those of the fits, and leave out the functional's error and the effect of temperature. These runs follow this polymorph alone, in its own cell and symmetry, so they would miss most transitions. A U was fitted to HSE06's gap or a share of it, and is held fixed under strain, so the gap at rest is no independent result, and only its changes are.

## Ideal strength of Sr3V5F26, polymorph S2

The ideal strength is the highest stress that a perfect crystal bears before it gives way. A real one fails at its flaws far sooner, but the ideal strength sets the limit, and shows which bonds go first and whether shear or tension is the easier way to fail.

The settings and the unstrained structure are those of the elastic constants: VASP with plane waves up to 600 eV and r²SCAN+rVV10 with a Hubbard U of 4.5 eV on V's d shell (fitted to HSE06's gap), in a cell of 34 atoms with a 4×3×2 k-mesh. There is no spin–orbit coupling. The spins are in the lowest collinear order that was found for this structure. A load is applied in steps, each to the last one's relaxed cell. One strain is imposed, and the other five and the atoms relax until those stresses match the unstrained cell's, to forces under 10 meV/Å, or 20 after eight points. A relaxation starts from a guess in the open learned potential PET-OMat, where that stays near the start. That guess could break a bond too soon, so where the stress falls by over 3% straight after its highest, the step is done again without it. A load ends once its stress has fallen by about 2% from its highest, or after twelve steps, or at a step that doesn't settle. So only the first peak is found, which may be a slip or a change of structure rather than a fracture. The first pull is across the most widely spaced planes. The shear slides the most widely spaced planes along their shortest repeat, in one sense only. The cell keeps whatever symmetry the load leaves it, so a weaker way of failing that breaks that symmetry, or needs a larger cell, would be missed. The numbers of k-points and of points in the Fourier grids stay as they were, so along a stretch the k-mesh gets finer and the grids coarser.

For each point the listings have VASP's last cycle, its energy in eV and its stress, and then the largest force. The stress is in kbar, in the order xx, yy, zz, xy, yz, zx, and is positive in compression. In the tables it is multiplied by −0.1 and resolved on the load. It is the true stress, and the strain is the engineering one. Normal stresses first have the finite basis's offset taken off, which is 0.715 GPa, with tension positive, times the unstrained volume over the cell's own. The unstrained cell keeps a stress of -0.018 -0.036 -0.033 -0.016 0.020 -0.012 GPa, with tension positive and in the order xx, yy, zz, yz, xz, xy. Indices are the conventional cell's, and Cartesian directions refer to the frame that has x along a and y in the plane of a and b. The unstrained cell's last point was:

```
DAV:  14    -0.315978533448E+03   -0.52849E-07   -0.59352E-08  5320   0.340E-03
   1 F= -.31597853E+03 E0= -.31597853E+03  d E =-.704087E-40  mag=     3.0000
  in kB      -6.97205    -6.79239    -6.82539     0.11538     0.15808    -0.20192
```

Gaps are followed on the k-mesh alone, whose points are in the calculated cell's reciprocal vectors, so the true one may be smaller.

The levels, in eV, are:

```
on the mesh  k = 0.0000 0.3333 0.0000  spin 1  highest filled -0.4578  lowest empty 2.5980
on the mesh  k = 0.0000 0.3333 0.5000  spin 1  highest filled -0.4595  lowest empty 2.5979
```

The gap is 2.5979 − (-0.4578) = 3.0557 eV.

### The pull across (0 0 1)

In Cartesian axes the pull is along (0.00, 0.00, 1.00). Each step adds a strain of 4% to the last cell.

Step 1:

```
point 1
DAV:  42    -0.315525371261E+03   -0.59978E-06   -0.56440E-06  9120   0.421E-02
   1 F= -.31552537E+03 E0= -.31552537E+03  d E =-.923605E-12  mag=     2.9998
  in kB     -38.43671   -28.85251   -82.38689     5.73403     1.17120     2.04976
  largest force 1027.8 meV/Å
point 2
DAV:  31    -0.315845666255E+03   -0.55908E-06   -0.19423E-06  7870   0.147E-02
   1 F= -.31584567E+03 E0= -.31584567E+03  d E =-.732877E-45  mag=     3.0000
  in kB      -6.03461    -7.18418   -26.14596    -0.54475    -1.03184     1.10358
  largest force 181.3 meV/Å
point 3
DAV:  23    -0.315853035787E+03   -0.87237E-06   -0.29394E-06  6350   0.238E-02
   1 F= -.31585304E+03 E0= -.31585304E+03  d E =-.123028E-43  mag=     3.0000
  in kB      -6.64782    -6.31926   -28.16306     0.06186     0.09464    -0.59853
  largest force 71.7 meV/Å
point 4
DAV:  17    -0.315853783352E+03   -0.15878E-05   -0.30181E-06  6520   0.169E-02
   1 F= -.31585378E+03 E0= -.31585378E+03  d E =-.218630E-36  mag=     3.0000
  in kB      -7.05526    -6.81569   -27.60228     0.25814     0.24022    -0.26338
  largest force 18.7 meV/Å
point 5
DAV:   7    -0.315853910420E+03   -0.16475E-05   -0.68718E-06 11000   0.239E-02
   1 F= -.31585391E+03 E0= -.31585391E+03  d E =-.270864E-35  mag=     3.0000
  in kB      -6.87342    -6.70134   -27.13968     0.10999     0.22347    -0.23213
  largest force 10.4 meV/Å
point 6
DAV:   8    -0.315853762463E+03    0.46923E-06   -0.78600E-06  9510   0.316E-02
   1 F= -.31585376E+03 E0= -.31585376E+03  d E =-.393692E-35  mag=     3.0000
  in kB      -6.69420    -6.58204   -26.78431     0.05319     0.20423    -0.24551
  largest force 14.1 meV/Å
point 7
DAV:  30    -0.315834624178E+03   -0.15818E-05   -0.91336E-06  9050   0.201E-02
   1 F= -.31583462E+03 E0= -.31583462E+03  d E =-.239388E-43  mag=     3.0000
  in kB      -7.46324    -7.50000   -24.86804     0.29313     0.08790    -0.47534
  largest force 154.8 meV/Å
point 8
DAV:  24    -0.315853148608E+03   -0.16509E-05   -0.60440E-06  6970   0.220E-02
   1 F= -.31585315E+03 E0= -.31585315E+03  d E =-.255545E-32  mag=     3.0000
  in kB      -6.42529    -6.35431   -26.55938     0.02134     0.14841    -0.24805
  largest force 21.4 meV/Å
point 9
DAV:   9    -0.315853465313E+03    0.14461E-05   -0.23310E-06  6690   0.179E-02
   1 F= -.31585347E+03 E0= -.31585347E+03  d E =-.735993E-32  mag=     3.0000
  in kB      -6.76568    -6.61976   -26.87556     0.10833     0.19021    -0.32254
  largest force 13.5 meV/Å
```

The last point's cell, positions and forces are:

```
  volume of cell :      471.43
      direct lattice vectors                 reciprocal lattice vectors
     5.130309134  0.029765708  0.038927252     0.195152406 -0.033218137 -0.005225356
     1.480053899  8.700191866 -0.032166951    -0.000336847  0.114836777 -0.043416076
     0.962779660  3.995118613 10.559734498    -0.000720433  0.000472269  0.094586360

 POSITION                                       TOTAL-FORCE (eV/Angst)
 -----------------------------------------------------------------------------------
      2.71334      5.79006     10.22042        -0.005322     -0.001827      0.004204
      4.96580      9.98074      9.97857         0.001087     -0.001287      0.000392
      4.99811      8.06212      2.45487         0.003596      0.001388     -0.002676
      2.46412      2.23310      5.25772         0.000123     -0.003083     -0.001755
      2.31682      7.91152      0.08792        -0.001089      0.001541      0.000773
      4.71947      5.43577      7.22588         0.001566      0.001772     -0.002493
      6.33063      8.74317      6.70737         0.000983     -0.002688      0.002278
      2.26131      5.88983      7.73970        -0.006233      0.001794     -0.003535
      5.27610      5.54262      9.88941         0.000996      0.002264      0.003753
      2.28131      4.26676      0.74408         0.004624     -0.001368      0.001925
      6.23829      9.87676      4.22574         0.000082     -0.001348     -0.002128
      4.38010     10.02850      7.53842         0.000326     -0.002056     -0.001280
      4.20651      3.70378      3.69265        -0.000280      0.000694      0.001410
      2.37389      9.94193      9.19842        -0.001004      0.000621     -0.003019
      1.48914      3.41120      7.99313         0.000446      0.002614      0.001335
      2.56615      7.95053      3.15016         0.001391      0.000000      0.000078
      3.75799      3.69121      8.94457        -0.000887     -0.000118     -0.002067
      4.02276      7.45574      8.75604        -0.004816      0.002336     -0.003685
      1.69162      4.12981      3.26371        -0.002506      0.000573     -0.000174
      3.06665      6.04360      4.91402         0.001366     -0.000658      0.002881
      4.75229      2.73294      6.30711         0.002764     -0.003940      0.003588
      5.52000      6.30453      4.31954         0.000927      0.001196      0.002031
      4.25143      8.40747      5.12213         0.003054      0.001644      0.002982
      4.74661      3.45246      1.17491         0.002860     -0.000999     -0.003835
      2.80376      2.04843      2.14391         0.001893     -0.002570      0.001395
      3.73567      5.76989      2.34584        -0.001314     -0.000686     -0.002652
      3.81537     11.04129      9.12052        -0.003216      0.000382      0.000531
      3.18834      3.86885      2.23902        -0.007455      0.002058     -0.002171
      5.33022      9.91694      5.79820        -0.004178      0.006191      0.000149
      3.81026      5.60403      8.75964         0.013115     -0.002939      0.000812
      4.02767      7.08658      3.71350        -0.003757      0.001012     -0.000417
      1.32280      4.44160      5.65202         0.000501     -0.002380     -0.001536
      6.45076      7.89319      9.40174         0.001361     -0.000550      0.002336
      5.21824      0.98649      1.76282        -0.001000      0.000415      0.000568
 -----------------------------------------------------------------------------------
    total drift:                               -0.000853     -0.002239     -0.003811
```

The levels, in eV, are:

```
on the mesh  k = 0.0000 0.3333 0.0000  spin 1  highest filled -0.6547  lowest empty 2.4376
```

The gap is 2.4376 − (-0.6547) = 3.0923 eV.

Step 2:

```
point 1
DAV:  41    -0.315180941581E+03   -0.10227E-05   -0.90084E-06  9400   0.588E-02
   1 F= -.31518094E+03 E0= -.31518094E+03  d E =-.106405E-14  mag=     3.0000
  in kB     -36.52896   -27.60120   -97.94580     5.72126     1.59606     1.34546
  largest force 1053.8 meV/Å
point 2
DAV:  35    -0.315529875363E+03   -0.11264E-05   -0.27065E-06  7710   0.133E-02
   1 F= -.31552988E+03 E0= -.31552988E+03  d E =-.605149E-20  mag=     3.0000
  in kB      -6.16956    -7.36342   -39.92551    -0.29432    -1.53136     1.04539
  largest force 154.0 meV/Å
point 3
DAV:  24    -0.315553153596E+03   -0.15934E-05   -0.91915E-06  8790   0.202E-02
   1 F= -.31555315E+03 E0= -.31555315E+03  d E =-.492020E-23  mag=     3.0000
  in kB      -6.81195    -6.66444   -37.13898    -0.42710    -0.37843    -0.77852
  largest force 107.5 meV/Å
point 4
DAV:  24    -0.315565608203E+03   -0.13461E-05   -0.10530E-05  8380   0.192E-02
   1 F= -.31556561E+03 E0= -.31556561E+03  d E =-.133021E-33  mag=     3.0000
  in kB      -7.60315    -6.82124   -34.83219     0.09695     0.76193    -0.97833
  largest force 108.3 meV/Å
point 5
DAV:  25    -0.315575606385E+03   -0.14180E-05   -0.50051E-06  7560   0.202E-02
   1 F= -.31557561E+03 E0= -.31557561E+03  d E =-.116919E-33  mag=     3.0000
  in kB      -8.28388    -7.77312   -33.06571     0.59940     1.35420    -0.32378
  largest force 115.6 meV/Å
point 6
DAV:  23    -0.315575271478E+03   -0.13641E-05   -0.46818E-06  8480   0.205E-02
   1 F= -.31557527E+03 E0= -.31557527E+03  d E =-.154611E-21  mag=     3.0000
  in kB      -6.94054    -6.26900   -32.07396     0.68819     0.51394    -0.13149
  largest force 200.3 meV/Å
point 7
DAV:  22    -0.315580347944E+03   -0.15410E-05   -0.12321E-05  8460   0.265E-02
   1 F= -.31558035E+03 E0= -.31558035E+03  d E =-.339063E-22  mag=     3.0000
  in kB      -6.26221    -6.17715   -31.49328    -0.24982     0.43568    -0.17922
  largest force 64.3 meV/Å
point 8
DAV:  21    -0.315582279242E+03   -0.13215E-05   -0.64281E-06  8610   0.240E-02
   1 F= -.31558228E+03 E0= -.31558228E+03  d E =-.101025E-21  mag=     3.0000
  in kB      -6.99875    -6.59840   -32.30876     0.06102     0.39140    -0.31476
  largest force 50.2 meV/Å
point 9
DAV:  20    -0.315582767195E+03   -0.12386E-05   -0.97244E-06  9250   0.226E-02
   1 F= -.31558277E+03 E0= -.31558277E+03  d E =-.273983E-21  mag=     3.0000
  in kB      -6.68558    -6.55607   -31.63444     0.12403     0.41791    -0.25829
  largest force 15.0 meV/Å
```

The last point's cell, positions and forces are:

```
  volume of cell :      482.89
      direct lattice vectors                 reciprocal lattice vectors
     5.078477684  0.025249744  0.105215566     0.197244772 -0.033383037 -0.008176181
     1.458415733  8.661598995 -0.181698630     0.000249698  0.114580433 -0.039549397
     1.089935421  3.765995976 10.917526833    -0.001896753  0.002228666  0.091016418

 POSITION                                       TOTAL-FORCE (eV/Angst)
 -----------------------------------------------------------------------------------
      2.83497      5.50284     10.63962         0.000449      0.001944     -0.002295
      5.04043      9.73822     10.11743         0.005829     -0.001130      0.004131
      5.02916      7.87130      2.46642        -0.000786     -0.002649      0.002595
      2.45520      2.17132      5.52969        -0.001730     -0.002793      0.005092
      3.26592     11.54755     10.68247        -0.003090      0.002663      0.005762
      4.82954      5.30765      7.58875         0.001408     -0.001067      0.003891
      6.53252      8.69939      6.41191         0.002494      0.004648      0.002468
      2.39807      5.72808      8.15949         0.003479     -0.001557      0.000940
      5.36961      5.25672     10.30886        -0.002207     -0.000596     -0.004334
      2.22290      4.21233      0.88091         0.006146      0.002166      0.004609
      6.16186      9.91134      4.08223        -0.002825     -0.000673      0.001778
      4.62679      9.82477      7.59591         0.007850     -0.000213     -0.008336
      4.00003      3.67337      3.91218        -0.004701     -0.002581     -0.001829
      2.53389      9.54936      9.14567        -0.000229      0.003172     -0.005884
      1.60834      3.16612      8.18320        -0.003749      0.002184     -0.007336
      2.59763      7.87751      3.16442         0.000112     -0.000041     -0.000024
      3.85259      3.47111      9.22845         0.000997      0.000802     -0.000228
      4.18603      7.22582      9.26450        -0.002946     -0.002373      0.001110
      1.55006      4.03358      3.41257         0.013585     -0.005262     -0.003793
      3.03468      6.05797      5.04527         0.002663      0.007349     -0.003801
      4.78084      2.76110      6.40324        -0.003391     -0.012508      0.003111
      5.47543      6.17688      4.44804        -0.005095      0.009126     -0.002560
      4.29492      8.35878      5.10807         0.004530     -0.001869     -0.004248
      4.64751      3.27991      1.41406        -0.007473      0.003737     -0.001114
      2.61887      1.94447      2.27869        -0.002019      0.003975      0.001370
      3.67103      5.64179      2.45645         0.001695     -0.001087      0.003680
      3.90837     10.74684      9.14838        -0.000606      0.003318      0.003638
      3.06076      3.74454      2.42445        -0.003753      0.004626      0.001275
      5.40454      9.85999      5.74376        -0.002466      0.002800      0.007541
      3.94081      5.38474      9.15144         0.000232      0.000999     -0.002069
      4.03253      6.99259      3.78184         0.001249     -0.006834      0.007059
      1.45018      4.41398      5.86763         0.001572     -0.003995     -0.003639
      6.56206      7.64956     10.10240        -0.009652     -0.001289     -0.009889
      5.23398      0.82366      1.84682         0.002430     -0.004992      0.001330
 -----------------------------------------------------------------------------------
    total drift:                                0.000302     -0.007664      0.007594
```

The levels, in eV, are:

```
on the mesh  k = 0.5000 0.0000 0.5000  spin 2  highest filled -0.8295  lowest empty 2.8713
on the mesh  k = 0.0000 0.3333 0.0000  spin 1  highest filled -0.8560  lowest empty 2.2485
```

The gap is 2.2485 − (-0.8295) = 3.0780 eV.

Step 3:

```
point 1
DAV:  65    -0.314414150297E+03   -0.73953E-06   -0.48738E-06  6870   0.175E-02
   1 F= -.31441415E+03 E0= -.31441415E+03  d E =-.318195E-17  mag=     3.0000
  in kB     -31.10121   -24.90553  -102.80641    -0.12247    -1.03314     4.05805
  largest force 1463.6 meV/Å
point 2
DAV:  40    -0.314866680969E+03   -0.16084E-05   -0.81230E-06 10040   0.209E-02
   1 F= -.31486668E+03 E0= -.31486668E+03  d E =-.490501E-16  mag=     3.0000
  in kB      -5.06513    -6.64409   -44.84781     0.56898    -0.43474     1.39609
  largest force 253.5 meV/Å
point 3
DAV:  38    -0.314887252636E+03   -0.13345E-05   -0.13434E-05 10945   0.278E-02
   1 F= -.31488725E+03 E0= -.31488725E+03  d E =-.938572E-14  mag=     3.0000
  in kB      -6.80853    -6.26434   -43.51255     0.42454     0.63557    -0.60074
  largest force 101.8 meV/Å
point 4
DAV:  31    -0.314890423373E+03    0.53174E-06   -0.81948E-06  7100   0.205E-02
   1 F= -.31489042E+03 E0= -.31489042E+03  d E =-.726596E-11  mag=     3.0000
  in kB      -7.20453    -7.04134   -42.28618     0.06700     0.48168    -0.71500
  largest force 52.8 meV/Å
point 5
DAV:  18    -0.314892249584E+03   -0.37016E-07   -0.37202E-07  6075   0.734E-03
   1 F= -.31489225E+03 E0= -.31489225E+03  d E =-.683810E-59  mag=     3.0000
  in kB      -7.27018    -6.98107   -41.63038     0.04735     0.25977    -0.72665
  largest force 82.6 meV/Å
point 6
DAV:  33    -0.314893241153E+03   -0.14405E-05   -0.97951E-06  7910   0.205E-02
   1 F= -.31489324E+03 E0= -.31489324E+03  d E =-.524366E-61  mag=     3.0000
  in kB      -6.45437    -6.64697   -41.18498    -0.00508     0.20089    -0.11647
  largest force 65.1 meV/Å
point 7
DAV:  50    -0.314894394902E+03   -0.19660E-06   -0.15791E-05  7680   0.182E-02
   1 F= -.31489439E+03 E0= -.31489439E+03  d E =-.280267E-11  mag=     3.0000
  in kB      -7.11916    -7.00704   -41.53401     0.27847     0.23464    -0.42595
  largest force 71.4 meV/Å
point 8
DAV:  17    -0.314894889242E+03   -0.15808E-05   -0.23573E-06  6400   0.163E-02
   1 F= -.31489489E+03 E0= -.31489489E+03  d E =-.333356E-57  mag=     3.0000
  in kB      -6.12035    -5.89649   -41.22435     0.21395     0.28719    -0.40541
  largest force 35.0 meV/Å
point 9
DAV:  11    -0.314895578706E+03   -0.59893E-06   -0.16665E-05 15270   0.305E-02
   1 F= -.31489558E+03 E0= -.31489558E+03  d E =-.760110E-12  mag=     3.0000
  in kB      -6.85948    -6.72147   -41.25764     0.14899     0.29191    -0.34603
  largest force 28.8 meV/Å
point 10
DAV:  11    -0.314895617603E+03   -0.75526E-06   -0.42750E-06  8740   0.180E-02
   1 F= -.31489562E+03 E0= -.31489562E+03  d E =-.501214E-11  mag=     3.0000
  in kB      -6.47287    -6.29144   -41.20208     0.09498     0.20731    -0.28554
  largest force 10.5 meV/Å
```

The last point's cell, positions and forces are:

```
  volume of cell :      494.42
      direct lattice vectors                 reciprocal lattice vectors
     5.100069876  0.036019539  0.143873077     0.196584371 -0.034560756 -0.009377475
     1.483262461  8.497550191 -0.223465328     0.000232058  0.116656106 -0.037431677
     1.180469085  3.637069788 11.342273955    -0.002489037  0.002736749  0.087547214

 POSITION                                       TOTAL-FORCE (eV/Angst)
 -----------------------------------------------------------------------------------
      2.93491      5.33743     11.06716         0.000236      0.000422      0.002351
      5.14096      9.51323     10.34565         0.000475      0.001801     -0.001198
      5.11266      7.77287      2.63125        -0.000102      0.000982      0.001995
      2.62260      2.32067      5.83565         0.003692     -0.001236      0.005893
      3.35636     11.25148     10.98848         0.000100      0.000207     -0.001029
      4.91579      5.23001      7.96123         0.000071     -0.000159      0.000043
      6.43229      8.26949      6.70390        -0.003434      0.000484      0.000414
      2.50788      5.66497      8.59874         0.000192      0.000480     -0.003217
      5.46558      5.06440     10.68931         0.000226     -0.000539     -0.000925
      2.20676      4.18508      1.01966        -0.003086      0.001310      0.000412
      6.27964      9.61174      4.39551        -0.003851     -0.001339      0.005420
      4.65814      9.64332      7.78474        -0.002805      0.004056      0.004239
      4.15141      3.42801      3.89794         0.002943     -0.004997     -0.003778
      2.62128      9.29062      9.40706         0.000777      0.000504     -0.000963
      1.63770      3.14014      8.55063        -0.000521      0.000982     -0.001038
      2.65981      7.69914      3.21985        -0.006106      0.002315     -0.002911
      3.92469      3.35681      9.52887        -0.000897     -0.000330     -0.000277
      4.31435      7.08551      9.75311        -0.001816     -0.001658     -0.001243
      1.67647      3.98170      3.62262        -0.001169      0.000555     -0.000435
      3.13013      5.89259      5.17662         0.000154      0.000886     -0.001864
      5.03339      2.54652      6.70709        -0.000619     -0.007769      0.001179
      5.55472      6.11637      4.61741         0.000711     -0.001252      0.001095
      4.24759      8.26511      5.24593         0.006241      0.003421     -0.001378
      4.61810      3.15170      1.41266         0.000723     -0.001015      0.000243
      2.54697      1.87474      2.34637        -0.000053     -0.001247      0.001656
      3.80162      5.50800      2.59474         0.003110     -0.000408     -0.000903
      3.97194     10.50960      9.40246         0.001229      0.000643      0.000908
      3.08662      3.65205      2.51861        -0.000659      0.001677      0.000358
      5.48554      9.62086      5.98205         0.003997     -0.002377     -0.009431
      4.04630      5.26018      9.55179         0.000691     -0.001011     -0.000195
      4.09354      6.87636      3.92742         0.002815     -0.000583      0.004027
      1.44598      4.39869      6.10684        -0.002638      0.002732      0.000793
      6.68677      7.47033     10.57451        -0.000470     -0.000775      0.001020
      0.23304      0.73464      1.76118        -0.000161      0.003234     -0.001262
 -----------------------------------------------------------------------------------
    total drift:                                0.001985      0.003483     -0.007050
```

The levels, in eV, are:

```
on the mesh  k = -0.2500 0.3333 0.0000  spin 2  highest filled -0.4663  lowest empty 2.5990
on the mesh  k = 0.0000 0.3333 0.0000  spin 1  highest filled -1.0882  lowest empty 2.1334
```

The gap is 2.1334 − (-0.4663) = 2.5997 eV.

Step 4:

```
point 1
DAV:  46    -0.314308719176E+03   -0.53984E-06   -0.10778E-05 10330   0.257E-02
   1 F= -.31430872E+03 E0= -.31430872E+03  d E =-.181776E-13  mag=     3.0000
  in kB     -36.27355   -29.35507  -101.17767     8.08005     5.06504    -0.02721
  largest force 1416.4 meV/Å
point 2
DAV:  25    -0.314691705289E+03    0.16214E-05   -0.66102E-06  9360   0.472E-02
   1 F= -.31469171E+03 E0= -.31469171E+03  d E =-.571287E-17  mag=     3.0000
  in kB      -4.14205    -5.19085   -47.86338    -1.34790    -1.16318     2.10708
  largest force 332.1 meV/Å
point 3
DAV:  31    -0.314711950479E+03   -0.95621E-06   -0.10695E-05 10180   0.287E-02
   1 F= -.31471195E+03 E0= -.31471195E+03  d E =-.460080E-17  mag=     3.0000
  in kB      -5.94490    -5.82894   -46.35574     0.34139    -0.09346    -0.60298
  largest force 128.7 meV/Å
point 4
DAV:  27    -0.314707954805E+03   -0.93001E-06   -0.10235E-05  8200   0.270E-02
   1 F= -.31470795E+03 E0= -.31470795E+03  d E =-.412426E-27  mag=     3.0000
  in kB      -5.70658    -7.28242   -46.12476     0.08402     0.41192    -0.19072
  largest force 222.6 meV/Å
point 5
DAV:  27    -0.314717102634E+03   -0.13555E-05   -0.16921E-05  7550   0.297E-02
   1 F= -.31471710E+03 E0= -.31471710E+03  d E =-.373239E-14  mag=     3.0000
  in kB      -6.83207    -6.34497   -46.89866     0.32865     0.40424    -0.93510
  largest force 52.8 meV/Å
point 6
DAV:  23    -0.314719015814E+03   -0.14462E-05   -0.72478E-06  9450   0.257E-02
   1 F= -.31471902E+03 E0= -.31471902E+03  d E =-.162751E-18  mag=     3.0000
  in kB      -6.01652    -6.09350   -45.39959    -0.07410     0.32978    -0.23436
  largest force 39.0 meV/Å
point 7
DAV:  23    -0.314719758339E+03   -0.16801E-05   -0.12803E-05 10120   0.320E-02
   1 F= -.31471976E+03 E0= -.31471976E+03  d E =-.323898E-20  mag=     3.0000
  in kB      -6.45284    -6.30659   -45.04438     0.12068     0.42193    -0.74111
  largest force 27.8 meV/Å
point 8
DAV:   9    -0.314720174831E+03   -0.56503E-06   -0.48641E-06  8360   0.260E-02
   1 F= -.31472017E+03 E0= -.31472017E+03  d E =-.835178E-18  mag=     3.0000
  in kB      -6.48818    -6.23276   -45.02664     0.19730     0.45172    -0.80966
  largest force 19.6 meV/Å
point 9
DAV:  10    -0.314720119690E+03   -0.13173E-05   -0.17132E-06  7050   0.154E-02
   1 F= -.31472012E+03 E0= -.31472012E+03  d E =-.106109E-18  mag=     3.0000
  in kB      -6.28101    -6.06007   -45.20391     0.12607     0.41412    -0.64624
  largest force 12.8 meV/Å
```

The last point's cell, positions and forces are:

```
  volume of cell :      509.52
      direct lattice vectors                 reciprocal lattice vectors
     5.116829950  0.038720475  0.281116874     0.196499795 -0.035314246 -0.014544319
     1.489266012  8.410636486 -0.300792229     0.001008733  0.117483091 -0.034542637
     1.492155917  3.450945654 11.780599007    -0.004663259  0.003842371  0.084350422

 POSITION                                       TOTAL-FORCE (eV/Angst)
 -----------------------------------------------------------------------------------
      3.22357      5.16512     11.57363         0.000156     -0.000503     -0.000947
      5.47101      9.35424     10.63441         0.003061     -0.001472      0.001366
      5.28514      7.56626      2.80218         0.001057      0.000152     -0.002239
      2.87208      2.26584      6.15291        -0.001703     -0.001153      0.000247
      3.63560     11.00260     11.30135         0.000652     -0.000679      0.000151
      5.25911      5.17835      8.43603         0.000195      0.000080     -0.003744
      6.57304      8.06832      6.77331         0.005058     -0.005948      0.002156
      2.84112      5.60784      9.12523        -0.000219     -0.000194      0.001565
      5.75941      4.85832     11.14066         0.003533     -0.000257      0.005636
      2.22710      4.12823      1.22553         0.004174     -0.001823      0.002362
      6.43276      9.45545      4.53397         0.000324     -0.001522      0.000698
      4.90864      9.44774      8.05933         0.002665     -0.000936     -0.007130
      4.21797      3.24667      4.02293        -0.007178      0.007299     -0.001801
      2.95044      9.00748      9.73705         0.000461     -0.003621      0.000259
      1.85970      2.98571      8.93146         0.000953      0.001175      0.000001
      2.81553      7.57329      3.30417        -0.008456      0.009383     -0.002087
      4.17015      3.25028      9.86258         0.000350     -0.005383     -0.002249
      4.66139      6.93958     10.34557         0.002544      0.001747      0.002457
      1.75360      3.82187      3.84668        -0.001330     -0.000327      0.001996
      3.17889      5.81801      5.34381        -0.001030     -0.002584      0.001296
      5.24958      2.42480      7.02167         0.003399      0.006513      0.002394
      5.61395      5.96908      4.86970         0.005742     -0.007056      0.002402
      4.34981      8.17287      5.38177        -0.002628     -0.000989     -0.003086
      4.63278      3.03046      1.54780         0.001347      0.001920     -0.001295
      2.57190      1.75487      2.47130         0.006150      0.000630     -0.000363
      3.90383      5.35630      2.79024        -0.001790     -0.002739      0.000179
      4.24936     10.28872      9.68594        -0.005330      0.003761      0.004778
      3.12560      3.52685      2.67809         0.004839      0.000170      0.000973
      5.67117      9.44369      6.17898        -0.006712      0.002098     -0.002859
      4.35610      5.12945     10.04397        -0.002523      0.000678     -0.000552
      4.20181      6.75400      4.09562        -0.000054      0.002075      0.001101
      1.52746      4.31050      6.28798        -0.003522      0.001800      0.001964
      7.00057      7.30141     11.21073         0.000629     -0.001131      0.000234
      0.33474      0.66372      1.88273        -0.004814     -0.001162     -0.005865
 -----------------------------------------------------------------------------------
    total drift:                               -0.010146      0.010674      0.002647
```

The levels, in eV, are:

```
on the mesh  k = 0.5000 0.3333 0.0000  spin 2  highest filled -1.1433  lowest empty 2.5213
on the mesh  k = 0.0000 0.0000 0.5000  spin 1  highest filled -1.3341  lowest empty 2.0982
```

The gap is 2.0982 − (-1.1433) = 3.2415 eV.

Step 5:

```
point 1
DAV:  44    -0.313813433555E+03   -0.12593E-05   -0.88121E-06 10000   0.244E-02
   1 F= -.31381343E+03 E0= -.31381343E+03  d E =-.371940E-23  mag=     2.9998
  in kB     -32.43950   -24.72416  -105.90629     4.43484     3.42839     2.71099
  largest force 1222.3 meV/Å
point 2
DAV:  28    -0.314180557283E+03    0.49643E-06   -0.91387E-06  9680   0.375E-02
   1 F= -.31418056E+03 E0= -.31418056E+03  d E =-.166837E-54  mag=     3.0000
  in kB      -6.48039    -8.40449   -53.00317     0.14973    -1.04863     0.81201
  largest force 293.4 meV/Å
point 3
DAV:  30    -0.314230268161E+03   -0.93134E-06   -0.66705E-06  9750   0.273E-02
   1 F= -.31423027E+03 E0= -.31423027E+03  d E =-.309551E-18  mag=     3.0000
  in kB      -7.69345    -9.27835   -43.64742     0.03286     1.02572    -1.47415
  largest force 190.3 meV/Å
point 4
DAV:  26    -0.314254855673E+03   -0.48428E-06   -0.13389E-06  7570   0.133E-02
   1 F= -.31425486E+03 E0= -.31425486E+03  d E =-.649445E-17  mag=     3.0000
  in kB      -7.15899    -8.80933   -42.14683     1.03359     0.59254    -1.51047
  largest force 430.1 meV/Å
point 5
DAV:  36    -0.314286671592E+03   -0.77924E-06   -0.10874E-06  6320   0.125E-02
   1 F= -.31428667E+03 E0= -.31428667E+03  d E =-.570894E-30  mag=     3.0000
  in kB      -5.22230    -4.68187   -40.48677     0.62587     1.19152    -0.44048
  largest force 262.7 meV/Å
point 6
DAV:  29    -0.314320643923E+03   -0.12816E-05   -0.11034E-05  9880   0.300E-02
   1 F= -.31432064E+03 E0= -.31432064E+03  d E =-.909481E-28  mag=     3.0000
  in kB      -5.73070    -4.85084   -38.93473    -0.05992     1.22148     0.39217
  largest force 240.8 meV/Å
point 7
DAV:  38    -0.314306297838E+03    0.14169E-05   -0.18236E-06  6980   0.138E-02
   1 F= -.31430630E+03 E0= -.31430630E+03  d E =-.431621E-16  mag=     3.0000
  in kB      -3.90436    -6.59521   -35.89878    -2.15664    -2.16422     3.34770
  largest force 629.1 meV/Å
point 8
DAV:  31    -0.314339538912E+03   -0.93888E-06   -0.62119E-06  9160   0.233E-02
   1 F= -.31433954E+03 E0= -.31433954E+03  d E =-.142480E-18  mag=     3.0000
  in kB      -5.90290    -5.87475   -39.51172     0.29472     1.23433    -0.00117
  largest force 97.3 meV/Å
point 9
DAV:  31    -0.314370114970E+03   -0.13690E-05   -0.70651E-06  7490   0.298E-02
   1 F= -.31437011E+03 E0= -.31437011E+03  d E =-.348406E-18  mag=     3.0000
  in kB      -6.24732    -7.47861   -38.73318     0.18149     1.13598     0.02434
  largest force 135.5 meV/Å
point 10
DAV:  32    -0.314412017928E+03   -0.12319E-05   -0.15470E-06  6120   0.182E-02
   1 F= -.31441202E+03 E0= -.31441202E+03  d E =-.139261E-19  mag=     3.0000
  in kB      -5.79430    -7.74037   -37.68507    -0.58257     0.86027     0.60430
  largest force 179.0 meV/Å
point 11
DAV:  35    -0.314456412083E+03   -0.81863E-06   -0.11816E-06  6160   0.139E-02
   1 F= -.31445641E+03 E0= -.31445641E+03  d E =-.905152E-37  mag=     3.0000
  in kB      -7.28594    -9.45270   -39.41503    -0.15567     0.85179     0.00162
  largest force 254.5 meV/Å
point 12
DAV:  30    -0.314495777454E+03    0.15661E-05   -0.72403E-06  8530   0.333E-02
   1 F= -.31449578E+03 E0= -.31449578E+03  d E =-.293528E-23  mag=     3.0000
  in kB      -3.28017    -5.29955   -37.70718    -0.58989    -0.74063    -0.41322
  largest force 281.4 meV/Å
point 13
DAV:  35    -0.314519590616E+03    0.14684E-05   -0.76434E-07  5760   0.106E-02
   1 F= -.31451959E+03 E0= -.31451959E+03  d E =-.970027E-21  mag=     3.0000
  in kB      -7.32529    -8.12308   -40.51717    -0.01532     0.44328    -0.71306
  largest force 269.3 meV/Å
point 14
DAV:  32    -0.314528351833E+03    0.30424E-06   -0.22082E-06  6820   0.163E-02
   1 F= -.31452835E+03 E0= -.31452835E+03  d E =-.342158E-12  mag=     3.0000
  in kB      -9.78636   -10.65570   -41.44496     0.12957     0.08827    -0.88507
  largest force 314.4 meV/Å
point 15
DAV:  34    -0.314528617350E+03   -0.61675E-06   -0.65760E-07  6230   0.882E-03
   1 F= -.31452862E+03 E0= -.31452862E+03  d E =-.690845E-18  mag=     3.0000
  in kB      -3.31931    -5.22681   -36.51978    -1.15787    -1.61491    -0.51879
  largest force 309.4 meV/Å
point 16
DAV:  31    -0.314543831305E+03    0.41873E-08   -0.51741E-06  7860   0.143E-02
   1 F= -.31454383E+03 E0= -.31454383E+03  d E =-.598393E-16  mag=     3.0000
  in kB      -3.64190    -4.17952   -37.60398    -0.28484    -0.10750    -1.25991
  largest force 180.3 meV/Å
point 17
DAV:  28    -0.314544612205E+03    0.12718E-05   -0.11478E-05  9880   0.259E-02
   1 F= -.31454461E+03 E0= -.31454461E+03  d E =-.407152E-25  mag=     3.0000
  in kB     -10.09653   -10.47508   -41.95832     0.19595     0.66325    -2.28435
  largest force 183.1 meV/Å
point 18
DAV:  26    -0.314555208641E+03    0.10133E-05   -0.88586E-06  7070   0.210E-02
   1 F= -.31455521E+03 E0= -.31455521E+03  d E =-.312187E-13  mag=     3.0000
  in kB      -5.20558    -5.41069   -38.02362     0.30191    -0.30072    -1.02459
  largest force 113.4 meV/Å
```

The last point's cell, positions and forces are:

```
  volume of cell :      524.50
      direct lattice vectors                 reciprocal lattice vectors
     5.411119356  0.114168360  0.558316949     0.188000017 -0.039736976 -0.022843339
     1.671191813  7.934695189 -0.048885378     0.001070964  0.125581061 -0.036059266
     2.256193655  3.542854723 12.405459374    -0.008456861  0.002283261  0.081495656

 POSITION                                       TOTAL-FORCE (eV/Angst)
 -----------------------------------------------------------------------------------
      3.80875      5.40199     11.94608        -0.002496      0.002186      0.017518
      6.00598      9.15732     11.56751         0.004925      0.019541      0.009429
      6.36467      7.14672      3.72214        -0.002440     -0.013676      0.008761
      3.93122      2.47662      6.74527        -0.020921      0.019310     -0.008127
      4.30326     10.90787     12.09451         0.000547      0.008916      0.024071
      5.75774      5.09033      8.82476         0.006732      0.006747     -0.013074
      7.14268      7.49253      7.97444         0.020113     -0.098742      0.051046
      3.34533      5.64667      9.45807        -0.005999     -0.001843     -0.007887
      6.29410      4.97338     11.54013        -0.008823      0.004505      0.002397
      2.92226      4.58703      1.93941         0.019187     -0.002545      0.001474
      7.63307      8.86487      5.73970         0.011128      0.014548      0.008271
      5.52706      9.16113      8.95104        -0.005836     -0.020197      0.009250
      4.79509      2.31592      3.94369        -0.080489      0.031216     -0.052043
      3.40832      8.92540     10.64848         0.008983     -0.001642      0.004255
      2.32308      3.19167      9.41021         0.003578      0.007038     -0.013172
      3.88395      7.34808      3.69254        -0.007379      0.009687     -0.014548
      4.65526      3.35564     10.37963         0.012184     -0.007550      0.012501
      5.28378      7.01210     10.54536         0.001284      0.014955     -0.033529
      2.58316      3.59042      4.48296         0.012283     -0.010512     -0.029120
      3.66825      5.84168      5.90588        -0.030608     -0.000292      0.018835
      7.83868     10.15289      7.91386         0.047862      0.028565      0.024587
      6.17578      5.53976      5.82928         0.030080     -0.036329      0.033318
      5.24415      7.92865      6.11160        -0.030763     -0.016540     -0.026561
      4.98561      3.05591      1.62515        -0.006903     -0.002183      0.021460
      2.70793      1.98618      2.39072         0.022570      0.073416      0.016900
      4.80997      4.92280      3.69982         0.035458      0.011638      0.017972
      4.83327     10.06334     10.52319        -0.026799     -0.010661     -0.004619
      3.68983      3.44598      3.03834        -0.007344     -0.113138     -0.004069
      6.62315      8.98091      7.19987        -0.034053      0.056921     -0.075497
      4.88965      5.23347     10.41398         0.010021     -0.000854      0.005838
      5.01185      6.50655      4.83638         0.018936      0.056717     -0.031627
      2.17395      4.15460      6.88509        -0.008846     -0.004112      0.015208
      7.45704      7.16718     11.69272         0.014407     -0.015322      0.015830
      0.73080      0.65989      2.01301        -0.000577     -0.009767     -0.005046
 -----------------------------------------------------------------------------------
    total drift:                               -0.015699      0.000526     -0.007891
```

The levels, in eV, are:

```
on the mesh  k = 0.5000 0.0000 0.0000  spin 2  highest filled -1.2459  lowest empty 2.2893
on the mesh  k = 0.0000 0.0000 0.5000  spin 1  highest filled -1.5779  lowest empty 1.8435
```

The gap is 1.8435 − (-1.2459) = 3.0894 eV.

The table follows the longest of each kind of bond that the unstrained crystal has, which are the contacts within 1.2 times an atom's nearest distance and under 1 Å longer than the sum of the covalent radii, or else under 1.1 times that sum, counting only a cation's distances to anions. Together, the steps are:

| strain (%) | stress (GPa) | energy (meV/atom) | volume (Å³/atom) | space group | gap on the mesh (eV) | cell's moment (μB) | largest atom's moment (μB) | longest Sr–F (Å) | longest V–F (Å) |
| --- | --- | --- | --- | --- | --- | --- | --- | --- | --- |
| 0.00 | -0.033 | 0.00 | 13.590 | P1 | 3.056 | 3.00 | 0.79 | 2.823 | 1.980 |
| 4.00 | 1.987 | 3.68 | 13.866 | P1 | 3.092 | 3.00 | 0.80 | 3.103 | 1.986 |
| 8.18 | 2.479 | 11.64 | 14.203 | P1 | 3.078 | 3.00 | 0.79 | 3.837 | 2.009 |
| 12.54 | 3.452 | 31.85 | 14.542 | P1 | 2.600 | 3.00 | 0.79 | 3.960 | 1.990 |
| 17.15 | 3.872 | 37.01 | 14.986 | P1 | 3.241 | 3.00 | 0.79 | 4.523 | 2.029 |
| 22.05 | 3.172 | 41.86 | 15.427 | P1 | 3.089 | 3.00 | 0.79 | 4.883 | 2.074 |

At step 5 the atoms were still moving when the relaxation stopped, with a force of 113 meV/Å, so that row is no relaxed state. In the relaxed steps the other five stresses stay within 0.043 GPa of the unstrained cell's. The first step's rise in stress over its strain is 50.5 GPa, where the elastic tensor, calculated separately, gives 62.1 for a very small one. The work of a step is the mean of stress times volume at its two ends, times its logarithmic strain, summed over the components. Up to step 4 that comes to 35.2 meV per atom, against a rise in energy of 37.0.

The stress was at its highest in the last relaxed step, and the next step did not settle, so that stress, 3.87 GPa at a strain of 17.2%, is only a lower bound on this path's strength. By the last relaxed step a new bond has formed, Sr–F, from 3.09 Å at rest to 2.56, so the structure is rearranging and not only stretching. A contact that was no bond at rest counts as a new one once it comes from beyond 1.25 to within 1.15 times its atom's nearest distance at rest, or from beyond 1.5 to within 1.2, if it is then under 1 Å longer than the sum of the covalent radii.

### The shear on (0 0 −1) along [1 0 0]

In Cartesian axes the plane's normal is (0.00, 0.00, -1.00), and the side that it faces slides along (1.00, 0.00, 0.00). Each step adds a strain of 5.3% to the last cell.

Step 1:

```
point 1
DAV:  36    -0.315636732569E+03   -0.16670E-05   -0.37469E-06  7130   0.230E-02
   1 F= -.31563673E+03 E0= -.31563673E+03  d E =-.133530E-72  mag=     3.0000
  in kB      -3.57358    -1.27947    -5.49465    -5.84343    -6.41203    43.92019
  largest force 1063.4 meV/Å
point 2
DAV:  35    -0.315872404982E+03   -0.85609E-07   -0.77484E-07  6160   0.166E-02
   1 F= -.31587240E+03 E0= -.31587240E+03  d E =-.298459E-11  mag=     3.0000
  in kB      -7.95578    -5.21419    -2.74501    -0.53875     0.59423     3.54382
  largest force 460.3 meV/Å
point 3
DAV:  30    -0.315899844595E+03   -0.72021E-06   -0.29818E-06  7590   0.175E-02
   1 F= -.31589984E+03 E0= -.31589984E+03  d E =-.217119E-45  mag=     3.0000
  in kB      -5.86968    -6.89992    -7.38202     0.59965    -0.07532     8.66130
  largest force 236.6 meV/Å
point 4
DAV:  34    -0.315912281908E+03   -0.14671E-05   -0.46660E-06  7980   0.179E-02
   1 F= -.31591228E+03 E0= -.31591228E+03  d E =-.279906E-50  mag=     3.0000
  in kB      -6.83103    -7.07291    -7.90195     0.13168     0.01233     9.87244
  largest force 75.2 meV/Å
point 5
DAV:  24    -0.315913476773E+03   -0.14219E-05   -0.58475E-06  8350   0.204E-02
   1 F= -.31591348E+03 E0= -.31591348E+03  d E =-.569502E-54  mag=     3.0000
  in kB      -8.94640    -7.48060    -6.85390     0.05112     0.35731     8.22233
  largest force 82.7 meV/Å
point 6
DAV:  27    -0.315917106535E+03   -0.98291E-06   -0.26474E-06  8350   0.125E-02
   1 F= -.31591711E+03 E0= -.31591711E+03  d E =-.197790E-47  mag=     3.0000
  in kB      -7.03035    -7.07000    -6.83370    -0.15140     0.33114     7.96380
  largest force 34.6 meV/Å
point 7
DAV:   9    -0.315917416466E+03   -0.14444E-05   -0.32851E-06  8200   0.283E-02
   1 F= -.31591742E+03 E0= -.31591742E+03  d E =-.387031E-48  mag=     3.0000
  in kB      -7.21477    -6.98594    -6.99178     0.23951     0.08304     8.23487
  largest force 40.4 meV/Å
point 8
DAV:  26    -0.315918006706E+03   -0.48160E-06   -0.90630E-07  6560   0.117E-02
   1 F= -.31591801E+03 E0= -.31591801E+03  d E =-.137565E-47  mag=     3.0000
  in kB      -7.20584    -7.00120    -7.02703     0.05992     0.23034     8.16731
  largest force 14.5 meV/Å
point 9
DAV:   9    -0.315918094642E+03    0.25466E-08   -0.47070E-06  8950   0.296E-02
   1 F= -.31591809E+03 E0= -.31591809E+03  d E =-.218572E-48  mag=     3.0000
  in kB      -7.14519    -6.91421    -7.03571     0.03549     0.27605     7.92805
  largest force 17.9 meV/Å
```

The last point's cell, positions and forces are:

```
  volume of cell :      459.37
      direct lattice vectors                 reciprocal lattice vectors
     5.122654080  0.028397383 -0.001502381     0.195394160 -0.032636595  0.006586115
     1.475527740  8.829632142 -0.021313972    -0.000641151  0.113252369 -0.045476213
     0.339151470  4.079931291 10.155736479     0.000027560  0.000232856  0.098372050

 POSITION                                       TOTAL-FORCE (eV/Angst)
 -----------------------------------------------------------------------------------
      2.19235      5.89457      9.82446        -0.011906      0.001575      0.009876
      4.44884     10.15365      9.68318         0.000361      0.004201     -0.005003
      4.61781      8.28089      2.29961        -0.005355     -0.002938      0.005637
      2.15805      2.32378      4.95133        -0.000518      0.002654      0.000675
      2.34281      8.01621      0.14856         0.001987     -0.000708     -0.007917
      4.17333      5.37223      6.87613         0.008495     -0.003217     -0.013368
      5.85811      8.82854      6.48098         0.000554     -0.001700     -0.000551
      1.70735      5.97687      7.36085        -0.008180     -0.000746      0.000380
      4.77190      5.68162      9.46861         0.013891      0.000010     -0.011245
      2.28718      4.31075      0.60519         0.000419      0.000595     -0.001283
      5.95999      9.97101      4.06504        -0.004562     -0.001224      0.008221
      3.92688     10.20808      7.25120        -0.000121     -0.000317      0.001122
      4.12052      3.83622      3.65025        -0.000491      0.002769      0.001658
      1.86436     10.12774      8.81367         0.007046      0.006173      0.000859
      1.07446      3.49924      7.66615        -0.004039     -0.003293      0.004855
      2.19234      7.90145      2.94464         0.014822     -0.000665      0.005392
      3.25817      3.76883      8.71770        -0.008225     -0.001539     -0.004689
      3.49315      7.53116      8.28637         0.001355      0.001430      0.001839
      1.59166      4.31182      3.05666         0.006600     -0.000641     -0.001932
      2.81024      6.11644      4.71848         0.006669      0.005966     -0.006596
      4.41582      2.69756      6.11637         0.004083      0.000395      0.000576
      5.26206      6.57052      4.22938        -0.003981      0.001105     -0.002150
      3.80005      8.60951      4.89615         0.000289     -0.003991     -0.003016
      4.71536      3.49807      1.14499        -0.002066      0.000452      0.002112
      2.73975      2.15939      2.11379         0.003650      0.002744     -0.003013
      3.67246      5.85188      2.21155         0.000823      0.001492      0.003145
      3.31352     11.22502      8.82431         0.004899     -0.004835      0.004998
      3.14033      3.96323      2.14539        -0.009219     -0.007536      0.002104
      4.93870     10.08004      5.57036        -0.004323     -0.001872     -0.005853
      3.26726      5.68411      8.37421        -0.004674      0.001258      0.011392
      3.73216      7.22016      3.55538        -0.012660     -0.004120     -0.006668
      0.90789      4.50926      5.36941        -0.000275      0.001649     -0.001157
      5.91186      8.04736      8.96836         0.003721      0.004664      0.002950
      5.01932      0.95908      1.65737         0.000930      0.000210      0.006647
 -----------------------------------------------------------------------------------
    total drift:                                0.008960     -0.000072     -0.003802
```

The levels, in eV, are:

```
on the mesh  k = 0.0000 0.3333 0.0000  spin 1  highest filled -0.3954  lowest empty 2.7202
on the mesh  k = 0.0000 0.3333 0.5000  spin 1  highest filled -0.3978  lowest empty 2.7195
```

The gap is 2.7195 − (-0.3954) = 3.1149 eV.

Step 2:

```
point 1
DAV:  45    -0.315448290223E+03   -0.15735E-05   -0.70632E-06  9390   0.250E-02
   1 F= -.31544829E+03 E0= -.31544829E+03  d E =-.445037E-52  mag=     3.0000
  in kB      -3.20460    -1.45999    -4.31262    -3.97716    -7.03325    53.35248
  largest force 989.0 meV/Å
point 2
DAV:  41    -0.315712104385E+03   -0.15347E-05   -0.99542E-06 10500   0.170E-02
   1 F= -.31571210E+03 E0= -.31571210E+03  d E =-.549584E-56  mag=     3.0000
  in kB      -6.94534    -4.74913    -3.55120    -0.80707    -0.07403    13.55152
  largest force 328.0 meV/Å
point 3
DAV:  33    -0.315732929274E+03    0.16598E-05   -0.13575E-05 10380   0.459E-02
   1 F= -.31573293E+03 E0= -.31573293E+03  d E =-.111521E-59  mag=     3.0000
  in kB      -6.36018    -7.39877    -8.12896    -0.37722     0.44730    16.21969
  largest force 107.5 meV/Å
point 4
DAV:  32    -0.315740654537E+03   -0.77628E-06   -0.43354E-06  8550   0.168E-02
   1 F= -.31574065E+03 E0= -.31574065E+03  d E =-.613878E-60  mag=     3.0000
  in kB      -8.48653    -9.09447    -9.17587     0.19498     0.45949    16.53643
  largest force 158.3 meV/Å
point 5
DAV:  24    -0.315745618398E+03   -0.78020E-06   -0.17459E-06  7390   0.160E-02
   1 F= -.31574562E+03 E0= -.31574562E+03  d E =-.797637E-55  mag=     3.0000
  in kB      -8.08350    -7.45085    -7.14109    -0.12518     0.31882    14.84621
  largest force 50.0 meV/Å
point 6
DAV:  30    -0.315746836872E+03   -0.14279E-05   -0.35636E-06  7700   0.173E-02
   1 F= -.31574684E+03 E0= -.31574684E+03  d E =-.783572E-50  mag=     3.0000
  in kB      -6.92000    -6.79463    -7.23172    -0.18838     0.20248    13.61238
  largest force 71.0 meV/Å
point 7
DAV:  23    -0.315748480358E+03   -0.60999E-06   -0.21899E-06  7890   0.164E-02
   1 F= -.31574848E+03 E0= -.31574848E+03  d E =-.123974E-47  mag=     3.0000
  in kB      -6.84943    -7.36741    -7.28520    -0.00099     0.20151    13.87861
  largest force 37.3 meV/Å
point 8
DAV:  17    -0.315748478303E+03   -0.11615E-05   -0.32257E-06  6830   0.168E-02
   1 F= -.31574848E+03 E0= -.31574848E+03  d E =-.793474E-50  mag=     3.0000
  in kB      -7.65009    -7.19727    -7.11470     0.13966     0.21553    13.76253
  largest force 23.2 meV/Å
point 9
DAV:  14    -0.315748886708E+03   -0.16350E-05   -0.26434E-06  8320   0.197E-02
   1 F= -.31574889E+03 E0= -.31574889E+03  d E =-.453940E-48  mag=     3.0000
  in kB      -7.27657    -6.82286    -7.03291     0.15846     0.14591    13.57826
  largest force 17.2 meV/Å
```

The last point's cell, positions and forces are:

```
  volume of cell :      456.75
      direct lattice vectors                 reciprocal lattice vectors
     5.088091333  0.067289135 -0.001552799     0.196993354 -0.034090628  0.016902548
     1.533696509  8.841124003 -0.043103001    -0.001510170  0.113149510 -0.045177743
    -0.170081587  4.053243256 10.157199267     0.000023707  0.000474949  0.098263205

 POSITION                                       TOTAL-FORCE (eV/Angst)
 -----------------------------------------------------------------------------------
      1.86834      5.94400      9.80531        -0.001479      0.001469      0.002045
      4.06358     10.16981      9.76324        -0.005059     -0.001809      0.000196
      4.33187      8.33019      2.28724         0.005892      0.000514      0.001532
      1.92313      2.38360      4.99580         0.008617      0.000575     -0.000502
      2.38781      8.04795      0.08039         0.002860     -0.000227     -0.003308
      3.73185      5.21209      6.84873         0.001000     -0.001796     -0.004003
      5.55129      8.75192      6.42898        -0.000938     -0.000769     -0.000491
      1.30981      5.98421      7.34905         0.003308      0.002778     -0.001073
      4.43172      5.71788      9.38403        -0.007313     -0.007247     -0.001462
      2.19516      4.40011      0.60591         0.000463      0.004541     -0.001673
      5.70430      9.92410      4.02978        -0.003619      0.000627      0.007809
      3.76496     10.24292      7.29150         0.001899     -0.002129     -0.002776
      3.95035      3.82673      3.68427         0.002065     -0.001677     -0.000038
      1.55847     10.11289      8.68410         0.002785      0.001913     -0.000481
      0.79760      3.50967      7.63589         0.005487      0.001916     -0.000690
      1.93819      7.81781      2.84255         0.003463     -0.006944      0.007073
      2.87709      3.77986      8.85922        -0.000096      0.000759      0.003354
      3.11929      7.52298      8.19254         0.002560     -0.001383     -0.001437
      1.45050      4.40363      3.05165         0.005770     -0.002036     -0.006462
      2.60319      6.16133      4.72044        -0.005528     -0.000126      0.001243
      4.22720      2.61647      6.10143        -0.004046     -0.002826      0.000476
      5.02957      6.68783      4.31438        -0.009742      0.005243     -0.013112
      3.46677      8.69436      4.84674         0.004813     -0.002967     -0.002001
      4.55435      3.46795      1.16469        -0.002973     -0.000573      0.004367
      2.52560      2.21201      2.14337         0.000149      0.000516      0.000461
      3.59200      5.85412      2.25593        -0.003814      0.002564      0.002446
      2.98434     11.23688      8.81896        -0.000327     -0.002840      0.001416
      2.99833      3.99306      2.16345        -0.007391      0.001628      0.005724
      4.71844     10.07863      5.55330        -0.004374      0.001545     -0.001488
      2.88700      5.68150      8.34079         0.000471      0.003396     -0.000082
      3.49736      7.26403      3.55947         0.005929      0.000712      0.004846
      0.65263      4.52697      5.35311        -0.000510     -0.002213     -0.000325
      5.45723      8.10392      8.95439         0.001102      0.005197      0.000781
      4.69940      0.91252      1.61679        -0.001421      0.001670     -0.002364
 -----------------------------------------------------------------------------------
    total drift:                               -0.008711      0.005319      0.003567
```

The levels, in eV, are:

```
on the mesh  k = 0.0000 0.3333 0.0000  spin 1  highest filled -0.3589  lowest empty 2.7991
on the mesh  k = 0.0000 0.3333 0.5000  spin 1  highest filled -0.3623  lowest empty 2.7978
```

The gap is 2.7978 − (-0.3589) = 3.1567 eV.

Step 3:

```
point 1
DAV:  48    -0.315201648808E+03   -0.15098E-05   -0.17378E-06  7170   0.161E-02
   1 F= -.31520165E+03 E0= -.31520165E+03  d E =-.105460E-43  mag=     3.0000
  in kB      -3.02886    -1.03029    -3.81940    -1.15603    -8.02440    58.49713
  largest force 922.2 meV/Å
point 2
DAV:  34    -0.315481876976E+03    0.47730E-08   -0.39052E-06  7560   0.349E-02
   1 F= -.31548188E+03 E0= -.31548188E+03  d E =-.878475E-40  mag=     3.0000
  in kB      -6.68449    -5.39008    -4.08345    -0.87936     0.33348    20.49283
  largest force 238.7 meV/Å
point 3
DAV:  33    -0.315517481628E+03   -0.10005E-05   -0.66408E-06  8870   0.286E-02
   1 F= -.31551748E+03 E0= -.31551748E+03  d E =-.590915E-38  mag=     3.0000
  in kB      -9.08253    -9.56714   -10.49207    -0.15414     0.42998    17.17680
  largest force 228.1 meV/Å
point 4
DAV:  32    -0.315526841718E+03   -0.36552E-06   -0.14497E-06  7220   0.159E-02
   1 F= -.31552684E+03 E0= -.31552684E+03  d E =-.158624E-30  mag=     3.0000
  in kB      -7.57976   -10.16902    -9.32758     0.13106     0.73447    15.26832
  largest force 171.6 meV/Å
point 5
DAV:  80    -0.315526708011E+03    0.85980E-07   -0.16708E-06  6880   0.133E-02
   1 F= -.31552671E+03 E0= -.31552671E+03  d E =-.382121E-34  mag=     3.0000
  in kB      -8.03499   -10.18338    -9.29780     0.17190     0.54870    15.17330
  largest force 173.4 meV/Å
point 6
DAV:  31    -0.315538733287E+03   -0.16489E-05   -0.12424E-05  9325   0.318E-02
   1 F= -.31553873E+03 E0= -.31553873E+03  d E =-.222315E-26  mag=     3.0000
  in kB      -7.19349    -7.00905    -8.41149    -0.02284    -0.03329    14.05000
  largest force 110.1 meV/Å
point 7
DAV:  30    -0.315543753430E+03   -0.10779E-05   -0.16979E-05  9810   0.625E-02
   1 F= -.31554375E+03 E0= -.31554375E+03  d E =-.459627E-23  mag=     3.0000
  in kB      -6.40476    -6.11378    -6.20362     0.03818     0.02224    14.45551
  largest force 58.0 meV/Å
point 8
DAV:  18    -0.315544693349E+03   -0.11331E-05   -0.21415E-06  6240   0.131E-02
   1 F= -.31554469E+03 E0= -.31554469E+03  d E =-.230777E-21  mag=     3.0000
  in kB      -6.75885    -6.80766    -6.80545     0.05944     0.15863    13.88528
  largest force 23.3 meV/Å
point 9
DAV:  22    -0.315545539258E+03   -0.16203E-05   -0.71730E-06  8740   0.187E-02
   1 F= -.31554554E+03 E0= -.31554554E+03  d E =-.400951E-20  mag=     3.0000
  in kB      -7.37529    -7.13751    -7.18791     0.15487     0.16685    13.30937
  largest force 9.9 meV/Å
point 10
DAV:  13    -0.315545751855E+03   -0.16800E-05   -0.58354E-06  8150   0.200E-02
   1 F= -.31554575E+03 E0= -.31554575E+03  d E =-.144640E-20  mag=     3.0000
  in kB      -7.17778    -6.85783    -6.91053     0.06444     0.14459    13.20543
  largest force 5.2 meV/Å
```

The last point's cell, positions and forces are:

```
  volume of cell :      455.19
      direct lattice vectors                 reciprocal lattice vectors
     5.091770644  0.093415814 -0.001910616     0.197049182 -0.035080211  0.027317838
     1.583179516  8.831439853 -0.078902952    -0.002093771  0.113206152 -0.044884140
    -0.690985795  3.999875937 10.120664638     0.000020876  0.000875958  0.098462970

 POSITION                                       TOTAL-FORCE (eV/Angst)
 -----------------------------------------------------------------------------------
      1.62709      5.99620      9.75365        -0.001272      0.002653      0.000862
      3.76536     10.14254      9.81470        -0.001120     -0.000680     -0.002532
      4.09081      8.28001      2.25211         0.000249     -0.000179      0.000671
      1.70268      2.41471      5.07926         0.003569     -0.000076     -0.000383
      2.51761      8.07436     -0.03290        -0.000667     -0.000243     -0.000196
      3.33772      4.99488      6.80958        -0.000450     -0.003026     -0.000485
      5.36355      8.66753      6.26962        -0.002756      0.003184     -0.001719
      0.95895      5.95742      7.32548         0.001356     -0.000196     -0.000064
      4.14187      5.77619      9.27565        -0.000880     -0.000087      0.000408
      1.98924      4.43883      0.62152         0.000571     -0.002001      0.001295
      5.44755      9.92330      3.91277        -0.000648      0.000034      0.000681
      3.71185     10.17990      7.33114         0.001055      0.000561     -0.001240
      3.62200      3.83403      3.75971        -0.000424      0.001857     -0.000269
      1.37706     10.04114      8.53531         0.000696      0.000046     -0.000233
      0.68025      3.46795      7.55766        -0.001938     -0.000467      0.004032
      1.68814      7.81228      2.74508         0.001796      0.001923      0.003903
      2.57934      3.79434      9.03989        -0.000299      0.000346      0.000373
      2.81201      7.47876      7.98757         0.001289     -0.001027      0.001226
      1.16677      4.43378      3.04465         0.000634     -0.001129     -0.000149
      2.31561      6.21756      4.72525         0.000279      0.000405     -0.001147
      4.09021      2.51918      6.07827        -0.001095     -0.003650     -0.001941
      4.74838      6.70076      4.32040        -0.002222     -0.001170     -0.004576
      3.20997      8.73147      4.78471        -0.000113      0.001191     -0.000097
      4.27528      3.36838      1.27457         0.000647     -0.000089     -0.000083
      2.17049      2.20960      2.16992         0.001085      0.000523      0.000130
      3.35222      5.82215      2.27709        -0.003287      0.000081     -0.000045
      2.75466     11.20014      8.78958        -0.000479      0.001000     -0.001363
      2.72898      3.96034      2.19909         0.001534     -0.000822     -0.001864
      4.54082     10.05462      5.47785         0.002026      0.002299      0.003485
      2.57728      5.66208      8.26714        -0.002435     -0.002139      0.001083
      3.22291      7.26599      3.53207         0.002514     -0.000556      0.001283
      0.36990      4.50851      5.31543        -0.000143      0.000917      0.000173
      5.10404      8.14690      8.73330         0.000206     -0.000134     -0.000003
      4.29820      0.84725      1.47263         0.000723      0.000653     -0.001213
 -----------------------------------------------------------------------------------
    total drift:                               -0.003040     -0.010088     -0.002705
```

The levels, in eV, are:

```
on the mesh  k = 0.0000 0.3333 0.0000  spin 1  highest filled -0.2481  lowest empty 2.6904
on the mesh  k = 0.0000 0.3333 0.5000  spin 1  highest filled -0.2501  lowest empty 2.6892
```

The gap is 2.6892 − (-0.2481) = 2.9373 eV.

The table follows the longest of each kind of bond that the unstrained crystal has, which are the contacts within 1.2 times an atom's nearest distance and under 1 Å longer than the sum of the covalent radii, or else under 1.1 times that sum, counting only a cation's distances to anions. Together, the steps are:

| strain (%) | stress (GPa) | energy (meV/atom) | volume (Å³/atom) | space group | gap on the mesh (eV) | cell's moment (μB) | largest atom's moment (μB) | longest Sr–F (Å) | longest V–F (Å) |
| --- | --- | --- | --- | --- | --- | --- | --- | --- | --- |
| 0.00 | -0.020 | 0.00 | 13.590 | P1 | 3.056 | 3.00 | 0.79 | 2.823 | 1.980 |
| 5.29 | 0.793 | 1.78 | 13.511 | P1 | 3.115 | 3.00 | 0.79 | 2.927 | 1.980 |
| 10.56 | 1.358 | 6.75 | 13.434 | P1 | 3.157 | 3.00 | 0.79 | 3.296 | 1.996 |
| 15.91 | 1.321 | 12.73 | 13.388 | P1 | 2.937 | 3.00 | 0.79 | 3.823 | 2.034 |

In the relaxed steps the other five stresses stay within 0.023 GPa of the unstrained cell's. The first step's rise in stress over its strain is 15.4 GPa, where the elastic tensor, calculated separately, gives 14.9 for a very small one. The work of a step is the mean of stress times volume at its two ends, times its logarithmic strain, summed over the components. Up to step 2 that comes to 6.5 meV per atom, against a rise in energy of 6.8.

The highest stress is 1.36 GPa, at step 2, so the peak lies at a strain between 5.3 and 15.9%. If the curve bends downwards, no step rises by more than the one before it, so the peak is at most 2 × 1.358 − 0.793 = 1.92 GPa. The strength is then 1.36 to 1.92 GPa. At step 3 the bond that has stretched most in proportion, which need not be the longest, is Sr–F, from 2.72 Å at rest to 3.82.

### All the loads

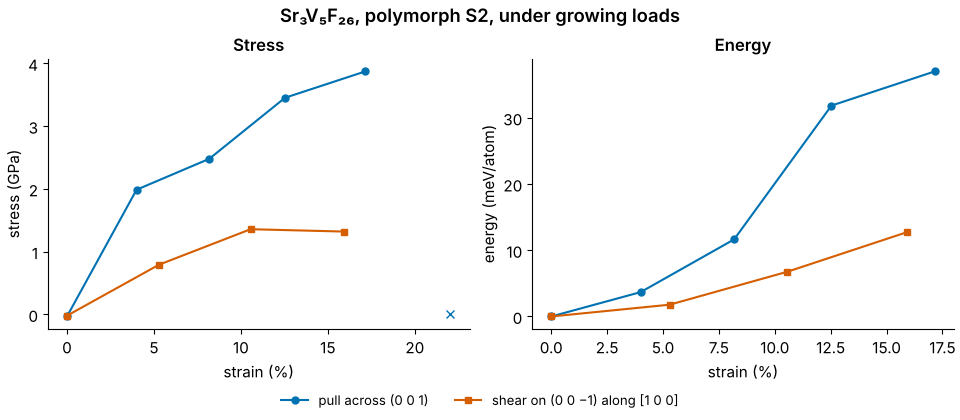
The stress (left) and the energy (right) of polymorph S2 along each load, with the other strains and the atoms relaxed at every step. A curve's peak, which lies near its highest point, is its ideal strength. A curve that ends without a peak gives only a lower bound on its strength. A cross at zero stress marks the strain of a further step, which isn't drawn since its atoms didn't settle.

In the pull across (0 0 1), step 3 raises the energy by 20.2 meV per atom, though the stress does only 10.6 of work, so the atoms or electrons may be in a higher state from there on, and that strength is doubtful. In the pull across (0 0 1), the atoms were still moving when the last step stopped, with a force of 113 meV/Å. By then one Sr–F contact had come from 3.09 Å at rest to a bond's 2.41, so the structure may have been changing into another. These strengths are for a perfect crystal at 0 K, with its symmetry kept, and along these loads alone. The weakest direction may be another, and vibrations and flaws would lower them all. Their ranges come from the steps' size alone, and leave out the k-mesh and the functional's error.

## Vibrations at the zone centre, in DFT: polymorph S2 of Sr3V5F26

### The relaxed cell

A calculation with spin can converge on a state that isn't the lowest. With a U, here 5.04 eV on V, several fillings of a partly filled shell can each be self-consistent too. So a single point in r²SCAN+rVV10+U came before the relaxation, on a coarse k-mesh and with scf.lower_state_search set to standard. At that setting our DFT code can try other magnetic orders of the same cell and keep a lower one. It doesn't always try any, and no setting proves that a state is the lowest.

That run ended at an energy of -46310.2900 eV, with a net moment of 3.00 μB in its cell. The magnetic atoms kept the relative signs that they started with. The relaxed cell has a net moment of 3.00 μB, with opposed moments (4 V up, 1 V down). The table has each atom that was given a starting moment or ended either run with at least 0.3 μB. These moments needn't add up to the cell's.

| Atom | Start (μB) | After the single point (μB) | Relaxed (μB) |
|---|---:|---:|---:|
| V1 | 0.79 | 0.79 | 0.79 |
| V2 | 0.79 | 0.79 | 0.80 |
| V3 | -0.80 | -0.80 | -0.80 |
| V4 | 0.79 | 0.79 | 0.79 |
| V5 | 0.79 | 0.79 | 0.79 |

Frequencies are curvatures of the energy at its minimum, and a low one moves a lot with a small error in the structure. So the cell and the atoms were relaxed again with the settings that give the forces: r²SCAN+rVV10 with a Hubbard U of 5.04 eV on V in our DFT code, with projector-augmented waves up to 500 eV and a mesh of 5×3×3 k-points through Γ. All the runs here are without spin–orbit coupling. Our DFT code's steps follow, between which the energy can also shift slightly as the basis follows the cell. The aim was forces under 0.004 eV/Å and stresses under 0.01 GPa.

| Step | Energy above the lowest (meV/atom) | Largest force component (eV/Å) | Pressure (GPa) |
| --- | --- | --- | --- |
| 1 | 0.476 | 0.0264 | -0.497 |
| 2 | 0.192 | 0.0436 | -0.468 |
| 3 | 0.008 | 0.0176 | 0.004 |
| 4 | 0.002 | 0.0064 | 0.006 |
| 5 | 0.000 | 0.0024 | -0.002 |

The volume went from 13.788 to 13.550 Å³ per atom. The total energy at rest is -1362.0678 eV per atom, which compares only with runs of the same build and settings and the same U. The space group is P1 and the point group 1. The gap on this mesh is 3.00 eV. The primitive cell that it returned, averaged over that symmetry, has these vectors, as rows in Å. They fix the Cartesian axes x, y and z of every tensor below:

```
 5.1452   0.0035  -0.0208
 1.4431   8.8135  -0.0004
 0.8883   4.1203  10.1599
```

| Atom | Fractional coordinates in the primitive cell | Moment (μB) |
| --- | --- | --- |
| F1 | 0.28635 0.21790 0.97061 | -0.02 |
| F2 | 0.59415 0.71063 0.94958 | -0.04 |
| F3 | 0.67811 0.82730 0.22582 | 0.01 |
| F4 | 0.37915 0.03082 0.49035 | 0.03 |
| F5 | 0.19359 0.89805 0.01867 | 0.01 |
| F6 | 0.68899 0.30401 0.67593 | -0.03 |
| F7 | 0.90119 0.70918 0.63874 | 0.03 |
| F8 | 0.19278 0.33817 0.72955 | 0.01 |
| F9 | 0.79452 0.20946 0.93373 | 0.00 |
| F10 | 0.32271 0.45573 0.06120 | -0.03 |
| F11 | 0.87255 0.95128 0.40031 | -0.01 |
| F12 | 0.47009 0.81771 0.71571 | 0.00 |
| F13 | 0.68725 0.27085 0.35758 | -0.03 |
| F14 | 0.08540 0.73950 0.87996 | 0.01 |
| F15 | 0.14408 0.04191 0.75592 | -0.03 |
| F16 | 0.21050 0.77023 0.29768 | -0.03 |
| F17 | 0.56352 0.03209 0.85248 | 0.01 |
| F18 | 0.48961 0.47398 0.81875 | 0.00 |
| F19 | 0.18422 0.33934 0.30248 | 0.01 |
| F20 | 0.36964 0.47822 0.46541 | 0.01 |
| F21 | 0.79984 0.02985 0.60248 | -0.01 |
| F22 | 0.84053 0.54251 0.40961 | -0.03 |
| F23 | 0.51565 0.74387 0.48521 | 0.00 |
| F24 | 0.82185 0.34569 0.11089 | 0.01 |
| F25 | 0.48603 0.14434 0.20751 | 0.00 |
| F26 | 0.53063 0.56417 0.21631 | 0.01 |
| V1 | 0.33313 0.86592 0.87145 | 0.79 |
| V2 | 0.49765 0.34853 0.21087 | 0.80 |
| V3 | 0.67219 0.88668 0.54978 | -0.80 |
| V4 | 0.50621 0.26104 0.82624 | 0.79 |
| V5 | 0.52550 0.65354 0.34942 | 0.79 |
| Sr1 | 0.06916 0.26384 0.53121 | 0.00 |
| Sr2 | 0.95197 0.49966 0.87995 | 0.00 |
| Sr3 | 0.97538 0.03661 0.16217 | 0.00 |

The spins are collinear and not all parallel, with 3.0 μB in the cell: opposed moments (4 V up, 1 V down); started from the lowest order of the magnetic calculations.

The U is the same as in the magnetic calculations, where it is calculated by linear response. A U belongs to its program's projectors, so this one is our DFT code's alone.

The tensors are averaged over the crystal's symmetry without its spins, which this order may break slightly.

### Displaced cells and force constants

Each atom that symmetry doesn't relate to an earlier one was moved by 0.015 Å, in as many directions as its site's symmetry needs, and in both senses unless symmetry turns one into the other. That takes 204 cells, where there would be 204 without symmetry. Our DFT code returned these energies in eV (at zero smearing) and forces along x, y and z in eV/Å, with the shifts in Å:

```
at rest; energy -46310.303510
F1 -0.00046 0.00063 0.00015
F2 -0.00105 0.00085 -0.00169
F3 -0.00025 0.00016 -0.00033
F4 0.00041 -0.00037 0.00056
F5 0.00001 -0.00091 -0.00060
F6 0.00039 -0.00020 0.00017
F7 -0.00128 0.00047 0.00098
F8 0.00031 -0.00020 0.00028
F9 0.00074 0.00016 0.00047
F10 0.00063 -0.00034 -0.00004
F11 0.00036 0.00025 -0.00052
F12 -0.00066 -0.00106 0.00160
F13 -0.00034 -0.00011 -0.00090
F14 -0.00020 0.00015 0.00027
F15 0.00049 -0.00061 0.00019
F16 0.00026 -0.00030 -0.00055
F17 -0.00033 -0.00040 0.00005
F18 -0.00012 0.00072 0.00011
F19 -0.00010 -0.00036 -0.00051
F20 0.00050 0.00121 -0.00082
F21 -0.00017 -0.00018 -0.00015
F22 0.00024 0.00020 -0.00077
F23 0.00036 0.00059 0.00007
F24 -0.00028 -0.00018 -0.00006
F25 -0.00041 -0.00186 0.00004
F26 -0.00005 0.00003 0.00009
V1 0.00075 0.00106 0.00073
V2 0.00042 0.00240 0.00123
V3 0.00155 -0.00149 0.00016
V4 -0.00154 -0.00028 -0.00180
V5 -0.00089 0.00068 0.00217
Sr1 -0.00001 0.00037 0.00059
Sr2 0.00061 -0.00051 -0.00187
Sr3 0.00017 -0.00060 0.00070

F1 moved by 0.01500 0.00001 -0.00006; energy -46310.302541
F1 -0.12872 0.00442 0.09036
F2 -0.00045 -0.00049 -0.00073
F3 0.00122 0.00211 -0.00179
F4 0.00038 -0.00055 -0.00011
F5 -0.00048 0.00601 0.00245
F6 0.01609 -0.00479 -0.01530
F7 -0.00134 0.00080 0.00116
F8 -0.01160 0.00195 0.01159
F9 0.06192 -0.00029 0.00752
F10 -0.00105 -0.00037 -0.00007
F11 0.00138 0.00021 -0.00368
F12 -0.00063 -0.00074 0.00150
F13 -0.00121 -0.00043 -0.00299
F14 -0.00179 -0.00130 0.00095
F15 0.00058 -0.00209 0.00161
F16 -0.00096 0.00112 -0.00197
F17 -0.00346 -0.01561 -0.00252
F18 0.00530 0.01566 -0.00919
F19 0.00089 -0.00097 -0.00252
F20 0.00107 0.00237 -0.00300
F21 -0.00059 -0.00174 -0.00108
F22 -0.00060 0.00098 -0.00225
F23 0.00018 0.00029 -0.00101
F24 0.00444 -0.00268 -0.00202
F25 -0.00064 -0.00206 0.00282
F26 -0.00035 -0.00125 -0.00077
V1 0.00641 0.00364 -0.00724
V2 0.00006 0.00566 0.00627
V3 0.00127 -0.00077 0.00409
V4 0.06050 -0.00755 -0.07963
V5 -0.00002 -0.00158 0.00796
Sr1 -0.00153 0.00257 0.00583
Sr2 -0.00197 0.00136 -0.00863
Sr3 -0.00427 -0.00395 0.00238

F1 moved by -0.01500 -0.00001 0.00006; energy -46310.302568
F1 0.12529 -0.00221 -0.08384
F2 -0.00167 0.00220 -0.00265
F3 -0.00173 -0.00180 0.00111
F4 0.00043 -0.00019 0.00122
F5 0.00052 -0.00786 -0.00365
F6 -0.01488 0.00439 0.01462
F7 -0.00121 0.00012 0.00079
F8 0.01296 -0.00249 -0.01069
F9 -0.06094 0.00048 -0.00723
F10 0.00226 -0.00037 -0.00006
F11 -0.00066 0.00029 0.00266
F12 -0.00069 -0.00137 0.00171
F13 0.00051 0.00021 0.00117
F14 0.00141 0.00161 -0.00041
F15 0.00042 0.00091 -0.00124
F16 0.00150 -0.00174 0.00087
F17 0.00281 0.01484 0.00264
F18 -0.00549 -0.01393 0.00943
F19 -0.00109 0.00025 0.00148
F20 -0.00010 0.00006 0.00138
F21 0.00025 0.00135 0.00077
F22 0.00107 -0.00057 0.00070
F23 0.00054 0.00089 0.00114
F24 -0.00512 0.00239 0.00196
F25 -0.00022 -0.00169 -0.00273
F26 0.00024 0.00129 0.00094
V1 -0.00493 -0.00155 0.00877
V2 0.00085 -0.00080 -0.00371
V3 0.00185 -0.00219 -0.00377
V4 -0.06132 0.00583 0.07075
V5 -0.00175 0.00294 -0.00359
Sr1 0.00138 -0.00183 -0.00464
Sr2 0.00303 -0.00218 0.00483
Sr3 0.00451 0.00269 -0.00073

F1 moved by 0.00242 0.01480 0.00000; energy -46310.303101
F1 -0.01720 -0.05310 0.00461
F2 -0.00279 0.00451 -0.00234
F3 0.00044 0.00118 -0.00175
F4 0.00034 -0.00034 0.00083
F5 0.00215 0.00940 -0.00002
F6 0.00038 -0.00106 -0.00097
F7 -0.00190 0.00191 -0.00061
F8 0.00200 -0.00582 0.00184
F9 0.00379 -0.00465 0.00150
F10 0.00635 0.00925 0.00889
F11 0.00056 0.00013 -0.00127
F12 -0.00123 0.00053 0.00304
F13 0.00060 -0.00004 0.00096
F14 0.00238 0.00441 0.00029
F15 0.00079 0.00017 0.00106
F16 -0.00033 0.00039 -0.00127
F17 -0.00558 0.01218 0.00886
F18 0.01103 0.00579 -0.01347
F19 -0.00098 -0.00013 0.00105
F20 0.00062 0.00161 -0.00102
F21 0.00007 0.00051 0.00058
F22 -0.00002 0.00063 -0.00101
F23 0.00035 0.00073 -0.00023
F24 -0.00196 -0.00039 0.00192
F25 0.00047 -0.00465 0.00209
F26 0.00042 0.00207 0.00087
V1 -0.00124 -0.01283 -0.00261
V2 -0.00249 0.00273 -0.00768
V3 0.00210 -0.00368 0.00021
V4 0.00141 0.02410 -0.00525
V5 -0.00071 -0.00202 0.00373
Sr1 -0.00028 0.00076 -0.00157
Sr2 -0.00051 0.00083 -0.00251
Sr3 0.00102 0.00483 0.00127

F1 moved by -0.00242 -0.01480 0.00000; energy -46310.303087
F1 0.01720 0.05372 -0.00561
F2 0.00067 -0.00280 -0.00104
F3 -0.00093 -0.00087 0.00109
F4 0.00048 -0.00040 0.00029
F5 -0.00225 -0.01163 -0.00116
F6 0.00028 0.00072 0.00143
F7 -0.00066 -0.00098 0.00255
F8 -0.00124 0.00541 -0.00102
F9 -0.00247 0.00500 -0.00063
F10 -0.00490 -0.00949 -0.00866
F11 0.00016 0.00037 0.00024
F12 -0.00009 -0.00265 0.00014
F13 -0.00127 -0.00018 -0.00272
F14 -0.00277 -0.00411 0.00025
F15 0.00019 -0.00135 -0.00072
F16 0.00087 -0.00100 0.00017
F17 0.00525 -0.01316 -0.00910
F18 -0.01089 -0.00433 0.01320
F19 0.00075 -0.00059 -0.00204
F20 0.00036 0.00080 -0.00058
F21 -0.00040 -0.00087 -0.00089
F22 0.00051 -0.00023 -0.00051
F23 0.00037 0.00045 0.00038
F24 0.00138 0.00003 -0.00202
F25 -0.00132 0.00088 -0.00204
F26 -0.00051 -0.00199 -0.00067
V1 0.00271 0.01493 0.00419
V2 0.00327 0.00214 0.01002
V3 0.00099 0.00070 0.00011
V4 -0.00563 -0.02445 0.00323
V5 -0.00108 0.00339 0.00055
Sr1 0.00026 -0.00005 0.00269
Sr2 0.00145 -0.00142 -0.00138
Sr3 -0.00071 -0.00603 0.00023

F1 moved by 0.00121 0.00562 0.01386; energy -46310.302233
F1 0.06654 -0.02787 -0.17807
F2 -0.00199 0.00325 -0.00380
F3 -0.00231 -0.00340 0.00249
F4 0.00085 -0.00052 0.00241
F5 0.00082 -0.00476 -0.00690
F6 -0.01038 0.00336 0.00882
F7 -0.00025 -0.00117 0.00229
F8 0.02302 -0.00504 0.03498
F9 -0.02170 0.00000 -0.01971
F10 0.00543 0.00997 0.00493
F11 -0.00120 -0.00006 0.00479
F12 -0.00113 -0.00095 0.00280
F13 0.00230 0.00106 0.00433
F14 0.00134 0.00197 -0.00112
F15 0.00007 0.00329 -0.00209
F16 0.00182 -0.00238 0.00163
F17 0.00011 0.02044 0.00169
F18 -0.00402 -0.01166 0.00239
F19 -0.00248 0.00115 0.00405
F20 -0.00146 -0.00095 0.00431
F21 0.00059 0.00175 0.00155
F22 0.00161 -0.00087 0.00173
F23 0.00075 0.00136 0.00220
F24 -0.00424 0.00289 -0.00013
F25 0.00853 0.00584 0.01411
F26 0.00099 0.00417 0.00223
V1 -0.00451 -0.00729 0.01297
V2 -0.00415 -0.01061 -0.01108
V3 0.00100 -0.00121 -0.00889
V4 -0.06649 0.01485 0.12279
V5 -0.00112 0.00393 -0.00893
Sr1 -0.00064 -0.00446 -0.01134
Sr2 0.00635 -0.00330 0.01389
Sr3 0.00598 0.00715 -0.00132

F1 moved by -0.00121 -0.00562 -0.01386; energy -46310.302191
F1 -0.07500 0.02908 0.18593
F2 -0.00012 -0.00155 0.00042
F3 0.00182 0.00372 -0.00320
F4 -0.00002 -0.00025 -0.00127
F5 -0.00080 0.00308 0.00569
F6 0.01204 -0.00398 -0.00973
F7 -0.00227 0.00206 -0.00027
F8 -0.02217 0.00477 -0.03504
F9 0.02291 0.00036 0.02021
F10 -0.00412 -0.01039 -0.00498
F11 0.00192 0.00055 -0.00582
F12 -0.00022 -0.00115 0.00047
F13 -0.00297 -0.00127 -0.00613
F14 -0.00177 -0.00170 0.00167
F15 0.00092 -0.00448 0.00252
F16 -0.00131 0.00179 -0.00276
F17 -0.00046 -0.02164 -0.00174
F18 0.00403 0.01329 -0.00217
F19 0.00227 -0.00187 -0.00509
F20 0.00244 0.00341 -0.00598
F21 -0.00093 -0.00219 -0.00187
F22 -0.00115 0.00130 -0.00329
F23 -0.00003 -0.00017 -0.00206
F24 0.00365 -0.00322 -0.00007
F25 -0.00903 -0.00944 -0.01353
F26 -0.00109 -0.00409 -0.00206
V1 0.00611 0.00926 -0.01161
V2 0.00493 0.01534 0.01366
V3 0.00210 -0.00168 0.00911
V4 0.06946 -0.01582 -0.13249
V5 -0.00064 -0.00266 0.01337
Sr1 0.00049 0.00526 0.01252
Sr2 -0.00519 0.00262 -0.01756
Sr3 -0.00575 -0.00838 0.00314

F2 moved by 0.01500 0.00001 -0.00006; energy -46310.302138
F1 0.00016 -0.00122 -0.00015
F2 -0.18142 0.11416 -0.08701
F3 -0.00023 0.00082 0.00027
F4 0.00001 -0.00008 0.00153
F5 0.00935 -0.01449 -0.01044
F6 0.00122 -0.00130 -0.00059
F7 -0.00235 0.00235 -0.00049
F8 0.00017 -0.00286 -0.00079
F9 0.00065 -0.00159 0.00012
F10 0.00266 0.00266 -0.00139
F11 -0.00024 0.00043 0.00061
F12 -0.00735 0.00305 0.01345
F13 0.00021 -0.00043 0.00092
F14 0.04547 0.01441 -0.00289
F15 0.00972 -0.01739 0.02252
F16 -0.00037 0.00039 -0.00090
F17 -0.00501 0.00060 -0.00206
F18 -0.00083 -0.00156 -0.00065
F19 -0.00092 -0.00042 0.00128
F20 0.00000 0.00087 0.00004
F21 0.00099 0.00098 0.00086
F22 0.00062 -0.00002 -0.00002
F23 0.00074 0.00203 0.00111
F24 -0.00097 -0.00326 0.00270
F25 -0.00070 -0.00318 0.00033
F26 -0.00109 0.00127 0.00280
V1 0.12992 -0.11052 0.06821
V2 0.00351 0.00596 -0.00512
V3 0.00435 -0.00536 -0.00284
V4 -0.00189 0.00634 0.00049
V5 -0.00012 -0.00241 -0.00180
Sr1 -0.00029 0.00308 -0.00500
Sr2 -0.00462 0.00410 0.00249
Sr3 -0.00133 0.00253 0.00242

F2 moved by -0.01500 -0.00001 0.00006; energy -46310.302141
F1 -0.00105 0.00248 0.00045
F2 0.18491 -0.12051 0.08990
F3 -0.00027 -0.00052 -0.00093
F4 0.00081 -0.00068 -0.00041
F5 -0.00932 0.01286 0.00949
F6 -0.00046 0.00092 0.00094
F7 -0.00023 -0.00141 0.00243
F8 0.00047 0.00246 0.00135
F9 0.00081 0.00192 0.00082
F10 -0.00143 -0.00337 0.00130
F11 0.00096 0.00007 -0.00165
F12 0.00621 -0.00522 -0.01002
F13 -0.00091 0.00022 -0.00274
F14 -0.04556 -0.01402 0.00292
F15 -0.00914 0.01647 -0.02273
F16 0.00091 -0.00101 -0.00020
F17 0.00438 -0.00161 0.00224
F18 0.00059 0.00306 0.00088
F19 0.00073 -0.00031 -0.00233
F20 0.00101 0.00156 -0.00169
F21 -0.00136 -0.00137 -0.00119
F22 -0.00015 0.00043 -0.00153
F23 -0.00003 -0.00086 -0.00098
F24 0.00037 0.00290 -0.00279
F25 -0.00013 -0.00052 -0.00024
F26 0.00098 -0.00122 -0.00273
V1 -0.13432 0.12059 -0.07245
V2 -0.00262 -0.00127 0.00773
V3 -0.00119 0.00242 0.00314
V4 -0.00122 -0.00693 -0.00411
V5 -0.00166 0.00382 0.00621
Sr1 0.00027 -0.00237 0.00629
Sr2 0.00598 -0.00528 -0.00631
Sr3 0.00168 -0.00375 -0.00105

F2 moved by 0.00242 0.01480 0.00000; energy -46310.302774
F1 -0.00168 0.00418 0.00122
F2 0.08755 -0.11444 0.06330
F3 -0.00073 -0.00047 0.00071
F4 0.00082 -0.00089 0.00007
F5 -0.01044 0.00895 0.00869
F6 0.00029 0.00154 -0.00022
F7 -0.00039 -0.00119 0.00283
F8 -0.00008 0.00332 0.00100
F9 0.00128 0.00312 0.00111
F10 0.00489 0.00671 -0.00907
F11 0.00059 0.00024 -0.00087
F12 0.00265 -0.00945 0.00300
F13 -0.00153 0.00015 -0.00385
F14 -0.00460 -0.01331 0.00126
F15 -0.00688 0.01291 -0.01656
F16 0.00098 -0.00096 0.00014
F17 0.00417 0.02429 -0.00857
F18 0.00185 0.00994 0.00208
F19 0.00124 -0.00063 -0.00332
F20 0.00079 0.00121 -0.00151
F21 -0.00128 -0.00187 -0.00149
F22 0.00005 0.00011 -0.00122
F23 0.00017 -0.00022 -0.00034
F24 -0.00020 0.00367 -0.00324
F25 -0.00022 0.00084 -0.00034
F26 -0.00015 -0.00324 -0.00363
V1 -0.08293 0.09160 -0.04603
V2 0.00089 -0.00158 0.01441
V3 0.00059 0.00254 0.00094
V4 -0.00244 -0.02097 -0.00280
V5 -0.00102 0.00473 0.00362
Sr1 0.00023 -0.00138 0.00691
Sr2 0.00410 -0.00378 -0.00571
Sr3 0.00147 -0.00573 -0.00249

F2 moved by -0.00242 -0.01480 0.00000; energy -46310.302756
F1 0.00077 -0.00297 -0.00090
F2 -0.08542 0.11517 -0.06429
F3 0.00024 0.00078 -0.00139
F4 0.00000 0.00013 0.00107
F5 0.01024 -0.01069 -0.00982
F6 0.00051 -0.00195 0.00052
F7 -0.00219 0.00216 -0.00089
F8 0.00070 -0.00375 -0.00046
F9 0.00020 -0.00283 -0.00016
F10 -0.00386 -0.00757 0.00924
F11 0.00012 0.00025 -0.00013
F12 -0.00391 0.00740 0.00058
F13 0.00085 -0.00036 0.00210
F14 0.00427 0.01369 -0.00062
F15 0.00793 -0.01392 0.01698
F16 -0.00045 0.00035 -0.00124
F17 -0.00488 -0.02457 0.00834
F18 -0.00213 -0.00864 -0.00192
F19 -0.00147 -0.00008 0.00233
F20 0.00021 0.00123 -0.00014
F21 0.00094 0.00150 0.00120
F22 0.00042 0.00031 -0.00032
F23 0.00056 0.00141 0.00049
F24 -0.00036 -0.00409 0.00321
F25 -0.00061 -0.00458 0.00044
F26 0.00006 0.00335 0.00376
V1 0.08032 -0.08881 0.04489
V2 -0.00007 0.00634 -0.01212
V3 0.00258 -0.00555 -0.00075
V4 -0.00067 0.02055 -0.00080
V5 -0.00077 -0.00340 0.00076
Sr1 -0.00025 0.00215 -0.00572
Sr2 -0.00272 0.00234 0.00189
Sr3 -0.00113 0.00459 0.00387

F2 moved by 0.00121 0.00562 0.01386; energy -46310.302934
F1 -0.00002 0.00118 -0.00134
F2 -0.05395 0.03263 -0.09033
F3 -0.00048 0.00063 0.00142
F4 0.00096 -0.00145 0.00309
F5 -0.00538 0.00326 -0.00456
F6 0.00054 -0.00019 0.00015
F7 -0.00187 0.00118 0.00196
F8 -0.00024 0.00014 0.00016
F9 0.00049 0.00062 -0.00054
F10 -0.00075 -0.00282 0.00000
F11 -0.00103 0.00036 0.00286
F12 0.00721 -0.00296 0.03801
F13 0.00033 -0.00091 0.00079
F14 0.00411 0.00039 -0.00472
F15 0.00204 -0.00304 0.00246
F16 0.00016 0.00037 0.00025
F17 0.00019 -0.00014 -0.00456
F18 0.00054 0.00377 -0.00012
F19 -0.00058 -0.00077 0.00069
F20 -0.00007 0.00069 0.00065
F21 -0.00063 -0.00096 0.00064
F22 0.00090 -0.00011 0.00053
F23 0.00136 0.00346 0.00277
F24 0.00012 -0.00165 -0.00028
F25 -0.00055 -0.00282 0.00038
F26 -0.00106 -0.00069 0.01044
V1 0.04664 -0.03346 0.05619
V2 0.00099 0.00823 -0.00268
V3 0.00616 -0.00302 -0.01193
V4 -0.00188 -0.00331 0.00114
V5 -0.00124 -0.00295 -0.00615
Sr1 -0.00010 0.00268 -0.00230
Sr2 -0.00298 0.00384 0.00528
Sr3 0.00012 -0.00225 -0.00038

F2 moved by -0.00121 -0.00562 -0.01386; energy -46310.302976
F1 -0.00088 0.00005 0.00164
F2 0.05183 -0.03106 0.08641
F3 -0.00001 -0.00030 -0.00207
F4 -0.00014 0.00071 -0.00200
F5 0.00531 -0.00509 0.00305
F6 0.00023 -0.00021 0.00019
F7 -0.00067 -0.00025 0.00002
F8 0.00086 -0.00056 0.00040
F9 0.00098 -0.00031 0.00146
F10 0.00201 0.00216 -0.00013
F11 0.00176 0.00014 -0.00390
F12 -0.00900 0.00107 -0.03613
F13 -0.00102 0.00068 -0.00257
F14 -0.00451 -0.00004 0.00533
F15 -0.00104 0.00170 -0.00200
F16 0.00035 -0.00096 -0.00136
F17 -0.00091 -0.00088 0.00470
F18 -0.00080 -0.00239 0.00032
F19 0.00037 0.00004 -0.00171
F20 0.00106 0.00173 -0.00226
F21 0.00030 0.00061 -0.00093
F22 -0.00041 0.00051 -0.00205
F23 -0.00064 -0.00226 -0.00261
F24 -0.00068 0.00128 0.00016
F25 -0.00028 -0.00092 -0.00030
F26 0.00090 0.00068 -0.00984
V1 -0.04455 0.03594 -0.05310
V2 -0.00013 -0.00334 0.00516
V3 -0.00314 0.00004 0.01223
V4 -0.00121 0.00286 -0.00476
V5 -0.00054 0.00425 0.01040
Sr1 0.00008 -0.00193 0.00343
Sr2 0.00434 -0.00508 -0.00899
Sr3 0.00020 0.00107 0.00183

F3 moved by 0.01500 0.00001 -0.00006; energy -46310.302775
F1 0.00103 0.00108 -0.00244
F2 -0.00102 0.00035 -0.00174
F3 -0.09773 -0.06570 0.06461
F4 0.00006 -0.00020 0.00058
F5 0.00327 -0.00296 -0.00287
F6 0.00122 -0.00035 -0.00246
F7 -0.00117 -0.00018 0.00064
F8 -0.00048 -0.00010 -0.00155
F9 -0.00062 0.00104 -0.00206
F10 0.00124 0.00027 0.00111
F11 0.00084 0.00299 0.00662
F12 -0.00036 -0.00167 0.00055
F13 -0.00016 0.00121 0.00015
F14 -0.00027 -0.00027 -0.00008
F15 0.00015 -0.00008 -0.00112
F16 0.04592 -0.01057 0.00287
F17 -0.00046 -0.00012 -0.00073
F18 -0.00014 0.00121 -0.00042
F19 -0.00064 0.00109 0.00075
F20 0.00297 0.01279 -0.01137
F21 -0.00033 -0.00026 -0.00029
F22 -0.00464 0.00559 -0.00438
F23 -0.00228 -0.00505 -0.00485
F24 -0.00202 0.00253 0.00045
F25 -0.00112 0.00042 0.00090
F26 0.00035 0.01422 0.00383
V1 0.00023 0.00294 0.00423
V2 0.00123 -0.00697 -0.00276
V3 0.00506 0.00256 -0.00181
V4 -0.00082 -0.00140 0.00483
V5 0.04342 0.03880 -0.04818
Sr1 -0.00134 -0.00350 0.00310
Sr2 0.00046 -0.00092 -0.00070
Sr3 0.00818 0.01115 -0.00541

F3 moved by -0.01500 -0.00001 0.00006; energy -46310.302794
F1 -0.00191 0.00016 0.00270
F2 -0.00107 0.00135 -0.00160
F3 0.09496 0.06622 -0.06649
F4 0.00075 -0.00054 0.00054
F5 -0.00320 0.00111 0.00155
F6 -0.00048 -0.00004 0.00278
F7 -0.00138 0.00112 0.00136
F8 0.00110 -0.00031 0.00204
F9 0.00206 -0.00073 0.00296
F10 -0.00001 -0.00099 -0.00118
F11 -0.00030 -0.00241 -0.00759
F12 -0.00099 -0.00043 0.00268
F13 -0.00056 -0.00145 -0.00192
F14 -0.00013 0.00057 0.00063
F15 0.00084 -0.00113 0.00151
F16 -0.04792 0.01178 -0.00523
F17 -0.00019 -0.00068 0.00084
F18 -0.00012 0.00021 0.00062
F19 0.00055 -0.00185 -0.00178
F20 0.00020 -0.00949 0.00844
F21 0.00001 -0.00005 0.00000
F22 0.00658 -0.00734 0.00460
F23 0.00296 0.00633 0.00488
F24 0.00143 -0.00286 -0.00056
F25 0.00032 -0.00434 -0.00079
F26 -0.00038 -0.01492 -0.00383
V1 0.00119 -0.00083 -0.00281
V2 -0.00042 0.01197 0.00508
V3 -0.00179 -0.00568 0.00211
V4 -0.00222 0.00087 -0.00833
V5 -0.04510 -0.03843 0.05527
Sr1 0.00100 0.00432 -0.00207
Sr2 0.00075 -0.00008 -0.00303
Sr3 -0.00651 -0.01147 0.00663

F3 moved by 0.00242 0.01480 0.00000; energy -46310.302516
F1 0.00171 0.00141 -0.00455
F2 -0.00038 0.00004 -0.00095
F3 -0.07955 -0.12105 0.08007
F4 -0.00004 0.00012 0.00114
F5 0.00158 -0.00451 -0.00351
F6 0.00196 -0.00037 -0.00448
F7 -0.00085 -0.00076 0.00128
F8 -0.00097 -0.00013 -0.00279
F9 -0.00097 0.00131 -0.00343
F10 0.00095 0.00151 0.00079
F11 0.00181 0.00385 0.01014
F12 -0.00064 -0.00147 0.00148
F13 0.00064 0.00295 0.00145
F14 -0.00044 -0.00023 0.00019
F15 0.00011 -0.00002 -0.00125
F16 0.01885 -0.01630 0.00570
F17 -0.00062 -0.00047 -0.00104
F18 -0.00009 0.00135 -0.00075
F19 -0.00153 0.00279 0.00190
F20 0.01073 0.01363 -0.01833
F21 0.00021 0.00070 0.00008
F22 -0.00599 0.01270 -0.01658
F23 -0.00391 -0.00992 -0.00083
F24 -0.00182 0.00362 0.00039
F25 -0.00066 0.01955 0.00013
F26 0.00940 0.02354 0.00349
V1 0.00013 0.00428 0.00334
V2 -0.00160 -0.02241 -0.00544
V3 0.00547 0.00221 -0.00681
V4 -0.00124 -0.00146 0.01022
V5 0.03776 0.08001 -0.05156
Sr1 -0.00139 -0.00754 0.00477
Sr2 0.00045 -0.00174 -0.00057
Sr3 0.01096 0.01277 -0.00368

F3 moved by -0.00242 -0.01480 0.00000; energy -46310.302502
F1 -0.00258 -0.00017 0.00480
F2 -0.00172 0.00167 -0.00240
F3 0.08113 0.12319 -0.08539
F4 0.00087 -0.00089 -0.00002
F5 -0.00155 0.00266 0.00236
F6 -0.00118 -0.00002 0.00481
F7 -0.00171 0.00169 0.00067
F8 0.00157 -0.00027 0.00333
F9 0.00244 -0.00099 0.00434
F10 0.00027 -0.00217 -0.00091
F11 -0.00104 -0.00329 -0.01099
F12 -0.00069 -0.00064 0.00174
F13 -0.00131 -0.00316 -0.00320
F14 0.00004 0.00055 0.00036
F15 0.00089 -0.00122 0.00165
F16 -0.01829 0.01618 -0.00723
F17 -0.00005 -0.00037 0.00115
F18 -0.00015 0.00010 0.00096
F19 0.00131 -0.00351 -0.00290
F20 -0.00944 -0.01129 0.01686
F21 -0.00054 -0.00106 -0.00038
F22 0.00664 -0.01268 0.01557
F23 0.00463 0.01112 0.00082
F24 0.00125 -0.00395 -0.00052
F25 -0.00024 -0.02284 -0.00007
F26 -0.00979 -0.02413 -0.00328
V1 0.00137 -0.00217 -0.00200
V2 0.00240 0.02711 0.00790
V3 -0.00230 -0.00510 0.00709
V4 -0.00184 0.00094 -0.01376
V5 -0.04298 -0.08136 0.06077
Sr1 0.00134 0.00829 -0.00362
Sr2 0.00076 0.00068 -0.00314
Sr3 -0.00945 -0.01294 0.00464

F3 moved by 0.00121 0.00562 0.01386; energy -46310.303000
F1 -0.00094 -0.00018 0.00175
F2 -0.00025 0.00141 -0.00009
F3 0.02807 0.02088 -0.08421
F4 0.00011 0.00071 0.00095
F5 -0.00076 0.00069 0.00384
F6 -0.00078 -0.00018 0.00343
F7 -0.00071 0.00034 0.00297
F8 0.00110 -0.00049 0.00224
F9 0.00152 -0.00092 0.00224
F10 0.00006 0.00007 -0.00138
F11 0.00328 0.00554 0.00356
F12 -0.00214 0.00053 0.00602
F13 -0.00142 -0.00019 -0.00341
F14 0.00015 0.00118 0.00135
F15 0.00141 -0.00172 0.00312
F16 -0.00731 0.00078 -0.00759
F17 -0.00031 -0.00192 0.00186
F18 -0.00020 0.00001 0.00092
F19 0.00077 -0.00084 -0.00237
F20 -0.00563 -0.01017 0.00273
F21 0.00047 0.00139 0.00111
F22 0.00339 -0.01057 0.00456
F23 -0.00233 0.00225 0.01149
F24 0.00036 -0.00066 -0.00075
F25 -0.00084 -0.00091 -0.00213
F26 0.00458 0.00595 -0.00777
V1 -0.00032 -0.00190 -0.01083
V2 0.00054 0.00149 0.00696
V3 0.00074 -0.00832 -0.00918
V4 -0.00176 0.00323 -0.00977
V5 -0.02708 -0.01609 0.07807
Sr1 0.00066 0.00323 -0.00204
Sr2 0.00067 -0.00111 -0.00415
Sr3 0.00493 0.00646 0.00650

F3 moved by -0.00121 -0.00562 -0.01386; energy -46310.303008
F1 0.00002 0.00144 -0.00143
F2 -0.00187 0.00027 -0.00331
F3 -0.02744 -0.01897 0.08286
F4 0.00071 -0.00145 0.00015
F5 0.00077 -0.00251 -0.00507
F6 0.00156 -0.00021 -0.00313
F7 -0.00185 0.00059 -0.00102
F8 -0.00049 0.00009 -0.00169
F9 -0.00003 0.00125 -0.00130
F10 0.00121 -0.00075 0.00133
F11 -0.00242 -0.00490 -0.00450
F12 0.00083 -0.00266 -0.00285
F13 0.00074 -0.00002 0.00162
F14 -0.00056 -0.00090 -0.00081
F15 -0.00044 0.00052 -0.00278
F16 0.00794 -0.00138 0.00634
F17 -0.00036 0.00113 -0.00179
F18 -0.00005 0.00143 -0.00071
F19 -0.00098 0.00012 0.00135
F20 0.00664 0.01257 -0.00445
F21 -0.00080 -0.00175 -0.00143
F22 -0.00288 0.01090 -0.00612
F23 0.00287 -0.00113 -0.01094
F24 -0.00093 0.00030 0.00065
F25 0.00001 -0.00287 0.00222
F26 -0.00473 -0.00596 0.00802
V1 0.00186 0.00404 0.01237
V2 0.00029 0.00334 -0.00453
V3 0.00234 0.00532 0.00954
V4 -0.00132 -0.00384 0.00621
V5 0.02431 0.01616 -0.07326
Sr1 -0.00070 -0.00252 0.00327
Sr2 0.00054 0.00011 0.00040
Sr3 -0.00475 -0.00782 -0.00522

F4 moved by 0.01500 0.00001 -0.00006; energy -46310.302081
F1 -0.00048 0.00056 0.00065
F2 -0.00146 0.00133 -0.00127
F3 -0.00059 -0.00025 -0.00047
F4 -0.19278 0.10769 -0.06819
F5 -0.00024 -0.00032 -0.00006
F6 0.00179 -0.00066 -0.00162
F7 0.01300 -0.01904 0.02113
F8 0.00018 -0.00173 -0.00072
F9 0.00067 0.00001 0.00073
F10 0.00119 -0.00075 0.00227
F11 0.02025 -0.00311 -0.01550
F12 -0.00861 0.00095 0.00852
F13 0.00137 0.00302 -0.00352
F14 0.00066 0.00123 0.00119
F15 0.00028 0.00126 -0.00387
F16 0.00095 -0.00123 -0.00091
F17 -0.00047 0.00018 0.00016
F18 -0.00050 -0.00068 0.00075
F19 -0.00256 -0.00413 0.00596
F20 -0.00096 -0.00127 -0.00021
F21 0.03303 0.01384 0.01162
F22 0.00184 -0.00254 0.00025
F23 -0.00654 -0.00533 -0.00475
F24 -0.00145 0.00005 0.00183
F25 -0.00210 -0.00143 0.00155
F26 -0.00053 -0.00170 -0.00043
V1 0.00286 -0.00459 0.00045
V2 0.00710 0.00442 -0.00601
V3 0.14140 -0.09695 0.04911
V4 -0.00139 0.00111 -0.00138
V5 -0.00102 0.00657 0.00470
Sr1 -0.00405 0.00411 0.00428
Sr2 0.00032 0.00158 -0.00789
Sr3 -0.00114 -0.00226 0.00165

F4 moved by -0.01500 -0.00001 0.00006; energy -46310.302114
F1 -0.00043 0.00069 -0.00033
F2 -0.00065 0.00037 -0.00211
F3 0.00009 0.00056 -0.00020
F4 0.18449 -0.10042 0.06428
F5 0.00027 -0.00151 -0.00113
F6 -0.00103 0.00027 0.00196
F7 -0.01511 0.01947 -0.01880
F8 0.00045 0.00130 0.00129
F9 0.00081 0.00031 0.00022
F10 0.00008 0.00006 -0.00230
F11 -0.01924 0.00336 0.01417
F12 0.00713 -0.00287 -0.00565
F13 -0.00204 -0.00322 0.00176
F14 -0.00105 -0.00092 -0.00062
F15 0.00075 -0.00248 0.00425
F16 -0.00040 0.00060 -0.00019
F17 -0.00020 -0.00099 -0.00007
F18 0.00025 0.00211 -0.00052
F19 0.00241 0.00341 -0.00701
F20 0.00196 0.00367 -0.00143
F21 -0.03281 -0.01384 -0.01142
F22 -0.00139 0.00296 -0.00181
F23 0.00718 0.00671 0.00488
F24 0.00086 -0.00040 -0.00190
F25 0.00126 -0.00229 -0.00137
F26 0.00043 0.00172 0.00060
V1 -0.00140 0.00673 0.00106
V2 -0.00630 0.00050 0.00825
V3 -0.13003 0.08552 -0.04409
V4 -0.00170 -0.00165 -0.00225
V5 -0.00078 -0.00521 -0.00036
Sr1 0.00380 -0.00306 -0.00297
Sr2 0.00090 -0.00258 0.00403
Sr3 0.00150 0.00105 -0.00020

F4 moved by 0.00242 0.01480 0.00000; energy -46310.302787
F1 -0.00064 0.00067 0.00009
F2 -0.00083 0.00037 -0.00257
F3 -0.00013 0.00059 0.00058
F4 0.07144 -0.10908 0.03863
F5 0.00029 -0.00153 -0.00089
F6 -0.00158 0.00115 0.00316
F7 -0.00925 0.01008 -0.01027
F8 0.00051 0.00149 0.00150
F9 0.00101 0.00023 0.00064
F10 -0.00035 0.00027 -0.00314
F11 -0.00675 -0.00069 0.00746
F12 -0.00063 -0.00357 -0.01596
F13 0.00344 0.00347 -0.00937
F14 -0.00064 -0.00072 -0.00050
F15 0.00133 -0.00352 0.00507
F16 -0.00002 0.00115 0.00079
F17 -0.00041 -0.00116 0.00035
F18 0.00030 0.00267 -0.00070
F19 0.00089 0.00387 -0.00851
F20 0.00288 0.00619 -0.00256
F21 0.00105 -0.01576 0.00092
F22 -0.00286 0.00574 -0.00228
F23 -0.00028 0.03387 0.00779
F24 0.00113 -0.00083 -0.00237
F25 -0.00016 -0.00454 -0.00077
F26 0.00060 0.00449 0.00163
V1 -0.00218 0.00904 0.00216
V2 -0.00208 0.00106 0.01476
V3 -0.05276 0.06879 -0.01649
V4 -0.00143 -0.00288 -0.00405
V5 -0.00133 -0.01590 -0.00640
Sr1 -0.00187 0.00558 0.00002
Sr2 0.00106 -0.00266 0.00338
Sr3 0.00027 0.00203 -0.00208

F4 moved by -0.00242 -0.01480 0.00000; energy -46310.302795
F1 -0.00027 0.00057 0.00023
F2 -0.00129 0.00134 -0.00082
F3 -0.00036 -0.00024 -0.00126
F4 -0.07332 0.10894 -0.03881
F5 -0.00026 -0.00032 -0.00033
F6 0.00231 -0.00153 -0.00276
F7 0.00662 -0.00929 0.01217
F8 0.00012 -0.00188 -0.00091
F9 0.00048 0.00009 0.00031
F10 0.00159 -0.00095 0.00302
F11 0.00740 0.00136 -0.00861
F12 -0.00063 0.00154 0.01907
F13 -0.00397 -0.00363 0.00739
F14 0.00023 0.00102 0.00103
F15 -0.00036 0.00226 -0.00466
F16 0.00051 -0.00170 -0.00191
F17 -0.00026 0.00031 -0.00027
F18 -0.00054 -0.00121 0.00091
F19 -0.00111 -0.00453 0.00730
F20 -0.00185 -0.00372 0.00089
F21 -0.00163 0.01500 -0.00140
F22 0.00331 -0.00529 0.00071
F23 0.00129 -0.03367 -0.00766
F24 -0.00168 0.00047 0.00223
F25 -0.00068 0.00076 0.00090
F26 -0.00070 -0.00443 -0.00146
V1 0.00367 -0.00683 -0.00059
V2 0.00288 0.00384 -0.01215
V3 0.05900 -0.07220 0.01858
V4 -0.00165 0.00232 0.00038
V5 -0.00040 0.01711 0.01085
Sr1 0.00137 -0.00394 0.00128
Sr2 0.00015 0.00160 -0.00710
Sr3 0.00006 -0.00323 0.00345

F4 moved by 0.00121 0.00562 0.01386; energy -46310.303081
F1 -0.00113 0.00099 0.00188
F2 -0.00007 0.00005 0.00071
F3 -0.00019 0.00085 0.00020
F4 -0.03686 0.00638 -0.06170
F5 -0.00076 0.00071 0.00244
F6 -0.00005 0.00040 0.00075
F7 0.00081 -0.00248 0.00096
F8 0.00061 0.00027 0.00062
F9 0.00117 0.00032 0.00175
F10 0.00158 -0.00105 0.00240
F11 -0.00151 0.00109 -0.00275
F12 0.00303 -0.01234 0.02378
F13 -0.00206 -0.00243 -0.00086
F14 -0.00067 -0.00069 0.00128
F15 0.00044 -0.00014 0.00404
F16 -0.00001 0.00057 -0.00015
F17 0.00013 0.00101 0.00053
F18 -0.00023 0.00041 0.00053
F19 0.00029 -0.00393 0.00108
F20 0.00150 0.00277 -0.00236
F21 0.01290 -0.00261 0.00229
F22 -0.00125 0.00241 -0.00201
F23 -0.00175 0.01322 -0.00120
F24 -0.00107 -0.00048 0.00162
F25 -0.00227 -0.00398 0.00598
F26 -0.00017 -0.00022 0.00068
V1 0.00091 -0.00077 -0.01030
V2 0.00198 0.00811 -0.00427
V3 0.03206 -0.00818 0.03553
V4 -0.00148 -0.00246 -0.00478
V5 -0.00085 -0.00529 0.00102
Sr1 -0.00554 0.00839 0.00894
Sr2 0.00030 0.00129 -0.00441
Sr3 0.00023 -0.00225 -0.00422

F4 moved by -0.00121 -0.00562 -0.01386; energy -46310.303066
F1 0.00022 0.00026 -0.00159
F2 -0.00204 0.00164 -0.00408
F3 -0.00030 -0.00053 -0.00086
F4 0.03846 -0.00750 0.06334
F5 0.00079 -0.00254 -0.00364
F6 0.00083 -0.00079 -0.00041
F7 -0.00336 0.00352 0.00105
F8 0.00000 -0.00067 -0.00006
F9 0.00031 0.00000 -0.00082
F10 -0.00034 0.00037 -0.00250
F11 0.00209 -0.00058 0.00200
F12 -0.00408 0.00966 -0.02015
F13 0.00139 0.00221 -0.00089
F14 0.00026 0.00098 -0.00074
F15 0.00052 -0.00108 -0.00353
F16 0.00054 -0.00118 -0.00095
F17 -0.00079 -0.00183 -0.00044
F18 -0.00002 0.00103 -0.00031
F19 -0.00050 0.00326 -0.00214
F20 -0.00050 -0.00033 0.00073
F21 -0.01282 0.00206 -0.00257
F22 0.00172 -0.00199 0.00046
F23 0.00254 -0.01205 0.00148
F24 0.00052 0.00013 -0.00174
F25 0.00152 0.00029 -0.00613
F26 0.00008 0.00030 -0.00049
V1 0.00056 0.00299 0.01176
V2 -0.00120 -0.00340 0.00677
V3 -0.03023 0.00589 -0.03649
V4 -0.00161 0.00189 0.00119
V5 -0.00094 0.00659 0.00328
Sr1 0.00539 -0.00745 -0.00784
Sr2 0.00092 -0.00233 0.00069
Sr3 0.00013 0.00108 0.00560

F5 moved by 0.01500 0.00001 -0.00006; energy -46310.303071
F1 -0.00098 0.00293 0.00017
F2 0.00842 -0.01131 -0.00340
F3 0.00297 0.00122 -0.00186
F4 0.00015 -0.00006 -0.00039
F5 -0.05811 0.03383 0.06929
F6 0.00075 0.00038 0.00039
F7 -0.00094 0.00025 0.00027
F8 0.00004 0.00004 0.00042
F9 0.00482 -0.00281 0.00405
F10 0.00079 -0.00073 0.00102
F11 0.00186 0.00024 -0.00418
F12 0.00025 -0.00750 -0.00686
F13 -0.00041 -0.00020 -0.00120
F14 -0.00494 0.00627 0.00803
F15 -0.00330 0.00184 0.00052
F16 -0.00170 0.00085 -0.00196
F17 0.01000 0.00567 -0.01142
F18 0.00000 0.00028 0.00029
F19 -0.00011 -0.00038 -0.00077
F20 0.00100 0.00190 -0.00165
F21 -0.00011 -0.00030 -0.00095
F22 -0.00016 0.00062 -0.00133
F23 -0.00006 -0.00056 -0.00128
F24 0.00015 -0.00172 0.00073
F25 -0.00006 -0.00306 -0.00009
F26 0.00002 0.00016 0.00083
V1 0.04421 -0.02130 -0.05522
V2 0.00006 0.00423 0.00045
V3 -0.00103 -0.00077 0.00765
V4 -0.00521 -0.00543 -0.00394
V5 -0.00033 -0.00143 0.00478
Sr1 0.00001 -0.00057 0.00232
Sr2 -0.00041 0.00195 -0.00290
Sr3 0.00240 -0.00459 -0.00181

F5 moved by -0.01500 -0.00001 0.00006; energy -46310.303068
F1 0.00003 -0.00169 0.00016
F2 -0.01032 0.01277 0.00001
F3 -0.00350 -0.00092 0.00127
F4 0.00067 -0.00069 0.00152
F5 0.05868 -0.03548 -0.06961
F6 0.00004 -0.00077 -0.00008
F7 -0.00162 0.00070 0.00170
F8 0.00057 -0.00046 0.00013
F9 -0.00338 0.00320 -0.00316
F10 0.00046 0.00005 -0.00110
F11 -0.00115 0.00026 0.00318
F12 -0.00165 0.00542 0.01019
F13 -0.00027 -0.00002 -0.00059
F14 0.00463 -0.00599 -0.00761
F15 0.00429 -0.00314 -0.00014
F16 0.00222 -0.00146 0.00084
F17 -0.01041 -0.00641 0.01106
F18 -0.00025 0.00117 -0.00008
F19 -0.00010 -0.00034 -0.00025
F20 -0.00001 0.00052 0.00003
F21 -0.00023 -0.00007 0.00065
F22 0.00064 -0.00022 -0.00019
F23 0.00079 0.00175 0.00144
F24 -0.00072 0.00138 -0.00084
F25 -0.00077 -0.00066 0.00018
F26 -0.00013 -0.00012 -0.00065
V1 -0.04376 0.02342 0.05623
V2 0.00078 0.00056 0.00201
V3 0.00416 -0.00221 -0.00743
V4 0.00219 0.00481 0.00036
V5 -0.00142 0.00281 -0.00048
Sr1 -0.00004 0.00134 -0.00115
Sr2 0.00160 -0.00300 -0.00083
Sr3 -0.00200 0.00343 0.00324

F5 moved by 0.00242 0.01480 0.00000; energy -46310.302732
F1 0.00638 0.01058 -0.00856
F2 -0.01293 0.01087 -0.00116
F3 -0.00172 -0.00295 0.00261
F4 0.00096 -0.00102 0.00238
F5 0.02414 -0.10823 -0.09877
F6 0.00166 -0.00064 -0.00171
F7 -0.00144 0.00111 0.00266
F8 -0.00170 -0.00009 -0.00141
F9 -0.00247 0.00354 -0.00372
F10 -0.00066 0.00183 -0.00271
F11 -0.00249 0.00027 0.00669
F12 -0.01004 0.00387 0.01900
F13 -0.00036 0.00029 -0.00058
F14 0.00502 0.01430 0.01301
F15 0.00378 -0.00955 0.00394
F16 0.00241 -0.00326 0.00236
F17 0.00148 -0.00907 -0.00665
F18 0.00057 0.00465 -0.00109
F19 -0.00031 0.00009 -0.00031
F20 0.00000 0.00025 -0.00001
F21 -0.00011 -0.00055 0.00104
F22 0.00103 -0.00070 0.00001
F23 0.00115 0.00247 0.00217
F24 -0.00112 0.00319 -0.00113
F25 -0.00090 0.00230 0.00082
F26 -0.00037 -0.00031 -0.00167
V1 -0.00939 0.07340 0.06638
V2 0.00213 -0.00477 0.00369
V3 0.00573 -0.00237 -0.01363
V4 -0.00447 -0.00085 0.01231
V5 -0.00242 0.00576 -0.00203
Sr1 -0.00016 0.00298 -0.00141
Sr2 0.00039 -0.01122 -0.00050
Sr3 -0.00374 0.01376 0.00797

F5 moved by -0.00242 -0.01480 0.00000; energy -46310.302762
F1 -0.00707 -0.00896 0.00865
F2 0.01106 -0.00931 -0.00212
F3 0.00122 0.00322 -0.00329
F4 -0.00014 0.00028 -0.00125
F5 -0.02474 0.10589 0.10017
F6 -0.00086 0.00023 0.00201
F7 -0.00112 -0.00017 -0.00070
F8 0.00228 -0.00033 0.00194
F9 0.00389 -0.00319 0.00460
F10 0.00191 -0.00249 0.00263
F11 0.00318 0.00022 -0.00765
F12 0.00874 -0.00591 -0.01579
F13 -0.00032 -0.00050 -0.00120
F14 -0.00555 -0.01439 -0.01299
F15 -0.00272 0.00825 -0.00344
F16 -0.00188 0.00262 -0.00349
F17 -0.00213 0.00809 0.00673
F18 -0.00081 -0.00320 0.00128
F19 0.00009 -0.00080 -0.00070
F20 0.00099 0.00218 -0.00162
F21 -0.00021 0.00020 -0.00133
F22 -0.00055 0.00111 -0.00155
F23 -0.00043 -0.00129 -0.00203
F24 0.00054 -0.00351 0.00102
F25 0.00006 -0.00598 -0.00072
F26 0.00027 0.00040 0.00184
V1 0.01165 -0.07140 -0.06784
V2 -0.00128 0.00948 -0.00125
V3 -0.00259 -0.00063 0.01385
V4 0.00132 0.00045 -0.01573
V5 0.00065 -0.00441 0.00641
Sr1 0.00013 -0.00221 0.00255
Sr2 0.00083 0.01017 -0.00323
Sr3 0.00363 -0.01412 -0.00577

F5 moved by 0.00121 0.00562 0.01386; energy -46310.301532
F1 0.00485 0.00440 -0.00967
F2 -0.01460 0.01456 -0.00857
F3 -0.00276 -0.00342 0.00635
F4 0.00112 -0.00095 0.00435
F5 0.06857 -0.14011 -0.23091
F6 0.00110 -0.00144 -0.00011
F7 -0.00161 0.00164 0.00415
F8 -0.00156 -0.00134 -0.00078
F9 -0.00234 0.00182 -0.00597
F10 -0.00136 0.00119 -0.00469
F11 -0.00446 0.00087 0.01138
F12 -0.01308 0.01165 0.03093
F13 0.00019 -0.00039 0.00066
F14 0.01030 0.01886 0.00432
F15 0.00592 -0.01167 0.02371
F16 0.00711 -0.00475 0.01317
F17 -0.00885 -0.01410 -0.00013
F18 0.00034 0.00338 -0.00125
F19 -0.00053 -0.00046 0.00073
F20 -0.00162 -0.00239 0.00333
F21 0.00077 0.00075 0.00306
F22 0.00304 -0.00249 0.00258
F23 0.00288 0.00629 0.00621
F24 -0.00088 0.00393 -0.00304
F25 -0.00132 0.00317 0.00073
F26 0.00040 -0.00346 -0.00065
V1 -0.04937 0.10185 0.17354
V2 0.00223 -0.00098 0.00435
V3 0.00812 -0.00665 -0.02641
V4 -0.00247 0.00749 0.01189
V5 -0.00844 0.01090 -0.01653
Sr1 -0.00019 0.00653 -0.00920
Sr2 0.00046 -0.01162 0.00235
Sr3 -0.00194 0.00689 0.01012

F5 moved by -0.00121 -0.00562 -0.01386; energy -46310.301479
F1 -0.00581 -0.00326 0.01000
F2 0.01262 -0.01299 0.00536
F3 0.00228 0.00371 -0.00706
F4 -0.00031 0.00022 -0.00326
F5 -0.07478 0.14708 0.24396
F6 -0.00036 0.00106 0.00050
F7 -0.00092 -0.00075 -0.00217
F8 0.00222 0.00094 0.00138
F9 0.00387 -0.00158 0.00693
F10 0.00259 -0.00185 0.00456
F11 0.00519 -0.00038 -0.01243
F12 0.01196 -0.01402 -0.02817
F13 -0.00089 0.00018 -0.00248
F14 -0.01100 -0.01898 -0.00373
F15 -0.00520 0.01092 -0.02386
F16 -0.00650 0.00406 -0.01394
F17 0.00815 0.01341 0.00053
F18 -0.00060 -0.00200 0.00149
F19 0.00033 -0.00025 -0.00177
F20 0.00261 0.00480 -0.00496
F21 -0.00109 -0.00109 -0.00337
F22 -0.00255 0.00289 -0.00412
F23 -0.00217 -0.00515 -0.00610
F24 0.00030 -0.00424 0.00288
F25 0.00046 -0.00684 -0.00066
F26 -0.00051 0.00351 0.00078
V1 0.05807 -0.10981 -0.18737
V2 -0.00135 0.00565 -0.00176
V3 -0.00512 0.00369 0.02683
V4 -0.00057 -0.00787 -0.01577
V5 0.00657 -0.00943 0.02098
Sr1 0.00018 -0.00586 0.01041
Sr2 0.00075 0.01067 -0.00613
Sr3 0.00162 -0.00652 -0.00748

F6 moved by 0.01500 0.00001 -0.00006; energy -46310.302596
F1 0.01495 -0.00183 -0.01227
F2 -0.00021 0.00060 -0.00149
F3 0.00061 0.00163 -0.00230
F4 0.00185 -0.00262 0.00086
F5 0.00036 0.00032 -0.00034
F6 -0.12167 0.03352 0.12776
F7 -0.00060 -0.00024 0.00256
F8 0.04638 -0.00713 0.00114
F9 -0.00451 0.00075 0.00577
F10 -0.00067 -0.00084 -0.00344
F11 0.00063 0.00011 -0.00150
F12 -0.00130 -0.00109 0.00382
F13 -0.00176 -0.00060 -0.00394
F14 -0.00004 -0.00035 0.00065
F15 0.00548 -0.00482 0.00541
F16 -0.00084 0.00080 -0.00168
F17 0.00231 0.01244 -0.00639
F18 -0.00438 -0.00942 -0.00174
F19 0.00197 -0.00108 -0.00534
F20 0.00281 0.00128 0.00201
F21 -0.00219 -0.00354 -0.00003
F22 -0.00230 0.00295 -0.00495
F23 0.00011 0.00086 -0.00002
F24 0.00102 -0.00106 -0.00218
F25 -0.00080 -0.00306 -0.00134
F26 -0.00046 -0.00102 -0.00118
V1 -0.00543 -0.00078 -0.00451
V2 0.00017 0.00516 0.01025
V3 0.00166 0.00139 -0.00199
V4 0.05768 -0.01361 -0.10494
V5 0.00313 -0.00300 0.00823
Sr1 0.00871 -0.00609 -0.00923
Sr2 -0.00143 0.00260 -0.00371
Sr3 -0.00120 -0.00230 0.00604

F6 moved by -0.01500 -0.00001 0.00006; energy -46310.302583
F1 -0.01604 0.00314 0.01275
F2 -0.00189 0.00109 -0.00189
F3 -0.00109 -0.00131 0.00162
F4 -0.00099 0.00182 0.00027
F5 -0.00035 -0.00214 -0.00086
F6 0.12279 -0.03444 -0.13201
F7 -0.00195 0.00118 -0.00060
F8 -0.04608 0.00705 -0.00009
F9 0.00570 -0.00042 -0.00492
F10 0.00192 0.00017 0.00335
F11 0.00009 0.00038 0.00046
F12 -0.00002 -0.00104 -0.00061
F13 0.00107 0.00037 0.00214
F14 -0.00037 0.00064 -0.00011
F15 -0.00439 0.00350 -0.00496
F16 0.00136 -0.00140 0.00058
F17 -0.00282 -0.01316 0.00645
F18 0.00426 0.01081 0.00192
F19 -0.00215 0.00035 0.00423
F20 -0.00182 0.00119 -0.00372
F21 0.00184 0.00322 -0.00025
F22 0.00273 -0.00250 0.00338
F23 0.00061 0.00032 0.00016
F24 -0.00158 0.00069 0.00204
F25 -0.00002 -0.00067 0.00143
F26 0.00036 0.00109 0.00135
V1 0.00685 0.00291 0.00596
V2 0.00062 -0.00034 -0.00772
V3 0.00141 -0.00435 0.00228
V4 -0.06135 0.01368 0.10626
V5 -0.00487 0.00434 -0.00391
Sr1 -0.00807 0.00634 0.00967
Sr2 0.00268 -0.00365 -0.00005
Sr3 0.00156 0.00110 -0.00460

F6 moved by 0.00242 0.01480 0.00000; energy -46310.303211
F1 -0.00234 0.00007 0.00239
F2 -0.00202 0.00273 -0.00232
F3 -0.00025 0.00025 -0.00057
F4 0.00017 0.00069 0.00070
F5 0.00063 -0.00123 -0.00172
F6 0.01364 -0.04244 -0.01681
F7 -0.00232 0.00345 -0.00065
F8 0.00219 -0.00693 -0.00096
F9 0.00264 -0.00422 0.00404
F10 0.00121 -0.00006 0.00188
F11 0.00008 0.00081 0.00017
F12 -0.00063 0.00028 0.00173
F13 0.00035 -0.00012 0.00076
F14 0.00104 0.00249 0.00016
F15 -0.00164 0.00195 -0.00184
F16 0.00010 -0.00020 -0.00073
F17 0.00635 0.00692 -0.01335
F18 -0.00643 0.01311 0.01297
F19 -0.00070 -0.00024 0.00108
F20 -0.00086 -0.00060 -0.00169
F21 0.00113 0.01002 0.00257
F22 0.00008 0.00009 -0.00227
F23 0.00088 0.00216 0.00004
F24 -0.00073 0.00012 0.00116
F25 -0.00037 -0.00175 0.00050
F26 -0.00008 -0.00001 0.00002
V1 -0.00065 -0.00614 0.00375
V2 0.00021 0.00208 -0.00289
V3 0.00038 -0.01061 -0.00023
V4 -0.00501 0.02471 0.00944
V5 0.00024 0.00037 0.00378
Sr1 -0.00697 0.00660 0.00381
Sr2 -0.00044 -0.00480 -0.00455
Sr3 0.00014 0.00040 -0.00037

F6 moved by -0.00242 -0.01480 0.00000; energy -46310.303211
F1 0.00169 0.00118 -0.00233
F2 -0.00009 -0.00104 -0.00105
F3 -0.00023 0.00008 -0.00012
F4 0.00063 -0.00143 0.00041
F5 -0.00061 -0.00057 0.00053
F6 -0.01379 0.04282 0.01885
F7 -0.00023 -0.00253 0.00262
F8 -0.00138 0.00647 0.00159
F9 -0.00106 0.00450 -0.00315
F10 0.00003 -0.00063 -0.00197
F11 0.00066 -0.00031 -0.00124
F12 -0.00070 -0.00239 0.00149
F13 -0.00105 -0.00010 -0.00258
F14 -0.00144 -0.00220 0.00039
F15 0.00268 -0.00320 0.00225
F16 0.00042 -0.00040 -0.00038
F17 -0.00720 -0.00784 0.01388
F18 0.00588 -0.01146 -0.01229
F19 0.00050 -0.00049 -0.00212
F20 0.00187 0.00300 0.00007
F21 -0.00147 -0.01075 -0.00298
F22 0.00039 0.00033 0.00070
F23 -0.00017 -0.00099 0.00008
F24 0.00017 -0.00049 -0.00129
F25 -0.00047 -0.00199 -0.00043
F26 -0.00002 0.00005 0.00014
V1 0.00214 0.00824 -0.00235
V2 0.00063 0.00275 0.00543
V3 0.00276 0.00769 0.00056
V4 0.00279 -0.02583 -0.01538
V5 -0.00200 0.00098 0.00063
Sr1 0.00691 -0.00572 -0.00258
Sr2 0.00162 0.00382 0.00076
Sr3 0.00017 -0.00162 0.00185

F6 moved by 0.00121 0.00562 0.01386; energy -46310.301742
F1 -0.01531 0.00172 0.01159
F2 -0.00212 0.00135 -0.00181
F3 -0.00263 -0.00374 0.00463
F4 -0.00129 0.00300 0.00013
F5 0.00045 -0.00283 -0.00066
F6 0.12736 -0.05257 -0.24753
F7 -0.00303 0.00334 -0.00292
F8 -0.02529 0.00002 -0.01590
F9 0.02041 -0.00059 0.02304
F10 0.00284 0.00033 0.00631
F11 -0.00027 0.00060 0.00158
F12 0.00103 -0.00108 -0.00317
F13 0.00259 0.00109 0.00610
F14 -0.00018 0.00155 -0.00017
F15 -0.00300 0.00195 -0.00669
F16 0.00302 -0.00368 0.00275
F17 -0.00724 -0.01928 0.00074
F18 -0.00408 0.02153 0.00343
F19 -0.00299 0.00113 0.00624
F20 0.00349 -0.00704 0.01051
F21 0.00225 0.01248 0.00078
F22 0.00302 -0.00419 0.00567
F23 0.00044 -0.00031 -0.00031
F24 -0.00272 0.00236 0.00525
F25 0.00001 0.00063 0.00302
F26 0.00071 0.00282 0.00327
V1 0.00746 0.00348 0.00741
V2 0.00025 -0.00415 -0.01761
V3 0.00054 -0.01049 0.00468
V4 -0.09666 0.04236 0.21180
V5 -0.00334 0.01231 -0.01435
Sr1 -0.00507 0.00204 0.00531
Sr2 -0.00080 -0.01001 -0.00059
Sr3 0.00016 0.00381 -0.01252

F6 moved by -0.00121 -0.00562 -0.01386; energy -46310.301802
F1 0.01320 -0.00004 -0.00973
F2 -0.00001 0.00039 -0.00160
F3 0.00214 0.00405 -0.00531
F4 0.00214 -0.00380 0.00102
F5 -0.00046 0.00093 -0.00062
F6 -0.11663 0.05085 0.23369
F7 0.00053 -0.00251 0.00495
F8 0.02714 -0.00078 0.01671
F9 -0.01952 0.00096 -0.02233
F10 -0.00156 -0.00095 -0.00634
F11 0.00098 -0.00011 -0.00258
F12 -0.00237 -0.00102 0.00641
F13 -0.00328 -0.00132 -0.00791
F14 -0.00021 -0.00123 0.00069
F15 0.00390 -0.00299 0.00699
F16 -0.00251 0.00309 -0.00385
F17 0.00671 0.01848 -0.00089
F18 0.00391 -0.01926 -0.00309
F19 0.00277 -0.00185 -0.00727
F20 -0.00267 0.00963 -0.01226
F21 -0.00259 -0.01306 -0.00107
F22 -0.00254 0.00467 -0.00727
F23 0.00029 0.00149 0.00049
F24 0.00215 -0.00272 -0.00543
F25 -0.00080 -0.00434 -0.00290
F26 -0.00081 -0.00273 -0.00309
V1 -0.00593 -0.00157 -0.00564
V2 0.00051 0.00889 0.02007
V3 0.00252 0.00770 -0.00451
V4 0.08330 -0.04233 -0.20220
V5 0.00159 -0.01105 0.01865
Sr1 0.00567 -0.00175 -0.00487
Sr2 0.00214 0.00913 -0.00285
Sr3 0.00032 -0.00493 0.01395

F7 moved by 0.01500 0.00001 -0.00006; energy -46310.302606
F1 -0.00052 0.00002 0.00150
F2 -0.00210 0.00192 -0.00269
F3 -0.00013 0.00058 0.00009
F4 0.01427 -0.01063 0.00584
F5 0.00035 -0.00113 -0.00091
F6 0.00105 -0.00135 -0.00134
F7 -0.11910 0.09461 -0.06058
F8 0.00238 -0.00353 0.00104
F9 0.00075 -0.00070 0.00145
F10 0.00170 -0.00053 0.00212
F11 -0.00474 0.00010 0.00691
F12 0.02292 -0.01753 -0.01660
F13 0.00002 -0.00076 0.00069
F14 0.00437 0.00475 0.00304
F15 0.00091 -0.00142 -0.00159
F16 0.00089 0.00021 -0.00005
F17 -0.00045 -0.00161 -0.00014
F18 0.00091 -0.00034 0.00033
F19 -0.00061 -0.00087 0.00063
F20 0.00135 0.00126 -0.00216
F21 -0.00587 -0.00304 -0.00162
F22 -0.00092 0.00087 -0.00146
F23 0.01644 0.00813 0.01514
F24 -0.00153 -0.00042 0.00271
F25 -0.00050 -0.00248 0.00112
F26 0.00009 0.00068 0.00075
V1 -0.00381 0.00078 0.00863
V2 0.00073 0.00348 -0.00417
V3 0.07470 -0.07787 0.05830
V4 -0.00380 0.00423 -0.00320
V5 -0.00224 -0.00533 0.00019
Sr1 -0.00080 0.00606 0.00248
Sr2 0.00286 0.00225 -0.01368
Sr3 0.00046 -0.00044 -0.00276

F7 moved by -0.01500 -0.00001 0.00006; energy -46310.302631
F1 -0.00040 0.00124 -0.00118
F2 0.00001 -0.00024 -0.00069
F3 -0.00035 -0.00025 -0.00077
F4 -0.01368 0.00992 -0.00457
F5 -0.00033 -0.00068 -0.00027
F6 -0.00027 0.00096 0.00166
F7 0.11926 -0.09869 0.06604
F8 -0.00176 0.00310 -0.00046
F9 0.00074 0.00103 -0.00051
F10 -0.00045 -0.00016 -0.00220
F11 0.00549 0.00018 -0.00748
F12 -0.02475 0.01601 0.02003
F13 -0.00070 0.00054 -0.00250
F14 -0.00478 -0.00443 -0.00245
F15 0.00009 0.00021 0.00198
F16 -0.00038 -0.00081 -0.00108
F17 -0.00021 0.00080 0.00023
F18 -0.00114 0.00177 -0.00009
F19 0.00040 0.00014 -0.00166
F20 -0.00035 0.00116 0.00051
F21 0.00570 0.00260 0.00147
F22 0.00142 -0.00047 -0.00006
F23 -0.01603 -0.00712 -0.01544
F24 0.00097 0.00006 -0.00283
F25 -0.00032 -0.00126 -0.00103
F26 -0.00019 -0.00063 -0.00058
V1 0.00524 0.00136 -0.00722
V2 0.00010 0.00134 0.00666
V3 -0.07351 0.07966 -0.06200
V4 0.00069 -0.00480 -0.00041
V5 0.00039 0.00675 0.00422
Sr1 0.00079 -0.00533 -0.00129
Sr2 -0.00155 -0.00325 0.00984
Sr3 -0.00011 -0.00077 0.00412

F7 moved by 0.00242 0.01480 0.00000; energy -46310.302636
F1 -0.00015 0.00191 -0.00194
F2 0.00063 -0.00095 -0.00045
F3 -0.00087 -0.00089 0.00012
F4 -0.01657 0.01104 -0.00526
F5 -0.00015 -0.00029 0.00036
F6 -0.00021 0.00270 0.00187
F7 0.07761 -0.13150 0.07427
F8 -0.00297 0.00479 -0.00096
F9 0.00033 0.00156 -0.00125
F10 -0.00096 -0.00018 -0.00321
F11 0.00190 0.00192 -0.01675
F12 -0.01337 0.00040 0.01441
F13 -0.00169 0.00135 -0.00443
F14 -0.00159 -0.00275 0.00186
F15 0.00131 -0.00009 0.00299
F16 0.00150 -0.00160 0.00032
F17 0.00031 0.00316 0.00033
F18 0.00168 0.00414 -0.00224
F19 0.00059 0.00058 -0.00221
F20 0.00014 0.00231 0.00047
F21 0.00333 0.02249 -0.00194
F22 0.00164 0.00080 0.00086
F23 0.00363 -0.00697 0.00413
F24 0.00154 0.00012 -0.00395
F25 -0.00044 -0.00128 -0.00154
F26 0.00021 0.00100 0.00034
V1 0.00032 0.00083 -0.00855
V2 0.00060 -0.00011 0.00995
V3 -0.05680 0.10386 -0.06848
V4 0.00057 -0.01111 0.00159
V5 -0.00260 0.00222 -0.00301
Sr1 -0.00049 -0.01212 -0.00081
Sr2 0.00127 0.00272 0.00712
Sr3 -0.00024 -0.00013 0.00598

F7 moved by -0.00242 -0.01480 0.00000; energy -46310.302642
F1 -0.00078 -0.00067 0.00227
F2 -0.00275 0.00266 -0.00294
F3 0.00037 0.00121 -0.00078
F4 0.01694 -0.01121 0.00652
F5 0.00018 -0.00157 -0.00158
F6 0.00096 -0.00312 -0.00151
F7 -0.07541 0.12887 -0.06835
F8 0.00366 -0.00528 0.00156
F9 0.00117 -0.00125 0.00221
F10 0.00222 -0.00049 0.00313
F11 -0.00110 -0.00167 0.01590
F12 0.01198 -0.00263 -0.01138
F13 0.00101 -0.00157 0.00261
F14 0.00118 0.00304 -0.00132
F15 -0.00030 -0.00118 -0.00259
F16 -0.00098 0.00102 -0.00142
F17 -0.00099 -0.00403 -0.00024
F18 -0.00196 -0.00269 0.00249
F19 -0.00080 -0.00130 0.00117
F20 0.00088 0.00014 -0.00213
F21 -0.00397 -0.02221 0.00139
F22 -0.00122 -0.00036 -0.00243
F23 -0.00268 0.00829 -0.00376
F24 -0.00211 -0.00047 0.00385
F25 -0.00038 -0.00245 0.00162
F26 -0.00031 -0.00091 -0.00016
V1 0.00117 0.00142 0.01012
V2 0.00021 0.00488 -0.00745
V3 0.05568 -0.10410 0.06465
V4 -0.00367 0.01062 -0.00529
V5 0.00082 -0.00105 0.00732
Sr1 0.00048 0.01289 0.00201
Sr2 -0.00006 -0.00385 -0.01087
Sr3 0.00058 -0.00104 -0.00463

F7 moved by 0.00121 0.00562 0.01386; energy -46310.303048
F1 -0.00014 -0.00042 0.00126
F2 -0.00179 0.00216 -0.00095
F3 -0.00080 0.00011 0.00174
F4 0.01275 -0.00990 0.00211
F5 -0.00069 0.00100 0.00230
F6 0.00163 -0.00089 -0.00259
F7 -0.03340 0.02919 -0.07693
F8 0.00059 -0.00157 -0.00131
F9 0.00046 -0.00094 0.00152
F10 0.00274 -0.00081 0.00409
F11 -0.00022 -0.00671 0.01131
F12 -0.01356 0.00802 -0.00185
F13 0.00050 -0.00067 0.00142
F14 0.00530 0.00526 0.00452
F15 -0.00071 0.00152 -0.00203
F16 0.00070 0.00045 0.00113
F17 0.00022 0.00038 -0.00015
F18 -0.00103 -0.00233 0.00035
F19 -0.00090 -0.00057 0.00110
F20 0.00112 0.00269 -0.00171
F21 -0.00204 -0.00052 -0.00662
F22 0.00013 0.00166 -0.00026
F23 0.01523 0.00675 0.01024
F24 -0.00246 -0.00067 0.00458
F25 -0.00039 -0.00323 0.00171
F26 0.00044 0.00223 0.00225
V1 -0.00092 -0.00732 -0.00175
V2 0.00034 0.00340 -0.00810
V3 0.01919 -0.02528 0.05570
V4 -0.00242 0.00326 0.00040
V5 -0.00185 -0.00784 -0.00560
Sr1 -0.00068 0.00165 0.00475
Sr2 0.00175 -0.00038 0.00417
Sr3 0.00093 0.00026 -0.00678

F7 moved by -0.00121 -0.00562 -0.01386; energy -46310.303025
F1 -0.00074 0.00164 -0.00096
F2 -0.00034 -0.00043 -0.00244
F3 0.00031 0.00021 -0.00239
F4 -0.01198 0.00910 -0.00128
F5 0.00072 -0.00283 -0.00350
F6 -0.00084 0.00048 0.00288
F7 0.03104 -0.02847 0.07760
F8 0.00003 0.00115 0.00184
F9 0.00100 0.00124 -0.00059
F10 -0.00146 0.00012 -0.00413
F11 0.00074 0.00760 -0.01258
F12 0.01217 -0.01017 0.00475
F13 -0.00117 0.00045 -0.00316
F14 -0.00553 -0.00482 -0.00383
F15 0.00169 -0.00272 0.00236
F16 -0.00017 -0.00106 -0.00222
F17 -0.00088 -0.00120 0.00023
F18 0.00078 0.00374 -0.00015
F19 0.00068 -0.00015 -0.00210
F20 -0.00014 -0.00026 0.00008
F21 0.00164 -0.00008 0.00622
F22 0.00034 -0.00125 -0.00129
F23 -0.01489 -0.00542 -0.01024
F24 0.00186 0.00031 -0.00463
F25 -0.00044 -0.00050 -0.00161
F26 -0.00053 -0.00215 -0.00206
V1 0.00235 0.00939 0.00336
V2 0.00050 0.00140 0.01046
V3 -0.01574 0.02255 -0.05402
V4 -0.00068 -0.00377 -0.00393
V5 0.00008 0.00914 0.00990
Sr1 0.00069 -0.00086 -0.00357
Sr2 -0.00046 -0.00099 -0.00716
Sr3 -0.00059 -0.00144 0.00814

F8 moved by 0.01500 0.00001 -0.00006; energy -46310.302285
F1 -0.01342 0.00448 0.02490
F2 -0.00121 0.00049 -0.00213
F3 -0.00103 -0.00100 0.00106
F4 0.00028 -0.00016 0.00082
F5 -0.00029 -0.00292 -0.00185
F6 0.04729 -0.00619 -0.03128
F7 0.00083 -0.00325 0.00262
F8 -0.16509 0.00235 -0.08180
F9 0.01703 0.00139 0.01079
F10 0.00120 0.00061 0.00181
F11 -0.00001 0.00000 0.00100
F12 -0.00043 -0.00105 0.00055
F13 0.00048 0.00014 0.00054
F14 -0.00158 -0.00106 -0.00026
F15 -0.00159 0.00883 -0.00405
F16 0.00090 -0.00109 0.00034
F17 -0.00234 -0.00759 0.00139
F18 0.01198 0.01725 0.00934
F19 -0.00147 0.00007 0.00187
F20 -0.00175 0.00072 -0.00030
F21 0.00001 -0.00143 -0.00085
F22 0.00158 -0.00046 0.00031
F23 0.00052 0.00066 0.00052
F24 -0.00055 0.00122 -0.00006
F25 0.00018 -0.00056 0.00141
F26 0.00020 0.00097 0.00087
V1 0.00682 0.00317 0.00764
V2 -0.00008 -0.00039 -0.00344
V3 -0.00002 0.00177 -0.00130
V4 0.10339 -0.01885 0.06246
V5 -0.00120 0.00220 -0.00161
Sr1 -0.00356 -0.00339 -0.00331
Sr2 0.00123 0.00154 0.00620
Sr3 0.00172 0.00149 -0.00419

F8 moved by -0.01500 -0.00001 0.00006; energy -46310.302310
F1 0.01108 -0.00281 -0.02299
F2 -0.00091 0.00123 -0.00128
F3 0.00052 0.00129 -0.00171
F4 0.00054 -0.00060 0.00031
F5 0.00025 0.00102 0.00060
F6 -0.04498 0.00530 0.02886
F7 -0.00332 0.00413 -0.00063
F8 0.15877 -0.00134 0.07631
F9 -0.01665 -0.00083 -0.01040
F10 0.00011 -0.00123 -0.00179
F11 0.00073 0.00048 -0.00202
F12 -0.00091 -0.00106 0.00266
F13 -0.00115 -0.00035 -0.00231
F14 0.00118 0.00136 0.00076
F15 0.00266 -0.00980 0.00433
F16 -0.00037 0.00047 -0.00143
F17 0.00180 0.00686 -0.00130
F18 -0.01178 -0.01503 -0.00862
F19 0.00124 -0.00078 -0.00288
F20 0.00260 0.00168 -0.00118
F21 -0.00037 0.00096 0.00051
F22 -0.00112 0.00090 -0.00189
F23 0.00019 0.00051 -0.00037
F24 -0.00003 -0.00158 -0.00010
F25 -0.00097 -0.00314 -0.00128
F26 -0.00030 -0.00087 -0.00067
V1 -0.00524 -0.00115 -0.00581
V2 0.00082 0.00513 0.00580
V3 0.00313 -0.00464 0.00157
V4 -0.09880 0.01566 -0.05921
V5 -0.00046 -0.00082 0.00587
Sr1 0.00302 0.00399 0.00428
Sr2 -0.00008 -0.00237 -0.00962
Sr3 -0.00119 -0.00262 0.00560

F8 moved by 0.00242 0.01480 0.00000; energy -46310.303067
F1 -0.00029 -0.00474 0.00090
F2 -0.00371 0.00475 -0.00275
F3 -0.00027 0.00002 -0.00045
F4 -0.00111 0.00160 0.00045
F5 0.00020 -0.00113 -0.00205
F6 0.00076 -0.00665 -0.00137
F7 -0.00425 0.00547 -0.00220
F8 -0.02345 -0.05578 -0.00754
F9 0.00036 -0.00644 0.00158
F10 0.00150 -0.00019 0.00188
F11 0.00032 0.00070 -0.00085
F12 -0.00165 0.00102 0.00292
F13 0.00047 0.00005 0.00063
F14 0.00254 0.00496 -0.00024
F15 0.00222 0.02355 -0.00754
F16 0.00035 -0.00047 -0.00071
F17 -0.00253 -0.00080 -0.00291
F18 0.01806 0.00292 0.01128
F19 -0.00135 -0.00011 0.00165
F20 0.00027 -0.00074 -0.00135
F21 0.00102 0.00236 0.00032
F22 0.00077 -0.00081 -0.00041
F23 0.00044 0.00079 -0.00064
F24 -0.00128 -0.00059 0.00210
F25 -0.00045 -0.00185 0.00034
F26 -0.00002 0.00018 0.00013
V1 0.00533 -0.01297 0.00905
V2 0.00097 0.00182 -0.00302
V3 0.00449 -0.00913 0.00182
V4 -0.00010 0.04416 -0.00143
V5 -0.00132 0.00192 0.00303
Sr1 0.00091 0.00585 0.00033
Sr2 0.00075 -0.00021 -0.00389
Sr3 0.00006 0.00043 0.00094

F8 moved by -0.00242 -0.01480 0.00000; energy -46310.303070
F1 -0.00071 0.00602 -0.00085
F2 0.00161 -0.00306 -0.00061
F3 -0.00022 0.00029 -0.00022
F4 0.00193 -0.00234 0.00066
F5 -0.00019 -0.00066 0.00089
F6 -0.00019 0.00632 0.00178
F7 0.00165 -0.00448 0.00412
F8 0.02526 0.05556 0.00861
F9 0.00089 0.00679 -0.00077
F10 -0.00024 -0.00050 -0.00195
F11 0.00041 -0.00020 -0.00021
F12 0.00033 -0.00314 0.00027
F13 -0.00116 -0.00027 -0.00243
F14 -0.00294 -0.00467 0.00080
F15 -0.00144 -0.02574 0.00812
F16 0.00018 -0.00014 -0.00040
F17 0.00200 0.00010 0.00304
F18 -0.01767 -0.00139 -0.01071
F19 0.00115 -0.00061 -0.00269
F20 0.00070 0.00314 -0.00024
F21 -0.00135 -0.00271 -0.00063
F22 -0.00030 0.00123 -0.00112
F23 0.00028 0.00037 0.00077
F24 0.00071 0.00020 -0.00220
F25 -0.00039 -0.00189 -0.00026
F26 -0.00009 -0.00012 0.00005
V1 -0.00395 0.01511 -0.00774
V2 -0.00014 0.00302 0.00551
V3 -0.00138 0.00613 -0.00145
V4 -0.00377 -0.04449 -0.00286
V5 -0.00045 -0.00055 0.00131
Sr1 -0.00107 -0.00534 0.00048
Sr2 0.00032 -0.00037 0.00040
Sr3 0.00028 -0.00165 0.00054

F8 moved by 0.00121 0.00562 0.01386; energy -46310.302621
F1 0.01003 -0.00180 0.03575
F2 -0.00306 0.00318 -0.00248
F3 -0.00191 -0.00250 0.00280
F4 -0.00107 0.00163 0.00043
F5 0.00022 -0.00263 -0.00164
F6 0.00191 -0.00406 -0.01663
F7 -0.00165 0.00096 -0.00128
F8 -0.08725 -0.01629 -0.11459
F9 0.00627 -0.00249 0.01259
F10 0.00245 0.00044 0.00407
F11 0.00001 0.00022 0.00076
F12 -0.00020 -0.00065 -0.00042
F13 0.00162 0.00068 0.00319
F14 0.00137 0.00318 -0.00044
F15 -0.00019 0.01030 -0.00856
F16 0.00183 -0.00246 0.00150
F17 -0.00206 -0.00606 -0.00287
F18 0.01234 0.00860 0.00253
F19 -0.00278 0.00070 0.00442
F20 -0.00595 -0.00306 0.01007
F21 0.00101 0.00170 -0.00079
F22 0.00188 -0.00145 0.00125
F23 0.00005 -0.00037 -0.00031
F24 -0.00223 0.00104 0.00361
F25 0.00020 -0.00003 0.00241
F26 0.00034 0.00221 0.00226
V1 0.00560 -0.00320 0.00958
V2 0.00077 -0.00274 -0.01075
V3 0.00252 -0.00382 0.00240
V4 0.05844 0.01024 0.06873
V5 0.00041 0.00753 -0.00750
Sr1 -0.00148 -0.00030 0.00094
Sr2 -0.00059 -0.00174 0.00614
Sr3 0.00118 0.00296 -0.00717

F8 moved by -0.00121 -0.00562 -0.01386; energy -46310.302621
F1 -0.01054 0.00288 -0.03433
F2 0.00094 -0.00146 -0.00090
F3 0.00143 0.00283 -0.00349
F4 0.00194 -0.00243 0.00070
F5 -0.00019 0.00081 0.00041
F6 -0.00127 0.00364 0.01736
F7 -0.00087 -0.00008 0.00328
F8 0.08446 0.01694 0.11362
F9 -0.00484 0.00287 -0.01159
F10 -0.00122 -0.00112 -0.00421
F11 0.00071 0.00027 -0.00178
F12 -0.00114 -0.00146 0.00365
F13 -0.00234 -0.00091 -0.00502
F14 -0.00176 -0.00286 0.00099
F15 0.00118 -0.01145 0.00901
F16 -0.00132 0.00187 -0.00262
F17 0.00144 0.00538 0.00286
F18 -0.01240 -0.00709 -0.00235
F19 0.00262 -0.00143 -0.00551
F20 0.00710 0.00558 -0.01198
F21 -0.00136 -0.00209 0.00051
F22 -0.00142 0.00189 -0.00280
F23 0.00068 0.00156 0.00048
F24 0.00168 -0.00140 -0.00376
F25 -0.00102 -0.00370 -0.00232
F26 -0.00044 -0.00217 -0.00210
V1 -0.00412 0.00519 -0.00811
V2 0.00005 0.00755 0.01335
V3 0.00053 0.00092 -0.00219
V4 -0.05802 -0.01198 -0.07167
V5 -0.00221 -0.00627 0.01189
Sr1 0.00111 0.00042 -0.00063
Sr2 0.00150 0.00140 -0.00938
Sr3 -0.00084 -0.00415 0.00863

F9 moved by 0.01500 0.00001 -0.00006; energy -46310.302203
F1 0.06028 -0.00602 -0.02568
F2 -0.00114 0.00141 -0.00217
F3 -0.00156 -0.00132 0.00119
F4 0.00034 -0.00010 0.00091
F5 0.00405 -0.00481 -0.00271
F6 -0.00424 0.00248 0.02024
F7 -0.00127 0.00004 0.00085
F8 0.01764 -0.00328 0.00615
F9 -0.17437 0.00242 -0.10339
F10 -0.00034 -0.00076 -0.00152
F11 -0.00088 0.00037 0.00263
F12 -0.00045 -0.00160 0.00127
F13 -0.00011 0.00020 0.00056
F14 0.00200 0.00250 0.00004
F15 0.00171 -0.00071 -0.00136
F16 0.00199 -0.00242 0.00113
F17 0.00489 0.01313 0.00264
F18 0.00026 -0.01369 0.00227
F19 -0.00086 0.00002 0.00082
F20 -0.00014 -0.00012 0.00151
F21 0.00023 0.00143 0.00051
F22 0.00109 -0.00062 0.00062
F23 0.00048 0.00065 0.00083
F24 -0.00306 0.00586 0.00601
F25 -0.00154 -0.00162 -0.00041
F26 -0.00004 0.00055 0.00069
V1 -0.00598 -0.00094 0.00480
V2 0.00533 0.00056 -0.00129
V3 0.00172 -0.00204 -0.00260
V4 0.09856 0.00906 0.09110
V5 -0.00191 0.00364 -0.00310
Sr1 0.00166 -0.00237 -0.00323
Sr2 -0.00327 -0.00315 0.00271
Sr3 -0.00105 0.00123 -0.00201

F9 moved by -0.01500 -0.00001 0.00006; energy -46310.302148
F1 -0.06232 0.00773 0.02764
F2 -0.00097 0.00029 -0.00120
F3 0.00109 0.00167 -0.00192
F4 0.00048 -0.00066 0.00020
F5 -0.00410 0.00293 0.00154
F6 0.00588 -0.00289 -0.02154
F7 -0.00127 0.00088 0.00111
F8 -0.01603 0.00279 -0.00524
F9 0.18238 -0.00216 0.11126
F10 0.00166 0.00011 0.00152
F11 0.00162 0.00012 -0.00370
F12 -0.00088 -0.00051 0.00195
F13 -0.00058 -0.00043 -0.00240
F14 -0.00241 -0.00221 0.00050
F15 -0.00074 -0.00046 0.00175
F16 -0.00149 0.00184 -0.00226
F17 -0.00548 -0.01429 -0.00272
F18 -0.00003 0.01569 -0.00215
F19 0.00066 -0.00075 -0.00187
F20 0.00112 0.00258 -0.00318
F21 -0.00058 -0.00187 -0.00084
F22 -0.00064 0.00105 -0.00220
F23 0.00023 0.00053 -0.00071
F24 0.00241 -0.00634 -0.00627
F25 0.00077 -0.00214 0.00048
F26 -0.00006 -0.00051 -0.00053
V1 0.00754 0.00304 -0.00328
V2 -0.00464 0.00435 0.00384
V3 0.00139 -0.00089 0.00296
V4 -0.10985 -0.01030 -0.10205
V5 0.00015 -0.00237 0.00758
Sr1 -0.00187 0.00315 0.00445
Sr2 0.00484 0.00245 -0.00650
Sr3 0.00174 -0.00249 0.00380

F9 moved by 0.00242 0.01480 0.00000; energy -46310.303015
F1 0.00921 -0.00528 -0.00247
F2 -0.00281 0.00421 -0.00244
F3 0.00040 0.00092 -0.00172
F4 0.00025 -0.00023 0.00076
F5 -0.00227 0.00230 -0.00041
F6 0.00018 -0.00420 0.00459
F7 -0.00215 0.00195 -0.00078
F8 0.00419 -0.00750 0.00107
F9 -0.02617 -0.06314 -0.01086
F10 0.00095 -0.00002 0.00126
F11 0.00058 0.00018 -0.00111
F12 -0.00108 0.00040 0.00267
F13 0.00001 0.00009 0.00084
F14 0.00391 0.00652 0.00030
F15 0.00023 0.00130 0.00094
F16 0.00000 0.00007 -0.00091
F17 0.01602 0.01175 0.00781
F18 -0.01786 0.00580 -0.01226
F19 -0.00098 -0.00006 0.00092
F20 0.00061 0.00141 -0.00073
F21 0.00015 0.00064 0.00047
F22 0.00009 0.00047 -0.00081
F23 0.00033 0.00059 -0.00026
F24 -0.00034 0.00780 0.01228
F25 -0.00090 -0.00371 0.00032
F26 0.00009 0.00165 0.00070
V1 -0.00166 -0.01178 0.00054
V2 0.00435 0.00112 -0.00521
V3 0.00225 -0.00375 0.00047
V4 0.01403 0.04426 0.00618
V5 -0.00108 -0.00121 0.00311
Sr1 0.00022 0.00031 -0.00181
Sr2 0.00049 0.00222 -0.00221
Sr3 -0.00121 0.00486 -0.00123

F9 moved by -0.00242 -0.01480 0.00000; energy -46310.303013
F1 -0.00986 0.00646 0.00262
F2 0.00069 -0.00249 -0.00094
F3 -0.00089 -0.00061 0.00106
F4 0.00057 -0.00051 0.00035
F5 0.00234 -0.00414 -0.00075
F6 0.00062 0.00385 -0.00404
F7 -0.00042 -0.00101 0.00270
F8 -0.00345 0.00707 -0.00038
F9 0.02693 0.06228 0.01181
F10 0.00031 -0.00067 -0.00132
F11 0.00015 0.00031 0.00006
F12 -0.00024 -0.00253 0.00050
F13 -0.00069 -0.00030 -0.00261
F14 -0.00427 -0.00613 0.00025
F15 0.00073 -0.00248 -0.00062
F16 0.00053 -0.00067 -0.00019
F17 -0.01729 -0.01302 -0.00809
F18 0.01716 -0.00422 0.01211
F19 0.00076 -0.00066 -0.00192
F20 0.00038 0.00100 -0.00087
F21 -0.00048 -0.00099 -0.00078
F22 0.00039 -0.00007 -0.00071
F23 0.00039 0.00058 0.00040
F24 -0.00020 -0.00795 -0.01204
F25 0.00006 -0.00005 -0.00024
F26 -0.00019 -0.00159 -0.00051
V1 0.00319 0.01384 0.00094
V2 -0.00346 0.00371 0.00761
V3 0.00084 0.00076 -0.00011
V4 -0.01633 -0.04448 -0.00920
V5 -0.00070 0.00258 0.00119
Sr1 -0.00023 0.00038 0.00294
Sr2 0.00116 -0.00230 -0.00176
Sr3 0.00150 -0.00600 0.00255

F9 moved by 0.00121 0.00562 0.01386; energy -46310.302496
F1 0.01111 -0.00185 -0.02174
F2 -0.00205 0.00278 -0.00322
F3 -0.00234 -0.00285 0.00245
F4 0.00059 -0.00021 0.00187
F5 0.00251 -0.00420 -0.00555
F6 0.00516 0.00085 0.02293
F7 -0.00068 -0.00076 0.00203
F8 0.01201 -0.00351 0.01204
F9 -0.10992 -0.01809 -0.12968
F10 -0.00091 0.00041 -0.00223
F11 -0.00178 0.00027 0.00515
F12 -0.00114 -0.00082 0.00258
F13 0.00058 0.00072 0.00265
F14 0.00154 0.00231 -0.00042
F15 -0.00061 0.00307 -0.00146
F16 0.00291 -0.00390 0.00224
F17 0.00964 0.01376 -0.00112
F18 -0.00117 -0.00910 -0.00498
F19 -0.00185 0.00069 0.00267
F20 -0.00084 -0.00100 0.00336
F21 0.00067 0.00210 0.00130
F22 0.00167 -0.00107 0.00155
F23 0.00078 0.00123 0.00182
F24 -0.00017 0.01530 0.01282
F25 -0.00231 0.00121 0.00281
F26 0.00020 0.00208 0.00129
V1 -0.00263 -0.00661 0.00930
V2 0.00726 -0.00639 -0.00626
V3 0.00138 -0.00214 -0.00745
V4 0.07035 0.01236 0.09007
V5 -0.00208 0.00509 -0.00729
Sr1 0.00147 -0.00351 -0.00911
Sr2 -0.00235 -0.00102 0.00903
Sr3 0.00304 0.00271 0.01054

F9 moved by -0.00121 -0.00562 -0.01386; energy -46310.302471
F1 -0.01197 0.00309 0.02227
F2 -0.00006 -0.00107 -0.00017
F3 0.00184 0.00315 -0.00313
F4 0.00024 -0.00055 -0.00073
F5 -0.00252 0.00238 0.00429
F6 -0.00453 -0.00128 -0.02359
F7 -0.00185 0.00167 -0.00003
F8 -0.01126 0.00316 -0.01161
F9 0.11645 0.01803 0.13218
F10 0.00213 -0.00108 0.00209
F11 0.00247 0.00022 -0.00612
F12 -0.00020 -0.00129 0.00066
F13 -0.00127 -0.00093 -0.00443
F14 -0.00197 -0.00204 0.00097
F15 0.00159 -0.00426 0.00185
F16 -0.00235 0.00324 -0.00331
F17 -0.01044 -0.01471 0.00122
F18 0.00117 0.01047 0.00543
F19 0.00163 -0.00141 -0.00368
F20 0.00182 0.00343 -0.00499
F21 -0.00101 -0.00247 -0.00159
F22 -0.00119 0.00148 -0.00308
F23 -0.00005 -0.00003 -0.00166
F24 -0.00031 -0.01513 -0.01256
F25 0.00144 -0.00489 -0.00266
F26 -0.00030 -0.00202 -0.00111
V1 0.00417 0.00865 -0.00782
V2 -0.00634 0.01111 0.00875
V3 0.00171 -0.00081 0.00764
V4 -0.07925 -0.01260 -0.09625
V5 0.00027 -0.00374 0.01161
Sr1 -0.00155 0.00427 0.01024
Sr2 0.00365 0.00013 -0.01271
Sr3 -0.00217 -0.00420 -0.00793

F10 moved by 0.01500 0.00001 -0.00006; energy -46310.302741
F1 -0.00207 0.00655 0.00304
F2 0.00100 0.00505 -0.00507
F3 0.00036 0.00040 -0.00110
F4 0.00095 -0.00143 0.00196
F5 0.00017 -0.00223 -0.00218
F6 -0.00088 0.00060 0.00230
F7 -0.00020 -0.00130 0.00384
F8 0.00086 0.00057 0.00188
F9 -0.00027 0.00065 -0.00127
F10 -0.10374 0.02503 -0.11120
F11 -0.00025 -0.00058 0.00162
F12 -0.00171 -0.00088 0.00416
F13 0.01114 0.00015 0.01501
F14 -0.00209 -0.00727 0.00565
F15 0.00083 -0.00176 0.00203
F16 -0.00053 0.00050 -0.00077
F17 -0.00066 -0.00001 0.00035
F18 -0.00060 0.00214 -0.00065
F19 -0.00481 0.00135 -0.00673
F20 0.00003 0.00169 0.00036
F21 -0.00015 -0.00076 0.00129
F22 0.00075 0.00090 0.00002
F23 0.00078 0.00178 0.00163
F24 0.03767 -0.00762 -0.00494
F25 -0.00414 -0.01053 0.00094
F26 0.00318 0.01362 0.00789
V1 0.00598 0.00666 -0.00153
V2 0.06474 -0.02371 0.10158
V3 0.00091 0.00120 -0.00717
V4 0.00201 -0.00465 -0.00656
V5 -0.00076 -0.00506 -0.00183
Sr1 -0.00112 -0.00027 -0.00507
Sr2 -0.00567 -0.00266 -0.00445
Sr3 -0.00170 0.00179 0.00496

F10 moved by -0.01500 -0.00001 0.00006; energy -46310.302728
F1 0.00122 -0.00532 -0.00275
F2 -0.00307 -0.00323 0.00164
F3 -0.00088 -0.00009 0.00043
F4 -0.00015 0.00069 -0.00086
F5 -0.00015 0.00041 0.00101
F6 0.00167 -0.00100 -0.00198
F7 -0.00237 0.00226 -0.00193
F8 -0.00023 -0.00100 -0.00133
F9 0.00174 -0.00033 0.00222
F10 0.10381 -0.02458 0.10625
F11 0.00097 0.00107 -0.00268
F12 0.00039 -0.00124 -0.00097
F13 -0.01141 -0.00037 -0.01667
F14 0.00176 0.00765 -0.00514
F15 0.00015 0.00055 -0.00167
F16 0.00107 -0.00112 -0.00035
F17 0.00000 -0.00080 -0.00026
F18 0.00031 -0.00070 0.00089
F19 0.00490 -0.00208 0.00530
F20 0.00096 0.00073 -0.00201
F21 -0.00018 0.00040 -0.00160
F22 -0.00027 -0.00051 -0.00155
F23 -0.00007 -0.00063 -0.00151
F24 -0.03796 0.00680 0.00544
F25 0.00323 0.00690 -0.00099
F26 -0.00331 -0.01361 -0.00767
V1 -0.00451 -0.00454 0.00294
V2 -0.06354 0.02762 -0.09427
V3 0.00221 -0.00418 0.00753
V4 -0.00513 0.00408 0.00296
V5 -0.00100 0.00649 0.00627
Sr1 0.00107 0.00100 0.00635
Sr2 0.00673 0.00160 0.00054
Sr3 0.00206 -0.00297 -0.00360

F10 moved by 0.00242 0.01480 0.00000; energy -46310.303112
F1 -0.00073 0.01073 0.00757
F2 0.00232 0.00828 -0.00795
F3 0.00047 0.00194 -0.00078
F4 0.00009 0.00014 -0.00022
F5 -0.00035 0.00111 -0.00010
F6 -0.00031 0.00030 0.00108
F7 -0.00129 0.00037 0.00088
F8 0.00130 -0.00006 0.00128
F9 0.00016 0.00064 0.00087
F10 0.00880 -0.05503 0.03420
F11 0.00057 0.00082 -0.00178
F12 -0.00004 -0.00154 -0.00034
F13 -0.00359 0.00025 -0.00619
F14 -0.00160 0.00413 -0.00547
F15 -0.00012 0.00120 -0.00160
F16 -0.00038 0.00098 -0.00049
F17 0.00052 0.00300 -0.00022
F18 -0.00106 0.00067 0.00351
F19 0.00078 -0.00562 -0.00227
F20 -0.00009 0.00059 0.00027
F21 -0.00021 0.00013 -0.00070
F22 0.00104 0.00011 0.00019
F23 0.00087 0.00207 0.00114
F24 -0.00052 -0.00316 -0.00095
F25 -0.00569 0.00813 -0.01052
F26 0.00894 0.00998 0.01335
V1 0.00118 -0.00688 0.00685
V2 -0.01407 0.02863 -0.02385
V3 0.00078 -0.00298 0.00296
V4 0.00127 -0.00449 -0.00841
V5 -0.00167 -0.00528 -0.00336
Sr1 0.00034 0.00112 0.00100
Sr2 0.00193 0.00538 -0.00111
Sr3 0.00041 -0.00570 0.00114

F10 moved by -0.00242 -0.01480 0.00000; energy -46310.303123
F1 -0.00024 -0.00994 -0.00752
F2 -0.00423 -0.00637 0.00437
F3 -0.00097 -0.00162 0.00012
F4 0.00072 -0.00087 0.00132
F5 0.00037 -0.00291 -0.00109
F6 0.00110 -0.00069 -0.00078
F7 -0.00127 0.00057 0.00106
F8 -0.00070 -0.00034 -0.00074
F9 0.00134 -0.00031 0.00009
F10 -0.00696 0.05360 -0.03236
F11 0.00016 -0.00031 0.00073
F12 -0.00127 -0.00059 0.00350
F13 0.00276 -0.00057 0.00421
F14 0.00113 -0.00378 0.00588
F15 0.00109 -0.00239 0.00194
F16 0.00092 -0.00159 -0.00061
F17 -0.00118 -0.00380 0.00030
F18 0.00082 0.00081 -0.00329
F19 -0.00090 0.00490 0.00103
F20 0.00107 0.00182 -0.00191
F21 -0.00012 -0.00048 0.00037
F22 -0.00055 0.00028 -0.00172
F23 -0.00015 -0.00089 -0.00100
F24 -0.00024 0.00291 0.00091
F25 0.00512 -0.01212 0.01109
F26 -0.00880 -0.00983 -0.01283
V1 0.00037 0.00895 -0.00532
V2 0.01394 -0.02274 0.02442
V3 0.00231 -0.00003 -0.00257
V4 -0.00442 0.00390 0.00489
V5 -0.00012 0.00666 0.00769
Sr1 -0.00035 -0.00036 0.00028
Sr2 -0.00069 -0.00636 -0.00266
Sr3 -0.00006 0.00445 0.00023

F10 moved by 0.00121 0.00562 0.01386; energy -46310.301910
F1 -0.00061 0.01273 0.00469
F2 -0.00100 -0.00471 -0.00046
F3 0.00110 0.00146 -0.00223
F4 0.00243 -0.00345 0.00387
F5 0.00084 -0.00285 -0.00406
F6 -0.00301 0.00231 0.00621
F7 0.00075 -0.00289 0.00626
F8 0.00237 0.00137 0.00407
F9 -0.00090 0.00179 -0.00200
F10 -0.10371 0.02966 -0.23539
F11 -0.00060 -0.00118 0.00281
F12 -0.00260 -0.00077 0.00705
F13 0.01711 -0.00027 0.02425
F14 -0.00126 -0.00932 0.00535
F15 0.00167 -0.00293 0.00417
F16 -0.00128 0.00168 -0.00133
F17 -0.00047 0.00142 0.00060
F18 -0.00287 0.01231 0.01469
F19 -0.01124 -0.00161 0.02860
F20 0.00032 0.00294 0.00171
F21 -0.00013 -0.00120 0.00272
F22 0.00033 0.00198 0.00066
F23 0.00127 0.00308 0.00324
F24 0.01277 -0.00290 -0.01688
F25 -0.00055 -0.01716 -0.00255
F26 0.01011 0.02007 0.01002
V1 0.00185 0.01168 -0.00427
V2 0.08265 -0.02851 0.18100
V3 -0.00066 0.00427 -0.01439
V4 0.00278 -0.01530 -0.01293
V5 -0.00081 -0.01155 -0.00388
Sr1 -0.00021 -0.00134 -0.01452
Sr2 -0.00457 -0.00140 -0.00693
Sr3 -0.00185 0.00053 0.00981

F10 moved by -0.00121 -0.00562 -0.01386; energy -46310.301959
F1 -0.00036 -0.01176 -0.00441
F2 -0.00112 0.00630 -0.00278
F3 -0.00158 -0.00114 0.00153
F4 -0.00160 0.00267 -0.00275
F5 -0.00083 0.00100 0.00290
F6 0.00380 -0.00273 -0.00589
F7 -0.00332 0.00384 -0.00432
F8 -0.00177 -0.00179 -0.00352
F9 0.00243 -0.00147 0.00301
F10 0.09735 -0.02570 0.22427
F11 0.00133 0.00166 -0.00388
F12 0.00127 -0.00134 -0.00381
F13 -0.01750 0.00033 -0.02534
F14 0.00084 0.00971 -0.00477
F15 -0.00067 0.00167 -0.00376
F16 0.00179 -0.00228 0.00020
F17 -0.00022 -0.00231 -0.00049
F18 0.00278 -0.01118 -0.01503
F19 0.01062 0.00078 -0.02871
F20 0.00069 -0.00047 -0.00339
F21 -0.00021 0.00081 -0.00302
F22 0.00013 -0.00154 -0.00223
F23 -0.00056 -0.00193 -0.00313
F24 -0.01348 0.00265 0.01658
F25 -0.00043 0.01362 0.00234
F26 -0.00995 -0.01982 -0.00965
V1 -0.00039 -0.00941 0.00549
V2 -0.07387 0.02858 -0.16783
V3 0.00377 -0.00719 0.01472
V4 -0.00590 0.01493 0.00925
V5 -0.00093 0.01290 0.00840
Sr1 0.00017 0.00206 0.01566
Sr2 0.00554 0.00026 0.00275
Sr3 0.00220 -0.00178 -0.00840

F11 moved by 0.01500 0.00001 -0.00006; energy -46310.302687
F1 0.00056 0.00066 -0.00165
F2 -0.00166 0.00118 -0.00329
F3 0.00033 0.00149 0.00214
F4 0.02006 -0.01066 0.00106
F5 0.00151 -0.00405 -0.00472
F6 0.00065 -0.00053 -0.00040
F7 -0.00650 0.00302 -0.00006
F8 -0.00007 -0.00018 -0.00008
F9 -0.00053 0.00059 -0.00192
F10 0.00000 -0.00003 -0.00117
F11 -0.10934 0.00519 0.11666
F12 0.00529 -0.00699 -0.01508
F13 -0.00179 -0.00048 -0.00016
F14 0.00028 0.00033 -0.00076
F15 0.00069 -0.00150 -0.00072
F16 0.00946 -0.01149 -0.00193
F17 -0.00074 -0.00168 -0.00041
F18 0.00001 0.00166 -0.00048
F19 0.00035 -0.00001 0.00008
F20 -0.00007 0.00042 0.00062
F21 -0.00929 -0.00435 0.00353
F22 0.00121 -0.00027 0.00019
F23 0.01070 0.01123 0.00091
F24 -0.00071 0.00114 -0.00117
F25 0.00159 -0.00260 0.00262
F26 0.00027 -0.00012 -0.00001
V1 -0.00058 0.00679 0.01068
V2 0.00194 0.00126 0.00220
V3 0.08609 0.00779 -0.10694
V4 -0.00126 0.00037 0.00154
V5 -0.00935 0.00173 -0.00570
Sr1 -0.00118 0.00204 -0.00284
Sr2 0.00069 -0.00249 0.00096
Sr3 0.00139 0.00049 0.00629

F11 moved by -0.01500 -0.00001 0.00006; energy -46310.302667
F1 -0.00148 0.00059 0.00197
F2 -0.00044 0.00050 -0.00008
F3 -0.00076 -0.00114 -0.00284
F4 -0.01958 0.01026 -0.00009
F5 -0.00150 0.00224 0.00354
F6 0.00011 0.00015 0.00075
F7 0.00377 -0.00183 0.00218
F8 0.00069 -0.00022 0.00064
F9 0.00202 -0.00026 0.00286
F10 0.00125 -0.00066 0.00110
F11 0.11175 -0.00416 -0.12379
F12 -0.00652 0.00485 0.01841
F13 0.00114 0.00019 -0.00160
F14 -0.00071 -0.00005 0.00131
F15 0.00029 0.00028 0.00113
F16 -0.00889 0.01070 0.00075
F17 0.00008 0.00088 0.00050
F18 -0.00025 -0.00022 0.00070
F19 -0.00053 -0.00070 -0.00114
F20 0.00106 0.00201 -0.00226
F21 0.00915 0.00396 -0.00401
F22 -0.00072 0.00068 -0.00174
F23 -0.01019 -0.01026 -0.00073
F24 0.00015 -0.00150 0.00105
F25 -0.00241 -0.00112 -0.00258
F26 -0.00037 0.00014 0.00017
V1 0.00209 -0.00462 -0.00929
V2 -0.00118 0.00362 0.00025
V3 -0.08436 -0.01140 0.11333
V4 -0.00182 -0.00096 -0.00518
V5 0.00747 -0.00036 0.01015
Sr1 0.00121 -0.00141 0.00403
Sr2 0.00052 0.00146 -0.00469
Sr3 -0.00101 -0.00167 -0.00482

F11 moved by 0.00242 0.01480 0.00000; energy -46310.303149
F1 -0.00033 0.00052 -0.00042
F2 -0.00098 0.00087 -0.00184
F3 0.00249 0.00348 0.00407
F4 0.00041 -0.00253 0.00205
F5 0.00025 -0.00140 -0.00062
F6 0.00030 0.00033 0.00023
F7 -0.00215 0.00261 -0.00747
F8 0.00001 0.00029 0.00002
F9 0.00066 0.00014 0.00014
F10 -0.00031 0.00041 -0.00197
F11 -0.01329 -0.04698 -0.00174
F12 -0.00208 -0.00548 -0.00064
F13 -0.00601 0.01120 -0.00647
F14 -0.00045 -0.00002 0.00010
F15 0.00085 -0.00103 0.00103
F16 -0.00597 0.00609 0.00311
F17 -0.00043 -0.00030 0.00032
F18 -0.00001 0.00118 -0.00039
F19 -0.00014 0.00077 -0.00057
F20 0.00157 0.00367 -0.00166
F21 -0.00564 0.00137 0.01479
F22 -0.00059 0.00225 -0.00103
F23 0.00906 0.00428 -0.00593
F24 0.00023 -0.00013 -0.00156
F25 -0.00168 -0.00233 -0.00163
F26 0.00051 0.00441 0.00129
V1 0.00033 0.00238 0.00010
V2 0.00399 -0.00245 0.00932
V3 0.02267 0.02936 -0.00521
V4 -0.00133 -0.00129 -0.00082
V5 -0.00145 -0.00963 0.00048
Sr1 -0.00117 -0.00509 -0.00124
Sr2 0.00079 -0.00117 0.00088
Sr3 -0.00008 0.00416 0.00324

F11 moved by -0.00242 -0.01480 0.00000; energy -46310.303143
F1 -0.00058 0.00073 0.00072
F2 -0.00115 0.00083 -0.00156
F3 -0.00306 -0.00323 -0.00487
F4 0.00039 0.00184 -0.00088
F5 -0.00022 -0.00045 -0.00061
F6 0.00047 -0.00073 0.00011
F7 -0.00036 -0.00175 0.00960
F8 0.00061 -0.00070 0.00054
F9 0.00082 0.00018 0.00080
F10 0.00154 -0.00109 0.00185
F11 0.01315 0.04702 0.00212
F12 0.00088 0.00329 0.00360
F13 0.00514 -0.01099 0.00453
F14 0.00005 0.00032 0.00044
F15 0.00015 -0.00020 -0.00066
F16 0.00667 -0.00685 -0.00433
F17 -0.00024 -0.00053 -0.00024
F18 -0.00023 0.00026 0.00061
F19 -0.00007 -0.00149 -0.00046
F20 -0.00058 -0.00125 0.00004
F21 0.00516 -0.00167 -0.01467
F22 0.00107 -0.00184 -0.00051
F23 -0.00867 -0.00317 0.00627
F24 -0.00078 -0.00024 0.00143
F25 0.00085 -0.00144 0.00173
F26 -0.00061 -0.00435 -0.00113
V1 0.00116 -0.00017 0.00148
V2 -0.00309 0.00729 -0.00673
V3 -0.01830 -0.03210 0.00354
V4 -0.00176 0.00074 -0.00279
V5 -0.00032 0.01099 0.00386
Sr1 0.00114 0.00585 0.00237
Sr2 0.00043 0.00014 -0.00462
Sr3 0.00038 -0.00529 -0.00158

F11 moved by 0.00121 0.00562 0.01386; energy -46310.301891
F1 -0.00327 0.00036 0.00554
F2 0.00002 0.00034 0.00173
F3 0.00726 0.01015 0.00127
F4 -0.01305 0.00837 -0.00396
F5 -0.00322 0.00607 0.00855
F6 -0.00052 0.00080 0.00198
F7 0.00526 -0.01533 0.01575
F8 0.00158 -0.00055 0.00152
F9 0.00361 -0.00086 0.00606
F10 0.00228 -0.00155 0.00302
F11 0.10728 -0.03724 -0.22863
F12 -0.01537 0.00292 0.02608
F13 -0.00107 -0.00048 -0.00536
F14 -0.00030 0.00038 0.00309
F15 0.00105 0.00057 0.00282
F16 -0.01095 0.01171 -0.00144
F17 0.00032 0.00232 0.00159
F18 -0.00058 -0.00163 0.00176
F19 0.00066 -0.00086 -0.00303
F20 0.00264 0.00406 -0.00481
F21 -0.00062 0.01721 0.01720
F22 -0.00213 0.00252 -0.00390
F23 -0.00238 -0.01027 -0.01333
F24 0.00009 -0.00322 0.00251
F25 0.00342 -0.01022 0.00352
F26 -0.00020 0.00048 0.00020
V1 0.00222 -0.00982 -0.02057
V2 -0.00151 0.01218 0.00130
V3 -0.07998 0.02440 0.16171
V4 -0.00183 -0.00149 -0.01160
V5 0.00231 -0.00833 0.02014
Sr1 -0.00092 -0.00786 0.00696
Sr2 0.00027 0.00461 -0.01109
Sr3 -0.00235 0.00019 0.01341

F11 moved by -0.00121 -0.00562 -0.01386; energy -46310.301932
F1 0.00240 0.00091 -0.00528
F2 -0.00213 0.00135 -0.00510
F3 -0.00797 -0.01008 -0.00198
F4 0.01365 -0.00910 0.00516
F5 0.00328 -0.00797 -0.00979
F6 0.00132 -0.00120 -0.00170
F7 -0.00734 0.01570 -0.01372
F8 -0.00098 0.00013 -0.00099
F9 -0.00218 0.00120 -0.00519
F10 -0.00100 0.00087 -0.00304
F11 -0.09883 0.03794 0.22033
F12 0.01381 -0.00500 -0.02279
F13 0.00048 0.00011 0.00370
F14 -0.00011 -0.00009 -0.00253
F15 -0.00006 -0.00177 -0.00250
F16 0.01165 -0.01250 0.00037
F17 -0.00099 -0.00313 -0.00151
F18 0.00033 0.00307 -0.00154
F19 -0.00089 0.00012 0.00204
F20 -0.00164 -0.00165 0.00318
F21 0.00014 -0.01700 -0.01677
F22 0.00263 -0.00212 0.00241
F23 0.00328 0.01153 0.01345
F24 -0.00069 0.00292 -0.00257
F25 -0.00432 0.00661 -0.00343
F26 0.00010 -0.00045 0.00000
V1 -0.00072 0.01195 0.02209
V2 0.00228 -0.00739 0.00086
V3 0.07488 -0.02715 -0.15237
V4 -0.00125 0.00092 0.00811
V5 -0.00414 0.00965 -0.01604
Sr1 0.00090 0.00873 -0.00566
Sr2 0.00093 -0.00563 0.00728
Sr3 0.00322 -0.00154 -0.01447

F12 moved by 0.01500 0.00001 -0.00006; energy -46310.302760
F1 -0.00042 0.00004 -0.00011
F2 -0.00790 0.00526 0.00563
F3 0.00007 0.00013 -0.00199
F4 -0.00748 0.00095 0.00448
F5 0.00099 -0.01065 -0.01044
F6 -0.00026 -0.00005 0.00204
F7 0.02291 -0.01664 -0.00837
F8 0.00056 -0.00125 0.00121
F9 0.00095 -0.00031 0.00013
F10 -0.00044 0.00046 -0.00239
F11 0.00629 -0.00221 -0.01605
F12 -0.09914 0.02326 0.07822
F13 -0.00132 0.00058 -0.00286
F14 0.01182 0.00055 -0.01315
F15 0.00817 -0.01932 -0.00090
F16 0.00037 -0.00095 -0.00174
F17 -0.00304 -0.00175 0.00213
F18 -0.00087 0.00193 0.00015
F19 0.00021 -0.00008 -0.00131
F20 0.00039 0.00085 -0.00076
F21 0.01108 0.00978 -0.00713
F22 0.00021 -0.00026 -0.00120
F23 -0.00301 -0.00255 -0.00179
F24 0.00003 0.00002 -0.00107
F25 -0.00051 -0.00139 -0.00089
F26 -0.00026 -0.00055 -0.00119
V1 0.02515 0.00802 0.00137
V2 0.00162 0.00083 0.00688
V3 0.03978 0.00076 -0.03008
V4 -0.00111 0.00187 -0.00410
V5 -0.00056 0.00365 0.00666
Sr1 -0.00106 -0.00069 -0.00308
Sr2 -0.00225 -0.00165 -0.00541
Sr3 -0.00096 0.00134 0.00714

F12 moved by -0.01500 -0.00001 0.00006; energy -46310.302786
F1 -0.00048 0.00121 0.00041
F2 0.00570 -0.00359 -0.00917
F3 -0.00055 0.00019 0.00130
F4 0.00828 -0.00178 -0.00328
F5 -0.00091 0.00883 0.00917
F6 0.00103 -0.00034 -0.00169
F7 -0.02483 0.01698 0.00999
F8 0.00006 0.00084 -0.00064
F9 0.00053 0.00063 0.00081
F10 0.00170 -0.00114 0.00230
F11 -0.00553 0.00271 0.01479
F12 0.09678 -0.02518 -0.07256
F13 0.00063 -0.00079 0.00105
F14 -0.01256 -0.00016 0.01424
F15 -0.00719 0.01842 0.00133
F16 0.00016 0.00034 0.00063
F17 0.00238 0.00091 -0.00204
F18 0.00064 -0.00045 0.00006
F19 -0.00042 -0.00064 0.00027
F20 0.00060 0.00158 -0.00088
F21 -0.01114 -0.00987 0.00658
F22 0.00026 0.00067 -0.00034
F23 0.00367 0.00378 0.00190
F24 -0.00060 -0.00037 0.00096
F25 -0.00032 -0.00233 0.00098
F26 0.00016 0.00060 0.00135
V1 -0.02388 -0.00601 0.00024
V2 -0.00078 0.00397 -0.00437
V3 -0.03597 -0.00387 0.02817
V4 -0.00199 -0.00243 0.00046
V5 -0.00122 -0.00229 -0.00226
Sr1 0.00102 0.00142 0.00427
Sr2 0.00351 0.00063 0.00163
Sr3 0.00129 -0.00252 -0.00569

F12 moved by 0.00242 0.01480 0.00000; energy -46310.302866
F1 -0.00015 0.00208 -0.00041
F2 0.00194 -0.00758 0.00061
F3 -0.00080 -0.00016 0.00129
F4 0.00096 -0.00305 -0.00955
F5 -0.00623 0.00346 0.00974
F6 0.00027 0.00116 -0.00013
F7 -0.01389 0.00204 0.00888
F8 0.00035 0.00171 0.00001
F9 0.00024 0.00164 0.00009
F10 0.00064 -0.00071 0.00009
F11 -0.00456 -0.00356 0.00324
F12 0.00802 -0.08717 -0.02408
F13 -0.00028 -0.00024 -0.00080
F14 -0.00132 -0.00846 -0.00449
F15 -0.01275 0.01714 0.00508
F16 0.00081 -0.00024 0.00078
F17 0.00157 0.00749 0.00155
F18 0.00146 0.01226 -0.00360
F19 -0.00006 -0.00040 -0.00057
F20 0.00082 0.00203 -0.00078
F21 0.00668 -0.00214 -0.01043
F22 0.00000 0.00102 -0.00041
F23 0.00025 0.00365 0.00718
F24 -0.00023 -0.00014 -0.00022
F25 -0.00038 -0.00188 0.00029
F26 0.00020 0.00090 0.00130
V1 -0.00151 0.04750 0.02889
V2 0.00015 0.00269 0.00042
V3 0.01835 0.03182 -0.01580
V4 -0.00227 -0.01389 0.00044
V5 -0.00172 -0.00304 -0.00354
Sr1 0.00035 -0.00179 0.00400
Sr2 0.00216 -0.00168 0.00386
Sr3 0.00098 -0.00248 -0.00296

F12 moved by -0.00242 -0.01480 0.00000; energy -46310.302902
F1 -0.00077 -0.00082 0.00075
F2 -0.00406 0.00918 -0.00419
F3 0.00031 0.00048 -0.00195
F4 -0.00018 0.00224 0.01066
F5 0.00615 -0.00528 -0.01084
F6 0.00052 -0.00156 0.00042
F7 0.01143 -0.00100 -0.00704
F8 0.00026 -0.00211 0.00054
F9 0.00125 -0.00131 0.00087
F10 0.00063 0.00003 -0.00014
F11 0.00519 0.00410 -0.00407
F12 -0.00805 0.08452 0.02491
F13 -0.00040 0.00001 -0.00097
F14 0.00092 0.00871 0.00496
F15 0.01324 -0.01785 -0.00455
F16 -0.00029 -0.00035 -0.00188
F17 -0.00222 -0.00819 -0.00137
F18 -0.00176 -0.01115 0.00396
F19 -0.00015 -0.00033 -0.00045
F20 0.00018 0.00040 -0.00086
F21 -0.00677 0.00182 0.00988
F22 0.00048 -0.00060 -0.00113
F23 0.00052 -0.00248 -0.00716
F24 -0.00034 -0.00021 0.00013
F25 -0.00044 -0.00185 -0.00019
F26 -0.00030 -0.00085 -0.00112
V1 0.00240 -0.04462 -0.02554
V2 0.00067 0.00213 0.00198
V3 -0.01555 -0.03532 0.01667
V4 -0.00080 0.01335 -0.00404
V5 -0.00005 0.00437 0.00788
Sr1 -0.00037 0.00258 -0.00276
Sr2 -0.00096 0.00063 -0.00763
Sr3 -0.00063 0.00127 0.00428

F12 moved by 0.00121 0.00562 0.01386; energy -46310.301883
F1 -0.00042 0.00255 0.00052
F2 0.01125 -0.00308 0.03643
F3 -0.00142 0.00006 0.00477
F4 0.00704 -0.01856 0.02504
F5 -0.01023 0.01832 0.02651
F6 0.00235 0.00011 -0.00478
F7 -0.02243 0.01547 -0.00384
F8 -0.00065 0.00192 -0.00232
F9 0.00023 0.00179 0.00085
F10 0.00300 -0.00266 0.00606
F11 -0.01657 -0.00069 0.02603
F12 0.06872 -0.07004 -0.21439
F13 0.00155 -0.00192 0.00411
F14 -0.01531 -0.00765 0.00502
F15 -0.01272 0.01932 -0.01198
F16 0.00098 0.00081 0.00319
F17 0.00414 0.01280 -0.00149
F18 0.00024 0.00306 -0.00236
F19 -0.00115 -0.00140 0.00231
F20 0.00072 0.00229 -0.00065
F21 -0.00751 -0.01321 -0.00748
F22 0.00007 0.00159 0.00048
F23 0.00314 0.01359 0.01183
F24 -0.00136 -0.00089 0.00296
F25 -0.00049 -0.00332 0.00304
F26 0.00052 0.00197 0.00487
V1 -0.00552 0.02582 0.06125
V2 -0.00131 0.00796 -0.01506
V3 -0.00467 0.01132 0.04800
V4 -0.00253 -0.01359 0.00603
V5 -0.00236 -0.00997 -0.01365
Sr1 -0.00028 0.00572 0.00831
Sr2 0.00015 0.00656 0.00556
Sr3 0.00288 -0.00613 -0.01516

F12 moved by -0.00121 -0.00562 -0.01386; energy -46310.301875
F1 -0.00046 -0.00127 -0.00027
F2 -0.01275 0.00445 -0.03844
F3 0.00091 0.00024 -0.00541
F4 -0.00644 0.01838 -0.02438
F5 0.01002 -0.01975 -0.02715
F6 -0.00158 -0.00049 0.00511
F7 0.02018 -0.01473 0.00615
F8 0.00127 -0.00230 0.00288
F9 0.00122 -0.00144 0.00004
F10 -0.00176 0.00197 -0.00616
F11 0.01764 0.00124 -0.02729
F12 -0.07136 0.06269 0.21501
F13 -0.00223 0.00169 -0.00587
F14 0.01463 0.00770 -0.00460
F15 0.01355 -0.02036 0.01193
F16 -0.00044 -0.00143 -0.00426
F17 -0.00477 -0.01347 0.00153
F18 -0.00045 -0.00138 0.00250
F19 0.00093 0.00068 -0.00332
F20 0.00026 0.00011 -0.00095
F21 0.00701 0.01285 0.00754
F22 0.00043 -0.00120 -0.00198
F23 -0.00238 -0.01257 -0.01182
F24 0.00080 0.00054 -0.00310
F25 -0.00034 -0.00039 -0.00295
F26 -0.00063 -0.00193 -0.00466
V1 0.00451 -0.01857 -0.05220
V2 0.00214 -0.00314 0.01753
V3 0.01124 -0.01463 -0.05400
V4 -0.00056 0.01281 -0.00952
V5 0.00057 0.01138 0.01785
Sr1 0.00027 -0.00490 -0.00720
Sr2 0.00112 -0.00767 -0.00910
Sr3 -0.00252 0.00484 0.01656

F13 moved by 0.01500 0.00001 -0.00006; energy -46310.302544
F1 -0.00130 0.00170 0.00261
F2 -0.00049 -0.00044 -0.00049
F3 -0.00006 0.00110 -0.00189
F4 0.00209 0.00310 -0.00286
F5 -0.00005 -0.00092 -0.00001
F6 -0.00101 0.00074 0.00306
F7 -0.00092 -0.00094 0.00241
F8 0.00113 0.00049 0.00206
F9 0.00098 0.00047 0.00132
F10 0.01169 -0.00534 0.01956
F11 -0.00112 -0.00512 0.00097
F12 -0.00162 -0.00084 0.00361
F13 -0.12863 0.00433 -0.11814
F14 -0.00059 -0.00132 0.00151
F15 0.00118 -0.00183 0.00244
F16 -0.00019 -0.00010 -0.00159
F17 -0.00043 -0.00028 0.00065
F18 -0.00024 0.00180 0.00137
F19 0.04478 -0.00351 -0.00947
F20 0.00104 -0.00007 -0.00301
F21 -0.00192 -0.00418 0.00353
F22 -0.00128 0.00536 -0.00229
F23 -0.00043 -0.00044 -0.00076
F24 -0.00419 0.00001 -0.00752
F25 0.00375 0.01014 0.00557
F26 -0.00407 -0.01024 -0.00112
V1 0.00051 0.00386 -0.00417
V2 0.07857 0.00601 0.10732
V3 0.00750 0.00420 -0.00329
V4 -0.00038 -0.00274 -0.00818
V5 0.00382 -0.00100 0.01053
Sr1 -0.00719 -0.00239 -0.00178
Sr2 -0.00113 -0.00092 -0.00594
Sr3 0.00025 -0.00074 0.00398

F13 moved by -0.01500 -0.00001 0.00006; energy -46310.302543
F1 0.00038 -0.00046 -0.00232
F2 -0.00161 0.00213 -0.00288
F3 -0.00044 -0.00080 0.00123
F4 -0.00131 -0.00392 0.00402
F5 0.00007 -0.00090 -0.00118
F6 0.00178 -0.00113 -0.00272
F7 -0.00164 0.00188 -0.00046
F8 -0.00050 -0.00088 -0.00149
F9 0.00051 -0.00014 -0.00037
F10 -0.01091 0.00475 -0.01979
F11 0.00179 0.00563 -0.00201
F12 0.00030 -0.00128 -0.00043
F13 0.13004 -0.00503 0.12286
F14 0.00018 0.00162 -0.00097
F15 -0.00018 0.00060 -0.00205
F16 0.00072 -0.00051 0.00049
F17 -0.00023 -0.00054 -0.00056
F18 0.00000 -0.00036 -0.00115
F19 -0.04517 0.00304 0.00776
F20 -0.00001 0.00249 0.00137
F21 0.00154 0.00381 -0.00386
F22 0.00171 -0.00488 0.00075
F23 0.00115 0.00161 0.00089
F24 0.00350 -0.00036 0.00763
F25 -0.00445 -0.01408 -0.00552
F26 0.00407 0.01010 0.00138
V1 0.00099 -0.00173 0.00561
V2 -0.07938 -0.00071 -0.11102
V3 -0.00438 -0.00723 0.00369
V4 -0.00272 0.00218 0.00459
V5 -0.00552 0.00245 -0.00613
Sr1 0.00726 0.00316 0.00306
Sr2 0.00237 -0.00010 0.00219
Sr3 0.00011 -0.00048 -0.00259

F13 moved by 0.00242 0.01480 0.00000; energy -46310.303065
F1 -0.00091 0.00093 0.00178
F2 -0.00128 0.00094 -0.00243
F3 0.00110 0.00316 -0.00196
F4 0.00367 0.00320 -0.00392
F5 -0.00009 -0.00051 -0.00097
F6 -0.00032 0.00003 0.00195
F7 -0.00186 0.00179 0.00005
F8 0.00069 0.00003 0.00136
F9 0.00109 0.00036 0.00141
F10 0.00276 -0.00085 0.00276
F11 -0.00019 0.01030 -0.00502
F12 -0.00016 -0.00126 0.00005
F13 -0.01703 -0.05728 -0.00278
F14 -0.00036 -0.00017 0.00006
F15 0.00050 -0.00095 0.00034
F16 -0.00171 0.00276 -0.00136
F17 -0.00030 -0.00031 0.00008
F18 -0.00010 0.00100 0.00045
F19 0.00532 -0.00534 -0.00327
F20 -0.00240 0.00760 0.00122
F21 -0.00103 -0.00013 -0.00332
F22 0.00064 0.00616 -0.00020
F23 0.00144 0.00440 0.00206
F24 -0.00205 -0.00385 0.00315
F25 0.00737 0.00574 0.00947
F26 -0.00822 0.02010 -0.01594
V1 0.00097 0.00142 0.00266
V2 0.01102 0.02354 0.01584
V3 0.00052 -0.00673 0.00655
V4 -0.00121 -0.00100 -0.00578
V5 0.00059 -0.01430 0.00123
Sr1 -0.00035 0.00533 -0.00163
Sr2 0.00055 -0.00018 -0.00245
Sr3 0.00136 -0.00598 -0.00142

F13 moved by -0.00242 -0.01480 0.00000; energy -46310.303072
F1 -0.00001 0.00033 -0.00147
F2 -0.00082 0.00074 -0.00093
F3 -0.00158 -0.00283 0.00126
F4 -0.00300 -0.00402 0.00515
F5 0.00011 -0.00132 -0.00023
F6 0.00108 -0.00041 -0.00159
F7 -0.00068 -0.00088 0.00194
F8 -0.00007 -0.00043 -0.00079
F9 0.00040 -0.00003 -0.00046
F10 -0.00142 0.00005 -0.00265
F11 0.00100 -0.01026 0.00412
F12 -0.00118 -0.00085 0.00317
F13 0.01545 0.05667 -0.00060
F14 -0.00006 0.00044 0.00051
F15 0.00050 -0.00028 0.00004
F16 0.00222 -0.00336 0.00025
F17 -0.00037 -0.00050 0.00002
F18 -0.00014 0.00044 -0.00021
F19 -0.00530 0.00457 0.00218
F20 0.00326 -0.00502 -0.00278
F21 0.00071 -0.00021 0.00306
F22 -0.00010 -0.00551 -0.00132
F23 -0.00072 -0.00322 -0.00192
F24 0.00141 0.00357 -0.00313
F25 -0.00849 -0.00950 -0.00978
F26 0.00781 -0.01955 0.01543
V1 0.00054 0.00074 -0.00125
V2 -0.00887 -0.01855 -0.01142
V3 0.00260 0.00375 -0.00632
V4 -0.00187 0.00041 0.00212
V5 -0.00230 0.01562 0.00321
Sr1 0.00031 -0.00457 0.00285
Sr2 0.00066 -0.00084 -0.00137
Sr3 -0.00102 0.00475 0.00288

F13 moved by 0.00121 0.00562 0.01386; energy -46310.301945
F1 -0.00255 0.00278 0.00539
F2 0.00057 -0.00220 0.00083
F3 0.00121 0.00333 -0.00439
F4 -0.00071 -0.00637 0.00196
F5 -0.00031 -0.00042 0.00074
F6 -0.00269 0.00193 0.00734
F7 -0.00002 -0.00258 0.00422
F8 0.00179 0.00112 0.00422
F9 0.00226 0.00163 0.00370
F10 0.01628 -0.00789 0.02742
F11 0.00078 -0.00113 -0.00475
F12 -0.00226 -0.00076 0.00601
F13 -0.11642 -0.00514 -0.21055
F14 -0.00112 -0.00268 0.00241
F15 0.00188 -0.00295 0.00479
F16 -0.00141 0.00173 -0.00349
F17 -0.00045 0.00008 0.00140
F18 -0.00011 0.00284 0.00284
F19 0.01680 -0.00497 -0.01789
F20 -0.00117 0.01329 -0.00310
F21 -0.00099 -0.01016 0.00837
F22 -0.00146 0.00751 -0.00383
F23 -0.00056 -0.00114 -0.00152
F24 -0.00955 0.00374 0.02367
F25 0.00860 0.01716 0.00565
F26 -0.00234 -0.01690 -0.00657
V1 -0.00028 0.00641 -0.00955
V2 0.09286 0.01323 0.16774
V3 0.00340 0.01395 -0.00363
V4 0.00014 -0.00580 -0.01763
V5 0.00228 -0.00748 0.02218
Sr1 -0.00526 -0.00356 -0.00583
Sr2 -0.00060 0.00011 -0.01291
Sr3 0.00142 -0.00874 0.00475

F13 moved by -0.00121 -0.00562 -0.01386; energy -46310.301915
F1 0.00163 -0.00155 -0.00509
F2 -0.00268 0.00391 -0.00420
F3 -0.00170 -0.00302 0.00372
F4 0.00154 0.00565 -0.00096
F5 0.00032 -0.00140 -0.00192
F6 0.00346 -0.00231 -0.00699
F7 -0.00256 0.00354 -0.00231
F8 -0.00118 -0.00152 -0.00366
F9 -0.00076 -0.00131 -0.00275
F10 -0.01525 0.00721 -0.02833
F11 -0.00003 0.00178 0.00358
F12 0.00096 -0.00137 -0.00287
F13 0.12547 0.00320 0.22109
F14 0.00071 0.00300 -0.00187
F15 -0.00089 0.00172 -0.00442
F16 0.00193 -0.00235 0.00238
F17 -0.00022 -0.00091 -0.00130
F18 -0.00013 -0.00141 -0.00265
F19 -0.01699 0.00422 0.01719
F20 0.00208 -0.01067 0.00141
F21 0.00065 0.00956 -0.00852
F22 0.00195 -0.00701 0.00223
F23 0.00128 0.00233 0.00164
F24 0.00925 -0.00414 -0.02456
F25 -0.00975 -0.02130 -0.00570
F26 0.00233 0.01669 0.00699
V1 0.00178 -0.00428 0.01100
V2 -0.10179 -0.00628 -0.17686
V3 -0.00028 -0.01695 0.00428
V4 -0.00323 0.00528 0.01400
V5 -0.00403 0.00893 -0.01766
Sr1 0.00538 0.00441 0.00734
Sr2 0.00185 -0.00116 0.00922
Sr3 -0.00106 0.00748 -0.00350

F14 moved by 0.01500 0.00001 -0.00006; energy -46310.301810
F1 -0.00206 0.00351 0.00083
F2 0.04442 -0.01118 0.00409
F3 -0.00031 -0.00008 0.00015
F4 0.00126 -0.00095 0.00021
F5 -0.00490 0.00515 0.00892
F6 0.00055 0.00104 -0.00035
F7 0.00334 -0.00171 0.00730
F8 -0.00107 0.00281 0.00088
F9 0.00294 0.00396 0.00065
F10 -0.00138 -0.00133 -0.00069
F11 0.00086 -0.00009 -0.00055
F12 0.01161 -0.00421 -0.01462
F13 -0.00075 -0.00019 -0.00185
F14 -0.22809 -0.15050 0.02002
F15 -0.00543 0.00738 -0.00923
F16 0.00058 -0.00050 -0.00001
F17 0.01332 0.02139 -0.00195
F18 0.00089 0.00404 0.00050
F19 0.00035 -0.00049 -0.00151
F20 0.00056 0.00127 -0.00090
F21 0.00000 -0.00157 -0.00008
F22 0.00032 0.00022 -0.00076
F23 0.00074 0.00059 0.00049
F24 0.00109 0.00058 -0.00264
F25 -0.00030 -0.00097 -0.00005
F26 -0.00008 -0.00087 0.00014
V1 0.16532 0.12336 -0.01592
V2 0.00035 0.00267 0.00467
V3 -0.00662 0.00413 0.00031
V4 -0.00057 -0.01584 -0.00213
V5 -0.00141 0.00133 0.00135
Sr1 0.00032 -0.00052 0.00378
Sr2 0.00304 0.01090 -0.00026
Sr3 0.00115 -0.00340 -0.00080

F14 moved by -0.01500 -0.00001 0.00006; energy -46310.301869
F1 0.00114 -0.00224 -0.00050
F2 -0.04670 0.01275 -0.00703
F3 -0.00018 0.00038 -0.00081
F4 -0.00044 0.00020 0.00090
F5 0.00465 -0.00703 -0.01002
F6 0.00024 -0.00142 0.00065
F7 -0.00585 0.00262 -0.00535
F8 0.00169 -0.00321 -0.00033
F9 -0.00147 -0.00362 0.00030
F10 0.00252 0.00074 0.00046
F11 -0.00013 0.00058 -0.00050
F12 -0.01276 0.00203 0.01744
F13 0.00004 -0.00002 0.00002
F14 0.21701 0.14094 -0.01849
F15 0.00614 -0.00866 0.00951
F16 -0.00005 -0.00011 -0.00109
F17 -0.01373 -0.02172 0.00204
F18 -0.00115 -0.00248 -0.00027
F19 -0.00055 -0.00023 0.00045
F20 0.00044 0.00116 -0.00074
F21 -0.00033 0.00119 -0.00025
F22 0.00015 0.00019 -0.00078
F23 -0.00002 0.00058 -0.00035
F24 -0.00167 -0.00093 0.00254
F25 -0.00053 -0.00272 0.00014
F26 -0.00003 0.00090 0.00004
V1 -0.15260 -0.11079 0.01635
V2 0.00059 0.00210 -0.00205
V3 0.00969 -0.00707 0.00004
V4 -0.00250 0.01497 -0.00145
V5 -0.00036 0.00004 0.00299
Sr1 -0.00034 0.00127 -0.00254
Sr2 -0.00205 -0.01265 -0.00348
Sr3 -0.00081 0.00218 0.00217

F14 moved by 0.00242 0.01480 0.00000; energy -46310.301854
F1 -0.00214 0.00556 0.00052
F2 0.02055 -0.01686 0.00468
F3 -0.00066 -0.00021 0.00101
F4 0.00162 -0.00153 -0.00005
F5 0.00546 0.01356 0.01543
F6 -0.00007 0.00242 0.00061
F7 0.00401 -0.00348 0.00844
F8 -0.00109 0.00528 0.00166
F9 0.00339 0.00666 0.00023
F10 -0.00706 0.00466 -0.01168
F11 0.00062 -0.00001 -0.00018
F12 0.00152 -0.01024 -0.00559
F13 -0.00186 -0.00019 -0.00391
F14 -0.18404 -0.19431 0.01101
F15 0.00184 0.02369 -0.02218
F16 0.00093 -0.00070 0.00051
F17 0.01311 0.02257 -0.00520
F18 0.00057 0.01097 0.00148
F19 0.00121 -0.00078 -0.00301
F20 0.00057 0.00114 -0.00081
F21 -0.00161 -0.00297 -0.00166
F22 0.00034 0.00014 -0.00070
F23 0.00065 0.00046 0.00073
F24 0.00128 0.00112 -0.00413
F25 -0.00030 0.00041 -0.00037
F26 -0.00040 -0.00245 -0.00030
V1 0.12642 0.11962 0.00005
V2 0.00287 0.00247 0.01212
V3 -0.00493 0.00753 -0.00044
V4 -0.00181 -0.02791 -0.00329
V5 -0.00148 0.00270 0.00028
Sr1 0.00056 -0.00227 0.00736
Sr2 0.01820 0.03980 -0.00037
Sr3 0.00174 -0.00691 -0.00223

F14 moved by -0.00242 -0.01480 0.00000; energy -46310.301866
F1 0.00126 -0.00436 -0.00020
F2 -0.02230 0.01860 -0.00794
F3 0.00017 0.00052 -0.00170
F4 -0.00078 0.00075 0.00118
F5 -0.00521 -0.01512 -0.01617
F6 0.00085 -0.00283 -0.00032
F7 -0.00659 0.00450 -0.00653
F8 0.00174 -0.00571 -0.00114
F9 -0.00196 -0.00645 0.00075
F10 0.00839 -0.00534 0.01173
F11 0.00008 0.00051 -0.00081
F12 -0.00308 0.00805 0.00903
F13 0.00119 -0.00003 0.00214
F14 0.17508 0.19279 -0.01033
F15 -0.00112 -0.02415 0.02176
F16 -0.00041 0.00009 -0.00161
F17 -0.01366 -0.02355 0.00525
F18 -0.00085 -0.00961 -0.00129
F19 -0.00142 0.00007 0.00198
F20 0.00044 0.00131 -0.00085
F21 0.00126 0.00257 0.00139
F22 0.00012 0.00029 -0.00085
F23 0.00008 0.00074 -0.00057
F24 -0.00190 -0.00146 0.00411
F25 -0.00054 -0.00413 0.00047
F26 0.00030 0.00252 0.00047
V1 -0.11449 -0.11249 0.00126
V2 -0.00199 0.00225 -0.00969
V3 0.00805 -0.01055 0.00056
V4 -0.00132 0.02755 -0.00029
V5 -0.00031 -0.00138 0.00412
Sr1 -0.00057 0.00304 -0.00607
Sr2 -0.01909 -0.04479 -0.00341
Sr3 -0.00139 0.00579 0.00356

F14 moved by 0.00121 0.00562 0.01386; energy -46310.303061
F1 -0.00050 0.00247 -0.00112
F2 0.00527 -0.00483 -0.00453
F3 -0.00072 -0.00002 0.00130
F4 0.00171 -0.00166 0.00160
F5 0.00936 0.01592 0.00460
F6 0.00057 0.00065 -0.00006
F7 0.00330 -0.00003 0.00737
F8 -0.00073 0.00152 0.00031
F9 0.00158 0.00277 -0.00033
F10 0.00268 -0.00461 0.00261
F11 -0.00047 0.00014 0.00248
F12 -0.01203 -0.00690 0.00534
F13 0.00022 -0.00054 0.00013
F14 -0.05500 -0.06891 -0.03222
F15 -0.00442 -0.00164 -0.00525
F16 0.00072 -0.00029 0.00063
F17 0.00682 0.00808 -0.00567
F18 -0.00024 0.00554 -0.00022
F19 -0.00018 -0.00065 0.00005
F20 0.00019 0.00100 -0.00003
F21 -0.00061 -0.00203 0.00043
F22 0.00054 0.00019 -0.00001
F23 0.00135 0.00244 0.00222
F24 0.00056 -0.00032 -0.00179
F25 -0.00040 -0.00204 0.00038
F26 0.00011 0.00004 0.00122
V1 0.03797 0.04483 0.03315
V2 -0.00138 0.00482 -0.00137
V3 -0.00259 0.00212 -0.00865
V4 -0.00158 -0.01113 0.00070
V5 -0.00132 -0.00039 -0.00328
Sr1 0.00020 0.00124 0.00063
Sr2 0.00802 0.01607 0.00134
Sr3 0.00102 -0.00391 -0.00196

F14 moved by -0.00121 -0.00562 -0.01386; energy -46310.303050
F1 -0.00039 -0.00124 0.00141
F2 -0.00735 0.00646 0.00111
F3 0.00023 0.00033 -0.00198
F4 -0.00091 0.00094 -0.00049
F5 -0.00893 -0.01718 -0.00565
F6 0.00021 -0.00106 0.00040
F7 -0.00600 0.00093 -0.00560
F8 0.00134 -0.00195 0.00025
F9 -0.00010 -0.00247 0.00126
F10 -0.00142 0.00390 -0.00271
F11 0.00119 0.00036 -0.00354
F12 0.01099 0.00487 -0.00222
F13 -0.00091 0.00032 -0.00193
F14 0.05461 0.06943 0.03327
F15 0.00541 0.00029 0.00576
F16 -0.00020 -0.00032 -0.00174
F17 -0.00753 -0.00902 0.00571
F18 0.00001 -0.00416 0.00044
F19 -0.00002 -0.00007 -0.00108
F20 0.00080 0.00142 -0.00160
F21 0.00029 0.00171 -0.00074
F22 -0.00007 0.00022 -0.00153
F23 -0.00064 -0.00127 -0.00210
F24 -0.00113 -0.00003 0.00169
F25 -0.00043 -0.00168 -0.00029
F26 -0.00021 0.00001 -0.00105
V1 -0.03702 -0.04304 -0.03233
V2 0.00223 -0.00002 0.00387
V3 0.00578 -0.00519 0.00904
V4 -0.00151 0.01070 -0.00430
V5 -0.00046 0.00177 0.00765
Sr1 -0.00023 -0.00048 0.00052
Sr2 -0.00690 -0.01723 -0.00488
Sr3 -0.00068 0.00271 0.00338

F15 moved by 0.01500 0.00001 -0.00006; energy -46310.302649
F1 -0.00040 0.00092 -0.00042
F2 0.00832 -0.00810 0.00278
F3 -0.00058 -0.00018 0.00082
F4 0.00017 0.00051 0.00017
F5 -0.00380 0.00301 0.00398
F6 0.00524 -0.00313 -0.00276
F7 -0.00087 0.00120 -0.00064
F8 -0.00184 0.00202 -0.00115
F9 0.00197 -0.00027 -0.00062
F10 0.00096 -0.00100 0.00144
F11 0.00057 0.00057 -0.00008
F12 0.00697 -0.01559 -0.00734
F13 0.00034 -0.00022 0.00057
F14 -0.00590 0.00276 -0.00556
F15 -0.11592 0.06693 -0.09678
F16 0.00067 -0.00059 0.00016
F17 0.03905 0.01206 0.01531
F18 -0.00015 -0.00002 -0.00021
F19 -0.00115 -0.00007 0.00168
F20 -0.00036 0.00014 0.00018
F21 0.01366 0.00872 0.00966
F22 0.00119 -0.00085 0.00021
F23 0.00098 0.00144 0.00055
F24 -0.00059 -0.00055 0.00064
F25 -0.00045 -0.00182 0.00035
F26 -0.00002 0.00009 0.00120
V1 0.06229 -0.06292 0.07739
V2 0.00066 0.00334 -0.00299
V3 -0.00485 -0.00830 0.00479
V4 -0.00548 -0.00632 0.00520
V5 -0.00141 0.00177 -0.00139
Sr1 0.00047 0.00305 -0.00610
Sr2 -0.00034 0.00329 -0.00076
Sr3 0.00063 -0.00192 -0.00026

F15 moved by -0.01500 -0.00001 0.00006; energy -46310.302638
F1 -0.00053 0.00034 0.00073
F2 -0.01038 0.00981 -0.00615
F3 0.00008 0.00049 -0.00149
F4 0.00061 -0.00122 0.00095
F5 0.00376 -0.00478 -0.00532
F6 -0.00456 0.00284 0.00308
F7 -0.00168 -0.00028 0.00261
F8 0.00238 -0.00248 0.00170
F9 -0.00049 0.00064 0.00158
F10 0.00029 0.00032 -0.00152
F11 0.00016 -0.00007 -0.00097
F12 -0.00831 0.01326 0.01059
F13 -0.00102 0.00000 -0.00236
F14 0.00564 -0.00235 0.00610
F15 0.11596 -0.06540 0.09390
F16 -0.00014 -0.00002 -0.00126
F17 -0.03854 -0.01262 -0.01434
F18 -0.00010 0.00149 0.00043
F19 0.00094 -0.00065 -0.00270
F20 0.00135 0.00228 -0.00181
F21 -0.01437 -0.00932 -0.01036
F22 -0.00070 0.00125 -0.00174
F23 -0.00027 -0.00028 -0.00042
F24 0.00003 0.00020 -0.00075
F25 -0.00038 -0.00190 -0.00026
F26 -0.00008 -0.00004 -0.00102
V1 -0.06076 0.06233 -0.07325
V2 0.00018 0.00146 0.00546
V3 0.00806 0.00537 -0.00448
V4 0.00261 0.00566 -0.00880
V5 -0.00037 -0.00040 0.00574
Sr1 -0.00053 -0.00237 0.00747
Sr2 0.00153 -0.00435 -0.00298
Sr3 -0.00031 0.00073 0.00166

F15 moved by 0.00242 0.01480 0.00000; energy -46310.302478
F1 -0.00191 0.00166 0.00395
F2 -0.01623 0.01540 -0.00859
F3 0.00022 0.00062 -0.00160
F4 0.00222 -0.00341 0.00214
F5 0.00181 -0.00956 -0.00844
F6 -0.00294 0.00258 0.00136
F7 -0.00201 0.00128 0.00276
F8 0.00931 0.02382 0.00143
F9 0.00081 0.00201 0.00347
F10 -0.00047 0.00153 -0.00294
F11 -0.00048 0.00003 0.00100
F12 -0.01779 0.01696 0.01456
F13 -0.00144 -0.00027 -0.00298
F14 0.00659 0.02281 -0.01128
F15 0.04586 -0.14622 0.09598
F16 -0.00057 0.00042 -0.00161
F17 0.01002 -0.01071 0.01094
F18 0.00125 0.00618 0.00118
F19 0.00171 -0.00096 -0.00412
F20 0.00219 0.00348 -0.00338
F21 0.00213 -0.00398 0.00327
F22 -0.00156 0.00245 -0.00262
F23 0.00057 0.00148 0.00075
F24 -0.00003 0.00087 -0.00082
F25 -0.00022 -0.00148 0.00011
F26 -0.00012 -0.00012 -0.00164
V1 -0.03670 0.08953 -0.08129
V2 0.00031 0.00038 0.00764
V3 0.00557 0.00253 -0.01097
V4 -0.00799 -0.00828 -0.01459
V5 0.00008 -0.00287 0.00748
Sr1 -0.00055 0.00355 0.00302
Sr2 0.00076 -0.01339 -0.00392
Sr3 -0.00035 0.00166 -0.00024

F15 moved by -0.00242 -0.01480 0.00000; energy -46310.302488
F1 0.00100 -0.00043 -0.00361
F2 0.01421 -0.01399 0.00519
F3 -0.00071 -0.00030 0.00093
F4 -0.00141 0.00269 -0.00101
F5 -0.00183 0.00777 0.00704
F6 0.00367 -0.00295 -0.00105
F7 -0.00055 -0.00031 -0.00084
F8 -0.00836 -0.02318 -0.00096
F9 0.00064 -0.00167 -0.00248
F10 0.00173 -0.00222 0.00290
F11 0.00120 0.00047 -0.00202
F12 0.01691 -0.01945 -0.01150
F13 0.00076 0.00004 0.00120
F14 -0.00725 -0.02325 0.01239
F15 -0.04830 0.14664 -0.09968
F16 0.00109 -0.00102 0.00050
F17 -0.01077 0.00962 -0.01088
F18 -0.00148 -0.00474 -0.00096
F19 -0.00191 0.00023 0.00309
F20 -0.00119 -0.00105 0.00173
F21 -0.00247 0.00368 -0.00358
F22 0.00203 -0.00203 0.00108
F23 0.00016 -0.00027 -0.00060
F24 -0.00054 -0.00123 0.00073
F25 -0.00061 -0.00225 -0.00001
F26 0.00003 0.00018 0.00183
V1 0.04140 -0.08870 0.08702
V2 0.00050 0.00444 -0.00522
V3 -0.00247 -0.00566 0.01128
V4 0.00477 0.00789 0.01085
V5 -0.00186 0.00418 -0.00312
Sr1 0.00048 -0.00272 -0.00201
Sr2 0.00048 0.01236 0.00017
Sr3 0.00068 -0.00281 0.00164

F15 moved by 0.00121 0.00562 0.01386; energy -46310.302715
F1 0.00030 0.00164 -0.00110
F2 0.01437 -0.01284 0.00406
F3 -0.00127 -0.00083 0.00272
F4 -0.00260 0.00360 0.00312
F5 0.00110 -0.00085 0.01925
F6 0.00398 -0.00190 -0.00556
F7 -0.00320 0.00365 -0.00157
F8 -0.00027 0.00204 -0.00503
F9 -0.00066 0.00183 -0.00034
F10 0.00193 -0.00158 0.00346
F11 -0.00080 0.00110 0.00242
F12 -0.00817 0.01025 -0.00727
F13 0.00134 -0.00037 0.00282
F14 -0.00628 -0.01010 -0.00139
F15 -0.07342 0.05247 -0.12940
F16 0.00150 -0.00104 0.00160
F17 0.02178 0.00814 0.00192
F18 -0.00007 0.00130 -0.00100
F19 -0.00236 0.00011 0.00404
F20 -0.00125 -0.00097 0.00106
F21 0.01366 0.00785 0.00794
F22 0.00265 -0.00263 0.00171
F23 0.00150 0.00343 0.00191
F24 -0.00117 -0.00030 0.00179
F25 -0.00050 -0.00148 0.00126
F26 0.00017 0.00025 0.00240
V1 0.03606 -0.04574 0.08957
V2 0.00066 0.00385 -0.00911
V3 0.00341 -0.01516 -0.00125
V4 -0.00235 -0.00718 0.01079
V5 -0.00265 0.00241 -0.00687
Sr1 0.00075 -0.00032 0.01031
Sr2 0.00040 0.00363 0.00148
Sr3 0.00151 -0.00428 -0.00572

F15 moved by -0.00121 -0.00562 -0.01386; energy -46310.302711
F1 -0.00120 -0.00040 0.00138
F2 -0.01633 0.01462 -0.00721
F3 0.00079 0.00116 -0.00341
F4 0.00352 -0.00446 -0.00209
F5 -0.00093 -0.00120 -0.01982
F6 -0.00323 0.00151 0.00597
F7 0.00067 -0.00275 0.00358
F8 0.00088 -0.00249 0.00558
F9 0.00212 -0.00148 0.00129
F10 -0.00070 0.00091 -0.00359
F11 0.00152 -0.00061 -0.00346
F12 0.00687 -0.01238 0.01071
F13 -0.00204 0.00015 -0.00465
F14 0.00595 0.01061 0.00179
F15 0.07296 -0.05114 0.12987
F16 -0.00098 0.00044 -0.00271
F17 -0.02215 -0.00909 -0.00193
F18 -0.00018 0.00013 0.00122
F19 0.00218 -0.00085 -0.00512
F20 0.00226 0.00341 -0.00270
F21 -0.01445 -0.00838 -0.00846
F22 -0.00221 0.00309 -0.00328
F23 -0.00078 -0.00226 -0.00177
F24 0.00062 -0.00005 -0.00193
F25 -0.00033 -0.00225 -0.00118
F26 -0.00027 -0.00020 -0.00224
V1 -0.03333 0.04503 -0.08775
V2 0.00017 0.00096 0.01171
V3 -0.00032 0.01236 0.00141
V4 -0.00070 0.00676 -0.01442
V5 0.00089 -0.00108 0.01126
Sr1 -0.00086 0.00155 -0.00997
Sr2 0.00079 -0.00469 -0.00523
Sr3 -0.00117 0.00307 0.00718

F16 moved by 0.01500 0.00001 -0.00006; energy -46310.301583
F1 -0.00168 0.00022 0.00212
F2 -0.00170 0.00168 -0.00207
F3 0.04685 0.01144 -0.01748
F4 0.00107 -0.00076 0.00035
F5 -0.00191 0.00158 0.00594
F6 -0.00071 -0.00018 0.00325
F7 -0.00064 0.00162 0.00092
F8 0.00095 -0.00022 0.00194
F9 0.00249 -0.00040 0.00338
F10 -0.00018 -0.00087 -0.00142
F11 0.00950 -0.00758 -0.01030
F12 -0.00055 -0.00052 0.00213
F13 -0.00081 -0.00204 -0.00189
F14 0.00011 0.00078 0.00049
F15 0.00091 -0.00152 0.00187
F16 -0.25998 0.12294 -0.07180
F17 -0.00065 -0.00109 0.00059
F18 -0.00012 0.00051 0.00062
F19 0.00047 -0.00163 -0.00191
F20 -0.00476 -0.00515 0.00526
F21 -0.00007 -0.00067 -0.00025
F22 0.03652 -0.01251 0.01078
F23 0.01008 0.01325 0.01618
F24 0.00121 -0.00345 -0.00064
F25 -0.00052 -0.00515 -0.00039
F26 -0.00091 -0.01535 -0.00805
V1 0.00245 -0.00145 -0.00410
V2 0.00184 0.01215 0.00553
V3 -0.00742 -0.00737 0.00479
V4 -0.00168 0.00059 -0.00812
V5 0.17420 -0.10479 0.06801
Sr1 -0.00025 0.00669 -0.00293
Sr2 0.00070 -0.00060 -0.00259
Sr3 -0.00478 -0.00020 -0.00022

F16 moved by -0.01500 -0.00001 0.00006; energy -46310.301646
F1 0.00076 0.00103 -0.00179
F2 -0.00042 0.00003 -0.00130
F3 -0.04654 -0.01083 0.01617
F4 -0.00027 0.00001 0.00075
F5 0.00195 -0.00338 -0.00699
F6 0.00146 -0.00021 -0.00288
F7 -0.00191 -0.00068 0.00103
F8 -0.00032 -0.00019 -0.00136
F9 -0.00100 0.00071 -0.00243
F10 0.00143 0.00018 0.00133
F11 -0.00878 0.00824 0.00932
F12 -0.00078 -0.00159 0.00108
F13 0.00010 0.00180 0.00007
F14 -0.00051 -0.00047 0.00006
F15 0.00009 0.00029 -0.00147
F16 0.24631 -0.11443 0.06492
F17 -0.00003 0.00026 -0.00049
F18 -0.00013 0.00093 -0.00040
F19 -0.00066 0.00089 0.00086
F20 0.00544 0.00767 -0.00695
F21 -0.00027 0.00030 -0.00006
F22 -0.03527 0.01270 -0.01205
F23 -0.00933 -0.01188 -0.01578
F24 -0.00178 0.00310 0.00052
F25 -0.00033 0.00136 0.00048
F26 0.00061 0.01535 0.00810
V1 -0.00091 0.00354 0.00544
V2 -0.00098 -0.00727 -0.00300
V3 0.01054 0.00437 -0.00444
V4 -0.00139 -0.00115 0.00445
V5 -0.16263 0.09625 -0.05748
Sr1 0.00020 -0.00583 0.00405
Sr2 0.00051 -0.00044 -0.00116
Sr3 0.00488 -0.00072 0.00139

F16 moved by 0.00242 0.01480 0.00000; energy -46310.302951
F1 0.00076 0.00101 -0.00209
F2 -0.00047 0.00022 -0.00078
F3 -0.00424 -0.01293 0.00536
F4 -0.00038 0.00113 0.00091
F5 0.00084 -0.00364 -0.00307
F6 0.00128 -0.00027 -0.00302
F7 -0.00066 -0.00075 0.00231
F8 -0.00038 -0.00024 -0.00171
F9 -0.00112 0.00079 -0.00301
F10 0.00128 0.00073 0.00131
F11 -0.00924 0.00731 0.00853
F12 -0.00128 -0.00081 0.00289
F13 -0.00022 0.00261 -0.00011
F14 -0.00034 -0.00011 0.00049
F15 0.00028 0.00001 -0.00061
F16 0.07598 -0.08774 0.03253
F17 -0.00026 -0.00012 -0.00032
F18 -0.00020 0.00077 -0.00024
F19 -0.00048 0.00176 0.00077
F20 0.00608 0.01483 -0.01770
F21 0.00070 0.00192 0.00037
F22 -0.00896 0.00219 -0.00091
F23 0.00507 -0.00540 0.00400
F24 -0.00175 0.00345 0.00069
F25 0.00023 0.00411 0.00029
F26 -0.00651 0.01692 0.00786
V1 -0.00015 0.00235 0.00105
V2 -0.00164 -0.01390 -0.00411
V3 0.00534 -0.00272 -0.00761
V4 -0.00100 -0.00067 0.00512
V5 -0.05095 0.05853 -0.02171
Sr1 -0.00176 -0.00650 0.00429
Sr2 0.00037 -0.00073 -0.00202
Sr3 -0.00621 0.01583 -0.00974

F16 moved by -0.00242 -0.01480 0.00000; energy -46310.302962
F1 -0.00165 0.00023 0.00235
F2 -0.00164 0.00149 -0.00258
F3 0.00257 0.01236 -0.00516
F4 0.00120 -0.00189 0.00022
F5 -0.00080 0.00180 0.00189
F6 -0.00051 -0.00012 0.00334
F7 -0.00188 0.00167 -0.00033
F8 0.00098 -0.00016 0.00222
F9 0.00256 -0.00046 0.00388
F10 -0.00006 -0.00141 -0.00140
F11 0.00964 -0.00666 -0.00937
F12 -0.00005 -0.00130 0.00033
F13 -0.00048 -0.00283 -0.00166
F14 -0.00007 0.00042 0.00006
F15 0.00071 -0.00123 0.00099
F16 -0.07661 0.08666 -0.03423
F17 -0.00040 -0.00070 0.00042
F18 -0.00005 0.00066 0.00045
F19 0.00032 -0.00247 -0.00178
F20 -0.00383 -0.01209 0.01571
F21 -0.00103 -0.00227 -0.00067
F22 0.01016 -0.00294 0.00016
F23 -0.00440 0.00640 -0.00398
F24 0.00118 -0.00379 -0.00081
F25 -0.00105 -0.00784 -0.00020
F26 0.00675 -0.01742 -0.00795
V1 0.00163 -0.00024 0.00037
V2 0.00251 0.01869 0.00650
V3 -0.00213 -0.00019 0.00787
V4 -0.00205 0.00012 -0.00861
V5 0.04989 -0.05523 0.02641
Sr1 0.00156 0.00724 -0.00318
Sr2 0.00084 -0.00029 -0.00170
Sr3 0.00622 -0.01625 0.01045

F16 moved by 0.00121 0.00562 0.01386; energy -46310.303151
F1 -0.00133 0.00031 0.00184
F2 -0.00116 0.00131 -0.00080
F3 0.00275 0.00091 -0.00796
F4 -0.00022 0.00152 0.00057
F5 -0.00096 0.00104 0.01087
F6 -0.00032 -0.00022 0.00240
F7 -0.00055 0.00077 0.00282
F8 0.00089 -0.00050 0.00166
F9 0.00166 -0.00021 0.00210
F10 0.00067 0.00015 -0.00033
F11 -0.00438 0.00652 0.00041
F12 -0.00197 0.00046 0.00533
F13 -0.00127 0.00029 -0.00322
F14 0.00024 0.00096 0.00113
F15 0.00108 -0.00148 0.00244
F16 -0.03856 0.01038 -0.05183
F17 -0.00071 -0.00132 0.00090
F18 -0.00018 0.00031 0.00091
F19 0.00036 -0.00024 -0.00206
F20 -0.00140 -0.00885 0.00320
F21 0.00073 0.00164 0.00064
F22 0.00522 0.00168 -0.00036
F23 0.01796 0.00757 0.01539
F24 0.00013 -0.00110 -0.00002
F25 -0.00003 -0.00197 -0.00078
F26 -0.00843 0.01123 -0.00058
V1 0.00214 -0.00217 -0.00903
V2 0.00026 -0.00091 0.00523
V3 -0.00072 -0.01007 -0.00542
V4 -0.00144 0.00124 -0.00746
V5 0.02597 -0.01581 0.02881
Sr1 0.00069 0.00185 0.00017
Sr2 0.00059 -0.00078 -0.00461
Sr3 0.00235 -0.00457 0.00765

F16 moved by -0.00121 -0.00562 -0.01386; energy -46310.303167
F1 0.00042 0.00094 -0.00154
F2 -0.00094 0.00037 -0.00257
F3 -0.00385 -0.00082 0.00772
F4 0.00102 -0.00225 0.00053
F5 0.00099 -0.00287 -0.01246
F6 0.00110 -0.00017 -0.00209
F7 -0.00199 0.00017 -0.00085
F8 -0.00027 0.00009 -0.00112
F9 -0.00018 0.00053 -0.00116
F10 0.00059 -0.00083 0.00027
F11 0.00493 -0.00585 -0.00142
F12 0.00065 -0.00259 -0.00215
F13 0.00059 -0.00051 0.00145
F14 -0.00066 -0.00068 -0.00058
F15 -0.00010 0.00028 -0.00210
F16 0.04002 -0.01123 0.05131
F17 0.00005 0.00054 -0.00082
F18 -0.00007 0.00112 -0.00070
F19 -0.00056 -0.00048 0.00104
F20 0.00287 0.01136 -0.00515
F21 -0.00105 -0.00198 -0.00095
F22 -0.00469 -0.00151 -0.00090
F23 -0.01667 -0.00625 -0.01486
F24 -0.00070 0.00074 -0.00008
F25 -0.00080 -0.00178 0.00088
F26 0.00852 -0.01147 0.00082
V1 -0.00066 0.00434 0.01056
V2 0.00057 0.00572 -0.00283
V3 0.00384 0.00701 0.00575
V4 -0.00164 -0.00182 0.00390
V5 -0.02929 0.01786 -0.02574
Sr1 -0.00077 -0.00116 0.00104
Sr2 0.00062 -0.00022 0.00086
Sr3 -0.00186 0.00333 -0.00609

F17 moved by 0.01500 0.00001 -0.00006; energy -46310.302528
F1 -0.00352 -0.00436 0.00273
F2 -0.00571 0.00618 -0.00288
F3 -0.00038 -0.00010 -0.00019
F4 0.00028 -0.00043 0.00109
F5 0.01010 -0.00075 -0.01063
F6 0.00290 0.00632 -0.01022
F7 -0.00140 0.00113 0.00132
F8 -0.00178 -0.00210 -0.00061
F9 0.00601 0.01638 0.00448
F10 0.00029 0.00056 -0.00053
F11 -0.00004 0.00022 0.00023
F12 -0.00334 0.00129 0.00570
F13 -0.00045 -0.00005 -0.00104
F14 0.01322 0.01144 0.00227
F15 0.03864 0.00343 0.01843
F16 -0.00005 -0.00018 -0.00099
F17 -0.12988 -0.05008 0.00467
F18 -0.00537 0.00975 -0.00060
F19 -0.00018 -0.00029 -0.00055
F20 0.00053 0.00159 -0.00166
F21 0.00054 -0.00178 -0.00150
F22 0.00007 0.00034 -0.00120
F23 0.00047 0.00108 0.00026
F24 -0.00045 0.00075 0.00041
F25 -0.00034 -0.00126 0.00048
F26 -0.00010 0.00011 -0.00049
V1 0.04684 0.03205 -0.01131
V2 0.00094 0.00063 0.00167
V3 0.00361 -0.00140 -0.00271
V4 0.03309 -0.02750 0.00313
V5 -0.00030 0.00000 0.00378
Sr1 -0.00185 0.00322 0.00005
Sr2 -0.00089 -0.00759 -0.00230
Sr3 -0.00145 0.00132 -0.00127

F17 moved by -0.01500 -0.00001 0.00006; energy -46310.302520
F1 0.00271 0.00565 -0.00252
F2 0.00368 -0.00464 -0.00055
F3 -0.00012 0.00042 -0.00047
F4 0.00054 -0.00031 0.00002
F5 -0.01032 -0.00110 0.00973
F6 -0.00221 -0.00669 0.01064
F7 -0.00115 -0.00022 0.00064
F8 0.00240 0.00178 0.00123
F9 -0.00437 -0.01561 -0.00341
F10 0.00096 -0.00127 0.00044
F11 0.00077 0.00028 -0.00128
F12 0.00208 -0.00344 -0.00253
F13 -0.00024 -0.00017 -0.00075
F14 -0.01387 -0.01133 -0.00173
F15 -0.03900 -0.00483 -0.01901
F16 0.00058 -0.00043 -0.00011
F17 0.13293 0.05387 -0.00488
F18 0.00503 -0.00858 0.00083
F19 -0.00003 -0.00044 -0.00048
F20 0.00046 0.00082 0.00005
F21 -0.00092 0.00141 0.00116
F22 0.00041 0.00006 -0.00033
F23 0.00025 0.00008 -0.00012
F24 -0.00011 -0.00111 -0.00053
F25 -0.00050 -0.00247 -0.00040
F26 0.00000 -0.00007 0.00068
V1 -0.04782 -0.03362 0.01351
V2 -0.00010 0.00420 0.00081
V3 -0.00052 -0.00155 0.00306
V4 -0.03573 0.02628 -0.00667
V5 -0.00149 0.00138 0.00053
Sr1 0.00184 -0.00255 0.00117
Sr2 0.00210 0.00671 -0.00142
Sr3 0.00177 -0.00257 0.00268

F17 moved by 0.00242 0.01480 0.00000; energy -46310.301686
F1 -0.01615 0.01506 0.01850
F2 -0.00077 0.02563 -0.01118
F3 0.00002 0.00003 -0.00196
F4 0.00097 -0.00120 0.00245
F5 0.00765 -0.01030 -0.01357
F6 0.01350 0.00610 -0.02532
F7 -0.00251 0.00440 0.00041
F8 -0.00720 0.00017 -0.00566
F9 0.01533 0.01306 0.01118
F10 0.00098 0.00314 0.00053
F11 -0.00096 0.00057 0.00250
F12 -0.00239 0.00737 0.01308
F13 -0.00022 -0.00003 -0.00041
F14 0.02302 0.02148 -0.00006
F15 0.01906 -0.01188 0.01621
F16 -0.00046 0.00012 -0.00172
F17 -0.07024 -0.23591 0.02632
F18 0.00200 0.03648 0.00193
F19 -0.00037 -0.00014 -0.00048
F20 0.00127 0.00291 -0.00413
F21 -0.00048 -0.00021 0.00453
F22 -0.00067 0.00117 -0.00248
F23 0.00111 0.00291 0.00070
F24 -0.00131 0.00231 0.00181
F25 0.00020 -0.00048 0.00179
F26 0.00011 0.00106 -0.00156
V1 0.00772 0.03786 -0.00701
V2 0.00053 -0.00344 -0.00039
V3 0.00470 -0.00850 -0.01123
V4 0.00884 0.10111 -0.01703
V5 -0.00040 -0.00334 0.00881
Sr1 -0.00242 0.00935 0.00254
Sr2 -0.00039 -0.02405 -0.00430
Sr3 -0.00007 0.00715 -0.00482

F17 moved by -0.00242 -0.01480 0.00000; energy -46310.301740
F1 0.01480 -0.01357 -0.01767
F2 -0.00132 -0.02462 0.00826
F3 -0.00049 0.00031 0.00122
F4 -0.00015 0.00047 -0.00132
F5 -0.00747 0.00874 0.01240
F6 -0.01238 -0.00663 0.02492
F7 -0.00008 -0.00340 0.00149
F8 0.00779 -0.00064 0.00620
F9 -0.01345 -0.01245 -0.00990
F10 0.00030 -0.00382 -0.00052
F11 0.00168 -0.00006 -0.00353
F12 0.00103 -0.00949 -0.01000
F13 -0.00045 -0.00019 -0.00134
F14 -0.02385 -0.02136 0.00062
F15 -0.01797 0.01112 -0.01598
F16 0.00098 -0.00072 0.00061
F17 0.07430 0.22614 -0.02529
F18 -0.00225 -0.03429 -0.00157
F19 0.00014 -0.00058 -0.00052
F20 -0.00027 -0.00048 0.00247
F21 0.00017 -0.00004 -0.00473
F22 0.00113 -0.00074 0.00092
F23 -0.00038 -0.00170 -0.00057
F24 0.00073 -0.00267 -0.00188
F25 -0.00102 -0.00328 -0.00168
F26 -0.00021 -0.00096 0.00175
V1 -0.01098 -0.04100 0.00924
V2 0.00027 0.00824 0.00270
V3 -0.00167 0.00530 0.01154
V4 -0.01187 -0.08857 0.01116
V5 -0.00140 0.00461 -0.00438
Sr1 0.00234 -0.00849 -0.00143
Sr2 0.00158 0.02298 0.00054
Sr3 0.00045 -0.00820 0.00626

F17 moved by 0.00121 0.00562 0.01386; energy -46310.303021
F1 -0.00891 0.01494 0.00547
F2 -0.00300 0.00294 -0.00676
F3 -0.00087 -0.00082 0.00132
F4 0.00073 -0.00042 0.00165
F5 -0.00734 -0.00914 -0.00328
F6 -0.00054 -0.00941 -0.00345
F7 -0.00190 0.00225 0.00049
F8 -0.00132 -0.00308 -0.00375
F9 0.00887 0.01253 0.00027
F10 0.00103 0.00072 0.00078
F11 -0.00056 0.00069 0.00208
F12 0.00052 0.00318 0.00395
F13 0.00026 -0.00014 0.00060
F14 0.00710 0.00395 -0.00349
F15 0.02174 0.00310 0.00418
F16 0.00048 -0.00057 -0.00001
F17 -0.02604 -0.06574 -0.04143
F18 -0.00103 0.00986 0.00038
F19 -0.00061 -0.00022 0.00050
F20 0.00019 0.00083 -0.00053
F21 -0.00097 0.00318 0.00566
F22 0.00052 -0.00009 -0.00032
F23 0.00105 0.00241 0.00134
F24 -0.00091 0.00097 0.00094
F25 -0.00014 -0.00077 0.00113
F26 0.00008 0.00041 0.00023
V1 0.00520 0.01567 0.02964
V2 0.00024 0.00023 -0.00215
V3 0.00150 -0.00798 -0.00639
V4 0.00517 0.02339 0.01843
V5 -0.00065 0.00091 -0.00059
Sr1 -0.00050 0.00395 -0.00226
Sr2 0.00056 -0.00794 -0.00016
Sr3 0.00010 0.00017 -0.00449

F17 moved by -0.00121 -0.00562 -0.01386; energy -46310.303026
F1 0.00776 -0.01333 -0.00508
F2 0.00094 -0.00116 0.00342
F3 0.00037 0.00112 -0.00198
F4 0.00009 -0.00033 -0.00054
F5 0.00725 0.00722 0.00211
F6 0.00134 0.00906 0.00380
F7 -0.00064 -0.00134 0.00148
F8 0.00197 0.00266 0.00431
F9 -0.00715 -0.01186 0.00061
F10 0.00022 -0.00139 -0.00087
F11 0.00128 -0.00020 -0.00313
F12 -0.00191 -0.00542 -0.00077
F13 -0.00095 -0.00007 -0.00240
F14 -0.00750 -0.00358 0.00403
F15 -0.02117 -0.00427 -0.00375
F16 0.00004 -0.00004 -0.00109
F17 0.02550 0.06462 0.04162
F18 0.00076 -0.00853 -0.00013
F19 0.00041 -0.00050 -0.00152
F20 0.00080 0.00159 -0.00110
F21 0.00072 -0.00364 -0.00616
F22 -0.00004 0.00050 -0.00121
F23 -0.00033 -0.00124 -0.00120
F24 0.00034 -0.00132 -0.00105
F25 -0.00069 -0.00295 -0.00104
F26 -0.00018 -0.00036 -0.00006
V1 -0.00349 -0.01342 -0.02805
V2 0.00059 0.00456 0.00464
V3 0.00160 0.00509 0.00673
V4 -0.00818 -0.02429 -0.02231
V5 -0.00112 0.00047 0.00492
Sr1 0.00049 -0.00323 0.00344
Sr2 0.00066 0.00690 -0.00357
Sr3 0.00024 -0.00136 0.00589

F18 moved by 0.01500 0.00001 -0.00006; energy -46310.303032
F1 0.00501 0.01076 -0.00885
F2 -0.00179 0.00303 -0.00176
F3 -0.00026 0.00019 -0.00043
F4 0.00002 0.00013 0.00027
F5 0.00014 -0.00022 -0.00037
F6 -0.00398 -0.00573 -0.00144
F7 -0.00027 0.00220 -0.00083
F8 0.01204 0.01559 0.00598
F9 0.00091 -0.01772 0.00646
F10 0.00020 -0.00124 -0.00273
F11 0.00049 0.00034 -0.00108
F12 -0.00142 0.00072 0.00133
F13 -0.00046 -0.00007 -0.00089
F14 0.00086 0.00079 -0.00017
F15 0.00047 0.00079 -0.00031
F16 0.00027 -0.00038 -0.00059
F17 -0.00549 0.00282 -0.00171
F18 -0.06375 -0.02247 -0.00655
F19 -0.00021 -0.00030 -0.00033
F20 0.00011 0.00099 -0.00031
F21 0.00004 0.00030 -0.00013
F22 0.00023 0.00011 -0.00082
F23 0.00006 0.00030 -0.00038
F24 -0.00058 -0.00028 0.00118
F25 -0.00075 -0.00214 -0.00022
F26 -0.00013 0.00002 0.00015
V1 0.00162 -0.00335 0.00103
V2 0.00204 0.00244 0.00084
V3 0.00230 -0.00376 0.00249
V4 0.04577 0.01370 0.00559
V5 -0.00047 0.00121 0.00230
Sr1 -0.00087 -0.00046 -0.00054
Sr2 0.00878 0.00210 0.00166
Sr3 -0.00090 -0.00044 0.00117

F18 moved by -0.01500 -0.00001 0.00006; energy -46310.303040
F1 -0.00580 -0.00980 0.00918
F2 -0.00037 -0.00123 -0.00162
F3 -0.00024 0.00012 -0.00024
F4 0.00079 -0.00086 0.00084
F5 -0.00011 -0.00159 -0.00083
F6 0.00467 0.00541 0.00193
F7 -0.00231 -0.00118 0.00268
F8 -0.01167 -0.01665 -0.00566
F9 0.00058 0.01771 -0.00538
F10 0.00112 0.00055 0.00269
F11 0.00023 0.00016 0.00002
F12 0.00009 -0.00283 0.00187
F13 -0.00022 -0.00015 -0.00088
F14 -0.00117 -0.00032 0.00071
F15 0.00052 -0.00198 0.00067
F16 0.00026 -0.00023 -0.00051
F17 0.00491 -0.00323 0.00177
F18 0.06267 0.02347 0.00618
F19 -0.00001 -0.00042 -0.00068
F20 0.00088 0.00143 -0.00131
F21 -0.00036 -0.00062 -0.00017
F22 0.00025 0.00030 -0.00071
F23 0.00065 0.00087 0.00052
F24 -0.00002 -0.00010 -0.00122
F25 -0.00008 -0.00160 0.00031
F26 0.00003 0.00005 0.00004
V1 -0.00025 0.00520 0.00047
V2 -0.00118 0.00237 0.00156
V3 0.00085 0.00070 -0.00211
V4 -0.04881 -0.01343 -0.00920
V5 -0.00132 0.00015 0.00202
Sr1 0.00088 0.00119 0.00168
Sr2 -0.00665 -0.00276 -0.00491
Sr3 0.00123 -0.00074 0.00027

F18 moved by 0.00242 0.01480 0.00000; energy -46310.301587
F1 0.01475 0.00502 -0.01674
F2 -0.00344 0.01086 -0.00209
F3 0.00023 0.00070 -0.00136
F4 -0.00103 0.00186 -0.00058
F5 -0.00042 0.00319 0.00075
F6 -0.01006 0.01269 0.01666
F7 -0.00215 0.00428 -0.00389
F8 0.01799 0.00204 0.00831
F9 -0.01363 0.00477 -0.01067
F10 0.00198 -0.00082 0.01199
F11 0.00130 0.00057 -0.00332
F12 0.00039 0.01086 -0.00094
F13 0.00070 0.00000 0.00122
F14 0.00311 0.00995 0.00115
F15 -0.00028 0.00520 -0.00148
F16 0.00006 -0.00023 -0.00100
F17 0.00780 0.03360 -0.00489
F18 -0.03172 -0.25210 0.00933
F19 -0.00115 -0.00011 0.00170
F20 -0.00014 -0.00021 0.00110
F21 0.00133 0.00417 0.00064
F22 0.00072 -0.00057 -0.00006
F23 0.00002 -0.00070 -0.00242
F24 0.00010 -0.00268 0.00186
F25 -0.00090 -0.00472 -0.00089
F26 0.00019 0.00115 0.00089
V1 -0.00608 -0.03207 0.00035
V2 -0.00217 0.00581 -0.00808
V3 0.00089 -0.01074 0.00989
V4 0.02003 0.17815 -0.00444
V5 -0.00081 0.00284 0.00260
Sr1 0.00133 -0.00381 -0.00630
Sr2 0.00172 0.01176 -0.00717
Sr3 -0.00064 -0.00077 0.00790

F18 moved by -0.00242 -0.01480 0.00000; energy -46310.301469
F1 -0.01606 -0.00364 0.01752
F2 0.00137 -0.00916 -0.00122
F3 -0.00074 -0.00040 0.00072
F4 0.00186 -0.00262 0.00169
F5 0.00042 -0.00502 -0.00191
F6 0.01119 -0.01334 -0.01684
F7 -0.00035 -0.00344 0.00589
F8 -0.01775 -0.00226 -0.00791
F9 0.01541 -0.00426 0.01178
F10 -0.00077 0.00008 -0.01224
F11 -0.00058 -0.00008 0.00228
F12 -0.00167 -0.01274 0.00395
F13 -0.00141 -0.00022 -0.00305
F14 -0.00365 -0.00975 -0.00059
F15 0.00124 -0.00641 0.00183
F16 0.00048 -0.00039 -0.00008
F17 -0.00853 -0.03519 0.00509
F18 0.03364 0.27289 -0.00991
F19 0.00096 -0.00061 -0.00276
F20 0.00113 0.00265 -0.00273
F21 -0.00167 -0.00458 -0.00098
F22 -0.00025 0.00099 -0.00148
F23 0.00069 0.00186 0.00259
F24 -0.00066 0.00234 -0.00203
F25 0.00008 0.00103 0.00098
F26 -0.00030 -0.00112 -0.00072
V1 0.00784 0.03445 0.00106
V2 0.00304 -0.00102 0.01074
V3 0.00216 0.00794 -0.00952
V4 -0.02531 -0.19807 0.00155
V5 -0.00097 -0.00148 0.00168
Sr1 -0.00138 0.00454 0.00758
Sr2 -0.00044 -0.01255 0.00360
Sr3 0.00101 -0.00047 -0.00656

F18 moved by 0.00121 0.00562 0.01386; energy -46310.302928
F1 -0.00308 -0.00866 0.00095
F2 -0.00270 0.00672 -0.00282
F3 -0.00054 -0.00035 0.00041
F4 0.00045 -0.00037 0.00084
F5 0.00003 -0.00047 -0.00101
F6 -0.00531 0.01649 0.00484
F7 -0.00139 -0.00029 0.00024
F8 0.01547 0.00972 0.00160
F9 -0.00271 -0.01020 -0.00437
F10 0.00041 0.00284 0.01839
F11 0.00018 -0.00001 0.00026
F12 -0.00025 -0.00010 -0.00033
F13 0.00124 0.00005 0.00253
F14 0.00145 0.00514 -0.00027
F15 -0.00009 0.00267 -0.00195
F16 0.00066 -0.00067 0.00020
F17 0.00207 0.01453 -0.00228
F18 -0.01956 -0.08872 -0.04675
F19 -0.00162 0.00009 0.00263
F20 -0.00015 0.00064 0.00137
F21 0.00021 0.00111 0.00039
F22 0.00073 0.00003 0.00042
F23 0.00024 0.00034 0.00105
F24 -0.00008 -0.00110 0.00183
F25 -0.00042 -0.00361 0.00069
F26 0.00055 0.00256 0.00176
V1 -0.00203 -0.01264 0.00683
V2 -0.00322 0.00282 -0.01244
V3 0.00091 -0.00074 0.00005
V4 0.01345 0.05942 0.02654
V5 -0.00109 0.00042 -0.00342
Sr1 0.00056 -0.00261 -0.00496
Sr2 0.00536 0.00346 0.00624
Sr3 0.00033 0.00144 0.00055

F18 moved by -0.00121 -0.00562 -0.01386; energy -46310.302921
F1 0.00215 0.00980 -0.00076
F2 0.00059 -0.00494 -0.00056
F3 0.00005 0.00067 -0.00109
F4 0.00038 -0.00039 0.00028
F5 0.00000 -0.00134 -0.00019
F6 0.00635 -0.01738 -0.00481
F7 -0.00115 0.00121 0.00173
F8 -0.01511 -0.01041 -0.00098
F9 0.00423 0.01053 0.00517
F10 0.00070 -0.00337 -0.01787
F11 0.00054 0.00050 -0.00129
F12 -0.00108 -0.00205 0.00353
F13 -0.00191 -0.00027 -0.00429
F14 -0.00186 -0.00483 0.00081
F15 0.00109 -0.00389 0.00233
F16 -0.00013 0.00007 -0.00130
F17 -0.00261 -0.01518 0.00237
F18 0.01985 0.09125 0.04576
F19 0.00140 -0.00081 -0.00363
F20 0.00114 0.00179 -0.00300
F21 -0.00055 -0.00149 -0.00070
F22 -0.00026 0.00039 -0.00195
F23 0.00049 0.00085 -0.00091
F24 -0.00046 0.00073 -0.00194
F25 -0.00041 -0.00016 -0.00060
F26 -0.00064 -0.00249 -0.00158
V1 0.00352 0.01468 -0.00535
V2 0.00400 0.00203 0.01478
V3 0.00218 -0.00220 0.00023
V4 -0.01706 -0.06061 -0.02907
V5 -0.00068 0.00090 0.00776
Sr1 -0.00060 0.00336 0.00614
Sr2 -0.00409 -0.00439 -0.00996
Sr3 0.00000 -0.00263 0.00091

F19 moved by 0.01500 0.00001 -0.00006; energy -46310.301821
F1 0.00055 -0.00043 -0.00212
F2 -0.00190 0.00238 -0.00276
F3 -0.00085 -0.00121 0.00123
F4 -0.00216 0.00115 0.00056
F5 0.00001 -0.00112 -0.00099
F6 0.00248 -0.00116 -0.00280
F7 -0.00181 0.00128 -0.00018
F8 -0.00107 -0.00125 -0.00213
F9 -0.00004 -0.00061 -0.00107
F10 -0.00431 0.00132 -0.01228
F11 0.00079 0.00014 0.00036
F12 -0.00034 -0.00106 0.00042
F13 0.04484 -0.00217 0.01465
F14 0.00025 0.00143 -0.00037
F15 -0.00058 0.00142 -0.00304
F16 0.00084 -0.00081 0.00012
F17 -0.00041 -0.00065 -0.00041
F18 -0.00023 -0.00035 -0.00111
F19 -0.22668 0.03975 0.11550
F20 0.00015 0.00221 0.00162
F21 0.00086 0.00067 -0.00023
F22 0.00713 -0.00682 -0.00027
F23 0.00063 0.00062 0.00030
F24 0.02572 -0.00691 -0.01037
F25 -0.00315 -0.01270 -0.00094
F26 0.00524 0.01114 0.00219
V1 0.00207 -0.00197 0.00457
V2 0.16091 -0.02541 -0.10540
V3 0.00290 -0.00330 0.00114
V4 -0.00161 0.00211 0.00493
V5 -0.00696 0.00168 -0.00584
Sr1 -0.00213 -0.00004 0.00362
Sr2 0.00067 -0.00119 0.00314
Sr3 -0.00176 0.00183 -0.00201

F19 moved by -0.01500 -0.00001 0.00006; energy -46310.301885
F1 -0.00143 0.00166 0.00239
F2 -0.00022 -0.00066 -0.00063
F3 0.00033 0.00149 -0.00187
F4 0.00287 -0.00177 0.00047
F5 0.00001 -0.00072 -0.00022
F6 -0.00166 0.00075 0.00307
F7 -0.00077 -0.00032 0.00211
F8 0.00167 0.00084 0.00266
F9 0.00150 0.00092 0.00197
F10 0.00543 -0.00197 0.01212
F11 -0.00009 0.00034 -0.00135
F12 -0.00097 -0.00106 0.00275
F13 -0.04529 0.00179 -0.01583
F14 -0.00065 -0.00111 0.00091
F15 0.00156 -0.00262 0.00338
F16 -0.00031 0.00019 -0.00120
F17 -0.00026 -0.00016 0.00049
F18 -0.00002 0.00178 0.00130
F19 0.21435 -0.03759 -0.10717
F20 0.00074 0.00012 -0.00324
F21 -0.00120 -0.00104 -0.00008
F22 -0.00664 0.00729 -0.00121
F23 0.00008 0.00057 -0.00015
F24 -0.02592 0.00634 0.00983
F25 0.00202 0.00886 0.00108
F26 -0.00535 -0.01082 -0.00196
V1 -0.00055 0.00407 -0.00305
V2 -0.14794 0.02742 0.09831
V3 0.00033 0.00025 -0.00078
V4 -0.00148 -0.00264 -0.00841
V5 0.00530 -0.00026 0.01000
Sr1 0.00197 0.00078 -0.00231
Sr2 0.00054 0.00015 -0.00678
Sr3 0.00208 -0.00291 0.00339

F19 moved by 0.00242 0.01480 0.00000; energy -46310.303206
F1 -0.00089 0.00079 0.00133
F2 -0.00124 0.00082 -0.00218
F3 0.00110 0.00286 -0.00191
F4 -0.00370 0.00463 -0.00484
F5 -0.00001 -0.00050 -0.00096
F6 0.00002 -0.00011 0.00125
F7 -0.00186 0.00162 0.00021
F8 0.00051 -0.00019 0.00093
F9 0.00100 0.00028 0.00122
F10 0.00151 -0.00563 -0.00108
F11 0.00076 0.00131 -0.00137
F12 -0.00034 -0.00114 0.00032
F13 0.00359 -0.00484 -0.00129
F14 -0.00026 -0.00006 0.00004
F15 0.00061 -0.00092 0.00042
F16 -0.00090 0.00194 -0.00115
F17 -0.00027 -0.00024 0.00004
F18 -0.00008 0.00079 0.00030
F19 0.00294 -0.04113 -0.01155
F20 0.00488 0.00670 0.00356
F21 -0.00071 -0.00081 -0.00066
F22 -0.00385 0.00461 0.00097
F23 0.00130 0.00385 0.00178
F24 -0.00056 -0.00643 0.00332
F25 -0.01392 0.00482 0.00826
F26 0.00823 0.00091 -0.00366
V1 0.00065 0.00128 0.00245
V2 0.00081 0.04378 0.00226
V3 0.00365 -0.00661 0.00368
V4 -0.00139 -0.00068 -0.00460
V5 -0.00161 -0.00988 0.00304
Sr1 -0.00020 0.00453 0.00319
Sr2 0.00073 -0.00001 -0.00250
Sr3 -0.00048 -0.00638 -0.00081

F19 moved by -0.00242 -0.01480 0.00000; energy -46310.303218
F1 -0.00002 0.00047 -0.00102
F2 -0.00086 0.00086 -0.00119
F3 -0.00159 -0.00253 0.00123
F4 0.00460 -0.00546 0.00607
F5 0.00003 -0.00133 -0.00025
F6 0.00076 -0.00028 -0.00092
F7 -0.00069 -0.00069 0.00176
F8 0.00010 -0.00022 -0.00037
F9 0.00048 0.00005 -0.00028
F10 -0.00031 0.00492 0.00118
F11 -0.00005 -0.00081 0.00034
F12 -0.00099 -0.00098 0.00290
F13 -0.00448 0.00466 -0.00054
F14 -0.00015 0.00034 0.00052
F15 0.00037 -0.00029 -0.00005
F16 0.00142 -0.00254 0.00005
F17 -0.00039 -0.00057 0.00006
F18 -0.00017 0.00065 -0.00007
F19 -0.00205 0.04017 0.00986
F20 -0.00377 -0.00416 -0.00504
F21 0.00039 0.00047 0.00035
F22 0.00423 -0.00412 -0.00244
F23 -0.00057 -0.00265 -0.00163
F24 -0.00016 0.00616 -0.00335
F25 0.01355 -0.00880 -0.00847
F26 -0.00803 -0.00079 0.00369
V1 0.00086 0.00086 -0.00100
V2 -0.00159 -0.03868 0.00114
V3 -0.00058 0.00362 -0.00340
V4 -0.00169 0.00010 0.00099
V5 -0.00019 0.01119 0.00131
Sr1 0.00024 -0.00386 -0.00238
Sr2 0.00048 -0.00100 -0.00131
Sr3 0.00084 0.00516 0.00227

F19 moved by 0.00121 0.00562 0.01386; energy -46310.302467
F1 -0.00245 0.00241 0.00460
F2 0.00055 -0.00206 0.00035
F3 0.00140 0.00321 -0.00371
F4 0.00480 -0.00683 0.00295
F5 -0.00024 -0.00053 0.00047
F6 -0.00415 0.00205 0.00680
F7 -0.00045 -0.00083 0.00287
F8 0.00258 0.00147 0.00460
F9 0.00210 0.00132 0.00336
F10 -0.00464 -0.00287 0.02813
F11 0.00109 0.00051 -0.00338
F12 -0.00124 -0.00103 0.00393
F13 -0.00578 -0.00325 -0.01713
F14 -0.00112 -0.00210 0.00170
F15 0.00258 -0.00444 0.00617
F16 -0.00146 0.00195 -0.00280
F17 -0.00034 -0.00033 0.00105
F18 0.00006 0.00279 0.00243
F19 0.09735 -0.04191 -0.14189
F20 0.00860 0.01132 0.00024
F21 -0.00181 -0.00263 0.00018
F22 -0.00635 0.00703 -0.00265
F23 0.00030 0.00088 -0.00030
F24 -0.00996 0.00326 0.01113
F25 -0.00896 0.01155 0.00145
F26 -0.00121 -0.00846 -0.00668
V1 -0.00131 0.00715 -0.00734
V2 -0.06183 0.03018 0.07047
V3 -0.00182 0.00318 -0.00075
V4 -0.00080 -0.00462 -0.01560
V5 0.00050 -0.00636 0.01691
Sr1 -0.00640 0.00668 0.04069
Sr2 -0.00007 -0.00042 -0.01109
Sr3 0.00051 -0.00833 0.00283

F19 moved by -0.00121 -0.00562 -0.01386; energy -46310.302500
F1 0.00151 -0.00116 -0.00425
F2 -0.00263 0.00374 -0.00371
F3 -0.00190 -0.00290 0.00302
F4 -0.00399 0.00605 -0.00188
F5 0.00025 -0.00128 -0.00161
F6 0.00484 -0.00240 -0.00639
F7 -0.00211 0.00177 -0.00093
F8 -0.00194 -0.00184 -0.00399
F9 -0.00058 -0.00099 -0.00237
F10 0.00573 0.00238 -0.02936
F11 -0.00034 0.00000 0.00228
F12 -0.00007 -0.00110 -0.00075
F13 0.00547 0.00290 0.01526
F14 0.00070 0.00238 -0.00115
F15 -0.00156 0.00315 -0.00570
F16 0.00197 -0.00254 0.00164
F17 -0.00032 -0.00049 -0.00094
F18 -0.00030 -0.00135 -0.00221
F19 -0.10038 0.04094 0.13818
F20 -0.00738 -0.00864 -0.00184
F21 0.00143 0.00220 -0.00051
F22 0.00674 -0.00654 0.00107
F23 0.00041 0.00029 0.00040
F24 0.00910 -0.00357 -0.01098
F25 0.00843 -0.01556 -0.00133
F26 0.00105 0.00831 0.00678
V1 0.00279 -0.00497 0.00869
V2 0.06608 -0.02528 -0.06795
V3 0.00493 -0.00612 0.00119
V4 -0.00228 0.00405 0.01185
V5 -0.00226 0.00778 -0.01226
Sr1 0.00551 -0.00566 -0.03604
Sr2 0.00132 -0.00060 0.00727
Sr3 -0.00018 0.00701 -0.00150

F20 moved by 0.01500 0.00001 -0.00006; energy -46310.302747
F1 0.00014 0.00065 -0.00207
F2 -0.00156 0.00124 -0.00240
F3 -0.00001 0.00958 -0.01050
F4 -0.00105 0.00227 0.00071
F5 0.00052 -0.00149 -0.00275
F6 0.00269 -0.00196 0.00400
F7 -0.00041 -0.00005 0.00183
F8 -0.00187 -0.00005 -0.00674
F9 0.00008 0.00038 -0.00104
F10 0.00014 -0.00088 0.00001
F11 -0.00027 0.00146 0.00139
F12 -0.00078 -0.00071 0.00174
F13 0.00016 -0.00307 -0.00146
F14 -0.00014 0.00021 -0.00008
F15 -0.00037 0.00126 -0.00238
F16 -0.00582 0.00678 -0.00590
F17 -0.00029 0.00041 -0.00061
F18 -0.00052 0.00012 -0.00034
F19 -0.00029 0.00401 0.00634
F20 -0.10151 -0.06777 0.06707
F21 0.00267 0.00429 -0.00002
F22 0.05056 -0.01315 0.00702
F23 0.00100 0.01108 0.00448
F24 -0.00044 -0.00007 -0.00010
F25 -0.00066 -0.00096 0.00012
F26 -0.00167 -0.00916 -0.00569
V1 0.00157 -0.00077 0.00493
V2 0.00512 0.00474 -0.00327
V3 -0.00008 -0.00941 -0.00487
V4 0.00274 -0.00097 0.00371
V5 0.04826 0.05866 -0.05226
Sr1 0.00260 0.00734 -0.00390
Sr2 0.00025 0.00083 -0.00041
Sr3 -0.00072 -0.00488 0.00347

F20 moved by -0.01500 -0.00001 0.00006; energy -46310.302720
F1 -0.00104 0.00059 0.00234
F2 -0.00053 0.00047 -0.00095
F3 -0.00276 -0.01044 0.01110
F4 0.00188 -0.00302 0.00041
F5 -0.00049 -0.00032 0.00150
F6 -0.00195 0.00155 -0.00357
F7 -0.00213 0.00099 0.00018
F8 0.00254 -0.00034 0.00722
F9 0.00138 -0.00006 0.00195
F10 0.00108 0.00016 -0.00009
F11 0.00086 -0.00092 -0.00242
F12 -0.00057 -0.00140 0.00149
F13 -0.00091 0.00284 -0.00029
F14 -0.00027 0.00010 0.00063
F15 0.00138 -0.00248 0.00280
F16 0.00475 -0.00520 0.00276
F17 -0.00036 -0.00118 0.00070
F18 0.00026 0.00129 0.00054
F19 0.00026 -0.00482 -0.00743
F20 0.10484 0.06926 -0.06756
F21 -0.00304 -0.00464 -0.00026
F22 -0.04750 0.01145 -0.00709
F23 -0.00049 -0.00966 -0.00447
F24 -0.00011 -0.00031 0.00000
F25 -0.00015 -0.00287 -0.00003
F26 0.00145 0.00858 0.00565
V1 -0.00013 0.00285 -0.00352
V2 -0.00441 0.00021 0.00550
V3 0.00331 0.00629 0.00514
V4 -0.00578 0.00039 -0.00714
V5 -0.05004 -0.05394 0.05488
Sr1 -0.00372 -0.00726 0.00519
Sr2 0.00096 -0.00179 -0.00332
Sr3 0.00146 0.00359 -0.00186

F20 moved by 0.00242 0.01480 0.00000; energy -46310.302499
F1 0.00077 0.00085 -0.00273
F2 -0.00147 0.00095 -0.00234
F3 0.01093 0.01246 -0.01963
F4 -0.00225 0.00538 0.00028
F5 0.00076 -0.00208 -0.00440
F6 0.00076 -0.00225 -0.00741
F7 -0.00107 0.00143 0.00226
F8 -0.00054 -0.00202 -0.00469
F9 -0.00071 0.00063 -0.00220
F10 0.00103 -0.00111 0.00202
F11 -0.00050 0.00302 0.00185
F12 -0.00104 -0.00014 0.00247
F13 -0.00144 0.00586 0.00918
F14 -0.00014 0.00006 0.00003
F15 -0.00071 0.00212 -0.00344
F16 -0.00706 0.01528 -0.01756
F17 0.00005 0.00137 -0.00116
F18 -0.00040 -0.00077 0.00000
F19 0.00088 0.00555 0.00893
F20 -0.08513 -0.12447 0.08849
F21 0.00371 0.00765 0.00016
F22 0.02089 -0.01421 0.00547
F23 0.00993 0.01873 0.00642
F24 -0.00140 0.00082 0.00133
F25 -0.00032 0.00238 0.00051
F26 -0.00453 -0.01384 0.00001
V1 0.00149 -0.00128 0.00664
V2 0.00289 0.00243 -0.01462
V3 -0.00096 -0.01916 -0.00719
V4 -0.00092 0.00055 0.00959
V5 0.05151 0.09481 -0.06068
Sr1 0.00540 0.00770 -0.00155
Sr2 0.00038 0.00140 -0.00223
Sr3 -0.00075 -0.01017 0.00622

F20 moved by -0.00242 -0.01480 0.00000; energy -46310.302478
F1 -0.00167 0.00040 0.00301
F2 -0.00063 0.00073 -0.00102
F3 -0.01146 -0.01210 0.01874
F4 0.00310 -0.00618 0.00084
F5 -0.00073 0.00026 0.00321
F6 -0.00002 0.00193 0.00770
F7 -0.00145 -0.00056 -0.00028
F8 0.00115 0.00166 0.00518
F9 0.00219 -0.00030 0.00312
F10 0.00021 0.00045 -0.00212
F11 0.00123 -0.00254 -0.00289
F12 -0.00029 -0.00199 0.00074
F13 0.00085 -0.00621 -0.01115
F14 -0.00027 0.00023 0.00052
F15 0.00171 -0.00336 0.00386
F16 0.00740 -0.01560 0.01603
F17 -0.00071 -0.00215 0.00125
F18 0.00015 0.00221 0.00020
F19 -0.00116 -0.00639 -0.01017
F20 0.08285 0.12393 -0.08450
F21 -0.00408 -0.00808 -0.00046
F22 -0.02037 0.01430 -0.00678
F23 -0.00898 -0.01714 -0.00627
F24 0.00084 -0.00117 -0.00146
F25 -0.00051 -0.00611 -0.00043
F26 0.00437 0.01389 0.00036
V1 0.00000 0.00344 -0.00524
V2 -0.00212 0.00223 0.01719
V3 0.00401 0.01633 0.00746
V4 -0.00215 -0.00118 -0.01308
V5 -0.04900 -0.08974 0.05961
Sr1 -0.00636 -0.00781 0.00311
Sr2 0.00083 -0.00240 -0.00149
Sr3 0.00110 0.00897 -0.00479

F20 moved by 0.00121 0.00562 0.01386; energy -46310.302939
F1 -0.00199 0.00083 0.00431
F2 -0.00042 0.00013 -0.00026
F3 -0.00518 -0.00996 0.00268
F4 -0.00008 0.00017 -0.00046
F5 -0.00046 -0.00049 0.00178
F6 0.00334 -0.00234 0.00911
F7 -0.00244 0.00227 0.00011
F8 0.00037 -0.00152 0.00962
F9 0.00237 0.00005 0.00354
F10 0.00188 0.00020 0.00287
F11 0.00134 0.00031 -0.00329
F12 -0.00075 -0.00067 0.00206
F13 -0.00276 0.00429 -0.00001
F14 -0.00025 0.00015 0.00095
F15 0.00095 -0.00208 0.00157
F16 0.00310 -0.01085 0.00340
F17 -0.00098 -0.00270 0.00113
F18 0.00023 0.00186 0.00152
F19 0.00245 0.00556 0.00256
F20 0.02788 0.02313 -0.09396
F21 -0.00049 -0.00076 -0.00053
F22 -0.00445 0.00107 -0.00933
F23 0.00451 0.00576 -0.00646
F24 -0.00128 0.00058 0.00208
F25 -0.00023 -0.00063 0.00059
F26 -0.00575 0.00132 0.01384
V1 0.00066 0.00332 -0.00463
V2 0.00090 -0.00625 -0.00543
V3 0.00230 -0.00425 0.00425
V4 -0.00322 0.00132 -0.01609
V5 -0.02694 -0.01501 0.07433
Sr1 0.00385 0.00624 0.00670
Sr2 0.00078 -0.00287 -0.00607
Sr3 0.00077 0.00176 -0.00250

F20 moved by -0.00121 -0.00562 -0.01386; energy -46310.302949
F1 0.00106 0.00042 -0.00397
F2 -0.00169 0.00157 -0.00312
F3 0.00459 0.01027 -0.00326
F4 0.00089 -0.00091 0.00156
F5 0.00048 -0.00133 -0.00296
F6 -0.00243 0.00185 -0.00863
F7 -0.00014 -0.00131 0.00183
F8 0.00019 0.00106 -0.00882
F9 -0.00087 0.00027 -0.00258
F10 -0.00062 -0.00088 -0.00293
F11 -0.00061 0.00018 0.00224
F12 -0.00057 -0.00145 0.00113
F13 0.00215 -0.00459 -0.00177
F14 -0.00016 0.00015 -0.00040
F15 0.00003 0.00086 -0.00121
F16 -0.00260 0.01030 -0.00446
F17 0.00030 0.00186 -0.00103
F18 -0.00048 -0.00041 -0.00129
F19 -0.00279 -0.00646 -0.00369
F20 -0.02781 -0.02154 0.09238
F21 0.00017 0.00041 0.00021
F22 0.00479 -0.00071 0.00793
F23 -0.00373 -0.00449 0.00652
F24 0.00071 -0.00094 -0.00218
F25 -0.00060 -0.00311 -0.00050
F26 0.00593 -0.00122 -0.01429
V1 0.00087 -0.00119 0.00607
V2 -0.00008 0.01109 0.00781
V3 0.00081 0.00124 -0.00387
V4 0.00010 -0.00185 0.01239
V5 0.02585 0.01728 -0.06988
Sr1 -0.00375 -0.00539 -0.00542
Sr2 0.00044 0.00182 0.00230
Sr3 -0.00042 -0.00292 0.00386

F21 moved by 0.01500 0.00001 -0.00006; energy -46310.302650
F1 -0.00087 0.00093 0.00088
F2 0.00013 -0.00047 -0.00176
F3 -0.00041 0.00056 0.00020
F4 0.03293 -0.00436 0.01295
F5 0.00008 -0.00088 0.00038
F6 -0.00163 0.00142 0.00229
F7 -0.00702 0.00498 -0.00241
F8 0.00052 0.00097 0.00109
F9 0.00114 0.00041 0.00123
F10 0.00064 -0.00039 0.00001
F11 -0.00882 -0.00375 0.00151
F12 0.01033 0.00384 -0.00917
F13 -0.00206 -0.00070 -0.00139
F14 -0.00004 -0.00133 0.00037
F15 0.01471 -0.00052 0.01436
F16 0.00036 0.00056 0.00006
F17 0.00042 -0.00088 -0.00078
F18 0.00007 0.00220 -0.00010
F19 0.00094 -0.00108 -0.00209
F20 0.00337 0.00471 -0.00284
F21 -0.11440 -0.11707 -0.03701
F22 -0.00169 0.00277 -0.00185
F23 0.00553 0.01354 0.01007
F24 -0.00019 -0.00034 -0.00002
F25 -0.00055 -0.00297 0.00079
F26 0.00015 0.00143 0.00101
V1 -0.00732 0.01099 -0.00068
V2 0.00027 0.00373 0.00167
V3 0.07014 0.08756 0.01875
V4 -0.00057 -0.00302 -0.00490
V5 -0.00031 -0.00802 -0.00158
Sr1 0.00286 0.00671 0.00134
Sr2 0.00095 -0.00114 -0.00030
Sr3 0.00038 -0.00043 -0.00207

F21 moved by -0.01500 -0.00001 0.00006; energy -46310.302653
F1 -0.00003 0.00032 -0.00058
F2 -0.00221 0.00216 -0.00160
F3 -0.00008 -0.00025 -0.00086
F4 -0.03296 0.00374 -0.01242
F5 -0.00006 -0.00094 -0.00157
F6 0.00240 -0.00186 -0.00198
F7 0.00458 -0.00437 0.00430
F8 0.00013 -0.00137 -0.00051
F9 0.00033 -0.00009 -0.00030
F10 0.00062 -0.00029 -0.00008
F11 0.00963 0.00428 -0.00243
F12 -0.01186 -0.00624 0.01253
F13 0.00143 0.00046 -0.00030
F14 -0.00038 0.00162 0.00018
F15 -0.01336 -0.00056 -0.01355
F16 0.00016 -0.00116 -0.00115
F17 -0.00104 0.00005 0.00084
F18 -0.00032 -0.00078 0.00032
F19 -0.00112 0.00037 0.00102
F20 -0.00233 -0.00225 0.00119
F21 0.11449 0.12036 0.03789
F22 0.00214 -0.00233 0.00031
F23 -0.00468 -0.01222 -0.00981
F24 -0.00038 -0.00001 -0.00009
F25 -0.00027 -0.00073 -0.00072
F26 -0.00025 -0.00136 -0.00082
V1 0.00872 -0.00885 0.00208
V2 0.00047 0.00105 0.00077
V3 -0.06754 -0.09458 -0.01947
V4 -0.00256 0.00253 0.00135
V5 -0.00148 0.00930 0.00586
Sr1 -0.00237 -0.00538 -0.00042
Sr2 0.00027 0.00013 -0.00346
Sr3 -0.00003 -0.00076 0.00347

F21 moved by 0.00242 0.01480 0.00000; energy -46310.301652
F1 -0.00204 0.00161 0.00213
F2 0.00029 -0.00123 -0.00189
F3 -0.00036 0.00113 0.00105
F4 0.01940 -0.01846 0.00611
F5 -0.00008 -0.00127 0.00067
F6 -0.00328 0.01116 0.01013
F7 -0.00496 0.02370 -0.00866
F8 -0.00083 0.00271 0.00144
F9 0.00245 0.00074 0.00268
F10 0.00005 0.00005 -0.00122
F11 -0.00507 0.00188 0.01746
F12 0.01072 -0.00375 -0.01341
F13 -0.00460 0.00046 -0.01144
F14 -0.00156 -0.00263 -0.00057
F15 0.01174 -0.00595 0.01250
F16 -0.00022 0.00202 0.00063
F17 -0.00178 -0.00037 0.00361
F18 0.00035 0.00527 -0.00031
F19 0.00090 -0.00127 -0.00312
F20 0.00536 0.00894 -0.00507
F21 -0.13144 -0.22683 -0.06770
F22 -0.00284 0.00530 -0.00231
F23 0.01284 0.02634 0.01633
F24 0.00041 -0.00062 -0.00079
F25 -0.00057 -0.00459 0.00106
F26 0.00048 0.00388 0.00205
V1 -0.00388 0.01885 -0.00113
V2 0.00233 0.00365 0.00710
V3 0.08869 0.17622 0.05024
V4 0.00318 -0.01054 -0.01359
V5 -0.00062 -0.01860 -0.00591
Sr1 0.00327 0.00576 0.00468
Sr2 0.00097 -0.00429 0.00397
Sr3 0.00070 0.00068 -0.00673

F21 moved by -0.00242 -0.01480 0.00000; energy -46310.301585
F1 0.00112 -0.00037 -0.00181
F2 -0.00241 0.00295 -0.00151
F3 -0.00011 -0.00079 -0.00177
F4 -0.01862 0.01808 -0.00489
F5 0.00011 -0.00058 -0.00192
F6 0.00397 -0.01123 -0.00956
F7 0.00259 -0.02342 0.01090
F8 0.00145 -0.00312 -0.00085
F9 -0.00095 -0.00043 -0.00172
F10 0.00120 -0.00073 0.00113
F11 0.00596 -0.00120 -0.01865
F12 -0.01213 0.00176 0.01674
F13 0.00393 -0.00073 0.00966
F14 0.00112 0.00294 0.00109
F15 -0.01070 0.00464 -0.01208
F16 0.00070 -0.00260 -0.00176
F17 0.00111 -0.00056 -0.00356
F18 -0.00061 -0.00381 0.00054
F19 -0.00109 0.00052 0.00205
F20 -0.00432 -0.00648 0.00340
F21 0.14037 0.23985 0.07374
F22 0.00331 -0.00489 0.00075
F23 -0.01234 -0.02559 -0.01644
F24 -0.00098 0.00026 0.00068
F25 -0.00026 0.00086 -0.00096
F26 -0.00060 -0.00389 -0.00191
V1 0.00540 -0.01671 0.00281
V2 -0.00155 0.00120 -0.00465
V3 -0.09587 -0.19346 -0.05618
V4 -0.00621 0.01011 0.00981
V5 -0.00114 0.02001 0.01048
Sr1 -0.00233 -0.00392 -0.00393
Sr2 0.00024 0.00319 -0.00776
Sr3 -0.00036 -0.00190 0.00815

F21 moved by 0.00121 0.00562 0.01386; energy -46310.302330
F1 -0.00192 0.00184 0.00236
F2 0.00044 -0.00140 -0.00048
F3 -0.00043 0.00075 0.00140
F4 0.01871 -0.00782 0.00464
F5 -0.00076 0.00019 0.00270
F6 -0.00093 0.00672 0.00381
F7 -0.00426 0.00816 -0.00854
F8 -0.00077 0.00147 -0.00010
F9 0.00203 0.00087 0.00252
F10 0.00176 -0.00092 0.00258
F11 0.00161 0.01363 0.01732
F12 -0.00242 -0.01045 -0.00790
F13 0.00147 -0.00341 0.00467
F14 -0.00062 -0.00239 0.00112
F15 0.01450 -0.00090 0.01194
F16 0.00001 0.00108 0.00052
F17 -0.00212 0.00422 0.00566
F18 0.00008 0.00324 0.00018
F19 0.00022 -0.00118 -0.00097
F20 0.00248 0.00446 -0.00294
F21 -0.08683 -0.14808 -0.10184
F22 -0.00119 0.00245 -0.00145
F23 0.00986 0.01547 0.00559
F24 -0.00081 -0.00028 0.00152
F25 -0.00027 -0.00277 0.00161
F26 0.00022 0.00116 0.00171
V1 -0.00174 0.01204 -0.00864
V2 -0.00131 0.00454 -0.00501
V3 0.05643 0.12223 0.07472
V4 0.00130 -0.01094 -0.00808
V5 -0.00070 -0.00918 -0.00333
Sr1 -0.00577 -0.00329 0.01120
Sr2 0.00069 -0.00033 -0.00090
Sr3 0.00108 -0.00125 -0.00758

F21 moved by -0.00121 -0.00562 -0.01386; energy -46310.302319
F1 0.00100 -0.00057 -0.00206
F2 -0.00253 0.00307 -0.00288
F3 -0.00007 -0.00046 -0.00206
F4 -0.01830 0.00754 -0.00356
F5 0.00077 -0.00201 -0.00389
F6 0.00170 -0.00699 -0.00349
F7 0.00173 -0.00728 0.01053
F8 0.00136 -0.00188 0.00063
F9 -0.00054 -0.00054 -0.00158
F10 -0.00049 0.00023 -0.00262
F11 -0.00088 -0.01382 -0.01910
F12 0.00114 0.00838 0.01101
F13 -0.00213 0.00326 -0.00646
F14 0.00021 0.00266 -0.00057
F15 -0.01311 -0.00025 -0.01135
F16 0.00053 -0.00170 -0.00162
F17 0.00137 -0.00490 -0.00539
F18 -0.00033 -0.00178 0.00004
F19 -0.00044 0.00046 -0.00003
F20 -0.00151 -0.00208 0.00133
F21 0.09043 0.15447 0.10222
F22 0.00168 -0.00207 -0.00006
F23 -0.00924 -0.01445 -0.00545
F24 0.00023 -0.00006 -0.00161
F25 -0.00056 -0.00092 -0.00152
F26 -0.00032 -0.00113 -0.00152
V1 0.00325 -0.00982 0.01011
V2 0.00209 0.00025 0.00734
V3 -0.05708 -0.13198 -0.07478
V4 -0.00437 0.01028 0.00450
V5 -0.00109 0.01064 0.00765
Sr1 0.00574 0.00408 -0.00991
Sr2 0.00052 -0.00069 -0.00286
Sr3 -0.00074 0.00003 0.00900

F22 moved by 0.01500 0.00001 -0.00006; energy -46310.301657
F1 -0.00126 0.00049 0.00175
F2 -0.00067 0.00059 -0.00092
F3 -0.00560 -0.00530 0.00572
F4 0.00202 -0.00375 0.00019
F5 -0.00037 -0.00006 0.00207
F6 -0.00206 0.00007 0.00320
F7 -0.00245 0.00209 0.00031
F8 0.00166 0.00011 0.00181
F9 0.00160 -0.00013 0.00203
F10 0.00114 0.00037 -0.00026
F11 0.00130 -0.00074 -0.00275
F12 -0.00068 -0.00130 0.00150
F13 -0.00178 0.00054 -0.00279
F14 -0.00012 0.00024 0.00055
F15 0.00145 -0.00257 0.00351
F16 0.03575 -0.01567 0.00788
F17 -0.00050 -0.00127 0.00071
F18 -0.00013 0.00120 0.00044
F19 0.00675 -0.00562 -0.00608
F20 0.04898 0.01390 -0.01501
F21 -0.00207 -0.00296 -0.00041
F22 -0.24538 0.09706 -0.07424
F23 -0.00065 -0.01588 -0.00955
F24 0.00021 -0.00071 -0.00037
F25 -0.00011 -0.00348 -0.00018
F26 0.00673 0.01221 0.01180
V1 -0.00023 0.00235 -0.00383
V2 -0.00523 -0.00248 0.00652
V3 0.00600 0.00400 0.00486
V4 -0.00113 -0.00017 -0.00726
V5 0.16004 -0.08019 0.07588
Sr1 -0.00322 0.00323 -0.00115
Sr2 0.00061 -0.00135 -0.00298
Sr3 -0.00059 0.00510 -0.00297

F22 moved by -0.01500 -0.00001 0.00006; energy -46310.301578
F1 0.00037 0.00076 -0.00147
F2 -0.00144 0.00110 -0.00246
F3 0.00532 0.00555 -0.00635
F4 -0.00120 0.00301 0.00093
F5 0.00040 -0.00178 -0.00332
F6 0.00290 -0.00045 -0.00299
F7 -0.00010 -0.00118 0.00166
F8 -0.00104 -0.00052 -0.00125
F9 -0.00014 0.00045 -0.00112
F10 0.00012 -0.00106 0.00020
F11 -0.00061 0.00126 0.00174
F12 -0.00064 -0.00082 0.00170
F13 0.00120 -0.00069 0.00110
F14 -0.00029 0.00005 -0.00001
F15 -0.00046 0.00137 -0.00315
F16 -0.03601 0.01550 -0.00922
F17 -0.00016 0.00049 -0.00063
F18 -0.00012 0.00023 -0.00023
F19 -0.00696 0.00482 0.00502
F20 -0.04862 -0.01187 0.01390
F21 0.00174 0.00262 0.00010
F22 0.26014 -0.10491 0.07962
F23 0.00155 0.01716 0.00983
F24 -0.00078 0.00036 0.00027
F25 -0.00071 -0.00021 0.00027
F26 -0.00682 -0.01240 -0.01184
V1 0.00173 -0.00022 0.00534
V2 0.00595 0.00733 -0.00420
V3 -0.00291 -0.00697 -0.00457
V4 -0.00203 -0.00040 0.00379
V5 -0.17536 0.09022 -0.07885
Sr1 0.00342 -0.00273 0.00249
Sr2 0.00061 0.00034 -0.00076
Sr3 0.00097 -0.00642 0.00445

F22 moved by 0.00242 0.01480 0.00000; energy -46310.303010
F1 0.00017 0.00091 -0.00094
F2 -0.00121 0.00074 -0.00184
F3 0.00440 0.01064 -0.01584
F4 -0.00204 0.00502 0.00067
F5 0.00035 -0.00174 -0.00267
F6 0.00264 -0.00070 -0.00405
F7 -0.00079 0.00119 0.00219
F8 -0.00015 -0.00105 -0.00085
F9 0.00005 0.00052 -0.00073
F10 0.00140 -0.00043 0.00180
F11 0.00001 0.00220 0.00077
F12 -0.00113 -0.00021 0.00277
F13 0.00439 0.00490 0.00400
F14 -0.00018 0.00008 0.00034
F15 -0.00040 0.00147 -0.00317
F16 -0.00674 0.00238 0.00126
F17 -0.00022 0.00039 -0.00055
F18 -0.00022 0.00003 0.00028
F19 -0.00584 0.00425 0.00417
F20 -0.00297 -0.00855 0.00334
F21 0.00203 0.00404 0.00010
F22 0.05944 -0.07734 0.02975
F23 -0.00789 0.02062 0.01039
F24 -0.00138 0.00099 0.00109
F25 -0.00031 0.00235 0.00042
F26 0.00282 -0.00414 0.00241
V1 0.00170 -0.00029 0.00358
V2 0.00157 -0.00055 -0.00768
V3 -0.00159 -0.01508 -0.00556
V4 -0.00236 0.00016 0.00290
V5 -0.03819 0.03825 -0.02256
Sr1 -0.00685 0.01562 -0.00713
Sr2 0.00046 0.00025 -0.00322
Sr3 -0.00097 -0.00695 0.00453

F22 moved by -0.00242 -0.01480 0.00000; energy -46310.302999
F1 -0.00108 0.00033 0.00123
F2 -0.00089 0.00095 -0.00151
F3 -0.00636 -0.01094 0.01574
F4 0.00288 -0.00580 0.00045
F5 -0.00033 -0.00007 0.00147
F6 -0.00190 0.00033 0.00441
F7 -0.00174 -0.00028 -0.00020
F8 0.00077 0.00066 0.00136
F9 0.00142 -0.00020 0.00166
F10 -0.00018 -0.00026 -0.00191
F11 0.00063 -0.00171 -0.00182
F12 -0.00021 -0.00190 0.00046
F13 -0.00527 -0.00532 -0.00593
F14 -0.00023 0.00021 0.00022
F15 0.00141 -0.00271 0.00362
F16 0.00641 -0.00176 -0.00335
F17 -0.00043 -0.00118 0.00065
F18 -0.00003 0.00140 -0.00008
F19 0.00583 -0.00507 -0.00529
F20 0.00537 0.01189 -0.00601
F21 -0.00238 -0.00441 -0.00040
F22 -0.05832 0.07848 -0.03107
F23 0.00804 -0.01904 -0.01013
F24 0.00083 -0.00136 -0.00122
F25 -0.00052 -0.00616 -0.00034
F26 -0.00298 0.00409 -0.00226
V1 -0.00024 0.00241 -0.00222
V2 -0.00074 0.00533 0.01021
V3 0.00471 0.01210 0.00585
V4 -0.00069 -0.00074 -0.00646
V5 0.03673 -0.03804 0.02740
Sr1 0.00719 -0.01582 0.00897
Sr2 0.00075 -0.00125 -0.00051
Sr3 0.00156 0.00576 -0.00302

F22 moved by 0.00121 0.00562 0.01386; energy -46310.303148
F1 -0.00159 0.00071 0.00241
F2 -0.00041 0.00027 -0.00029
F3 -0.00254 -0.01025 0.00543
F4 0.00045 0.00007 -0.00010
F5 -0.00038 -0.00039 0.00173
F6 -0.00265 -0.00118 0.00579
F7 -0.00177 0.00245 0.00132
F8 0.00119 -0.00036 0.00175
F9 0.00181 0.00002 0.00236
F10 0.00166 0.00040 0.00174
F11 0.00113 0.00059 -0.00316
F12 -0.00123 -0.00034 0.00314
F13 0.00004 0.00258 -0.00224
F14 -0.00018 0.00019 0.00104
F15 0.00109 -0.00173 0.00214
F16 0.00897 -0.00200 0.00061
F17 -0.00069 -0.00165 0.00093
F18 -0.00021 0.00114 0.00110
F19 -0.00172 0.00279 -0.00135
F20 0.00657 0.00236 -0.01060
F21 -0.00036 0.00010 -0.00016
F22 -0.05360 0.01244 -0.05200
F23 -0.01022 0.01304 -0.00120
F24 -0.00088 0.00040 0.00115
F25 -0.00015 -0.00083 0.00010
F26 0.01301 0.00557 0.01019
V1 0.00032 0.00205 -0.00536
V2 -0.00183 -0.00592 -0.00023
V3 0.00153 -0.00781 0.00122
V4 -0.00016 0.00027 -0.01002
V5 0.04133 -0.01560 0.04324
Sr1 0.00014 0.00014 0.00552
Sr2 0.00040 -0.00152 -0.00562
Sr3 0.00097 0.00195 -0.00059

F22 moved by -0.00121 -0.00562 -0.01386; energy -46310.303171
F1 0.00067 0.00053 -0.00209
F2 -0.00170 0.00143 -0.00308
F3 0.00172 0.01053 -0.00589
F4 0.00036 -0.00080 0.00121
F5 0.00040 -0.00142 -0.00292
F6 0.00336 0.00074 -0.00535
F7 -0.00080 -0.00146 0.00063
F8 -0.00057 -0.00005 -0.00120
F9 -0.00032 0.00030 -0.00141
F10 -0.00041 -0.00110 -0.00181
F11 -0.00042 -0.00009 0.00209
F12 -0.00009 -0.00178 0.00006
F13 -0.00073 -0.00283 0.00048
F14 -0.00023 0.00011 -0.00048
F15 -0.00010 0.00052 -0.00177
F16 -0.00847 0.00148 -0.00198
F17 0.00002 0.00083 -0.00083
F18 -0.00004 0.00030 -0.00088
F19 0.00159 -0.00360 0.00031
F20 -0.00505 0.00024 0.00862
F21 0.00003 -0.00046 -0.00016
F22 0.05397 -0.01257 0.04984
F23 0.01070 -0.01164 0.00120
F24 0.00032 -0.00076 -0.00125
F25 -0.00068 -0.00292 -0.00001
F26 -0.01361 -0.00570 -0.01037
V1 0.00119 0.00007 0.00680
V2 0.00264 0.01080 0.00263
V3 0.00162 0.00478 -0.00084
V4 -0.00289 -0.00082 0.00636
V5 -0.04237 0.01717 -0.03727
Sr1 -0.00032 0.00077 -0.00446
Sr2 0.00081 0.00049 0.00185
Sr3 -0.00058 -0.00312 0.00197

F23 moved by 0.01500 0.00001 -0.00006; energy -46310.302837
F1 -0.00063 0.00064 0.00058
F2 -0.00066 0.00059 -0.00053
F3 -0.00283 -0.00376 -0.00136
F4 -0.00647 -0.00006 -0.00126
F5 -0.00041 -0.00005 0.00181
F6 0.00014 0.00038 0.00003
F7 0.01521 0.00096 0.01587
F8 0.00047 -0.00015 -0.00010
F9 0.00086 0.00011 0.00092
F10 0.00106 0.00011 0.00074
F11 0.01091 0.00768 -0.00748
F12 -0.00402 -0.00067 0.00468
F13 -0.00114 0.00112 -0.00232
F14 0.00019 0.00038 0.00123
F15 0.00113 -0.00051 0.00132
F16 0.00990 0.00277 0.01584
F17 -0.00022 0.00034 0.00048
F18 -0.00042 0.00043 0.00011
F19 0.00017 0.00054 -0.00096
F20 0.00121 0.01062 -0.00026
F21 0.00494 0.01176 0.00495
F22 -0.00086 -0.00776 -0.00882
F23 -0.09037 -0.04936 -0.02479
F24 -0.00058 0.00001 0.00052
F25 -0.00053 -0.00152 -0.00026
F26 -0.00046 0.00667 0.00725
V1 0.00039 -0.00058 -0.00500
V2 0.00032 -0.00285 0.00191
V3 0.04253 0.02905 0.00838
V4 -0.00114 -0.00135 -0.00207
V5 0.02433 -0.00438 -0.01008
Sr1 -0.00194 -0.00480 0.00322
Sr2 0.00027 0.00100 -0.00488
Sr3 -0.00131 0.00260 0.00032

F23 moved by -0.01500 -0.00001 0.00006; energy -46310.302831
F1 -0.00028 0.00061 -0.00027
F2 -0.00144 0.00111 -0.00282
F3 0.00237 0.00405 0.00073
F4 0.00723 -0.00070 0.00241
F5 0.00042 -0.00177 -0.00299
F6 0.00064 -0.00077 0.00029
F7 -0.01727 -0.00009 -0.01339
F8 0.00015 -0.00027 0.00065
F9 0.00062 0.00021 0.00002
F10 0.00021 -0.00078 -0.00079
F11 -0.00991 -0.00693 0.00629
F12 0.00262 -0.00143 -0.00149
F13 0.00045 -0.00132 0.00051
F14 -0.00058 -0.00007 -0.00066
F15 -0.00013 -0.00070 -0.00094
F16 -0.00953 -0.00360 -0.01724
F17 -0.00044 -0.00114 -0.00039
F18 0.00017 0.00099 0.00011
F19 -0.00037 -0.00125 -0.00007
F20 -0.00024 -0.00827 -0.00146
F21 -0.00524 -0.01199 -0.00519
F22 0.00133 0.00808 0.00717
F23 0.09003 0.04788 0.02354
F24 0.00000 -0.00035 -0.00062
F25 -0.00030 -0.00218 0.00035
F26 0.00042 -0.00640 -0.00701
V1 0.00110 0.00267 0.00640
V2 0.00051 0.00753 0.00057
V3 -0.03866 -0.02971 -0.00726
V4 -0.00195 0.00079 -0.00153
V5 -0.02642 0.00601 0.01495
Sr1 0.00192 0.00548 -0.00199
Sr2 0.00094 -0.00199 0.00105
Sr3 0.00166 -0.00378 0.00110

F23 moved by 0.00242 0.01480 0.00000; energy -46310.302115
F1 -0.00078 0.00082 0.00098
F2 0.00045 -0.00025 0.00186
F3 -0.00625 -0.00998 0.00576
F4 -0.00683 0.03502 0.00016
F5 -0.00118 0.00130 0.00517
F6 0.00060 0.00145 -0.00144
F7 0.00892 -0.00845 0.01284
F8 0.00040 0.00002 -0.00090
F9 0.00082 0.00015 0.00121
F10 0.00188 0.00101 0.00212
F11 0.01268 0.00340 -0.01515
F12 -0.00428 0.00252 0.01494
F13 -0.00151 0.00406 -0.00453
F14 -0.00014 0.00003 0.00247
F15 0.00146 0.00013 0.00306
F16 0.01425 -0.00759 0.01164
F17 0.00018 0.00195 0.00113
F18 -0.00045 -0.00054 0.00034
F19 -0.00003 0.00303 -0.00161
F20 0.01070 0.01880 -0.00279
F21 0.01354 0.02590 0.00591
F22 -0.01600 0.02127 0.00336
F23 -0.06442 -0.17900 -0.08490
F24 -0.00103 0.00079 0.00129
F25 0.00018 0.00081 -0.00134
F26 0.00293 0.02227 0.01731
V1 0.00067 -0.00356 -0.01662
V2 -0.00171 -0.01536 0.00277
V3 0.02948 0.04641 0.01595
V4 -0.00137 -0.00288 -0.00093
V5 0.00784 0.04676 0.01665
Sr1 -0.00125 -0.01935 0.00898
Sr2 0.00034 0.00287 -0.00749
Sr3 -0.00008 0.00614 0.00180

F23 moved by -0.00242 -0.01480 0.00000; energy -46310.302110
F1 -0.00013 0.00044 -0.00069
F2 -0.00255 0.00193 -0.00523
F3 0.00576 0.01049 -0.00629
F4 0.00733 -0.03457 0.00089
F5 0.00120 -0.00312 -0.00634
F6 0.00016 -0.00180 0.00180
F7 -0.01148 0.00911 -0.01077
F8 0.00021 -0.00040 0.00146
F9 0.00066 0.00018 -0.00028
F10 -0.00065 -0.00170 -0.00223
F11 -0.01178 -0.00295 0.01383
F12 0.00294 -0.00474 -0.01165
F13 0.00081 -0.00428 0.00269
F14 -0.00029 0.00024 -0.00192
F15 -0.00045 -0.00137 -0.00264
F16 -0.01380 0.00724 -0.01275
F17 -0.00085 -0.00274 -0.00103
F18 0.00021 0.00202 -0.00016
F19 -0.00016 -0.00375 0.00055
F20 -0.00996 -0.01679 0.00106
F21 -0.01356 -0.02572 -0.00610
F22 0.01697 -0.02118 -0.00501
F23 0.06123 0.17798 0.08679
F24 0.00048 -0.00116 -0.00142
F25 -0.00102 -0.00460 0.00142
F26 -0.00300 -0.02236 -0.01737
V1 0.00083 0.00573 0.01800
V2 0.00257 0.02025 -0.00018
V3 -0.02196 -0.04373 -0.01260
V4 -0.00171 0.00220 -0.00266
V5 -0.01050 -0.04973 -0.01673
Sr1 0.00123 0.01997 -0.00782
Sr2 0.00088 -0.00389 0.00381
Sr3 0.00043 -0.00728 -0.00043

F23 moved by 0.00121 0.00562 0.01386; energy -46310.302102
F1 -0.00156 0.00058 0.00273
F2 0.00050 -0.00011 0.00250
F3 -0.00695 -0.00380 0.01341
F4 -0.00694 0.02082 -0.00388
F5 -0.00168 0.00211 0.00700
F6 0.00039 0.00043 -0.00085
F7 0.01731 -0.00159 0.01424
F8 0.00076 -0.00084 -0.00032
F9 0.00149 -0.00027 0.00260
F10 0.00257 0.00093 0.00354
F11 0.00586 -0.00436 -0.01725
F12 -0.00376 0.00741 0.01591
F13 -0.00156 0.00346 -0.00458
F14 0.00023 0.00065 0.00303
F15 0.00132 0.00024 0.00285
F16 0.02024 -0.00169 0.01745
F17 0.00005 0.00108 0.00148
F18 -0.00066 -0.00204 0.00213
F19 0.00012 0.00249 -0.00192
F20 0.00851 0.01341 -0.01037
F21 0.01431 0.02377 0.00127
F22 -0.01484 0.01906 -0.00410
F23 -0.04858 -0.14248 -0.14028
F24 -0.00141 0.00058 0.00234
F25 0.00000 -0.00038 -0.00067
F26 0.00583 0.02685 0.01579
V1 0.00129 -0.00549 -0.01963
V2 -0.00197 -0.01447 0.00123
V3 0.00830 0.01436 0.03663
V4 -0.00110 0.00104 -0.00562
V5 0.00298 0.04322 0.06653
Sr1 -0.00156 -0.01560 0.01049
Sr2 0.00015 0.00283 -0.01128
Sr3 0.00042 0.00774 -0.00239

F23 moved by -0.00121 -0.00562 -0.01386; energy -46310.302055
F1 0.00066 0.00068 -0.00245
F2 -0.00261 0.00182 -0.00589
F3 0.00661 0.00421 -0.01437
F4 0.00764 -0.02153 0.00483
F5 0.00171 -0.00394 -0.00823
F6 0.00040 -0.00081 0.00116
F7 -0.01939 0.00232 -0.01218
F8 -0.00015 0.00045 0.00087
F9 -0.00002 0.00060 -0.00168
F10 -0.00133 -0.00164 -0.00365
F11 -0.00525 0.00460 0.01621
F12 0.00246 -0.00934 -0.01258
F13 0.00090 -0.00373 0.00284
F14 -0.00064 -0.00037 -0.00249
F15 -0.00034 -0.00145 -0.00251
F16 -0.02043 0.00119 -0.01904
F17 -0.00071 -0.00186 -0.00141
F18 0.00041 0.00350 -0.00194
F19 -0.00034 -0.00324 0.00092
F20 -0.00755 -0.01099 0.00904
F21 -0.01452 -0.02395 -0.00169
F22 0.01567 -0.01890 0.00285
F23 0.04808 0.14822 0.14682
F24 0.00086 -0.00095 -0.00247
F25 -0.00085 -0.00343 0.00078
F26 -0.00608 -0.02737 -0.01596
V1 0.00024 0.00761 0.02119
V2 0.00284 0.01958 0.00120
V3 -0.00291 -0.01360 -0.03455
V4 -0.00199 -0.00167 0.00212
V5 -0.00587 -0.04961 -0.06968
Sr1 0.00153 0.01640 -0.00937
Sr2 0.00107 -0.00383 0.00760
Sr3 -0.00008 -0.00904 0.00373

F24 moved by 0.01500 0.00001 -0.00006; energy -46310.302408
F1 0.00436 -0.00189 -0.00359
F2 -0.00172 0.00103 -0.00127
F3 -0.00195 -0.00111 0.00102
F4 -0.00075 0.00124 -0.00086
F5 0.00044 -0.00181 -0.00089
F6 0.00168 -0.00087 -0.00231
F7 -0.00255 0.00253 -0.00210
F8 0.00004 -0.00117 -0.00142
F9 -0.00195 0.00056 0.00069
F10 0.03824 -0.00650 0.01327
F11 -0.00006 0.00083 -0.00032
F12 -0.00035 -0.00106 0.00040
F13 -0.00411 -0.00123 -0.01035
F14 0.00118 0.00155 0.00050
F15 0.00018 -0.00029 -0.00088
F16 0.00175 -0.00203 0.00046
F17 -0.00050 -0.00141 -0.00020
F18 -0.00040 0.00114 0.00016
F19 0.02550 -0.00474 -0.01116
F20 0.00033 0.00011 -0.00144
F21 -0.00008 0.00051 -0.00100
F22 0.00073 -0.00098 -0.00098
F23 0.00007 -0.00013 -0.00085
F24 -0.14520 0.01377 0.06701
F25 0.01262 0.01092 -0.00594
F26 -0.00197 -0.00631 -0.00176
V1 0.00050 0.00158 0.00144
V2 0.07051 -0.00873 -0.04949
V3 0.00388 -0.00489 0.00440
V4 -0.00341 0.00089 0.00354
V5 -0.00127 0.00612 0.00329
Sr1 -0.00023 0.00129 0.00709
Sr2 0.00095 -0.00375 -0.00170
Sr3 0.00353 0.00477 -0.00480

F24 moved by -0.01500 -0.00001 0.00006; energy -46310.302380
F1 -0.00518 0.00307 0.00377
F2 -0.00035 0.00062 -0.00208
F3 0.00148 0.00144 -0.00171
F4 0.00159 -0.00202 0.00199
F5 -0.00042 0.00000 -0.00030
F6 -0.00092 0.00048 0.00269
F7 0.00001 -0.00161 0.00408
F8 0.00058 0.00077 0.00200
F9 0.00356 -0.00011 0.00042
F10 -0.03753 0.00619 -0.01382
F11 0.00079 -0.00034 -0.00073
F12 -0.00098 -0.00106 0.00282
F13 0.00359 0.00105 0.00861
F14 -0.00160 -0.00125 0.00003
F15 0.00082 -0.00093 0.00127
F16 -0.00125 0.00145 -0.00158
F17 -0.00016 0.00061 0.00030
F18 0.00017 0.00029 0.00006
F19 -0.02613 0.00416 0.01050
F20 0.00067 0.00234 -0.00019
F21 -0.00026 -0.00088 0.00071
F22 -0.00027 0.00142 -0.00056
F23 0.00065 0.00131 0.00099
F24 0.15194 -0.01651 -0.07279
F25 -0.01368 -0.01502 0.00621
F26 0.00196 0.00639 0.00193
V1 0.00097 0.00055 -0.00003
V2 -0.07638 0.01569 0.05762
V3 -0.00081 0.00196 -0.00413
V4 0.00017 -0.00147 -0.00722
V5 -0.00049 -0.00481 0.00107
Sr1 0.00022 -0.00057 -0.00603
Sr2 0.00038 0.00279 -0.00221
Sr3 -0.00310 -0.00606 0.00630

F24 moved by 0.00242 0.01480 0.00000; energy -46310.303032
F1 -0.00216 0.00043 0.00295
F2 -0.00424 0.00528 -0.00472
F3 0.00210 0.00328 -0.00220
F4 0.00044 -0.00079 0.00026
F5 -0.00143 0.00252 0.00236
F6 -0.00025 0.00014 0.00236
F7 -0.00172 0.00113 -0.00015
F8 0.00165 -0.00098 0.00144
F9 0.00631 0.00702 0.01326
F10 -0.00027 -0.00329 0.00059
F11 0.00157 0.00020 -0.00379
F12 -0.00042 -0.00106 0.00062
F13 -0.00075 -0.00406 0.00320
F14 0.00075 0.00152 -0.00038
F15 0.00007 0.00056 -0.00055
F16 -0.00271 0.00353 -0.00274
F17 0.00056 0.00178 0.00019
F18 -0.00025 -0.00169 0.00017
F19 -0.00236 -0.00635 0.00401
F20 0.00058 0.00199 -0.00050
F21 -0.00031 -0.00048 -0.00023
F22 -0.00019 0.00125 -0.00064
F23 0.00050 0.00142 0.00035
F24 -0.00954 -0.06246 -0.00055
F25 0.01580 -0.00459 -0.00978
F26 -0.00421 0.00773 0.00663
V1 0.00271 -0.00641 0.00257
V2 0.00104 0.04653 -0.00244
V3 0.00071 -0.00164 0.00352
V4 -0.00588 0.00103 -0.00985
V5 0.00000 -0.00830 0.00033
Sr1 0.00020 0.00024 -0.00184
Sr2 0.00210 0.00600 -0.00507
Sr3 -0.00037 0.00846 0.00063

F24 moved by -0.00242 -0.01480 0.00000; energy -46310.303028
F1 0.00127 0.00084 -0.00266
F2 0.00209 -0.00354 0.00130
F3 -0.00263 -0.00301 0.00157
F4 0.00037 0.00006 0.00084
F5 0.00147 -0.00439 -0.00361
F6 0.00104 -0.00054 -0.00206
F7 -0.00083 -0.00021 0.00212
F8 -0.00105 0.00058 -0.00089
F9 -0.00494 -0.00687 -0.01266
F10 0.00172 0.00250 -0.00061
F11 -0.00087 0.00032 0.00279
F12 -0.00089 -0.00107 0.00256
F13 0.00009 0.00378 -0.00517
F14 -0.00117 -0.00126 0.00093
F15 0.00091 -0.00177 0.00090
F16 0.00330 -0.00421 0.00170
F17 -0.00122 -0.00258 -0.00011
F18 0.00001 0.00316 0.00006
F19 0.00233 0.00554 -0.00518
F20 0.00039 0.00040 -0.00111
F21 -0.00002 0.00013 -0.00009
F22 0.00070 -0.00088 -0.00088
F23 0.00023 -0.00023 -0.00020
F24 0.00855 0.06427 0.00046
F25 -0.01710 0.00086 0.01015
F26 0.00395 -0.00755 -0.00632
V1 -0.00118 0.00858 -0.00105
V2 0.00024 -0.04191 0.00463
V3 0.00239 -0.00138 -0.00320
V4 0.00284 -0.00167 0.00630
V5 -0.00183 0.00975 0.00392
Sr1 -0.00022 0.00053 0.00312
Sr2 -0.00092 -0.00709 0.00136
Sr3 0.00099 -0.01120 0.00108

F24 moved by 0.00121 0.00562 0.01386; energy -46310.302709
F1 -0.00285 0.00263 0.00043
F2 0.00028 -0.00092 -0.00185
F3 0.00109 0.00169 -0.00192
F4 0.00213 -0.00294 0.00293
F5 0.00018 -0.00073 -0.00201
F6 -0.00176 0.00137 0.00585
F7 0.00110 -0.00329 0.00648
F8 0.00085 0.00148 0.00354
F9 0.00843 0.01301 0.01315
F10 -0.00396 -0.00163 -0.01582
F11 -0.00018 -0.00100 0.00133
F12 -0.00149 -0.00106 0.00432
F13 -0.00755 0.00246 0.02408
F14 -0.00219 -0.00273 -0.00009
F15 0.00098 -0.00100 0.00203
F16 -0.00140 0.00193 -0.00163
F17 0.00043 0.00204 0.00039
F18 0.00092 0.00144 0.00125
F19 -0.00973 0.00191 0.01097
F20 0.00049 0.00282 0.00088
F21 -0.00018 -0.00098 0.00164
F22 -0.00022 0.00172 0.00003
F23 0.00094 0.00206 0.00202
F24 0.05863 -0.03520 -0.10617
F25 -0.00124 -0.01105 -0.00559
F26 -0.00149 0.00946 0.00222
V1 0.00012 0.00156 -0.00022
V2 -0.03055 0.02377 0.05761
V3 -0.00135 0.00421 -0.00970
V4 -0.00641 -0.00512 -0.01257
V5 -0.00057 -0.00830 -0.00104
Sr1 0.00011 -0.00152 -0.01089
Sr2 -0.00284 0.00226 0.01718
Sr3 -0.00070 -0.00041 0.01117

F24 moved by -0.00121 -0.00562 -0.01386; energy -46310.302712
F1 0.00195 -0.00141 -0.00008
F2 -0.00237 0.00259 -0.00148
F3 -0.00157 -0.00135 0.00123
F4 -0.00132 0.00219 -0.00183
F5 -0.00017 -0.00107 0.00087
F6 0.00255 -0.00178 -0.00556
F7 -0.00369 0.00427 -0.00460
F8 -0.00022 -0.00191 -0.00300
F9 -0.00713 -0.01317 -0.01259
F10 0.00506 0.00096 0.01575
F11 0.00093 0.00149 -0.00244
F12 0.00017 -0.00105 -0.00112
F13 0.00673 -0.00266 -0.02488
F14 0.00181 0.00308 0.00066
F15 0.00001 -0.00023 -0.00165
F16 0.00190 -0.00251 0.00049
F17 -0.00111 -0.00289 -0.00029
F18 -0.00119 -0.00002 -0.00103
F19 0.00963 -0.00269 -0.01207
F20 0.00052 -0.00037 -0.00254
F21 -0.00015 0.00061 -0.00196
F22 0.00069 -0.00131 -0.00159
F23 -0.00023 -0.00090 -0.00191
F24 -0.05693 0.03424 0.10649
F25 0.00062 0.00728 0.00554
F26 0.00132 -0.00937 -0.00210
V1 0.00137 0.00058 0.00159
V2 0.02865 -0.01812 -0.05422
V3 0.00447 -0.00719 0.01012
V4 0.00341 0.00460 0.00898
V5 -0.00121 0.00964 0.00552
Sr1 -0.00015 0.00226 0.01214
Sr2 0.00463 -0.00293 -0.02264
Sr3 0.00106 -0.00092 -0.00980

F25 moved by 0.01500 0.00001 -0.00006; energy -46310.303046
F1 -0.00061 0.00155 0.00917
F2 -0.00134 0.00108 -0.00191
F3 -0.00100 0.00006 -0.00067
F4 -0.00128 0.00018 -0.00161
F5 0.00037 -0.00149 -0.00141
F6 0.00001 -0.00009 0.00057
F7 -0.00137 0.00046 0.00101
F8 0.00087 -0.00033 0.00092
F9 -0.00043 -0.00013 -0.00137
F10 -0.00303 -0.00516 0.00225
F11 0.00237 -0.00138 0.00421
F12 -0.00075 -0.00102 0.00149
F13 0.00378 0.00725 0.00572
F14 -0.00009 0.00024 0.00024
F15 0.00046 -0.00041 0.00000
F16 0.00020 0.00032 -0.00038
F17 -0.00026 0.00019 0.00009
F18 -0.00045 0.00029 0.00031
F19 -0.00264 -0.01376 -0.00425
F20 0.00024 0.00134 -0.00065
F21 -0.00030 -0.00031 0.00006
F22 0.00055 0.00025 -0.00053
F23 0.00024 0.00121 0.00028
F24 0.01300 0.01469 -0.00822
F25 -0.06154 -0.04048 0.00442
F26 -0.00234 0.00538 0.00414
V1 0.00064 0.00049 0.00133
V2 0.04678 0.04031 -0.00887
V3 0.00483 -0.00216 -0.00086
V4 0.00227 -0.00084 -0.00484
V5 -0.00060 -0.00282 0.00089
Sr1 -0.00092 0.00072 0.00087
Sr2 -0.00048 -0.00008 -0.00059
Sr3 0.00283 -0.00562 -0.00182

F25 moved by -0.01500 -0.00001 0.00006; energy -46310.303063
F1 -0.00024 -0.00030 -0.00902
F2 -0.00076 0.00059 -0.00145
F3 0.00045 0.00022 0.00004
F4 0.00210 -0.00091 0.00270
F5 -0.00033 -0.00041 0.00014
F6 0.00078 -0.00031 -0.00027
F7 -0.00118 0.00047 0.00095
F8 -0.00027 -0.00008 -0.00038
F9 0.00190 0.00047 0.00227
F10 0.00433 0.00448 -0.00217
F11 -0.00165 0.00184 -0.00509
F12 -0.00057 -0.00110 0.00171
F13 -0.00443 -0.00741 -0.00747
F14 -0.00033 0.00003 0.00032
F15 0.00053 -0.00081 0.00036
F16 0.00039 -0.00101 -0.00068
F17 -0.00041 -0.00101 0.00000
F18 0.00021 0.00117 -0.00009
F19 0.00254 0.01328 0.00316
F20 0.00075 0.00106 -0.00098
F21 -0.00003 -0.00003 -0.00037
F22 -0.00006 0.00013 -0.00101
F23 0.00047 -0.00006 -0.00015
F24 -0.01329 -0.01443 0.00786
F25 0.05987 0.03708 -0.00382
F26 0.00218 -0.00564 -0.00404
V1 0.00086 0.00171 0.00014
V2 -0.04670 -0.03584 0.01116
V3 -0.00169 -0.00085 0.00116
V4 -0.00538 0.00025 0.00131
V5 -0.00123 0.00439 0.00352
Sr1 0.00089 0.00002 0.00038
Sr2 0.00168 -0.00097 -0.00318
Sr3 -0.00134 0.00393 0.00299

F25 moved by 0.00242 0.01480 0.00000; energy -46310.301435
F1 -0.00062 -0.00193 0.01101
F2 -0.00243 0.00383 -0.00383
F3 0.00200 0.02079 -0.00797
F4 0.00054 -0.00300 -0.00106
F5 -0.00111 0.00336 0.00297
F6 -0.00086 0.00014 0.00289
F7 -0.00191 0.00116 -0.00071
F8 0.00169 -0.00041 0.00233
F9 0.00083 -0.00176 0.00422
F10 -0.00885 0.01046 -0.02038
F11 -0.00008 -0.00030 -0.00863
F12 -0.00021 -0.00114 -0.00001
F13 0.01250 0.00676 0.01761
F14 0.00068 0.00230 -0.00088
F15 0.00052 -0.00019 0.00041
F16 -0.00301 0.00635 -0.00299
F17 0.00029 0.00101 0.00063
F18 -0.00045 -0.00220 -0.00053
F19 -0.01127 0.00598 0.01094
F20 0.00138 0.00532 -0.00119
F21 -0.00130 -0.00276 0.00002
F22 -0.00132 0.00473 -0.00128
F23 0.00068 0.00339 0.00066
F24 0.01471 -0.00279 -0.01037
F25 -0.05066 -0.27365 -0.00163
F26 0.00695 0.03280 0.01049
V1 0.00128 -0.00665 0.00146
V2 0.04188 0.21240 0.00348
V3 0.00134 0.00119 0.00965
V4 0.00018 0.00216 -0.01288
V5 -0.00254 -0.02939 0.00170
Sr1 -0.00052 0.00016 -0.00783
Sr2 0.00167 0.00242 0.00473
Sr3 -0.00195 -0.00058 -0.00307

F25 moved by -0.00242 -0.01480 0.00000; energy -46310.301595
F1 -0.00028 0.00324 -0.01052
F2 0.00030 -0.00210 0.00042
F3 -0.00236 -0.02082 0.00734
F4 0.00025 0.00227 0.00206
F5 0.00112 -0.00514 -0.00416
F6 0.00161 -0.00052 -0.00251
F7 -0.00066 -0.00020 0.00264
F8 -0.00106 0.00001 -0.00173
F9 0.00066 0.00209 -0.00320
F10 0.00972 -0.01105 0.01964
F11 0.00080 0.00086 0.00745
F12 -0.00110 -0.00098 0.00316
F13 -0.01286 -0.00691 -0.01893
F14 -0.00108 -0.00199 0.00140
F15 0.00046 -0.00101 -0.00005
F16 0.00347 -0.00688 0.00187
F17 -0.00094 -0.00178 -0.00054
F18 0.00020 0.00360 0.00075
F19 0.01076 -0.00674 -0.01174
F20 -0.00042 -0.00291 -0.00040
F21 0.00095 0.00237 -0.00034
F22 0.00182 -0.00432 -0.00021
F23 0.00007 -0.00211 -0.00046
F24 -0.01506 0.00215 0.01013
F25 0.04530 0.24986 0.00121
F26 -0.00686 -0.03208 -0.01013
V1 0.00024 0.00870 0.00009
V2 -0.03687 -0.18735 -0.00039
V3 0.00177 -0.00428 -0.00914
V4 -0.00324 -0.00275 0.00904
V5 0.00079 0.03053 0.00236
Sr1 0.00048 0.00064 0.00893
Sr2 -0.00042 -0.00336 -0.00845
Sr3 0.00247 -0.00109 0.00440

F25 moved by 0.00121 0.00562 0.01386; energy -46310.302864
F1 0.00199 0.00115 0.01711
F2 -0.00131 0.00156 -0.00201
F3 0.00134 0.00801 -0.00546
F4 0.00180 -0.00237 0.00634
F5 -0.00053 0.00143 0.00115
F6 -0.00135 0.00057 0.00399
F7 -0.00052 -0.00092 0.00258
F8 0.00208 -0.00021 0.00327
F9 0.00037 -0.00025 0.00444
F10 -0.00201 -0.00657 -0.00591
F11 0.00268 -0.00198 0.00058
F12 -0.00134 -0.00073 0.00392
F13 0.00984 0.01095 0.00825
F14 0.00004 0.00058 0.00034
F15 0.00080 -0.00045 0.00146
F16 -0.00137 0.00252 -0.00239
F17 0.00031 0.00168 0.00069
F18 -0.00049 -0.00121 0.00088
F19 -0.00533 0.00989 0.00196
F20 0.00091 0.00321 -0.00061
F21 0.00010 -0.00034 0.00108
F22 -0.00057 0.00232 -0.00105
F23 0.00019 0.00040 0.00009
F24 -0.00002 -0.00928 -0.00573
F25 -0.01616 -0.10482 -0.04847
F26 0.00477 0.01261 0.00200
V1 0.00050 -0.00302 -0.00224
V2 0.00664 0.08403 0.03159
V3 -0.00096 0.00373 -0.00533
V4 0.00089 -0.00123 -0.01644
V5 -0.00122 -0.01064 0.00407
Sr1 0.00005 -0.00192 -0.00629
Sr2 0.00079 0.00282 -0.00203
Sr3 -0.00288 -0.00160 0.00815

F25 moved by -0.00121 -0.00562 -0.01386; energy -46310.302883
F1 -0.00312 0.00007 -0.01738
F2 -0.00079 0.00011 -0.00135
F3 -0.00183 -0.00771 0.00483
F4 -0.00100 0.00161 -0.00507
F5 0.00055 -0.00326 -0.00234
F6 0.00214 -0.00097 -0.00369
F7 -0.00204 0.00186 -0.00063
F8 -0.00149 -0.00019 -0.00275
F9 0.00116 0.00057 -0.00358
F10 0.00337 0.00597 0.00593
F11 -0.00191 0.00246 -0.00162
F12 0.00003 -0.00139 -0.00073
F13 -0.01020 -0.01086 -0.00971
F14 -0.00046 -0.00029 0.00021
F15 0.00020 -0.00079 -0.00108
F16 0.00190 -0.00312 0.00128
F17 -0.00098 -0.00252 -0.00060
F18 0.00025 0.00268 -0.00066
F19 0.00502 -0.01038 -0.00297
F20 0.00009 -0.00077 -0.00104
F21 -0.00044 -0.00004 -0.00139
F22 0.00103 -0.00189 -0.00049
F23 0.00053 0.00078 0.00004
F24 -0.00061 0.00884 0.00569
F25 0.01537 0.09900 0.04975
F26 -0.00486 -0.01266 -0.00191
V1 0.00101 0.00522 0.00367
V2 -0.00591 -0.07743 -0.03037
V3 0.00406 -0.00668 0.00574
V4 -0.00401 0.00067 0.01299
V5 -0.00054 0.01197 0.00034
Sr1 -0.00009 0.00269 0.00750
Sr2 0.00042 -0.00389 -0.00176
Sr3 0.00321 0.00032 -0.00684

F26 moved by 0.01500 0.00001 -0.00006; energy -46310.303105
F1 -0.00074 0.00114 0.00108
F2 -0.00211 0.00093 -0.00272
F3 0.00011 0.00989 0.00083
F4 -0.00006 0.00036 0.00016
F5 0.00008 -0.00124 0.00002
F6 -0.00001 -0.00016 0.00100
F7 -0.00114 0.00071 0.00138
F8 0.00056 -0.00021 0.00067
F9 0.00075 0.00030 0.00068
F10 0.00386 0.00799 0.00703
F11 0.00068 0.00076 -0.00091
F12 -0.00086 -0.00078 0.00210
F13 -0.00444 -0.00744 -0.00006
F14 -0.00023 -0.00020 0.00058
F15 0.00052 -0.00068 0.00044
F16 -0.00051 -0.00686 -0.00692
F17 -0.00038 -0.00023 0.00011
F18 -0.00020 0.00098 0.00065
F19 0.00510 0.00688 -0.00512
F20 -0.00105 -0.00305 -0.00532
F21 0.00002 0.00032 -0.00010
F22 0.00711 0.00211 0.01241
F23 -0.00013 0.00354 0.00525
F24 -0.00224 -0.00404 0.00014
F25 -0.00266 0.00548 0.00248
F26 -0.05403 -0.03428 -0.00798
V1 0.00158 0.00118 -0.00072
V2 0.02939 0.01525 -0.00017
V3 0.00083 -0.00483 -0.00040
V4 -0.00099 -0.00109 -0.00387
V5 0.02333 0.00763 -0.00201
Sr1 -0.00135 0.00251 0.00109
Sr2 -0.00009 -0.00019 -0.00311
Sr3 -0.00064 -0.00273 0.00131

F26 moved by -0.01500 -0.00001 0.00006; energy -46310.303107
F1 -0.00016 0.00010 -0.00079
F2 -0.00001 0.00077 -0.00063
F3 -0.00057 -0.00945 -0.00142
F4 0.00090 -0.00112 0.00095
F5 -0.00006 -0.00058 -0.00123
F6 0.00079 -0.00023 -0.00067
F7 -0.00142 0.00023 0.00056
F8 0.00006 -0.00020 -0.00011
F9 0.00073 0.00002 0.00026
F10 -0.00264 -0.00883 -0.00724
F11 0.00004 -0.00026 -0.00012
F12 -0.00045 -0.00135 0.00108
F13 0.00369 0.00731 -0.00174
F14 -0.00018 0.00050 -0.00004
F15 0.00047 -0.00054 -0.00007
F16 0.00102 0.00636 0.00591
F17 -0.00028 -0.00058 -0.00003
F18 -0.00004 0.00046 -0.00043
F19 -0.00544 -0.00789 0.00419
F20 0.00204 0.00549 0.00371
F21 -0.00037 -0.00070 -0.00022
F22 -0.00647 -0.00151 -0.01368
F23 0.00076 -0.00251 -0.00517
F24 0.00168 0.00363 -0.00027
F25 0.00187 -0.00921 -0.00240
F26 0.05374 0.03490 0.00879
V1 -0.00008 0.00094 0.00221
V2 -0.02833 -0.01032 0.00257
V3 0.00229 0.00192 0.00075
V4 -0.00210 0.00053 0.00029
V5 -0.02505 -0.00690 0.00543
Sr1 0.00133 -0.00176 0.00008
Sr2 0.00131 -0.00082 -0.00061
Sr3 0.00098 0.00154 0.00007

F26 moved by 0.00242 0.01480 0.00000; energy -46310.301856
F1 -0.00173 0.00293 0.00389
F2 0.00004 -0.00266 -0.00117
F3 0.01426 0.02344 -0.00369
F4 -0.00137 0.00447 -0.00154
F5 0.00015 -0.00137 -0.00406
F6 -0.00070 -0.00006 0.00328
F7 -0.00060 0.00134 0.00300
F8 0.00126 -0.00021 0.00259
F9 0.00127 0.00171 0.00201
F10 0.01439 0.00863 0.01779
F11 0.00027 0.00472 -0.00183
F12 -0.00127 -0.00003 0.00347
F13 -0.01094 0.01998 -0.02610
F14 -0.00107 -0.00223 0.00137
F15 0.00057 -0.00080 0.00056
F16 -0.01524 0.01845 0.00388
F17 -0.00026 0.00059 0.00006
F18 -0.00014 0.00189 0.00242
F19 0.01141 0.00000 -0.01072
F20 -0.00842 -0.01200 0.00545
F21 0.00125 0.00356 -0.00051
F22 0.01358 -0.00574 0.00880
F23 0.00679 0.02235 0.02079
F24 -0.00677 0.00785 0.00698
F25 0.00456 0.03048 0.00064
F26 -0.04212 -0.21562 -0.06073
V1 0.00035 0.00577 0.00099
V2 0.01099 0.05494 0.00554
V3 -0.00394 -0.02006 -0.00242
V4 -0.00063 -0.00409 -0.01086
V5 0.01215 0.06211 0.03004
Sr1 0.00108 0.00875 0.00530
Sr2 -0.00027 0.00035 -0.01162
Sr3 0.00113 -0.01950 0.00639

F26 moved by -0.00242 -0.01480 0.00000; energy -46310.301827
F1 0.00084 -0.00171 -0.00365
F2 -0.00209 0.00431 -0.00201
F3 -0.01452 -0.02265 0.00316
F4 0.00220 -0.00524 0.00269
F5 -0.00012 -0.00051 0.00290
F6 0.00149 -0.00034 -0.00298
F7 -0.00195 -0.00043 -0.00102
F8 -0.00066 -0.00020 -0.00206
F9 0.00021 -0.00140 -0.00111
F10 -0.01367 -0.00949 -0.01854
F11 0.00043 -0.00425 0.00085
F12 -0.00007 -0.00206 -0.00018
F13 0.01069 -0.02057 0.02517
F14 0.00067 0.00257 -0.00081
F15 0.00044 -0.00045 -0.00013
F16 0.01530 -0.01873 -0.00499
F17 -0.00042 -0.00146 0.00004
F18 -0.00010 -0.00047 -0.00223
F19 -0.01188 -0.00054 0.00984
F20 0.00950 0.01426 -0.00743
F21 -0.00157 -0.00392 0.00023
F22 -0.01298 0.00588 -0.01029
F23 -0.00611 -0.02114 -0.02046
F24 0.00636 -0.00824 -0.00727
F25 -0.00554 -0.03499 -0.00062
F26 0.04383 0.22117 0.05570
V1 0.00106 -0.00355 0.00018
V2 -0.01263 -0.06007 -0.00354
V3 0.00703 0.01714 0.00257
V4 -0.00246 0.00362 0.00738
V5 -0.01280 -0.05548 -0.02028
Sr1 -0.00115 -0.00813 -0.00414
Sr2 0.00152 -0.00145 0.00792
Sr3 -0.00082 0.01848 -0.00490

F26 moved by 0.00121 0.00562 0.01386; energy -46310.301991
F1 -0.00173 0.00236 0.00349
F2 0.00196 -0.00433 0.00980
F3 0.00870 0.01167 -0.01101
F4 -0.00077 0.00304 -0.00026
F5 0.00075 -0.00285 -0.00195
F6 -0.00120 -0.00001 0.00462
F7 -0.00039 0.00095 0.00381
F8 0.00140 -0.00029 0.00333
F9 0.00151 0.00123 0.00203
F10 0.01303 0.01412 0.01157
F11 0.00025 0.00314 -0.00141
F12 -0.00206 0.00066 0.00666
F13 -0.00568 -0.00691 -0.01150
F14 -0.00049 -0.00114 0.00199
F15 0.00157 -0.00248 0.00329
F16 -0.01321 0.01543 -0.00267
F17 -0.00084 -0.00149 0.00084
F18 -0.00008 0.00192 0.00238
F19 0.00635 -0.00379 -0.00990
F20 -0.00818 -0.00323 0.01600
F21 0.00124 0.00300 0.00055
F22 0.01667 -0.00168 0.01249
F23 0.00951 0.02433 0.01735
F24 -0.00451 0.00909 0.00243
F25 0.00518 0.01978 -0.00168
F26 -0.02613 -0.14049 -0.16207
V1 -0.00342 0.00921 -0.00910
V2 -0.00386 -0.00040 0.03306
V3 -0.00364 -0.01717 -0.00640
V4 -0.00065 -0.00190 -0.01246
V5 0.00704 0.07453 0.09814
Sr1 0.00090 0.00870 0.00047
Sr2 0.00021 -0.00203 -0.01157
Sr3 0.00060 -0.01302 0.00767

F26 moved by -0.00121 -0.00562 -0.01386; energy -46310.302040
F1 0.00082 -0.00111 -0.00316
F2 -0.00402 0.00608 -0.01345
F3 -0.00921 -0.01138 0.01005
F4 0.00156 -0.00372 0.00134
F5 -0.00073 0.00100 0.00079
F6 0.00196 -0.00039 -0.00425
F7 -0.00215 0.00000 -0.00183
F8 -0.00078 -0.00013 -0.00275
F9 -0.00002 -0.00090 -0.00108
F10 -0.01214 -0.01524 -0.01192
F11 0.00047 -0.00258 0.00033
F12 0.00072 -0.00276 -0.00341
F13 0.00498 0.00696 0.00953
F14 0.00007 0.00143 -0.00141
F15 -0.00057 0.00125 -0.00289
F16 0.01337 -0.01568 0.00130
F17 0.00017 0.00066 -0.00074
F18 -0.00017 -0.00048 -0.00214
F19 -0.00648 0.00322 0.00884
F20 0.00902 0.00553 -0.01718
F21 -0.00154 -0.00329 -0.00086
F22 -0.01560 0.00188 -0.01359
F23 -0.00860 -0.02260 -0.01682
F24 0.00397 -0.00954 -0.00247
F25 -0.00609 -0.02342 0.00182
F26 0.02512 0.13295 0.15422
V1 0.00494 -0.00706 0.01038
V2 0.00441 0.00331 -0.03098
V3 0.00664 0.01388 0.00667
V4 -0.00243 0.00136 0.00876
V5 -0.00753 -0.06417 -0.08547
Sr1 -0.00092 -0.00783 0.00081
Sr2 0.00101 0.00098 0.00773
Sr3 -0.00023 0.01172 -0.00619

V1 moved by 0.01500 0.00001 -0.00006; energy -46310.299772
F1 0.00523 -0.00230 -0.00495
F2 0.13408 -0.10747 0.08109
F3 -0.00073 -0.00040 -0.00123
F4 0.00256 -0.00370 0.00194
F5 0.04456 -0.01908 -0.05561
F6 -0.00571 -0.00064 0.00810
F7 -0.00579 0.00080 -0.00048
F8 0.00635 0.00351 0.00350
F9 -0.00605 -0.00120 -0.00210
F10 0.00587 -0.00081 0.00091
F11 -0.00099 0.00005 0.00134
F12 0.02382 -0.00714 -0.00367
F13 -0.00057 0.00013 -0.00206
F14 0.15287 0.09097 -0.01155
F15 0.06142 -0.04863 0.05026
F16 0.00197 -0.00148 0.00134
F17 0.04857 0.00312 -0.00041
F18 0.00080 -0.00650 -0.00008
F19 0.00119 -0.00069 -0.00269
F20 0.00134 0.00181 -0.00123
F21 -0.00819 -0.00356 -0.00071
F22 -0.00073 0.00134 -0.00159
F23 0.00003 0.00062 0.00073
F24 -0.00052 0.00183 -0.00153
F25 -0.00053 -0.00132 -0.00044
F26 0.00077 -0.00047 -0.00427
V1 -0.49893 0.05806 -0.04329
V2 -0.00368 -0.00136 0.00669
V3 0.01511 0.00109 -0.01544
V4 -0.00318 0.04667 -0.01116
V5 -0.00270 0.00323 0.00441
Sr1 0.00188 -0.00792 0.01465
Sr2 0.02599 0.00971 -0.00655
Sr3 0.00393 -0.00833 -0.00390

V1 moved by -0.01500 -0.00001 0.00006; energy -46310.299734
F1 -0.00614 0.00355 0.00529
F2 -0.13024 0.10082 -0.07857
F3 0.00027 0.00072 0.00050
F4 -0.00171 0.00292 -0.00084
F5 -0.04341 0.01710 0.05486
F6 0.00646 0.00023 -0.00776
F7 0.00334 0.00009 0.00253
F8 -0.00569 -0.00384 -0.00291
F9 0.00752 0.00151 0.00307
F10 -0.00466 0.00017 -0.00105
F11 0.00175 0.00044 -0.00241
F12 -0.02518 0.00500 0.00694
F13 -0.00012 -0.00035 0.00024
F14 -0.16513 -0.10136 0.01314
F15 -0.06146 0.04980 -0.05323
F16 -0.00144 0.00088 -0.00243
F17 -0.04625 -0.00039 0.00010
F18 -0.00107 0.00796 0.00031
F19 -0.00138 -0.00004 0.00162
F20 -0.00033 0.00063 -0.00042
F21 0.00782 0.00317 0.00048
F22 0.00119 -0.00091 0.00004
F23 0.00069 0.00054 -0.00060
F24 -0.00003 -0.00217 0.00139
F25 -0.00030 -0.00240 0.00052
F26 -0.00086 0.00052 0.00442
V1 0.50346 -0.04250 0.04094
V2 0.00452 0.00615 -0.00411
V3 -0.01230 -0.00400 0.01569
V4 0.00007 -0.04697 0.00738
V5 0.00088 -0.00190 0.00003
Sr1 -0.00185 0.00857 -0.01324
Sr2 -0.02484 -0.01115 0.00278
Sr3 -0.00353 0.00715 0.00534

V1 moved by 0.00242 0.01480 0.00000; energy -46310.299547
F1 0.00300 -0.01418 -0.00393
F2 -0.09182 0.09252 -0.05847
F3 0.00151 0.00300 -0.00500
F4 -0.00487 0.00796 -0.00436
F5 -0.01514 0.07205 0.07637
F6 -0.00241 -0.00717 0.00712
F7 -0.00229 0.00024 -0.00800
F8 0.00343 -0.01401 0.00199
F9 -0.00233 -0.01254 -0.00286
F10 0.00702 -0.00922 0.01439
F11 0.00576 0.00058 -0.01253
F12 0.01047 0.04237 0.00456
F13 0.00240 -0.00019 0.00442
F14 0.13540 0.11031 -0.00423
F15 -0.05338 0.09131 -0.07686
F16 -0.00193 0.00121 -0.00418
F17 0.04234 0.03628 -0.00150
F18 -0.00421 -0.03293 -0.00093
F19 -0.00285 0.00028 0.00557
F20 -0.00114 -0.00077 0.00253
F21 0.00832 0.01548 0.00402
F22 0.00136 -0.00118 0.00068
F23 -0.00132 -0.00380 -0.00491
F24 0.00021 -0.00744 0.00324
F25 -0.00104 -0.00935 -0.00133
F26 0.00022 0.00456 0.00619
V1 -0.02756 -0.53174 0.04794
V2 -0.00471 0.01490 -0.02217
V3 -0.01429 -0.01897 0.04417
V4 0.01084 0.09966 -0.01032
V5 0.00055 -0.00243 0.00320
Sr1 -0.00186 0.00158 -0.02759
Sr2 0.00579 0.05841 -0.00013
Sr3 -0.00546 0.01318 0.02290

V1 moved by -0.00242 -0.01480 0.00000; energy -46310.299504
F1 -0.00393 0.01537 0.00423
F2 0.09407 -0.09156 0.05819
F3 -0.00201 -0.00267 0.00434
F4 0.00567 -0.00867 0.00543
F5 0.01427 -0.07410 -0.07398
F6 0.00315 0.00675 -0.00674
F7 -0.00017 0.00061 0.01009
F8 -0.00283 0.01358 -0.00139
F9 0.00380 0.01287 0.00379
F10 -0.00586 0.00859 -0.01463
F11 -0.00498 -0.00007 0.01142
F12 -0.01124 -0.04556 -0.00345
F13 -0.00309 -0.00003 -0.00623
F14 -0.14674 -0.11504 0.00480
F15 0.05108 -0.09120 0.07292
F16 0.00249 -0.00182 0.00313
F17 -0.03776 -0.03254 0.00080
F18 0.00390 0.03455 0.00116
F19 0.00265 -0.00101 -0.00662
F20 0.00212 0.00317 -0.00412
F21 -0.00867 -0.01579 -0.00430
F22 -0.00087 0.00157 -0.00219
F23 0.00204 0.00496 0.00506
F24 -0.00076 0.00707 -0.00340
F25 0.00020 0.00562 0.00139
F26 -0.00033 -0.00455 -0.00599
V1 0.03409 0.53468 -0.04609
V2 0.00562 -0.01001 0.02481
V3 0.01717 0.01606 -0.04383
V4 -0.01355 -0.09980 0.00661
V5 -0.00238 0.00382 0.00102
Sr1 0.00184 -0.00093 0.02874
Sr2 -0.00475 -0.05947 -0.00355
Sr3 0.00582 -0.01451 -0.02142

V1 moved by 0.00121 0.00562 0.01386; energy -46310.299752
F1 -0.00640 -0.00705 0.01231
F2 0.03111 -0.01938 0.04780
F3 0.00360 0.00321 -0.01484
F4 -0.00192 0.00407 -0.01276
F5 -0.05940 0.10303 0.19103
F6 -0.00557 0.00080 0.00835
F7 0.00555 -0.00952 -0.00165
F8 0.00784 0.00150 0.00649
F9 0.00323 -0.00549 0.00775
F10 0.00110 0.00229 -0.00158
F11 0.01153 -0.00178 -0.02631
F12 0.00589 0.03813 0.04545
F13 -0.00386 0.00243 -0.00978
F14 0.04175 0.04677 0.03208
F15 0.05131 -0.05573 0.09203
F16 -0.00501 0.00131 -0.01177
F17 0.00437 0.00714 0.03181
F18 -0.00136 -0.01253 0.00590
F19 0.00235 0.00092 -0.00695
F20 0.00377 0.00542 -0.00726
F21 0.00157 0.00404 -0.00717
F22 -0.00363 0.00313 -0.00734
F23 -0.00560 -0.01639 -0.01552
F24 0.00056 -0.00133 -0.00040
F25 -0.00012 -0.00417 -0.00369
F26 -0.00133 0.00240 -0.00753
V1 -0.05801 -0.15423 -0.47804
V2 0.00087 -0.00685 0.01987
V3 -0.03024 0.01802 0.08072
V4 0.00229 0.02836 -0.04053
V5 0.00513 0.00190 0.04468
Sr1 0.00230 -0.02061 0.01867
Sr2 0.00639 0.01227 -0.02282
Sr3 -0.01005 0.02786 0.03100

V1 moved by -0.00121 -0.00562 -0.01386; energy -46310.299771
F1 0.00541 0.00823 -0.01187
F2 -0.03395 0.02122 -0.05210
F3 -0.00411 -0.00288 0.01410
F4 0.00265 -0.00479 0.01399
F5 0.05210 -0.09436 -0.17605
F6 0.00641 -0.00119 -0.00815
F7 -0.00813 0.01049 0.00361
F8 -0.00722 -0.00186 -0.00597
F9 -0.00172 0.00581 -0.00674
F10 0.00021 -0.00301 0.00166
F11 -0.01077 0.00228 0.02523
F12 -0.00460 -0.04586 -0.05016
F13 0.00320 -0.00266 0.00807
F14 -0.04191 -0.04619 -0.03059
F15 -0.05166 0.05734 -0.09140
F16 0.00549 -0.00188 0.01060
F17 -0.00518 -0.00754 -0.03166
F18 0.00111 0.01412 -0.00573
F19 -0.00258 -0.00164 0.00598
F20 -0.00277 -0.00296 0.00560
F21 -0.00195 -0.00443 0.00689
F22 0.00410 -0.00269 0.00579
F23 0.00631 0.01761 0.01569
F24 -0.00115 0.00094 0.00036
F25 -0.00071 0.00039 0.00381
F26 0.00121 -0.00225 0.00774
V1 0.06607 0.14777 0.47098
V2 -0.00007 0.01168 -0.01771
V3 0.03365 -0.02132 -0.08082
V4 -0.00532 -0.02926 0.03685
V5 -0.00687 -0.00072 -0.04026
Sr1 -0.00235 0.02148 -0.01742
Sr2 -0.00520 -0.01306 0.01923
Sr3 0.01031 -0.02884 -0.02956

V2 moved by 0.01500 0.00001 -0.00006; energy -46310.299888
F1 -0.00089 -0.00219 -0.00356
F2 0.00205 0.00077 -0.00130
F3 0.00061 -0.00201 0.00059
F4 0.00712 -0.00403 0.00319
F5 -0.00035 0.00087 0.00064
F6 0.00014 -0.00035 0.00018
F7 -0.00094 0.00057 0.00086
F8 -0.00013 0.00045 0.00049
F9 0.00578 0.00334 0.00617
F10 0.06431 -0.02436 0.08602
F11 0.00192 0.00355 -0.00405
F12 0.00051 -0.00151 -0.00012
F13 0.07943 -0.00305 0.10085
F14 -0.00036 0.00259 -0.00264
F15 0.00075 -0.00077 0.00054
F16 0.00164 -0.00261 0.00006
F17 0.00018 -0.00036 -0.00020
F18 0.00148 -0.00216 -0.00273
F19 0.14799 -0.02317 -0.06921
F20 0.00526 0.00303 -0.00142
F21 -0.00027 0.00178 -0.00275
F22 -0.00533 0.00229 -0.00355
F23 0.00025 -0.00157 -0.00164
F24 0.07684 -0.01296 -0.03687
F25 0.04672 0.03081 -0.01032
F26 0.02867 0.00731 -0.00991
V1 -0.00335 -0.00340 0.00331
V2 -0.48282 0.02340 -0.04701
V3 -0.00711 -0.00330 0.00535
V4 -0.00864 0.00414 0.00049
V5 -0.00077 0.01558 0.01483
Sr1 0.01503 -0.00010 -0.01630
Sr2 0.01616 0.00569 -0.01064
Sr3 0.00813 -0.01833 0.00062

V2 moved by -0.01500 -0.00001 0.00006; energy -46310.299854
F1 -0.00004 0.00343 0.00383
F2 -0.00413 0.00093 -0.00208
F3 -0.00109 0.00230 -0.00124
F4 -0.00636 0.00332 -0.00211
F5 0.00036 -0.00268 -0.00182
F6 0.00065 -0.00005 0.00014
F7 -0.00162 0.00036 0.00110
F8 0.00073 -0.00086 0.00007
F9 -0.00425 -0.00298 -0.00517
F10 -0.06391 0.02479 -0.09046
F11 -0.00116 -0.00304 0.00299
F12 -0.00183 -0.00061 0.00331
F13 -0.07847 0.00273 -0.09673
F14 -0.00007 -0.00230 0.00319
F15 0.00023 -0.00044 -0.00018
F16 -0.00117 0.00204 -0.00120
F17 -0.00085 -0.00046 0.00029
F18 -0.00172 0.00356 0.00292
F19 -0.16112 0.02500 0.07761
F20 -0.00429 -0.00061 -0.00022
F21 -0.00005 -0.00214 0.00244
F22 0.00593 -0.00197 0.00204
F23 0.00047 0.00277 0.00181
F24 -0.07023 0.01028 0.03125
F25 -0.04679 -0.03379 0.01060
F26 -0.02897 -0.00715 0.01023
V1 0.00488 0.00550 -0.00185
V2 0.48802 -0.02044 0.04378
V3 0.01021 0.00031 -0.00502
V4 0.00550 -0.00465 -0.00408
V5 -0.00106 -0.01421 -0.01066
Sr1 -0.01508 0.00090 0.01778
Sr2 -0.01485 -0.00669 0.00666
Sr3 -0.00784 0.01679 0.00078

V2 moved by 0.00242 0.01480 0.00000; energy -46310.300273
F1 0.00262 -0.00011 -0.01445
F2 0.00305 -0.00368 0.00613
F3 -0.00939 -0.02340 0.00903
F4 0.00346 -0.00271 0.00762
F5 0.00176 -0.00803 -0.00102
F6 0.00303 -0.00100 -0.00672
F7 -0.00017 -0.00218 0.00299
F8 -0.00251 -0.00025 -0.00489
F9 -0.00035 -0.00034 -0.00736
F10 -0.01405 0.02468 -0.02494
F11 -0.00050 -0.00393 0.01130
F12 -0.00200 -0.00059 0.00717
F13 0.01499 0.01969 0.01583
F14 0.00008 0.00064 0.00234
F15 0.00148 -0.00283 0.00261
F16 0.01006 -0.01855 0.00237
F17 -0.00201 -0.00597 0.00011
F18 0.00016 0.00363 -0.00135
F19 -0.00053 0.04106 0.00069
F20 0.00347 0.00127 -0.01033
F21 0.00113 0.00111 0.00119
F22 -0.00557 -0.00159 -0.00891
F23 -0.00483 -0.01675 -0.01109
F24 -0.00075 0.04415 -0.00061
F25 0.04245 0.18633 0.00253
F26 0.01863 0.06204 -0.02678
V1 -0.00370 0.01338 -0.01381
V2 -0.05582 -0.42869 -0.01227
V3 0.00249 0.01374 -0.01899
V4 -0.00338 0.00404 0.02421
V5 0.00977 0.08639 0.05429
Sr1 -0.00108 -0.01134 0.00787
Sr2 -0.00018 -0.01081 -0.00073
Sr3 -0.01179 0.04055 0.00599

V2 moved by -0.00242 -0.01480 0.00000; energy -46310.300135
F1 -0.00351 0.00125 0.01485
F2 -0.00514 0.00542 -0.00941
F3 0.00891 0.02378 -0.00977
F4 -0.00264 0.00188 -0.00656
F5 -0.00175 0.00623 -0.00005
F6 -0.00226 0.00061 0.00706
F7 -0.00240 0.00311 -0.00108
F8 0.00313 -0.00016 0.00544
F9 0.00184 0.00061 0.00838
F10 0.01609 -0.02706 0.02688
F11 0.00122 0.00436 -0.01246
F12 0.00067 -0.00152 -0.00396
F13 -0.01726 -0.02038 -0.02001
F14 -0.00046 -0.00029 -0.00178
F15 -0.00048 0.00158 -0.00219
F16 -0.00960 0.01794 -0.00358
F17 0.00134 0.00512 0.00001
F18 -0.00041 -0.00227 0.00151
F19 0.00170 -0.04216 -0.00265
F20 -0.00244 0.00122 0.00856
F21 -0.00149 -0.00154 -0.00148
F22 0.00598 0.00202 0.00726
F23 0.00551 0.01787 0.01118
F24 -0.00036 -0.04449 0.00090
F25 -0.04770 -0.21158 -0.00321
F26 -0.01574 -0.05123 0.02744
V1 0.00517 -0.01130 0.01505
V2 0.05769 0.44638 0.01572
V3 0.00067 -0.01655 0.01946
V4 0.00029 -0.00445 -0.02789
V5 -0.01132 -0.08438 -0.04924
Sr1 0.00106 0.01196 -0.00689
Sr2 0.00143 0.00975 -0.00278
Sr3 0.01230 -0.04183 -0.00471

V2 moved by 0.00121 0.00562 0.01386; energy -46310.299114
F1 0.00530 -0.00869 -0.01460
F2 -0.00542 0.01248 -0.00756
F3 -0.00729 -0.01451 0.01162
F4 -0.00494 0.01241 -0.00720
F5 -0.00004 -0.00116 0.00135
F6 0.00963 -0.00575 -0.01991
F7 -0.00590 0.00842 -0.01070
F8 -0.00509 -0.00349 -0.01203
F9 -0.00197 -0.00555 -0.00743
F10 0.08342 -0.02623 0.16785
F11 0.00094 0.00611 0.00112
F12 0.00399 -0.00247 -0.01243
F13 0.11414 0.00242 0.17895
F14 0.00296 0.01006 -0.00583
F15 -0.00310 0.00523 -0.01169
F16 0.00798 -0.01288 0.00655
F17 -0.00057 -0.00400 -0.00276
F18 -0.00035 -0.00694 -0.01049
F19 -0.09300 0.03066 0.06958
F20 -0.00235 -0.01308 -0.00490
F21 0.00072 0.00584 -0.00811
F22 0.00294 -0.00969 -0.00200
F23 -0.00098 -0.00473 -0.00472
F24 -0.04675 0.02079 0.05704
F25 0.00843 0.07639 0.03218
F26 0.00598 0.02668 0.01984
V1 0.00410 -0.01715 0.02292
V2 -0.07591 -0.16909 -0.56188
V3 0.00789 -0.02462 0.02836
V4 -0.00575 0.02150 0.04604
V5 0.00132 0.06132 -0.00132
Sr1 -0.00095 0.00641 0.04951
Sr2 0.00460 -0.00396 0.03654
Sr3 -0.00394 0.02722 -0.02394

V2 moved by -0.00121 -0.00562 -0.01386; energy -46310.299061
F1 -0.00618 0.01000 0.01489
F2 0.00331 -0.01085 0.00419
F3 0.00678 0.01479 -0.01226
F4 0.00576 -0.01306 0.00830
F5 0.00007 -0.00067 -0.00259
F6 -0.00884 0.00536 0.02019
F7 0.00336 -0.00752 0.01271
F8 0.00569 0.00309 0.01257
F9 0.00344 0.00591 0.00837
F10 -0.09022 0.03029 -0.17925
F11 -0.00023 -0.00561 -0.00207
F12 -0.00531 0.00034 0.01563
F13 -0.10438 -0.00486 -0.16851
F14 -0.00337 -0.00979 0.00637
F15 0.00407 -0.00643 0.01202
F16 -0.00747 0.01228 -0.00765
F17 -0.00009 0.00322 0.00284
F18 0.00010 0.00842 0.01077
F19 0.08923 -0.03172 -0.07081
F20 0.00330 0.01529 0.00329
F21 -0.00103 -0.00613 0.00780
F22 -0.00240 0.00998 0.00053
F23 0.00171 0.00593 0.00492
F24 0.04892 -0.02191 -0.05767
F25 -0.00929 -0.08223 -0.03049
F26 -0.00586 -0.02537 -0.01984
V1 -0.00260 0.01929 -0.02142
V2 0.07494 0.17327 0.56282
V3 -0.00480 0.02157 -0.02818
V4 0.00265 -0.02220 -0.04969
V5 -0.00304 -0.05967 0.00524
Sr1 0.00086 -0.00570 -0.04821
Sr2 -0.00334 0.00300 -0.04036
Sr3 0.00428 -0.02835 0.02553

V3 moved by 0.01500 0.00001 -0.00006; energy -46310.299989
F1 -0.00077 0.00123 -0.00061
F2 0.00175 -0.00062 0.00373
F3 0.00317 0.00357 -0.00283
F4 0.13180 -0.07502 0.05179
F5 -0.00260 0.00380 0.00502
F6 0.00052 -0.00143 -0.00045
F7 0.07418 -0.07073 0.04293
F8 -0.00126 0.00300 0.00017
F9 0.00092 0.00084 0.00004
F10 0.00001 -0.00103 -0.00202
F11 0.08666 0.00711 -0.09809
F12 0.03690 0.01005 -0.01394
F13 0.00563 -0.00218 0.00145
F14 -0.00835 -0.00507 -0.00139
F15 -0.00600 0.00458 0.00062
F16 -0.00878 0.00503 -0.00436
F17 0.00173 0.00251 -0.00136
F18 0.00058 -0.00010 -0.00031
F19 0.00114 0.00155 -0.00503
F20 -0.00117 -0.00101 0.00101
F21 0.06929 0.08394 0.02237
F22 0.00469 -0.00370 0.00038
F23 0.04046 0.01886 -0.00587
F24 0.00202 -0.00142 -0.00284
F25 0.00282 -0.00266 -0.00259
F26 -0.00079 -0.00542 -0.00320
V1 0.01445 -0.01733 -0.02785
V2 -0.00822 0.00485 0.00768
V3 -0.47023 0.03101 0.00930
V4 -0.00211 -0.00254 0.00160
V5 0.00459 0.02340 0.02809
Sr1 0.02285 -0.00770 -0.00873
Sr2 0.00036 -0.00321 0.01744
Sr3 0.00379 -0.00419 -0.01218

V3 moved by -0.01500 -0.00001 0.00006; energy -46310.299920
F1 -0.00015 0.00001 0.00094
F2 -0.00386 0.00231 -0.00713
F3 -0.00368 -0.00325 0.00219
F4 -0.13971 0.08262 -0.05557
F5 0.00261 -0.00559 -0.00618
F6 0.00026 0.00103 0.00078
F7 -0.07389 0.06677 -0.03723
F8 0.00189 -0.00344 0.00038
F9 0.00057 -0.00053 0.00092
F10 0.00126 0.00035 0.00197
F11 -0.08397 -0.00653 0.09122
F12 -0.03893 -0.01205 0.01925
F13 -0.00631 0.00193 -0.00321
F14 0.00795 0.00539 0.00192
F15 0.00696 -0.00579 -0.00034
F16 0.00926 -0.00555 0.00326
F17 -0.00241 -0.00335 0.00145
F18 -0.00085 0.00151 0.00054
F19 -0.00138 -0.00228 0.00404
F20 0.00218 0.00345 -0.00266
F21 -0.06848 -0.08011 -0.02149
F22 -0.00421 0.00412 -0.00190
F23 -0.04063 -0.01984 0.00510
F24 -0.00261 0.00106 0.00277
F25 -0.00368 -0.00108 0.00271
F26 0.00069 0.00546 0.00336
V1 -0.01288 0.01943 0.02947
V2 0.00909 -0.00002 -0.00530
V3 0.47783 -0.03983 -0.00427
V4 -0.00098 0.00204 -0.00524
V5 -0.00633 -0.02226 -0.02380
Sr1 -0.02294 0.00875 0.00997
Sr2 0.00082 0.00220 -0.02138
Sr3 -0.00347 0.00301 0.01348

V3 moved by 0.00242 0.01480 0.00000; energy -46310.299546
F1 0.00022 -0.00158 0.00112
F2 -0.00444 0.00529 -0.00398
F3 0.00434 0.00369 -0.00957
F4 -0.06946 0.07296 -0.02555
F5 0.00027 -0.00113 -0.00486
F6 0.00324 -0.01002 -0.00605
F7 -0.06521 0.10478 -0.05647
F8 0.00321 -0.00782 0.00074
F9 0.00019 -0.00189 0.00058
F10 0.00321 -0.00237 0.00629
F11 0.02281 0.03050 0.00021
F12 0.00802 0.03391 -0.00116
F13 0.00639 -0.00664 0.01812
F14 0.00399 0.00743 0.00014
F15 -0.00740 0.00547 -0.01598
F16 -0.00701 0.00022 -0.00963
F17 0.00009 -0.00682 -0.00440
F18 -0.00217 -0.00838 0.00461
F19 -0.00162 -0.00486 0.00582
F20 -0.00751 -0.01564 0.00396
F21 0.10640 0.19073 0.06563
F22 0.00643 -0.01489 -0.00186
F23 0.03357 0.04102 -0.00642
F24 -0.00326 0.00005 0.00569
F25 -0.00051 0.00088 0.00405
F26 -0.00352 -0.01892 -0.00943
V1 0.00558 -0.01998 0.02412
V2 -0.00297 0.01818 -0.02853
V3 -0.04291 -0.52879 0.01534
V4 -0.00550 0.02624 0.00092
V5 0.01069 0.06242 0.05916
Sr1 0.00646 0.05390 -0.00805
Sr2 -0.00182 0.00353 -0.02677
Sr3 0.00024 -0.01154 0.00219

V3 moved by -0.00242 -0.01480 0.00000; energy -46310.299625
F1 -0.00110 0.00284 -0.00087
F2 0.00236 -0.00359 0.00067
F3 -0.00482 -0.00338 0.00896
F4 0.06691 -0.07209 0.02554
F5 -0.00027 -0.00066 0.00372
F6 -0.00243 0.00960 0.00627
F7 0.06696 -0.10645 0.06270
F8 -0.00261 0.00743 -0.00022
F9 0.00127 0.00222 0.00031
F10 -0.00195 0.00168 -0.00637
F11 -0.02360 -0.03009 0.00086
F12 -0.00872 -0.03602 0.00368
F13 -0.00697 0.00636 -0.01964
F14 -0.00441 -0.00713 0.00044
F15 0.00833 -0.00662 0.01630
F16 0.00755 -0.00086 0.00858
F17 -0.00070 0.00606 0.00442
F18 0.00195 0.00984 -0.00447
F19 0.00141 0.00418 -0.00686
F20 0.00846 0.01804 -0.00550
F21 -0.09612 -0.17604 -0.05961
F22 -0.00585 0.01533 0.00042
F23 -0.03752 -0.04592 0.00315
F24 0.00269 -0.00039 -0.00581
F25 -0.00031 -0.00454 -0.00401
F26 0.00343 0.01895 0.00959
V1 -0.00410 0.02178 -0.02281
V2 0.00365 -0.01349 0.03087
V3 0.03999 0.51830 -0.02236
V4 0.00237 -0.02685 -0.00429
V5 -0.01272 -0.06125 -0.05519
Sr1 -0.00628 -0.05324 0.00914
Sr2 0.00306 -0.00444 0.02307
Sr3 0.00010 0.01038 -0.00069

V3 moved by 0.00121 0.00562 0.01386; energy -46310.299731
F1 0.00338 -0.00075 -0.00857
F2 -0.00508 0.00374 -0.01481
F3 -0.00024 -0.00457 -0.01056
F4 0.02107 0.00184 0.03437
F5 0.00694 -0.01488 -0.02362
F6 -0.00050 -0.00400 0.00262
F7 0.03114 -0.03265 0.05727
F8 0.00008 -0.00131 0.00218
F9 -0.00205 0.00008 -0.00707
F10 -0.00527 0.00260 -0.01316
F11 -0.08585 0.02430 0.15375
F12 -0.02547 0.00187 0.06119
F13 -0.00095 0.00392 -0.00005
F14 0.00132 0.00234 -0.00846
F15 0.00170 -0.00935 -0.00315
F16 0.00154 -0.00790 -0.00684
F17 -0.00280 -0.01307 -0.00387
F18 0.00121 0.00599 -0.00198
F19 0.00023 0.00114 -0.00055
F20 -0.00713 -0.01131 0.00793
F21 0.05944 0.12142 0.07847
F22 0.00703 -0.01164 0.00193
F23 0.02079 0.02762 0.02750
F24 0.00253 0.00238 -0.00920
F25 -0.00136 0.00805 -0.00755
F26 -0.00193 -0.00950 -0.00918
V1 -0.01143 0.03627 0.07361
V2 0.00394 -0.01032 0.02564
V3 -0.02286 -0.18354 -0.46829
V4 -0.00253 0.01198 0.00687
V5 0.00551 0.05912 0.03138
Sr1 0.01088 0.01715 -0.03066
Sr2 0.00344 -0.01782 0.01680
Sr3 -0.00668 0.00074 0.04608

V3 moved by -0.00121 -0.00562 -0.01386; energy -46310.299728
F1 -0.00430 0.00198 0.00891
F2 0.00302 -0.00208 0.01143
F3 -0.00018 0.00503 0.00993
F4 -0.01882 -0.00323 -0.03181
F5 -0.00693 0.01311 0.02251
F6 0.00124 0.00359 -0.00225
F7 -0.03336 0.03267 -0.05693
F8 0.00057 0.00086 -0.00158
F9 0.00355 0.00022 0.00804
F10 0.00651 -0.00326 0.01304
F11 0.09554 -0.02386 -0.16398
F12 0.02013 -0.00343 -0.05181
F13 0.00026 -0.00417 -0.00182
F14 -0.00173 -0.00201 0.00903
F15 -0.00068 0.00809 0.00349
F16 -0.00110 0.00738 0.00569
F17 0.00216 0.01214 0.00390
F18 -0.00146 -0.00454 0.00222
F19 -0.00043 -0.00184 -0.00053
F20 0.00818 0.01377 -0.00961
F21 -0.05573 -0.11453 -0.07826
F22 -0.00655 0.01211 -0.00346
F23 -0.02245 -0.03039 -0.02870
F24 -0.00308 -0.00275 0.00908
F25 0.00055 -0.01189 0.00766
F26 0.00184 0.00957 0.00931
V1 0.01266 -0.03418 -0.07183
V2 -0.00311 0.01517 -0.02300
V3 0.01785 0.17858 0.47260
V4 -0.00058 -0.01238 -0.01059
V5 -0.00758 -0.05817 -0.02685
Sr1 -0.01085 -0.01651 0.03178
Sr2 -0.00220 0.01677 -0.02074
Sr3 0.00711 -0.00188 -0.04485

V4 moved by 0.01500 0.00001 -0.00006; energy -46310.299932
F1 0.05933 -0.00550 -0.07380
F2 -0.00140 -0.00002 -0.00169
F3 0.00044 0.00031 -0.00066
F4 0.00056 -0.00028 0.00059
F5 -0.00374 -0.00326 -0.00038
F6 0.06040 -0.01414 -0.10041
F7 -0.00350 0.00293 -0.00077
F8 0.09714 -0.01406 0.05666
F9 0.10929 -0.00141 0.07670
F10 0.00423 0.00198 0.00347
F11 0.00063 0.00041 -0.00090
F12 -0.00022 -0.00188 0.00079
F13 0.00086 0.00004 0.00081
F14 0.00071 -0.00030 0.00030
F15 -0.00364 -0.00620 0.00187
F16 0.00014 0.00023 -0.00062
F17 0.03397 0.00483 0.00218
F18 0.04721 0.01564 0.00616
F19 -0.00019 -0.00018 0.00028
F20 0.00469 0.00111 -0.00287
F21 0.00084 0.00441 0.00095
F22 0.00072 -0.00073 0.00107
F23 0.00077 0.00069 0.00048
F24 -0.00208 -0.00429 -0.00356
F25 0.00344 -0.00072 0.00196
F26 0.00051 0.00090 0.00069
V1 -0.00051 0.01372 0.00011
V2 -0.00672 0.00162 -0.00254
V3 0.00096 -0.00533 0.00072
V4 -0.47526 0.01546 0.02872
V5 -0.00418 0.00062 0.00003
Sr1 0.01974 0.00322 0.00232
Sr2 0.03780 -0.00841 -0.00730
Sr3 0.01711 -0.00145 0.00863

V4 moved by -0.01500 -0.00001 0.00006; energy -46310.299973
F1 -0.06248 0.00726 0.07989
F2 -0.00073 0.00169 -0.00169
F3 -0.00092 0.00002 -0.00003
F4 0.00026 -0.00047 0.00053
F5 0.00365 0.00151 -0.00080
F6 -0.05870 0.01335 0.09520
F7 0.00099 -0.00206 0.00276
F8 -0.10515 0.01531 -0.06321
F9 -0.09896 0.00190 -0.06772
F10 -0.00296 -0.00266 -0.00349
F11 0.00010 0.00008 -0.00017
F12 -0.00112 -0.00021 0.00241
F13 -0.00155 -0.00027 -0.00263
F14 -0.00120 0.00053 0.00023
F15 0.00450 0.00531 -0.00160
F16 0.00037 -0.00081 -0.00050
F17 -0.03479 -0.00515 -0.00205
F18 -0.04738 -0.01506 -0.00596
F19 -0.00001 -0.00054 -0.00131
F20 -0.00376 0.00133 0.00125
F21 -0.00117 -0.00485 -0.00129
F22 -0.00025 0.00115 -0.00263
F23 -0.00005 0.00049 -0.00036
F24 0.00156 0.00389 0.00335
F25 -0.00425 -0.00302 -0.00187
F26 -0.00061 -0.00084 -0.00052
V1 0.00262 -0.01172 0.00154
V2 0.00746 0.00323 0.00504
V3 0.00211 0.00245 -0.00037
V4 0.47321 -0.01843 -0.03387
V5 0.00244 0.00070 0.00437
Sr1 -0.01999 -0.00257 -0.00131
Sr2 -0.03656 0.00820 0.00373
Sr3 -0.01667 0.00020 -0.00693

V4 moved by 0.00242 0.01480 0.00000; energy -46310.299982
F1 0.00342 0.02493 -0.00642
F2 0.00550 -0.02117 0.00329
F3 -0.00123 -0.00083 0.00387
F4 0.00180 -0.00320 -0.00071
F5 -0.00558 -0.00114 0.00796
F6 -0.00398 0.02536 0.02083
F7 0.00286 -0.01074 0.00880
F8 0.00032 0.04465 0.00473
F9 0.02645 0.04267 0.00703
F10 -0.00316 -0.00343 -0.01392
F11 0.00104 -0.00084 -0.00143
F12 0.00150 -0.01516 -0.00711
F13 -0.00261 -0.00039 -0.00622
F14 -0.01527 -0.02521 0.00018
F15 -0.00602 -0.00863 -0.00354
F16 0.00110 -0.00074 0.00120
F17 -0.02123 0.09257 -0.01091
F18 0.02200 0.19939 -0.01168
F19 0.00222 -0.00111 -0.00493
F20 0.00052 0.00221 0.00014
F21 -0.00277 -0.00934 -0.00702
F22 0.00042 0.00050 -0.00010
F23 -0.00061 -0.00173 0.00266
F24 0.00056 0.00035 -0.00640
F25 -0.00033 0.00089 -0.00163
F26 -0.00076 -0.00356 0.00000
V1 0.04651 0.09505 -0.00994
V2 0.00371 0.00575 0.02225
V3 -0.00081 0.02480 0.00241
V4 -0.06272 -0.46722 -0.01279
V5 -0.00072 0.00338 -0.00594
Sr1 0.00158 -0.00616 0.01413
Sr2 0.00523 0.03055 0.01334
Sr3 0.00110 -0.01252 -0.00214

V4 moved by -0.00242 -0.01480 0.00000; energy -46310.300034
F1 -0.00301 -0.02373 0.00488
F2 -0.00756 0.02278 -0.00667
F3 0.00074 0.00115 -0.00458
F4 -0.00096 0.00242 0.00188
F5 0.00566 -0.00074 -0.00926
F6 0.00356 -0.02518 -0.01838
F7 -0.00540 0.01164 -0.00677
F8 0.00166 -0.04481 -0.00320
F9 -0.02629 -0.04240 -0.00668
F10 0.00440 0.00279 0.01368
F11 -0.00035 0.00134 0.00048
F12 -0.00284 0.01304 0.01039
F13 0.00191 0.00017 0.00441
F14 0.01479 0.02541 0.00036
F15 0.00714 0.00747 0.00395
F16 -0.00058 0.00015 -0.00232
F17 0.02100 -0.10743 0.01312
F18 -0.01978 -0.17745 0.01100
F19 -0.00242 0.00038 0.00387
F20 0.00049 0.00028 -0.00188
F21 0.00242 0.00893 0.00680
F22 0.00004 -0.00006 -0.00148
F23 0.00135 0.00297 -0.00246
F24 -0.00114 -0.00064 0.00625
F25 -0.00048 -0.00455 0.00177
F26 0.00066 0.00361 0.00014
V1 -0.04517 -0.09341 0.01160
V2 -0.00285 -0.00106 -0.01963
V3 0.00391 -0.02778 -0.00237
V4 0.05662 0.45988 0.00702
V5 -0.00107 -0.00218 0.01040
Sr1 -0.00175 0.00718 -0.01283
Sr2 -0.00393 -0.03168 -0.01687
Sr3 -0.00073 0.01145 0.00340

V4 moved by 0.00121 0.00562 0.01386; energy -46310.299148
F1 -0.07054 0.01700 0.13077
F2 0.00357 -0.00884 0.00352
F3 0.00541 0.01002 -0.01140
F4 0.00132 -0.00355 -0.00210
F5 -0.00415 0.01245 0.01127
F6 -0.09149 0.03581 0.20317
F7 -0.00106 -0.00027 0.00475
F8 0.05655 0.00867 0.07129
F9 0.10603 0.00854 0.09413
F10 -0.00518 -0.00703 -0.01371
F11 0.00370 0.00027 -0.01121
F12 -0.00189 -0.00399 0.00519
F13 -0.00713 -0.00293 -0.01705
F14 -0.00621 -0.01085 0.00332
F15 0.00444 -0.01674 0.01603
F16 -0.00526 0.00692 -0.00804
F17 -0.00298 0.02389 0.02130
F18 0.01596 0.06859 0.02398
F19 0.00688 -0.00426 -0.01495
F20 0.00552 0.01134 -0.01908
F21 -0.00401 -0.01396 -0.00454
F22 -0.00482 0.00550 -0.01030
F23 -0.00027 0.00054 -0.00316
F24 0.00493 -0.00844 -0.01031
F25 -0.00321 -0.01062 -0.01110
F26 -0.00226 -0.00956 -0.00703
V1 0.00954 0.03070 -0.03871
V2 0.00382 0.02777 0.04708
V3 0.00383 0.01024 0.00885
V4 -0.01042 -0.18942 -0.54888
V5 0.00013 -0.01696 0.04002
Sr1 -0.00730 0.02022 0.04059
Sr2 0.00005 0.02932 -0.03206
Sr3 -0.00344 -0.02044 0.03837

V4 moved by -0.00121 -0.00562 -0.01386; energy -46310.299178
F1 0.06259 -0.01582 -0.12334
F2 -0.00565 0.01044 -0.00684
F3 -0.00591 -0.00970 0.01074
F4 -0.00053 0.00286 0.00318
F5 0.00418 -0.01419 -0.01238
F6 0.10274 -0.03773 -0.21657
F7 -0.00154 0.00128 -0.00286
F8 -0.05972 -0.00759 -0.07158
F9 -0.09722 -0.00877 -0.09061
F10 0.00640 0.00624 0.01359
F11 -0.00297 0.00025 0.01012
F12 0.00060 0.00186 -0.00208
F13 0.00645 0.00272 0.01530
F14 0.00576 0.01109 -0.00275
F15 -0.00350 0.01556 -0.01579
F16 0.00579 -0.00753 0.00694
F17 0.00238 -0.02426 -0.02091
F18 -0.01564 -0.06691 -0.02526
F19 -0.00710 0.00353 0.01394
F20 -0.00450 -0.00899 0.01753
F21 0.00369 0.01375 0.00423
F22 0.00531 -0.00513 0.00881
F23 0.00099 0.00062 0.00326
F24 -0.00553 0.00808 0.01026
F25 0.00234 0.00684 0.01110
F26 0.00215 0.00957 0.00721
V1 -0.00779 -0.02831 0.04008
V2 -0.00289 -0.02282 -0.04453
V3 -0.00074 -0.01339 -0.00833
V4 -0.00046 0.18883 0.55177
V5 -0.00192 0.01844 -0.03574
Sr1 0.00738 -0.01950 -0.03943
Sr2 0.00114 -0.03046 0.02797
Sr3 0.00372 0.01912 -0.03701

V5 moved by 0.01500 0.00001 -0.00006; energy -46310.299581
F1 0.00038 0.00066 -0.00015
F2 -0.00028 0.00060 -0.00200
F3 0.04397 0.03500 -0.04736
F4 0.00028 -0.00078 0.00079
F5 0.00050 -0.00252 -0.00799
F6 0.00435 0.00029 -0.00296
F7 -0.00256 -0.00105 0.00069
F8 -0.00005 -0.00058 0.00191
F9 -0.00027 0.00013 -0.00066
F10 0.00074 -0.00114 0.00034
F11 -0.00796 0.00101 0.00324
F12 -0.00035 -0.00193 0.00042
F13 0.00432 0.00058 0.00177
F14 -0.00073 -0.00034 0.00008
F15 -0.00002 0.00044 -0.00207
F16 0.16158 -0.07398 0.04325
F17 0.00025 -0.00002 0.00011
F18 0.00030 0.00072 -0.00013
F19 -0.00624 -0.00006 0.00137
F20 0.04972 0.04302 -0.05029
F21 0.00045 0.00004 -0.00005
F22 0.17503 -0.06952 0.06005
F23 0.02570 0.00545 0.00000
F24 -0.00067 0.00080 -0.00007
F25 -0.00010 -0.00365 0.00035
F26 0.02428 0.00882 0.00237
V1 -0.00100 0.00280 0.00645
V2 0.00060 0.01306 -0.00068
V3 0.00676 0.00921 0.00232
V4 -0.00483 0.00047 -0.00086
V5 -0.52322 0.05911 -0.03309
Sr1 0.02217 -0.01407 0.01101
Sr2 0.00103 -0.00060 -0.00095
Sr3 0.02587 -0.01201 0.01278

V5 moved by -0.01500 -0.00001 0.00006; energy -46310.299609
F1 -0.00129 0.00058 0.00045
F2 -0.00184 0.00112 -0.00139
F3 -0.04466 -0.03282 0.04423
F4 0.00053 0.00008 0.00032
F5 -0.00051 0.00071 0.00686
F6 -0.00356 -0.00068 0.00329
F7 0.00006 0.00194 0.00128
F8 0.00065 0.00018 -0.00140
F9 0.00175 0.00019 0.00159
F10 0.00047 0.00044 -0.00045
F11 0.00876 -0.00058 -0.00439
F12 -0.00097 -0.00017 0.00280
F13 -0.00497 -0.00081 -0.00350
F14 0.00032 0.00065 0.00048
F15 0.00100 -0.00164 0.00244
F16 -0.17511 0.08327 -0.05076
F17 -0.00092 -0.00078 -0.00001
F18 -0.00055 0.00070 0.00035
F19 0.00595 -0.00059 -0.00233
F20 -0.04867 -0.04328 0.05112
F21 -0.00074 -0.00034 -0.00025
F22 -0.16017 0.06121 -0.05405
F23 -0.02516 -0.00472 -0.00044
F24 0.00012 -0.00119 -0.00005
F25 -0.00074 -0.00013 -0.00026
F26 -0.02416 -0.00838 -0.00145
V1 0.00255 -0.00073 -0.00505
V2 0.00042 -0.00798 0.00303
V3 -0.00398 -0.01236 -0.00198
V4 0.00177 -0.00103 -0.00270
V5 0.52127 -0.05809 0.03621
Sr1 -0.02220 0.01454 -0.00969
Sr2 0.00018 -0.00041 -0.00278
Sr3 -0.02556 0.01106 -0.01155

V5 moved by 0.00242 0.01480 0.00000; energy -46310.299994
F1 -0.00253 -0.00170 0.00477
F2 -0.00403 0.00537 -0.00716
F3 0.04645 0.08144 -0.06104
F4 0.00618 -0.01789 0.00078
F5 -0.00196 0.00424 0.00700
F6 -0.00255 0.00016 0.01231
F7 -0.00749 0.00283 -0.00868
F8 0.00177 0.00072 0.00738
F9 0.00357 -0.00223 0.00571
F10 -0.00510 -0.00552 -0.01049
F11 -0.00001 -0.01011 -0.00539
F12 0.00229 -0.00538 -0.00858
F13 -0.00126 -0.01461 -0.00303
F14 0.00033 0.00200 -0.00175
F15 0.00149 -0.00414 0.00307
F16 -0.07219 0.05952 -0.03209
F17 -0.00090 -0.00420 0.00191
F18 0.00046 0.00280 -0.00108
F19 -0.00013 -0.01098 -0.00348
F20 0.06139 0.08958 -0.06202
F21 -0.00860 -0.01802 -0.00273
F22 -0.05701 0.04228 -0.02285
F23 -0.00017 0.05260 0.03273
F24 0.00502 -0.00992 -0.00607
F25 -0.00392 -0.03161 0.00028
F26 0.01066 0.05647 0.04760
V1 0.00301 -0.00216 0.00433
V2 0.01520 0.08706 0.03033
V3 0.02511 0.05839 0.03784
V4 -0.00220 0.00262 -0.02167
V5 -0.02554 -0.47100 0.09869
Sr1 0.00626 0.03273 -0.02250
Sr2 0.00146 -0.00372 0.00808
Sr3 0.00499 0.03235 -0.02220

V5 moved by -0.00242 -0.01480 0.00000; energy -46310.299968
F1 0.00161 0.00296 -0.00444
F2 0.00193 -0.00370 0.00381
F3 -0.04362 -0.07840 0.05520
F4 -0.00544 0.01717 0.00026
F5 0.00199 -0.00608 -0.00826
F6 0.00331 -0.00056 -0.01200
F7 0.00494 -0.00191 0.01063
F8 -0.00114 -0.00113 -0.00682
F9 -0.00208 0.00256 -0.00476
F10 0.00634 0.00481 0.01042
F11 0.00067 0.01057 0.00424
F12 -0.00361 0.00326 0.01175
F13 0.00063 0.01453 0.00142
F14 -0.00075 -0.00172 0.00230
F15 -0.00051 0.00293 -0.00272
F16 0.07190 -0.06133 0.03065
F17 0.00024 0.00340 -0.00183
F18 -0.00071 -0.00135 0.00130
F19 -0.00005 0.01031 0.00250
F20 -0.06511 -0.09071 0.06600
F21 0.00831 0.01774 0.00240
F22 0.05700 -0.04039 0.02107
F23 0.00171 -0.04719 -0.02757
F24 -0.00560 0.00957 0.00600
F25 0.00305 0.02771 -0.00011
F26 -0.01184 -0.06153 -0.05318
V1 -0.00151 0.00434 -0.00280
V2 -0.01438 -0.08231 -0.02844
V3 -0.02194 -0.06141 -0.03707
V4 -0.00088 -0.00321 0.01805
V5 0.02674 0.47390 -0.09343
Sr1 -0.00636 -0.03189 0.02377
Sr2 -0.00025 0.00270 -0.01187
Sr3 -0.00454 -0.03371 0.02355

V5 moved by 0.00121 0.00562 0.01386; energy -46310.300460
F1 0.00407 0.00036 -0.00998
F2 -0.00588 0.00450 -0.01246
F3 -0.02912 -0.01296 0.07441
F4 0.00495 -0.01553 0.00275
F5 0.00165 -0.00336 -0.01506
F6 0.00488 0.00054 -0.01248
F7 -0.00554 -0.00327 -0.00843
F8 -0.00264 0.00154 -0.00694
F9 -0.00318 0.00097 -0.00729
F10 -0.00533 -0.00685 -0.00804
F11 -0.00721 -0.00407 0.01664
F12 0.00452 -0.00874 -0.01594
F13 0.00716 -0.00780 0.01844
F14 -0.00079 -0.00084 -0.00521
F15 -0.00247 0.00356 -0.00974
F16 0.03524 -0.01133 0.02425
F17 0.00093 0.00408 -0.00453
F18 0.00022 0.00195 -0.00614
F19 -0.00748 -0.00240 0.01278
F20 -0.02398 -0.01252 0.06984
F21 -0.00680 -0.01406 -0.00342
F22 0.05287 -0.02048 0.03954
F23 -0.01019 0.04140 0.07755
F24 0.00275 -0.00568 -0.00500
F25 -0.00295 -0.01328 0.00214
F26 0.00083 0.04181 0.09696
V1 0.00373 0.00059 0.04414
V2 0.01766 0.08109 -0.01078
V3 0.03461 0.07131 0.02138
V4 -0.00369 -0.00654 0.03173
V5 -0.05519 -0.08130 -0.40451
Sr1 -0.00221 -0.01126 -0.00536
Sr2 0.00110 0.00211 0.01983
Sr3 -0.00251 -0.01360 -0.00107

V5 moved by -0.00121 -0.00562 -0.01386; energy -46310.300382
F1 -0.00497 0.00089 0.01026
F2 0.00382 -0.00284 0.00919
F3 0.02971 0.01460 -0.07566
F4 -0.00416 0.01471 -0.00165
F5 -0.00159 0.00146 0.01384
F6 -0.00412 -0.00089 0.01285
F7 0.00300 0.00405 0.01041
F8 0.00326 -0.00191 0.00751
F9 0.00466 -0.00064 0.00820
F10 0.00651 0.00621 0.00782
F11 0.00786 0.00455 -0.01762
F12 -0.00587 0.00660 0.01917
F13 -0.00785 0.00763 -0.02023
F14 0.00037 0.00112 0.00577
F15 0.00347 -0.00482 0.01016
F16 -0.03269 0.00990 -0.02417
F17 -0.00161 -0.00491 0.00463
F18 -0.00046 -0.00046 0.00631
F19 0.00730 0.00168 -0.01384
F20 0.02436 0.01379 -0.07155
F21 0.00648 0.01372 0.00313
F22 -0.05353 0.02085 -0.04247
F23 0.01213 -0.03176 -0.06937
F24 -0.00330 0.00538 0.00483
F25 0.00210 0.00953 -0.00205
F26 -0.00246 -0.05161 -0.10602
V1 -0.00230 0.00167 -0.04282
V2 -0.01687 -0.07669 0.01332
V3 -0.03138 -0.07378 -0.02097
V4 0.00060 0.00591 -0.03528
V5 0.05234 0.08471 0.41084
Sr1 0.00216 0.01221 0.00635
Sr2 0.00013 -0.00318 -0.02354
Sr3 0.00291 0.01224 0.00266

Sr1 moved by 0.01500 0.00001 -0.00006; energy -46310.303038
F1 -0.00194 0.00060 -0.00026
F2 -0.00130 0.00110 -0.00185
F3 -0.00145 -0.00106 0.00102
F4 -0.00344 -0.00158 -0.00467
F5 0.00003 -0.00105 -0.00068
F6 0.00840 -0.00835 -0.00263
F7 -0.00208 0.00011 0.00044
F8 -0.00287 0.00138 -0.00138
F9 0.00250 0.00011 0.00199
F10 -0.00044 0.00018 -0.00029
F11 -0.00082 -0.00072 -0.00104
F12 -0.00167 -0.00055 0.00114
F13 -0.00768 0.00072 -0.00633
F14 0.00011 0.00062 0.00028
F15 0.00103 -0.00124 0.00121
F16 0.00006 -0.00197 0.00093
F17 -0.00215 -0.00249 0.00052
F18 -0.00099 0.00225 0.00021
F19 -0.00217 -0.00026 -0.00701
F20 0.00412 0.00705 0.00063
F21 0.00213 0.00191 -0.00748
F22 -0.00310 -0.00619 0.00231
F23 -0.00159 -0.00040 -0.00109
F24 -0.00053 0.00008 0.00005
F25 -0.00131 -0.00218 0.00037
F26 -0.00139 0.00135 0.00067
V1 0.00250 -0.00094 0.00377
V2 0.01535 -0.00118 0.00006
V3 0.02444 0.00118 0.00893
V4 0.01816 -0.00186 -0.01083
V5 0.02135 0.00366 -0.00336
Sr1 -0.06267 0.01005 0.02628
Sr2 -0.00024 -0.00086 -0.00190
Sr3 -0.00030 0.00042 0.00001

Sr1 moved by -0.01500 -0.00001 0.00006; energy -46310.303033
F1 0.00102 0.00066 0.00060
F2 -0.00078 0.00057 -0.00151
F3 0.00093 0.00136 -0.00168
F4 0.00447 0.00039 0.00573
F5 -0.00001 -0.00077 -0.00049
F6 -0.00843 0.00850 0.00369
F7 -0.00047 0.00083 0.00152
F8 0.00368 -0.00170 0.00212
F9 -0.00107 0.00022 -0.00109
F10 0.00172 -0.00087 0.00022
F11 0.00153 0.00123 0.00001
F12 0.00038 -0.00158 0.00203
F13 0.00680 -0.00100 0.00457
F14 -0.00053 -0.00035 0.00027
F15 -0.00003 -0.00001 -0.00084
F16 0.00045 0.00136 -0.00203
F17 0.00153 0.00173 -0.00046
F18 0.00076 -0.00083 0.00001
F19 0.00200 -0.00048 0.00591
F20 -0.00229 -0.00384 -0.00256
F21 -0.00304 -0.00288 0.00748
F22 0.00348 0.00688 -0.00402
F23 0.00230 0.00157 0.00123
F24 -0.00003 -0.00044 -0.00016
F25 0.00050 -0.00153 -0.00027
F26 0.00129 -0.00132 -0.00047
V1 -0.00114 0.00317 -0.00242
V2 -0.01490 0.00601 0.00217
V3 -0.02149 -0.00435 -0.00863
V4 -0.02148 0.00138 0.00754
V5 -0.02288 -0.00212 0.00755
Sr1 0.06360 -0.01003 -0.02561
Sr2 0.00146 -0.00015 -0.00184
Sr3 0.00066 -0.00163 0.00140

Sr1 moved by 0.00242 0.01480 0.00000; energy -46310.302791
F1 0.00145 0.00068 -0.00531
F2 0.00161 -0.00132 0.00140
F3 -0.00426 -0.00733 0.00626
F4 0.00366 0.00311 0.00607
F5 -0.00091 0.00181 0.00497
F6 -0.00447 0.00560 -0.00060
F7 0.00425 -0.01303 0.00717
F8 -0.00381 0.00639 -0.00237
F9 -0.00170 0.00057 -0.00336
F10 -0.00020 0.00060 -0.00222
F11 0.00186 -0.00564 -0.00726
F12 -0.00183 -0.00301 0.00806
F13 -0.00431 0.00540 -0.00803
F14 -0.00103 -0.00229 0.00228
F15 0.00328 0.00193 -0.00179
F16 0.00642 -0.00845 0.00397
F17 0.00221 0.00769 0.00029
F18 -0.00108 -0.00305 -0.00136
F19 -0.00078 0.00395 0.00344
F20 0.00876 0.00912 0.00215
F21 0.00568 0.00356 -0.00714
F22 0.00228 0.01498 -0.00747
F23 -0.00504 -0.01837 -0.00911
F24 0.00061 -0.00045 -0.00204
F25 -0.00023 -0.00225 -0.00227
F26 0.00187 0.00838 0.00557
V1 -0.00720 0.00340 -0.02155
V2 0.00233 -0.00973 0.01241
V3 -0.00296 0.05376 -0.00196
V4 0.00468 -0.00774 0.02052
V5 -0.01157 0.03576 -0.02418
Sr1 -0.00022 -0.09745 0.01923
Sr2 0.00028 0.00842 -0.00029
Sr3 0.00036 0.00498 0.00455

Sr1 moved by -0.00242 -0.01480 0.00000; energy -46310.302781
F1 -0.00239 0.00058 0.00564
F2 -0.00370 0.00299 -0.00478
F3 0.00377 0.00763 -0.00689
F4 -0.00218 -0.00492 -0.00519
F5 0.00093 -0.00364 -0.00615
F6 0.00510 -0.00602 0.00111
F7 -0.00680 0.01395 -0.00525
F8 0.00457 -0.00649 0.00334
F9 0.00321 -0.00024 0.00432
F10 0.00143 -0.00127 0.00208
F11 -0.00110 0.00617 0.00626
F12 0.00053 0.00086 -0.00497
F13 0.00357 -0.00567 0.00616
F14 0.00060 0.00257 -0.00175
F15 -0.00221 -0.00326 0.00251
F16 -0.00591 0.00785 -0.00504
F17 -0.00288 -0.00854 -0.00019
F18 0.00084 0.00454 0.00156
F19 0.00066 -0.00461 -0.00431
F20 -0.00669 -0.00578 -0.00422
F21 -0.00704 -0.00495 0.00731
F22 -0.00245 -0.01340 0.00506
F23 0.00578 0.01958 0.00929
F24 -0.00114 0.00007 0.00189
F25 -0.00060 -0.00155 0.00237
F26 -0.00194 -0.00823 -0.00534
V1 0.00866 -0.00109 0.02304
V2 -0.00166 0.01458 -0.00971
V3 0.00597 -0.05692 0.00238
V4 -0.00765 0.00707 -0.02427
V5 0.00977 -0.03443 0.02827
Sr1 0.00009 0.09812 -0.01793
Sr2 0.00093 -0.00948 -0.00335
Sr3 -0.00002 -0.00612 -0.00325

Sr1 moved by 0.00121 0.00562 0.01386; energy -46310.302622
F1 0.00503 -0.00213 -0.01317
F2 -0.00528 0.00679 -0.00566
F3 0.00059 0.00087 -0.00215
F4 0.00494 -0.00018 0.01114
F5 0.00123 -0.00198 -0.00758
F6 -0.01045 0.00648 0.00417
F7 0.00258 -0.00631 0.00802
F8 -0.00468 0.00312 0.00052
F9 -0.00373 -0.00132 -0.00967
F10 -0.00505 0.00123 -0.01598
F11 -0.00221 -0.00317 0.00392
F12 -0.00452 0.00194 0.01064
F13 -0.00436 0.00023 -0.00953
F14 0.00239 0.00505 -0.00151
F15 -0.00463 0.00345 0.00923
F16 -0.00067 0.00063 -0.00064
F17 0.00006 0.00461 -0.00345
F18 -0.00154 -0.00703 -0.00333
F19 0.00288 0.00327 0.03629
F20 -0.00070 0.00263 0.00742
F21 0.00315 0.00537 0.00585
F22 -0.00062 -0.00176 0.00499
F23 0.00069 0.00084 0.00325
F24 0.00606 -0.00357 -0.01150
F25 -0.00016 -0.00986 -0.00455
F26 0.00108 0.00748 0.00015
V1 0.01082 -0.02669 0.02078
V2 -0.01396 0.00721 0.05169
V3 -0.00846 0.01309 -0.02824
V4 0.00308 0.00921 0.04143
V5 0.00514 -0.00926 -0.00497
Sr1 0.02180 -0.02296 -0.12135
Sr2 0.00061 0.00727 0.00929
Sr3 -0.00108 0.00541 0.01449

Sr1 moved by -0.00121 -0.00562 -0.01386; energy -46310.302596
F1 -0.00595 0.00339 0.01346
F2 0.00319 -0.00511 0.00231
F3 -0.00104 -0.00048 0.00139
F4 -0.00390 -0.00090 -0.01004
F5 -0.00121 0.00017 0.00638
F6 0.01028 -0.00645 -0.00318
F7 -0.00510 0.00715 -0.00599
F8 0.00563 -0.00284 0.00098
F9 0.00523 0.00165 0.01059
F10 0.00628 -0.00192 0.01589
F11 0.00299 0.00370 -0.00506
F12 0.00317 -0.00404 -0.00737
F13 0.00343 -0.00055 0.00744
F14 -0.00280 -0.00476 0.00207
F15 0.00572 -0.00523 -0.00781
F16 0.00112 -0.00117 -0.00054
F17 -0.00073 -0.00537 0.00353
F18 0.00129 0.00845 0.00356
F19 -0.00224 -0.00427 -0.04091
F20 0.00164 -0.00024 -0.00911
F21 -0.00347 -0.00574 -0.00618
F22 0.00099 0.00225 -0.00655
F23 0.00002 0.00034 -0.00310
F24 -0.00663 0.00323 0.01140
F25 -0.00069 0.00617 0.00464
F26 -0.00122 -0.00757 -0.00006
V1 -0.00927 0.02868 -0.01934
V2 0.01506 -0.00235 -0.04943
V3 0.01153 -0.01581 0.02861
V4 -0.00599 -0.00976 -0.04493
V5 -0.00680 0.01044 0.00971
Sr1 -0.02251 0.02380 0.12373
Sr2 0.00060 -0.00820 -0.01307
Sr3 0.00141 -0.00674 -0.01301

Sr2 moved by 0.01500 0.00001 -0.00006; energy -46310.303082
F1 -0.00276 -0.00008 0.00679
F2 -0.00648 0.00532 -0.00693
F3 -0.00040 0.00002 -0.00018
F4 0.00013 0.00012 0.00006
F5 -0.00099 -0.00098 -0.00066
F6 -0.00168 -0.00086 -0.00096
F7 0.00094 0.00078 0.00181
F8 0.00104 -0.00015 -0.00100
F9 -0.00345 0.00044 -0.00263
F10 -0.00544 0.00205 -0.00585
F11 0.00043 0.00041 -0.00091
F12 -0.00355 0.00094 0.00050
F13 -0.00210 0.00013 -0.00213
F14 0.00243 0.01905 0.00063
F15 -0.00045 -0.00030 -0.00008
F16 0.00037 -0.00056 -0.00046
F17 -0.00181 -0.00109 0.00041
F18 0.00710 0.00051 0.00430
F19 -0.00006 -0.00024 -0.00129
F20 0.00014 0.00104 -0.00051
F21 0.00017 0.00012 -0.00021
F22 0.00024 0.00006 -0.00092
F23 0.00003 0.00038 -0.00028
F24 -0.00005 0.00131 -0.00471
F25 -0.00150 -0.00065 -0.00016
F26 -0.00075 -0.00073 0.00006
V1 0.02613 0.00230 0.00441
V2 0.01612 -0.00101 0.00549
V3 0.00136 -0.00388 0.00412
V4 0.03555 -0.00227 -0.00491
V5 -0.00047 0.00144 0.00226
Sr1 -0.00086 0.00018 0.00071
Sr2 -0.05760 -0.02483 0.00383
Sr3 -0.00176 0.00097 -0.00061

Sr2 moved by -0.01500 -0.00001 0.00006; energy -46310.303061
F1 0.00213 0.00109 -0.00647
F2 0.00419 -0.00336 0.00364
F3 -0.00010 0.00029 -0.00049
F4 0.00066 -0.00085 0.00105
F5 0.00101 -0.00084 -0.00053
F6 0.00243 0.00054 0.00133
F7 -0.00358 0.00025 0.00008
F8 -0.00020 -0.00040 0.00154
F9 0.00473 -0.00022 0.00352
F10 0.00700 -0.00264 0.00587
F11 0.00029 0.00009 -0.00015
F12 0.00219 -0.00312 0.00275
F13 0.00139 -0.00034 0.00031
F14 -0.00264 -0.01791 -0.00009
F15 0.00143 -0.00090 0.00044
F16 0.00017 -0.00005 -0.00064
F17 0.00119 0.00042 -0.00034
F18 -0.00835 0.00078 -0.00464
F19 -0.00015 -0.00048 0.00024
F20 0.00085 0.00138 -0.00112
F21 -0.00050 -0.00045 -0.00010
F22 0.00023 0.00035 -0.00061
F23 0.00067 0.00078 0.00041
F24 -0.00057 -0.00169 0.00480
F25 0.00066 -0.00306 0.00023
F26 0.00064 0.00077 0.00011
V1 -0.02478 -0.00011 -0.00292
V2 -0.01502 0.00575 -0.00277
V3 0.00194 0.00076 -0.00374
V4 -0.03882 0.00071 0.00125
V5 -0.00131 -0.00007 0.00208
Sr1 0.00084 0.00055 0.00048
Sr2 0.05931 0.02407 -0.00758
Sr3 0.00211 -0.00213 0.00202

Sr2 moved by 0.00242 0.01480 0.00000; energy -46310.302559
F1 0.00102 0.00112 -0.00232
F2 0.00258 -0.00202 0.00345
F3 -0.00068 -0.00100 -0.00048
F4 0.00242 -0.00275 0.00323
F5 0.00226 -0.01203 -0.00825
F6 0.00313 -0.00514 -0.00855
F7 0.00175 0.00342 -0.00004
F8 0.00245 -0.00068 -0.00182
F9 -0.00289 0.00240 -0.00134
F10 -0.00247 0.00628 -0.00417
F11 -0.00155 -0.00006 0.00519
F12 -0.00225 -0.00168 0.00958
F13 -0.00102 0.00033 -0.00051
F14 0.01288 0.04558 0.00073
F15 0.00415 -0.01407 0.00976
F16 0.00019 -0.00055 -0.00076
F17 -0.00761 -0.02294 0.00187
F18 0.00341 0.01234 0.00005
F19 -0.00078 0.00027 -0.00071
F20 0.00171 0.00287 -0.00407
F21 -0.00071 -0.00375 0.00158
F22 -0.00060 0.00107 -0.00215
F23 0.00178 0.00369 0.00216
F24 -0.00350 0.00714 -0.00059
F25 -0.00014 0.00112 0.00242
F26 0.00014 0.00078 -0.00189
V1 0.01526 0.05867 -0.00930
V2 0.00909 -0.00944 0.00212
V3 -0.00119 0.00245 -0.01926
V4 -0.00377 0.03210 0.01707
V5 -0.00089 -0.00241 0.00634
Sr1 -0.00048 0.00935 0.00520
Sr2 -0.03381 -0.12310 0.00812
Sr3 0.00015 0.01055 -0.01266

Sr2 moved by -0.00242 -0.01480 0.00000; energy -46310.302587
F1 -0.00163 -0.00038 0.00282
F2 -0.00501 0.00423 -0.00667
F3 0.00020 0.00132 -0.00022
F4 -0.00163 0.00203 -0.00211
F5 -0.00225 0.01017 0.00701
F6 -0.00231 0.00471 0.00890
F7 -0.00438 -0.00236 0.00179
F8 -0.00160 -0.00026 0.00208
F9 0.00395 -0.00313 0.00258
F10 0.00378 -0.00692 0.00418
F11 0.00227 0.00056 -0.00623
F12 0.00087 -0.00038 -0.00626
F13 0.00036 -0.00054 -0.00121
F14 -0.01117 -0.04119 -0.00021
F15 -0.00319 0.01284 -0.00933
F16 0.00032 -0.00005 -0.00036
F17 0.00693 0.02203 -0.00177
F18 -0.00385 -0.01113 0.00016
F19 0.00053 -0.00098 -0.00026
F20 -0.00072 -0.00045 0.00244
F21 0.00041 0.00343 -0.00184
F22 0.00107 -0.00066 0.00062
F23 -0.00107 -0.00251 -0.00204
F24 0.00288 -0.00749 0.00054
F25 -0.00069 -0.00491 -0.00233
F26 -0.00023 -0.00066 0.00208
V1 -0.01339 -0.05624 0.01071
V2 -0.00817 0.01421 0.00008
V3 0.00438 -0.00564 0.01952
V4 0.00049 -0.03232 -0.02088
V5 -0.00089 0.00373 -0.00196
Sr1 0.00046 -0.00860 -0.00412
Sr2 0.03312 0.11920 -0.01194
Sr3 0.00018 -0.01169 0.01423

Sr2 moved by 0.00121 0.00562 0.01386; energy -46310.302898
F1 -0.00613 0.00137 0.01536
F2 0.00430 -0.00436 0.00867
F3 0.00064 0.00073 -0.00316
F4 -0.00436 0.00454 -0.00287
F5 -0.00010 -0.00369 0.00028
F6 -0.00025 -0.00428 -0.00107
F7 -0.01094 0.01192 0.00265
F8 0.00851 -0.00377 0.00768
F9 0.00364 0.00030 0.01052
F10 -0.00283 0.00336 -0.00664
F11 0.00221 0.00228 -0.00864
F12 -0.00453 0.00464 0.00975
F13 -0.00444 0.00018 -0.01157
F14 0.00603 0.01834 0.00283
F15 0.00290 -0.00776 0.00788
F16 -0.00042 -0.00045 -0.00327
F17 -0.00351 -0.01116 0.00336
F18 0.00440 -0.00045 0.01025
F19 0.00419 -0.00142 -0.00968
F20 0.00228 0.00127 -0.00612
F21 0.00107 0.00370 -0.00079
F22 -0.00111 -0.00057 -0.00449
F23 -0.00187 -0.00309 -0.00638
F24 -0.00148 -0.00065 0.02169
F25 0.00086 0.00530 -0.00172
F26 -0.00116 -0.00868 -0.00660
V1 0.00226 0.02513 -0.02460
V2 -0.00386 0.00004 0.03999
V3 0.01850 -0.02619 0.02075
V4 -0.00688 0.02702 -0.03004
V5 0.00002 0.00875 0.02162
Sr1 -0.00020 0.00518 0.01300
Sr2 -0.00811 -0.03837 -0.07015
Sr3 0.00040 -0.00923 0.00150

Sr2 moved by -0.00121 -0.00562 -0.01386; energy -46310.302958
F1 0.00526 -0.00014 -0.01509
F2 -0.00657 0.00630 -0.01195
F3 -0.00115 -0.00044 0.00251
F4 0.00517 -0.00529 0.00397
F5 0.00010 0.00188 -0.00141
F6 0.00113 0.00390 0.00124
F7 0.00836 -0.01067 -0.00165
F8 -0.00773 0.00280 -0.00764
F9 -0.00221 0.00001 -0.00961
F10 0.00444 -0.00396 0.00693
F11 -0.00147 -0.00180 0.00760
F12 0.00324 -0.00677 -0.00666
F13 0.00375 -0.00039 0.00978
F14 -0.00616 -0.01763 -0.00254
F15 -0.00194 0.00661 -0.00757
F16 0.00096 -0.00017 0.00219
F17 0.00286 0.01034 -0.00329
F18 -0.00481 0.00173 -0.01005
F19 -0.00441 0.00071 0.00863
F20 -0.00129 0.00115 0.00449
F21 -0.00141 -0.00409 0.00046
F22 0.00160 0.00097 0.00297
F23 0.00259 0.00424 0.00652
F24 0.00030 -0.00012 -0.01994
F25 -0.00168 -0.00898 0.00182
F26 0.00107 0.00871 0.00675
V1 -0.00080 -0.02317 0.02603
V2 0.00466 0.00466 -0.03741
V3 -0.01550 0.02340 -0.02039
V4 0.00379 -0.02737 0.02696
V5 -0.00182 -0.00732 -0.01730
Sr1 0.00017 -0.00449 -0.01175
Sr2 0.00958 0.03735 0.06562
Sr3 -0.00005 0.00800 -0.00022

Sr3 moved by 0.01500 0.00001 -0.00006; energy -46310.303153
F1 -0.00472 0.00228 0.00616
F2 -0.00256 0.00241 -0.00223
F3 0.00659 0.00883 0.00073
F4 -0.00093 -0.00003 0.00060
F5 0.00222 -0.00511 -0.00117
F6 -0.00101 0.00002 0.00015
F7 -0.00097 -0.00003 0.00201
F8 0.00180 -0.00056 0.00143
F9 -0.00069 -0.00094 0.00368
F10 -0.00128 0.00019 -0.00229
F11 0.00151 -0.00019 -0.00349
F12 -0.00180 -0.00004 0.00427
F13 -0.00031 0.00108 -0.00010
F14 0.00078 0.00157 0.00054
F15 0.00097 -0.00120 0.00186
F16 -0.00451 -0.00592 0.00444
F17 -0.00192 -0.00037 0.00013
F18 -0.00119 0.00003 0.00067
F19 -0.00199 -0.00072 0.00014
F20 -0.00061 0.00043 0.00025
F21 0.00005 0.00036 0.00063
F22 -0.00051 -0.00097 0.00062
F23 -0.00113 0.00056 0.00047
F24 0.00299 -0.00139 -0.00082
F25 0.00110 -0.00428 -0.00231
F26 -0.00087 0.00108 0.00012
V1 0.00443 -0.00532 -0.00811
V2 0.00852 -0.01085 0.00169
V3 0.00527 -0.00202 -0.00763
V4 0.01539 -0.00211 -0.00665
V5 0.02463 0.00135 -0.00320
Sr1 -0.00050 0.00062 -0.00085
Sr2 -0.00133 -0.00016 -0.00161
Sr3 -0.04739 0.02134 0.00984

Sr3 moved by -0.01500 -0.00001 0.00006; energy -46310.303138
F1 0.00403 -0.00092 -0.00605
F2 0.00047 -0.00073 -0.00113
F3 -0.00819 -0.00949 -0.00100
F4 0.00172 -0.00070 0.00048
F5 -0.00220 0.00311 -0.00021
F6 0.00180 -0.00042 0.00013
F7 -0.00158 0.00095 -0.00005
F8 -0.00116 0.00014 -0.00086
F9 0.00205 0.00134 -0.00303
F10 0.00254 -0.00091 0.00228
F11 -0.00082 0.00068 0.00250
F12 0.00048 -0.00208 -0.00108
F13 -0.00044 -0.00131 -0.00176
F14 -0.00119 -0.00129 0.00002
F15 0.00001 -0.00001 -0.00150
F16 0.00510 0.00500 -0.00532
F17 0.00127 -0.00042 -0.00002
F18 0.00093 0.00141 -0.00044
F19 0.00182 -0.00002 -0.00119
F20 0.00163 0.00200 -0.00190
F21 -0.00039 -0.00070 -0.00094
F22 0.00100 0.00137 -0.00216
F23 0.00184 0.00060 -0.00038
F24 -0.00370 0.00106 0.00077
F25 -0.00308 0.00086 0.00264
F26 0.00076 -0.00109 0.00004
V1 -0.00300 0.00748 0.00961
V2 -0.00745 0.01616 0.00077
V3 -0.00202 -0.00095 0.00790
V4 -0.01829 0.00155 0.00292
V5 -0.02664 -0.00015 0.00776
Sr1 0.00047 0.00011 0.00208
Sr2 0.00252 -0.00088 -0.00212
Sr3 0.04977 -0.02179 -0.00877

Sr3 moved by 0.00242 0.01480 0.00000; energy -46310.302717
F1 -0.00437 0.00688 0.00722
F2 0.00183 -0.00459 -0.00149
F3 0.01143 0.01213 0.00227
F4 -0.00147 0.00260 -0.00225
F5 -0.00330 0.01251 0.00043
F6 -0.00148 0.00112 0.00441
F7 -0.00106 0.00081 0.00187
F8 0.00257 0.00045 0.00377
F9 0.00234 0.00511 0.00247
F10 0.00268 -0.00571 0.00283
F11 0.00158 0.00471 -0.00201
F12 0.00104 -0.00308 -0.00309
F13 -0.00046 -0.00526 -0.00727
F14 -0.00281 -0.00553 -0.00058
F15 -0.00076 0.00174 -0.00434
F16 0.00003 0.01433 -0.01002
F17 0.00131 0.00693 -0.00227
F18 -0.00014 0.00046 0.00243
F19 0.00188 -0.00657 -0.00633
F20 -0.00383 -0.00781 0.00581
F21 0.00003 0.00119 -0.00123
F22 0.00584 -0.00728 0.00461
F23 0.00328 0.00675 0.00629
F24 0.00544 0.00940 -0.00420
F25 -0.00479 -0.00110 -0.00137
F26 -0.00230 -0.01844 -0.00539
V1 -0.00618 0.01515 0.02405
V2 -0.01573 0.04421 0.01470
V3 -0.00133 -0.01195 0.00475
V4 0.00035 -0.01243 -0.01871
V5 -0.00827 0.03572 -0.02555
Sr1 0.00094 0.00579 0.00463
Sr2 0.00177 0.01041 -0.01566
Sr3 0.01397 -0.10869 0.01924

Sr3 moved by -0.00242 -0.01480 0.00000; energy -46310.302727
F1 0.00355 -0.00557 -0.00707
F2 -0.00390 0.00625 -0.00183
F3 -0.01328 -0.01288 -0.00238
F4 0.00226 -0.00331 0.00336
F5 0.00393 -0.01534 -0.00260
F6 0.00228 -0.00152 -0.00415
F7 -0.00148 0.00010 0.00012
F8 -0.00198 -0.00085 -0.00325
F9 -0.00089 -0.00477 -0.00154
F10 -0.00145 0.00504 -0.00291
F11 -0.00092 -0.00426 0.00097
F12 -0.00238 0.00097 0.00634
F13 -0.00019 0.00504 0.00543
F14 0.00238 0.00581 0.00116
F15 0.00175 -0.00297 0.00473
F16 0.00119 -0.01590 0.00985
F17 -0.00199 -0.00780 0.00238
F18 -0.00011 0.00103 -0.00221
F19 -0.00213 0.00584 0.00526
F20 0.00481 0.01022 -0.00746
F21 -0.00035 -0.00151 0.00094
F22 -0.00533 0.00767 -0.00616
F23 -0.00258 -0.00563 -0.00619
F24 -0.00627 -0.00812 0.00369
F25 0.00396 -0.00232 0.00147
F26 0.00219 0.01848 0.00553
V1 0.00772 -0.01297 -0.02277
V2 0.01631 -0.03947 -0.01210
V3 0.00455 0.00898 -0.00464
V4 -0.00335 0.01184 0.01530
V5 0.00645 -0.03431 0.03012
Sr1 -0.00096 -0.00506 -0.00335
Sr2 -0.00055 -0.01144 0.01173
Sr3 -0.01322 0.10871 -0.01776

Sr3 moved by 0.00121 0.00562 0.01386; energy -46310.302739
F1 -0.00050 0.00329 0.00038
F2 0.00159 -0.00439 -0.00158
F3 -0.00091 0.00210 0.00817
F4 0.00051 -0.00198 -0.00439
F5 -0.00324 0.01031 0.00563
F6 0.00451 -0.00154 -0.01112
F7 -0.00441 0.00610 -0.00809
F8 -0.00337 0.00096 -0.00624
F9 -0.00155 0.00087 0.01065
F10 0.00535 -0.00258 0.00983
F11 0.00578 0.00340 0.01304
F12 0.00584 -0.00616 -0.01476
F13 0.00272 -0.00459 0.00165
F14 -0.00254 -0.00444 -0.00159
F15 -0.00089 -0.00044 -0.00757
F16 -0.00069 -0.00409 0.00649
F17 -0.00157 -0.00251 -0.00387
F18 0.00025 0.00729 -0.00194
F19 -0.00189 -0.00377 0.00013
F20 0.00125 0.00249 -0.00355
F21 -0.00267 -0.00620 -0.00597
F22 -0.00107 0.00141 -0.00130
F23 0.00110 0.00410 -0.00099
F24 -0.00312 0.00378 0.00907
F25 -0.00423 -0.00472 0.00845
F26 -0.00033 -0.00178 0.00279
V1 -0.00595 0.02760 0.03136
V2 -0.00568 0.02295 -0.02058
V3 -0.01127 -0.00226 0.04710
V4 0.00678 -0.00863 0.03023
V5 0.00806 -0.00919 -0.00211
Sr1 -0.00025 0.00624 0.01433
Sr2 -0.00017 -0.00876 -0.00101
Sr3 0.01257 -0.02493 -0.10262

Sr3 moved by -0.00121 -0.00562 -0.01386; energy -46310.302723
F1 -0.00018 -0.00199 -0.00037
F2 -0.00373 0.00613 -0.00182
F3 0.00047 -0.00177 -0.00873
F4 0.00030 0.00122 0.00549
F5 0.00405 -0.01373 -0.00798
F6 -0.00373 0.00113 0.01146
F7 0.00186 -0.00514 0.01001
F8 0.00396 -0.00138 0.00680
F9 0.00254 -0.00015 -0.01103
F10 -0.00412 0.00192 -0.00996
F11 -0.00557 -0.00281 -0.01155
F12 -0.00716 0.00404 0.01793
F13 -0.00330 0.00430 -0.00332
F14 0.00214 0.00478 0.00213
F15 0.00186 -0.00075 0.00796
F16 0.00132 0.00331 -0.00759
F17 0.00091 0.00167 0.00399
F18 -0.00049 -0.00587 0.00214
F19 0.00162 0.00303 -0.00109
F20 -0.00029 -0.00014 0.00201
F21 0.00234 0.00583 0.00565
F22 0.00160 -0.00107 -0.00016
F23 -0.00033 -0.00280 0.00121
F24 0.00248 -0.00406 -0.00926
F25 0.00338 0.00118 -0.00830
F26 0.00023 0.00182 -0.00262
V1 0.00756 -0.02569 -0.02998
V2 0.00654 -0.01835 0.02275
V3 0.01417 -0.00080 -0.04649
V4 -0.00998 0.00824 -0.03386
V5 -0.00990 0.01073 0.00608
Sr1 0.00024 -0.00539 -0.01321
Sr2 0.00138 0.00772 -0.00261
Sr3 -0.01214 0.02479 0.10428
```

The force constants are Φ(iα, jβ) = −ΔF(jβ)/Δu(iα), with the forces at rest taken off. In the first cell the force on F1 changes by -0.12863 eV/Å along its shift, so its spring that way is 0.12863/0.015 = 8.575 eV/Å² from this one sense. The two senses are averaged, and symmetry supplies the other atoms.

An exact Φ is symmetric, and each row sums to zero over the atoms, since moving the whole crystal costs nothing. The raw one is asymmetric by 0.0013 eV/Å² in root mean square and 0.026 at most, and its sums miss zero by up to 0.0015. Both faults were taken out. That repair, weighted by the masses and applied to a mode's eigenvector, measures the mode's noise, which is taken as no less than the root-mean-square asymmetry divided by the mode's mean mass, weighted by the squared displacements. For the lowest mode its size is 0.000109 eV/Å²/amu, which is worth 521.47 × √0.000109 = 5.5 cm⁻¹. A mode whose frequency is under its own noise can't be told from zero.

Each site's own block of Φ gives the springs that hold it when all other atoms stand still, and the frequencies at which it would rattle alone:

| Site | Atoms | Principal springs (eV/Å²) | Lone frequencies (cm⁻¹) |
| --- | --- | --- | --- |
| F1 | 1 | 3.60 4.67 17.21 | 227 259 496 |
| F2 | 1 | 2.56 3.84 22.88 | 191 235 572 |
| F3 | 1 | 2.55 3.19 16.58 | 191 214 487 |
| F4 | 1 | 3.30 3.35 19.94 | 217 219 534 |
| F5 | 1 | 2.01 3.16 20.82 | 170 213 546 |
| F6 | 1 | 2.20 3.36 22.87 | 177 219 572 |
| F7 | 1 | 2.27 3.52 19.47 | 180 224 528 |
| F8 | 1 | 3.63 4.00 14.87 | 228 239 461 |
| F9 | 1 | 3.07 4.29 17.80 | 210 248 505 |
| F10 | 1 | 3.05 3.25 21.94 | 209 216 560 |
| F11 | 1 | 2.41 3.41 21.07 | 186 221 549 |
| F12 | 1 | 4.08 5.48 17.95 | 242 280 507 |
| F13 | 1 | 3.02 4.04 20.87 | 208 241 547 |
| F14 | 1 | 2.40 3.51 23.09 | 185 224 575 |
| F15 | 1 | 2.73 4.64 22.90 | 198 258 573 |
| F16 | 1 | 2.46 3.22 22.96 | 188 215 573 |
| F17 | 1 | 3.45 7.28 16.78 | 222 323 490 |
| F18 | 1 | 3.23 4.37 17.69 | 215 250 503 |
| F19 | 1 | 2.57 4.58 20.66 | 192 256 544 |
| F20 | 1 | 2.67 3.62 17.40 | 195 228 499 |
| F21 | 1 | 2.36 3.84 21.27 | 184 234 552 |
| F22 | 1 | 2.30 3.21 22.13 | 182 214 563 |
| F23 | 1 | 3.66 5.09 16.77 | 229 270 490 |
| F24 | 1 | 4.07 4.27 13.75 | 241 247 444 |
| F25 | 1 | 3.25 3.82 17.75 | 216 234 504 |
| F26 | 1 | 3.11 7.71 16.95 | 211 332 493 |
| V1 | 1 | 31.09 32.34 42.05 | 407 415 474 |
| V2 | 1 | 28.83 32.20 41.29 | 392 415 469 |
| V3 | 1 | 30.36 34.27 37.21 | 403 428 446 |
| V4 | 1 | 30.35 32.13 40.11 | 403 414 463 |
| V5 | 1 | 25.28 32.07 42.04 | 367 414 474 |
| Sr1 | 1 | 3.43 6.81 10.06 | 103 145 177 |
| Sr2 | 1 | 3.31 5.05 8.63 | 101 125 164 |
| Sr3 | 1 | 2.64 7.16 9.00 | 91 149 167 |

### The modes

Dividing Φ by the square roots of the two masses gives the dynamical matrix, whose eigenvalues are the squared frequencies. Three are the crystal's rigid translations, which leaves 99 optical modes. The matrix was first split by the point group's representations, so that each mode has a label however close two frequencies lie. By symmetry the optical modes are 99A, allowed in both Raman and infrared spectra.

For the highest mode the eigenvalue is 2.0354 eV/Å²/amu, and 521.47 × √2.0354 = 744.0 cm⁻¹. These are transverse frequencies, without the field of a long polar wave. The number of atoms that take part is the inverse of the sum of the squares of their shares of the kinetic energy.

| Mode | cm⁻¹ | THz | Symmetry | Allowed in | Atoms taking part | Kinetic energy and motion |
| --- | --- | --- | --- | --- | --- | --- |
| 1 | 38.1 | 1.14 | A | Raman and infrared | 14.8 | F 77%; bends V₅F₂₆ groups |
| 2 | 45.4 | 1.36 | A | Raman and infrared | 20.6 | F 76%; bends V₅F₂₆ groups |
| 3 | 57.0 | 1.71 | A | Raman and infrared | 11.2 | F 54%, Sr 35% |
| 4 | 63.1 | 1.89 | A | Raman and infrared | 14.8 | F 48%, Sr 29%, V 23% |
| 5 | 67.6 | 2.03 | A | Raman and infrared | 11.5 | F 49%, Sr 36%; bends V₅F₂₆ groups |
| 6 | 75.2 | 2.25 | A | Raman and infrared | 14.4 | F 65%, Sr 23% |
| 7 | 79.6 | 2.39 | A | Raman and infrared | 14.6 | F 60%, Sr 27%; bends V₅F₂₆ groups |
| 8 | 86.4 | 2.59 | A | Raman and infrared | 12.4 | F 62%, Sr 31%; bends V₅F₂₆ groups |
| 9 | 87.6 | 2.63 | A | Raman and infrared | 11.8 | F 59%, Sr 28% |
| 10 | 93.0 | 2.79 | A | Raman and infrared | 14.9 | F 69%, Sr 20%; bends V₅F₂₆ groups |
| 11 | 95.5 | 2.86 | A | Raman and infrared | 12.0 | F 63%, Sr 29%; bends V₅F₂₆ groups |
| 12 | 98.2 | 2.94 | A | Raman and infrared | 13.8 | F 61%, Sr 27%; bends V₅F₂₆ groups |
| 13 | 102.2 | 3.06 | A | Raman and infrared | 16.0 | F 69%, Sr 19%; bends V₅F₂₆ groups |
| 14 | 105.3 | 3.16 | A | Raman and infrared | 15.9 | F 78%; bends V₅F₂₆ groups |
| 15 | 111.0 | 3.33 | A | Raman and infrared | 12.6 | F 59%, Sr 35% |
| 16 | 114.3 | 3.43 | A | Raman and infrared | 18.6 | F 65%, Sr 19%, V 16%; bends V₅F₂₆ groups |
| 17 | 117.1 | 3.51 | A | Raman and infrared | 13.9 | F 62%, Sr 26%; bends V₅F₂₆ groups |
| 18 | 117.7 | 3.53 | A | Raman and infrared | 20.3 | F 83%; bends V₅F₂₆ groups |
| 19 | 120.7 | 3.62 | A | Raman and infrared | 19.8 | F 77%, Sr 15%; bends V₅F₂₆ groups |
| 20 | 131.2 | 3.93 | A | Raman and infrared | 21.9 | F 68%, Sr 22%; bends V₅F₂₆ groups |
| 21 | 135.0 | 4.05 | A | Raman and infrared | 14.5 | F 67%, Sr 25%; bends V₅F₂₆ groups |
| 22 | 138.6 | 4.15 | A | Raman and infrared | 17.2 | F 80%; bends V₅F₂₆ groups |
| 23 | 139.9 | 4.20 | A | Raman and infrared | 13.5 | F 72%, Sr 20%; bends V₅F₂₆ groups |
| 24 | 146.4 | 4.39 | A | Raman and infrared | 18.0 | F 79%, Sr 16%; bends V₅F₂₆ groups |
| 25 | 148.1 | 4.44 | A | Raman and infrared | 21.3 | F 75%, Sr 17%; bends V₅F₂₆ groups |
| 26 | 149.4 | 4.48 | A | Raman and infrared | 19.4 | F 81%; bends V₅F₂₆ groups |
| 27 | 152.6 | 4.57 | A | Raman and infrared | 13.1 | F 68%, Sr 23%; bends V₅F₂₆ groups |
| 28 | 158.8 | 4.76 | A | Raman and infrared | 14.9 | F 69%, Sr 26%; bends V₅F₂₆ groups |
| 29 | 160.4 | 4.81 | A | Raman and infrared | 18.6 | F 82%; bends V₅F₂₆ groups |
| 30 | 163.6 | 4.91 | A | Raman and infrared | 15.0 | F 75%, Sr 21%; bends V₅F₂₆ groups |
| 31 | 168.8 | 5.06 | A | Raman and infrared | 19.4 | F 73%, Sr 17%; bends V₅F₂₆ groups |
| 32 | 169.9 | 5.09 | A | Raman and infrared | 10.2 | F 68%, Sr 28%; bends V₅F₂₆ groups |
| 33 | 172.4 | 5.17 | A | Raman and infrared | 14.9 | F 77%, Sr 18%; bends V₅F₂₆ groups |
| 34 | 176.1 | 5.28 | A | Raman and infrared | 16.3 | F 75%, Sr 19%; bends V₅F₂₆ groups |
| 35 | 183.3 | 5.49 | A | Raman and infrared | 14.7 | F 87%; bends V₅F₂₆ groups |
| 36 | 188.3 | 5.65 | A | Raman and infrared | 17.5 | F 89%; bends V₅F₂₆ groups |
| 37 | 192.9 | 5.78 | A | Raman and infrared | 19.2 | F 89%; bends V₅F₂₆ groups |
| 38 | 195.3 | 5.85 | A | Raman and infrared | 10.7 | F 79%; bends V₅F₂₆ groups |
| 39 | 204.6 | 6.13 | A | Raman and infrared | 17.7 | F 90%; bends V₅F₂₆ groups |
| 40 | 210.9 | 6.32 | A | Raman and infrared | 16.6 | F 91%; bends V₅F₂₆ groups |
| 41 | 214.5 | 6.43 | A | Raman and infrared | 19.2 | F 88%; bends V₅F₂₆ groups |
| 42 | 215.2 | 6.45 | A | Raman and infrared | 17.5 | F 88%; bends V₅F₂₆ groups |
| 43 | 219.2 | 6.57 | A | Raman and infrared | 9.1 | F 94%; bends V₅F₂₆ groups |
| 44 | 227.7 | 6.83 | A | Raman and infrared | 19.3 | F 90%; bends V₅F₂₆ groups |
| 45 | 233.1 | 6.99 | A | Raman and infrared | 19.7 | F 87%; bends V₅F₂₆ groups |
| 46 | 236.8 | 7.10 | A | Raman and infrared | 14.7 | F 79%, V 19%; bends V₅F₂₆ groups |
| 47 | 240.5 | 7.21 | A | Raman and infrared | 11.2 | F 90%; bends V₅F₂₆ groups |
| 48 | 246.0 | 7.37 | A | Raman and infrared | 9.4 | F 95%; bends V₅F₂₆ groups |
| 49 | 248.9 | 7.46 | A | Raman and infrared | 18.0 | F 89%; bends V₅F₂₆ groups |
| 50 | 256.4 | 7.69 | A | Raman and infrared | 21.6 | F 83%; bends V₅F₂₆ groups |
| 51 | 257.6 | 7.72 | A | Raman and infrared | 15.0 | F 83%; bends V₅F₂₆ groups |
| 52 | 264.8 | 7.94 | A | Raman and infrared | 15.8 | F 86%; bends V₅F₂₆ groups |
| 53 | 270.4 | 8.11 | A | Raman and infrared | 16.2 | F 83%, V 16%; bends V₅F₂₆ groups |
| 54 | 275.4 | 8.26 | A | Raman and infrared | 15.4 | F 85%; bends V₅F₂₆ groups |
| 55 | 277.7 | 8.33 | A | Raman and infrared | 9.8 | F 86%; bends V₅F₂₆ groups |
| 56 | 283.1 | 8.49 | A | Raman and infrared | 17.4 | F 85%; bends V₅F₂₆ groups |
| 57 | 288.0 | 8.64 | A | Raman and infrared | 11.9 | F 94%; bends V₅F₂₆ groups |
| 58 | 293.7 | 8.80 | A | Raman and infrared | 12.2 | F 82%, V 17%; bends V₅F₂₆ groups |
| 59 | 300.3 | 9.00 | A | Raman and infrared | 16.0 | F 84%; bends V₅F₂₆ groups |
| 60 | 305.6 | 9.16 | A | Raman and infrared | 17.6 | F 78%, V 20%; bends V₅F₂₆ groups |
| 61 | 306.5 | 9.19 | A | Raman and infrared | 12.2 | F 88%; bends V₅F₂₆ groups |
| 62 | 309.2 | 9.27 | A | Raman and infrared | 22.2 | F 77%, V 21%; bends V₅F₂₆ groups |
| 63 | 310.0 | 9.29 | A | Raman and infrared | 16.6 | F 79%, V 19%; bends V₅F₂₆ groups |
| 64 | 318.8 | 9.56 | A | Raman and infrared | 7.3 | F 94%; bends V₅F₂₆ groups |
| 65 | 326.3 | 9.78 | A | Raman and infrared | 15.2 | F 78%, V 20%; bends V₅F₂₆ groups |
| 66 | 329.7 | 9.89 | A | Raman and infrared | 18.4 | F 82%, V 17%; bends V₅F₂₆ groups |
| 67 | 333.1 | 9.99 | A | Raman and infrared | 6.9 | F 86%; bends V₅F₂₆ groups |
| 68 | 336.0 | 10.07 | A | Raman and infrared | 12.2 | F 80%, V 19%; bends V₅F₂₆ groups |
| 69 | 340.9 | 10.22 | A | Raman and infrared | 15.3 | F 76%, V 22%; bends V₅F₂₆ groups |
| 70 | 349.6 | 10.48 | A | Raman and infrared | 15.0 | F 72%, V 27%; bends V₅F₂₆ groups |
| 71 | 358.1 | 10.74 | A | Raman and infrared | 10.0 | F 72%, V 28%; stretches V–F |
| 72 | 387.2 | 11.61 | A | Raman and infrared | 4.2 | F 82%, V 18%; stretches V–F |
| 73 | 405.8 | 12.16 | A | Raman and infrared | 5.4 | F 72%, V 28%; stretches V–F |
| 74 | 434.8 | 13.04 | A | Raman and infrared | 4.0 | F 98%; stretches V–F out of phase |
| 75 | 463.2 | 13.89 | A | Raman and infrared | 2.2 | F 91%; stretches V–F out of phase |
| 76 | 474.6 | 14.23 | A | Raman and infrared | 7.1 | F 87%; stretches V–F out of phase |
| 77 | 481.1 | 14.42 | A | Raman and infrared | 5.2 | F 94%; stretches V–F out of phase |
| 78 | 487.1 | 14.60 | A | Raman and infrared | 5.3 | F 96%; stretches V–F |
| 79 | 489.3 | 14.67 | A | Raman and infrared | 4.6 | F 96%; stretches V–F |
| 80 | 512.8 | 15.37 | A | Raman and infrared | 5.5 | F 93%; stretches V–F |
| 81 | 551.3 | 16.53 | A | Raman and infrared | 5.5 | F 66%, V 34%; stretches V–F out of phase |
| 82 | 561.3 | 16.83 | A | Raman and infrared | 9.5 | F 62%, V 37%; stretches V–F out of phase |
| 83 | 564.6 | 16.92 | A | Raman and infrared | 10.8 | F 66%, V 33%; stretches V–F out of phase |
| 84 | 575.1 | 17.24 | A | Raman and infrared | 11.1 | F 66%, V 34%; stretches V–F out of phase |
| 85 | 578.9 | 17.35 | A | Raman and infrared | 9.1 | F 74%, V 26%; stretches V–F out of phase |
| 86 | 590.1 | 17.69 | A | Raman and infrared | 14.5 | F 69%, V 31%; stretches V–F out of phase |
| 87 | 596.8 | 17.89 | A | Raman and infrared | 5.3 | F 69%, V 31%; stretches V–F out of phase |
| 88 | 604.4 | 18.12 | A | Raman and infrared | 12.6 | F 76%, V 24%; stretches V–F out of phase |
| 89 | 627.1 | 18.80 | A | Raman and infrared | 13.6 | F 66%, V 34%; stretches V–F out of phase |
| 90 | 631.5 | 18.93 | A | Raman and infrared | 9.9 | F 77%, V 22%; stretches V–F |
| 91 | 636.8 | 19.09 | A | Raman and infrared | 13.0 | F 71%, V 29%; stretches V–F |
| 92 | 646.4 | 19.38 | A | Raman and infrared | 5.6 | F 91%; stretches V–F |
| 93 | 655.3 | 19.64 | A | Raman and infrared | 7.2 | F 93%; stretches V–F |
| 94 | 661.8 | 19.84 | A | Raman and infrared | 5.6 | F 68%, V 32%; stretches V–F out of phase |
| 95 | 665.2 | 19.94 | A | Raman and infrared | 7.4 | F 79%, V 21%; stretches V–F |
| 96 | 673.0 | 20.18 | A | Raman and infrared | 7.5 | F 68%, V 32%; stretches V–F out of phase |
| 97 | 682.5 | 20.46 | A | Raman and infrared | 8.7 | F 82%, V 18%; stretches V–F |
| 98 | 705.3 | 21.15 | A | Raman and infrared | 14.1 | F 62%, V 38%; stretches V–F out of phase |
| 99 | 744.0 | 22.30 | A | Raman and infrared | 14.6 | F 59%, V 41%; stretches V–F out of phase |

The eigenvectors of the lowest and highest modes follow, weighted by mass and of unit length, with one partner of any degenerate set:

| Atom | 38 cm⁻¹ (A) | 45 cm⁻¹ (A) | 57 cm⁻¹ (A) | 705 cm⁻¹ (A) | 744 cm⁻¹ (A) |
| --- | --- | --- | --- | --- | --- |
| F1 | 0.009 0.004 -0.022 | -0.066 0.006 0.047 | 0.176 -0.054 0.048 | -0.038 -0.023 0.073 | -0.077 0.021 0.128 |
| F2 | -0.060 -0.016 -0.205 | 0.007 0.014 0.007 | -0.008 -0.053 -0.059 | -0.214 0.188 -0.135 | 0.151 -0.134 0.115 |
| F3 | 0.012 0.037 0.044 | -0.090 0.090 -0.005 | -0.189 0.035 -0.050 | 0.085 0.091 -0.088 | 0.054 0.058 -0.070 |
| F4 | -0.080 0.000 -0.198 | 0.143 0.162 0.040 | 0.085 0.124 -0.006 | -0.104 0.081 -0.059 | 0.064 -0.064 0.021 |
| F5 | 0.084 0.035 0.049 | -0.128 -0.063 -0.047 | 0.088 0.000 0.003 | -0.044 0.100 0.143 | -0.031 0.050 0.090 |
| F6 | 0.094 0.108 0.003 | -0.123 -0.107 0.028 | 0.025 -0.010 -0.040 | -0.084 0.009 0.150 | -0.154 0.059 0.270 |
| F7 | -0.200 0.097 0.166 | -0.118 -0.192 -0.083 | -0.154 -0.127 -0.018 | -0.056 0.077 -0.067 | 0.043 -0.052 0.046 |
| F8 | 0.068 0.019 -0.045 | -0.110 -0.012 0.048 | 0.104 0.086 0.065 | 0.054 -0.037 0.038 | 0.066 0.026 0.066 |
| F9 | -0.010 -0.063 0.045 | -0.081 0.044 0.018 | 0.178 -0.089 -0.060 | 0.045 -0.030 0.054 | 0.077 0.009 0.074 |
| F10 | 0.129 -0.010 -0.011 | 0.210 0.001 0.023 | -0.096 0.022 0.022 | 0.082 -0.050 0.169 | -0.087 0.037 -0.171 |
| F11 | -0.011 -0.086 0.087 | 0.052 -0.096 -0.006 | -0.042 -0.060 -0.037 | 0.137 -0.016 -0.227 | 0.036 -0.022 -0.077 |
| F12 | -0.379 0.116 -0.156 | 0.062 -0.003 -0.007 | -0.059 0.051 -0.057 | -0.007 0.050 0.034 | -0.012 -0.003 0.036 |
| F13 | 0.142 -0.041 -0.023 | 0.205 0.006 0.044 | -0.040 0.019 0.003 | 0.036 -0.020 0.055 | -0.133 0.005 -0.207 |
| F14 | -0.080 0.030 0.176 | 0.015 -0.093 -0.100 | -0.015 0.095 -0.059 | 0.172 0.149 -0.012 | -0.077 -0.067 0.024 |
| F15 | -0.252 0.095 0.107 | 0.040 -0.007 -0.028 | 0.073 0.117 0.024 | -0.068 0.078 -0.076 | 0.122 -0.153 0.186 |
| F16 | 0.007 -0.100 -0.016 | -0.080 -0.157 -0.131 | -0.184 -0.117 -0.060 | -0.271 0.164 -0.101 | -0.144 0.090 -0.061 |
| F17 | -0.084 0.006 -0.160 | -0.030 -0.006 0.094 | 0.099 -0.026 -0.016 | 0.022 -0.003 0.009 | -0.017 0.000 0.022 |
| F18 | 0.060 0.015 0.034 | -0.102 -0.021 -0.041 | 0.184 -0.017 0.087 | -0.015 -0.143 0.007 | 0.007 0.065 0.020 |
| F19 | 0.121 0.074 -0.021 | 0.189 0.148 0.023 | -0.053 0.086 0.001 | 0.011 -0.022 -0.011 | 0.126 -0.030 -0.114 |
| F20 | 0.072 -0.103 -0.032 | 0.044 0.017 0.024 | -0.082 0.030 0.024 | 0.033 0.021 -0.041 | 0.070 0.085 -0.086 |
| F21 | -0.188 0.049 -0.004 | 0.198 -0.153 0.035 | 0.151 -0.134 0.006 | 0.075 0.108 0.030 | -0.075 -0.125 -0.034 |
| F22 | 0.060 0.049 0.051 | 0.013 0.195 0.143 | -0.116 0.072 0.030 | -0.136 0.063 -0.058 | -0.158 0.096 -0.074 |
| F23 | -0.085 -0.025 0.021 | -0.198 0.154 -0.080 | -0.181 0.100 -0.087 | 0.000 -0.005 -0.032 | -0.007 -0.009 -0.018 |
| F24 | 0.115 -0.031 0.007 | 0.172 -0.023 0.052 | -0.093 -0.058 -0.011 | -0.013 -0.035 0.030 | 0.039 -0.011 -0.045 |
| F25 | 0.072 0.009 -0.003 | 0.115 0.049 0.060 | -0.094 0.024 0.059 | -0.015 -0.104 -0.001 | -0.002 -0.037 -0.023 |
| F26 | 0.172 -0.018 -0.030 | 0.244 -0.007 0.032 | -0.026 -0.009 -0.003 | -0.006 -0.023 -0.002 | -0.002 -0.023 -0.044 |
| V1 | -0.187 0.080 -0.051 | -0.033 -0.057 -0.038 | 0.070 0.045 -0.049 | 0.092 -0.342 0.026 | -0.086 0.186 -0.250 |
| V2 | 0.178 0.005 -0.015 | 0.281 0.056 0.067 | -0.095 0.014 0.032 | -0.063 0.118 -0.138 | 0.044 0.022 0.314 |
| V3 | -0.243 0.030 -0.003 | 0.052 -0.030 -0.036 | -0.029 -0.036 -0.031 | -0.025 -0.165 0.199 | -0.037 0.147 0.016 |
| V4 | 0.059 0.017 -0.022 | -0.148 -0.026 0.046 | 0.201 -0.021 0.029 | 0.027 0.116 -0.181 | 0.051 -0.094 -0.309 |
| V5 | 0.062 -0.049 0.008 | -0.021 0.089 0.023 | -0.198 0.040 -0.021 | 0.177 -0.194 0.189 | 0.110 -0.173 0.189 |
| Sr1 | -0.089 -0.079 -0.054 | -0.127 0.129 -0.050 | -0.014 0.106 0.020 | -0.001 0.024 -0.002 | -0.001 -0.003 0.007 |
| Sr2 | 0.135 -0.096 0.043 | -0.237 -0.043 -0.035 | 0.457 -0.030 0.166 | -0.005 0.020 -0.017 | 0.000 -0.002 -0.026 |
| Sr3 | 0.154 -0.004 0.136 | -0.008 -0.085 -0.052 | -0.277 -0.158 -0.064 | -0.005 0.000 0.002 | -0.004 -0.002 0.016 |

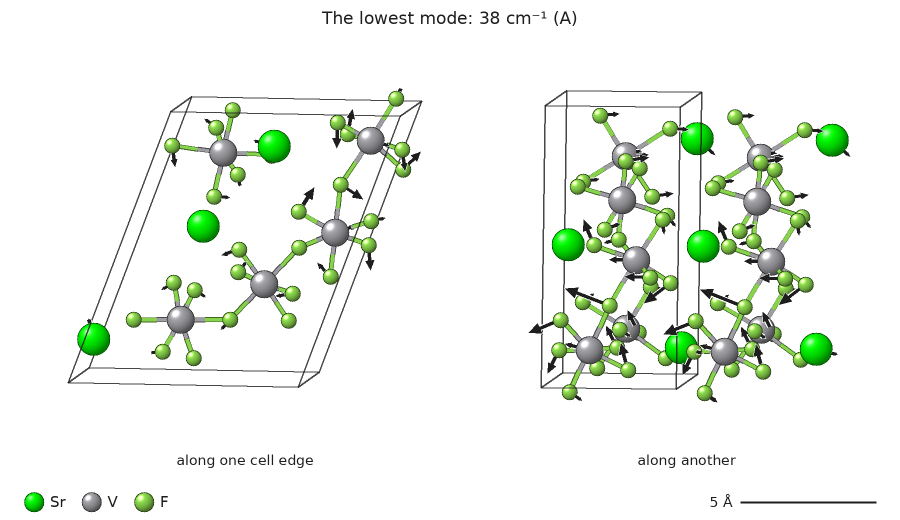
The lowest mode of polymorph S2 of Sr3V5F26, at 38 cm⁻¹ (A). Its kinetic energy and motion: F 77%; bends V₅F₂₆ groups. The arrows give the atoms' displacements, much enlarged and seen along two edges of the cell. Those under 15% of the largest are left out.

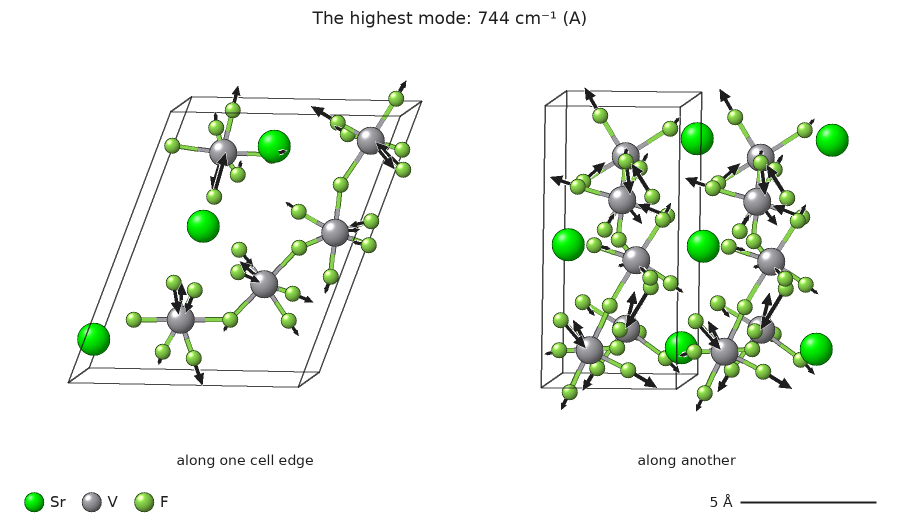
The highest mode of polymorph S2 of Sr3V5F26, at 744 cm⁻¹ (A). Its kinetic energy and motion: F 59%, V 41%; stretches V–F out of phase. The arrows give the atoms' displacements, much enlarged and seen along two edges of the cell. Those under 15% of the largest are left out.

### Convergence and error bars

To test the settings, a mode was frozen in, by 0.03 Å for the atom that moves most, in both senses. The table has its normal coordinate Q in Å √amu, and the returned forces projected on it, in eV/(Å √amu). The frequency is 521.47 times the root of (F₋ − F₊)/2Q.

| Mode | k-mesh | Cutoff (eV) | Q | F₊ | F₋ | cm⁻¹ |
| --- | --- | --- | --- | --- | --- | --- |
| 45 cm⁻¹ (A) | 5×3×3 | 500 | 0.49613 | -0.003690 | 0.003934 | 45.71 |
| 45 cm⁻¹ (A) | 7×4×4 | 500 | 0.49613 | -0.003691 | 0.003934 | 45.71 |
| 45 cm⁻¹ (A) | 5×3×3 | 650 | 0.49613 | -0.003807 | 0.003904 | 45.97 |
| 744 cm⁻¹ (A) | 5×3×3 | 500 | 0.41330 | -0.866205 | 0.824194 | 745.72 |
| 744 cm⁻¹ (A) | 7×4×4 | 500 | 0.41330 | -0.866203 | 0.824194 | 745.72 |
| 744 cm⁻¹ (A) | 5×3×3 | 650 | 0.41330 | -0.864614 | 0.823004 | 745.11 |

So the mode at 45 cm⁻¹ (A) moves by 0.00 for the finer mesh, 0.26 for the higher cutoff, 0.32 for freezing the mode in place of single atoms and 0.30 for the noise in the force constants, which add in quadrature to ±0.6 cm⁻¹.

So the mode at 744 cm⁻¹ (A) moves by 0.00 for the finer mesh, 0.61 for the higher cutoff, 1.76 for freezing the mode in place of single atoms and 0.07 for the noise in the force constants, which add in quadrature to ±1.9 cm⁻¹.

The error bars are numerical, and rounded up. They leave out the functional's own error, which is usually the larger, and all effects of temperature.

### Against the learned potential

The search for structures calculated the same modes in its learned interatomic potential, which is neither PET-MAD nor PET-OMat, and returned the frequencies in the last column.

| Place | DFT (cm⁻¹) | Potential (cm⁻¹) |
| --- | --- | --- |
| 1 | 38 | 32 |
| 2 | 45 | 42 |
| 3 | 57 | 57 |
| 4 | 63 | 62 |
| 5 | 68 | 69 |
| 6 | 75 | 77 |
| 7 | 80 | 79 |
| 8 | 86 | 85 |
| 9 | 88 | 89 |
| 10 | 93 | 92 |
| 11 | 96 | 97 |
| 12 | 98 | 101 |
| 13 | 102 | 103 |
| 14 | 105 | 107 |
| 15 | 111 | 109 |
| 16 | 114 | 115 |
| 17 | 117 | 116 |
| 18 | 118 | 119 |
| 19 | 121 | 122 |
| 20 | 131 | 132 |
| 21 | 135 | 133 |
| 22 | 139 | 137 |
| 23 | 140 | 141 |
| 24 | 146 | 143 |
| 25 | 148 | 147 |
| 26 | 149 | 148 |
| 27 | 153 | 154 |
| 28 | 159 | 158 |
| 29 | 160 | 162 |
| 30 | 164 | 162 |
| 31 | 169 | 168 |
| 32 | 170 | 170 |
| 33 | 172 | 172 |
| 34 | 176 | 177 |
| 35 | 183 | 185 |
| 36 | 188 | 192 |
| 37 | 193 | 196 |
| 38 | 195 | 197 |
| 39 | 205 | 210 |
| 40 | 211 | 215 |
| 41 | 215 | 221 |
| 42 | 215 | 224 |
| 43 | 219 | 230 |
| 44 | 228 | 235 |
| 45 | 233 | 238 |
| 46 | 237 | 246 |
| 47 | 240 | 251 |
| 48 | 246 | 254 |
| 49 | 249 | 264 |
| 50 | 256 | 270 |
| 51 | 258 | 273 |
| 52 | 265 | 276 |
| 53 | 270 | 286 |
| 54 | 275 | 287 |
| 55 | 278 | 289 |
| 56 | 283 | 295 |
| 57 | 288 | 299 |
| 58 | 294 | 304 |
| 59 | 300 | 309 |
| 60 | 306 | 315 |
| 61 | 307 | 317 |
| 62 | 309 | 319 |
| 63 | 310 | 323 |
| 64 | 319 | 325 |
| 65 | 326 | 335 |
| 66 | 330 | 338 |
| 67 | 333 | 343 |
| 68 | 336 | 348 |
| 69 | 341 | 350 |
| 70 | 350 | 358 |
| 71 | 358 | 368 |
| 72 | 387 | 391 |
| 73 | 406 | 413 |
| 74 | 435 | 461 |
| 75 | 463 | 478 |
| 76 | 475 | 484 |
| 77 | 481 | 503 |
| 78 | 487 | 506 |
| 79 | 489 | 509 |
| 80 | 513 | 532 |
| 81 | 551 | 561 |
| 82 | 561 | 574 |
| 83 | 565 | 578 |
| 84 | 575 | 588 |
| 85 | 579 | 601 |
| 86 | 590 | 603 |
| 87 | 597 | 616 |
| 88 | 604 | 622 |
| 89 | 627 | 644 |
| 90 | 632 | 645 |
| 91 | 637 | 653 |
| 92 | 646 | 667 |
| 93 | 655 | 675 |
| 94 | 662 | 680 |
| 95 | 665 | 687 |
| 96 | 673 | 696 |
| 97 | 682 | 705 |
| 98 | 705 | 730 |
| 99 | 744 | 770 |

Paired in order of frequency, the learned potential's 99 optical modes differ from DFT's by 11 cm⁻¹ in root mean square, and by 26 at most. Above 100 cm⁻¹ the potential is 2.6% higher at the median. Its lowest is 32 cm⁻¹ and its highest 770. Each method is on its own relaxed cell.

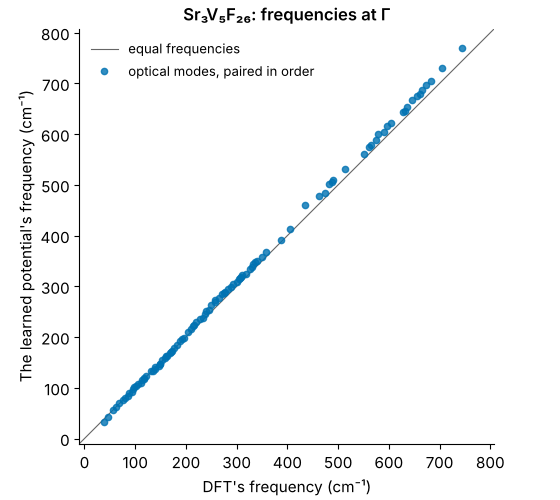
The optical frequencies at Γ of polymorph S2 of Sr3V5F26, in the learned potential against DFT, paired in order of frequency and not by symmetry. An imaginary frequency is drawn as negative.


```
Our DFT code, r²SCAN+rVV10+U with spin, the search for a lower electronic state: 34 atoms (P1 at rest), 4×2×2 k-points, 500 eV, 47 s on one NVIDIA H100 GPU
Our DFT code, r²SCAN+rVV10+U with spin, a relaxation of the cell and the atoms: 34 atoms (P1 at rest), 5×3×3 k-points, 500 eV, 17 s on one NVIDIA H100 GPU
Our DFT code, r²SCAN+rVV10+U with spin, the forces and stress at rest: 34 atoms (P1 at rest), 5×3×3 k-points, 500 eV, 5 s on one NVIDIA H100 GPU
Our DFT code, r²SCAN+rVV10+U with spin, the forces of a displaced cell: 34 atoms (P1 at rest), 5×3×3 k-points, 500 eV, 6 s (median of 204 runs) on one NVIDIA H100 GPU
Our DFT code, r²SCAN+rVV10+U with spin, the forces of a frozen mode: 34 atoms (P1 at rest), 5×3×3 k-points, 500 eV, 6 s (median of 4 runs) on one NVIDIA H100 GPU
Our DFT code, r²SCAN+rVV10+U with spin, the forces of a frozen mode: 34 atoms (P1 at rest), 7×4×4 k-points, 500 eV, 10 s (median of 4 runs) on one NVIDIA H100 GPU
Our DFT code, r²SCAN+rVV10+U with spin, the forces of a frozen mode: 34 atoms (P1 at rest), 5×3×3 k-points, 650 eV, 7 s (median of 4 runs) on one NVIDIA H100 GPU
```

### Limits

Only Γ was calculated, so these modes say nothing of distortions that enlarge the cell. They are harmonic, at 0 K.

## Permittivity and Born charges: polymorph S2 of Sr3V5F26

### The electrons' response

A steady field polarises the electrons while the nuclei stay where they are. Density-functional perturbation theory gives that response, local fields included, here in HSE06 in our DFT code, starting from a mesh of 3×2×2 k-points. The cell is the one that was relaxed for the vibrations, in r²SCAN+rVV10 with a Hubbard U of 5.04 eV on V, and the axes are its Cartesian ones. The gap in this run is 3.07 eV.

It printed the following, with the sites numbered from 0 in the order F1, F2, F3, F4, F5, F6, F7, F8, F9, F10, F11, F12, F13, F14, F15, F16, F17, F18, F19, F20, F21, F22, F23, F24, F25, F26, V1, V2, V3, V4, V5, Sr1, Sr2, Sr3.

```
  ε∞ (high-frequency dielectric tensor):
        2.365079    -0.019462     0.011025
       -0.019466     2.420801     0.002585
        0.011025     0.002585     2.398295
  Born effective charges Z* (e; rows j = field, columns β = displacement):
    site 0:
        -1.25777    0.14315    0.68738
         0.17361   -0.77294   -0.13637
         0.68018   -0.15679   -1.50883
    site 1:
        -1.20167    0.69343   -0.32180
         0.62795   -1.25633    0.32923
        -0.41990    0.42909   -0.84494
    site 2:
        -1.15103   -0.55788    0.52061
        -0.53997   -1.22919    0.59370
         0.47082    0.54579   -1.19495
    site 3:
        -1.33400    0.72816   -0.25673
         0.67914   -1.22758    0.20882
        -0.31821    0.28647   -0.75820
    site 4:
        -0.69453    0.31779    0.35847
         0.27607   -1.06003   -0.63254
         0.41653   -0.72659   -1.64583
    site 5:
        -1.13235    0.15990    0.79639
         0.21882   -0.65446   -0.27107
         0.75115   -0.27813   -1.72218
    site 6:
        -0.94447    0.48255   -0.46195
         0.47882   -1.20533    0.55724
        -0.42684    0.57335   -1.21162
    site 7:
        -1.49740    0.21142   -0.47433
         0.12957   -0.80972   -0.10845
        -0.50119   -0.06551   -1.06771
    site 8:
        -1.60068   -0.07336   -0.69290
        -0.04132   -0.72495    0.03653
        -0.58046    0.01469   -1.19377
    site 9:
        -0.98337    0.09204   -0.67123
         0.08171   -0.65475    0.15915
        -0.75723    0.16816   -1.79757
    site 10:
        -0.95039    0.05913    0.65201
         0.11358   -0.59901   -0.11361
         0.66149    0.02299   -1.86482
    site 11:
        -0.82517    0.25521    0.75035
         0.25030   -0.79447   -0.55145
         0.71927   -0.52741   -2.09039
    site 12:
        -1.05540    0.01058   -0.69846
         0.03805   -0.66684    0.07147
        -0.64858    0.02817   -1.54121
    site 13:
        -1.50989   -0.86239    0.00887
        -0.85385   -1.47001    0.05019
         0.05498    0.14268   -0.55627
    site 14:
        -0.84987    0.39144   -0.47659
         0.27231   -1.10284    0.58078
        -0.39912    0.56213   -1.34145
    site 15:
        -1.65612    0.73603   -0.49419
         0.66477   -1.10625    0.30505
        -0.42460    0.31606   -0.81547
    site 16:
        -0.86146   -0.64560    0.10161
        -0.60235   -2.23382    0.20402
         0.04240    0.10451   -0.47636
    site 17:
        -0.90881   -0.23821   -0.00101
        -0.21708   -1.77768   -0.01532
         0.02145   -0.02659   -0.60451
    site 18:
        -1.49105    0.18624    0.67301
         0.18019   -0.60653   -0.17325
         0.62154   -0.14375   -1.28476
    site 19:
        -1.12294   -0.57467    0.50038
        -0.53545   -1.22788    0.53655
         0.45627    0.52001   -1.15027
    site 20:
        -1.06634   -0.67011   -0.14686
        -0.61335   -1.52076   -0.18041
        -0.19442   -0.28941   -0.69694
    site 21:
        -1.62662    0.63458   -0.51788
         0.60279   -1.08516    0.31856
        -0.42284    0.27896   -0.78537
    site 22:
        -0.75731   -0.57491   -0.39349
        -0.59248   -1.90053   -1.02066
        -0.39963   -0.94514   -1.16419
    site 23:
        -1.40101    0.24961    0.54858
         0.27472   -0.89583   -0.06675
         0.59126   -0.11807   -1.29360
    site 24:
        -0.78070   -0.14577   -0.01623
        -0.14645   -1.82431   -0.04753
        -0.03997   -0.08417   -0.65670
    site 25:
        -0.49692   -0.36544   -0.20806
        -0.35769   -2.20993   -0.74884
        -0.17676   -0.74019   -0.98069
    site 26:
         4.04877   -0.33308    0.10925
         0.14066    4.52136   -0.05529
         0.17277    0.00308    4.30153
    site 27:
         4.05132   -0.13981    0.35705
        -0.04418    4.20325    0.04641
         0.21510    0.32876    4.53872
    site 28:
         4.09293   -0.12769    0.08959
        -0.22537    4.39441    0.21134
         0.14668    0.02698    4.45799
    site 29:
         4.29303    0.11632   -0.34454
        -0.20597    4.29030    0.21305
        -0.17855    0.21658    4.27412
    site 30:
         4.56690    0.16265    0.24747
        -0.17671    4.77688    0.20320
         0.24407   -0.05328    4.09919
    site 31:
         2.74077   -0.12514   -0.11853
         0.08237    2.79893   -0.26629
        -0.12762   -0.12565    3.08283
    site 32:
         2.77883    0.11855   -0.01059
         0.04963    2.87367   -0.11503
         0.06423   -0.14883    2.46558
    site 33:
         2.58472   -0.31474   -0.09567
        -0.18283    2.75830   -0.12243
        -0.31428   -0.13893    3.02864
  Z* charge neutrality: 3.096e-4 e pre-enforcement
```

The principal values of the electronic permittivity ε∞ are 2.356, 2.401 and 2.427, with a mean of 2.395. Their square roots, 1.535, 1.550 and 1.558, are the refractive indices well below the gap and above the vibrations.

The log of the vibrations tells of the spins and the U.

With spin, this code has no perturbation theory for an electric field in r²SCAN, so that is in the hybrid HSE06, without a U, on the same structure and in the same spin order.

### Born charges

A Born charge Z*(αβ) is the dipole along α that appears for each Å that the atom moves along β, which is also the force along β in a field along α. The charges have to sum to zero over the cell. Our DFT code's raw ones missed that by 0.00031 e, which it took off itself. The printed tensors come to the following in e, for one atom of each site:

| Site | Atoms | Mean | Principal values of the symmetric part |
| --- | --- | --- | --- |
| F1 | 1 | -1.180 | -2.11 -0.75 -0.68 |
| F2 | 1 | -1.101 | -2.11 -0.62 -0.57 |
| F3 | 1 | -1.192 | -2.27 -0.68 -0.63 |
| F4 | 1 | -1.107 | -2.09 -0.65 -0.57 |
| F5 | 1 | -1.133 | -2.25 -0.63 -0.53 |
| F6 | 1 | -1.170 | -2.32 -0.60 -0.59 |
| F7 | 1 | -1.120 | -2.13 -0.65 -0.58 |
| F8 | 1 | -1.125 | -1.82 -0.94 -0.61 |
| F9 | 1 | -1.173 | -2.07 -0.78 -0.67 |
| F10 | 1 | -1.145 | -2.23 -0.63 -0.57 |
| F11 | 1 | -1.138 | -2.21 -0.66 -0.55 |
| F12 | 1 | -1.237 | -2.62 -0.60 -0.49 |
| F13 | 1 | -1.088 | -2.02 -0.67 -0.58 |
| F14 | 1 | -1.179 | -2.35 -0.65 -0.53 |
| F15 | 1 | -1.098 | -2.06 -0.64 -0.59 |
| F16 | 1 | -1.193 | -2.34 -0.63 -0.61 |
| F17 | 1 | -1.191 | -2.49 -0.62 -0.46 |
| F18 | 1 | -1.097 | -1.83 -0.85 -0.60 |
| F19 | 1 | -1.127 | -2.08 -0.73 -0.57 |
| F20 | 1 | -1.167 | -2.21 -0.67 -0.62 |
| F21 | 1 | -1.095 | -2.04 -0.63 -0.61 |
| F22 | 1 | -1.166 | -2.24 -0.68 -0.57 |
| F23 | 1 | -1.274 | -2.82 -0.52 -0.48 |
| F24 | 1 | -1.197 | -1.98 -0.91 -0.70 |
| F25 | 1 | -1.087 | -1.85 -0.76 -0.65 |
| F26 | 1 | -1.229 | -2.64 -0.63 -0.42 |
| V1 | 1 | 4.291 | 3.97 4.34 4.55 |
| V2 | 1 | 4.264 | 3.84 4.24 4.71 |
| V3 | 1 | 4.315 | 3.96 4.43 4.55 |
| V4 | 1 | 4.286 | 3.97 4.25 4.64 |
| V5 | 1 | 4.481 | 3.99 4.67 4.79 |
| Sr1 | 1 | 2.874 | 2.63 2.78 3.20 |
| Sr2 | 1 | 2.706 | 2.42 2.75 2.95 |
| Sr3 | 1 | 2.791 | 2.32 2.93 3.11 |

The mean Born charges are -1.15 on F (nominally -1), +4.33 on V (nominally +4) and +2.79 on Sr (nominally +2). A Born charge differs from the ion's own charge because electrons shift along the bonds as their lengths change. The nominal charges are only those assumed for the formula, and needn't be the ions' own.

### The lattice's part

In a slow field the ions move too, along the modes that were calculated for the vibrations at Γ. A mode with the mass-weighted eigenvector e has the dipole p(α) = Σ Z*(αβ) e(β)/√m, summed over the atoms, and adds 4π(e²/4πε₀) p(α) p(β)/(V ω²) to the permittivity, where e²/4πε₀ = 14.400 eV Å.

For the mode that adds most, at 45 cm⁻¹ (A), |p|² is 0.02613 e²/amu, ω² is 0.00758 eV/Å²/amu and V is 460.72 Å³. So it adds 4π × 14.400 × 0.02613/(460.72 × 0.00758) = 1.354 to the trace, or 0.451 to the mean. All the real modes that carry a dipole follow.

| cm⁻¹ | Symmetry | Dipole p (e/√amu) | Δε xx | yy | zz | yz | xz | xy | Mean |
| --- | --- | --- | --- | --- | --- | --- | --- | --- | --- |
| 38.1 | A | -0.0002 -0.0537 -0.0017 | 0.000 | 0.212 | 0.000 | 0.007 | 0.000 | 0.001 | 0.071 |
| 45.4 | A | -0.1413 0.0351 -0.0702 | 1.035 | 0.064 | 0.255 | -0.128 | 0.514 | -0.257 | 0.451 |
| 57.0 | A | 0.0723 -0.0241 0.0736 | 0.171 | 0.019 | 0.178 | -0.058 | 0.175 | -0.057 | 0.123 |
| 63.1 | A | 0.1538 -0.0217 0.0142 | 0.635 | 0.013 | 0.005 | -0.008 | 0.059 | -0.090 | 0.218 |
| 67.6 | A | -0.1122 -0.0518 -0.0883 | 0.295 | 0.063 | 0.182 | 0.107 | 0.232 | 0.136 | 0.180 |
| 75.2 | A | 0.1574 0.1381 0.0691 | 0.468 | 0.361 | 0.090 | 0.180 | 0.206 | 0.411 | 0.306 |
| 79.6 | A | -0.0487 0.0101 -0.0228 | 0.040 | 0.002 | 0.009 | -0.004 | 0.019 | -0.008 | 0.017 |
| 86.4 | A | -0.1050 -0.0342 0.0134 | 0.158 | 0.017 | 0.003 | -0.007 | -0.020 | 0.051 | 0.059 |
| 87.6 | A | 0.0313 -0.1435 0.0702 | 0.014 | 0.287 | 0.069 | -0.140 | 0.031 | -0.063 | 0.123 |
| 93.0 | A | 0.0403 -0.1136 0.0721 | 0.020 | 0.159 | 0.064 | -0.101 | 0.036 | -0.057 | 0.081 |
| 95.5 | A | -0.1996 -0.0174 -0.0500 | 0.466 | 0.004 | 0.029 | 0.010 | 0.117 | 0.041 | 0.166 |
| 98.2 | A | 0.0944 0.1768 0.1350 | 0.099 | 0.346 | 0.202 | 0.264 | 0.141 | 0.185 | 0.216 |
| 102.2 | A | -0.2313 0.0141 0.0311 | 0.548 | 0.002 | 0.010 | 0.004 | -0.074 | -0.033 | 0.186 |
| 105.3 | A | 0.0466 0.0582 0.0575 | 0.021 | 0.033 | 0.032 | 0.032 | 0.026 | 0.026 | 0.028 |
| 111.0 | A | 0.1978 -0.1363 0.0196 | 0.339 | 0.161 | 0.003 | -0.023 | 0.034 | -0.234 | 0.168 |
| 114.3 | A | -0.0781 0.0972 0.0316 | 0.050 | 0.077 | 0.008 | 0.025 | -0.020 | -0.062 | 0.045 |
| 117.1 | A | -0.2384 0.0115 -0.1750 | 0.443 | 0.001 | 0.239 | -0.016 | 0.325 | -0.021 | 0.228 |
| 117.7 | A | -0.0589 -0.1690 -0.1403 | 0.027 | 0.220 | 0.152 | 0.183 | 0.064 | 0.077 | 0.133 |
| 120.7 | A | 0.2118 0.0602 -0.0823 | 0.329 | 0.027 | 0.050 | -0.036 | -0.128 | 0.093 | 0.135 |
| 131.2 | A | 0.0230 0.0534 0.0089 | 0.003 | 0.018 | 0.000 | 0.003 | 0.001 | 0.008 | 0.007 |
| 135.0 | A | 0.1639 -0.3339 0.0456 | 0.157 | 0.654 | 0.012 | -0.089 | 0.044 | -0.321 | 0.274 |
| 138.6 | A | -0.0634 -0.0430 0.1344 | 0.022 | 0.010 | 0.100 | -0.032 | -0.047 | 0.015 | 0.044 |
| 139.9 | A | 0.2115 0.0096 -0.1735 | 0.244 | 0.001 | 0.164 | -0.009 | -0.200 | 0.011 | 0.136 |
| 146.4 | A | -0.0875 -0.0068 0.2260 | 0.038 | 0.000 | 0.255 | -0.008 | -0.099 | 0.003 | 0.098 |
| 148.1 | A | 0.1982 -0.1358 0.0360 | 0.191 | 0.090 | 0.006 | -0.024 | 0.035 | -0.131 | 0.096 |
| 149.4 | A | 0.0614 -0.0703 -0.2728 | 0.018 | 0.024 | 0.356 | 0.092 | -0.080 | -0.021 | 0.133 |
| 152.6 | A | -0.0873 0.0906 0.2507 | 0.035 | 0.038 | 0.288 | 0.104 | -0.100 | -0.036 | 0.120 |
| 158.8 | A | 0.0500 -0.1315 -0.0582 | 0.011 | 0.073 | 0.014 | 0.032 | -0.012 | -0.028 | 0.033 |
| 160.4 | A | 0.1183 -0.2139 -0.1555 | 0.058 | 0.190 | 0.100 | 0.138 | -0.076 | -0.105 | 0.116 |
| 163.6 | A | 0.0448 0.2967 -0.1247 | 0.008 | 0.351 | 0.062 | -0.148 | -0.022 | 0.053 | 0.140 |
| 168.8 | A | -0.0245 -0.2423 0.0940 | 0.002 | 0.220 | 0.033 | -0.085 | -0.009 | 0.022 | 0.085 |
| 169.9 | A | 0.0334 0.1204 0.0662 | 0.004 | 0.054 | 0.016 | 0.029 | 0.008 | 0.015 | 0.025 |
| 172.4 | A | 0.0736 0.0782 0.0453 | 0.019 | 0.022 | 0.007 | 0.013 | 0.012 | 0.021 | 0.016 |
| 176.1 | A | 0.0533 0.2228 -0.0059 | 0.010 | 0.171 | 0.000 | -0.005 | -0.001 | 0.041 | 0.060 |
| 183.3 | A | -0.0014 -0.1752 -0.1062 | 0.000 | 0.098 | 0.036 | 0.059 | 0.000 | 0.001 | 0.044 |
| 188.3 | A | 0.0127 0.0595 0.1722 | 0.000 | 0.011 | 0.089 | 0.031 | 0.007 | 0.002 | 0.033 |
| 192.9 | A | -0.0753 -0.1917 0.1158 | 0.016 | 0.105 | 0.039 | -0.064 | -0.025 | 0.041 | 0.053 |
| 195.3 | A | 0.1107 -0.1460 0.0933 | 0.034 | 0.060 | 0.024 | -0.038 | 0.029 | -0.045 | 0.039 |
| 204.6 | A | -0.1220 -0.1421 0.1737 | 0.038 | 0.052 | 0.077 | -0.063 | -0.054 | 0.044 | 0.056 |
| 210.9 | A | 0.0220 -0.0053 0.0834 | 0.001 | 0.000 | 0.017 | -0.001 | 0.004 | 0.000 | 0.006 |
| 214.5 | A | 0.0854 0.0506 -0.2784 | 0.017 | 0.006 | 0.180 | -0.033 | -0.055 | 0.010 | 0.068 |
| 215.2 | A | 0.0146 -0.1312 -0.0775 | 0.000 | 0.040 | 0.014 | 0.023 | -0.003 | -0.004 | 0.018 |
| 219.2 | A | 0.0464 -0.1094 -0.0208 | 0.005 | 0.027 | 0.001 | 0.005 | -0.002 | -0.011 | 0.011 |
| 227.7 | A | -0.0657 -0.0849 -0.0458 | 0.009 | 0.015 | 0.004 | 0.008 | 0.006 | 0.011 | 0.009 |
| 233.1 | A | -0.0884 -0.2255 -0.2803 | 0.015 | 0.100 | 0.154 | 0.124 | 0.049 | 0.039 | 0.090 |
| 236.8 | A | -0.0322 -0.2160 -0.1952 | 0.002 | 0.089 | 0.073 | 0.080 | 0.012 | 0.013 | 0.054 |
| 240.5 | A | -0.0050 0.0868 0.0605 | 0.000 | 0.014 | 0.007 | 0.010 | -0.001 | -0.001 | 0.007 |
| 246.0 | A | -0.0199 -0.0252 -0.1351 | 0.001 | 0.001 | 0.032 | 0.006 | 0.005 | 0.001 | 0.011 |
| 248.9 | A | 0.0656 -0.0249 -0.0039 | 0.007 | 0.001 | 0.000 | 0.000 | 0.000 | -0.003 | 0.003 |
| 256.4 | A | -0.0922 0.1534 -0.0322 | 0.014 | 0.038 | 0.002 | -0.008 | 0.005 | -0.023 | 0.018 |
| 257.6 | A | 0.0032 -0.2810 0.1677 | 0.000 | 0.127 | 0.045 | -0.076 | 0.001 | -0.001 | 0.057 |
| 264.8 | A | -0.0564 -0.0019 -0.0957 | 0.005 | 0.000 | 0.014 | 0.000 | 0.008 | 0.000 | 0.006 |
| 270.4 | A | 0.0058 -0.2015 -0.0798 | 0.000 | 0.059 | 0.009 | 0.023 | -0.001 | -0.002 | 0.023 |
| 275.4 | A | -0.0735 -0.1396 -0.0471 | 0.008 | 0.027 | 0.003 | 0.009 | 0.005 | 0.014 | 0.013 |
| 277.7 | A | -0.1014 -0.1344 -0.3233 | 0.014 | 0.025 | 0.145 | 0.060 | 0.045 | 0.019 | 0.061 |
| 283.1 | A | 0.0537 0.2392 0.0578 | 0.004 | 0.076 | 0.004 | 0.018 | 0.004 | 0.017 | 0.028 |
| 288.0 | A | -0.0138 -0.1184 0.0062 | 0.000 | 0.018 | 0.000 | -0.001 | 0.000 | 0.002 | 0.006 |
| 293.7 | A | 0.1161 -0.0265 0.0102 | 0.017 | 0.001 | 0.000 | 0.000 | 0.001 | -0.004 | 0.006 |
| 300.3 | A | -0.1177 -0.0772 0.0079 | 0.016 | 0.007 | 0.000 | -0.001 | -0.001 | 0.011 | 0.008 |
| 305.6 | A | 0.0648 0.1255 -0.0756 | 0.005 | 0.018 | 0.007 | -0.011 | -0.006 | 0.009 | 0.010 |
| 306.5 | A | 0.0296 -0.0654 -0.0715 | 0.001 | 0.005 | 0.006 | 0.005 | -0.002 | -0.002 | 0.004 |
| 309.2 | A | -0.1802 -0.2314 0.0774 | 0.036 | 0.060 | 0.007 | -0.020 | -0.016 | 0.047 | 0.034 |
| 310.0 | A | 0.0172 -0.2715 -0.1619 | 0.000 | 0.082 | 0.029 | 0.049 | -0.003 | -0.005 | 0.037 |
| 318.8 | A | -0.1012 0.0679 0.0807 | 0.011 | 0.005 | 0.007 | 0.006 | -0.009 | -0.007 | 0.007 |
| 326.3 | A | 0.0380 -0.0677 0.1283 | 0.001 | 0.005 | 0.017 | -0.009 | 0.005 | -0.003 | 0.008 |
| 329.7 | A | 0.0663 0.0381 0.1045 | 0.004 | 0.001 | 0.011 | 0.004 | 0.007 | 0.002 | 0.005 |
| 333.1 | A | -0.0873 0.0363 0.0038 | 0.007 | 0.001 | 0.000 | 0.000 | 0.000 | -0.003 | 0.003 |
| 336.0 | A | 0.1770 -0.0881 0.0756 | 0.030 | 0.007 | 0.005 | -0.006 | 0.013 | -0.015 | 0.014 |
| 340.9 | A | 0.0182 -0.0471 -0.0791 | 0.000 | 0.002 | 0.006 | 0.003 | -0.001 | -0.001 | 0.003 |
| 349.6 | A | 0.0932 -0.0508 -0.0464 | 0.008 | 0.002 | 0.002 | 0.002 | -0.004 | -0.004 | 0.004 |
| 358.1 | A | 0.1142 0.1623 0.0489 | 0.011 | 0.022 | 0.002 | 0.007 | 0.005 | 0.015 | 0.012 |
| 387.2 | A | -0.1212 0.1723 0.0140 | 0.010 | 0.021 | 0.000 | 0.002 | -0.001 | -0.015 | 0.011 |
| 405.8 | A | 0.0203 0.0806 -0.1248 | 0.000 | 0.004 | 0.010 | -0.007 | -0.002 | 0.001 | 0.005 |
| 434.8 | A | -0.0466 -0.1075 -0.1284 | 0.001 | 0.007 | 0.009 | 0.008 | 0.003 | 0.003 | 0.006 |
| 463.2 | A | 0.2187 -0.0787 -0.2971 | 0.024 | 0.003 | 0.044 | 0.012 | -0.032 | -0.009 | 0.024 |
| 474.6 | A | -0.2128 -0.8004 -0.4335 | 0.021 | 0.304 | 0.089 | 0.165 | 0.044 | 0.081 | 0.138 |
| 481.1 | A | -0.1003 -0.5260 -0.4678 | 0.005 | 0.128 | 0.101 | 0.114 | 0.022 | 0.024 | 0.078 |
| 487.1 | A | -0.1579 0.1551 0.1194 | 0.011 | 0.011 | 0.006 | 0.008 | -0.008 | -0.011 | 0.009 |
| 489.3 | A | -0.3112 -0.2489 0.3626 | 0.043 | 0.028 | 0.059 | -0.040 | -0.050 | 0.035 | 0.043 |
| 512.8 | A | -0.0654 -0.3315 -0.1799 | 0.002 | 0.045 | 0.013 | 0.024 | 0.005 | 0.009 | 0.020 |
| 551.3 | A | 0.5205 0.5922 0.1545 | 0.095 | 0.123 | 0.008 | 0.032 | 0.028 | 0.108 | 0.076 |
| 561.3 | A | -0.3114 -0.9172 0.5327 | 0.033 | 0.285 | 0.096 | -0.166 | -0.056 | 0.097 | 0.138 |
| 564.6 | A | 0.5212 -0.0760 -0.1135 | 0.091 | 0.002 | 0.004 | 0.003 | -0.020 | -0.013 | 0.032 |
| 575.1 | A | 0.2530 -0.1552 -0.0749 | 0.021 | 0.008 | 0.002 | 0.004 | -0.006 | -0.013 | 0.010 |
| 578.9 | A | -0.2607 -0.2156 0.1713 | 0.022 | 0.015 | 0.009 | -0.012 | -0.014 | 0.018 | 0.015 |
| 590.1 | A | 0.7667 -0.2577 -0.0888 | 0.180 | 0.020 | 0.002 | 0.007 | -0.021 | -0.061 | 0.068 |
| 596.8 | A | 0.3725 -0.3731 -0.9829 | 0.042 | 0.042 | 0.290 | 0.110 | -0.110 | -0.042 | 0.124 |
| 604.4 | A | 0.9566 0.0880 0.2248 | 0.268 | 0.002 | 0.015 | 0.006 | 0.063 | 0.025 | 0.095 |
| 627.1 | A | 0.1332 0.1308 -0.6673 | 0.005 | 0.005 | 0.121 | -0.024 | -0.024 | 0.005 | 0.043 |
| 631.5 | A | 0.3512 -0.2452 -0.0059 | 0.033 | 0.016 | 0.000 | 0.000 | -0.001 | -0.023 | 0.016 |
| 636.8 | A | 0.4965 -0.4384 0.2560 | 0.065 | 0.051 | 0.017 | -0.030 | 0.033 | -0.057 | 0.044 |
| 646.4 | A | 0.1742 -0.0392 -0.3446 | 0.008 | 0.000 | 0.030 | 0.003 | -0.015 | -0.002 | 0.013 |
| 655.3 | A | 0.1753 -0.1878 0.3699 | 0.008 | 0.009 | 0.034 | -0.017 | 0.016 | -0.008 | 0.017 |
| 661.8 | A | 0.2005 -0.1628 0.8376 | 0.010 | 0.006 | 0.171 | -0.033 | 0.041 | -0.008 | 0.062 |
| 665.2 | A | -0.1188 -0.1216 0.1446 | 0.003 | 0.004 | 0.005 | -0.004 | -0.004 | 0.003 | 0.004 |
| 673.0 | A | -0.6584 0.2640 -0.4484 | 0.102 | 0.016 | 0.047 | -0.028 | 0.070 | -0.041 | 0.055 |
| 682.5 | A | -0.0657 0.0738 0.0129 | 0.001 | 0.001 | 0.000 | 0.000 | 0.000 | -0.001 | 0.001 |
| 705.3 | A | 0.3300 -0.7236 0.1437 | 0.023 | 0.112 | 0.004 | -0.022 | 0.010 | -0.051 | 0.047 |
| 744.0 | A | 0.1692 0.1002 -0.0426 | 0.006 | 0.002 | 0.000 | -0.001 | -0.001 | 0.003 | 0.003 |

With ε∞, the static permittivity is:

```
 9.816  -0.110   1.194
-0.110   8.877   0.625
 1.194   0.625   7.651
```

Its principal values are 6.93, 9.06 and 10.36, with a mean of 8.78, of which the lattice gives 73%. It is the value at fixed cell shape, harmonic and at 0 K.

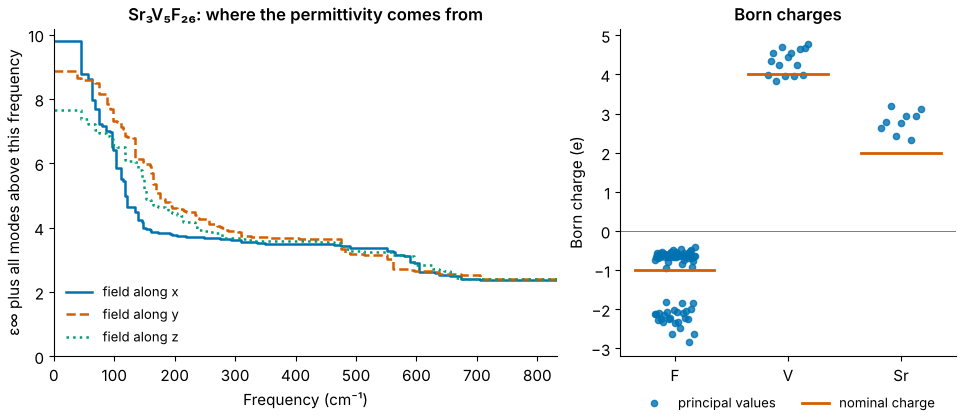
Left: the diagonal entries of the permittivity of polymorph S2 of Sr3V5F26, as ε∞ plus what each real polar mode adds, summed from the highest mode down, so that they reach the static values at zero frequency. Right: the three principal values of the Born charge of each site, by element.

### Longitudinal modes

A long longitudinal wave of polarisation carries its own field, which stiffens it. For a wave along the unit vector q, the dynamical matrix gains 4π(e²/4πε₀) (q·p)(q·p)′/(V q·ε∞·q) between any two polar modes. The table has the polar modes' frequencies in cm⁻¹, in order, without that field and for waves along each axis. A row needn't be one mode throughout, since the field mixes them.

| No field | q along x | q along y | q along z |
| --- | --- | --- | --- |
| 38.1 | 38.1 | 38.5 | 38.1 |
| 45.4 | 47.4 | 45.6 | 46.1 |
| 57.0 | 57.4 | 57.1 | 57.7 |
| 63.1 | 64.6 | 63.1 | 63.1 |
| 67.6 | 68.8 | 67.8 | 68.3 |
| 75.2 | 77.2 | 76.4 | 75.6 |
| 79.6 | 79.9 | 79.6 | 79.6 |
| 86.4 | 87.0 | 86.4 | 86.4 |
| 87.6 | 87.7 | 88.7 | 87.9 |
| 93.0 | 93.1 | 93.7 | 93.3 |
| 95.5 | 96.9 | 95.6 | 95.7 |
| 98.2 | 98.8 | 100.2 | 99.4 |
| 102.2 | 104.8 | 102.2 | 102.3 |
| 105.3 | 105.9 | 105.5 | 105.5 |
| 111.0 | 112.7 | 111.8 | 111.0 |
| 114.3 | 114.5 | 114.7 | 114.3 |
| 117.1 | 117.7 | 117.1 | 117.4 |
| 117.7 | 119.2 | 119.2 | 119.5 |
| 120.7 | 128.2 | 121.0 | 121.6 |
| 131.2 | 131.2 | 131.2 | 131.2 |
| 135.0 | 136.5 | 138.4 | 135.0 |
| 138.6 | 138.7 | 139.9 | 138.9 |
| 139.9 | 143.9 | 140.2 | 141.0 |
| 146.4 | 146.7 | 146.4 | 147.3 |
| 148.1 | 149.3 | 148.7 | 148.1 |
| 149.4 | 152.0 | 149.7 | 151.1 |
| 152.6 | 157.3 | 152.9 | 157.6 |
| 158.8 | 159.1 | 159.0 | 159.0 |
| 160.4 | 163.3 | 161.2 | 162.4 |
| 163.6 | 167.5 | 166.2 | 166.7 |
| 168.8 | 169.0 | 169.7 | 169.5 |
| 169.9 | 170.3 | 171.9 | 171.5 |
| 172.4 | 174.2 | 173.5 | 173.1 |
| 176.1 | 177.4 | 180.3 | 176.1 |
| 183.3 | 183.3 | 186.6 | 183.9 |
| 188.3 | 188.3 | 188.8 | 190.0 |
| 192.9 | 193.3 | 194.3 | 193.8 |
| 195.3 | 197.0 | 199.4 | 196.2 |
| 204.6 | 206.5 | 206.9 | 206.0 |
| 210.9 | 210.9 | 210.9 | 211.1 |
| 214.5 | 215.2 | 214.6 | 215.2 |
| 215.2 | 215.5 | 216.4 | 219.1 |
| 219.2 | 219.5 | 220.2 | 219.9 |
| 227.7 | 228.1 | 228.0 | 227.8 |
| 233.1 | 233.8 | 234.5 | 235.3 |
| 236.8 | 236.9 | 239.5 | 240.0 |
| 240.5 | 240.5 | 242.1 | 242.3 |
| 246.0 | 246.0 | 246.0 | 248.4 |
| 248.9 | 249.2 | 248.9 | 248.9 |
| 256.4 | 256.9 | 256.6 | 256.4 |
| 257.6 | 257.6 | 262.3 | 259.7 |
| 264.8 | 265.0 | 264.8 | 265.4 |
| 270.4 | 270.4 | 272.2 | 270.7 |
| 275.4 | 275.7 | 276.2 | 275.5 |
| 277.7 | 278.3 | 278.8 | 282.7 |
| 283.1 | 283.2 | 286.3 | 286.6 |
| 288.0 | 288.0 | 290.2 | 288.0 |
| 293.7 | 294.3 | 293.8 | 293.7 |
| 300.3 | 300.9 | 300.5 | 300.3 |
| 305.6 | 305.7 | 305.9 | 305.8 |
| 306.5 | 306.6 | 306.7 | 306.8 |
| 309.2 | 310.0 | 309.5 | 309.3 |
| 310.0 | 311.0 | 317.6 | 312.2 |
| 318.8 | 319.4 | 320.7 | 319.3 |
| 326.3 | 326.3 | 326.8 | 327.2 |
| 329.7 | 329.9 | 329.9 | 330.6 |
| 333.1 | 333.4 | 333.2 | 333.1 |
| 336.0 | 337.8 | 336.6 | 336.4 |
| 340.9 | 341.0 | 341.1 | 341.4 |
| 349.6 | 350.1 | 349.8 | 349.8 |
| 358.1 | 358.8 | 359.5 | 358.3 |
| 387.2 | 387.7 | 388.3 | 387.2 |
| 405.8 | 405.8 | 406.0 | 406.3 |
| 434.8 | 434.9 | 435.1 | 435.2 |
| 463.2 | 464.2 | 463.3 | 464.5 |
| 474.6 | 475.5 | 478.7 | 476.7 |
| 481.1 | 481.3 | 486.6 | 485.1 |
| 487.1 | 487.4 | 488.4 | 487.4 |
| 489.3 | 491.9 | 499.4 | 497.2 |
| 512.8 | 512.9 | 516.9 | 514.0 |
| 551.3 | 553.8 | 553.9 | 551.6 |
| 561.3 | 561.9 | 564.5 | 564.2 |
| 564.6 | 568.3 | 574.6 | 566.2 |
| 575.1 | 575.8 | 577.8 | 575.2 |
| 578.9 | 579.7 | 586.5 | 579.3 |
| 590.1 | 594.1 | 593.2 | 590.1 |
| 596.8 | 598.3 | 604.1 | 603.8 |
| 604.4 | 624.6 | 615.1 | 612.8 |
| 627.1 | 627.8 | 627.6 | 631.5 |
| 631.5 | 633.7 | 632.8 | 634.4 |
| 636.8 | 645.6 | 646.3 | 639.9 |
| 646.4 | 653.0 | 649.8 | 648.7 |
| 655.3 | 658.0 | 658.0 | 656.5 |
| 661.8 | 663.3 | 663.5 | 665.1 |
| 665.2 | 665.7 | 666.7 | 671.0 |
| 673.0 | 682.4 | 678.0 | 682.5 |
| 682.5 | 700.2 | 682.9 | 704.5 |
| 705.3 | 737.9 | 741.9 | 743.4 |
| 744.0 | 758.0 | 754.5 | 754.8 |

The Lyddane–Sachs–Teller relation checks the bookkeeping: the product of the squared frequencies with the field, over that without it, has to equal ε(0)/ε∞ along q. Along x the product is 4.150, and 9.816/2.365 = 4.150. Along y the product is 3.667, and 8.877/2.421 = 3.667. Along z the product is 3.190, and 7.651/2.398 = 3.190.

Over all directions the highest polar vibration reaches 779 cm⁻¹, against 744 without the field.

### Error bars

The response was calculated again on the same structure on a mesh of 4×3×2, to see how much rests on the k-points. That run printed:

```
  ε∞ (high-frequency dielectric tensor):
        2.366631    -0.018744     0.011061
       -0.018748     2.422042     0.002712
        0.011061     0.002712     2.398505
  Born effective charges Z* (e; rows j = field, columns β = displacement):
    site 0:
        -1.25774    0.14314    0.68741
         0.17366   -0.77297   -0.13643
         0.68015   -0.15682   -1.50883
    site 1:
        -1.20172    0.69350   -0.32180
         0.62788   -1.25626    0.32920
        -0.41991    0.42910   -0.84495
    site 2:
        -1.15104   -0.55793    0.52068
        -0.53994   -1.22924    0.59379
         0.47082    0.54578   -1.19491
    site 3:
        -1.33397    0.72817   -0.25673
         0.67919   -1.22762    0.20885
        -0.31818    0.28644   -0.75818
    site 4:
        -0.69451    0.31783    0.35846
         0.27609   -1.06001   -0.63256
         0.41654   -0.72661   -1.64587
    site 5:
        -1.13239    0.15990    0.79653
         0.21880   -0.65446   -0.27105
         0.75116   -0.27815   -1.72222
    site 6:
        -0.94447    0.48257   -0.46195
         0.47879   -1.20526    0.55721
        -0.42686    0.57339   -1.21164
    site 7:
        -1.49732    0.21142   -0.47428
         0.12964   -0.80975   -0.10846
        -0.50118   -0.06552   -1.06771
    site 8:
        -1.60079   -0.07347   -0.69289
        -0.04143   -0.72504    0.03648
        -0.58041    0.01470   -1.19375
    site 9:
        -0.98338    0.09203   -0.67132
         0.08167   -0.65476    0.15906
        -0.75724    0.16817   -1.79762
    site 10:
        -0.95040    0.05915    0.65201
         0.11354   -0.59898   -0.11353
         0.66146    0.02300   -1.86476
    site 11:
        -0.82515    0.25521    0.75036
         0.25032   -0.79451   -0.55152
         0.71928   -0.52739   -2.09042
    site 12:
        -1.05540    0.01059   -0.69851
         0.03809   -0.66684    0.07155
        -0.64854    0.02817   -1.54114
    site 13:
        -1.50971   -0.86233    0.00890
        -0.85374   -1.46995    0.05020
         0.05499    0.14270   -0.55625
    site 14:
        -0.84990    0.39151   -0.47669
         0.27227   -1.10276    0.58066
        -0.39914    0.56213   -1.34148
    site 15:
        -1.65610    0.73600   -0.49418
         0.66473   -1.10621    0.30504
        -0.42460    0.31604   -0.81543
    site 16:
        -0.86118   -0.64557    0.10167
        -0.60218   -2.23371    0.20404
         0.04239    0.10446   -0.47632
    site 17:
        -0.90883   -0.23833   -0.00099
        -0.21709   -1.77772   -0.01537
         0.02145   -0.02660   -0.60449
    site 18:
        -1.49103    0.18627    0.67301
         0.18013   -0.60652   -0.17315
         0.62150   -0.14375   -1.28469
    site 19:
        -1.12303   -0.57482    0.50056
        -0.53550   -1.22793    0.53666
         0.45623    0.51997   -1.15022
    site 20:
        -1.06620   -0.67013   -0.14679
        -0.61330   -1.52082   -0.18033
        -0.19437   -0.28938   -0.69687
    site 21:
        -1.62653    0.63452   -0.51785
         0.60281   -1.08512    0.31855
        -0.42282    0.27894   -0.78533
    site 22:
        -0.75711   -0.57483   -0.39352
        -0.59236   -1.90032   -1.02060
        -0.39957   -0.94501   -1.16413
    site 23:
        -1.40097    0.24959    0.54856
         0.27477   -0.89587   -0.06679
         0.59126   -0.11808   -1.29361
    site 24:
        -0.78075   -0.14583   -0.01625
        -0.14655   -1.82437   -0.04753
        -0.04000   -0.08420   -0.65668
    site 25:
        -0.49685   -0.36549   -0.20812
        -0.35767   -2.20979   -0.74884
        -0.17676   -0.74012   -0.98067
    site 26:
         4.04851   -0.33330    0.10931
         0.14054    4.52112   -0.05511
         0.17278    0.00308    4.30156
    site 27:
         4.05125   -0.13976    0.35720
        -0.04412    4.20325    0.04632
         0.21513    0.32874    4.53859
    site 28:
         4.09271   -0.12777    0.08958
        -0.22546    4.39428    0.21124
         0.14663    0.02689    4.45789
    site 29:
         4.29277    0.11644   -0.34478
        -0.20613    4.29036    0.21317
        -0.17859    0.21663    4.27404
    site 30:
         4.56662    0.16281    0.24735
        -0.17681    4.77659    0.20315
         0.24404   -0.05329    4.09905
    site 31:
         2.74087   -0.12502   -0.11866
         0.08245    2.79908   -0.26645
        -0.12762   -0.12562    3.08278
    site 32:
         2.77896    0.11866   -0.01065
         0.04971    2.87374   -0.11499
         0.06425   -0.14886    2.46561
    site 33:
         2.58479   -0.31474   -0.09564
        -0.18280    2.75837   -0.12245
        -0.31429   -0.13893    3.02864
  Z* charge neutrality: 3.148e-4 e pre-enforcement
```

Its mean ε∞ is 2.3957, and its Born charges differ from the first run's by at most 0.001 e.

The mean of ε∞ is 2.39 ± 0.01. Worked out again, it changes by 0.001 with the field's response from the other k-mesh.

The mean static permittivity is 8.78 ± 0.14. Worked out again, it changes by 0.134 with every frequency raised by 0.91%, as the tests moved the first frozen mode, with its noise added in quadrature; by 0.001 with the field's response from the other k-mesh. In quadrature those give 0.134.

The error bars are numerical, and rounded up. They leave out the functional's own error, which is usually the larger, and all effects of temperature.


```
Our DFT code, HSE06 with spin, ε∞ and the Born charges: 34 atoms (P1 at rest), 3×2×2 k-points, 500 eV, 4.0 min on one NVIDIA H100 GPU
Our DFT code, HSE06 with spin, ε∞ and the Born charges on the finer mesh: 34 atoms (P1 at rest), 4×3×2 k-points, 500 eV, 7.5 min on one NVIDIA H100 GPU
```

### Limits

The static value is harmonic, at 0 K and fixed cell shape, and leaves out any conduction by ions or electrons.

## Raman spectrum: polymorph S2 of Sr3V5F26

### The Raman tensors

A vibration scatters light if it changes the polarisability. The modes are from r²SCAN+rVV10 with a Hubbard U of 5.04 eV on V. Each allowed mode was frozen in, by 0.03 Å for the atom that moves most and in both senses, and ε∞ was calculated for both in HSE06, in our DFT code, on a mesh of 3×2×2 k-points. The slope of the polarisability is V/4π times that of ε∞, and was averaged over the symmetry. This took the place of third-order perturbation theory, which was used only without spin.

The log of the vibrations tells of the spins and the U.

Our DFT code returned these values of ε∞, as xx, yy, zz, yz, xz and xy, with the normal coordinate Q in Å √amu:

| cm⁻¹ | Symmetry | Q | At +Q | At −Q |
| --- | --- | --- | --- | --- |
| 38.1 | A | 0.3069 | 2.365311 2.420960 2.398008 0.002508 0.011095 -0.019621 | 2.364950 2.420720 2.398645 0.002665 0.010972 -0.019314 |
| 45.4 | A | 0.4961 | 2.363967 2.421347 2.398304 0.002510 0.011109 -0.019645 | 2.366435 2.420496 2.398463 0.002694 0.010951 -0.019269 |
| 57.0 | A | 0.5770 | 2.364832 2.421187 2.398727 0.002818 0.011511 -0.020116 | 2.365517 2.420632 2.397987 0.002361 0.010554 -0.018803 |
| 63.1 | A | 0.5799 | 2.365672 2.421016 2.398231 0.002719 0.011027 -0.019273 | 2.364582 2.420680 2.398441 0.002447 0.010998 -0.019645 |
| 67.6 | A | 0.5493 | 2.365440 2.419977 2.397808 0.002350 0.010957 -0.020036 | 2.364874 2.421735 2.398954 0.002812 0.011110 -0.018904 |
| 75.2 | A | 0.5213 | 2.365717 2.421221 2.398445 0.001735 0.012359 -0.018736 | 2.364644 2.420550 2.398307 0.003447 0.009696 -0.020169 |
| 79.6 | A | 0.3674 | 2.366306 2.420338 2.397899 0.002696 0.010899 -0.019055 | 2.363949 2.421386 2.398772 0.002473 0.011169 -0.019861 |
| 86.4 | A | 0.4894 | 2.364640 2.419390 2.398193 0.002568 0.011117 -0.019936 | 2.365699 2.422465 2.398602 0.002603 0.010970 -0.018953 |
| 87.6 | A | 0.3423 | 2.365277 2.420410 2.398187 0.002758 0.010980 -0.019660 | 2.364970 2.421222 2.398499 0.002405 0.011084 -0.019271 |
| 93.0 | A | 0.3546 | 2.364608 2.421320 2.398293 0.002634 0.011553 -0.018416 | 2.365666 2.420373 2.398395 0.002523 0.010487 -0.020520 |
| 95.5 | A | 0.3436 | 2.364767 2.420946 2.398464 0.002492 0.011027 -0.020049 | 2.365494 2.420750 2.398189 0.002681 0.011029 -0.018893 |
| 98.2 | A | 0.4748 | 2.363529 2.420606 2.398766 0.003380 0.010481 -0.019590 | 2.366721 2.421150 2.397988 0.001793 0.011566 -0.019336 |
| 102.2 | A | 0.4335 | 2.366299 2.420922 2.397902 0.001926 0.011337 -0.019429 | 2.364075 2.420845 2.398891 0.003273 0.010775 -0.019483 |
| 105.3 | A | 0.3194 | 2.364947 2.421578 2.399358 0.003236 0.011324 -0.019913 | 2.365341 2.420137 2.397345 0.001955 0.010750 -0.019002 |
| 111.0 | A | 0.4466 | 2.365643 2.421182 2.398551 0.002774 0.011851 -0.019584 | 2.364643 2.420569 2.398177 0.002389 0.010242 -0.019343 |
| 114.3 | A | 0.4056 | 2.364776 2.419750 2.398492 0.002488 0.010869 -0.019432 | 2.365485 2.421968 2.398211 0.002685 0.011170 -0.019488 |
| 117.1 | A | 0.3451 | 2.365869 2.420627 2.398966 0.002498 0.010809 -0.018801 | 2.364349 2.421032 2.397691 0.002687 0.011278 -0.020130 |
| 117.7 | A | 0.3908 | 2.364773 2.420728 2.398473 0.002700 0.010456 -0.019327 | 2.365602 2.421071 2.398276 0.002475 0.011594 -0.019575 |
| 120.7 | A | 0.4076 | 2.365015 2.420608 2.399354 0.002398 0.011603 -0.019528 | 2.365354 2.421227 2.397443 0.002779 0.010462 -0.019400 |
| 131.2 | A | 0.5104 | 2.366391 2.421282 2.398837 0.001381 0.011854 -0.019216 | 2.364054 2.420580 2.397972 0.003764 0.010165 -0.019629 |
| 135.0 | A | 0.3592 | 2.364941 2.421621 2.398376 0.003138 0.010954 -0.019431 | 2.365313 2.420104 2.398361 0.002022 0.011083 -0.019489 |
| 138.6 | A | 0.3461 | 2.364998 2.419963 2.398462 0.002914 0.011500 -0.019405 | 2.365303 2.421741 2.398252 0.002256 0.010525 -0.019535 |
| 139.9 | A | 0.3831 | 2.365868 2.420591 2.398744 0.002640 0.010813 -0.019769 | 2.364403 2.421196 2.398006 0.002512 0.011216 -0.019173 |
| 146.4 | A | 0.4091 | 2.365261 2.421002 2.397474 0.002927 0.011425 -0.019314 | 2.365114 2.420866 2.399398 0.002238 0.010615 -0.019604 |
| 148.1 | A | 0.4215 | 2.365846 2.420040 2.398836 0.003104 0.010653 -0.018819 | 2.364603 2.421796 2.397957 0.002052 0.011431 -0.020031 |
| 149.4 | A | 0.4385 | 2.365892 2.420559 2.398491 0.002684 0.011859 -0.019725 | 2.364538 2.421395 2.398331 0.002487 0.010200 -0.019144 |
| 152.6 | A | 0.5214 | 2.366262 2.421502 2.397994 0.002488 0.011517 -0.018600 | 2.364201 2.420444 2.398840 0.002756 0.010599 -0.020329 |
| 158.8 | A | 0.3842 | 2.364429 2.421314 2.397487 0.001903 0.011277 -0.019193 | 2.365908 2.420455 2.399285 0.003307 0.010734 -0.019722 |
| 160.4 | A | 0.3819 | 2.364782 2.420493 2.398645 0.002717 0.011510 -0.019828 | 2.365593 2.421313 2.398243 0.002422 0.010593 -0.019071 |
| 163.6 | A | 0.3847 | 2.365298 2.421627 2.397753 0.003022 0.010462 -0.019739 | 2.365082 2.420182 2.399064 0.002152 0.011551 -0.019185 |
| 168.8 | A | 0.4295 | 2.365106 2.418282 2.399475 0.003061 0.010502 -0.019582 | 2.365289 2.423514 2.397361 0.002156 0.011539 -0.019376 |
| 169.9 | A | 0.3825 | 2.366568 2.419134 2.398476 0.002704 0.011924 -0.018092 | 2.363791 2.422621 2.398285 0.002483 0.010111 -0.020820 |
| 172.4 | A | 0.3204 | 2.364560 2.420432 2.398978 0.002328 0.010657 -0.020491 | 2.365714 2.421322 2.397808 0.002882 0.011383 -0.018426 |
| 176.1 | A | 0.4239 | 2.364457 2.420172 2.396893 0.002374 0.010944 -0.019405 | 2.365996 2.421657 2.399984 0.002816 0.011174 -0.019539 |
| 183.3 | A | 0.3582 | 2.364019 2.421474 2.398490 0.002586 0.011302 -0.019403 | 2.366455 2.420316 2.398337 0.002571 0.010758 -0.019536 |
| 188.3 | A | 0.4089 | 2.365434 2.421083 2.400799 0.002276 0.009977 -0.019374 | 2.365027 2.420807 2.396119 0.002900 0.012100 -0.019528 |
| 192.9 | A | 0.3754 | 2.365646 2.421459 2.397658 0.001469 0.011026 -0.019116 | 2.364815 2.420403 2.399236 0.003654 0.011022 -0.019791 |
| 195.3 | A | 0.2694 | 2.364452 2.422112 2.396684 0.002603 0.010713 -0.019172 | 2.365806 2.419573 2.400043 0.002567 0.011323 -0.019727 |
| 204.6 | A | 0.3806 | 2.366570 2.418159 2.398683 0.003924 0.011966 -0.017715 | 2.363917 2.423763 2.398295 0.001229 0.010072 -0.021188 |
| 210.9 | A | 0.3657 | 2.364645 2.419268 2.402545 0.002001 0.012725 -0.017420 | 2.365748 2.422698 2.394505 0.003178 0.009273 -0.021485 |
| 214.5 | A | 0.3948 | 2.364931 2.421750 2.397665 0.002655 0.011013 -0.018410 | 2.365503 2.420176 2.399285 0.002531 0.010978 -0.020506 |
| 215.2 | A | 0.3812 | 2.365442 2.419285 2.400209 0.001513 0.011587 -0.017180 | 2.364972 2.422637 2.396774 0.003678 0.010470 -0.021731 |
| 219.2 | A | 0.2649 | 2.366359 2.421776 2.396855 0.003327 0.010477 -0.020546 | 2.363965 2.419967 2.399931 0.001863 0.011549 -0.018399 |
| 227.7 | A | 0.4251 | 2.365548 2.421834 2.397570 -0.000844 0.008250 -0.020423 | 2.365004 2.420286 2.399420 0.006082 0.013796 -0.018426 |
| 233.1 | A | 0.3712 | 2.366872 2.418600 2.397906 0.003490 0.011315 -0.016920 | 2.363649 2.423268 2.399110 0.001634 0.010718 -0.021999 |
| 236.8 | A | 0.3121 | 2.366678 2.422518 2.397606 0.003667 0.012098 -0.020376 | 2.363729 2.419373 2.399304 0.001508 0.009935 -0.018523 |
| 240.5 | A | 0.2965 | 2.364792 2.418797 2.399374 0.000767 0.012186 -0.019198 | 2.365564 2.422911 2.397409 0.004388 0.009771 -0.019688 |
| 246.0 | A | 0.2779 | 2.362771 2.422130 2.398725 0.002164 0.011718 -0.021296 | 2.367600 2.419618 2.398133 0.002809 0.010111 -0.017365 |
| 248.9 | A | 0.3940 | 2.362022 2.420954 2.401252 0.002136 0.014170 -0.017598 | 2.368629 2.420853 2.395804 0.002964 0.007756 -0.021225 |
| 256.4 | A | 0.4243 | 2.364516 2.419225 2.400825 0.002890 0.011855 -0.019385 | 2.366095 2.422941 2.396337 0.002393 0.010198 -0.019474 |
| 257.6 | A | 0.3503 | 2.364492 2.422202 2.397627 0.001285 0.010008 -0.020853 | 2.365996 2.419805 2.399331 0.003905 0.011944 -0.018016 |
| 264.8 | A | 0.3390 | 2.362053 2.421067 2.400281 0.000909 0.011469 -0.019625 | 2.368415 2.420920 2.396724 0.004272 0.010578 -0.019251 |
| 270.4 | A | 0.4096 | 2.361302 2.422905 2.400578 -0.000567 0.010697 -0.019055 | 2.369398 2.419305 2.396525 0.005641 0.011305 -0.019886 |
| 275.4 | A | 0.3821 | 2.365754 2.422172 2.396272 0.003901 0.011953 -0.021727 | 2.364806 2.419999 2.400766 0.001339 0.010011 -0.017146 |
| 277.7 | A | 0.2837 | 2.363164 2.421383 2.400189 0.001182 0.010740 -0.020075 | 2.367231 2.420487 2.396613 0.003978 0.011242 -0.018815 |
| 283.1 | A | 0.3816 | 2.362261 2.422866 2.399499 0.002277 0.011570 -0.020218 | 2.368328 2.419254 2.397582 0.002914 0.010472 -0.018642 |
| 288.0 | A | 0.3097 | 2.365484 2.420789 2.399531 0.005361 0.010055 -0.020297 | 2.364918 2.421134 2.397361 -0.000124 0.011930 -0.018604 |
| 293.7 | A | 0.3470 | 2.363812 2.421199 2.399271 0.004530 0.011581 -0.019136 | 2.366747 2.420865 2.397704 0.000716 0.010447 -0.019721 |
| 300.3 | A | 0.3845 | 2.370584 2.420149 2.395374 0.001617 0.010551 -0.019580 | 2.360199 2.421794 2.401755 0.003701 0.011304 -0.019388 |
| 305.6 | A | 0.3458 | 2.365720 2.420610 2.398504 0.001326 0.010627 -0.018914 | 2.364868 2.421445 2.398473 0.003907 0.011417 -0.019963 |
| 306.5 | A | 0.3239 | 2.360831 2.420757 2.402148 0.000632 0.009974 -0.018957 | 2.369789 2.421099 2.394748 0.004576 0.012035 -0.019989 |
| 309.2 | A | 0.3960 | 2.364267 2.420882 2.398768 0.003305 0.010054 -0.016998 | 2.366432 2.421349 2.398443 0.001971 0.011922 -0.021873 |
| 310.0 | A | 0.3559 | 2.365886 2.420008 2.400227 0.003589 0.011660 -0.020246 | 2.364688 2.422105 2.396822 0.001667 0.010303 -0.018589 |
| 318.8 | A | 0.2650 | 2.362947 2.421089 2.401426 0.001544 0.012508 -0.019173 | 2.367558 2.420557 2.395528 0.003630 0.009532 -0.019799 |
| 326.3 | A | 0.3311 | 2.365727 2.420030 2.399782 0.002847 0.011612 -0.018214 | 2.364827 2.421951 2.397245 0.002368 0.010381 -0.020705 |
| 329.7 | A | 0.4189 | 2.365782 2.420013 2.397901 0.000794 0.011354 -0.022981 | 2.365083 2.422288 2.399314 0.004418 0.010770 -0.015999 |
| 333.1 | A | 0.2240 | 2.365229 2.421238 2.397622 0.000871 0.011222 -0.018373 | 2.365052 2.420520 2.399172 0.004307 0.010814 -0.020567 |
| 336.0 | A | 0.3756 | 2.369121 2.421445 2.397081 0.001078 0.011013 -0.020429 | 2.361652 2.420777 2.400025 0.004209 0.011115 -0.018455 |
| 340.9 | A | 0.3527 | 2.362943 2.422951 2.398840 0.001466 0.010021 -0.020144 | 2.367624 2.419225 2.398255 0.003791 0.012079 -0.018710 |
| 349.6 | A | 0.3839 | 2.367733 2.419609 2.401580 0.001505 0.012299 -0.019102 | 2.362928 2.422627 2.395740 0.003783 0.009781 -0.019783 |
| 358.1 | A | 0.3042 | 2.365354 2.421532 2.401174 0.003278 0.010416 -0.019461 | 2.365066 2.420492 2.396009 0.002042 0.011517 -0.019460 |
| 387.2 | A | 0.1967 | 2.366093 2.420893 2.398619 0.003164 0.011457 -0.019977 | 2.364221 2.421121 2.398032 0.001965 0.010582 -0.018807 |
| 405.8 | A | 0.2215 | 2.364903 2.420848 2.397178 0.003301 0.011051 -0.019043 | 2.365360 2.421139 2.399576 0.001986 0.011038 -0.019788 |
| 434.8 | A | 0.2191 | 2.366146 2.420955 2.397199 0.002284 0.010204 -0.019401 | 2.364082 2.420328 2.398626 0.002651 0.012460 -0.019369 |
| 463.2 | A | 0.1619 | 2.365051 2.421261 2.398397 0.002628 0.011815 -0.019639 | 2.364996 2.420251 2.398108 0.002532 0.010243 -0.019258 |
| 474.6 | A | 0.2614 | 2.364619 2.419266 2.398751 0.002357 0.010466 -0.018270 | 2.365182 2.420570 2.396937 0.002103 0.011204 -0.020761 |
| 481.1 | A | 0.2211 | 2.365192 2.420655 2.397108 0.003808 0.012061 -0.020428 | 2.364704 2.420220 2.398951 0.001098 0.009896 -0.018554 |
| 487.1 | A | 0.2189 | 2.366498 2.421287 2.399437 0.001687 0.011399 -0.018944 | 2.363422 2.419906 2.396783 0.003341 0.010706 -0.019969 |
| 489.3 | A | 0.2032 | 2.364519 2.419169 2.398468 0.002034 0.010894 -0.020180 | 2.365437 2.422184 2.397828 0.003102 0.011215 -0.018705 |
| 512.8 | A | 0.2176 | 2.364764 2.418175 2.396593 0.002973 0.011553 -0.020866 | 2.365126 2.423092 2.399780 0.002088 0.010409 -0.017990 |
| 551.3 | A | 0.2696 | 2.367622 2.420547 2.401180 0.002580 0.011884 -0.019758 | 2.362072 2.420200 2.395117 0.002565 0.010155 -0.019307 |
| 561.3 | A | 0.3691 | 2.365494 2.423006 2.399655 0.002841 0.012390 -0.020993 | 2.363754 2.417322 2.396138 0.002680 0.009876 -0.018241 |
| 564.6 | A | 0.3601 | 2.361812 2.421491 2.394352 0.004171 0.009640 -0.016183 | 2.367377 2.419215 2.401531 0.000830 0.012092 -0.022769 |
| 575.1 | A | 0.3234 | 2.365544 2.423547 2.402774 0.002587 0.013167 -0.020482 | 2.363587 2.417353 2.393203 0.002657 0.009357 -0.018449 |
| 578.9 | A | 0.2998 | 2.361500 2.413952 2.395627 0.003146 0.010772 -0.017289 | 2.368438 2.427453 2.400867 0.001772 0.011568 -0.021809 |
| 590.1 | A | 0.3722 | 2.367456 2.419333 2.401759 0.001469 0.010580 -0.022984 | 2.361703 2.421903 2.394424 0.003520 0.011906 -0.015865 |
| 596.8 | A | 0.2335 | 2.365277 2.421311 2.399203 0.003960 0.011416 -0.019785 | 2.364751 2.420199 2.397162 0.001021 0.010818 -0.019170 |
| 604.4 | A | 0.3854 | 2.358121 2.413568 2.389673 0.003542 0.008565 -0.019202 | 2.371293 2.427614 2.406706 0.001641 0.013344 -0.019882 |
| 627.1 | A | 0.4042 | 2.368926 2.426575 2.398431 0.000247 0.013976 -0.015926 | 2.360295 2.415060 2.397750 0.004757 0.007746 -0.022978 |
| 631.5 | A | 0.3236 | 2.368642 2.426221 2.399087 0.003413 0.010182 -0.017070 | 2.361985 2.416514 2.397797 0.001877 0.011540 -0.021296 |
| 636.8 | A | 0.4109 | 2.358308 2.416398 2.389301 0.001721 0.014143 -0.019060 | 2.371876 2.425266 2.407130 0.003356 0.007644 -0.019614 |
| 646.4 | A | 0.2377 | 2.373873 2.427937 2.408253 0.002690 0.011479 -0.020257 | 2.356733 2.414384 2.388869 0.002628 0.010740 -0.018586 |
| 655.3 | A | 0.2516 | 2.359528 2.415455 2.397281 0.004102 0.010458 -0.019316 | 2.371446 2.427641 2.399857 0.001507 0.011731 -0.019362 |
| 661.8 | A | 0.2319 | 2.370117 2.426287 2.402961 0.003023 0.010069 -0.018988 | 2.359814 2.415532 2.393501 0.002130 0.011897 -0.019741 |
| 665.2 | A | 0.2385 | 2.373428 2.430034 2.405796 0.002990 0.011812 -0.019199 | 2.357084 2.412187 2.391331 0.002501 0.010196 -0.019619 |
| 673.0 | A | 0.2667 | 2.359875 2.416637 2.394570 0.003229 0.008930 -0.020594 | 2.370185 2.425486 2.402083 0.002019 0.012951 -0.018020 |
| 682.5 | A | 0.2881 | 2.377048 2.431664 2.411264 0.002726 0.009685 -0.020752 | 2.353871 2.410968 2.386256 0.002460 0.012294 -0.018062 |
| 705.3 | A | 0.3936 | 2.365890 2.420482 2.399929 0.004460 0.008996 -0.019651 | 2.364709 2.421853 2.397100 0.000801 0.012821 -0.019186 |
| 744.0 | A | 0.4133 | 2.362844 2.423140 2.398455 0.002909 0.010955 -0.019350 | 2.368422 2.418894 2.399232 0.002395 0.011006 -0.019712 |

So the Raman tensors, in Å²/√amu, are as follows, with one for each partner of a degenerate mode.

| cm⁻¹ | Symmetry | xx | yy | zz | yz | xz | xy |
| --- | --- | --- | --- | --- | --- | --- | --- |
| 38.1 | A | 0.022 | 0.014 | -0.038 | -0.009 | 0.007 | -0.018 |
| 45.4 | A | -0.091 | 0.031 | -0.006 | -0.007 | 0.006 | -0.014 |
| 57.0 | A | -0.022 | 0.018 | 0.024 | 0.015 | 0.030 | -0.042 |
| 63.1 | A | 0.034 | 0.011 | -0.007 | 0.009 | 0.001 | 0.012 |
| 67.6 | A | 0.019 | -0.059 | -0.038 | -0.015 | -0.005 | -0.038 |
| 75.2 | A | 0.038 | 0.024 | 0.005 | -0.060 | 0.094 | 0.050 |
| 79.6 | A | 0.118 | -0.052 | -0.044 | 0.011 | -0.013 | 0.040 |
| 86.4 | A | -0.040 | -0.115 | -0.015 | -0.001 | 0.005 | -0.037 |
| 87.6 | A | 0.016 | -0.043 | -0.017 | 0.019 | -0.006 | -0.021 |
| 93.0 | A | -0.055 | 0.049 | -0.005 | 0.006 | 0.055 | 0.109 |
| 95.5 | A | -0.039 | 0.010 | 0.015 | -0.010 | 0.000 | -0.062 |
| 98.2 | A | -0.123 | -0.021 | 0.030 | 0.061 | -0.042 | -0.010 |
| 102.2 | A | 0.094 | 0.003 | -0.042 | -0.057 | 0.024 | 0.002 |
| 105.3 | A | -0.023 | 0.083 | 0.116 | 0.074 | 0.033 | -0.052 |
| 111.0 | A | 0.041 | 0.025 | 0.015 | 0.016 | 0.066 | -0.010 |
| 114.3 | A | -0.032 | -0.100 | 0.013 | -0.009 | -0.014 | 0.003 |
| 117.1 | A | 0.081 | -0.022 | 0.068 | -0.010 | -0.025 | 0.071 |
| 117.7 | A | -0.039 | -0.016 | 0.009 | 0.011 | -0.053 | 0.012 |
| 120.7 | A | -0.015 | -0.028 | 0.086 | -0.017 | 0.051 | -0.006 |
| 131.2 | A | 0.084 | 0.025 | 0.031 | -0.086 | 0.061 | 0.015 |
| 135.0 | A | -0.019 | 0.077 | 0.001 | 0.057 | -0.007 | 0.003 |
| 138.6 | A | -0.016 | -0.094 | 0.011 | 0.035 | 0.052 | 0.007 |
| 139.9 | A | 0.070 | -0.029 | 0.035 | 0.006 | -0.019 | -0.028 |
| 146.4 | A | 0.007 | 0.006 | -0.086 | 0.031 | 0.036 | 0.013 |
| 148.1 | A | 0.054 | -0.076 | 0.038 | 0.046 | -0.034 | 0.053 |
| 149.4 | A | 0.057 | -0.035 | 0.007 | 0.008 | 0.069 | -0.024 |
| 152.6 | A | 0.072 | 0.037 | -0.030 | -0.009 | 0.032 | 0.061 |
| 158.8 | A | -0.071 | 0.041 | -0.086 | -0.067 | 0.026 | 0.025 |
| 160.4 | A | -0.039 | -0.039 | 0.019 | 0.014 | 0.044 | -0.036 |
| 163.6 | A | 0.010 | 0.069 | -0.062 | 0.041 | -0.052 | -0.026 |
| 168.8 | A | -0.008 | -0.223 | 0.090 | 0.039 | -0.044 | -0.009 |
| 169.9 | A | 0.133 | -0.167 | 0.009 | 0.011 | 0.087 | 0.131 |
| 172.4 | A | -0.066 | -0.051 | 0.067 | -0.032 | -0.042 | -0.118 |
| 176.1 | A | -0.067 | -0.064 | -0.134 | -0.019 | -0.010 | 0.006 |
| 183.3 | A | -0.125 | 0.059 | 0.008 | 0.001 | 0.028 | 0.007 |
| 188.3 | A | 0.018 | 0.012 | 0.210 | -0.028 | -0.095 | 0.007 |
| 192.9 | A | 0.041 | 0.052 | -0.077 | -0.107 | 0.000 | 0.033 |
| 195.3 | A | -0.092 | 0.173 | -0.229 | 0.002 | -0.042 | 0.038 |
| 204.6 | A | 0.128 | -0.270 | 0.019 | 0.130 | 0.091 | 0.167 |
| 210.9 | A | -0.055 | -0.172 | 0.403 | -0.059 | 0.173 | 0.204 |
| 214.5 | A | -0.027 | 0.073 | -0.075 | 0.006 | 0.002 | 0.097 |
| 215.2 | A | 0.023 | -0.161 | 0.165 | -0.104 | 0.054 | 0.219 |
| 219.2 | A | 0.166 | 0.125 | -0.213 | 0.101 | -0.074 | -0.149 |
| 227.7 | A | 0.023 | 0.067 | -0.080 | -0.299 | -0.239 | -0.086 |
| 233.1 | A | 0.159 | -0.231 | -0.059 | 0.092 | 0.030 | 0.251 |
| 236.8 | A | 0.173 | 0.185 | -0.100 | 0.127 | 0.127 | -0.109 |
| 240.5 | A | -0.048 | -0.254 | 0.121 | -0.224 | 0.149 | 0.030 |
| 246.0 | A | -0.319 | 0.166 | 0.039 | -0.042 | 0.106 | -0.259 |
| 248.9 | A | -0.307 | 0.005 | 0.253 | -0.039 | 0.298 | 0.169 |
| 256.4 | A | -0.068 | -0.161 | 0.194 | 0.021 | 0.072 | 0.004 |
| 257.6 | A | -0.079 | 0.125 | -0.089 | -0.137 | -0.101 | -0.148 |
| 264.8 | A | -0.344 | 0.008 | 0.192 | -0.182 | 0.048 | -0.020 |
| 270.4 | A | -0.362 | 0.161 | 0.181 | -0.278 | -0.027 | 0.037 |
| 275.4 | A | 0.045 | 0.104 | -0.216 | 0.123 | 0.093 | -0.220 |
| 277.7 | A | -0.263 | 0.058 | 0.231 | -0.181 | -0.032 | -0.081 |
| 283.1 | A | -0.291 | 0.174 | 0.092 | -0.031 | 0.053 | -0.076 |
| 288.0 | A | 0.034 | -0.020 | 0.128 | 0.325 | -0.111 | -0.100 |
| 293.7 | A | -0.155 | 0.018 | 0.083 | 0.201 | 0.060 | 0.031 |
| 300.3 | A | 0.495 | -0.078 | -0.304 | -0.099 | -0.036 | -0.009 |
| 305.6 | A | 0.045 | -0.044 | 0.002 | -0.137 | -0.042 | 0.056 |
| 306.5 | A | -0.507 | -0.019 | 0.419 | -0.223 | -0.117 | 0.058 |
| 309.2 | A | -0.100 | -0.022 | 0.015 | 0.062 | -0.087 | 0.225 |
| 310.0 | A | 0.062 | -0.108 | 0.175 | 0.099 | 0.070 | -0.085 |
| 318.8 | A | -0.319 | 0.037 | 0.408 | -0.144 | 0.206 | 0.044 |
| 326.3 | A | 0.050 | -0.106 | 0.140 | 0.027 | 0.068 | 0.138 |
| 329.7 | A | 0.031 | -0.100 | -0.062 | -0.159 | 0.026 | -0.306 |
| 333.1 | A | 0.014 | 0.059 | -0.127 | -0.281 | 0.033 | 0.180 |
| 336.0 | A | 0.364 | 0.033 | -0.144 | -0.153 | -0.005 | -0.096 |
| 340.9 | A | -0.243 | 0.194 | 0.030 | -0.121 | -0.107 | -0.075 |
| 349.6 | A | 0.229 | -0.144 | 0.279 | -0.109 | 0.120 | 0.033 |
| 358.1 | A | 0.017 | 0.063 | 0.311 | 0.075 | -0.066 | 0.000 |
| 387.2 | A | 0.174 | -0.021 | 0.055 | 0.112 | 0.082 | -0.109 |
| 405.8 | A | -0.038 | -0.024 | -0.198 | 0.109 | 0.001 | 0.062 |
| 434.8 | A | 0.173 | 0.052 | -0.119 | -0.031 | -0.189 | -0.003 |
| 463.2 | A | 0.006 | 0.114 | 0.033 | 0.011 | 0.178 | -0.043 |
| 474.6 | A | -0.039 | -0.091 | 0.127 | 0.017 | -0.052 | 0.174 |
| 481.1 | A | 0.040 | 0.036 | -0.153 | 0.225 | 0.179 | -0.155 |
| 487.1 | A | 0.258 | 0.116 | 0.222 | -0.139 | 0.058 | 0.086 |
| 489.3 | A | -0.083 | -0.272 | 0.058 | -0.096 | -0.029 | -0.133 |
| 512.8 | A | -0.030 | -0.414 | -0.269 | 0.075 | 0.096 | -0.242 |
| 551.3 | A | 0.377 | 0.024 | 0.412 | 0.001 | 0.118 | -0.031 |
| 561.3 | A | 0.086 | 0.282 | 0.175 | 0.008 | 0.125 | -0.137 |
| 564.6 | A | -0.283 | 0.116 | -0.366 | 0.170 | -0.125 | 0.335 |
| 575.1 | A | 0.111 | 0.351 | 0.542 | -0.004 | 0.216 | -0.115 |
| 578.9 | A | -0.424 | -0.826 | -0.320 | 0.084 | -0.048 | 0.276 |
| 590.1 | A | 0.283 | -0.127 | 0.361 | -0.101 | -0.065 | -0.350 |
| 596.8 | A | 0.041 | 0.087 | 0.160 | 0.231 | 0.047 | -0.048 |
| 604.4 | A | -0.626 | -0.668 | -0.810 | 0.090 | -0.227 | 0.032 |
| 627.1 | A | 0.391 | 0.522 | 0.031 | -0.205 | 0.283 | 0.320 |
| 631.5 | A | 0.377 | 0.550 | 0.073 | 0.087 | -0.077 | 0.239 |
| 636.8 | A | -0.605 | -0.396 | -0.795 | -0.073 | 0.290 | 0.025 |
| 646.4 | A | 1.322 | 1.045 | 1.495 | 0.005 | 0.057 | -0.129 |
| 655.3 | A | -0.868 | -0.888 | -0.188 | 0.189 | -0.093 | 0.003 |
| 661.8 | A | 0.815 | 0.850 | 0.748 | 0.071 | -0.145 | 0.059 |
| 665.2 | A | 1.256 | 1.371 | 1.112 | 0.038 | 0.124 | 0.032 |
| 673.0 | A | -0.709 | -0.608 | -0.516 | 0.083 | -0.276 | -0.177 |
| 682.5 | A | 1.475 | 1.317 | 1.591 | 0.017 | -0.166 | -0.171 |
| 705.3 | A | 0.055 | -0.064 | 0.132 | 0.170 | -0.178 | -0.021 |
| 744.0 | A | -0.247 | 0.188 | -0.034 | 0.023 | -0.002 | 0.016 |

### The lines of a powder

A powder sees only a tensor's mean a and its anisotropy γ, summed in squares over any partners. The activity, here for each primitive cell, is 45a² + 7γ², and the depolarisation ratio is 3γ²/(45a² + 4γ²), which is 0.75 unless the mode keeps the whole symmetry. For the strongest line, at 682 cm⁻¹ (A), a² = 2.1338 and γ² = 0.2285 Å⁴/amu, so 45a² + 7γ² = 97.62. A line's area is the activity times (ν₀ − ν)⁴ (n + 1)/ν, where ν₀ is the laser's 18,797 cm⁻¹ and n is the mode's occupation, here 0.039 at 300 K. These modes include polar ones. Light that is sent straight back makes a wave along its own path, whose field mixes those modes and moves some of their scattering to other frequencies. So the waves were found for 300 directions, and each one's scattering was shared among the modes that it is made of, with a weight of 1/(1 + (Δ/15 cm⁻¹)⁴) for its distance Δ from each. That usually lowers a polar line's activity, and mixing can raise it. The depolarisation ratios are those of the plain tensors. For this line the activity that is seen becomes 94.22. As the share of the light that is sent straight back, this line's is 19.6 × 10⁻⁹ per cm and steradian.

| cm⁻¹ | Symmetry | a² | γ² | Activity (Å⁴/amu) | Activity seen | Depolarisation | Area (strongest = 100) | Kinetic energy and motion |
| --- | --- | --- | --- | --- | --- | --- | --- | --- |
| 38.1 | A | 0 | 0.0046 | 0.0323 | 0.0319 | 0.75 | 4.0 | F 77%; bends V₅F₂₆ groups |
| 45.4 | A | 0.0005 | 0.0127 | 0.110 | 0.121 | 0.53 | 10.9 | F 76%; bends V₅F₂₆ groups |
| 57.0 | A | 0 | 0.0104 | 0.0750 | 0.0703 | 0.72 | 4.1 | F 54%, Sr 35% |
| 63.1 | A | 0.0002 | 0.0019 | 0.0208 | 0.0258 | 0.38 | 1.2 | F 48%, Sr 29%, V 23% |
| 67.6 | A | 0.0007 | 0.0099 | 0.0999 | 0.0865 | 0.42 | 3.7 | F 49%, Sr 36%; bends V₅F₂₆ groups |
| 75.2 | A | 0.0005 | 0.0456 | 0.341 | 0.315 | 0.67 | 11.0 | F 65%, Sr 23% |
| 79.6 | A | 0.0001 | 0.0332 | 0.235 | 0.250 | 0.74 | 7.9 | F 60%, Sr 27%; bends V₅F₂₆ groups |
| 86.4 | A | 0.0032 | 0.0123 | 0.231 | 0.229 | 0.19 | 6.2 | F 62%, Sr 31%; bends V₅F₂₆ groups |
| 87.6 | A | 0.0002 | 0.0052 | 0.0458 | 0.0768 | 0.51 | 2.0 | F 59%, Sr 28% |
| 93.0 | A | 0 | 0.0527 | 0.370 | 0.316 | 0.75 | 7.5 | F 69%, Sr 20%; bends V₅F₂₆ groups |
| 95.5 | A | 0 | 0.0144 | 0.102 | 0.159 | 0.74 | 3.6 | F 63%, Sr 29%; bends V₅F₂₆ groups |
| 98.2 | A | 0.0014 | 0.0351 | 0.311 | 0.257 | 0.51 | 5.5 | F 61%, Sr 27%; bends V₅F₂₆ groups |
| 102.2 | A | 0.0003 | 0.0258 | 0.196 | 0.201 | 0.65 | 4.0 | F 69%, Sr 19%; bends V₅F₂₆ groups |
| 105.3 | A | 0.0034 | 0.0433 | 0.457 | 0.418 | 0.40 | 7.9 | F 78%; bends V₅F₂₆ groups |
| 111.0 | A | 0.0007 | 0.0146 | 0.136 | 0.129 | 0.48 | 2.2 | F 59%, Sr 35% |
| 114.3 | A | 0.0016 | 0.0105 | 0.145 | 0.180 | 0.28 | 2.9 | F 65%, Sr 19%, V 16%; bends V₅F₂₆ groups |
| 117.1 | A | 0.0018 | 0.0264 | 0.266 | 0.183 | 0.43 | 2.9 | F 62%, Sr 26%; bends V₅F₂₆ groups |
| 117.7 | A | 0.0002 | 0.0110 | 0.0876 | 0.122 | 0.61 | 1.9 | F 83%; bends V₅F₂₆ groups |
| 120.7 | A | 0.0002 | 0.0206 | 0.153 | 0.147 | 0.67 | 2.2 | F 77%, Sr 15%; bends V₅F₂₆ groups |
| 131.2 | A | 0.0022 | 0.0368 | 0.356 | 0.347 | 0.45 | 4.4 | F 68%, Sr 22%; bends V₅F₂₆ groups |
| 135.0 | A | 0.0004 | 0.0177 | 0.141 | 0.165 | 0.60 | 2.0 | F 67%, Sr 25%; bends V₅F₂₆ groups |
| 138.6 | A | 0.0011 | 0.0208 | 0.195 | 0.190 | 0.47 | 2.2 | F 80%; bends V₅F₂₆ groups |
| 139.9 | A | 0.0006 | 0.0112 | 0.108 | 0.125 | 0.45 | 1.4 | F 72%, Sr 20%; bends V₅F₂₆ groups |
| 146.4 | A | 0.0006 | 0.0159 | 0.138 | 0.184 | 0.53 | 2.0 | F 79%, Sr 16%; bends V₅F₂₆ groups |
| 148.1 | A | 0 | 0.0332 | 0.234 | 0.207 | 0.74 | 2.2 | F 75%, Sr 17%; bends V₅F₂₆ groups |
| 149.4 | A | 0.0001 | 0.0227 | 0.163 | 0.170 | 0.72 | 1.7 | F 81%; bends V₅F₂₆ groups |
| 152.6 | A | 0.0007 | 0.0226 | 0.190 | 0.172 | 0.55 | 1.7 | F 68%, Sr 23%; bends V₅F₂₆ groups |
| 158.8 | A | 0.0015 | 0.0318 | 0.289 | 0.252 | 0.49 | 2.3 | F 69%, Sr 26%; bends V₅F₂₆ groups |
| 160.4 | A | 0.0004 | 0.0138 | 0.114 | 0.162 | 0.57 | 1.5 | F 82%; bends V₅F₂₆ groups |
| 163.6 | A | 0 | 0.0283 | 0.200 | 0.243 | 0.74 | 2.1 | F 75%, Sr 21%; bends V₅F₂₆ groups |
| 168.8 | A | 0.0022 | 0.0877 | 0.713 | 0.617 | 0.58 | 5.1 | F 73%, Sr 17%; bends V₅F₂₆ groups |
| 169.9 | A | 0.0001 | 0.143 | 1.00 | 0.809 | 0.75 | 6.7 | F 68%, Sr 28%; bends V₅F₂₆ groups |
| 172.4 | A | 0.0003 | 0.0660 | 0.474 | 0.546 | 0.72 | 4.4 | F 77%, Sr 18%; bends V₅F₂₆ groups |
| 176.1 | A | 0.0078 | 0.0062 | 0.393 | 0.368 | 0.05 | 2.8 | F 75%, Sr 19%; bends V₅F₂₆ groups |
| 183.3 | A | 0.0004 | 0.0295 | 0.223 | 0.408 | 0.66 | 3.0 | F 87%; bends V₅F₂₆ groups |
| 188.3 | A | 0.0064 | 0.0675 | 0.762 | 0.691 | 0.36 | 4.8 | F 89%; bends V₅F₂₆ groups |
| 192.9 | A | 0 | 0.0526 | 0.370 | 0.573 | 0.75 | 3.8 | F 89%; bends V₅F₂₆ groups |
| 195.3 | A | 0.0024 | 0.134 | 1.05 | 0.715 | 0.62 | 4.7 | F 79%; bends V₅F₂₆ groups |
| 204.6 | A | 0.0017 | 0.286 | 2.08 | 1.62 | 0.70 | 9.8 | F 90%; bends V₅F₂₆ groups |
| 210.9 | A | 0.0034 | 0.502 | 3.67 | 3.87 | 0.70 | 22.3 | F 91%; bends V₅F₂₆ groups |
| 214.5 | A | 0.0001 | 0.0456 | 0.324 | 0.874 | 0.73 | 4.9 | F 88%; bends V₅F₂₆ groups |
| 215.2 | A | 0.0001 | 0.265 | 1.86 | 1.71 | 0.75 | 9.5 | F 88%; bends V₅F₂₆ groups |
| 219.2 | A | 0.0007 | 0.243 | 1.73 | 1.41 | 0.73 | 7.6 | F 94%; bends V₅F₂₆ groups |
| 227.7 | A | 0 | 0.478 | 3.35 | 3.28 | 0.75 | 16.7 | F 90%; bends V₅F₂₆ groups |
| 233.1 | A | 0.0019 | 0.331 | 2.40 | 2.28 | 0.70 | 11.2 | F 87%; bends V₅F₂₆ groups |
| 236.8 | A | 0.0074 | 0.210 | 1.80 | 2.16 | 0.54 | 10.3 | F 79%, V 19%; bends V₅F₂₆ groups |
| 240.5 | A | 0.0036 | 0.326 | 2.45 | 2.47 | 0.67 | 11.5 | F 90%; bends V₅F₂₆ groups |
| 246.0 | A | 0.0014 | 0.430 | 3.08 | 2.60 | 0.72 | 11.7 | F 95%; bends V₅F₂₆ groups |
| 248.9 | A | 0.0003 | 0.594 | 4.17 | 4.11 | 0.75 | 18.1 | F 89%; bends V₅F₂₆ groups |
| 256.4 | A | 0.0001 | 0.118 | 0.834 | 0.836 | 0.74 | 3.5 | F 83%; bends V₅F₂₆ groups |
| 257.6 | A | 0.0002 | 0.197 | 1.39 | 1.40 | 0.74 | 5.9 | F 83%; bends V₅F₂₆ groups |
| 264.8 | A | 0.0023 | 0.330 | 2.41 | 1.98 | 0.70 | 7.9 | F 86%; bends V₅F₂₆ groups |
| 270.4 | A | 0 | 0.523 | 3.66 | 3.21 | 0.75 | 12.4 | F 83%, V 16%; bends V₅F₂₆ groups |
| 275.4 | A | 0.0005 | 0.303 | 2.14 | 2.27 | 0.74 | 8.6 | F 85%; bends V₅F₂₆ groups |
| 277.7 | A | 0.0001 | 0.309 | 2.17 | 2.26 | 0.75 | 8.4 | F 86%; bends V₅F₂₆ groups |
| 283.1 | A | 0.0001 | 0.213 | 1.50 | 1.92 | 0.75 | 7.0 | F 85%; bends V₅F₂₆ groups |
| 288.0 | A | 0.0022 | 0.400 | 2.90 | 2.39 | 0.71 | 8.4 | F 94%; bends V₅F₂₆ groups |
| 293.7 | A | 0.0003 | 0.181 | 1.28 | 1.20 | 0.73 | 4.1 | F 82%, V 17%; bends V₅F₂₆ groups |
| 300.3 | A | 0.0014 | 0.543 | 3.87 | 4.11 | 0.73 | 13.6 | F 84%; bends V₅F₂₆ groups |
| 305.6 | A | 0 | 0.0766 | 0.537 | 0.877 | 0.75 | 2.8 | F 78%, V 20%; bends V₅F₂₆ groups |
| 306.5 | A | 0.0013 | 0.844 | 5.96 | 5.52 | 0.74 | 17.7 | F 88%; bends V₅F₂₆ groups |
| 309.2 | A | 0.0013 | 0.197 | 1.44 | 1.44 | 0.70 | 4.6 | F 77%, V 21%; bends V₅F₂₆ groups |
| 310.0 | A | 0.0019 | 0.127 | 0.972 | 1.60 | 0.64 | 5.0 | F 79%, V 19%; bends V₅F₂₆ groups |
| 318.8 | A | 0.0018 | 0.592 | 4.22 | 3.18 | 0.73 | 9.6 | F 94%; bends V₅F₂₆ groups |
| 326.3 | A | 0.0008 | 0.120 | 0.874 | 1.18 | 0.70 | 3.5 | F 78%, V 20%; bends V₅F₂₆ groups |
| 329.7 | A | 0.0019 | 0.371 | 2.68 | 2.36 | 0.71 | 6.8 | F 82%, V 17%; bends V₅F₂₆ groups |
| 333.1 | A | 0.0003 | 0.366 | 2.57 | 2.73 | 0.74 | 7.7 | F 86%; bends V₅F₂₆ groups |
| 336.0 | A | 0.0071 | 0.298 | 2.40 | 2.27 | 0.59 | 6.3 | F 80%, V 19%; bends V₅F₂₆ groups |
| 340.9 | A | 0 | 0.241 | 1.69 | 1.78 | 0.75 | 4.9 | F 76%, V 22%; bends V₅F₂₆ groups |
| 349.6 | A | 0.0147 | 0.242 | 2.36 | 2.31 | 0.45 | 6.1 | F 72%, V 27%; bends V₅F₂₆ groups |
| 358.1 | A | 0.0170 | 0.105 | 1.50 | 1.44 | 0.27 | 3.7 | F 72%, V 28%; stretches V–F |
| 387.2 | A | 0.0048 | 0.122 | 1.07 | 1.10 | 0.52 | 2.5 | F 82%, V 18%; stretches V–F |
| 405.8 | A | 0.0075 | 0.0751 | 0.865 | 0.856 | 0.35 | 1.8 | F 72%, V 28%; stretches V–F |
| 434.8 | A | 0.0012 | 0.174 | 1.28 | 1.31 | 0.69 | 2.5 | F 98%; stretches V–F out of phase |
| 463.2 | A | 0.0026 | 0.111 | 0.893 | 0.841 | 0.59 | 1.5 | F 91%; stretches V–F out of phase |
| 474.6 | A | 0 | 0.140 | 0.977 | 1.51 | 0.75 | 2.6 | F 87%; stretches V–F out of phase |
| 481.1 | A | 0.0006 | 0.357 | 2.53 | 1.91 | 0.74 | 3.2 | F 94%; stretches V–F out of phase |
| 487.1 | A | 0.0394 | 0.107 | 2.52 | 2.15 | 0.15 | 3.6 | F 96%; stretches V–F |
| 489.3 | A | 0.0098 | 0.166 | 1.60 | 1.56 | 0.45 | 2.6 | F 96%; stretches V–F |
| 512.8 | A | 0.0565 | 0.333 | 4.87 | 4.38 | 0.26 | 6.8 | F 93%; stretches V–F |
| 551.3 | A | 0.0735 | 0.183 | 4.59 | 4.97 | 0.14 | 7.0 | F 66%, V 34%; stretches V–F out of phase |
| 561.3 | A | 0.0328 | 0.132 | 2.40 | 3.84 | 0.20 | 5.3 | F 62%, V 37%; stretches V–F out of phase |
| 564.6 | A | 0.0316 | 0.670 | 6.11 | 5.95 | 0.49 | 8.1 | F 66%, V 33%; stretches V–F out of phase |
| 575.1 | A | 0.112 | 0.320 | 7.28 | 5.88 | 0.15 | 7.8 | F 66%, V 34%; stretches V–F out of phase |
| 578.9 | A | 0.274 | 0.470 | 15.6 | 13.3 | 0.10 | 17.4 | F 74%, V 26%; stretches V–F out of phase |
| 590.1 | A | 0.0298 | 0.618 | 5.67 | 6.40 | 0.49 | 8.2 | F 69%, V 31%; stretches V–F out of phase |
| 596.8 | A | 0.0093 | 0.184 | 1.70 | 6.04 | 0.48 | 7.6 | F 69%, V 31%; stretches V–F out of phase |
| 604.4 | A | 0.492 | 0.210 | 23.6 | 13.3 | 0.03 | 16.5 | F 76%, V 24%; stretches V–F out of phase |
| 627.1 | A | 0.0991 | 0.867 | 10.5 | 9.03 | 0.33 | 10.7 | F 66%, V 34%; stretches V–F out of phase |
| 631.5 | A | 0.111 | 0.387 | 7.71 | 8.68 | 0.18 | 10.2 | F 77%, V 22%; stretches V–F |
| 636.8 | A | 0.358 | 0.390 | 18.9 | 12.9 | 0.07 | 15.0 | F 71%, V 29%; stretches V–F |
| 646.4 | A | 1.66 | 0.214 | 76.1 | 64.4 | 0.01 | 73.3 | F 91%; stretches V–F |
| 655.3 | A | 0.420 | 0.610 | 23.2 | 45.5 | 0.09 | 50.8 | F 93%; stretches V–F |
| 661.8 | A | 0.647 | 0.0963 | 29.8 | 28.9 | 0.01 | 31.9 | F 68%, V 32%; stretches V–F out of phase |
| 665.2 | A | 1.55 | 0.105 | 70.6 | 53.8 | 0.00 | 59.0 | F 79%, V 21%; stretches V–F |
| 673.0 | A | 0.373 | 0.372 | 19.4 | 16.5 | 0.06 | 17.8 | F 68%, V 32%; stretches V–F out of phase |
| 682.5 | A | 2.13 | 0.228 | 97.6 | 94.2 | 0.01 | 100.0 | F 82%, V 18%; stretches V–F |
| 705.3 | A | 0.0017 | 0.213 | 1.57 | 1.29 | 0.69 | 1.3 | F 62%, V 38%; stretches V–F out of phase |
| 744.0 | A | 0.0010 | 0.145 | 1.06 | 0.944 | 0.70 | 0.9 | F 59%, V 41%; stretches V–F out of phase |

The Raman tensors are static ones, which hold for a laser well below the crystal's electronic transitions. On its k-mesh, r²SCAN+rVV10+U gives a gap of 3.00 eV and a smallest direct gap of 3.01 eV. The HSE06 run for the field gives a gap of 3.07 eV on its own mesh. The laser's 2.33 eV is 0.67 eV below the smallest calculated gap, where the approach to resonance can already strengthen some lines more than others.

These gaps are only a guide to where absorption starts, since semilocal functionals tend to make gaps too small, a k-mesh can miss the band edges, and excitons are left out. The modes' frequencies and symmetries don't depend on the laser, but the strengths are those of scattering far from resonance, and a spectrum measured with this laser may have different ones.

A band gap doesn't give the energies of any transitions within the d shell of V, which can lie below it. One near the laser's energy could change the lines' strengths.

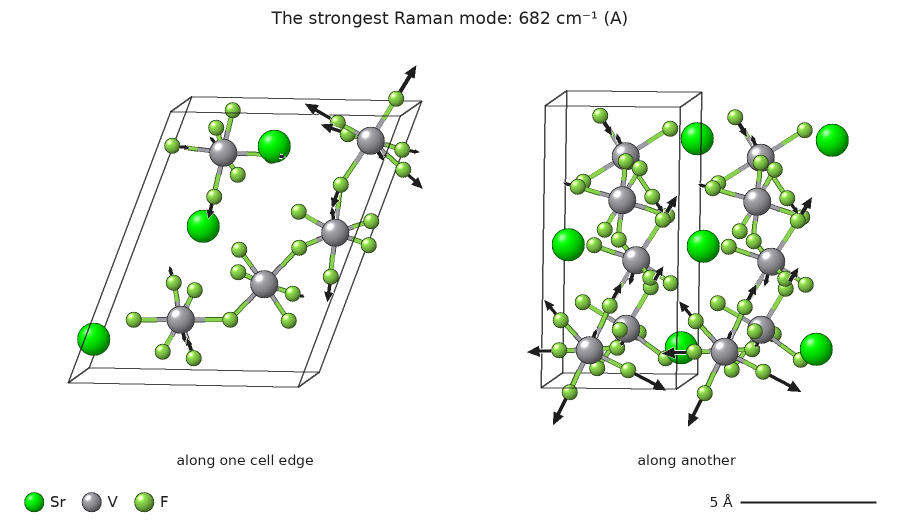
The strongest Raman mode of polymorph S2 of Sr3V5F26, at 682 cm⁻¹ (A). Its kinetic energy and motion: F 82%, V 18%; stretches V–F. The arrows give the atoms' displacements, much enlarged and seen along two edges of the cell. Those under 15% of the largest are left out.

With each line a Lorentzian of 6 cm⁻¹, an assumed width, the spectrum's peaks are as follows, in % of the tallest.

| cm⁻¹ | Height |
| --- | --- |
| 39 | 5.9 |
| 45 | 11.7 |
| 57 | 5.9 |
| 68 | 6.9 |
| 76 | 14.9 |
| 79 | 13.6 |
| 87 | 12.2 |
| 94 | 14.1 |
| 105 | 12.9 |
| 117 | 9.0 |
| 132 | 6.9 |
| 138 | 6.2 |
| 148 | 7.2 |
| 160 | 6.9 |
| 170 | 15.5 |
| 189 | 9.3 |
| 194 | 10.9 |
| 211 | 30.6 |
| 228 | 23.6 |
| 234 | 23.0 |
| 237 | 23.7 |
| 240 | 23.5 |
| 248 | 28.8 |
| 257 | 15.0 |
| 265 | 14.8 |
| 271 | 19.4 |
| 276 | 20.2 |
| 283 | 14.6 |
| 288 | 14.4 |
| 294 | 11.3 |
| 301 | 20.3 |
| 307 | 28.1 |
| 319 | 13.6 |
| 333 | 15.9 |
| 350 | 7.9 |
| 358 | 5.0 |
| 387 | 2.8 |
| 406 | 2.1 |
| 435 | 2.7 |
| 463 | 2.0 |
| 475 | 3.7 |
| 481 | 4.8 |
| 488 | 6.2 |
| 513 | 6.9 |
| 551 | 8.2 |
| 564 | 12.3 |
| 578 | 21.6 |
| 590 | 12.0 |
| 597 | 12.4 |
| 604 | 18.8 |
| 632 | 21.5 |
| 637 | 26.8 |
| 646 | 80.0 |
| 655 | 67.8 |
| 665 | 81.4 |
| 673 | 37.3 |
| 682 | 100.0 |
| 704 | 4.0 |
| 744 | 1.4 |

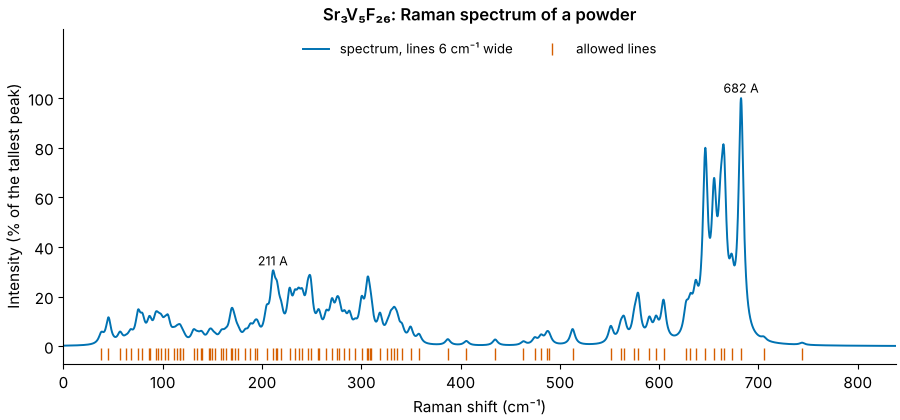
The Stokes Raman spectrum of a powder of polymorph S2 of Sr3V5F26, for a laser at 532 nm and 300 K, with resonance left out, with an assumed width of 6 cm⁻¹. The ticks mark every real line that symmetry allows.

### Error bars

Strong modes were repeated from a mesh of 4×3×2, which returned:

| cm⁻¹ | Symmetry | Q | At +Q | At −Q |
| --- | --- | --- | --- | --- |
| 682.5 | A | 0.2881 | 2.378652 2.432944 2.411478 0.002851 0.009718 -0.020012 | 2.355382 2.412185 2.386465 0.002591 0.012334 -0.017359 |
| 306.5 | A | 0.3239 | 2.362365 2.421993 2.402359 0.000757 0.010010 -0.018242 | 2.371360 2.422347 2.394959 0.004706 0.012072 -0.019268 |

For the mode at 682 cm⁻¹ (A), the tensor above, which is averaged over the symmetry, has a summed square of 6.554 Å⁴/amu. Times (8πQ/V)², with V = 460.72 Å³, that is 0.001619 for the change in ε∞. The repeat gives 0.001626, which differs by 1%, rounded up. For the mode at 307 cm⁻¹ (A), the tensor above, which is averaged over the symmetry, has a summed square of 0.5664 Å⁴/amu. Times (8πQ/V)², with V = 460.72 Å³, that is 0.0001768 for the change in ε∞. The repeat gives 0.0001776, which differs by 1%, rounded up. The areas are uncertain by about as much.

The error bars are numerical, and rounded up. They leave out the functional's own error, which is usually the larger, and all effects of temperature.


```
Our DFT code, HSE06 with spin, ε∞ of a frozen mode: 34 atoms (P1 at rest), 3×2×2 k-points, 500 eV, 4.0 min (median of 198 runs) on one NVIDIA H100 GPU
Our DFT code, HSE06 with spin, ε∞ of a frozen mode, from a finer mesh: 34 atoms (P1 at rest), 4×3×2 k-points, 500 eV, 7.7 min (median of 4 runs) on one NVIDIA H100 GPU
```

### Limits

The polarisability is the static one. Widths are assumed, and overtones and longitudinal lines are left out.

## The vibrations under pressure: polymorph S2 of Sr3V5F26

The modes are from r²SCAN+rVV10 with a Hubbard U of 5.04 eV on V, in our DFT code. The log of the vibrations tells of the spins and the U.

Pressure shortens bonds and usually raises their frequencies, and a mode that falls instead may point to a coming distortion. The elastic constants and the atoms' shifts under strain, from strained cells, gave the cell and the atoms for a small pressure of each sign. Each of those cells then had its force constants calculated as the relaxed one had, by displacements of 0.015 Å in r²SCAN+rVV10 with a Hubbard U of 5.04 eV on V, in our DFT code.

### The squeezed cell

Its vectors, as rows in Å, are:

```
 5.1083   0.0065  -0.0314
 1.4378   8.7991   0.0020
 0.8633   4.1199  10.1291
```

It returned this stress in GPa, positive in tension:

```
-0.4586  -0.0045   0.0010
-0.0045  -0.4556  -0.0063
 0.0010  -0.0063  -0.4592
```

So its pressure is +0.4598 GPa from the relaxed cell's -0.0020, at a volume -1.20% from it. The largest force left on an atom is 7.1 meV/Å. Its displaced cells returned these forces in eV/Å, with the shifts in Å:

```
at rest
F1 0.00212 0.00066 -0.00166
F2 -0.00322 0.00275 -0.00382
F3 -0.00311 -0.00273 0.00306
F4 0.00179 -0.00150 0.00091
F5 -0.00014 -0.00164 -0.00178
F6 -0.00082 -0.00077 0.00372
F7 -0.00292 0.00231 -0.00075
F8 0.00052 0.00057 0.00015
F9 -0.00070 0.00033 -0.00013
F10 0.00355 0.00009 0.00260
F11 -0.00070 0.00030 0.00001
F12 -0.00060 -0.00090 0.00209
F13 -0.00186 -0.00093 -0.00272
F14 0.00389 0.00283 -0.00108
F15 0.00243 -0.00239 0.00216
F16 0.00587 -0.00136 -0.00079
F17 -0.00124 0.00004 0.00007
F18 0.00033 -0.00066 0.00024
F19 0.00197 0.00031 -0.00135
F20 0.00242 0.00477 -0.00467
F21 -0.00103 -0.00088 -0.00059
F22 -0.00374 0.00025 -0.00004
F23 0.00032 0.00010 -0.00019
F24 -0.00215 -0.00010 -0.00034
F25 -0.00034 0.00002 0.00138
F26 -0.00045 -0.00027 0.00209
V1 -0.00135 -0.00120 0.00138
V2 0.00119 0.00305 0.00373
V3 0.00359 -0.00219 0.00133
V4 -0.00131 -0.00138 -0.00277
V5 -0.00364 0.00298 0.00104
Sr1 -0.00012 0.00064 -0.00028
Sr2 -0.00290 0.00034 -0.00482
Sr3 0.00233 -0.00350 0.00181

F1 moved by 0.01500 0.00002 -0.00009
F1 -0.12826 0.00436 0.08938
F2 -0.00261 0.00140 -0.00285
F3 -0.00168 -0.00078 0.00162
F4 0.00176 -0.00168 0.00024
F5 -0.00057 0.00532 0.00125
F6 0.01461 -0.00545 -0.01153
F7 -0.00301 0.00266 -0.00059
F8 -0.01142 0.00268 0.01136
F9 0.06315 -0.00002 0.00721
F10 0.00181 -0.00003 0.00252
F11 0.00033 0.00026 -0.00322
F12 -0.00055 -0.00058 0.00197
F13 -0.00275 -0.00126 -0.00483
F14 0.00232 0.00140 -0.00042
F15 0.00250 -0.00388 0.00357
F16 0.00463 0.00008 -0.00221
F17 -0.00434 -0.01534 -0.00253
F18 0.00550 0.01408 -0.00917
F19 0.00295 -0.00030 -0.00334
F20 0.00298 0.00595 -0.00689
F21 -0.00146 -0.00244 -0.00153
F22 -0.00456 0.00102 -0.00149
F23 0.00014 -0.00020 -0.00127
F24 0.00244 -0.00254 -0.00219
F25 -0.00070 -0.00018 0.00441
F26 -0.00076 -0.00156 0.00124
V1 0.00429 0.00137 -0.00659
V2 0.00100 0.00644 0.00880
V3 0.00332 -0.00149 0.00532
V4 0.06025 -0.00822 -0.08149
V5 -0.00276 0.00070 0.00684
Sr1 -0.00155 0.00283 0.00498
Sr2 -0.00533 0.00196 -0.01148
Sr3 -0.00170 -0.00661 0.00293

F1 moved by -0.01500 -0.00002 0.00009
F1 0.13011 -0.00206 -0.08650
F2 -0.00384 0.00412 -0.00479
F3 -0.00455 -0.00468 0.00449
F4 0.00182 -0.00132 0.00159
F5 0.00031 -0.00862 -0.00480
F6 -0.01580 0.00391 0.01796
F7 -0.00282 0.00194 -0.00091
F8 0.01320 -0.00168 -0.01070
F9 -0.06510 0.00054 -0.00818
F10 0.00525 0.00015 0.00263
F11 -0.00174 0.00033 0.00327
F12 -0.00065 -0.00122 0.00223
F13 -0.00099 -0.00061 -0.00062
F14 0.00547 0.00428 -0.00174
F15 0.00237 -0.00086 0.00074
F16 0.00711 -0.00281 0.00063
F17 0.00188 0.01544 0.00269
F18 -0.00477 -0.01510 0.00966
F19 0.00099 0.00092 0.00062
F20 0.00183 0.00360 -0.00245
F21 -0.00062 0.00065 0.00034
F22 -0.00292 -0.00051 0.00140
F23 0.00050 0.00041 0.00089
F24 -0.00684 0.00240 0.00156
F25 -0.00001 0.00019 -0.00164
F26 -0.00014 0.00100 0.00293
V1 -0.00704 -0.00383 0.00942
V2 0.00147 -0.00027 -0.00126
V3 0.00389 -0.00288 -0.00266
V4 -0.06071 0.00431 0.07074
V5 -0.00452 0.00526 -0.00472
Sr1 0.00119 -0.00155 -0.00555
Sr2 -0.00062 -0.00106 0.00180
Sr3 0.00625 -0.00046 0.00098

F1 moved by 0.00242 0.01480 0.00000
F1 -0.01497 -0.05376 0.00274
F2 -0.00496 0.00646 -0.00450
F3 -0.00244 -0.00169 0.00160
F4 0.00172 -0.00147 0.00119
F5 0.00204 0.00879 -0.00127
F6 -0.00078 -0.00157 0.00253
F7 -0.00353 0.00374 -0.00233
F8 0.00232 -0.00502 0.00178
F9 0.00278 -0.00466 0.00083
F10 0.00925 0.01017 0.01168
F11 -0.00049 0.00018 -0.00076
F12 -0.00117 0.00070 0.00352
F13 -0.00092 -0.00086 -0.00083
F14 0.00647 0.00707 -0.00104
F15 0.00272 -0.00159 0.00305
F16 0.00528 -0.00068 -0.00149
F17 -0.00660 0.01280 0.00896
F18 0.01151 0.00441 -0.01356
F19 0.00109 0.00055 0.00023
F20 0.00254 0.00519 -0.00488
F21 -0.00079 -0.00018 0.00016
F22 -0.00400 0.00069 -0.00028
F23 0.00031 0.00024 -0.00049
F24 -0.00377 -0.00034 0.00160
F25 0.00061 -0.00278 0.00374
F26 0.00004 0.00180 0.00287
V1 -0.00337 -0.01519 -0.00193
V2 -0.00177 0.00328 -0.00530
V3 0.00412 -0.00439 0.00138
V4 0.00118 0.02290 -0.00585
V5 -0.00346 0.00025 0.00262
Sr1 -0.00041 0.00102 -0.00249
Sr2 -0.00410 0.00179 -0.00548
Sr3 0.00351 0.00209 0.00205

F1 moved by -0.00242 -0.01480 0.00000
F1 0.02013 0.05441 -0.00736
F2 -0.00150 -0.00093 -0.00314
F3 -0.00378 -0.00377 0.00453
F4 0.00185 -0.00152 0.00064
F5 -0.00246 -0.01247 -0.00226
F6 -0.00099 0.00009 0.00506
F7 -0.00230 0.00087 0.00082
F8 -0.00114 0.00615 -0.00121
F9 -0.00435 0.00534 -0.00116
F10 -0.00195 -0.00953 -0.00616
F11 -0.00090 0.00042 0.00080
F12 -0.00002 -0.00252 0.00065
F13 -0.00279 -0.00100 -0.00456
F14 0.00132 -0.00140 -0.00114
F15 0.00212 -0.00315 0.00123
F16 0.00646 -0.00204 -0.00008
F17 0.00446 -0.01291 -0.00915
F18 -0.01047 -0.00570 0.01354
F19 0.00283 0.00007 -0.00290
F20 0.00228 0.00435 -0.00444
F21 -0.00128 -0.00157 -0.00133
F22 -0.00347 -0.00018 0.00022
F23 0.00033 -0.00004 0.00012
F24 -0.00053 0.00012 -0.00228
F25 -0.00131 0.00276 -0.00102
F26 -0.00092 -0.00232 0.00133
V1 0.00062 0.01275 0.00481
V2 0.00411 0.00289 0.01262
V3 0.00306 0.00000 0.00129
V4 -0.00492 -0.02543 0.00191
V5 -0.00383 0.00572 -0.00060
Sr1 0.00017 0.00022 0.00186
Sr2 -0.00198 -0.00066 -0.00430
Sr3 0.00112 -0.00910 0.00168

F1 moved by 0.00118 0.00563 0.01385
F1 0.06951 -0.02820 -0.18342
F2 -0.00418 0.00523 -0.00598
F3 -0.00515 -0.00636 0.00593
F4 0.00224 -0.00165 0.00280
F5 0.00065 -0.00550 -0.00812
F6 -0.01135 0.00291 0.01255
F7 -0.00185 0.00061 0.00060
F8 0.02367 -0.00430 0.03494
F9 -0.02329 0.00016 -0.02097
F10 0.00823 0.01077 0.00749
F11 -0.00228 -0.00003 0.00546
F12 -0.00109 -0.00080 0.00333
F13 0.00081 0.00028 0.00263
F14 0.00545 0.00466 -0.00245
F15 0.00200 0.00159 -0.00014
F16 0.00743 -0.00344 0.00139
F17 -0.00072 0.02109 0.00168
F18 -0.00326 -0.01306 0.00265
F19 -0.00041 0.00185 0.00324
F20 0.00048 0.00257 0.00053
F21 -0.00027 0.00108 0.00115
F22 -0.00236 -0.00083 0.00247
F23 0.00072 0.00088 0.00197
F24 -0.00599 0.00292 -0.00049
F25 0.00911 0.00827 0.01685
F26 0.00063 0.00393 0.00423
V1 -0.00666 -0.00969 0.01374
V2 -0.00350 -0.01044 -0.00858
V3 0.00299 -0.00186 -0.00790
V4 -0.06749 0.01350 0.12384
V5 -0.00390 0.00632 -0.01017
Sr1 -0.00078 -0.00425 -0.01241
Sr2 0.00284 -0.00236 0.01108
Sr3 0.00772 0.00411 0.00010

F1 moved by -0.00118 -0.00563 -0.01385
F1 -0.07288 0.02946 0.18772
F2 -0.00227 0.00028 -0.00166
F3 -0.00106 0.00092 0.00016
F4 0.00135 -0.00138 -0.00096
F5 -0.00094 0.00238 0.00456
F6 0.01056 -0.00466 -0.00628
F7 -0.00396 0.00396 -0.00203
F8 -0.02248 0.00560 -0.03525
F9 0.02170 0.00053 0.02032
F10 -0.00107 -0.01033 -0.00228
F11 0.00088 0.00061 -0.00543
F12 -0.00014 -0.00098 0.00093
F13 -0.00453 -0.00214 -0.00807
F14 0.00231 0.00098 0.00029
F15 0.00286 -0.00634 0.00451
F16 0.00428 0.00074 -0.00299
F17 -0.00145 -0.02142 -0.00168
F18 0.00417 0.01193 -0.00219
F19 0.00435 -0.00123 -0.00595
F20 0.00435 0.00702 -0.00992
F21 -0.00181 -0.00291 -0.00233
F22 -0.00513 0.00136 -0.00257
F23 -0.00007 -0.00066 -0.00234
F24 0.00167 -0.00310 -0.00027
F25 -0.00943 -0.00809 -0.01353
F26 -0.00152 -0.00446 -0.00006
V1 0.00404 0.00712 -0.01110
V2 0.00585 0.01647 0.01615
V3 0.00419 -0.00244 0.01046
V4 0.07099 -0.01666 -0.13568
V5 -0.00337 -0.00044 0.01235
Sr1 0.00042 0.00559 0.01184
Sr2 -0.00870 0.00339 -0.02066
Sr3 -0.00319 -0.01115 0.00395

F2 moved by 0.01500 0.00002 -0.00009
F1 0.00273 -0.00118 -0.00197
F2 -0.18266 0.11686 -0.08824
F3 -0.00310 -0.00205 0.00361
F4 0.00142 -0.00122 0.00187
F5 0.00934 -0.01537 -0.01145
F6 -0.00001 -0.00186 0.00300
F7 -0.00393 0.00416 -0.00210
F8 0.00039 -0.00213 -0.00093
F9 -0.00078 -0.00145 -0.00046
F10 0.00596 0.00352 0.00098
F11 -0.00128 0.00047 0.00114
F12 -0.00729 0.00323 0.01341
F13 -0.00131 -0.00125 -0.00089
F14 0.05058 0.01741 -0.00506
F15 0.01111 -0.01904 0.02420
F16 0.00524 -0.00068 -0.00112
F17 -0.00572 0.00112 -0.00212
F18 -0.00032 -0.00290 -0.00053
F19 0.00118 0.00025 0.00043
F20 0.00192 0.00444 -0.00381
F21 0.00012 0.00027 0.00045
F22 -0.00336 0.00005 0.00070
F23 0.00071 0.00154 0.00086
F24 -0.00284 -0.00327 0.00245
F25 -0.00065 -0.00130 0.00167
F26 -0.00161 0.00100 0.00472
V1 0.12541 -0.11378 0.06982
V2 0.00439 0.00665 -0.00262
V3 0.00617 -0.00597 -0.00173
V4 -0.00166 0.00527 -0.00050
V5 -0.00287 -0.00017 -0.00292
Sr1 -0.00040 0.00332 -0.00584
Sr2 -0.00776 0.00433 -0.00049
Sr3 0.00088 -0.00032 0.00352

F2 moved by -0.01500 -0.00002 0.00009
F1 0.00152 0.00250 -0.00133
F2 0.18144 -0.11926 0.08685
F3 -0.00313 -0.00341 0.00251
F4 0.00216 -0.00180 -0.00004
F5 -0.00961 0.01230 0.00814
F6 -0.00165 0.00034 0.00446
F7 -0.00192 0.00046 0.00059
F8 0.00067 0.00327 0.00123
F9 -0.00064 0.00210 0.00021
F10 0.00111 -0.00339 0.00422
F11 -0.00012 0.00012 -0.00111
F12 0.00626 -0.00508 -0.00899
F13 -0.00243 -0.00060 -0.00457
F14 -0.04239 -0.01160 0.00233
F15 -0.00666 0.01456 -0.02048
F16 0.00650 -0.00205 -0.00045
F17 0.00328 -0.00125 0.00235
F18 0.00099 0.00164 0.00102
F19 0.00278 0.00037 -0.00317
F20 0.00293 0.00512 -0.00555
F21 -0.00222 -0.00206 -0.00165
F22 -0.00412 0.00047 -0.00079
F23 -0.00007 -0.00135 -0.00124
F24 -0.00149 0.00306 -0.00311
F25 -0.00003 0.00136 0.00109
F26 0.00071 -0.00155 -0.00065
V1 -0.13372 0.11916 -0.07267
V2 -0.00194 -0.00066 0.01021
V3 0.00109 0.00163 0.00437
V4 -0.00098 -0.00804 -0.00505
V5 -0.00440 0.00618 0.00506
Sr1 0.00017 -0.00207 0.00538
Sr2 0.00211 -0.00381 -0.00923
Sr3 0.00379 -0.00671 0.00007

F2 moved by 0.00242 0.01480 0.00000
F1 0.00088 0.00426 -0.00054
F2 0.08661 -0.11564 0.06360
F3 -0.00358 -0.00336 0.00416
F4 0.00219 -0.00202 0.00039
F5 -0.01083 0.00865 0.00756
F6 -0.00094 0.00097 0.00332
F7 -0.00204 0.00064 0.00105
F8 0.00015 0.00418 0.00091
F9 -0.00018 0.00335 0.00052
F10 0.00828 0.00756 -0.00676
F11 -0.00047 0.00030 -0.00037
F12 0.00272 -0.00932 0.00362
F13 -0.00307 -0.00066 -0.00577
F14 -0.00042 -0.01071 -0.00031
F15 -0.00493 0.01163 -0.01507
F16 0.00659 -0.00203 -0.00009
F17 0.00333 0.02442 -0.00850
F18 0.00220 0.00854 0.00226
F19 0.00333 0.00002 -0.00424
F20 0.00272 0.00477 -0.00539
F21 -0.00218 -0.00260 -0.00197
F22 -0.00393 0.00015 -0.00050
F23 0.00011 -0.00074 -0.00062
F24 -0.00208 0.00398 -0.00368
F25 -0.00010 0.00277 0.00097
F26 -0.00054 -0.00375 -0.00186
V1 -0.08631 0.09108 -0.04704
V2 0.00164 -0.00099 0.01729
V3 0.00272 0.00185 0.00224
V4 -0.00210 -0.02216 -0.00376
V5 -0.00378 0.00718 0.00253
Sr1 0.00015 -0.00115 0.00620
Sr2 0.00021 -0.00245 -0.00872
Sr3 0.00361 -0.00878 -0.00140

F2 moved by -0.00242 -0.01480 0.00000
F1 0.00336 -0.00297 -0.00276
F2 -0.08869 0.12010 -0.06872
F3 -0.00263 -0.00210 0.00195
F4 0.00139 -0.00100 0.00146
F5 0.01032 -0.01183 -0.01104
F6 -0.00069 -0.00252 0.00409
F7 -0.00382 0.00401 -0.00257
F8 0.00088 -0.00307 -0.00063
F9 -0.00123 -0.00272 -0.00077
F10 -0.00142 -0.00758 0.01222
F11 -0.00094 0.00029 0.00042
F12 -0.00386 0.00758 0.00095
F13 -0.00064 -0.00119 0.00037
F14 0.00826 0.01644 -0.00176
F15 0.00986 -0.01620 0.01943
F16 0.00514 -0.00070 -0.00148
F17 -0.00586 -0.02383 0.00833
F18 -0.00159 -0.00999 -0.00185
F19 0.00059 0.00061 0.00157
F20 0.00212 0.00479 -0.00397
F21 0.00010 0.00084 0.00081
F22 -0.00355 0.00037 0.00042
F23 0.00053 0.00096 0.00025
F24 -0.00221 -0.00426 0.00308
F25 -0.00058 -0.00276 0.00181
F26 -0.00034 0.00327 0.00599
V1 0.07936 -0.09268 0.04706
V2 0.00075 0.00704 -0.01002
V3 0.00454 -0.00627 0.00030
V4 -0.00054 0.01955 -0.00177
V5 -0.00351 -0.00125 -0.00041
Sr1 -0.00039 0.00247 -0.00677
Sr2 -0.00582 0.00271 -0.00101
Sr3 0.00106 0.00184 0.00500

F2 moved by 0.00118 0.00563 0.01385
F1 0.00254 0.00121 -0.00316
F2 -0.05463 0.03513 -0.09493
F3 -0.00333 -0.00222 0.00479
F4 0.00236 -0.00258 0.00343
F5 -0.00551 0.00262 -0.00592
F6 -0.00069 -0.00076 0.00375
F7 -0.00351 0.00302 0.00023
F8 -0.00003 0.00095 0.00007
F9 -0.00095 0.00078 -0.00112
F10 0.00210 -0.00242 0.00243
F11 -0.00211 0.00039 0.00341
F12 0.00703 -0.00273 0.03893
F13 -0.00119 -0.00175 -0.00101
F14 0.00775 0.00301 -0.00613
F15 0.00380 -0.00468 0.00425
F16 0.00575 -0.00066 0.00000
F17 -0.00066 0.00024 -0.00458
F18 0.00096 0.00242 0.00003
F19 0.00151 -0.00011 -0.00018
F20 0.00185 0.00424 -0.00318
F21 -0.00151 -0.00167 0.00021
F22 -0.00307 -0.00006 0.00127
F23 0.00133 0.00301 0.00254
F24 -0.00174 -0.00164 -0.00056
F25 -0.00049 -0.00097 0.00171
F26 -0.00168 -0.00110 0.01375
V1 0.04435 -0.03678 0.05796
V2 0.00186 0.00905 -0.00007
V3 0.00822 -0.00369 -0.01081
V4 -0.00162 -0.00442 0.00014
V5 -0.00401 -0.00081 -0.00736
Sr1 -0.00020 0.00295 -0.00319
Sr2 -0.00680 0.00510 0.00255
Sr3 0.00228 -0.00512 0.00078

F2 moved by -0.00118 -0.00563 -0.01385
F1 0.00170 0.00008 -0.00016
F2 0.04816 -0.02973 0.08668
F3 -0.00288 -0.00321 0.00135
F4 0.00121 -0.00041 -0.00162
F5 0.00512 -0.00588 0.00206
F6 -0.00096 -0.00078 0.00371
F7 -0.00232 0.00159 -0.00170
F8 0.00106 0.00018 0.00025
F9 -0.00047 -0.00014 0.00085
F10 0.00502 0.00262 0.00271
F11 0.00072 0.00020 -0.00339
F12 -0.00869 0.00116 -0.03609
F13 -0.00254 -0.00012 -0.00441
F14 0.00002 0.00271 0.00405
F15 0.00106 -0.00020 0.00015
F16 0.00597 -0.00205 -0.00159
F17 -0.00189 -0.00037 0.00478
F18 -0.00032 -0.00380 0.00043
F19 0.00243 0.00073 -0.00252
F20 0.00298 0.00530 -0.00615
F21 -0.00055 -0.00007 -0.00137
F22 -0.00439 0.00055 -0.00133
F23 -0.00068 -0.00278 -0.00290
F24 -0.00255 0.00142 -0.00013
F25 -0.00018 0.00099 0.00105
F26 0.00072 0.00049 -0.00909
V1 -0.04648 0.03474 -0.05355
V2 0.00056 -0.00286 0.00754
V3 -0.00111 -0.00070 0.01345
V4 -0.00100 0.00179 -0.00569
V5 -0.00328 0.00671 0.00935
Sr1 -0.00003 -0.00166 0.00257
Sr2 0.00117 -0.00465 -0.01217
Sr3 0.00237 -0.00187 0.00289

F3 moved by 0.01500 0.00002 -0.00009
F1 0.00357 0.00111 -0.00422
F2 -0.00320 0.00227 -0.00386
F3 -0.09912 -0.06807 0.06699
F4 0.00147 -0.00134 0.00096
F5 0.00319 -0.00360 -0.00377
F6 -0.00002 -0.00092 0.00111
F7 -0.00279 0.00166 -0.00107
F8 -0.00025 0.00067 -0.00164
F9 -0.00202 0.00118 -0.00264
F10 0.00415 0.00068 0.00372
F11 -0.00015 0.00296 0.00707
F12 -0.00032 -0.00149 0.00109
F13 -0.00170 0.00037 -0.00168
F14 0.00382 0.00244 -0.00142
F15 0.00210 -0.00187 0.00089
F16 0.05179 -0.01084 0.00217
F17 -0.00140 0.00031 -0.00072
F18 0.00031 -0.00017 -0.00029
F19 0.00145 0.00175 -0.00010
F20 0.00512 0.01624 -0.01514
F21 -0.00119 -0.00097 -0.00072
F22 -0.00801 0.00509 -0.00312
F23 -0.00228 -0.00535 -0.00504
F24 -0.00385 0.00253 0.00015
F25 -0.00096 0.00211 0.00223
F26 -0.00031 0.01353 0.00569
V1 -0.00179 0.00060 0.00468
V2 0.00199 -0.00617 -0.00022
V3 0.00699 0.00183 -0.00066
V4 -0.00056 -0.00249 0.00383
V5 0.03863 0.04110 -0.04867
Sr1 -0.00149 -0.00314 0.00214
Sr2 -0.00306 -0.00007 -0.00368
Sr3 0.00987 0.00803 -0.00404

F3 moved by -0.01500 -0.00002 0.00009
F1 0.00070 0.00020 0.00087
F2 -0.00322 0.00325 -0.00374
F3 0.09063 0.06285 -0.06207
F4 0.00209 -0.00165 0.00087
F5 -0.00343 0.00030 0.00009
F6 -0.00165 -0.00061 0.00633
F7 -0.00305 0.00297 -0.00039
F8 0.00129 0.00046 0.00188
F9 0.00059 -0.00054 0.00234
F10 0.00293 -0.00054 0.00149
F11 -0.00141 -0.00229 -0.00697
F12 -0.00090 -0.00030 0.00312
F13 -0.00205 -0.00224 -0.00372
F14 0.00396 0.00323 -0.00074
F15 0.00276 -0.00289 0.00344
F16 -0.04244 0.00975 -0.00483
F17 -0.00107 -0.00023 0.00088
F18 0.00034 -0.00117 0.00075
F19 0.00260 -0.00117 -0.00260
F20 0.00172 -0.00587 0.00459
F21 -0.00087 -0.00074 -0.00044
F22 0.00187 -0.00659 0.00468
F23 0.00288 0.00565 0.00456
F24 -0.00046 -0.00272 -0.00083
F25 0.00032 -0.00227 0.00055
F26 -0.00048 -0.01478 -0.00167
V1 -0.00101 -0.00303 -0.00196
V2 0.00035 0.01247 0.00753
V3 0.00036 -0.00635 0.00332
V4 -0.00202 -0.00023 -0.00927
V5 -0.04568 -0.03606 0.05330
Sr1 0.00097 0.00449 -0.00285
Sr2 -0.00275 0.00078 -0.00594
Sr3 -0.00390 -0.01418 0.00748

F3 moved by 0.00242 0.01480 0.00000
F1 0.00426 0.00145 -0.00644
F2 -0.00254 0.00194 -0.00304
F3 -0.08135 -0.12539 0.08437
F4 0.00138 -0.00104 0.00154
F5 0.00140 -0.00526 -0.00462
F6 0.00074 -0.00095 -0.00100
F7 -0.00247 0.00106 -0.00045
F8 -0.00076 0.00064 -0.00292
F9 -0.00239 0.00145 -0.00403
F10 0.00387 0.00194 0.00340
F11 0.00079 0.00377 0.01059
F12 -0.00058 -0.00131 0.00198
F13 -0.00087 0.00214 -0.00032
F14 0.00366 0.00247 -0.00118
F15 0.00204 -0.00179 0.00071
F16 0.02478 -0.01709 0.00514
F17 -0.00155 -0.00006 -0.00105
F18 0.00036 -0.00003 -0.00064
F19 0.00051 0.00351 0.00109
F20 0.01270 0.01742 -0.02233
F21 -0.00066 -0.00002 -0.00036
F22 -0.01000 0.01240 -0.01543
F23 -0.00390 -0.01046 -0.00114
F24 -0.00366 0.00367 0.00009
F25 -0.00049 0.02238 0.00143
F26 0.00887 0.02347 0.00547
V1 -0.00198 0.00205 0.00392
V2 -0.00100 -0.02206 -0.00293
V3 0.00740 0.00163 -0.00566
V4 -0.00101 -0.00254 0.00945
V5 0.03430 0.08370 -0.05384
Sr1 -0.00155 -0.00731 0.00386
Sr2 -0.00305 -0.00089 -0.00350
Sr3 0.01268 0.00908 -0.00215

F3 moved by -0.00242 -0.01480 0.00000
F1 0.00000 -0.00014 0.00307
F2 -0.00390 0.00358 -0.00457
F3 0.07727 0.12190 -0.08305
F4 0.00220 -0.00199 0.00030
F5 -0.00168 0.00197 0.00112
F6 -0.00238 -0.00058 0.00844
F7 -0.00337 0.00355 -0.00104
F8 0.00178 0.00050 0.00322
F9 0.00097 -0.00080 0.00374
F10 0.00320 -0.00175 0.00177
F11 -0.00213 -0.00312 -0.01038
F12 -0.00063 -0.00049 0.00223
F13 -0.00284 -0.00399 -0.00507
F14 0.00412 0.00322 -0.00097
F15 0.00283 -0.00299 0.00363
F16 -0.01305 0.01485 -0.00714
F17 -0.00094 0.00009 0.00121
F18 0.00030 -0.00129 0.00110
F19 0.00341 -0.00287 -0.00378
F20 -0.00761 -0.00796 0.01316
F21 -0.00141 -0.00174 -0.00081
F22 0.00269 -0.01226 0.01586
F23 0.00454 0.01068 0.00062
F24 -0.00063 -0.00385 -0.00080
F25 -0.00026 -0.02187 0.00130
F26 -0.01005 -0.02467 -0.00126
V1 -0.00074 -0.00448 -0.00130
V2 0.00335 0.02805 0.01037
V3 -0.00014 -0.00592 0.00829
V4 -0.00160 -0.00015 -0.01492
V5 -0.04498 -0.08058 0.06091
Sr1 0.00129 0.00861 -0.00447
Sr2 -0.00275 0.00154 -0.00611
Sr3 -0.00690 -0.01509 0.00537

F3 moved by 0.00118 0.00563 0.01385
F1 0.00164 -0.00018 -0.00003
F2 -0.00245 0.00337 -0.00225
F3 0.02448 0.01860 -0.08137
F4 0.00150 -0.00042 0.00133
F5 -0.00072 0.00005 0.00284
F6 -0.00199 -0.00074 0.00705
F7 -0.00235 0.00219 0.00124
F8 0.00132 0.00027 0.00212
F9 0.00006 -0.00075 0.00163
F10 0.00298 0.00050 0.00124
F11 0.00224 0.00550 0.00405
F12 -0.00208 0.00070 0.00655
F13 -0.00293 -0.00101 -0.00523
F14 0.00427 0.00389 0.00001
F15 0.00336 -0.00353 0.00515
F16 -0.00169 -0.00046 -0.00766
F17 -0.00119 -0.00150 0.00196
F18 0.00025 -0.00140 0.00106
F19 0.00283 -0.00017 -0.00320
F20 -0.00368 -0.00674 -0.00104
F21 -0.00040 0.00071 0.00070
F22 -0.00052 -0.01029 0.00508
F23 -0.00227 0.00167 0.01129
F24 -0.00151 -0.00060 -0.00106
F25 -0.00083 0.00123 -0.00088
F26 0.00410 0.00572 -0.00577
V1 -0.00246 -0.00433 -0.01038
V2 0.00131 0.00211 0.00950
V3 0.00272 -0.00904 -0.00811
V4 -0.00152 0.00224 -0.01089
V5 -0.02928 -0.01445 0.07731
Sr1 0.00058 0.00351 -0.00296
Sr2 -0.00283 -0.00025 -0.00709
Sr3 0.00702 0.00354 0.00784

F3 moved by -0.00118 -0.00563 -0.01385
F1 0.00258 0.00151 -0.00326
F2 -0.00401 0.00212 -0.00540
F3 -0.02959 -0.02243 0.08682
F4 0.00207 -0.00258 0.00049
F5 0.00042 -0.00331 -0.00643
F6 0.00036 -0.00079 0.00037
F7 -0.00349 0.00242 -0.00275
F8 -0.00029 0.00087 -0.00183
F9 -0.00147 0.00141 -0.00189
F10 0.00414 -0.00033 0.00399
F11 -0.00350 -0.00477 -0.00393
F12 0.00089 -0.00251 -0.00239
F13 -0.00080 -0.00085 -0.00019
F14 0.00350 0.00176 -0.00218
F15 0.00149 -0.00123 -0.00087
F16 0.01352 -0.00226 0.00594
F17 -0.00130 0.00161 -0.00184
F18 0.00040 0.00008 -0.00059
F19 0.00111 0.00080 0.00050
F20 0.00853 0.01626 -0.00840
F21 -0.00167 -0.00246 -0.00188
F22 -0.00693 0.01073 -0.00519
F23 0.00275 -0.00153 -0.01125
F24 -0.00279 0.00038 0.00039
F25 0.00015 -0.00126 0.00364
F26 -0.00505 -0.00634 0.01002
V1 -0.00022 0.00194 0.01322
V2 0.00108 0.00402 -0.00208
V3 0.00445 0.00464 0.01081
V4 -0.00109 -0.00504 0.00540
V5 0.02102 0.01910 -0.07475
Sr1 -0.00083 -0.00227 0.00243
Sr2 -0.00297 0.00096 -0.00256
Sr3 -0.00251 -0.01070 -0.00434

F4 moved by 0.01500 0.00002 -0.00009
F1 0.00209 0.00060 -0.00114
F2 -0.00359 0.00322 -0.00338
F3 -0.00342 -0.00310 0.00293
F4 -0.19270 0.10626 -0.06744
F5 -0.00040 -0.00104 -0.00122
F6 0.00062 -0.00122 0.00189
F7 0.01147 -0.01714 0.01923
F8 0.00040 -0.00099 -0.00086
F9 -0.00077 0.00017 0.00013
F10 0.00415 -0.00032 0.00493
F11 0.01960 -0.00261 -0.01517
F12 -0.00830 0.00096 0.00925
F13 -0.00004 0.00230 -0.00538
F14 0.00477 0.00393 -0.00016
F15 0.00223 -0.00053 -0.00197
F16 0.00656 -0.00232 -0.00115
F17 -0.00138 0.00062 0.00020
F18 -0.00003 -0.00208 0.00089
F19 -0.00043 -0.00331 0.00491
F20 0.00094 0.00228 -0.00405
F21 0.03263 0.01318 0.01119
F22 -0.00213 -0.00252 0.00099
F23 -0.00663 -0.00581 -0.00511
F24 -0.00329 0.00013 0.00152
F25 -0.00202 0.00039 0.00292
F26 -0.00092 -0.00200 0.00157
V1 0.00071 -0.00688 0.00103
V2 0.00775 0.00514 -0.00348
V3 0.14322 -0.09726 0.05058
V4 -0.00117 0.00002 -0.00233
V5 -0.00386 0.00889 0.00360
Sr1 -0.00385 0.00379 0.00331
Sr2 -0.00319 0.00241 -0.01084
Sr3 0.00097 -0.00522 0.00265

F4 moved by -0.01500 -0.00002 0.00009
F1 0.00214 0.00072 -0.00214
F2 -0.00285 0.00228 -0.00426
F3 -0.00280 -0.00236 0.00319
F4 0.18709 -0.10126 0.06426
F5 0.00011 -0.00223 -0.00233
F6 -0.00227 -0.00032 0.00556
F7 -0.01683 0.02120 -0.02037
F8 0.00065 0.00211 0.00118
F9 -0.00063 0.00048 -0.00038
F10 0.00298 0.00048 0.00032
F11 -0.02070 0.00294 0.01492
F12 0.00693 -0.00257 -0.00539
F13 -0.00368 -0.00414 -0.00002
F14 0.00304 0.00175 -0.00198
F15 0.00267 -0.00424 0.00629
F16 0.00519 -0.00042 -0.00042
F17 -0.00111 -0.00055 -0.00005
F18 0.00068 0.00075 -0.00041
F19 0.00442 0.00393 -0.00763
F20 0.00390 0.00725 -0.00530
F21 -0.03418 -0.01457 -0.01185
F22 -0.00537 0.00304 -0.00109
F23 0.00719 0.00622 0.00474
F24 -0.00102 -0.00033 -0.00217
F25 0.00134 -0.00036 -0.00007
F26 0.00003 0.00142 0.00261
V1 -0.00348 0.00449 0.00178
V2 -0.00540 0.00109 0.01070
V3 -0.12767 0.08448 -0.04323
V4 -0.00145 -0.00275 -0.00324
V5 -0.00344 -0.00292 -0.00152
Sr1 0.00339 -0.00219 -0.00376
Sr2 -0.00261 -0.00169 0.00108
Sr3 0.00371 -0.00181 0.00101

F4 moved by 0.00242 0.01480 0.00000
F1 0.00193 0.00070 -0.00172
F2 -0.00301 0.00228 -0.00471
F3 -0.00300 -0.00232 0.00399
F4 0.07255 -0.11125 0.03760
F5 0.00013 -0.00224 -0.00206
F6 -0.00286 0.00058 0.00681
F7 -0.01081 0.01169 -0.01190
F8 0.00072 0.00229 0.00140
F9 -0.00043 0.00040 0.00005
F10 0.00255 0.00070 -0.00052
F11 -0.00756 -0.00085 0.00802
F12 -0.00079 -0.00326 -0.01529
F13 0.00205 0.00277 -0.01140
F14 0.00343 0.00193 -0.00185
F15 0.00322 -0.00528 0.00716
F16 0.00558 0.00011 0.00058
F17 -0.00132 -0.00072 0.00036
F18 0.00074 0.00131 -0.00059
F19 0.00302 0.00438 -0.00905
F20 0.00482 0.00981 -0.00644
F21 0.00001 -0.01672 0.00042
F22 -0.00686 0.00586 -0.00158
F23 -0.00042 0.03412 0.00778
F24 -0.00074 -0.00077 -0.00264
F25 -0.00012 -0.00266 0.00057
F26 0.00020 0.00423 0.00363
V1 -0.00426 0.00677 0.00279
V2 -0.00118 0.00166 0.01729
V3 -0.04967 0.06746 -0.01479
V4 -0.00119 -0.00398 -0.00507
V5 -0.00398 -0.01372 -0.00768
Sr1 -0.00284 0.00730 -0.00061
Sr2 -0.00242 -0.00179 0.00045
Sr3 0.00246 -0.00082 -0.00098

F4 moved by -0.00242 -0.01480 0.00000
F1 0.00230 0.00061 -0.00158
F2 -0.00345 0.00324 -0.00294
F3 -0.00322 -0.00310 0.00212
F4 -0.07158 0.10878 -0.03706
F5 -0.00041 -0.00105 -0.00151
F6 0.00117 -0.00210 0.00071
F7 0.00492 -0.00723 0.01034
F8 0.00032 -0.00114 -0.00106
F9 -0.00097 0.00025 -0.00030
F10 0.00454 -0.00052 0.00568
F11 0.00610 0.00161 -0.00812
F12 -0.00035 0.00155 0.01939
F13 -0.00562 -0.00457 0.00578
F14 0.00434 0.00373 -0.00033
F15 0.00162 0.00047 -0.00282
F16 0.00612 -0.00278 -0.00217
F17 -0.00117 0.00076 -0.00023
F18 -0.00008 -0.00261 0.00105
F19 0.00091 -0.00368 0.00616
F20 0.00005 -0.00022 -0.00294
F21 -0.00234 0.01454 -0.00178
F22 -0.00065 -0.00532 0.00146
F23 0.00138 -0.03493 -0.00815
F24 -0.00354 0.00055 0.00192
F25 -0.00057 0.00264 0.00224
F26 -0.00109 -0.00477 0.00054
V1 0.00153 -0.00910 0.00008
V2 0.00354 0.00454 -0.00970
V3 0.05992 -0.07220 0.01920
V4 -0.00143 0.00124 -0.00054
V5 -0.00326 0.01952 0.00987
Sr1 0.00208 -0.00504 0.00017
Sr2 -0.00338 0.00244 -0.01006
Sr3 0.00220 -0.00618 0.00457

F4 moved by 0.00118 0.00563 0.01385
F1 0.00144 0.00103 0.00011
F2 -0.00224 0.00193 -0.00143
F3 -0.00303 -0.00201 0.00361
F4 -0.03494 0.00318 -0.06083
F5 -0.00091 -0.00002 0.00126
F6 -0.00129 -0.00016 0.00434
F7 -0.00086 -0.00070 -0.00068
F8 0.00083 0.00105 0.00051
F9 -0.00027 0.00049 0.00116
F10 0.00452 -0.00062 0.00507
F11 -0.00256 0.00121 -0.00211
F12 0.00327 -0.01197 0.02356
F13 -0.00360 -0.00330 -0.00272
F14 0.00346 0.00201 -0.00007
F15 0.00238 -0.00191 0.00622
F16 0.00558 -0.00049 -0.00038
F17 -0.00078 0.00143 0.00056
F18 0.00022 -0.00097 0.00065
F19 0.00235 -0.00309 0.00008
F20 0.00343 0.00637 -0.00624
F21 0.01190 -0.00343 0.00190
F22 -0.00525 0.00252 -0.00131
F23 -0.00191 0.01319 -0.00145
F24 -0.00292 -0.00041 0.00132
F25 -0.00224 -0.00219 0.00757
F26 -0.00057 -0.00051 0.00270
V1 -0.00132 -0.00288 -0.00966
V2 0.00271 0.00886 -0.00173
V3 0.03427 -0.00839 0.03639
V4 -0.00124 -0.00357 -0.00580
V5 -0.00358 -0.00310 -0.00015
Sr1 -0.00600 0.00943 0.00816
Sr2 -0.00324 0.00215 -0.00737
Sr3 0.00234 -0.00517 -0.00323

F4 moved by -0.00118 -0.00563 -0.01385
F1 0.00280 0.00029 -0.00343
F2 -0.00420 0.00358 -0.00620
F3 -0.00319 -0.00344 0.00253
F4 0.03933 -0.00659 0.06320
F5 0.00063 -0.00326 -0.00482
F6 -0.00036 -0.00137 0.00311
F7 -0.00499 0.00542 -0.00077
F8 0.00020 0.00010 -0.00020
F9 -0.00114 0.00016 -0.00143
F10 0.00257 0.00081 0.00012
F11 0.00103 -0.00060 0.00241
F12 -0.00419 0.00962 -0.01895
F13 -0.00011 0.00144 -0.00267
F14 0.00431 0.00365 -0.00210
F15 0.00246 -0.00286 -0.00177
F16 0.00615 -0.00223 -0.00120
F17 -0.00171 -0.00136 -0.00042
F18 0.00043 -0.00035 -0.00019
F19 0.00159 0.00377 -0.00281
F20 0.00141 0.00319 -0.00310
F21 -0.01354 0.00150 -0.00304
F22 -0.00224 -0.00199 0.00123
F23 0.00261 -0.01299 0.00122
F24 -0.00136 0.00021 -0.00202
F25 0.00165 0.00227 -0.00505
F26 -0.00032 -0.00001 0.00150
V1 -0.00144 0.00058 0.01242
V2 -0.00037 -0.00285 0.00920
V3 -0.02839 0.00469 -0.03500
V4 -0.00138 0.00081 0.00028
V5 -0.00371 0.00900 0.00219
Sr1 0.00562 -0.00793 -0.00882
Sr2 -0.00256 -0.00148 -0.00223
Sr3 0.00235 -0.00181 0.00684

F5 moved by 0.01500 0.00002 -0.00009
F1 0.00164 0.00301 -0.00167
F2 0.00641 -0.00969 -0.00535
F3 0.00019 -0.00170 0.00176
F4 0.00153 -0.00119 -0.00004
F5 -0.05897 0.03400 0.06936
F6 -0.00049 -0.00020 0.00397
F7 -0.00258 0.00208 -0.00146
F8 0.00024 0.00082 0.00029
F9 0.00341 -0.00272 0.00352
F10 0.00372 -0.00031 0.00369
F11 0.00081 0.00030 -0.00366
F12 0.00030 -0.00734 -0.00633
F13 -0.00194 -0.00102 -0.00302
F14 -0.00078 0.00907 0.00673
F15 -0.00131 0.00010 0.00211
F16 0.00380 -0.00017 -0.00237
F17 0.00926 0.00601 -0.01138
F18 0.00044 -0.00114 0.00042
F19 0.00196 0.00030 -0.00160
F20 0.00291 0.00547 -0.00552
F21 -0.00099 -0.00101 -0.00140
F22 -0.00414 0.00067 -0.00060
F23 -0.00012 -0.00105 -0.00155
F24 -0.00170 -0.00169 0.00045
F25 -0.00007 -0.00118 0.00126
F26 -0.00038 -0.00014 0.00287
V1 0.04227 -0.02419 -0.05586
V2 0.00087 0.00490 0.00290
V3 0.00105 -0.00147 0.00886
V4 -0.00497 -0.00641 -0.00494
V5 -0.00285 0.00085 0.00365
Sr1 -0.00009 -0.00032 0.00148
Sr2 -0.00395 0.00284 -0.00582
Sr3 0.00447 -0.00753 -0.00075

F5 moved by -0.01500 -0.00002 0.00009
F1 0.00255 -0.00171 -0.00162
F2 -0.01264 0.01495 -0.00229
F3 -0.00644 -0.00376 0.00446
F4 0.00205 -0.00182 0.00188
F5 0.05922 -0.03705 -0.07199
F6 -0.00114 -0.00133 0.00345
F7 -0.00326 0.00254 -0.00003
F8 0.00078 0.00031 0.00001
F9 -0.00485 0.00345 -0.00382
F10 0.00338 0.00049 0.00151
F11 -0.00223 0.00030 0.00372
F12 -0.00158 0.00557 0.01065
F13 -0.00178 -0.00084 -0.00240
F14 0.00865 -0.00342 -0.00903
F15 0.00617 -0.00495 0.00220
F16 0.00793 -0.00256 0.00078
F17 -0.01149 -0.00586 0.01106
F18 0.00021 -0.00017 0.00005
F19 0.00198 0.00033 -0.00110
F20 0.00192 0.00407 -0.00382
F21 -0.00108 -0.00076 0.00023
F22 -0.00333 -0.00017 0.00053
F23 0.00077 0.00128 0.00119
F24 -0.00260 0.00149 -0.00114
F25 -0.00061 0.00122 0.00151
F26 -0.00052 -0.00041 0.00132
V1 -0.04606 0.02176 0.05814
V2 0.00153 0.00120 0.00454
V3 0.00618 -0.00291 -0.00629
V4 0.00242 0.00359 -0.00058
V5 -0.00440 0.00513 -0.00161
Sr1 -0.00016 0.00163 -0.00207
Sr2 -0.00188 -0.00217 -0.00380
Sr3 0.00026 0.00055 0.00441

F5 moved by 0.00242 0.01480 0.00000
F1 0.00897 0.01074 -0.01043
F2 -0.01524 0.01317 -0.00339
F3 -0.00448 -0.00589 0.00614
F4 0.00235 -0.00214 0.00273
F5 0.02462 -0.11003 -0.10118
F6 0.00042 -0.00123 0.00185
F7 -0.00308 0.00296 0.00094
F8 -0.00151 0.00067 -0.00154
F9 -0.00401 0.00382 -0.00440
F10 0.00225 0.00230 -0.00013
F11 -0.00357 0.00030 0.00729
F12 -0.00995 0.00406 0.01948
F13 -0.00187 -0.00052 -0.00241
F14 0.00903 0.01687 0.01183
F15 0.00561 -0.01133 0.00597
F16 0.00798 -0.00433 0.00205
F17 0.00047 -0.00868 -0.00650
F18 0.00099 0.00327 -0.00097
F19 0.00177 0.00077 -0.00118
F20 0.00192 0.00378 -0.00386
F21 -0.00097 -0.00123 0.00063
F22 -0.00295 -0.00067 0.00074
F23 0.00111 0.00198 0.00192
F24 -0.00302 0.00334 -0.00144
F25 -0.00069 0.00417 0.00214
F26 -0.00079 -0.00060 0.00025
V1 -0.01162 0.07106 0.06770
V2 0.00292 -0.00425 0.00629
V3 0.00770 -0.00305 -0.01254
V4 -0.00405 -0.00182 0.01145
V5 -0.00517 0.00822 -0.00318
Sr1 -0.00027 0.00325 -0.00229
Sr2 -0.00304 -0.01044 -0.00348
Sr3 -0.00187 0.01141 0.00952

F5 moved by -0.00242 -0.01480 0.00000
F1 -0.00452 -0.00905 0.00691
F2 0.00905 -0.00782 -0.00414
F3 -0.00175 0.00039 -0.00003
F4 0.00122 -0.00085 -0.00089
F5 -0.02552 0.10616 0.10019
F6 -0.00205 -0.00032 0.00557
F7 -0.00277 0.00167 -0.00244
F8 0.00251 0.00045 0.00182
F9 0.00254 -0.00313 0.00408
F10 0.00485 -0.00211 0.00533
F11 0.00215 0.00029 -0.00719
F12 0.00877 -0.00579 -0.01527
F13 -0.00185 -0.00133 -0.00300
F14 -0.00138 -0.01159 -0.01452
F15 -0.00068 0.00647 -0.00155
F16 0.00375 0.00158 -0.00366
F17 -0.00294 0.00858 0.00663
F18 -0.00032 -0.00459 0.00142
F19 0.00216 -0.00014 -0.00151
F20 0.00291 0.00577 -0.00549
F21 -0.00109 -0.00051 -0.00178
F22 -0.00453 0.00118 -0.00082
F23 -0.00046 -0.00177 -0.00230
F24 -0.00128 -0.00351 0.00075
F25 0.00001 -0.00410 0.00064
F26 -0.00010 0.00008 0.00394
V1 0.00965 -0.07355 -0.06786
V2 -0.00051 0.01025 0.00112
V3 -0.00047 -0.00136 0.01511
V4 0.00136 -0.00075 -0.01679
V5 -0.00211 -0.00226 0.00530
Sr1 0.00003 -0.00194 0.00168
Sr2 -0.00276 0.01110 -0.00614
Sr3 0.00608 -0.01754 -0.00507

F5 moved by 0.00118 0.00563 0.01385
F1 0.00741 0.00442 -0.01152
F2 -0.01671 0.01667 -0.01096
F3 -0.00531 -0.00632 0.00995
F4 0.00252 -0.00208 0.00471
F5 0.06949 -0.14253 -0.23450
F6 -0.00014 -0.00201 0.00351
F7 -0.00324 0.00349 0.00245
F8 -0.00136 -0.00058 -0.00088
F9 -0.00379 0.00197 -0.00661
F10 0.00150 0.00166 -0.00218
F11 -0.00554 0.00088 0.01199
F12 -0.01297 0.01187 0.03141
F13 -0.00132 -0.00121 -0.00115
F14 0.01444 0.02156 0.00333
F15 0.00750 -0.01340 0.02552
F16 0.01269 -0.00577 0.01321
F17 -0.00974 -0.01364 -0.00014
F18 0.00077 0.00202 -0.00113
F19 0.00158 0.00021 -0.00017
F20 0.00032 0.00110 -0.00048
F21 -0.00010 0.00008 0.00266
F22 -0.00093 -0.00246 0.00332
F23 0.00285 0.00581 0.00599
F24 -0.00279 0.00410 -0.00335
F25 -0.00106 0.00500 0.00203
F26 0.00003 -0.00388 0.00129
V1 -0.05231 0.10028 0.17608
V2 0.00304 -0.00033 0.00702
V3 0.01004 -0.00731 -0.02540
V4 -0.00210 0.00647 0.01087
V5 -0.01137 0.01338 -0.01781
Sr1 -0.00031 0.00682 -0.01010
Sr2 -0.00294 -0.01087 -0.00061
Sr3 -0.00016 0.00453 0.01168

F5 moved by -0.00118 -0.00563 -0.01385
F1 -0.00322 -0.00321 0.00824
F2 0.01040 -0.01128 0.00352
F3 -0.00089 0.00083 -0.00387
F4 0.00105 -0.00091 -0.00290
F5 -0.07610 0.14807 0.24529
F6 -0.00154 0.00048 0.00399
F7 -0.00257 0.00108 -0.00393
F8 0.00244 0.00172 0.00124
F9 0.00244 -0.00141 0.00636
F10 0.00557 -0.00146 0.00733
F11 0.00415 -0.00030 -0.01196
F12 0.01196 -0.01392 -0.02767
F13 -0.00242 -0.00064 -0.00431
F14 -0.00696 -0.01631 -0.00546
F15 -0.00288 0.00907 -0.02171
F16 -0.00088 0.00296 -0.01445
F17 0.00723 0.01383 0.00058
F18 -0.00013 -0.00340 0.00163
F19 0.00237 0.00043 -0.00255
F20 0.00451 0.00844 -0.00886
F21 -0.00197 -0.00180 -0.00384
F22 -0.00653 0.00296 -0.00340
F23 -0.00221 -0.00564 -0.00639
F24 -0.00151 -0.00426 0.00262
F25 0.00036 -0.00491 0.00072
F26 -0.00093 0.00334 0.00284
V1 0.05686 -0.11282 -0.18877
V2 -0.00060 0.00629 0.00054
V3 -0.00294 0.00295 0.02817
V4 -0.00047 -0.00904 -0.01668
V5 0.00400 -0.00729 0.02000
Sr1 0.00008 -0.00560 0.00956
Sr2 -0.00286 0.01163 -0.00906
Sr3 0.00417 -0.00993 -0.00681

F6 moved by 0.01500 0.00002 -0.00009
F1 0.01725 -0.00168 -0.01380
F2 -0.00240 0.00250 -0.00364
F3 -0.00229 -0.00125 0.00109
F4 0.00327 -0.00383 0.00123
F5 0.00017 -0.00043 -0.00154
F6 -0.12401 0.03431 0.13220
F7 -0.00221 0.00154 0.00086
F8 0.04790 -0.00655 0.00093
F9 -0.00600 0.00095 0.00502
F10 0.00226 -0.00041 -0.00081
F11 -0.00043 0.00016 -0.00097
F12 -0.00124 -0.00096 0.00432
F13 -0.00330 -0.00142 -0.00581
F14 0.00404 0.00233 -0.00069
F15 0.00745 -0.00659 0.00740
F16 0.00478 -0.00026 -0.00191
F17 0.00124 0.01264 -0.00628
F18 -0.00389 -0.01060 -0.00140
F19 0.00400 -0.00040 -0.00618
F20 0.00499 0.00467 -0.00128
F21 -0.00308 -0.00429 -0.00046
F22 -0.00623 0.00297 -0.00416
F23 0.00007 0.00036 -0.00027
F24 -0.00085 -0.00099 -0.00248
F25 -0.00073 -0.00120 -0.00001
F26 -0.00085 -0.00131 0.00084
V1 -0.00743 -0.00298 -0.00378
V2 0.00093 0.00583 0.01279
V3 0.00363 0.00078 -0.00086
V4 0.05668 -0.01517 -0.10689
V5 0.00038 -0.00069 0.00712
Sr1 0.00968 -0.00649 -0.01125
Sr2 -0.00485 0.00357 -0.00651
Sr3 0.00103 -0.00517 0.00720

F6 moved by -0.01500 -0.00002 0.00009
F1 -0.01320 0.00306 0.01068
F2 -0.00404 0.00301 -0.00400
F3 -0.00392 -0.00420 0.00502
F4 0.00035 0.00077 0.00061
F5 -0.00047 -0.00284 -0.00201
F6 0.12257 -0.03638 -0.12921
F7 -0.00362 0.00307 -0.00235
F8 -0.04714 0.00803 -0.00010
F9 0.00428 -0.00029 -0.00538
F10 0.00485 0.00060 0.00600
F11 -0.00096 0.00043 0.00099
F12 0.00004 -0.00085 -0.00013
F13 -0.00044 -0.00044 0.00037
F14 0.00374 0.00333 -0.00147
F15 -0.00249 0.00171 -0.00301
F16 0.00695 -0.00246 0.00034
F17 -0.00357 -0.01246 0.00638
F18 0.00467 0.00924 0.00184
F19 -0.00003 0.00101 0.00339
F20 -0.00016 0.00494 -0.00816
F21 0.00099 0.00258 -0.00068
F22 -0.00129 -0.00242 0.00405
F23 0.00057 -0.00016 -0.00010
F24 -0.00343 0.00077 0.00177
F25 0.00007 0.00122 0.00277
F26 -0.00004 0.00077 0.00335
V1 0.00463 0.00058 0.00653
V2 0.00141 0.00029 -0.00528
V3 0.00353 -0.00515 0.00349
V4 -0.05979 0.01304 0.10617
V5 -0.00762 0.00663 -0.00506
Sr1 -0.00923 0.00725 0.00988
Sr2 -0.00091 -0.00290 -0.00314
Sr3 0.00367 -0.00184 -0.00353

F6 moved by 0.00242 0.01480 0.00000
F1 0.00010 0.00019 0.00072
F2 -0.00418 0.00463 -0.00446
F3 -0.00313 -0.00265 0.00284
F4 0.00157 -0.00045 0.00107
F5 0.00046 -0.00197 -0.00289
F6 0.01366 -0.04307 -0.01462
F7 -0.00398 0.00530 -0.00237
F8 0.00246 -0.00614 -0.00105
F9 0.00129 -0.00399 0.00352
F10 0.00416 0.00038 0.00456
F11 -0.00099 0.00086 0.00073
F12 -0.00055 0.00044 0.00218
F13 -0.00115 -0.00094 -0.00101
F14 0.00509 0.00514 -0.00119
F15 0.00027 0.00021 0.00007
F16 0.00571 -0.00127 -0.00096
F17 0.00515 0.00706 -0.01338
F18 -0.00589 0.01170 0.01300
F19 0.00138 0.00043 0.00025
F20 0.00089 0.00284 -0.00573
F21 0.00023 0.00988 0.00225
F22 -0.00390 0.00014 -0.00152
F23 0.00086 0.00169 -0.00020
F24 -0.00260 0.00021 0.00088
F25 -0.00028 0.00015 0.00186
F26 -0.00047 -0.00031 0.00203
V1 -0.00271 -0.00832 0.00449
V2 0.00098 0.00270 -0.00049
V3 0.00236 -0.01143 0.00090
V4 -0.00520 0.02343 0.00959
V5 -0.00251 0.00268 0.00261
Sr1 -0.00752 0.00691 0.00315
Sr2 -0.00390 -0.00401 -0.00746
Sr3 0.00232 -0.00249 0.00065

F6 moved by -0.00242 -0.01480 0.00000
F1 0.00440 0.00112 -0.00428
F2 -0.00226 0.00087 -0.00317
F3 -0.00308 -0.00279 0.00326
F4 0.00199 -0.00254 0.00075
F5 -0.00075 -0.00127 -0.00065
F6 -0.01625 0.04237 0.02380
F7 -0.00185 -0.00070 0.00089
F8 -0.00121 0.00722 0.00142
F9 -0.00261 0.00460 -0.00383
F10 0.00294 -0.00021 0.00063
F11 -0.00040 -0.00027 -0.00073
F12 -0.00066 -0.00224 0.00204
F13 -0.00259 -0.00092 -0.00445
F14 0.00268 0.00052 -0.00097
F15 0.00464 -0.00501 0.00429
F16 0.00602 -0.00144 -0.00063
F17 -0.00780 -0.00709 0.01396
F18 0.00625 -0.01280 -0.01207
F19 0.00257 0.00019 -0.00297
F20 0.00396 0.00669 -0.00361
F21 -0.00229 -0.01203 -0.00354
F22 -0.00359 0.00037 0.00140
F23 -0.00023 -0.00150 -0.00020
F24 -0.00168 -0.00043 -0.00159
F25 -0.00040 -0.00012 0.00089
F26 -0.00042 -0.00025 0.00214
V1 -0.00002 0.00588 -0.00179
V2 0.00142 0.00343 0.00801
V3 0.00487 0.00710 0.00178
V4 0.00344 -0.02678 -0.01748
V5 -0.00475 0.00328 -0.00046
Sr1 0.00723 -0.00548 -0.00367
Sr2 -0.00193 0.00474 -0.00222
Sr3 0.00232 -0.00454 0.00305

F6 moved by 0.00118 0.00563 0.01385
F1 -0.01260 0.00169 0.00999
F2 -0.00427 0.00324 -0.00390
F3 -0.00547 -0.00670 0.00812
F4 0.00005 0.00196 0.00048
F5 0.00032 -0.00356 -0.00178
F6 0.12713 -0.05452 -0.24994
F7 -0.00473 0.00528 -0.00470
F8 -0.02588 0.00089 -0.01644
F9 0.01921 -0.00042 0.02251
F10 0.00581 0.00076 0.00903
F11 -0.00133 0.00065 0.00214
F12 0.00110 -0.00088 -0.00274
F13 0.00111 0.00029 0.00443
F14 0.00386 0.00421 -0.00156
F15 -0.00104 0.00018 -0.00487
F16 0.00865 -0.00480 0.00255
F17 -0.00829 -0.01912 0.00099
F18 -0.00369 0.01988 0.00329
F19 -0.00087 0.00181 0.00544
F20 0.00603 -0.00417 0.00780
F21 0.00134 0.01227 0.00038
F22 -0.00102 -0.00407 0.00622
F23 0.00040 -0.00078 -0.00060
F24 -0.00461 0.00248 0.00503
F25 0.00014 0.00254 0.00438
F26 0.00032 0.00253 0.00531
V1 0.00545 0.00132 0.00806
V2 0.00103 -0.00359 -0.01536
V3 0.00262 -0.01144 0.00592
V4 -0.09662 0.04284 0.21580
V5 -0.00591 0.01488 -0.01574
Sr1 -0.00630 0.00276 0.00510
Sr2 -0.00428 -0.00935 -0.00366
Sr3 0.00231 0.00091 -0.01165

F6 moved by -0.00118 -0.00563 -0.01385
F1 0.01565 0.00006 -0.01178
F2 -0.00221 0.00232 -0.00377
F3 -0.00074 0.00125 -0.00201
F4 0.00356 -0.00502 0.00138
F5 -0.00064 0.00022 -0.00186
F6 -0.11874 0.05159 0.24287
F7 -0.00105 -0.00077 0.00327
F8 0.02809 -0.00009 0.01698
F9 -0.02114 0.00113 -0.02301
F10 0.00132 -0.00052 -0.00377
F11 -0.00007 -0.00007 -0.00207
F12 -0.00232 -0.00091 0.00697
F13 -0.00483 -0.00215 -0.00987
F14 0.00393 0.00148 -0.00063
F15 0.00581 -0.00477 0.00911
F16 0.00307 0.00209 -0.00413
F17 0.00595 0.01918 -0.00109
F18 0.00444 -0.02038 -0.00271
F19 0.00480 -0.00118 -0.00814
F20 -0.00139 0.01390 -0.01729
F21 -0.00341 -0.01425 -0.00154
F22 -0.00644 0.00464 -0.00635
F23 0.00025 0.00099 0.00026
F24 0.00033 -0.00269 -0.00578
F25 -0.00078 -0.00249 -0.00158
F26 -0.00121 -0.00304 -0.00112
V1 -0.00814 -0.00394 -0.00501
V2 0.00130 0.00963 0.02280
V3 0.00453 0.00723 -0.00340
V4 0.08359 -0.04490 -0.20765
V5 -0.00135 -0.00901 0.01777
Sr1 0.00674 -0.00193 -0.00643
Sr2 -0.00140 0.01019 -0.00567
Sr3 0.00249 -0.00784 0.01529

F7 moved by 0.01500 0.00002 -0.00009
F1 0.00202 0.00007 -0.00026
F2 -0.00422 0.00380 -0.00481
F3 -0.00297 -0.00229 0.00348
F4 0.01571 -0.01166 0.00617
F5 0.00019 -0.00185 -0.00209
F6 -0.00013 -0.00194 0.00218
F7 -0.12238 0.09819 -0.06159
F8 0.00262 -0.00285 0.00096
F9 -0.00069 -0.00054 0.00085
F10 0.00466 -0.00009 0.00480
F11 -0.00592 0.00018 0.00759
F12 0.02289 -0.01721 -0.01631
F13 -0.00150 -0.00160 -0.00113
F14 0.00843 0.00747 0.00177
F15 0.00280 -0.00319 0.00037
F16 0.00649 -0.00085 -0.00030
F17 -0.00136 -0.00117 -0.00010
F18 0.00144 -0.00178 0.00052
F19 0.00147 -0.00019 -0.00024
F20 0.00323 0.00481 -0.00601
F21 -0.00666 -0.00376 -0.00194
F22 -0.00492 0.00091 -0.00075
F23 0.01673 0.00763 0.01487
F24 -0.00336 -0.00034 0.00238
F25 -0.00042 -0.00061 0.00247
F26 -0.00031 0.00036 0.00274
V1 -0.00594 -0.00145 0.00916
V2 0.00146 0.00416 -0.00167
V3 0.07809 -0.08053 0.05889
V4 -0.00362 0.00323 -0.00422
V5 -0.00495 -0.00300 -0.00087
Sr1 -0.00089 0.00638 0.00160
Sr2 -0.00068 0.00305 -0.01676
Sr3 0.00263 -0.00336 -0.00169

F7 moved by -0.01500 -0.00002 0.00009
F1 0.00220 0.00126 -0.00303
F2 -0.00221 0.00169 -0.00282
F3 -0.00324 -0.00315 0.00264
F4 -0.01237 0.00870 -0.00419
F5 -0.00049 -0.00141 -0.00144
F6 -0.00151 0.00041 0.00526
F7 0.11934 -0.09870 0.06362
F8 -0.00158 0.00397 -0.00064
F9 -0.00071 0.00119 -0.00111
F10 0.00244 0.00027 0.00040
F11 0.00455 0.00020 -0.00709
F12 -0.02457 0.01600 0.02074
F13 -0.00223 -0.00027 -0.00432
F14 -0.00066 -0.00179 -0.00389
F15 0.00207 -0.00157 0.00396
F16 0.00522 -0.00187 -0.00130
F17 -0.00112 0.00125 0.00024
F18 -0.00076 0.00045 -0.00003
F19 0.00247 0.00080 -0.00247
F20 0.00161 0.00473 -0.00334
F21 0.00475 0.00193 0.00094
F22 -0.00254 -0.00041 0.00069
F23 -0.01641 -0.00758 -0.01570
F24 -0.00092 0.00014 -0.00307
F25 -0.00025 0.00064 0.00030
F26 -0.00058 -0.00091 0.00144
V1 0.00315 -0.00093 -0.00646
V2 0.00093 0.00196 0.00915
V3 -0.07289 0.08102 -0.06026
V4 0.00098 -0.00598 -0.00133
V5 -0.00241 0.00902 0.00302
Sr1 0.00066 -0.00511 -0.00216
Sr2 -0.00502 -0.00233 0.00703
Sr3 0.00205 -0.00366 0.00527

F7 moved by 0.00242 0.01480 0.00000
F1 0.00243 0.00194 -0.00379
F2 -0.00155 0.00095 -0.00257
F3 -0.00373 -0.00380 0.00353
F4 -0.01513 0.00969 -0.00494
F5 -0.00031 -0.00100 -0.00081
F6 -0.00147 0.00215 0.00551
F7 0.07777 -0.13110 0.07224
F8 -0.00293 0.00579 -0.00120
F9 -0.00111 0.00173 -0.00186
F10 0.00187 0.00023 -0.00065
F11 0.00088 0.00217 -0.01660
F12 -0.01307 0.00043 0.01504
F13 -0.00323 0.00055 -0.00627
F14 0.00261 0.00004 0.00064
F15 0.00325 -0.00183 0.00497
F16 0.00712 -0.00267 0.00009
F17 -0.00061 0.00360 0.00035
F18 0.00204 0.00270 -0.00212
F19 0.00265 0.00124 -0.00301
F20 0.00210 0.00590 -0.00339
F21 0.00257 0.02158 -0.00205
F22 -0.00226 0.00087 0.00165
F23 0.00361 -0.00758 0.00377
F24 -0.00035 0.00019 -0.00420
F25 -0.00037 0.00062 -0.00022
F26 -0.00018 0.00071 0.00235
V1 -0.00181 -0.00147 -0.00787
V2 0.00146 0.00050 0.01247
V3 -0.05688 0.10476 -0.06688
V4 0.00098 -0.01226 0.00067
V5 -0.00544 0.00455 -0.00423
Sr1 -0.00062 -0.01194 -0.00166
Sr2 -0.00226 0.00372 0.00391
Sr3 0.00191 -0.00302 0.00717

F7 moved by -0.00242 -0.01480 0.00000
F1 0.00178 -0.00062 0.00051
F2 -0.00490 0.00457 -0.00508
F3 -0.00249 -0.00165 0.00261
F4 0.01822 -0.01209 0.00690
F5 0.00003 -0.00229 -0.00277
F6 -0.00020 -0.00370 0.00197
F7 -0.07875 0.13209 -0.06978
F8 0.00404 -0.00474 0.00156
F9 -0.00028 -0.00109 0.00162
F10 0.00523 -0.00004 0.00585
F11 -0.00222 -0.00182 0.01680
F12 0.01180 -0.00236 -0.01101
F13 -0.00049 -0.00242 0.00082
F14 0.00516 0.00562 -0.00281
F15 0.00163 -0.00299 -0.00063
F16 0.00461 -0.00002 -0.00166
F17 -0.00189 -0.00358 -0.00020
F18 -0.00141 -0.00402 0.00263
F19 0.00130 -0.00061 0.00029
F20 0.00277 0.00368 -0.00599
F21 -0.00496 -0.02272 0.00065
F22 -0.00527 -0.00033 -0.00177
F23 -0.00274 0.00794 -0.00391
F24 -0.00394 -0.00040 0.00352
F25 -0.00030 -0.00058 0.00298
F26 -0.00070 -0.00122 0.00184
V1 -0.00092 -0.00080 0.01074
V2 0.00091 0.00556 -0.00498
V3 0.05980 -0.10636 0.06542
V4 -0.00362 0.00959 -0.00631
V5 -0.00184 0.00122 0.00627
Sr1 0.00040 0.01325 0.00110
Sr2 -0.00354 -0.00313 -0.01355
Sr3 0.00276 -0.00396 -0.00360

F7 moved by 0.00118 0.00563 0.01385
F1 0.00241 -0.00037 -0.00054
F2 -0.00386 0.00399 -0.00307
F3 -0.00364 -0.00280 0.00514
F4 0.01398 -0.01096 0.00255
F5 -0.00084 0.00030 0.00115
F6 0.00042 -0.00145 0.00096
F7 -0.03371 0.02990 -0.07840
F8 0.00077 -0.00077 -0.00146
F9 -0.00100 -0.00078 0.00091
F10 0.00575 -0.00036 0.00682
F11 -0.00101 -0.00696 0.01192
F12 -0.01373 0.00842 -0.00091
F13 -0.00103 -0.00150 -0.00042
F14 0.00946 0.00810 0.00338
F15 0.00123 -0.00025 -0.00007
F16 0.00630 -0.00062 0.00090
F17 -0.00068 0.00083 -0.00012
F18 -0.00051 -0.00369 0.00046
F19 0.00118 0.00013 0.00023
F20 0.00303 0.00628 -0.00556
F21 -0.00264 -0.00103 -0.00692
F22 -0.00378 0.00173 0.00053
F23 0.01517 0.00604 0.00976
F24 -0.00430 -0.00060 0.00425
F25 -0.00031 -0.00138 0.00306
F26 0.00004 0.00194 0.00426
V1 -0.00318 -0.00957 -0.00128
V2 0.00107 0.00407 -0.00561
V3 0.01965 -0.02460 0.05486
V4 -0.00216 0.00212 -0.00052
V5 -0.00461 -0.00547 -0.00681
Sr1 -0.00079 0.00184 0.00385
Sr2 -0.00180 0.00006 0.00239
Sr3 0.00308 -0.00262 -0.00566

F7 moved by -0.00118 -0.00563 -0.01385
F1 0.00184 0.00167 -0.00277
F2 -0.00261 0.00154 -0.00459
F3 -0.00257 -0.00265 0.00100
F4 -0.01043 0.00789 -0.00099
F5 0.00056 -0.00356 -0.00470
F6 -0.00204 -0.00010 0.00645
F7 0.02798 -0.02536 0.07550
F8 0.00026 0.00189 0.00174
F9 -0.00043 0.00141 -0.00117
F10 0.00138 0.00054 -0.00157
F11 -0.00058 0.00796 -0.01214
F12 0.01245 -0.01024 0.00480
F13 -0.00268 -0.00036 -0.00497
F14 -0.00150 -0.00228 -0.00539
F15 0.00361 -0.00451 0.00434
F16 0.00543 -0.00210 -0.00246
F17 -0.00180 -0.00077 0.00025
F18 0.00116 0.00234 0.00000
F19 0.00275 0.00049 -0.00292
F20 0.00180 0.00327 -0.00378
F21 0.00052 -0.00097 0.00564
F22 -0.00371 -0.00122 -0.00063
F23 -0.01490 -0.00567 -0.01027
F24 -0.00003 0.00039 -0.00487
F25 -0.00036 0.00140 -0.00028
F26 -0.00093 -0.00246 -0.00006
V1 0.00039 0.00711 0.00419
V2 0.00132 0.00203 0.01295
V3 -0.01203 0.02031 -0.05079
V4 -0.00047 -0.00481 -0.00493
V5 -0.00267 0.01138 0.00885
Sr1 0.00059 -0.00050 -0.00442
Sr2 -0.00392 0.00026 -0.01123
Sr3 0.00159 -0.00436 0.00924

F8 moved by 0.01500 0.00002 -0.00009
F1 -0.01085 0.00460 0.02345
F2 -0.00337 0.00242 -0.00427
F3 -0.00386 -0.00389 0.00446
F4 0.00167 -0.00129 0.00119
F5 -0.00045 -0.00366 -0.00303
F6 0.04730 -0.00690 -0.02846
F7 -0.00077 -0.00158 0.00095
F8 -0.16693 0.00311 -0.08136
F9 0.01569 0.00187 0.00952
F10 0.00406 0.00109 0.00442
F11 -0.00108 0.00004 0.00157
F12 -0.00036 -0.00087 0.00104
F13 -0.00104 -0.00068 -0.00128
F14 0.00255 0.00163 -0.00162
F15 0.00020 0.00713 -0.00206
F16 0.00649 -0.00213 0.00009
F17 -0.00305 -0.00689 0.00142
F18 0.01311 0.01636 0.00982
F19 0.00063 0.00073 0.00103
F20 0.00024 0.00434 -0.00431
F21 -0.00088 -0.00220 -0.00130
F22 -0.00237 -0.00042 0.00109
F23 0.00049 0.00019 0.00028
F24 -0.00241 0.00128 -0.00035
F25 0.00029 0.00134 0.00278
F26 -0.00018 0.00067 0.00286
V1 0.00456 0.00086 0.00832
V2 0.00069 0.00021 -0.00093
V3 0.00197 0.00119 -0.00017
V4 0.10354 -0.02087 0.06150
V5 -0.00408 0.00445 -0.00272
Sr1 -0.00361 -0.00299 -0.00401
Sr2 -0.00212 0.00226 0.00315
Sr3 0.00394 -0.00142 -0.00309

F8 moved by -0.01500 -0.00002 0.00009
F1 0.01366 -0.00287 -0.02518
F2 -0.00309 0.00311 -0.00340
F3 -0.00237 -0.00159 0.00169
F4 0.00191 -0.00173 0.00066
F5 0.00010 0.00031 -0.00058
F6 -0.04740 0.00484 0.03317
F7 -0.00499 0.00614 -0.00240
F8 0.16097 -0.00049 0.07567
F9 -0.01814 -0.00096 -0.01035
F10 0.00309 -0.00085 0.00088
F11 -0.00032 0.00054 -0.00152
F12 -0.00085 -0.00093 0.00315
F13 -0.00267 -0.00118 -0.00413
F14 0.00523 0.00405 -0.00058
F15 0.00474 -0.01164 0.00627
F16 0.00525 -0.00060 -0.00165
F17 0.00070 0.00705 -0.00127
F18 -0.01196 -0.01687 -0.00885
F19 0.00330 -0.00010 -0.00371
F20 0.00445 0.00519 -0.00489
F21 -0.00121 0.00034 0.00009
F22 -0.00513 0.00096 -0.00120
F23 0.00014 0.00001 -0.00065
F24 -0.00189 -0.00149 -0.00039
F25 -0.00093 -0.00129 0.00002
F26 -0.00070 -0.00117 0.00134
V1 -0.00719 -0.00338 -0.00519
V2 0.00161 0.00583 0.00827
V3 0.00523 -0.00546 0.00278
V4 -0.09854 0.01538 -0.06019
V5 -0.00308 0.00153 0.00472
Sr1 0.00286 0.00413 0.00322
Sr2 -0.00375 -0.00137 -0.01246
Sr3 0.00091 -0.00551 0.00672

F8 moved by 0.00242 0.01480 0.00000
F1 0.00225 -0.00465 -0.00087
F2 -0.00592 0.00675 -0.00489
F3 -0.00313 -0.00286 0.00294
F4 0.00023 0.00050 0.00079
F5 0.00005 -0.00186 -0.00323
F6 -0.00046 -0.00719 0.00216
F7 -0.00600 0.00754 -0.00400
F8 -0.02355 -0.05726 -0.00847
F9 -0.00122 -0.00623 0.00087
F10 0.00450 0.00025 0.00461
F11 -0.00072 0.00075 -0.00035
F12 -0.00161 0.00121 0.00343
F13 -0.00103 -0.00077 -0.00116
F14 0.00666 0.00769 -0.00160
F15 0.00424 0.02311 -0.00582
F16 0.00595 -0.00153 -0.00095
F17 -0.00325 -0.00049 -0.00266
F18 0.01914 0.00187 0.01163
F19 0.00073 0.00056 0.00085
F20 0.00219 0.00281 -0.00519
F21 0.00016 0.00169 -0.00010
F22 -0.00323 -0.00076 0.00030
F23 0.00039 0.00029 -0.00092
F24 -0.00314 -0.00051 0.00179
F25 -0.00037 0.00003 0.00168
F26 -0.00041 -0.00012 0.00213
V1 0.00332 -0.01537 0.00989
V2 0.00172 0.00245 -0.00061
V3 0.00662 -0.00994 0.00302
V4 -0.00039 0.04273 -0.00268
V5 -0.00405 0.00425 0.00192
Sr1 0.00102 0.00648 -0.00009
Sr2 -0.00297 0.00101 -0.00649
Sr3 0.00224 -0.00247 0.00207

F8 moved by -0.00242 -0.01480 0.00000
F1 0.00189 0.00600 -0.00269
F2 -0.00051 -0.00126 -0.00273
F3 -0.00309 -0.00259 0.00318
F4 0.00334 -0.00350 0.00103
F5 -0.00035 -0.00136 -0.00028
F6 -0.00140 0.00572 0.00537
F7 0.00011 -0.00286 0.00246
F8 0.02580 0.05859 0.00928
F9 -0.00041 0.00691 -0.00126
F10 0.00261 -0.00009 0.00061
F11 -0.00067 -0.00016 0.00035
F12 0.00042 -0.00303 0.00075
F13 -0.00271 -0.00109 -0.00429
F14 0.00112 -0.00203 -0.00054
F15 0.00041 -0.02892 0.01035
F16 0.00578 -0.00119 -0.00063
F17 0.00090 0.00069 0.00283
F18 -0.01783 -0.00309 -0.01080
F19 0.00323 0.00006 -0.00357
F20 0.00263 0.00672 -0.00411
F21 -0.00223 -0.00343 -0.00107
F22 -0.00426 0.00127 -0.00038
F23 0.00025 -0.00010 0.00052
F24 -0.00116 0.00028 -0.00247
F25 -0.00031 -0.00001 0.00107
F26 -0.00049 -0.00042 0.00206
V1 -0.00616 0.01298 -0.00728
V2 0.00066 0.00368 0.00807
V3 0.00059 0.00554 -0.00030
V4 -0.00302 -0.04524 -0.00353
V5 -0.00322 0.00174 0.00016
Sr1 -0.00140 -0.00544 -0.00089
Sr2 -0.00299 0.00015 -0.00287
Sr3 0.00243 -0.00456 0.00163

F8 moved by 0.00118 0.00563 0.01385
F1 0.01258 -0.00170 0.03402
F2 -0.00526 0.00517 -0.00461
F3 -0.00473 -0.00540 0.00620
F4 0.00028 0.00054 0.00079
F5 0.00006 -0.00336 -0.00280
F6 0.00049 -0.00455 -0.01347
F7 -0.00330 0.00278 -0.00301
F8 -0.08652 -0.01722 -0.11513
F9 0.00405 -0.00225 0.01205
F10 0.00544 0.00089 0.00679
F11 -0.00105 0.00027 0.00130
F12 -0.00015 -0.00046 0.00007
F13 0.00014 -0.00013 0.00144
F14 0.00549 0.00590 -0.00182
F15 0.00178 0.00895 -0.00681
F16 0.00743 -0.00349 0.00123
F17 -0.00287 -0.00549 -0.00272
F18 0.01320 0.00739 0.00280
F19 -0.00070 0.00137 0.00362
F20 -0.00405 0.00058 0.00619
F21 0.00013 0.00099 -0.00123
F22 -0.00207 -0.00143 0.00202
F23 0.00002 -0.00085 -0.00057
F24 -0.00409 0.00111 0.00331
F25 0.00031 0.00187 0.00379
F26 -0.00005 0.00191 0.00425
V1 0.00345 -0.00558 0.01030
V2 0.00150 -0.00214 -0.00836
V3 0.00458 -0.00453 0.00358
V4 0.05845 0.00879 0.06724
V5 -0.00253 0.00986 -0.00862
Sr1 -0.00124 0.00054 0.00073
Sr2 -0.00424 -0.00044 0.00356
Sr3 0.00337 0.00005 -0.00608

F8 moved by -0.00118 -0.00563 -0.01385
F1 -0.00795 0.00286 -0.03619
F2 -0.00120 0.00036 -0.00304
F3 -0.00147 -0.00003 -0.00011
F4 0.00335 -0.00359 0.00106
F5 -0.00034 0.00009 -0.00079
F6 -0.00227 0.00300 0.02128
F7 -0.00251 0.00178 0.00157
F8 0.08429 0.01942 0.11399
F9 -0.00553 0.00297 -0.01226
F10 0.00164 -0.00071 -0.00165
F11 -0.00035 0.00032 -0.00126
F12 -0.00106 -0.00135 0.00414
F13 -0.00390 -0.00174 -0.00691
F14 0.00230 -0.00022 -0.00034
F15 0.00308 -0.01365 0.01120
F16 0.00428 0.00079 -0.00282
F17 0.00043 0.00570 0.00277
F18 -0.01234 -0.00865 -0.00237
F19 0.00468 -0.00075 -0.00640
F20 0.00905 0.00907 -0.01581
F21 -0.00222 -0.00276 0.00009
F22 -0.00543 0.00197 -0.00211
F23 0.00063 0.00107 0.00022
F24 -0.00019 -0.00133 -0.00403
F25 -0.00098 -0.00184 -0.00102
F26 -0.00084 -0.00246 -0.00009
V1 -0.00620 0.00303 -0.00753
V2 0.00087 0.00825 0.01594
V3 0.00256 0.00022 -0.00102
V4 -0.05766 -0.01273 -0.07216
V5 -0.00477 -0.00400 0.01075
Sr1 0.00063 0.00008 -0.00222
Sr2 -0.00187 0.00184 -0.01267
Sr3 0.00129 -0.00705 0.00976

F9 moved by 0.01500 0.00002 -0.00009
F1 0.06553 -0.00595 -0.02777
F2 -0.00330 0.00330 -0.00428
F3 -0.00437 -0.00418 0.00455
F4 0.00172 -0.00122 0.00126
F5 0.00391 -0.00561 -0.00383
F6 -0.00546 0.00199 0.02396
F7 -0.00291 0.00189 -0.00089
F8 0.01789 -0.00265 0.00526
F9 -0.18102 0.00106 -0.10552
F10 0.00264 -0.00036 0.00114
F11 -0.00196 0.00042 0.00318
F12 -0.00039 -0.00146 0.00176
F13 -0.00161 -0.00063 -0.00125
F14 0.00605 0.00521 -0.00130
F15 0.00368 -0.00248 0.00060
F16 0.00758 -0.00350 0.00089
F17 0.00400 0.01385 0.00269
F18 0.00071 -0.01528 0.00247
F19 0.00123 0.00069 -0.00004
F20 0.00183 0.00341 -0.00231
F21 -0.00064 0.00076 0.00008
F22 -0.00290 -0.00055 0.00133
F23 0.00044 0.00015 0.00057
F24 -0.00505 0.00585 0.00568
F25 -0.00141 0.00023 0.00091
F26 -0.00043 0.00025 0.00269
V1 -0.00808 -0.00311 0.00542
V2 0.00604 0.00126 0.00122
V3 0.00377 -0.00275 -0.00141
V4 0.10120 0.00924 0.09209
V5 -0.00472 0.00596 -0.00421
Sr1 0.00159 -0.00209 -0.00406
Sr2 -0.00663 -0.00196 -0.00038
Sr3 0.00108 -0.00178 -0.00050

F9 moved by -0.01500 -0.00002 0.00009
F1 -0.06232 0.00772 0.02607
F2 -0.00315 0.00221 -0.00335
F3 -0.00182 -0.00124 0.00151
F4 0.00185 -0.00178 0.00056
F5 -0.00428 0.00229 0.00031
F6 0.00466 -0.00355 -0.01809
F7 -0.00291 0.00271 -0.00060
F8 -0.01591 0.00373 -0.00462
F9 0.18632 -0.00042 0.11225
F10 0.00453 0.00057 0.00414
F11 0.00058 0.00018 -0.00319
F12 -0.00081 -0.00033 0.00244
F13 -0.00212 -0.00125 -0.00422
F14 0.00172 0.00045 -0.00086
F15 0.00117 -0.00226 0.00372
F16 0.00413 0.00081 -0.00250
F17 -0.00641 -0.01415 -0.00272
F18 0.00042 0.01453 -0.00211
F19 0.00272 -0.00008 -0.00269
F20 0.00299 0.00617 -0.00707
F21 -0.00144 -0.00260 -0.00128
F22 -0.00460 0.00109 -0.00145
F23 0.00020 0.00005 -0.00097
F24 0.00069 -0.00619 -0.00652
F25 0.00080 -0.00023 0.00184
F26 -0.00046 -0.00080 0.00148
V1 0.00541 0.00068 -0.00262
V2 -0.00380 0.00495 0.00632
V3 0.00343 -0.00159 0.00412
V4 -0.11218 -0.01273 -0.10505
V5 -0.00254 -0.00007 0.00643
Sr1 -0.00201 0.00340 0.00353
Sr2 0.00117 0.00298 -0.00931
Sr3 0.00392 -0.00530 0.00451

F9 moved by 0.00242 0.01480 0.00000
F1 0.01230 -0.00543 -0.00426
F2 -0.00500 0.00617 -0.00460
F3 -0.00248 -0.00198 0.00169
F4 0.00162 -0.00135 0.00112
F5 -0.00250 0.00169 -0.00165
F6 -0.00100 -0.00469 0.00816
F7 -0.00379 0.00379 -0.00252
F8 0.00471 -0.00676 0.00089
F9 -0.02995 -0.06460 -0.01205
F10 0.00393 0.00042 0.00393
F11 -0.00048 0.00023 -0.00058
F12 -0.00102 0.00058 0.00316
F13 -0.00150 -0.00073 -0.00095
F14 0.00804 0.00927 -0.00103
F15 0.00221 -0.00046 0.00294
F16 0.00562 -0.00102 -0.00113
F17 0.01583 0.01318 0.00803
F18 -0.01749 0.00449 -0.01216
F19 0.00109 0.00063 0.00010
F20 0.00253 0.00496 -0.00456
F21 -0.00071 -0.00003 0.00004
F22 -0.00388 0.00051 -0.00008
F23 0.00029 0.00011 -0.00052
F24 -0.00231 0.00811 0.01228
F25 -0.00084 -0.00180 0.00165
F26 -0.00031 0.00137 0.00270
V1 -0.00392 -0.01418 0.00121
V2 0.00516 0.00173 -0.00274
V3 0.00430 -0.00449 0.00164
V4 0.01505 0.04285 0.00586
V5 -0.00381 0.00111 0.00195
Sr1 0.00010 0.00056 -0.00275
Sr2 -0.00263 0.00379 -0.00535
Sr3 0.00083 0.00193 -0.00042

F9 moved by -0.00242 -0.01480 0.00000
F1 -0.00780 0.00668 0.00079
F2 -0.00146 -0.00065 -0.00303
F3 -0.00374 -0.00348 0.00445
F4 0.00195 -0.00164 0.00071
F5 0.00226 -0.00498 -0.00187
F6 -0.00063 0.00320 -0.00049
F7 -0.00206 0.00083 0.00099
F8 -0.00355 0.00786 -0.00045
F9 0.02784 0.06403 0.01182
F10 0.00318 -0.00025 0.00129
F11 -0.00091 0.00036 0.00059
F12 -0.00017 -0.00239 0.00100
F13 -0.00222 -0.00113 -0.00445
F14 -0.00022 -0.00350 -0.00113
F15 0.00263 -0.00428 0.00131
F16 0.00612 -0.00170 -0.00045
F17 -0.01895 -0.01361 -0.00826
F18 0.01768 -0.00567 0.01226
F19 0.00284 0.00000 -0.00278
F20 0.00230 0.00457 -0.00476
F21 -0.00135 -0.00170 -0.00122
F22 -0.00359 -0.00001 0.00002
F23 0.00035 0.00009 0.00014
F24 -0.00195 -0.00810 -0.01261
F25 0.00016 0.00180 0.00110
F26 -0.00059 -0.00190 0.00150
V1 0.00123 0.01171 0.00156
V2 -0.00271 0.00440 0.01012
V3 0.00289 0.00009 0.00108
V4 -0.01687 -0.04523 -0.01081
V5 -0.00347 0.00486 0.00009
Sr1 -0.00032 0.00067 0.00212
Sr2 -0.00271 -0.00211 -0.00453
Sr3 0.00380 -0.00887 0.00396

F9 moved by 0.00118 0.00563 0.01385
F1 0.01405 -0.00197 -0.02414
F2 -0.00422 0.00472 -0.00536
F3 -0.00517 -0.00574 0.00584
F4 0.00197 -0.00132 0.00223
F5 0.00237 -0.00494 -0.00673
F6 0.00388 0.00039 0.02651
F7 -0.00232 0.00107 0.00029
F8 0.01173 -0.00276 0.01200
F9 -0.11367 -0.01889 -0.13198
F10 0.00200 0.00081 0.00034
F11 -0.00289 0.00031 0.00578
F12 -0.00108 -0.00068 0.00308
F13 -0.00092 -0.00010 0.00086
F14 0.00563 0.00502 -0.00175
F15 0.00135 0.00134 0.00052
F16 0.00852 -0.00503 0.00201
F17 0.00892 0.01454 -0.00117
F18 -0.00072 -0.01058 -0.00495
F19 0.00026 0.00137 0.00181
F20 0.00112 0.00251 -0.00043
F21 -0.00019 0.00144 0.00088
F22 -0.00232 -0.00102 0.00226
F23 0.00074 0.00074 0.00156
F24 -0.00223 0.01576 0.01299
F25 -0.00212 0.00296 0.00387
F26 -0.00020 0.00177 0.00327
V1 -0.00480 -0.00891 0.00995
V2 0.00818 -0.00566 -0.00373
V3 0.00342 -0.00285 -0.00632
V4 0.07229 0.01193 0.09014
V5 -0.00493 0.00747 -0.00844
Sr1 0.00138 -0.00326 -0.01003
Sr2 -0.00577 -0.00004 0.00600
Sr3 0.00570 -0.00045 0.01287

F9 moved by -0.00118 -0.00563 -0.01385
F1 -0.00977 0.00329 0.02106
F2 -0.00223 0.00080 -0.00229
F3 -0.00106 0.00027 0.00028
F4 0.00162 -0.00169 -0.00038
F5 -0.00269 0.00169 0.00312
F6 -0.00566 -0.00196 -0.02006
F7 -0.00350 0.00351 -0.00174
F8 -0.01054 0.00395 -0.01183
F9 0.11733 0.01919 0.13315
F10 0.00507 -0.00062 0.00481
F11 0.00146 0.00028 -0.00568
F12 -0.00014 -0.00112 0.00115
F13 -0.00280 -0.00176 -0.00628
F14 0.00212 0.00062 -0.00041
F15 0.00351 -0.00609 0.00380
F16 0.00325 0.00225 -0.00356
F17 -0.01154 -0.01461 0.00132
F18 0.00163 0.00919 0.00566
F19 0.00367 -0.00074 -0.00450
F20 0.00370 0.00704 -0.00892
F21 -0.00188 -0.00321 -0.00204
F22 -0.00515 0.00153 -0.00234
F23 -0.00009 -0.00051 -0.00192
F24 -0.00198 -0.01542 -0.01329
F25 0.00141 -0.00288 -0.00105
F26 -0.00070 -0.00230 0.00091
V1 0.00212 0.00642 -0.00718
V2 -0.00570 0.01168 0.01120
V3 0.00377 -0.00151 0.00885
V4 -0.08078 -0.01438 -0.09823
V5 -0.00239 -0.00151 0.01050
Sr1 -0.00167 0.00456 0.00940
Sr2 0.00006 0.00087 -0.01557
Sr3 -0.00048 -0.00686 -0.00797

F10 moved by 0.01500 0.00002 -0.00009
F1 0.00044 0.00657 0.00110
F2 -0.00079 0.00741 -0.00750
F3 -0.00252 -0.00249 0.00230
F4 0.00236 -0.00258 0.00234
F5 0.00001 -0.00296 -0.00341
F6 -0.00208 0.00004 0.00588
F7 -0.00181 0.00045 0.00224
F8 0.00100 0.00142 0.00178
F9 -0.00166 0.00085 -0.00190
F10 -0.10137 0.02395 -0.10690
F11 -0.00132 -0.00055 0.00221
F12 -0.00162 -0.00077 0.00463
F13 0.00919 -0.00070 0.01321
F14 0.00190 -0.00465 0.00427
F15 0.00276 -0.00354 0.00401
F16 0.00506 -0.00054 -0.00099
F17 -0.00157 0.00045 0.00036
F18 0.00002 0.00074 -0.00070
F19 -0.00268 0.00206 -0.00742
F20 0.00196 0.00527 -0.00346
F21 -0.00101 -0.00147 0.00086
F22 -0.00323 0.00095 0.00078
F23 0.00076 0.00133 0.00141
F24 0.03650 -0.00740 -0.00556
F25 -0.00416 -0.00854 0.00235
F26 0.00287 0.01347 0.00994
V1 0.00400 0.00441 -0.00070
V2 0.06396 -0.02254 0.10167
V3 0.00286 0.00058 -0.00612
V4 0.00217 -0.00578 -0.00742
V5 -0.00350 -0.00284 -0.00312
Sr1 -0.00122 0.00001 -0.00606
Sr2 -0.00787 -0.00156 -0.00617
Sr3 0.00053 -0.00111 0.00612

F10 moved by -0.01500 -0.00002 0.00009
F1 0.00386 -0.00526 -0.00442
F2 -0.00561 -0.00177 -0.00019
F3 -0.00372 -0.00297 0.00382
F4 0.00120 -0.00041 -0.00052
F5 -0.00030 -0.00031 -0.00012
F6 0.00044 -0.00158 0.00155
F7 -0.00405 0.00419 -0.00377
F8 0.00004 -0.00031 -0.00149
F9 0.00025 -0.00021 0.00166
F10 0.10738 -0.02267 0.10743
F11 -0.00007 0.00113 -0.00220
F12 0.00043 -0.00104 -0.00046
F13 -0.01247 -0.00117 -0.01847
F14 0.00594 0.01040 -0.00647
F15 0.00210 -0.00122 0.00029
F16 0.00668 -0.00220 -0.00060
F17 -0.00092 -0.00037 -0.00022
F18 0.00059 -0.00206 0.00120
F19 0.00696 -0.00145 0.00428
F20 0.00288 0.00427 -0.00591
F21 -0.00105 -0.00029 -0.00204
F22 -0.00425 -0.00045 -0.00086
F23 -0.00012 -0.00114 -0.00182
F24 -0.04054 0.00672 0.00553
F25 0.00342 0.00866 0.00028
F26 -0.00379 -0.01405 -0.00571
V1 -0.00675 -0.00683 0.00340
V2 -0.06128 0.02781 -0.08953
V3 0.00435 -0.00496 0.00883
V4 -0.00481 0.00303 0.00189
V5 -0.00376 0.00888 0.00530
Sr1 0.00096 0.00125 0.00559
Sr2 0.00186 0.00220 -0.00371
Sr3 0.00415 -0.00589 -0.00253

F10 moved by 0.00242 0.01480 0.00000
F1 0.00175 0.01124 0.00594
F2 0.00064 0.01061 -0.01034
F3 -0.00242 -0.00094 0.00262
F4 0.00148 -0.00099 0.00014
F5 -0.00051 0.00043 -0.00126
F6 -0.00152 -0.00025 0.00464
F7 -0.00292 0.00217 -0.00080
F8 0.00154 0.00073 0.00118
F9 -0.00130 0.00083 0.00022
F10 0.01024 -0.05525 0.03616
F11 -0.00048 0.00086 -0.00124
F12 0.00003 -0.00141 0.00013
F13 -0.00501 -0.00062 -0.00799
F14 0.00247 0.00700 -0.00703
F15 0.00182 -0.00052 0.00032
F16 0.00523 -0.00008 -0.00071
F17 -0.00038 0.00353 -0.00021
F18 -0.00061 -0.00066 0.00372
F19 0.00282 -0.00498 -0.00291
F20 0.00186 0.00414 -0.00358
F21 -0.00109 -0.00057 -0.00114
F22 -0.00295 0.00017 0.00092
F23 0.00082 0.00157 0.00088
F24 -0.00211 -0.00298 -0.00148
F25 -0.00545 0.00983 -0.00915
F26 0.00852 0.00960 0.01517
V1 -0.00099 -0.00932 0.00761
V2 -0.01325 0.02902 -0.02084
V3 0.00282 -0.00364 0.00413
V4 0.00157 -0.00575 -0.00947
V5 -0.00441 -0.00297 -0.00451
Sr1 0.00024 0.00138 0.00009
Sr2 -0.00097 0.00642 -0.00348
Sr3 0.00249 -0.00864 0.00230

F10 moved by -0.00242 -0.01480 0.00000
F1 0.00242 -0.01040 -0.00951
F2 -0.00687 -0.00488 0.00250
F3 -0.00380 -0.00451 0.00351
F4 0.00209 -0.00199 0.00168
F5 0.00022 -0.00368 -0.00227
F6 -0.00011 -0.00128 0.00278
F7 -0.00293 0.00245 -0.00071
F8 -0.00053 0.00041 -0.00089
F9 -0.00008 -0.00017 -0.00047
F10 -0.00257 0.05468 -0.02901
F11 -0.00090 -0.00026 0.00126
F12 -0.00121 -0.00041 0.00402
F13 0.00115 -0.00135 0.00238
F14 0.00524 -0.00126 0.00472
F15 0.00302 -0.00423 0.00396
F16 0.00650 -0.00265 -0.00086
F17 -0.00210 -0.00344 0.00034
F18 0.00128 -0.00063 -0.00325
F19 0.00121 0.00560 -0.00001
F20 0.00297 0.00539 -0.00577
F21 -0.00098 -0.00118 -0.00005
F22 -0.00451 0.00032 -0.00099
F23 -0.00018 -0.00136 -0.00126
F24 -0.00237 0.00288 0.00087
F25 0.00503 -0.01005 0.01240
F26 -0.00917 -0.01006 -0.01066
V1 -0.00168 0.00687 -0.00479
V2 0.01468 -0.02185 0.02640
V3 0.00437 -0.00077 -0.00140
V4 -0.00425 0.00297 0.00402
V5 -0.00288 0.00896 0.00657
Sr1 -0.00046 -0.00008 -0.00056
Sr2 -0.00481 -0.00568 -0.00617
Sr3 0.00219 0.00159 0.00128

F10 moved by 0.00118 0.00563 0.01385
F1 0.00188 0.01309 0.00281
F2 -0.00322 -0.00292 -0.00275
F3 -0.00181 -0.00144 0.00116
F4 0.00384 -0.00460 0.00426
F5 0.00070 -0.00360 -0.00533
F6 -0.00422 0.00178 0.00982
F7 -0.00083 -0.00116 0.00468
F8 0.00256 0.00224 0.00400
F9 -0.00233 0.00198 -0.00270
F10 -0.10011 0.02891 -0.23286
F11 -0.00168 -0.00117 0.00343
F12 -0.00251 -0.00068 0.00755
F13 0.01536 -0.00126 0.02259
F14 0.00277 -0.00677 0.00398
F15 0.00359 -0.00474 0.00620
F16 0.00432 0.00065 -0.00155
F17 -0.00138 0.00188 0.00059
F18 -0.00244 0.01121 0.01501
F19 -0.00927 -0.00078 0.02839
F20 0.00226 0.00653 -0.00207
F21 -0.00099 -0.00191 0.00233
F22 -0.00365 0.00202 0.00143
F23 0.00125 0.00265 0.00306
F24 0.01117 -0.00293 -0.01731
F25 -0.00058 -0.01546 -0.00094
F26 0.00979 0.01989 0.01196
V1 -0.00017 0.00957 -0.00340
V2 0.08175 -0.02701 0.18138
V3 0.00127 0.00369 -0.01346
V4 0.00304 -0.01660 -0.01383
V5 -0.00352 -0.00941 -0.00518
Sr1 -0.00036 -0.00105 -0.01561
Sr2 -0.00696 -0.00034 -0.00862
Sr3 0.00043 -0.00231 0.01102

F10 moved by -0.00118 -0.00563 -0.01385
F1 0.00229 -0.01206 -0.00614
F2 -0.00323 0.00831 -0.00474
F3 -0.00440 -0.00400 0.00493
F4 -0.00025 0.00157 -0.00243
F5 -0.00100 0.00031 0.00182
F6 0.00258 -0.00334 -0.00238
F7 -0.00501 0.00578 -0.00619
F8 -0.00154 -0.00112 -0.00370
F9 0.00097 -0.00134 0.00251
F10 0.09977 -0.02413 0.22715
F11 0.00029 0.00175 -0.00344
F12 0.00130 -0.00111 -0.00332
F13 -0.01880 -0.00031 -0.02730
F14 0.00500 0.01253 -0.00611
F15 0.00128 -0.00007 -0.00184
F16 0.00739 -0.00336 -0.00005
F17 -0.00113 -0.00189 -0.00043
F18 0.00326 -0.01285 -0.01509
F19 0.01278 0.00130 -0.03015
F20 0.00259 0.00306 -0.00732
F21 -0.00108 0.00013 -0.00349
F22 -0.00384 -0.00147 -0.00154
F23 -0.00062 -0.00247 -0.00347
F24 -0.01559 0.00283 0.01642
F25 -0.00024 0.01569 0.00340
F26 -0.01043 -0.02024 -0.00758
V1 -0.00259 -0.01183 0.00591
V2 -0.07150 0.02844 -0.16330
V3 0.00594 -0.00803 0.01614
V4 -0.00568 0.01405 0.00821
V5 -0.00372 0.01536 0.00745
Sr1 0.00010 0.00231 0.01500
Sr2 0.00083 0.00090 -0.00152
Sr3 0.00424 -0.00475 -0.00739

F11 moved by 0.01500 0.00002 -0.00009
F1 0.00316 0.00070 -0.00350
F2 -0.00381 0.00309 -0.00545
F3 -0.00249 -0.00140 0.00555
F4 0.02190 -0.01163 0.00140
F5 0.00137 -0.00482 -0.00592
F6 -0.00056 -0.00111 0.00316
F7 -0.00829 0.00497 -0.00159
F8 0.00012 0.00061 -0.00021
F9 -0.00200 0.00076 -0.00259
F10 0.00291 0.00041 0.00143
F11 -0.11081 0.00522 0.11829
F12 0.00539 -0.00686 -0.01473
F13 -0.00329 -0.00139 -0.00193
F14 0.00435 0.00298 -0.00213
F15 0.00261 -0.00329 0.00125
F16 0.01494 -0.01265 -0.00227
F17 -0.00165 -0.00125 -0.00038
F18 0.00046 0.00032 -0.00037
F19 0.00241 0.00068 -0.00080
F20 0.00188 0.00399 -0.00324
F21 -0.01000 -0.00518 0.00301
F22 -0.00276 -0.00024 0.00092
F23 0.01049 0.01059 0.00073
F24 -0.00259 0.00125 -0.00146
F25 0.00182 -0.00072 0.00398
F26 -0.00011 -0.00041 0.00198
V1 -0.00270 0.00462 0.01135
V2 0.00270 0.00183 0.00471
V3 0.08830 0.00744 -0.10632
V4 -0.00100 -0.00073 0.00064
V5 -0.01215 0.00402 -0.00671
Sr1 -0.00126 0.00228 -0.00376
Sr2 -0.00279 -0.00169 -0.00191
Sr3 0.00343 -0.00247 0.00690

F11 moved by -0.01500 -0.00002 0.00009
F1 0.00107 0.00062 0.00021
F2 -0.00262 0.00241 -0.00217
F3 -0.00368 -0.00403 0.00055
F4 -0.01862 0.00894 0.00033
F5 -0.00167 0.00156 0.00239
F6 -0.00110 -0.00041 0.00431
F7 0.00228 -0.00011 0.00023
F8 0.00091 0.00054 0.00053
F9 0.00060 -0.00011 0.00233
F10 0.00420 -0.00024 0.00378
F11 0.11116 -0.00410 -0.12441
F12 -0.00651 0.00504 0.01906
F13 -0.00039 -0.00055 -0.00348
F14 0.00341 0.00267 -0.00004
F15 0.00224 -0.00149 0.00310
F16 -0.00317 0.00974 0.00062
F17 -0.00083 0.00133 0.00053
F18 0.00020 -0.00164 0.00084
F19 0.00156 -0.00005 -0.00194
F20 0.00296 0.00556 -0.00611
F21 0.00814 0.00339 -0.00435
F22 -0.00470 0.00075 -0.00101
F23 -0.01004 -0.01060 -0.00107
F24 -0.00170 -0.00146 0.00077
F25 -0.00249 0.00076 -0.00126
F26 -0.00078 -0.00016 0.00219
V1 -0.00001 -0.00699 -0.00868
V2 -0.00038 0.00435 0.00272
V3 -0.08258 -0.01243 0.11510
V4 -0.00161 -0.00204 -0.00621
V5 0.00477 0.00196 0.00890
Sr1 0.00107 -0.00110 0.00319
Sr2 -0.00301 0.00236 -0.00770
Sr3 0.00127 -0.00452 -0.00320

F11 moved by 0.00242 0.01480 0.00000
F1 0.00224 0.00055 -0.00224
F2 -0.00315 0.00279 -0.00399
F3 -0.00043 0.00048 0.00744
F4 0.00230 -0.00390 0.00254
F5 0.00010 -0.00215 -0.00182
F6 -0.00092 -0.00024 0.00379
F7 -0.00381 0.00466 -0.00956
F8 0.00021 0.00107 -0.00011
F9 -0.00079 0.00031 -0.00048
F10 0.00260 0.00084 0.00063
F11 -0.01434 -0.04727 -0.00039
F12 -0.00201 -0.00533 -0.00019
F13 -0.00772 0.01079 -0.00837
F14 0.00363 0.00265 -0.00127
F15 0.00277 -0.00281 0.00300
F16 -0.00061 0.00548 0.00307
F17 -0.00134 0.00013 0.00035
F18 0.00044 -0.00019 -0.00028
F19 0.00192 0.00146 -0.00139
F20 0.00349 0.00726 -0.00552
F21 -0.00645 0.00048 0.01426
F22 -0.00458 0.00229 -0.00027
F23 0.00882 0.00369 -0.00610
F24 -0.00163 -0.00005 -0.00186
F25 -0.00163 -0.00045 -0.00029
F26 0.00011 0.00416 0.00329
V1 -0.00177 0.00014 0.00080
V2 0.00479 -0.00185 0.01194
V3 0.02480 0.02871 -0.00482
V4 -0.00108 -0.00239 -0.00175
V5 -0.00400 -0.00736 -0.00070
Sr1 -0.00130 -0.00486 -0.00219
Sr2 -0.00271 -0.00033 -0.00199
Sr3 0.00202 0.00117 0.00451

F11 moved by -0.00242 -0.01480 0.00000
F1 0.00199 0.00077 -0.00107
F2 -0.00330 0.00272 -0.00366
F3 -0.00586 -0.00600 -0.00144
F4 0.00126 0.00096 -0.00067
F5 -0.00039 -0.00114 -0.00176
F6 -0.00073 -0.00129 0.00366
F7 -0.00199 -0.00012 0.00825
F8 0.00083 0.00007 0.00042
F9 -0.00061 0.00034 0.00022
F10 0.00449 -0.00066 0.00454
F11 0.01207 0.04737 0.00183
F12 0.00094 0.00344 0.00414
F13 0.00380 -0.01221 0.00279
F14 0.00416 0.00302 -0.00090
F15 0.00209 -0.00198 0.00131
F16 0.01253 -0.00837 -0.00478
F17 -0.00115 -0.00008 -0.00021
F18 0.00022 -0.00112 0.00075
F19 0.00202 -0.00083 -0.00131
F20 0.00134 0.00228 -0.00381
F21 0.00424 -0.00219 -0.01501
F22 -0.00290 -0.00178 0.00020
F23 -0.00849 -0.00355 0.00593
F24 -0.00265 -0.00016 0.00116
F25 0.00096 0.00044 0.00307
F26 -0.00101 -0.00469 0.00088
V1 -0.00097 -0.00247 0.00208
V2 -0.00234 0.00799 -0.00437
V3 -0.01633 -0.03283 0.00551
V4 -0.00154 -0.00035 -0.00379
V5 -0.00328 0.01333 0.00278
Sr1 0.00106 0.00615 0.00156
Sr2 -0.00309 0.00100 -0.00764
Sr3 0.00261 -0.00811 -0.00062

F11 moved by 0.00118 0.00563 0.01385
F1 -0.00076 0.00038 0.00386
F2 -0.00214 0.00222 -0.00037
F3 0.00430 0.00716 0.00465
F4 -0.01173 0.00724 -0.00349
F5 -0.00337 0.00541 0.00740
F6 -0.00174 0.00025 0.00556
F7 0.00381 -0.01379 0.01414
F8 0.00182 0.00019 0.00142
F9 0.00220 -0.00070 0.00556
F10 0.00526 -0.00113 0.00574
F11 0.10694 -0.03655 -0.23019
F12 -0.01529 0.00297 0.02670
F13 -0.00267 -0.00120 -0.00733
F14 0.00387 0.00314 0.00177
F15 0.00300 -0.00121 0.00482
F16 -0.00551 0.01104 -0.00153
F17 -0.00058 0.00276 0.00163
F18 -0.00012 -0.00306 0.00191
F19 0.00271 -0.00022 -0.00380
F20 0.00454 0.00764 -0.00869
F21 -0.00161 0.01643 0.01690
F22 -0.00612 0.00255 -0.00316
F23 -0.00252 -0.01077 -0.01357
F24 -0.00173 -0.00321 0.00221
F25 0.00343 -0.00836 0.00487
F26 -0.00062 0.00019 0.00223
V1 0.00005 -0.01215 -0.01997
V2 -0.00067 0.01293 0.00377
V3 -0.07810 0.02311 0.16275
V4 -0.00164 -0.00256 -0.01271
V5 -0.00014 -0.00606 0.01901
Sr1 -0.00102 -0.00764 0.00614
Sr2 -0.00328 0.00553 -0.01415
Sr3 -0.00060 -0.00256 0.01594

F11 moved by -0.00118 -0.00563 -0.01385
F1 0.00503 0.00096 -0.00722
F2 -0.00430 0.00327 -0.00726
F3 -0.01073 -0.01285 0.00143
F4 0.01506 -0.01021 0.00539
F5 0.00311 -0.00874 -0.01100
F6 0.00011 -0.00180 0.00183
F7 -0.00915 0.01783 -0.01557
F8 -0.00080 0.00094 -0.00114
F9 -0.00365 0.00137 -0.00588
F10 0.00188 0.00130 -0.00047
F11 -0.10066 0.03743 0.22306
F12 0.01385 -0.00474 -0.02243
F13 -0.00095 -0.00082 0.00204
F14 0.00391 0.00253 -0.00392
F15 0.00186 -0.00354 -0.00055
F16 0.01742 -0.01396 -0.00002
F17 -0.00191 -0.00269 -0.00149
F18 0.00077 0.00175 -0.00144
F19 0.00121 0.00082 0.00113
F20 0.00030 0.00190 -0.00065
F21 -0.00062 -0.01761 -0.01732
F22 -0.00133 -0.00205 0.00312
F23 0.00334 0.01106 0.01318
F24 -0.00261 0.00305 -0.00284
F25 -0.00417 0.00850 -0.00210
F26 -0.00027 -0.00075 0.00198
V1 -0.00277 0.00975 0.02279
V2 0.00299 -0.00684 0.00336
V3 0.07713 -0.02734 -0.15110
V4 -0.00096 -0.00018 0.00730
V5 -0.00720 0.01198 -0.01718
Sr1 0.00078 0.00905 -0.00659
Sr2 -0.00254 -0.00483 0.00445
Sr3 0.00584 -0.00459 -0.01487

F12 moved by 0.01500 0.00002 -0.00009
F1 0.00217 0.00006 -0.00194
F2 -0.01007 0.00717 0.00313
F3 -0.00282 -0.00274 0.00140
F4 -0.00585 -0.00042 0.00503
F5 0.00082 -0.01137 -0.01160
F6 -0.00147 -0.00060 0.00561
F7 0.02117 -0.01454 -0.01035
F8 0.00078 -0.00051 0.00108
F9 -0.00049 -0.00014 -0.00047
F10 0.00250 0.00090 0.00026
F11 0.00528 -0.00216 -0.01554
F12 -0.09924 0.02261 0.08050
F13 -0.00284 -0.00024 -0.00468
F14 0.01645 0.00302 -0.01468
F15 0.00981 -0.02082 0.00133
F16 0.00598 -0.00202 -0.00198
F17 -0.00393 -0.00132 0.00213
F18 -0.00043 0.00068 0.00024
F19 0.00228 0.00058 -0.00213
F20 0.00232 0.00441 -0.00462
F21 0.01039 0.00936 -0.00779
F22 -0.00378 -0.00021 -0.00048
F23 -0.00303 -0.00300 -0.00204
F24 -0.00185 0.00009 -0.00134
F25 -0.00043 0.00049 0.00046
F26 -0.00065 -0.00085 0.00080
V1 0.02284 0.00562 0.00194
V2 0.00241 0.00145 0.00935
V3 0.04159 0.00040 -0.02995
V4 -0.00089 0.00081 -0.00507
V5 -0.00332 0.00596 0.00558
Sr1 -0.00119 -0.00043 -0.00391
Sr2 -0.00579 -0.00072 -0.00846
Sr3 0.00123 -0.00157 0.00823

F12 moved by -0.01500 -0.00002 0.00009
F1 0.00207 0.00126 -0.00138
F2 0.00354 -0.00168 -0.01094
F3 -0.00340 -0.00271 0.00471
F4 0.00942 -0.00267 -0.00312
F5 -0.00106 0.00811 0.00799
F6 -0.00019 -0.00092 0.00186
F7 -0.02639 0.01858 0.00852
F8 0.00026 0.00165 -0.00076
F9 -0.00091 0.00079 0.00021
F10 0.00461 -0.00072 0.00494
F11 -0.00663 0.00275 0.01535
F12 0.09707 -0.02426 -0.07384
F13 -0.00089 -0.00162 -0.00076
F14 -0.00903 0.00275 0.01308
F15 -0.00495 0.01636 0.00303
F16 0.00575 -0.00071 0.00040
F17 0.00145 0.00137 -0.00199
F18 0.00111 -0.00196 0.00023
F19 0.00167 0.00004 -0.00059
F20 0.00251 0.00514 -0.00473
F21 -0.01218 -0.01084 0.00636
F22 -0.00371 0.00072 0.00040
F23 0.00362 0.00325 0.00164
F24 -0.00245 -0.00030 0.00065
F25 -0.00024 -0.00046 0.00231
F26 -0.00024 0.00030 0.00337
V1 -0.02579 -0.00814 0.00096
V2 -0.00001 0.00464 -0.00186
V3 -0.03376 -0.00490 0.03038
V4 -0.00173 -0.00355 -0.00049
V5 -0.00396 0.00001 -0.00345
Sr1 0.00093 0.00170 0.00334
Sr2 0.00003 0.00140 -0.00121
Sr3 0.00343 -0.00542 -0.00455

F12 moved by 0.00242 0.01480 0.00000
F1 0.00242 0.00213 -0.00225
F2 -0.00019 -0.00570 -0.00145
F3 -0.00364 -0.00305 0.00470
F4 0.00222 -0.00405 -0.00898
F5 -0.00636 0.00277 0.00863
F6 -0.00097 0.00060 0.00347
F7 -0.01538 0.00377 0.00737
F8 0.00057 0.00251 -0.00010
F9 -0.00122 0.00183 -0.00054
F10 0.00353 -0.00030 0.00268
F11 -0.00564 -0.00351 0.00367
F12 0.00734 -0.08798 -0.02296
F13 -0.00181 -0.00107 -0.00265
F14 0.00271 -0.00577 -0.00575
F15 -0.01060 0.01545 0.00685
F16 0.00641 -0.00129 0.00055
F17 0.00065 0.00786 0.00147
F18 0.00204 0.01155 -0.00368
F19 0.00202 0.00027 -0.00142
F20 0.00274 0.00559 -0.00463
F21 0.00614 -0.00256 -0.01124
F22 -0.00397 0.00106 0.00033
F23 0.00019 0.00313 0.00698
F24 -0.00209 -0.00007 -0.00053
F25 -0.00030 -0.00001 0.00161
F26 -0.00020 0.00059 0.00331
V1 -0.00390 0.04526 0.02926
V2 0.00095 0.00338 0.00300
V3 0.02061 0.03129 -0.01488
V4 -0.00198 -0.01515 -0.00049
V5 -0.00448 -0.00072 -0.00470
Sr1 0.00024 -0.00158 0.00311
Sr2 -0.00121 -0.00087 0.00109
Sr3 0.00313 -0.00541 -0.00180

F12 moved by -0.00242 -0.01480 0.00000
F1 0.00179 -0.00080 -0.00103
F2 -0.00626 0.01112 -0.00638
F3 -0.00258 -0.00240 0.00144
F4 0.00131 0.00099 0.01080
F5 0.00596 -0.00603 -0.01207
F6 -0.00065 -0.00214 0.00393
F7 0.00964 0.00095 -0.00898
F8 0.00045 -0.00137 0.00039
F9 -0.00017 -0.00117 0.00029
F10 0.00359 0.00048 0.00256
F11 0.00415 0.00414 -0.00343
F12 -0.00725 0.08562 0.02475
F13 -0.00190 -0.00081 -0.00276
F14 0.00508 0.01139 0.00350
F15 0.01497 -0.01970 -0.00239
F16 0.00531 -0.00141 -0.00212
F17 -0.00311 -0.00769 -0.00125
F18 -0.00143 -0.01323 0.00430
F19 0.00191 0.00034 -0.00127
F20 0.00210 0.00396 -0.00472
F21 -0.00797 0.00085 0.00980
F22 -0.00351 -0.00055 -0.00040
F23 0.00051 -0.00293 -0.00748
F24 -0.00221 -0.00013 -0.00013
F25 -0.00037 0.00004 0.00117
F26 -0.00069 -0.00114 0.00088
V1 0.00056 -0.04687 -0.02459
V2 0.00143 0.00274 0.00438
V3 -0.01372 -0.03621 0.01811
V4 -0.00063 0.01244 -0.00503
V5 -0.00279 0.00666 0.00678
Sr1 -0.00048 0.00291 -0.00362
Sr2 -0.00461 0.00153 -0.01074
Sr3 0.00155 -0.00161 0.00534

F12 moved by 0.00118 0.00563 0.01385
F1 0.00214 0.00258 -0.00126
F2 0.00869 -0.00102 0.03474
F3 -0.00422 -0.00283 0.00820
F4 0.00867 -0.01953 0.02473
F5 -0.01031 0.01758 0.02535
F6 0.00112 -0.00050 -0.00126
F7 -0.02428 0.01745 -0.00511
F8 -0.00044 0.00272 -0.00245
F9 -0.00123 0.00196 0.00024
F10 0.00591 -0.00226 0.00870
F11 -0.01773 -0.00069 0.02668
F12 0.06987 -0.06991 -0.21479
F13 0.00002 -0.00277 0.00231
F14 -0.01130 -0.00465 0.00359
F15 -0.01042 0.01739 -0.01013
F16 0.00658 -0.00022 0.00297
F17 0.00316 0.01317 -0.00150
F18 0.00068 0.00171 -0.00231
F19 0.00095 -0.00071 0.00143
F20 0.00263 0.00586 -0.00450
F21 -0.00835 -0.01401 -0.00801
F22 -0.00389 0.00164 0.00124
F23 0.00311 0.01311 0.01168
F24 -0.00320 -0.00083 0.00266
F25 -0.00041 -0.00150 0.00439
F26 0.00011 0.00166 0.00696
V1 -0.00770 0.02310 0.06075
V2 -0.00054 0.00877 -0.01261
V3 -0.00352 0.01057 0.05108
V4 -0.00221 -0.01471 0.00515
V5 -0.00512 -0.00773 -0.01495
Sr1 -0.00036 0.00603 0.00738
Sr2 -0.00346 0.00755 0.00275
Sr3 0.00498 -0.00904 -0.01406

F12 moved by -0.00118 -0.00563 -0.01385
F1 0.00213 -0.00124 -0.00210
F2 -0.01454 0.00621 -0.04098
F3 -0.00201 -0.00264 -0.00204
F4 -0.00532 0.01710 -0.02333
F5 0.00979 -0.02046 -0.02834
F6 -0.00278 -0.00102 0.00870
F7 0.01876 -0.01304 0.00397
F8 0.00148 -0.00156 0.00276
F9 -0.00021 -0.00128 -0.00055
F10 0.00118 0.00243 -0.00353
F11 0.01669 0.00133 -0.02687
F12 -0.07245 0.06286 0.21660
F13 -0.00374 0.00090 -0.00772
F14 0.01880 0.01007 -0.00589
F15 0.01513 -0.02200 0.01404
F16 0.00517 -0.00252 -0.00452
F17 -0.00562 -0.01294 0.00159
F18 0.00001 -0.00278 0.00271
F19 0.00299 0.00133 -0.00413
F20 0.00219 0.00366 -0.00480
F21 0.00610 0.01226 0.00720
F22 -0.00357 -0.00115 -0.00128
F23 -0.00244 -0.01306 -0.01218
F24 -0.00109 0.00063 -0.00337
F25 -0.00027 0.00155 -0.00163
F26 -0.00101 -0.00222 -0.00275
V1 0.00249 -0.02038 -0.05053
V2 0.00293 -0.00264 0.02007
V3 0.01422 -0.01525 -0.05488
V4 -0.00042 0.01175 -0.01057
V5 -0.00219 0.01374 0.01689
Sr1 0.00013 -0.00468 -0.00802
Sr2 -0.00228 -0.00695 -0.01217
Sr3 -0.00029 0.00194 0.01769

F13 moved by 0.01500 0.00002 -0.00009
F1 0.00126 0.00173 0.00083
F2 -0.00266 0.00145 -0.00261
F3 -0.00295 -0.00177 0.00152
F4 0.00359 0.00210 -0.00259
F5 -0.00022 -0.00164 -0.00117
F6 -0.00222 0.00018 0.00663
F7 -0.00256 0.00089 0.00067
F8 0.00134 0.00128 0.00197
F9 -0.00045 0.00064 0.00072
F10 0.01417 -0.00474 0.02191
F11 -0.00216 -0.00524 0.00149
F12 -0.00155 -0.00070 0.00409
F13 -0.12954 0.00352 -0.11906
F14 0.00351 0.00139 0.00014
F15 0.00310 -0.00363 0.00445
F16 0.00544 -0.00117 -0.00184
F17 -0.00134 0.00016 0.00067
F18 0.00022 0.00041 0.00148
F19 0.04771 -0.00281 -0.01080
F20 0.00303 0.00327 -0.00702
F21 -0.00279 -0.00488 0.00311
F22 -0.00519 0.00510 -0.00157
F23 -0.00046 -0.00094 -0.00103
F24 -0.00586 0.00009 -0.00757
F25 0.00407 0.01193 0.00691
F26 -0.00449 -0.01030 0.00073
V1 -0.00161 0.00161 -0.00352
V2 0.07756 0.00675 0.10939
V3 0.00953 0.00355 -0.00209
V4 -0.00017 -0.00381 -0.00916
V5 0.00088 0.00135 0.00934
Sr1 -0.00684 -0.00201 -0.00211
Sr2 -0.00469 -0.00009 -0.00894
Sr3 0.00230 -0.00372 0.00504

F13 moved by -0.01500 -0.00002 0.00009
F1 0.00297 -0.00042 -0.00415
F2 -0.00377 0.00405 -0.00501
F3 -0.00327 -0.00370 0.00460
F4 -0.00005 -0.00519 0.00447
F5 -0.00007 -0.00163 -0.00237
F6 0.00057 -0.00171 0.00082
F7 -0.00328 0.00373 -0.00217
F8 -0.00030 -0.00013 -0.00164
F9 -0.00095 0.00001 -0.00097
F10 -0.00755 0.00500 -0.01686
F11 0.00071 0.00585 -0.00147
F12 0.00035 -0.00111 0.00009
F13 0.12771 -0.00589 0.11998
F14 0.00427 0.00428 -0.00231
F15 0.00176 -0.00116 -0.00012
F16 0.00630 -0.00156 0.00026
F17 -0.00115 -0.00009 -0.00053
F18 0.00044 -0.00173 -0.00101
F19 -0.04388 0.00371 0.00734
F20 0.00184 0.00627 -0.00234
F21 0.00067 0.00312 -0.00431
F22 -0.00232 -0.00452 0.00149
F23 0.00110 0.00114 0.00064
F24 0.00142 -0.00029 0.00712
F25 -0.00461 -0.01212 -0.00418
F26 0.00371 0.00955 0.00353
V1 -0.00112 -0.00400 0.00626
V2 -0.07667 -0.00012 -0.10792
V3 -0.00232 -0.00798 0.00483
V4 -0.00246 0.00107 0.00364
V5 -0.00808 0.00470 -0.00721
Sr1 0.00671 0.00333 0.00166
Sr2 -0.00109 0.00078 -0.00071
Sr3 0.00240 -0.00331 -0.00143

F13 moved by 0.00242 0.01480 0.00000
F1 0.00166 0.00097 0.00003
F2 -0.00345 0.00285 -0.00458
F3 -0.00180 0.00030 0.00144
F4 0.00515 0.00219 -0.00368
F5 -0.00025 -0.00122 -0.00215
F6 -0.00153 -0.00054 0.00553
F7 -0.00352 0.00366 -0.00170
F8 0.00090 0.00081 0.00125
F9 -0.00035 0.00053 0.00082
F10 0.00559 -0.00043 0.00519
F11 -0.00134 0.01073 -0.00455
F12 -0.00009 -0.00111 0.00052
F13 -0.01835 -0.05904 -0.00401
F14 0.00373 0.00252 -0.00131
F15 0.00243 -0.00273 0.00233
F16 0.00392 0.00168 -0.00159
F17 -0.00120 0.00013 0.00010
F18 0.00035 -0.00038 0.00056
F19 0.00762 -0.00476 -0.00420
F20 -0.00074 0.01186 -0.00241
F21 -0.00193 -0.00080 -0.00386
F22 -0.00338 0.00586 0.00048
F23 0.00140 0.00390 0.00179
F24 -0.00391 -0.00376 0.00284
F25 0.00751 0.00777 0.01079
F26 -0.00849 0.01971 -0.01414
V1 -0.00114 -0.00086 0.00335
V2 0.01153 0.02413 0.01801
V3 0.00260 -0.00746 0.00781
V4 -0.00098 -0.00209 -0.00680
V5 -0.00228 -0.01198 0.00023
Sr1 -0.00019 0.00570 -0.00233
Sr2 -0.00295 0.00068 -0.00537
Sr3 0.00346 -0.00885 -0.00033

F13 moved by -0.00242 -0.01480 0.00000
F1 0.00257 0.00036 -0.00332
F2 -0.00298 0.00264 -0.00304
F3 -0.00440 -0.00573 0.00466
F4 -0.00173 -0.00528 0.00562
F5 -0.00004 -0.00205 -0.00141
F6 -0.00012 -0.00099 0.00194
F7 -0.00230 0.00094 0.00023
F8 0.00013 0.00033 -0.00093
F9 -0.00105 0.00013 -0.00106
F10 0.00160 0.00050 0.00019
F11 0.00004 -0.01061 0.00472
F12 -0.00112 -0.00069 0.00370
F13 0.01375 0.05683 -0.00302
F14 0.00404 0.00312 -0.00084
F15 0.00243 -0.00204 0.00200
F16 0.00780 -0.00439 0.00000
F17 -0.00128 -0.00006 0.00005
F18 0.00030 -0.00093 -0.00008
F19 -0.00345 0.00533 0.00143
F20 0.00543 -0.00213 -0.00685
F21 -0.00013 -0.00094 0.00274
F22 -0.00403 -0.00512 -0.00054
F23 -0.00076 -0.00369 -0.00217
F24 -0.00044 0.00363 -0.00339
F25 -0.00848 -0.00776 -0.00842
F26 0.00729 -0.01976 0.01762
V1 -0.00157 -0.00151 -0.00064
V2 -0.00784 -0.01786 -0.00859
V3 0.00461 0.00308 -0.00523
V4 -0.00164 -0.00068 0.00121
V5 -0.00494 0.01790 0.00196
Sr1 -0.00007 -0.00441 0.00180
Sr2 -0.00286 0.00001 -0.00435
Sr3 0.00121 0.00181 0.00401

F13 moved by 0.00118 0.00563 0.01385
F1 0.00001 0.00284 0.00370
F2 -0.00158 -0.00038 -0.00125
F3 -0.00169 0.00050 -0.00102
F4 0.00069 -0.00764 0.00231
F5 -0.00046 -0.00115 -0.00042
F6 -0.00393 0.00141 0.01102
F7 -0.00166 -0.00074 0.00248
F8 0.00201 0.00192 0.00415
F9 0.00083 0.00181 0.00313
F10 0.01919 -0.00746 0.03011
F11 -0.00027 -0.00100 -0.00436
F12 -0.00219 -0.00064 0.00652
F13 -0.11717 -0.00591 -0.21389
F14 0.00300 0.00002 0.00106
F15 0.00382 -0.00479 0.00688
F16 0.00422 0.00067 -0.00375
F17 -0.00136 0.00050 0.00143
F18 0.00035 0.00147 0.00299
F19 0.01876 -0.00439 -0.01874
F20 0.00051 0.01779 -0.00688
F21 -0.00178 -0.01103 0.00812
F22 -0.00543 0.00715 -0.00313
F23 -0.00059 -0.00167 -0.00183
F24 -0.01139 0.00387 0.02309
F25 0.00893 0.01921 0.00690
F26 -0.00273 -0.01757 -0.00441
V1 -0.00243 0.00428 -0.00903
V2 0.09285 0.01362 0.17117
V3 0.00535 0.01341 -0.00237
V4 0.00036 -0.00694 -0.01882
V5 -0.00074 -0.00510 0.02138
Sr1 -0.00473 -0.00331 -0.00638
Sr2 -0.00424 0.00092 -0.01598
Sr3 0.00344 -0.01173 0.00586

F13 moved by -0.00118 -0.00563 -0.01385
F1 0.00422 -0.00154 -0.00701
F2 -0.00487 0.00590 -0.00638
F3 -0.00452 -0.00597 0.00715
F4 0.00290 0.00467 -0.00061
F5 0.00017 -0.00211 -0.00310
F6 0.00228 -0.00293 -0.00355
F7 -0.00421 0.00539 -0.00403
F8 -0.00099 -0.00078 -0.00384
F9 -0.00222 -0.00117 -0.00337
F10 -0.01233 0.00762 -0.02575
F11 -0.00110 0.00174 0.00426
F12 0.00101 -0.00118 -0.00239
F13 0.12311 0.00228 0.22086
F14 0.00478 0.00567 -0.00323
F15 0.00104 0.00001 -0.00256
F16 0.00751 -0.00340 0.00217
F17 -0.00113 -0.00045 -0.00128
F18 0.00031 -0.00281 -0.00254
F19 -0.01482 0.00499 0.01638
F20 0.00424 -0.00803 -0.00252
F21 -0.00028 0.00903 -0.00914
F22 -0.00204 -0.00656 0.00300
F23 0.00124 0.00188 0.00143
F24 0.00737 -0.00413 -0.02455
F25 -0.00994 -0.01958 -0.00429
F26 0.00193 0.01676 0.00885
V1 -0.00029 -0.00668 0.01178
V2 -0.10014 -0.00536 -0.17541
V3 0.00186 -0.01783 0.00537
V4 -0.00298 0.00423 0.01327
V5 -0.00652 0.01116 -0.01912
Sr1 0.00465 0.00470 0.00617
Sr2 -0.00153 -0.00025 0.00641
Sr3 0.00125 0.00467 -0.00239

F14 moved by 0.01500 0.00002 -0.00009
F1 0.00053 0.00354 -0.00096
F2 0.04323 -0.00933 0.00156
F3 -0.00318 -0.00295 0.00358
F4 0.00265 -0.00210 0.00061
F5 -0.00498 0.00431 0.00783
F6 -0.00067 0.00045 0.00317
F7 0.00168 0.00024 0.00561
F8 -0.00082 0.00361 0.00076
F9 0.00146 0.00418 0.00004
F10 0.00143 -0.00088 0.00186
F11 -0.00022 -0.00005 0.00006
F12 0.01223 -0.00420 -0.01420
F13 -0.00227 -0.00102 -0.00364
F14 -0.23028 -0.14821 0.01710
F15 -0.00344 0.00613 -0.00778
F16 0.00618 -0.00154 -0.00024
F17 0.01273 0.02170 -0.00197
F18 0.00127 0.00271 0.00064
F19 0.00241 0.00018 -0.00234
F20 0.00248 0.00483 -0.00476
F21 -0.00084 -0.00232 -0.00039
F22 -0.00366 0.00028 -0.00002
F23 0.00072 0.00016 0.00029
F24 -0.00085 0.00061 -0.00282
F25 -0.00021 0.00090 0.00130
F26 -0.00049 -0.00116 0.00218
V1 0.16797 0.12156 -0.01292
V2 0.00124 0.00334 0.00712
V3 -0.00462 0.00334 0.00122
V4 -0.00029 -0.01686 -0.00300
V5 -0.00417 0.00357 0.00014
Sr1 0.00024 -0.00021 0.00295
Sr2 -0.00078 0.01148 -0.00322
Sr3 0.00329 -0.00630 0.00028

F14 moved by -0.01500 -0.00002 0.00009
F1 0.00369 -0.00220 -0.00232
F2 -0.04991 0.01472 -0.00872
F3 -0.00305 -0.00251 0.00256
F4 0.00093 -0.00091 0.00121
F5 0.00443 -0.00764 -0.01127
F6 -0.00096 -0.00196 0.00424
F7 -0.00747 0.00435 -0.00711
F8 0.00186 -0.00246 -0.00047
F9 -0.00287 -0.00350 -0.00029
F10 0.00556 0.00116 0.00318
F11 -0.00117 0.00064 -0.00005
F12 -0.01323 0.00232 0.01799
F13 -0.00148 -0.00084 -0.00183
F14 0.22690 0.14390 -0.01851
F15 0.00799 -0.01095 0.01198
F16 0.00556 -0.00119 -0.00133
F17 -0.01494 -0.02114 0.00211
F18 -0.00063 -0.00391 -0.00016
F19 0.00154 0.00045 -0.00040
F20 0.00235 0.00472 -0.00460
F21 -0.00123 0.00055 -0.00081
F22 -0.00382 0.00023 -0.00006
F23 -0.00008 0.00005 -0.00066
F24 -0.00346 -0.00081 0.00215
F25 -0.00046 -0.00083 0.00147
F26 -0.00041 0.00059 0.00200
V1 -0.15893 -0.11343 0.01486
V2 0.00125 0.00273 0.00047
V3 0.01178 -0.00768 0.00148
V4 -0.00232 0.01380 -0.00250
V5 -0.00312 0.00241 0.00195
Sr1 -0.00048 0.00150 -0.00346
Sr2 -0.00522 -0.01148 -0.00641
Sr3 0.00139 -0.00073 0.00332

F14 moved by 0.00242 0.01480 0.00000
F1 0.00045 0.00557 -0.00127
F2 0.01885 -0.01508 0.00248
F3 -0.00350 -0.00308 0.00443
F4 0.00301 -0.00269 0.00035
F5 0.00546 0.01269 0.01433
F6 -0.00129 0.00181 0.00415
F7 0.00243 -0.00153 0.00685
F8 -0.00088 0.00609 0.00155
F9 0.00195 0.00689 -0.00037
F10 -0.00424 0.00527 -0.00928
F11 -0.00047 0.00003 0.00045
F12 0.00144 -0.01005 -0.00475
F13 -0.00337 -0.00101 -0.00572
F14 -0.18096 -0.19057 0.00787
F15 0.00419 0.02269 -0.02080
F16 0.00653 -0.00173 0.00028
F17 0.01199 0.02249 -0.00521
F18 0.00106 0.00940 0.00158
F19 0.00326 -0.00012 -0.00384
F20 0.00249 0.00471 -0.00467
F21 -0.00252 -0.00374 -0.00209
F22 -0.00363 0.00020 0.00003
F23 0.00064 0.00003 0.00052
F24 -0.00065 0.00115 -0.00430
F25 -0.00019 0.00226 0.00096
F26 -0.00081 -0.00274 0.00175
V1 0.12459 0.11474 0.00299
V2 0.00376 0.00317 0.01461
V3 -0.00287 0.00692 0.00041
V4 -0.00155 -0.02875 -0.00421
V5 -0.00425 0.00491 -0.00094
Sr1 0.00048 -0.00197 0.00656
Sr2 0.01474 0.04187 -0.00357
Sr3 0.00385 -0.00979 -0.00112

F14 moved by -0.00242 -0.01480 0.00000
F1 0.00382 -0.00429 -0.00202
F2 -0.02490 0.02063 -0.00999
F3 -0.00272 -0.00238 0.00167
F4 0.00058 -0.00034 0.00150
F5 -0.00551 -0.01568 -0.01742
F6 -0.00035 -0.00336 0.00326
F7 -0.00829 0.00623 -0.00841
F8 0.00194 -0.00499 -0.00128
F9 -0.00342 -0.00635 0.00015
F10 0.01142 -0.00510 0.01462
F11 -0.00094 0.00056 -0.00037
F12 -0.00287 0.00819 0.00918
F13 -0.00035 -0.00085 0.00031
F14 0.18037 0.19492 -0.01009
F15 0.00040 -0.02664 0.02427
F16 0.00521 -0.00099 -0.00185
F17 -0.01437 -0.02262 0.00531
F18 -0.00044 -0.01080 -0.00114
F19 0.00067 0.00075 0.00113
F20 0.00235 0.00486 -0.00470
F21 0.00044 0.00194 0.00096
F22 -0.00385 0.00032 -0.00013
F23 0.00002 0.00020 -0.00089
F24 -0.00369 -0.00134 0.00371
F25 -0.00048 -0.00222 0.00182
F26 -0.00008 0.00221 0.00242
V1 -0.11710 -0.11253 -0.00020
V2 -0.00132 0.00285 -0.00720
V3 0.01007 -0.01134 0.00204
V4 -0.00111 0.02622 -0.00130
V5 -0.00304 0.00101 0.00308
Sr1 -0.00070 0.00328 -0.00702
Sr2 -0.02261 -0.04520 -0.00607
Sr3 0.00084 0.00286 0.00468

F14 moved by 0.00118 0.00563 0.01385
F1 0.00206 0.00253 -0.00291
F2 0.00248 -0.00305 -0.00668
F3 -0.00357 -0.00291 0.00473
F4 0.00310 -0.00280 0.00198
F5 0.00933 0.01529 0.00376
F6 -0.00064 0.00007 0.00346
F7 0.00176 0.00196 0.00585
F8 -0.00053 0.00230 0.00018
F9 0.00014 0.00298 -0.00091
F10 0.00555 -0.00429 0.00522
F11 -0.00155 0.00017 0.00309
F12 -0.01219 -0.00664 0.00587
F13 -0.00130 -0.00137 -0.00167
F14 -0.05261 -0.06716 -0.03425
F15 -0.00264 -0.00339 -0.00342
F16 0.00633 -0.00134 0.00040
F17 0.00606 0.00869 -0.00566
F18 0.00024 0.00413 -0.00010
F19 0.00190 0.00002 -0.00080
F20 0.00212 0.00456 -0.00390
F21 -0.00146 -0.00280 0.00007
F22 -0.00343 0.00024 0.00073
F23 0.00134 0.00199 0.00201
F24 -0.00131 -0.00024 -0.00203
F25 -0.00032 -0.00016 0.00173
F26 -0.00029 -0.00027 0.00323
V1 0.03835 0.04322 0.03422
V2 -0.00056 0.00548 0.00110
V3 -0.00068 0.00147 -0.00769
V4 -0.00126 -0.01230 -0.00018
V5 -0.00411 0.00190 -0.00449
Sr1 0.00010 0.00155 -0.00021
Sr2 0.00437 0.01698 -0.00178
Sr3 0.00318 -0.00685 -0.00091

F14 moved by -0.00118 -0.00563 -0.01385
F1 0.00219 -0.00122 -0.00042
F2 -0.00889 0.00848 -0.00100
F3 -0.00265 -0.00255 0.00139
F4 0.00045 -0.00018 -0.00016
F5 -0.00921 -0.01800 -0.00715
F6 -0.00100 -0.00161 0.00400
F7 -0.00774 0.00262 -0.00754
F8 0.00155 -0.00119 0.00013
F9 -0.00156 -0.00235 0.00065
F10 0.00156 0.00443 -0.00004
F11 0.00016 0.00043 -0.00309
F12 0.01127 0.00491 -0.00176
F13 -0.00243 -0.00049 -0.00377
F14 0.06033 0.07302 0.03263
F15 0.00750 -0.00152 0.00788
F16 0.00540 -0.00139 -0.00198
F17 -0.00859 -0.00874 0.00575
F18 0.00042 -0.00550 0.00057
F19 0.00204 0.00061 -0.00191
F20 0.00271 0.00498 -0.00545
F21 -0.00061 0.00108 -0.00126
F22 -0.00405 0.00026 -0.00080
F23 -0.00071 -0.00179 -0.00241
F24 -0.00298 0.00003 0.00136
F25 -0.00035 0.00020 0.00104
F26 -0.00061 -0.00028 0.00094
V1 -0.04155 -0.04591 -0.03214
V2 0.00297 0.00060 0.00639
V3 0.00796 -0.00595 0.01042
V4 -0.00136 0.00968 -0.00534
V5 -0.00318 0.00409 0.00659
Sr1 -0.00035 -0.00026 -0.00040
Sr2 -0.01025 -0.01639 -0.00765
Sr3 0.00149 -0.00016 0.00455

F15 moved by 0.01500 0.00002 -0.00009
F1 0.00215 0.00095 -0.00222
F2 0.00556 -0.00603 0.00049
F3 -0.00343 -0.00307 0.00422
F4 0.00157 -0.00067 0.00053
F5 -0.00389 0.00215 0.00239
F6 0.00404 -0.00371 0.00086
F7 -0.00255 0.00305 -0.00234
F8 -0.00177 0.00293 -0.00125
F9 0.00055 -0.00007 -0.00121
F10 0.00388 -0.00056 0.00406
F11 -0.00051 0.00060 0.00046
F12 0.00671 -0.01516 -0.00647
F13 -0.00120 -0.00104 -0.00126
F14 -0.00171 0.00591 -0.00728
F15 -0.11246 0.06300 -0.09450
F16 0.00626 -0.00163 -0.00010
F17 0.03878 0.01234 0.01602
F18 0.00030 -0.00136 -0.00008
F19 0.00095 0.00060 0.00083
F20 0.00157 0.00371 -0.00369
F21 0.01318 0.00820 0.00944
F22 -0.00281 -0.00079 0.00093
F23 0.00094 0.00095 0.00029
F24 -0.00245 -0.00047 0.00034
F25 -0.00037 0.00006 0.00169
F26 -0.00043 -0.00021 0.00320
V1 0.05839 -0.06369 0.07694
V2 0.00145 0.00398 -0.00046
V3 -0.00264 -0.00894 0.00586
V4 -0.00508 -0.00754 0.00423
V5 -0.00416 0.00405 -0.00249
Sr1 0.00021 0.00311 -0.00653
Sr2 -0.00385 0.00405 -0.00374
Sr3 0.00275 -0.00479 0.00086

F15 moved by -0.01500 -0.00002 0.00009
F1 0.00206 0.00037 -0.00108
F2 -0.01197 0.01156 -0.00811
F3 -0.00280 -0.00239 0.00190
F4 0.00197 -0.00230 0.00130
F5 0.00354 -0.00537 -0.00607
F6 -0.00579 0.00229 0.00657
F7 -0.00328 0.00155 0.00087
F8 0.00272 -0.00185 0.00156
F9 -0.00196 0.00077 0.00097
F10 0.00322 0.00074 0.00114
F11 -0.00089 -0.00001 -0.00045
F12 -0.00794 0.01315 0.01071
F13 -0.00253 -0.00082 -0.00417
F14 0.00966 -0.00014 0.00512
F15 0.11652 -0.06520 0.09570
F16 0.00548 -0.00109 -0.00148
F17 -0.04008 -0.01203 -0.01497
F18 0.00035 0.00006 0.00055
F19 0.00299 0.00002 -0.00353
F20 0.00326 0.00583 -0.00566
F21 -0.01565 -0.01022 -0.01103
F22 -0.00466 0.00129 -0.00100
F23 -0.00031 -0.00076 -0.00068
F24 -0.00184 0.00027 -0.00103
F25 -0.00031 -0.00002 0.00108
F26 -0.00047 -0.00033 0.00098
V1 -0.06122 0.05875 -0.07172
V2 0.00094 0.00212 0.00792
V3 0.00995 0.00461 -0.00321
V4 0.00268 0.00470 -0.00976
V5 -0.00313 0.00192 0.00457
Sr1 -0.00047 -0.00190 0.00616
Sr2 -0.00197 -0.00341 -0.00590
Sr3 0.00191 -0.00221 0.00277

F15 moved by 0.00242 0.01480 0.00000
F1 0.00066 0.00172 0.00222
F2 -0.01838 0.01780 -0.01086
F3 -0.00267 -0.00226 0.00177
F4 0.00358 -0.00453 0.00251
F5 0.00168 -0.01030 -0.00959
F6 -0.00414 0.00203 0.00490
F7 -0.00366 0.00316 0.00103
F8 0.00955 0.02600 0.00120
F9 -0.00061 0.00219 0.00290
F10 0.00244 0.00202 -0.00037
F11 -0.00155 0.00008 0.00153
F12 -0.01748 0.01718 0.01486
F13 -0.00299 -0.00109 -0.00487
F14 0.01115 0.02622 -0.01297
F15 0.04634 -0.15096 0.10052
F16 0.00502 -0.00064 -0.00186
F17 0.00913 -0.01068 0.01124
F18 0.00174 0.00485 0.00134
F19 0.00378 -0.00028 -0.00504
F20 0.00412 0.00709 -0.00729
F21 0.00159 -0.00462 0.00301
F22 -0.00553 0.00251 -0.00190
F23 0.00052 0.00098 0.00048
F24 -0.00189 0.00097 -0.00112
F25 -0.00014 0.00042 0.00145
F26 -0.00052 -0.00042 0.00030
V1 -0.03807 0.08779 -0.08198
V2 0.00108 0.00096 0.01031
V3 0.00759 0.00183 -0.00982
V4 -0.00815 -0.00948 -0.01587
V5 -0.00262 -0.00058 0.00647
Sr1 -0.00080 0.00397 0.00161
Sr2 -0.00267 -0.01272 -0.00695
Sr3 0.00184 -0.00123 0.00086

F15 moved by -0.00242 -0.01480 0.00000
F1 0.00358 -0.00041 -0.00549
F2 0.01203 -0.01257 0.00320
F3 -0.00355 -0.00319 0.00435
F4 -0.00003 0.00155 -0.00066
F5 -0.00202 0.00707 0.00584
F6 0.00244 -0.00354 0.00252
F7 -0.00219 0.00150 -0.00256
F8 -0.00819 -0.02375 -0.00098
F9 -0.00082 -0.00153 -0.00313
F10 0.00468 -0.00185 0.00560
F11 0.00015 0.00052 -0.00149
F12 0.01672 -0.01938 -0.01081
F13 -0.00073 -0.00077 -0.00055
F14 -0.00365 -0.02130 0.01139
F15 -0.04487 0.14785 -0.10043
F16 0.00670 -0.00207 0.00028
F17 -0.01171 0.01048 -0.01114
F18 -0.00107 -0.00617 -0.00085
F19 0.00016 0.00090 0.00233
F20 0.00072 0.00247 -0.00207
F21 -0.00366 0.00294 -0.00419
F22 -0.00195 -0.00200 0.00182
F23 0.00013 -0.00075 -0.00085
F24 -0.00241 -0.00118 0.00045
F25 -0.00053 -0.00039 0.00133
F26 -0.00038 -0.00011 0.00389
V1 0.03855 -0.09160 0.08913
V2 0.00130 0.00515 -0.00292
V3 -0.00040 -0.00638 0.01248
V4 0.00539 0.00692 0.01019
V5 -0.00467 0.00650 -0.00438
Sr1 0.00051 -0.00260 -0.00237
Sr2 -0.00311 0.01341 -0.00270
Sr3 0.00283 -0.00573 0.00276

F15 moved by 0.00118 0.00563 0.01385
F1 0.00286 0.00170 -0.00290
F2 0.01193 -0.01111 0.00193
F3 -0.00410 -0.00373 0.00617
F4 -0.00129 0.00259 0.00363
F5 0.00066 -0.00149 0.01786
F6 0.00277 -0.00251 -0.00211
F7 -0.00486 0.00551 -0.00331
F8 -0.00002 0.00312 -0.00532
F9 -0.00210 0.00203 -0.00093
F10 0.00487 -0.00117 0.00614
F11 -0.00185 0.00114 0.00297
F12 -0.00784 0.01027 -0.00688
F13 -0.00015 -0.00119 0.00109
F14 -0.00243 -0.00755 -0.00281
F15 -0.07189 0.05172 -0.12954
F16 0.00711 -0.00209 0.00137
F17 0.02136 0.00862 0.00232
F18 0.00038 -0.00003 -0.00088
F19 -0.00029 0.00079 0.00328
F20 0.00065 0.00255 -0.00277
F21 0.01315 0.00739 0.00765
F22 -0.00132 -0.00263 0.00247
F23 0.00147 0.00297 0.00166
F24 -0.00304 -0.00023 0.00152
F25 -0.00040 0.00039 0.00261
F26 -0.00023 -0.00007 0.00445
V1 0.03368 -0.04855 0.09066
V2 0.00145 0.00455 -0.00679
V3 0.00555 -0.01607 -0.00003
V4 -0.00199 -0.00839 0.01011
V5 -0.00547 0.00475 -0.00813
Sr1 0.00086 -0.00060 0.01060
Sr2 -0.00311 0.00450 -0.00142
Sr3 0.00363 -0.00721 -0.00466

F15 moved by -0.00118 -0.00563 -0.01385
F1 0.00139 -0.00040 -0.00043
F2 -0.01822 0.01669 -0.00933
F3 -0.00211 -0.00171 -0.00007
F4 0.00497 -0.00571 -0.00190
F5 -0.00081 -0.00200 -0.02080
F6 -0.00444 0.00098 0.00963
F7 -0.00095 -0.00094 0.00187
F8 0.00105 -0.00203 0.00561
F9 0.00069 -0.00138 0.00066
F10 0.00221 0.00136 -0.00099
F11 0.00046 -0.00055 -0.00295
F12 0.00666 -0.01209 0.01130
F13 -0.00359 -0.00067 -0.00656
F14 0.01029 0.01344 0.00049
F15 0.07535 -0.05396 0.13399
F16 0.00462 -0.00063 -0.00295
F17 -0.02352 -0.00869 -0.00227
F18 0.00027 -0.00130 0.00135
F19 0.00426 -0.00018 -0.00604
F20 0.00420 0.00702 -0.00658
F21 -0.01569 -0.00932 -0.00903
F22 -0.00620 0.00319 -0.00258
F23 -0.00083 -0.00277 -0.00204
F24 -0.00124 0.00002 -0.00224
F25 -0.00027 -0.00036 0.00014
F26 -0.00066 -0.00049 -0.00028
V1 -0.03522 0.04328 -0.08753
V2 0.00093 0.00156 0.01437
V3 0.00162 0.01187 0.00252
V4 -0.00058 0.00579 -0.01568
V5 -0.00180 0.00119 0.01025
Sr1 -0.00120 0.00240 -0.01207
Sr2 -0.00271 -0.00385 -0.00821
Sr3 0.00104 0.00019 0.00834

F16 moved by 0.01500 0.00002 -0.00009
F1 0.00090 0.00026 0.00031
F2 -0.00386 0.00359 -0.00422
F3 0.04411 0.00889 -0.01411
F4 0.00246 -0.00189 0.00070
F5 -0.00216 0.00083 0.00472
F6 -0.00189 -0.00075 0.00682
F7 -0.00229 0.00347 -0.00082
F8 0.00115 0.00055 0.00180
F9 0.00103 -0.00021 0.00277
F10 0.00274 -0.00042 0.00122
F11 0.00830 -0.00776 -0.00981
F12 -0.00048 -0.00037 0.00261
F13 -0.00230 -0.00283 -0.00369
F14 0.00420 0.00345 -0.00086
F15 0.00283 -0.00330 0.00384
F16 -0.26154 0.12042 -0.07089
F17 -0.00155 -0.00064 0.00061
F18 0.00033 -0.00086 0.00075
F19 0.00255 -0.00094 -0.00276
F20 -0.00257 -0.00192 0.00167
F21 -0.00093 -0.00136 -0.00069
F22 0.03419 -0.01185 0.01117
F23 0.01005 0.01281 0.01587
F24 -0.00060 -0.00345 -0.00092
F25 -0.00055 -0.00317 0.00099
F26 -0.00109 -0.01575 -0.00609
V1 0.00036 -0.00371 -0.00340
V2 0.00263 0.01268 0.00800
V3 -0.00539 -0.00804 0.00603
V4 -0.00148 -0.00051 -0.00909
V5 0.17656 -0.10179 0.06619
Sr1 -0.00028 0.00697 -0.00376
Sr2 -0.00280 0.00024 -0.00554
Sr3 -0.00266 -0.00269 0.00059

F16 moved by -0.01500 -0.00002 0.00009
F1 0.00333 0.00105 -0.00360
F2 -0.00260 0.00193 -0.00341
F3 -0.04959 -0.01402 0.01958
F4 0.00110 -0.00111 0.00112
F5 0.00188 -0.00407 -0.00812
F6 0.00023 -0.00078 0.00066
F7 -0.00355 0.00115 -0.00068
F8 -0.00011 0.00058 -0.00148
F9 -0.00243 0.00086 -0.00302
F10 0.00436 0.00059 0.00397
F11 -0.00969 0.00851 0.00989
F12 -0.00073 -0.00143 0.00159
F13 -0.00144 0.00095 -0.00177
F14 0.00359 0.00223 -0.00130
F15 0.00204 -0.00149 0.00050
F16 0.25849 -0.11395 0.06346
F17 -0.00095 0.00070 -0.00046
F18 0.00032 -0.00046 -0.00027
F19 0.00142 0.00154 0.00003
F20 0.00710 0.01155 -0.01106
F21 -0.00115 -0.00041 -0.00049
F22 -0.04089 0.01209 -0.01094
F23 -0.00937 -0.01240 -0.01599
F24 -0.00369 0.00325 0.00023
F25 -0.00015 0.00314 0.00178
F26 0.00000 0.01512 0.01014
V1 -0.00304 0.00126 0.00604
V2 -0.00022 -0.00650 -0.00049
V3 0.01259 0.00363 -0.00333
V4 -0.00112 -0.00222 0.00349
V5 -0.16990 0.09784 -0.05791
Sr1 0.00002 -0.00556 0.00313
Sr2 -0.00301 0.00044 -0.00411
Sr3 0.00711 -0.00406 0.00283

F16 moved by 0.00242 0.01480 0.00000
F1 0.00334 0.00104 -0.00390
F2 -0.00264 0.00212 -0.00288
F3 -0.00615 -0.01562 0.00839
F4 0.00096 0.00003 0.00125
F5 0.00070 -0.00439 -0.00420
F6 0.00006 -0.00085 0.00048
F7 -0.00230 0.00108 0.00058
F8 -0.00015 0.00053 -0.00181
F9 -0.00259 0.00094 -0.00369
F10 0.00423 0.00115 0.00398
F11 -0.01041 0.00779 0.00928
F12 -0.00123 -0.00065 0.00341
F13 -0.00174 0.00177 -0.00192
F14 0.00377 0.00259 -0.00086
F15 0.00222 -0.00177 0.00137
F16 0.07937 -0.08935 0.03303
F17 -0.00118 0.00030 -0.00029
F18 0.00025 -0.00061 -0.00011
F19 0.00155 0.00241 -0.00007
F20 0.00706 0.01859 -0.02158
F21 -0.00018 0.00123 -0.00006
F22 -0.01207 0.00278 -0.00072
F23 0.00526 -0.00571 0.00391
F24 -0.00369 0.00370 0.00042
F25 0.00035 0.00582 0.00161
F26 -0.00700 0.01650 0.00990
V1 -0.00226 0.00008 0.00161
V2 -0.00080 -0.01315 -0.00161
V3 0.00743 -0.00347 -0.00650
V4 -0.00073 -0.00172 0.00418
V5 -0.05172 0.05814 -0.02169
Sr1 -0.00181 -0.00623 0.00344
Sr2 -0.00315 0.00010 -0.00498
Sr3 -0.00479 0.01478 -0.00992

F16 moved by -0.00242 -0.01480 0.00000
F1 0.00091 0.00027 0.00055
F2 -0.00380 0.00340 -0.00474
F3 -0.00114 0.00932 -0.00146
F4 0.00262 -0.00304 0.00059
F5 -0.00097 0.00110 0.00066
F6 -0.00171 -0.00068 0.00695
F7 -0.00353 0.00352 -0.00205
F8 0.00118 0.00062 0.00207
F9 0.00115 -0.00028 0.00335
F10 0.00284 -0.00098 0.00121
F11 0.00868 -0.00703 -0.00903
F12 0.00002 -0.00115 0.00080
F13 -0.00199 -0.00363 -0.00348
F14 0.00401 0.00308 -0.00130
F15 0.00264 -0.00300 0.00295
F16 -0.06845 0.08591 -0.03501
F17 -0.00130 -0.00023 0.00044
F18 0.00040 -0.00072 0.00057
F19 0.00243 -0.00178 -0.00262
F20 -0.00105 -0.00877 0.01194
F21 -0.00189 -0.00298 -0.00111
F22 0.00520 -0.00335 0.00139
F23 -0.00466 0.00573 -0.00440
F24 -0.00061 -0.00388 -0.00110
F25 -0.00102 -0.00579 0.00116
F26 0.00647 -0.01756 -0.00597
V1 -0.00047 -0.00251 0.00110
V2 0.00322 0.01924 0.00898
V3 -0.00013 -0.00085 0.00910
V4 -0.00185 -0.00102 -0.00960
V5 0.04493 -0.05019 0.02401
Sr1 0.00141 0.00750 -0.00408
Sr2 -0.00265 0.00059 -0.00463
Sr3 0.00907 -0.02092 0.01277

F16 moved by 0.00118 0.00563 0.01385
F1 0.00126 0.00035 0.00001
F2 -0.00331 0.00322 -0.00293
F3 -0.00038 -0.00214 -0.00436
F4 0.00113 0.00043 0.00092
F5 -0.00124 0.00026 0.00998
F6 -0.00152 -0.00079 0.00596
F7 -0.00220 0.00260 0.00110
F8 0.00109 0.00027 0.00151
F9 0.00020 -0.00003 0.00147
F10 0.00362 0.00058 0.00234
F11 -0.00562 0.00696 0.00112
F12 -0.00192 0.00062 0.00584
F13 -0.00280 -0.00052 -0.00507
F14 0.00435 0.00366 -0.00022
F15 0.00300 -0.00326 0.00442
F16 -0.03239 0.00920 -0.05217
F17 -0.00161 -0.00089 0.00093
F18 0.00027 -0.00108 0.00104
F19 0.00241 0.00046 -0.00285
F20 0.00105 -0.00541 -0.00069
F21 -0.00014 0.00098 0.00022
F22 0.00099 0.00153 0.00051
F23 0.01798 0.00722 0.01502
F24 -0.00172 -0.00106 -0.00030
F25 -0.00001 -0.00001 0.00058
F26 -0.00906 0.01094 0.00156
V1 0.00003 -0.00446 -0.00839
V2 0.00105 -0.00043 0.00766
V3 0.00146 -0.01080 -0.00433
V4 -0.00122 0.00015 -0.00839
V5 0.02299 -0.01291 0.02694
Sr1 0.00055 0.00208 -0.00067
Sr2 -0.00292 0.00006 -0.00758
Sr3 0.00459 -0.00785 0.00883

F16 moved by -0.00118 -0.00563 -0.01385
F1 0.00297 0.00097 -0.00333
F2 -0.00312 0.00227 -0.00470
F3 -0.00641 -0.00351 0.01089
F4 0.00242 -0.00341 0.00089
F5 0.00096 -0.00353 -0.01394
F6 -0.00013 -0.00074 0.00147
F7 -0.00362 0.00201 -0.00258
F8 -0.00006 0.00087 -0.00122
F9 -0.00160 0.00068 -0.00172
F10 0.00349 -0.00041 0.00288
F11 0.00404 -0.00618 -0.00106
F12 0.00072 -0.00244 -0.00167
F13 -0.00092 -0.00134 -0.00035
F14 0.00342 0.00199 -0.00194
F15 0.00185 -0.00149 -0.00014
F16 0.04513 -0.01221 0.05120
F17 -0.00086 0.00099 -0.00079
F18 0.00038 -0.00026 -0.00057
F19 0.00154 0.00016 0.00016
F20 0.00422 0.01503 -0.00894
F21 -0.00191 -0.00270 -0.00140
F22 -0.00845 -0.00122 -0.00035
F23 -0.01677 -0.00688 -0.01502
F24 -0.00258 0.00085 -0.00037
F25 -0.00066 0.00002 0.00219
F26 0.00838 -0.01177 0.00269
V1 -0.00278 0.00209 0.01122
V2 0.00133 0.00655 -0.00028
V3 0.00575 0.00633 0.00700
V4 -0.00139 -0.00292 0.00290
V5 -0.03188 0.01957 -0.02612
Sr1 -0.00084 -0.00085 0.00013
Sr2 -0.00288 0.00065 -0.00207
Sr3 0.00022 0.00079 -0.00504

F17 moved by 0.01500 0.00002 -0.00009
F1 -0.00092 -0.00446 0.00108
F2 -0.00768 0.00815 -0.00499
F3 -0.00327 -0.00300 0.00323
F4 0.00166 -0.00156 0.00145
F5 0.01013 -0.00158 -0.01175
F6 0.00151 0.00552 -0.00673
F7 -0.00304 0.00296 -0.00040
F8 -0.00138 -0.00116 -0.00070
F9 0.00458 0.01729 0.00379
F10 0.00322 0.00101 0.00211
F11 -0.00110 0.00026 0.00077
F12 -0.00325 0.00142 0.00614
F13 -0.00196 -0.00087 -0.00286
F14 0.01764 0.01389 0.00118
F15 0.04121 0.00155 0.02097
F16 0.00556 -0.00125 -0.00122
F17 -0.13337 -0.04974 0.00386
F18 -0.00494 0.00815 -0.00033
F19 0.00189 0.00039 -0.00139
F20 0.00243 0.00516 -0.00553
F21 -0.00031 -0.00248 -0.00196
F22 -0.00390 0.00038 -0.00045
F23 0.00043 0.00060 0.00001
F24 -0.00232 0.00083 0.00013
F25 -0.00026 0.00063 0.00182
F26 -0.00050 -0.00019 0.00150
V1 0.04559 0.03098 -0.01086
V2 0.00172 0.00126 0.00418
V3 0.00561 -0.00209 -0.00156
V4 0.03356 -0.02956 0.00221
V5 -0.00305 0.00234 0.00262
Sr1 -0.00194 0.00348 -0.00086
Sr2 -0.00433 -0.00673 -0.00521
Sr3 0.00073 -0.00163 -0.00023

F17 moved by -0.01500 -0.00002 0.00009
F1 0.00525 0.00582 -0.00447
F2 0.00131 -0.00280 -0.00270
F3 -0.00295 -0.00245 0.00290
F4 0.00192 -0.00145 0.00037
F5 -0.01065 -0.00171 0.00849
F6 -0.00326 -0.00702 0.01426
F7 -0.00280 0.00163 -0.00110
F8 0.00243 0.00238 0.00108
F9 -0.00583 -0.01617 -0.00392
F10 0.00388 -0.00085 0.00308
F11 -0.00029 0.00033 -0.00076
F12 0.00212 -0.00326 -0.00198
F13 -0.00177 -0.00099 -0.00257
F14 -0.01011 -0.00841 -0.00334
F15 -0.03771 -0.00650 -0.01764
F16 0.00618 -0.00148 -0.00035
F17 0.13467 0.05448 -0.00400
F18 0.00551 -0.00975 0.00082
F19 0.00205 0.00023 -0.00132
F20 0.00240 0.00438 -0.00380
F21 -0.00181 0.00071 0.00075
F22 -0.00357 0.00012 0.00039
F23 0.00021 -0.00040 -0.00039
F24 -0.00197 -0.00104 -0.00082
F25 -0.00042 -0.00060 0.00094
F26 -0.00040 -0.00037 0.00269
V1 -0.05088 -0.03718 0.01436
V2 0.00068 0.00488 0.00329
V3 0.00157 -0.00226 0.00425
V4 -0.03572 0.02618 -0.00770
V5 -0.00424 0.00365 -0.00058
Sr1 0.00171 -0.00227 0.00032
Sr2 -0.00147 0.00756 -0.00440
Sr3 0.00392 -0.00543 0.00387

F17 moved by 0.00242 0.01480 0.00000
F1 -0.01371 0.01528 0.01684
F2 -0.00286 0.02724 -0.01328
F3 -0.00287 -0.00288 0.00142
F4 0.00236 -0.00234 0.00279
F5 0.00739 -0.01107 -0.01466
F6 0.01196 0.00523 -0.02192
F7 -0.00415 0.00623 -0.00130
F8 -0.00671 0.00079 -0.00560
F9 0.01421 0.01433 0.01054
F10 0.00392 0.00366 0.00316
F11 -0.00202 0.00060 0.00304
F12 -0.00231 0.00745 0.01350
F13 -0.00174 -0.00085 -0.00225
F14 0.02702 0.02365 -0.00098
F15 0.02099 -0.01405 0.01853
F16 0.00514 -0.00097 -0.00196
F17 -0.07140 -0.23493 0.02663
F18 0.00216 0.03486 0.00219
F19 0.00170 0.00055 -0.00133
F20 0.00314 0.00651 -0.00804
F21 -0.00131 -0.00089 0.00418
F22 -0.00464 0.00120 -0.00172
F23 0.00107 0.00239 0.00042
F24 -0.00318 0.00241 0.00153
F25 0.00029 0.00145 0.00315
F26 -0.00027 0.00076 0.00040
V1 0.00653 0.03711 -0.00690
V2 0.00130 -0.00293 0.00219
V3 0.00665 -0.00917 -0.01003
V4 0.00861 0.09877 -0.01881
V5 -0.00312 -0.00101 0.00774
Sr1 -0.00253 0.00957 0.00165
Sr2 -0.00378 -0.02327 -0.00723
Sr3 0.00214 0.00425 -0.00386

F17 moved by -0.00242 -0.01480 0.00000
F1 0.01750 -0.01372 -0.01961
F2 -0.00357 -0.02241 0.00610
F3 -0.00333 -0.00255 0.00463
F4 0.00122 -0.00065 -0.00095
F5 -0.00752 0.00806 0.01114
F6 -0.01327 -0.00692 0.02863
F7 -0.00171 -0.00155 -0.00025
F8 0.00773 0.00029 0.00590
F9 -0.01519 -0.01334 -0.01045
F10 0.00322 -0.00348 0.00214
F11 0.00062 0.00000 -0.00300
F12 0.00108 -0.00926 -0.00943
F13 -0.00196 -0.00102 -0.00314
F14 -0.01967 -0.01814 -0.00119
F15 -0.01601 0.00975 -0.01435
F16 0.00658 -0.00175 0.00037
F17 0.07378 0.22613 -0.02543
F18 -0.00150 -0.03544 -0.00157
F19 0.00222 0.00008 -0.00134
F20 0.00170 0.00305 -0.00133
F21 -0.00074 -0.00075 -0.00525
F22 -0.00285 -0.00068 0.00163
F23 -0.00041 -0.00216 -0.00081
F24 -0.00113 -0.00262 -0.00217
F25 -0.00096 -0.00144 -0.00036
F26 -0.00062 -0.00127 0.00380
V1 -0.01406 -0.04478 0.01043
V2 0.00106 0.00903 0.00510
V3 0.00047 0.00456 0.01268
V4 -0.01131 -0.08860 0.01087
V5 -0.00417 0.00687 -0.00557
Sr1 0.00224 -0.00818 -0.00229
Sr2 -0.00204 0.02391 -0.00241
Sr3 0.00257 -0.01110 0.00751

F17 moved by 0.00118 0.00563 0.01385
F1 -0.00643 0.01514 0.00365
F2 -0.00521 0.00480 -0.00894
F3 -0.00375 -0.00374 0.00480
F4 0.00212 -0.00156 0.00201
F5 -0.00752 -0.00978 -0.00451
F6 -0.00176 -0.01017 0.00028
F7 -0.00354 0.00407 -0.00122
F8 -0.00101 -0.00215 -0.00377
F9 0.00756 0.01328 -0.00050
F10 0.00395 0.00117 0.00339
F11 -0.00162 0.00074 0.00263
F12 0.00056 0.00322 0.00442
F13 -0.00126 -0.00097 -0.00122
F14 0.01112 0.00640 -0.00468
F15 0.02422 0.00132 0.00653
F16 0.00609 -0.00163 -0.00025
F17 -0.02782 -0.06486 -0.04204
F18 -0.00061 0.00817 0.00064
F19 0.00147 0.00046 -0.00036
F20 0.00209 0.00437 -0.00437
F21 -0.00181 0.00256 0.00541
F22 -0.00345 -0.00006 0.00043
F23 0.00101 0.00192 0.00109
F24 -0.00277 0.00105 0.00063
F25 -0.00005 0.00112 0.00247
F26 -0.00032 0.00009 0.00222
V1 0.00375 0.01404 0.03013
V2 0.00102 0.00087 0.00040
V3 0.00346 -0.00866 -0.00522
V4 0.00510 0.02114 0.01748
V5 -0.00340 0.00330 -0.00180
Sr1 -0.00058 0.00420 -0.00319
Sr2 -0.00290 -0.00706 -0.00308
Sr3 0.00224 -0.00283 -0.00345

F17 moved by -0.00118 -0.00563 -0.01385
F1 0.01042 -0.01345 -0.00687
F2 -0.00119 0.00078 0.00135
F3 -0.00248 -0.00173 0.00133
F4 0.00145 -0.00144 -0.00018
F5 0.00712 0.00641 0.00099
F6 0.00014 0.00868 0.00718
F7 -0.00229 0.00052 -0.00026
F8 0.00208 0.00327 0.00408
F9 -0.00872 -0.01227 0.00017
F10 0.00316 -0.00098 0.00180
F11 0.00023 -0.00015 -0.00262
F12 -0.00183 -0.00515 -0.00025
F13 -0.00247 -0.00089 -0.00422
F14 -0.00333 -0.00066 0.00251
F15 -0.01979 -0.00603 -0.00218
F16 0.00565 -0.00109 -0.00133
F17 0.02547 0.06465 0.04226
F18 0.00125 -0.00960 -0.00013
F19 0.00247 0.00017 -0.00235
F20 0.00274 0.00517 -0.00497
F21 -0.00017 -0.00442 -0.00679
F22 -0.00402 0.00056 -0.00050
F23 -0.00037 -0.00173 -0.00147
F24 -0.00153 -0.00125 -0.00132
F25 -0.00062 -0.00108 0.00030
F26 -0.00058 -0.00063 0.00197
V1 -0.00627 -0.01631 -0.02722
V2 0.00138 0.00522 0.00707
V3 0.00374 0.00436 0.00791
V4 -0.00764 -0.02428 -0.02326
V5 -0.00389 0.00269 0.00387
Sr1 0.00036 -0.00295 0.00261
Sr2 -0.00290 0.00773 -0.00654
Sr3 0.00242 -0.00418 0.00707

F18 moved by 0.01500 0.00002 -0.00009
F1 0.00732 0.01091 -0.01035
F2 -0.00390 0.00483 -0.00389
F3 -0.00312 -0.00269 0.00296
F4 0.00142 -0.00101 0.00063
F5 -0.00003 -0.00097 -0.00155
F6 -0.00516 -0.00624 0.00201
F7 -0.00185 0.00394 -0.00245
F8 0.01289 0.01685 0.00602
F9 -0.00053 -0.01761 0.00590
F10 0.00330 -0.00085 -0.00014
F11 -0.00057 0.00039 -0.00054
F12 -0.00138 0.00103 0.00176
F13 -0.00197 -0.00089 -0.00271
F14 0.00489 0.00353 -0.00150
F15 0.00240 -0.00094 0.00164
F16 0.00587 -0.00144 -0.00082
F17 -0.00642 0.00297 -0.00161
F18 -0.06618 -0.02383 -0.00647
F19 0.00187 0.00037 -0.00118
F20 0.00203 0.00456 -0.00418
F21 -0.00083 -0.00042 -0.00057
F22 -0.00374 0.00015 -0.00009
F23 0.00004 -0.00018 -0.00064
F24 -0.00245 -0.00019 0.00084
F25 -0.00066 -0.00026 0.00111
F26 -0.00053 -0.00029 0.00215
V1 -0.00052 -0.00555 0.00171
V2 0.00279 0.00308 0.00336
V3 0.00426 -0.00441 0.00363
V4 0.04603 0.01202 0.00421
V5 -0.00324 0.00351 0.00118
Sr1 -0.00100 -0.00020 -0.00143
Sr2 0.00761 0.00311 -0.00125
Sr3 0.00131 -0.00335 0.00227

F18 moved by -0.01500 -0.00002 0.00009
F1 -0.00298 -0.00987 0.00708
F2 -0.00259 0.00078 -0.00376
F3 -0.00310 -0.00277 0.00317
F4 0.00215 -0.00198 0.00119
F5 -0.00025 -0.00228 -0.00200
F6 0.00342 0.00478 0.00558
F7 -0.00401 0.00076 0.00085
F8 -0.01211 -0.01639 -0.00597
F9 -0.00088 0.01792 -0.00602
F10 0.00388 0.00101 0.00539
F11 -0.00083 0.00021 0.00055
F12 0.00016 -0.00282 0.00243
F13 -0.00175 -0.00097 -0.00270
F14 0.00299 0.00231 -0.00066
F15 0.00245 -0.00379 0.00266
F16 0.00586 -0.00129 -0.00075
F17 0.00402 -0.00251 0.00172
F18 0.06604 0.02206 0.00632
F19 0.00206 0.00025 -0.00151
F20 0.00280 0.00498 -0.00515
F21 -0.00123 -0.00129 -0.00059
F22 -0.00374 0.00035 0.00002
F23 0.00060 0.00037 0.00026
F24 -0.00188 -0.00005 -0.00145
F25 -0.00002 0.00027 0.00166
F26 -0.00036 -0.00024 0.00205
V1 -0.00233 0.00287 0.00109
V2 -0.00038 0.00303 0.00402
V3 0.00299 -0.00007 -0.00091
V4 -0.04860 -0.01394 -0.00976
V5 -0.00405 0.00246 0.00087
Sr1 0.00079 0.00146 0.00082
Sr2 -0.01251 -0.00202 -0.00784
Sr3 0.00335 -0.00364 0.00140

F18 moved by 0.00242 0.01480 0.00000
F1 0.01704 0.00510 -0.01849
F2 -0.00556 0.01271 -0.00420
F3 -0.00263 -0.00218 0.00200
F4 0.00033 0.00075 -0.00024
F5 -0.00061 0.00248 -0.00042
F6 -0.01105 0.01206 0.01989
F7 -0.00385 0.00606 -0.00555
F8 0.01877 0.00315 0.00829
F9 -0.01531 0.00504 -0.01143
F10 0.00494 -0.00035 0.01492
F11 0.00027 0.00062 -0.00285
F12 0.00057 0.01172 -0.00073
F13 -0.00082 -0.00082 -0.00058
F14 0.00724 0.01245 -0.00016
F15 0.00170 0.00347 0.00051
F16 0.00567 -0.00129 -0.00124
F17 0.00664 0.03380 -0.00510
F18 -0.03157 -0.25319 0.00974
F19 0.00093 0.00056 0.00089
F20 0.00180 0.00332 -0.00271
F21 0.00048 0.00352 0.00020
F22 -0.00327 -0.00052 0.00065
F23 -0.00001 -0.00120 -0.00272
F24 -0.00176 -0.00261 0.00157
F25 -0.00086 -0.00285 0.00045
F26 -0.00020 0.00087 0.00289
V1 -0.00819 -0.03426 0.00077
V2 -0.00143 0.00647 -0.00572
V3 0.00286 -0.01147 0.01120
V4 0.01981 0.17592 -0.00516
V5 -0.00356 0.00517 0.00150
Sr1 0.00118 -0.00359 -0.00724
Sr2 -0.00116 0.01266 -0.01003
Sr3 0.00156 -0.00363 0.00911

F18 moved by -0.00242 -0.01480 0.00000
F1 -0.01320 -0.00365 0.01566
F2 -0.00084 -0.00721 -0.00337
F3 -0.00360 -0.00329 0.00415
F4 0.00326 -0.00377 0.00205
F5 0.00030 -0.00575 -0.00310
F6 0.00975 -0.01386 -0.01296
F7 -0.00193 -0.00154 0.00411
F8 -0.01813 -0.00182 -0.00815
F9 0.01420 -0.00419 0.01135
F10 0.00212 0.00046 -0.00989
F11 -0.00166 -0.00003 0.00287
F12 -0.00172 -0.01326 0.00471
F13 -0.00292 -0.00104 -0.00489
F14 0.00041 -0.00688 -0.00198
F15 0.00313 -0.00825 0.00378
F16 0.00607 -0.00144 -0.00032
F17 -0.00919 -0.03451 0.00536
F18 0.03430 0.27110 -0.01009
F19 0.00303 0.00006 -0.00363
F20 0.00304 0.00624 -0.00664
F21 -0.00256 -0.00532 -0.00141
F22 -0.00421 0.00103 -0.00073
F23 0.00065 0.00139 0.00237
F24 -0.00253 0.00242 -0.00232
F25 0.00019 0.00293 0.00232
F26 -0.00070 -0.00144 0.00129
V1 0.00572 0.03211 0.00193
V2 0.00386 -0.00038 0.01336
V3 0.00427 0.00727 -0.00849
V4 -0.02455 -0.19792 0.00036
V5 -0.00373 0.00080 0.00052
Sr1 -0.00145 0.00486 0.00677
Sr2 -0.00457 -0.01174 0.00058
Sr3 0.00313 -0.00342 -0.00555

F18 moved by 0.00118 0.00563 0.01385
F1 -0.00068 -0.00881 -0.00062
F2 -0.00486 0.00866 -0.00494
F3 -0.00339 -0.00325 0.00381
F4 0.00183 -0.00150 0.00120
F5 -0.00015 -0.00120 -0.00219
F6 -0.00625 0.01580 0.00806
F7 -0.00300 0.00151 -0.00148
F8 0.01621 0.01075 0.00157
F9 -0.00418 -0.00998 -0.00513
F10 0.00321 0.00339 0.02132
F11 -0.00087 0.00003 0.00080
F12 -0.00018 0.00013 0.00006
F13 -0.00029 -0.00078 0.00074
F14 0.00556 0.00774 -0.00161
F15 0.00186 0.00094 0.00001
F16 0.00626 -0.00173 -0.00004
F17 0.00121 0.01500 -0.00228
F18 -0.01929 -0.08989 -0.04687
F19 0.00046 0.00077 0.00182
F20 0.00178 0.00421 -0.00246
F21 -0.00066 0.00042 -0.00005
F22 -0.00325 0.00008 0.00114
F23 0.00020 -0.00016 0.00081
F24 -0.00194 -0.00103 0.00158
F25 -0.00036 -0.00173 0.00205
F26 0.00016 0.00229 0.00377
V1 -0.00415 -0.01494 0.00745
V2 -0.00246 0.00344 -0.01009
V3 0.00292 -0.00138 0.00125
V4 0.01297 0.05779 0.02571
V5 -0.00386 0.00271 -0.00459
Sr1 0.00041 -0.00237 -0.00590
Sr2 0.00222 0.00446 0.00347
Sr3 0.00254 -0.00142 0.00165

F18 moved by -0.00118 -0.00563 -0.01385
F1 0.00490 0.01003 -0.00282
F2 -0.00159 -0.00307 -0.00269
F3 -0.00282 -0.00220 0.00231
F4 0.00175 -0.00151 0.00064
F5 -0.00014 -0.00206 -0.00137
F6 0.00486 -0.01784 -0.00090
F7 -0.00283 0.00309 0.00000
F8 -0.01546 -0.00990 -0.00120
F9 0.00282 0.01065 0.00473
F10 0.00374 -0.00305 -0.01550
F11 -0.00052 0.00056 -0.00077
F12 -0.00103 -0.00197 0.00413
F13 -0.00342 -0.00108 -0.00614
F14 0.00221 -0.00206 -0.00056
F15 0.00301 -0.00571 0.00431
F16 0.00547 -0.00099 -0.00154
F17 -0.00357 -0.01477 0.00241
F18 0.02049 0.08965 0.04615
F19 0.00346 -0.00015 -0.00449
F20 0.00306 0.00535 -0.00688
F21 -0.00142 -0.00219 -0.00113
F22 -0.00423 0.00043 -0.00122
F23 0.00045 0.00037 -0.00119
F24 -0.00232 0.00081 -0.00226
F25 -0.00032 0.00173 0.00072
F26 -0.00105 -0.00281 0.00043
V1 0.00142 0.01245 -0.00468
V2 0.00479 0.00271 0.01741
V3 0.00426 -0.00297 0.00137
V4 -0.01610 -0.06117 -0.03018
V5 -0.00342 0.00322 0.00667
Sr1 -0.00066 0.00366 0.00532
Sr2 -0.00796 -0.00368 -0.01308
Sr3 0.00212 -0.00558 0.00202

F19 moved by 0.01500 0.00002 -0.00009
F1 0.00311 -0.00040 -0.00394
F2 -0.00405 0.00431 -0.00489
F3 -0.00369 -0.00413 0.00464
F4 -0.00074 0.00009 0.00086
F5 -0.00015 -0.00183 -0.00214
F6 0.00122 -0.00172 0.00078
F7 -0.00344 0.00310 -0.00189
F8 -0.00085 -0.00049 -0.00226
F9 -0.00147 -0.00045 -0.00164
F10 -0.00137 0.00172 -0.00981
F11 -0.00028 0.00017 0.00088
F12 -0.00029 -0.00090 0.00092
F13 0.04417 -0.00291 0.01275
F14 0.00433 0.00410 -0.00172
F15 0.00136 -0.00035 -0.00109
F16 0.00644 -0.00192 -0.00012
F17 -0.00133 -0.00021 -0.00037
F18 0.00023 -0.00173 -0.00098
F19 -0.22898 0.04231 0.11516
F20 0.00216 0.00583 -0.00222
F21 -0.00004 -0.00007 -0.00066
F22 0.00321 -0.00701 0.00026
F23 0.00059 0.00007 0.00000
F24 0.02465 -0.00687 -0.01034
F25 -0.00322 -0.01076 0.00052
F26 0.00506 0.01082 0.00414
V1 -0.00006 -0.00426 0.00516
V2 0.16427 -0.02651 -0.10347
V3 0.00497 -0.00391 0.00231
V4 -0.00136 0.00103 0.00393
V5 -0.00988 0.00411 -0.00684
Sr1 -0.00234 0.00014 0.00285
Sr2 -0.00277 -0.00033 0.00017
Sr3 0.00050 -0.00109 -0.00093

F19 moved by -0.01500 -0.00002 0.00009
F1 0.00115 0.00170 0.00059
F2 -0.00241 0.00122 -0.00276
F3 -0.00255 -0.00135 0.00153
F4 0.00420 -0.00296 0.00088
F5 -0.00014 -0.00145 -0.00142
F6 -0.00283 0.00017 0.00660
F7 -0.00242 0.00154 0.00037
F8 0.00187 0.00162 0.00254
F9 0.00005 0.00108 0.00135
F10 0.00833 -0.00151 0.01494
F11 -0.00114 0.00041 -0.00080
F12 -0.00090 -0.00091 0.00323
F13 -0.04770 0.00087 -0.01756
F14 0.00345 0.00159 -0.00045
F15 0.00348 -0.00440 0.00536
F16 0.00529 -0.00082 -0.00143
F17 -0.00116 0.00029 0.00051
F18 0.00043 0.00039 0.00143
F19 0.22057 -0.03861 -0.10845
F20 0.00257 0.00362 -0.00711
F21 -0.00203 -0.00170 -0.00051
F22 -0.01067 0.00758 -0.00028
F23 0.00005 0.00014 -0.00037
F24 -0.02857 0.00642 0.00920
F25 0.00224 0.01068 0.00230
F26 -0.00597 -0.01109 0.00010
V1 -0.00264 0.00182 -0.00234
V2 -0.14947 0.02965 0.10130
V3 0.00235 -0.00054 0.00039
V4 -0.00126 -0.00374 -0.00934
V5 0.00271 0.00191 0.00873
Sr1 0.00197 0.00114 -0.00331
Sr2 -0.00304 0.00100 -0.00969
Sr3 0.00414 -0.00579 0.00454

F19 moved by 0.00242 0.01480 0.00000
F1 0.00167 0.00083 -0.00045
F2 -0.00341 0.00271 -0.00431
F3 -0.00177 0.00001 0.00146
F4 -0.00218 0.00332 -0.00427
F5 -0.00016 -0.00121 -0.00215
F6 -0.00118 -0.00068 0.00482
F7 -0.00349 0.00344 -0.00148
F8 0.00071 0.00058 0.00080
F9 -0.00043 0.00046 0.00062
F10 0.00449 -0.00524 0.00175
F11 -0.00028 0.00136 -0.00088
F12 -0.00030 -0.00098 0.00084
F13 0.00220 -0.00573 -0.00321
F14 0.00382 0.00261 -0.00131
F15 0.00255 -0.00270 0.00239
F16 0.00473 0.00085 -0.00135
F17 -0.00118 0.00022 0.00006
F18 0.00037 -0.00058 0.00044
F19 0.00620 -0.04075 -0.01356
F20 0.00676 0.01009 -0.00024
F21 -0.00157 -0.00149 -0.00109
F22 -0.00811 0.00506 0.00190
F23 0.00124 0.00336 0.00154
F24 -0.00222 -0.00634 0.00339
F25 -0.01396 0.00701 0.00965
F26 0.00783 0.00042 -0.00168
V1 -0.00145 -0.00099 0.00310
V2 0.00014 0.04486 0.00522
V3 0.00563 -0.00728 0.00480
V4 -0.00115 -0.00181 -0.00561
V5 -0.00417 -0.00760 0.00191
Sr1 -0.00027 0.00469 0.00213
Sr2 -0.00277 0.00087 -0.00550
Sr3 0.00168 -0.00942 0.00029

F19 moved by -0.00242 -0.01480 0.00000
F1 0.00255 0.00050 -0.00285
F2 -0.00303 0.00278 -0.00332
F3 -0.00444 -0.00545 0.00465
F4 0.00582 -0.00639 0.00621
F5 -0.00012 -0.00206 -0.00142
F6 -0.00045 -0.00085 0.00263
F7 -0.00234 0.00117 0.00000
F8 0.00032 0.00056 -0.00048
F9 -0.00097 0.00020 -0.00088
F10 0.00257 0.00539 0.00364
F11 -0.00113 -0.00077 0.00091
F12 -0.00091 -0.00083 0.00336
F13 -0.00613 0.00391 -0.00226
F14 0.00395 0.00304 -0.00084
F15 0.00230 -0.00207 0.00191
F16 0.00700 -0.00357 -0.00022
F17 -0.00131 -0.00014 0.00008
F18 0.00028 -0.00073 0.00005
F19 -0.00114 0.04110 0.01020
F20 -0.00181 -0.00044 -0.00895
F21 -0.00049 -0.00025 -0.00009
F22 0.00053 -0.00445 -0.00190
F23 -0.00059 -0.00314 -0.00190
F24 -0.00223 0.00622 -0.00401
F25 0.01375 -0.00724 -0.00719
F26 -0.00843 -0.00090 0.00572
V1 -0.00126 -0.00140 -0.00035
V2 0.00063 -0.03843 0.00316
V3 0.00153 0.00288 -0.00218
V4 -0.00146 -0.00096 0.00006
V5 -0.00314 0.01351 0.00017
Sr1 0.00009 -0.00348 -0.00309
Sr2 -0.00303 -0.00017 -0.00419
Sr3 0.00301 0.00240 0.00339

F19 moved by 0.00118 0.00563 0.01385
F1 0.00014 0.00247 0.00282
F2 -0.00162 -0.00024 -0.00176
F3 -0.00148 0.00038 -0.00033
F4 0.00605 -0.00771 0.00313
F5 -0.00039 -0.00127 -0.00076
F6 -0.00535 0.00149 0.01039
F7 -0.00211 0.00104 0.00113
F8 0.00280 0.00227 0.00451
F9 0.00064 0.00151 0.00274
F10 -0.00149 -0.00232 0.03136
F11 0.00000 0.00058 -0.00280
F12 -0.00117 -0.00089 0.00440
F13 -0.00774 -0.00412 -0.01901
F14 0.00298 0.00059 0.00034
F15 0.00453 -0.00629 0.00826
F16 0.00413 0.00088 -0.00298
F17 -0.00125 0.00010 0.00106
F18 0.00051 0.00144 0.00258
F19 0.10041 -0.04247 -0.14431
F20 0.01048 0.01475 -0.00350
F21 -0.00267 -0.00331 -0.00025
F22 -0.01059 0.00753 -0.00175
F23 0.00027 0.00046 -0.00050
F24 -0.01135 0.00362 0.01096
F25 -0.00886 0.01358 0.00269
F26 -0.00168 -0.00872 -0.00459
V1 -0.00343 0.00503 -0.00669
V2 -0.06203 0.03126 0.07249
V3 0.00031 0.00231 0.00044
V4 -0.00061 -0.00576 -0.01662
V5 -0.00195 -0.00422 0.01568
Sr1 -0.00643 0.00687 0.04102
Sr2 -0.00370 0.00038 -0.01412
Sr3 0.00260 -0.01127 0.00399

F19 moved by -0.00118 -0.00563 -0.01385
F1 0.00405 -0.00115 -0.00608
F2 -0.00480 0.00573 -0.00585
F3 -0.00475 -0.00583 0.00643
F4 -0.00248 0.00468 -0.00135
F5 0.00008 -0.00197 -0.00273
F6 0.00362 -0.00298 -0.00286
F7 -0.00374 0.00358 -0.00264
F8 -0.00174 -0.00111 -0.00415
F9 -0.00201 -0.00085 -0.00295
F10 0.00839 0.00270 -0.02737
F11 -0.00136 0.00002 0.00276
F12 -0.00002 -0.00092 -0.00024
F13 0.00446 0.00210 0.01352
F14 0.00478 0.00507 -0.00250
F15 0.00036 0.00145 -0.00385
F16 0.00758 -0.00359 0.00136
F17 -0.00124 -0.00004 -0.00091
F18 0.00015 -0.00276 -0.00211
F19 -0.09924 0.04287 0.13875
F20 -0.00542 -0.00494 -0.00581
F21 0.00055 0.00149 -0.00095
F22 0.00303 -0.00693 0.00163
F23 0.00037 -0.00027 0.00009
F24 0.00672 -0.00378 -0.01135
F25 0.00850 -0.01386 0.00011
F26 0.00074 0.00797 0.00869
V1 0.00069 -0.00739 0.00934
V2 0.06777 -0.02502 -0.06491
V3 0.00689 -0.00666 0.00235
V4 -0.00201 0.00301 0.01094
V5 -0.00532 0.01024 -0.01329
Sr1 0.00534 -0.00533 -0.03803
Sr2 -0.00206 0.00031 0.00441
Sr3 0.00206 0.00412 -0.00044

F20 moved by 0.01500 0.00002 -0.00009
F1 0.00270 0.00069 -0.00387
F2 -0.00373 0.00315 -0.00454
F3 -0.00247 0.00682 -0.00722
F4 0.00031 0.00117 0.00106
F5 0.00035 -0.00221 -0.00390
F6 0.00175 -0.00275 0.00828
F7 -0.00209 0.00183 0.00008
F8 -0.00161 0.00071 -0.00692
F9 -0.00132 0.00053 -0.00160
F10 0.00307 -0.00043 0.00265
F11 -0.00131 0.00151 0.00191
F12 -0.00071 -0.00056 0.00222
F13 -0.00129 -0.00416 -0.00341
F14 0.00395 0.00290 -0.00143
F15 0.00157 -0.00050 -0.00045
F16 0.00012 0.00473 -0.00515
F17 -0.00122 0.00081 -0.00059
F18 -0.00007 -0.00126 -0.00021
F19 0.00187 0.00461 0.00547
F20 -0.10150 -0.06458 0.06281
F21 0.00181 0.00364 -0.00049
F22 0.04696 -0.01201 0.00692
F23 0.00089 0.01044 0.00419
F24 -0.00230 0.00003 -0.00037
F25 -0.00057 0.00092 0.00145
F26 -0.00192 -0.00919 -0.00356
V1 -0.00052 -0.00302 0.00561
V2 0.00586 0.00530 -0.00068
V3 0.00201 -0.01012 -0.00367
V4 0.00303 -0.00208 0.00267
V5 0.04466 0.06046 -0.05326
Sr1 0.00359 0.00865 -0.00509
Sr2 -0.00325 0.00166 -0.00340
Sr3 0.00133 -0.00773 0.00450

F20 moved by -0.01500 -0.00002 0.00009
F1 0.00154 0.00062 0.00053
F2 -0.00270 0.00237 -0.00307
F3 -0.00584 -0.01335 0.01449
F4 0.00328 -0.00418 0.00077
F5 -0.00063 -0.00104 0.00030
F6 -0.00341 0.00120 -0.00073
F7 -0.00374 0.00279 -0.00152
F8 0.00269 0.00044 0.00717
F9 -0.00010 0.00011 0.00132
F10 0.00400 0.00057 0.00256
F11 -0.00021 -0.00087 -0.00188
F12 -0.00051 -0.00124 0.00200
F13 -0.00250 0.00230 -0.00197
F14 0.00383 0.00277 -0.00072
F15 0.00331 -0.00427 0.00481
F16 0.01017 -0.00543 0.00170
F17 -0.00125 -0.00070 0.00073
F18 0.00072 -0.00009 0.00067
F19 0.00223 -0.00409 -0.00825
F20 0.10860 0.07316 -0.07094
F21 -0.00391 -0.00538 -0.00066
F22 -0.05210 0.01064 -0.00570
F23 -0.00048 -0.01002 -0.00470
F24 -0.00198 -0.00026 -0.00030
F25 -0.00009 -0.00099 0.00132
F26 0.00095 0.00805 0.00756
V1 -0.00225 0.00057 -0.00291
V2 -0.00361 0.00093 0.00790
V3 0.00532 0.00560 0.00628
V4 -0.00560 -0.00070 -0.00804
V5 -0.05195 -0.05120 0.05356
Sr1 -0.00491 -0.00808 0.00466
Sr2 -0.00256 -0.00091 -0.00622
Sr3 0.00368 0.00064 -0.00069

F20 moved by 0.00242 0.01480 0.00000
F1 0.00336 0.00090 -0.00458
F2 -0.00364 0.00285 -0.00448
F3 0.00799 0.00984 -0.01646
F4 -0.00090 0.00432 0.00064
F5 0.00060 -0.00283 -0.00564
F6 -0.00061 -0.00294 -0.00443
F7 -0.00272 0.00330 0.00055
F8 -0.00027 -0.00127 -0.00473
F9 -0.00218 0.00078 -0.00285
F10 0.00398 -0.00069 0.00470
F11 -0.00154 0.00309 0.00238
F12 -0.00097 0.00002 0.00296
F13 -0.00313 0.00570 0.00805
F14 0.00395 0.00275 -0.00133
F15 0.00123 0.00039 -0.00155
F16 -0.00178 0.01433 -0.01787
F17 -0.00087 0.00183 -0.00117
F18 0.00005 -0.00218 0.00014
F19 0.00304 0.00604 0.00801
F20 -0.08353 -0.12379 0.08639
F21 0.00285 0.00706 -0.00029
F22 0.01732 -0.01394 0.00583
F23 0.00991 0.01855 0.00620
F24 -0.00328 0.00094 0.00108
F25 -0.00017 0.00433 0.00184
F26 -0.00488 -0.01423 0.00194
V1 -0.00064 -0.00355 0.00742
V2 0.00345 0.00315 -0.01242
V3 0.00103 -0.02003 -0.00610
V4 -0.00080 -0.00050 0.00888
V5 0.04835 0.09792 -0.06249
Sr1 0.00652 0.00873 -0.00273
Sr2 -0.00314 0.00226 -0.00522
Sr3 0.00136 -0.01320 0.00735

F20 moved by -0.00242 -0.01480 0.00000
F1 0.00088 0.00042 0.00125
F2 -0.00280 0.00264 -0.00314
F3 -0.01422 -0.01524 0.02235
F4 0.00450 -0.00737 0.00119
F5 -0.00089 -0.00044 0.00209
F6 -0.00108 0.00149 0.01182
F7 -0.00308 0.00125 -0.00202
F8 0.00130 0.00246 0.00497
F9 0.00076 -0.00013 0.00256
F10 0.00311 0.00088 0.00048
F11 0.00016 -0.00251 -0.00236
F12 -0.00023 -0.00184 0.00123
F13 -0.00049 -0.00771 -0.01367
F14 0.00382 0.00290 -0.00083
F15 0.00365 -0.00518 0.00590
F16 0.01332 -0.01679 0.01589
F17 -0.00161 -0.00174 0.00131
F18 0.00060 0.00085 0.00031
F19 0.00082 -0.00552 -0.01092
F20 0.08510 0.13030 -0.09000
F21 -0.00496 -0.00889 -0.00087
F22 -0.02474 0.01414 -0.00571
F23 -0.00903 -0.01792 -0.00657
F24 -0.00100 -0.00114 -0.00179
F25 -0.00050 -0.00430 0.00092
F26 0.00392 0.01368 0.00244
V1 -0.00209 0.00117 -0.00472
V2 -0.00111 0.00281 0.01997
V3 0.00611 0.01579 0.00871
V4 -0.00180 -0.00231 -0.01430
V5 -0.05136 -0.08815 0.05906
Sr1 -0.00775 -0.00833 0.00255
Sr2 -0.00267 -0.00155 -0.00439
Sr3 0.00331 0.00620 -0.00371

F20 moved by 0.00118 0.00563 0.01385
F1 0.00057 0.00087 0.00257
F2 -0.00258 0.00200 -0.00235
F3 -0.00798 -0.01290 0.00613
F4 0.00130 -0.00095 -0.00010
F5 -0.00061 -0.00121 0.00062
F6 0.00264 -0.00323 0.01368
F7 -0.00409 0.00412 -0.00162
F8 0.00049 -0.00073 0.00951
F9 0.00096 0.00023 0.00300
F10 0.00486 0.00062 0.00560
F11 0.00028 0.00037 -0.00278
F12 -0.00069 -0.00051 0.00255
F13 -0.00450 0.00395 -0.00158
F14 0.00385 0.00283 -0.00041
F15 0.00288 -0.00389 0.00356
F16 0.00886 -0.01197 0.00314
F17 -0.00189 -0.00230 0.00118
F18 0.00067 0.00052 0.00165
F19 0.00458 0.00621 0.00177
F20 0.02900 0.02736 -0.09899
F21 -0.00136 -0.00146 -0.00097
F22 -0.00846 0.00086 -0.00855
F23 0.00445 0.00543 -0.00678
F24 -0.00315 0.00067 0.00182
F25 -0.00012 0.00126 0.00195
F26 -0.00600 0.00093 0.01579
V1 -0.00146 0.00111 -0.00405
V2 0.00156 -0.00561 -0.00315
V3 0.00435 -0.00497 0.00545
V4 -0.00287 0.00019 -0.01735
V5 -0.02955 -0.01320 0.07340
Sr1 0.00378 0.00656 0.00578
Sr2 -0.00276 -0.00206 -0.00904
Sr3 0.00295 -0.00116 -0.00142

F20 moved by -0.00118 -0.00563 -0.01385
F1 0.00365 0.00045 -0.00584
F2 -0.00387 0.00351 -0.00529
F3 0.00168 0.00745 0.00007
F4 0.00226 -0.00203 0.00193
F5 0.00032 -0.00205 -0.00415
F6 -0.00414 0.00158 -0.00606
F7 -0.00177 0.00052 0.00010
F8 0.00049 0.00181 -0.00895
F9 -0.00235 0.00042 -0.00323
F10 0.00225 -0.00044 -0.00037
F11 -0.00167 0.00022 0.00279
F12 -0.00050 -0.00130 0.00162
F13 0.00085 -0.00591 -0.00384
F14 0.00393 0.00284 -0.00175
F15 0.00197 -0.00088 0.00073
F16 0.00285 0.00930 -0.00466
F17 -0.00060 0.00235 -0.00103
F18 -0.00001 -0.00184 -0.00117
F19 -0.00077 -0.00576 -0.00458
F20 -0.02513 -0.01864 0.08968
F21 -0.00070 -0.00028 -0.00022
F22 0.00085 -0.00040 0.00861
F23 -0.00374 -0.00513 0.00632
F24 -0.00115 -0.00088 -0.00249
F25 -0.00055 -0.00123 0.00083
F26 0.00539 -0.00142 -0.01223
V1 -0.00124 -0.00352 0.00679
V2 0.00082 0.01175 0.01051
V3 0.00285 0.00055 -0.00272
V4 0.00022 -0.00291 0.01172
V5 0.02295 0.02008 -0.07121
Sr1 -0.00388 -0.00516 -0.00625
Sr2 -0.00303 0.00272 -0.00062
Sr3 0.00174 -0.00581 0.00500

F21 moved by 0.01500 0.00002 -0.00009
F1 0.00171 0.00097 -0.00092
F2 -0.00204 0.00141 -0.00389
F3 -0.00327 -0.00232 0.00359
F4 0.03479 -0.00573 0.01327
F5 -0.00009 -0.00159 -0.00080
F6 -0.00286 0.00081 0.00581
F7 -0.00859 0.00693 -0.00391
F8 0.00070 0.00175 0.00095
F9 -0.00031 0.00058 0.00063
F10 0.00357 0.00003 0.00266
F11 -0.00974 -0.00371 0.00185
F12 0.01056 0.00432 -0.00875
F13 -0.00359 -0.00155 -0.00316
F14 0.00408 0.00131 -0.00094
F15 0.01707 -0.00204 0.01662
F16 0.00597 -0.00051 -0.00018
F17 -0.00046 -0.00041 -0.00075
F18 0.00052 0.00084 0.00002
F19 0.00297 -0.00039 -0.00292
F20 0.00529 0.00829 -0.00670
F21 -0.11553 -0.11920 -0.03739
F22 -0.00563 0.00279 -0.00111
F23 0.00541 0.01287 0.00967
F24 -0.00205 -0.00027 -0.00031
F25 -0.00048 -0.00111 0.00215
F26 -0.00025 0.00109 0.00300
V1 -0.00936 0.00878 -0.00014
V2 0.00106 0.00442 0.00415
V3 0.07085 0.08755 0.02001
V4 -0.00035 -0.00418 -0.00586
V5 -0.00301 -0.00563 -0.00266
Sr1 0.00304 0.00748 0.00022
Sr2 -0.00255 -0.00028 -0.00322
Sr3 0.00253 -0.00336 -0.00096

F21 moved by -0.01500 -0.00002 0.00009
F1 0.00253 0.00035 -0.00240
F2 -0.00438 0.00409 -0.00372
F3 -0.00295 -0.00314 0.00254
F4 -0.03209 0.00288 -0.01206
F5 -0.00020 -0.00167 -0.00274
F6 0.00120 -0.00240 0.00161
F7 0.00286 -0.00267 0.00236
F8 0.00036 -0.00062 -0.00062
F9 -0.00111 0.00007 -0.00090
F10 0.00355 0.00014 0.00255
F11 0.00842 0.00433 -0.00172
F12 -0.01197 -0.00642 0.01311
F13 -0.00008 -0.00034 -0.00218
F14 0.00369 0.00435 -0.00121
F15 -0.01184 -0.00258 -0.01185
F16 0.00576 -0.00221 -0.00139
F17 -0.00197 0.00047 0.00086
F18 0.00014 -0.00218 0.00045
F19 0.00100 0.00102 0.00017
F20 -0.00040 0.00129 -0.00266
F21 0.11372 0.12097 0.03736
F22 -0.00188 -0.00224 0.00102
F23 -0.00463 -0.01250 -0.00990
F24 -0.00224 0.00007 -0.00038
F25 -0.00018 0.00116 0.00060
F26 -0.00064 -0.00163 0.00120
V1 0.00653 -0.01118 0.00283
V2 0.00124 0.00165 0.00327
V3 -0.06400 -0.09587 -0.01833
V4 -0.00231 0.00151 0.00038
V5 -0.00429 0.01150 0.00468
Sr1 -0.00277 -0.00560 -0.00107
Sr2 -0.00325 0.00098 -0.00643
Sr3 0.00215 -0.00364 0.00458

F21 moved by 0.00242 0.01480 0.00000
F1 0.00053 0.00165 0.00035
F2 -0.00188 0.00064 -0.00402
F3 -0.00323 -0.00177 0.00448
F4 0.02090 -0.01987 0.00648
F5 -0.00025 -0.00198 -0.00049
F6 -0.00453 0.01117 0.01396
F7 -0.00665 0.02536 -0.01011
F8 -0.00070 0.00352 0.00128
F9 0.00104 0.00092 0.00212
F10 0.00296 0.00048 0.00141
F11 -0.00619 0.00176 0.01795
F12 0.01104 -0.00331 -0.01313
F13 -0.00615 -0.00034 -0.01344
F14 0.00249 -0.00001 -0.00197
F15 0.01396 -0.00767 0.01478
F16 0.00540 0.00097 0.00041
F17 -0.00268 0.00009 0.00372
F18 0.00078 0.00394 -0.00020
F19 0.00293 -0.00057 -0.00395
F20 0.00732 0.01261 -0.00898
F21 -0.13369 -0.23140 -0.06917
F22 -0.00677 0.00532 -0.00154
F23 0.01284 0.02594 0.01623
F24 -0.00145 -0.00056 -0.00105
F25 -0.00052 -0.00273 0.00243
F26 0.00009 0.00360 0.00406
V1 -0.00589 0.01685 -0.00068
V2 0.00311 0.00434 0.00961
V3 0.09092 0.17839 0.05238
V4 0.00350 -0.01179 -0.01474
V5 -0.00328 -0.01635 -0.00715
Sr1 0.00369 0.00641 0.00364
Sr2 -0.00254 -0.00345 0.00107
Sr3 0.00287 -0.00222 -0.00572

F21 moved by -0.00242 -0.01480 0.00000
F1 0.00369 -0.00034 -0.00364
F2 -0.00457 0.00489 -0.00364
F3 -0.00297 -0.00365 0.00160
F4 -0.01737 0.01727 -0.00454
F5 -0.00003 -0.00131 -0.00311
F6 0.00280 -0.01235 -0.00627
F7 0.00099 -0.02141 0.00887
F8 0.00174 -0.00239 -0.00094
F9 -0.00243 -0.00028 -0.00236
F10 0.00414 -0.00030 0.00378
F11 0.00497 -0.00099 -0.01807
F12 -0.01234 0.00163 0.01745
F13 0.00244 -0.00158 0.00802
F14 0.00526 0.00570 -0.00023
F15 -0.00904 0.00280 -0.01042
F16 0.00630 -0.00366 -0.00202
F17 0.00018 -0.00014 -0.00361
F18 -0.00012 -0.00525 0.00069
F19 0.00103 0.00116 0.00121
F20 -0.00243 -0.00303 -0.00041
F21 0.14087 0.24320 0.07445
F22 -0.00071 -0.00481 0.00144
F23 -0.01241 -0.02618 -0.01685
F24 -0.00284 0.00035 0.00037
F25 -0.00015 0.00276 0.00035
F26 -0.00100 -0.00420 0.00008
V1 0.00320 -0.01924 0.00367
V2 -0.00077 0.00182 -0.00218
V3 -0.09399 -0.19727 -0.05608
V4 -0.00606 0.00917 0.00903
V5 -0.00398 0.02236 0.00946
Sr1 -0.00295 -0.00402 -0.00467
Sr2 -0.00327 0.00406 -0.01076
Sr3 0.00180 -0.00481 0.00935

F21 moved by 0.00118 0.00563 0.01385
F1 0.00065 0.00189 0.00059
F2 -0.00171 0.00045 -0.00259
F3 -0.00329 -0.00214 0.00483
F4 0.02009 -0.00911 0.00506
F5 -0.00092 -0.00051 0.00155
F6 -0.00216 0.00650 0.00746
F7 -0.00582 0.01021 -0.01013
F8 -0.00060 0.00227 -0.00025
F9 0.00060 0.00105 0.00194
F10 0.00470 -0.00050 0.00526
F11 0.00048 0.01354 0.01800
F12 -0.00247 -0.01050 -0.00744
F13 -0.00002 -0.00433 0.00301
F14 0.00357 0.00025 -0.00016
F15 0.01676 -0.00252 0.01410
F16 0.00561 0.00003 0.00030
F17 -0.00304 0.00476 0.00587
F18 0.00052 0.00188 0.00030
F19 0.00228 -0.00049 -0.00181
F20 0.00438 0.00804 -0.00681
F21 -0.08817 -0.15122 -0.10389
F22 -0.00514 0.00249 -0.00069
F23 0.00980 0.01504 0.00533
F24 -0.00266 -0.00021 0.00124
F25 -0.00019 -0.00091 0.00297
F26 -0.00018 0.00086 0.00374
V1 -0.00384 0.00990 -0.00822
V2 -0.00053 0.00524 -0.00259
V3 0.05862 0.12383 0.07667
V4 0.00160 -0.01218 -0.00909
V5 -0.00341 -0.00691 -0.00458
Sr1 -0.00591 -0.00313 0.01042
Sr2 -0.00284 0.00055 -0.00381
Sr3 0.00324 -0.00416 -0.00657

F21 moved by -0.00118 -0.00563 -0.01385
F1 0.00358 -0.00055 -0.00389
F2 -0.00473 0.00504 -0.00503
F3 -0.00294 -0.00333 0.00130
F4 -0.01694 0.00660 -0.00328
F5 0.00063 -0.00276 -0.00509
F6 0.00051 -0.00790 -0.00002
F7 0.00001 -0.00568 0.00868
F8 0.00161 -0.00114 0.00054
F9 -0.00200 -0.00039 -0.00220
F10 0.00242 0.00067 -0.00002
F11 -0.00186 -0.01364 -0.01873
F12 0.00131 0.00875 0.01153
F13 -0.00368 0.00254 -0.00845
F14 0.00421 0.00540 -0.00199
F15 -0.01148 -0.00217 -0.00957
F16 0.00613 -0.00277 -0.00187
F17 0.00048 -0.00455 -0.00554
F18 0.00014 -0.00318 0.00018
F19 0.00165 0.00111 -0.00088
F20 0.00042 0.00146 -0.00251
F21 0.09003 0.15632 0.10342
F22 -0.00231 -0.00201 0.00063
F23 -0.00926 -0.01499 -0.00571
F24 -0.00164 0.00001 -0.00190
F25 -0.00048 0.00098 -0.00020
F26 -0.00071 -0.00143 0.00045
V1 0.00113 -0.01221 0.01099
V2 0.00287 0.00084 0.00990
V3 -0.05517 -0.13513 -0.07440
V4 -0.00420 0.00934 0.00359
V5 -0.00389 0.01297 0.00663
Sr1 0.00566 0.00446 -0.01089
Sr2 -0.00296 0.00015 -0.00584
Sr3 0.00143 -0.00286 0.01021

F22 moved by 0.01500 0.00002 -0.00009
F1 0.00133 0.00052 -0.00006
F2 -0.00284 0.00250 -0.00304
F3 -0.00774 -0.00829 0.00916
F4 0.00340 -0.00489 0.00054
F5 -0.00053 -0.00079 0.00089
F6 -0.00321 -0.00051 0.00666
F7 -0.00411 0.00401 -0.00138
F8 0.00190 0.00086 0.00173
F9 0.00014 0.00005 0.00141
F10 0.00406 0.00078 0.00238
F11 0.00024 -0.00069 -0.00221
F12 -0.00063 -0.00113 0.00200
F13 -0.00324 -0.00033 -0.00458
F14 0.00397 0.00293 -0.00080
F15 0.00337 -0.00434 0.00549
F16 0.04299 -0.01606 0.00710
F17 -0.00139 -0.00082 0.00074
F18 0.00033 -0.00019 0.00056
F19 0.00886 -0.00524 -0.00707
F20 0.05134 0.01778 -0.01896
F21 -0.00290 -0.00362 -0.00084
F22 -0.25580 0.09705 -0.07381
F23 -0.00036 -0.01651 -0.00989
F24 -0.00163 -0.00064 -0.00067
F25 -0.00004 -0.00160 0.00117
F26 0.00625 0.01197 0.01371
V1 -0.00231 0.00007 -0.00318
V2 -0.00454 -0.00174 0.00903
V3 0.00805 0.00319 0.00602
V4 -0.00099 -0.00123 -0.00818
V5 0.16062 -0.07848 0.07596
Sr1 -0.00339 0.00359 -0.00209
Sr2 -0.00289 -0.00049 -0.00593
Sr3 0.00166 0.00224 -0.00183

F22 moved by -0.01500 -0.00002 0.00009
F1 0.00293 0.00080 -0.00328
F2 -0.00360 0.00300 -0.00460
F3 0.00179 0.00278 -0.00301
F4 0.00018 0.00190 0.00129
F5 0.00025 -0.00250 -0.00449
F6 0.00163 -0.00101 0.00067
F7 -0.00173 0.00059 -0.00010
F8 -0.00086 0.00027 -0.00141
F9 -0.00156 0.00061 -0.00171
F10 0.00305 -0.00062 0.00284
F11 -0.00166 0.00131 0.00227
F12 -0.00057 -0.00068 0.00218
F13 -0.00038 -0.00147 -0.00075
F14 0.00380 0.00273 -0.00136
F15 0.00149 -0.00042 -0.00119
F16 -0.03205 0.01374 -0.00887
F17 -0.00108 0.00092 -0.00061
F18 0.00033 -0.00114 -0.00010
F19 -0.00493 0.00578 0.00433
F20 -0.04717 -0.00865 0.01016
F21 0.00083 0.00188 -0.00034
F22 0.26298 -0.10482 0.08073
F23 0.00119 0.01683 0.00966
F24 -0.00267 0.00045 -0.00001
F25 -0.00062 0.00167 0.00160
F26 -0.00714 -0.01275 -0.00974
V1 -0.00041 -0.00246 0.00599
V2 0.00684 0.00788 -0.00172
V3 -0.00087 -0.00756 -0.00338
V4 -0.00169 -0.00153 0.00278
V5 -0.18184 0.09312 -0.08134
Sr1 0.00337 -0.00255 0.00167
Sr2 -0.00290 0.00120 -0.00370
Sr3 0.00305 -0.00937 0.00554

F22 moved by 0.00242 0.01480 0.00000
F1 0.00273 0.00095 -0.00275
F2 -0.00336 0.00264 -0.00395
F3 0.00104 0.00750 -0.01205
F4 -0.00069 0.00397 0.00104
F5 0.00019 -0.00248 -0.00386
F6 0.00139 -0.00126 -0.00043
F7 -0.00245 0.00307 0.00049
F8 0.00005 -0.00028 -0.00100
F9 -0.00139 0.00067 -0.00133
F10 0.00432 0.00000 0.00444
F11 -0.00106 0.00225 0.00128
F12 -0.00107 -0.00006 0.00327
F13 0.00259 0.00378 0.00191
F14 0.00392 0.00279 -0.00102
F15 0.00154 -0.00029 -0.00127
F16 -0.00020 0.00179 0.00048
F17 -0.00114 0.00082 -0.00053
F18 0.00023 -0.00135 0.00041
F19 -0.00399 0.00529 0.00359
F20 -0.00007 -0.00491 -0.00089
F21 0.00114 0.00333 -0.00033
F22 0.05439 -0.07764 0.03069
F23 -0.00822 0.02003 0.01020
F24 -0.00326 0.00107 0.00079
F25 -0.00021 0.00422 0.00174
F26 0.00247 -0.00438 0.00451
V1 -0.00045 -0.00255 0.00424
V2 0.00263 -0.00004 -0.00513
V3 0.00055 -0.01581 -0.00440
V4 -0.00206 -0.00093 0.00196
V5 -0.04050 0.03963 -0.02303
Sr1 -0.00733 0.01683 -0.00850
Sr2 -0.00306 0.00110 -0.00618
Sr3 0.00127 -0.00982 0.00564

F22 moved by -0.00242 -0.01480 0.00000
F1 0.00150 0.00037 -0.00056
F2 -0.00307 0.00287 -0.00365
F3 -0.00864 -0.01353 0.01869
F4 0.00429 -0.00701 0.00079
F5 -0.00048 -0.00078 0.00031
F6 -0.00308 -0.00025 0.00790
F7 -0.00337 0.00153 -0.00195
F8 0.00099 0.00143 0.00127
F9 -0.00002 -0.00003 0.00107
F10 0.00275 0.00016 0.00074
F11 -0.00041 -0.00165 -0.00127
F12 -0.00014 -0.00175 0.00094
F13 -0.00650 -0.00582 -0.00747
F14 0.00385 0.00288 -0.00113
F15 0.00334 -0.00451 0.00566
F16 0.01120 -0.00338 -0.00298
F17 -0.00133 -0.00073 0.00068
F18 0.00042 0.00002 0.00005
F19 0.00814 -0.00478 -0.00641
F20 0.00619 0.01532 -0.00941
F21 -0.00322 -0.00509 -0.00084
F22 -0.06148 0.07904 -0.03067
F23 0.00829 -0.01944 -0.01045
F24 -0.00101 -0.00130 -0.00149
F25 -0.00046 -0.00427 0.00102
F26 -0.00340 0.00375 -0.00034
V1 -0.00232 0.00015 -0.00159
V2 -0.00025 0.00612 0.01264
V3 0.00667 0.01143 0.00703
V4 -0.00052 -0.00183 -0.00745
V5 0.03366 -0.03483 0.02560
Sr1 0.00750 -0.01657 0.00864
Sr2 -0.00274 -0.00039 -0.00345
Sr3 0.00362 0.00283 -0.00191

F22 moved by 0.00118 0.00563 0.01385
F1 0.00101 0.00074 0.00060
F2 -0.00257 0.00216 -0.00240
F3 -0.00499 -0.01290 0.00857
F4 0.00182 -0.00104 0.00025
F5 -0.00053 -0.00112 0.00055
F6 -0.00379 -0.00173 0.00915
F7 -0.00344 0.00437 -0.00035
F8 0.00144 0.00039 0.00166
F9 0.00035 0.00020 0.00174
F10 0.00462 0.00084 0.00441
F11 0.00007 0.00066 -0.00262
F12 -0.00118 -0.00018 0.00366
F13 -0.00160 0.00160 -0.00418
F14 0.00393 0.00289 -0.00032
F15 0.00301 -0.00351 0.00410
F16 0.01454 -0.00326 0.00052
F17 -0.00159 -0.00120 0.00096
F18 0.00024 -0.00026 0.00123
F19 0.00006 0.00383 -0.00198
F20 0.00806 0.00571 -0.01437
F21 -0.00122 -0.00055 -0.00057
F22 -0.05794 0.01236 -0.05112
F23 -0.01049 0.01262 -0.00135
F24 -0.00276 0.00049 0.00085
F25 -0.00007 0.00107 0.00143
F26 0.01271 0.00549 0.01221
V1 -0.00179 -0.00023 -0.00476
V2 -0.00092 -0.00532 0.00232
V3 0.00361 -0.00866 0.00234
V4 -0.00005 -0.00079 -0.01093
V5 0.03938 -0.01339 0.04182
Sr1 0.00009 0.00033 0.00459
Sr2 -0.00313 -0.00066 -0.00859
Sr3 0.00307 -0.00099 0.00057

F22 moved by -0.00118 -0.00563 -0.01385
F1 0.00321 0.00057 -0.00390
F2 -0.00387 0.00335 -0.00523
F3 -0.00152 0.00742 -0.00226
F4 0.00175 -0.00195 0.00158
F5 0.00024 -0.00214 -0.00410
F6 0.00208 0.00016 -0.00160
F7 -0.00242 0.00031 -0.00114
F8 -0.00040 0.00074 -0.00136
F9 -0.00175 0.00045 -0.00199
F10 0.00248 -0.00067 0.00080
F11 -0.00146 -0.00007 0.00262
F12 -0.00002 -0.00163 0.00052
F13 -0.00214 -0.00349 -0.00122
F14 0.00385 0.00278 -0.00184
F15 0.00185 -0.00126 0.00020
F16 -0.00280 0.00059 -0.00235
F17 -0.00090 0.00126 -0.00081
F18 0.00041 -0.00106 -0.00076
F19 0.00397 -0.00330 -0.00075
F20 -0.00273 0.00400 0.00469
F21 -0.00085 -0.00120 -0.00061
F22 0.05029 -0.01236 0.05039
F23 0.01088 -0.01219 0.00084
F24 -0.00153 -0.00070 -0.00153
F25 -0.00060 -0.00106 0.00134
F26 -0.01410 -0.00621 -0.00838
V1 -0.00092 -0.00219 0.00749
V2 0.00329 0.01149 0.00507
V3 0.00363 0.00423 0.00039
V4 -0.00253 -0.00195 0.00534
V5 -0.04589 0.01956 -0.03811
Sr1 -0.00048 0.00112 -0.00529
Sr2 -0.00268 0.00135 -0.00107
Sr3 0.00164 -0.00598 0.00303

F23 moved by 0.01500 0.00002 -0.00009
F1 0.00195 0.00068 -0.00123
F2 -0.00282 0.00248 -0.00265
F3 -0.00565 -0.00661 0.00208
F4 -0.00515 -0.00129 -0.00099
F5 -0.00057 -0.00078 0.00063
F6 -0.00107 -0.00017 0.00357
F7 0.01391 0.00275 0.01414
F8 0.00069 0.00061 -0.00021
F9 -0.00058 0.00027 0.00032
F10 0.00400 0.00052 0.00340
F11 0.00965 0.00756 -0.00694
F12 -0.00393 -0.00055 0.00517
F13 -0.00265 0.00029 -0.00413
F14 0.00430 0.00308 -0.00011
F15 0.00306 -0.00229 0.00330
F16 0.01551 0.00193 0.01557
F17 -0.00113 0.00077 0.00051
F18 0.00005 -0.00094 0.00023
F19 0.00224 0.00120 -0.00179
F20 0.00307 0.01421 -0.00414
F21 0.00398 0.01109 0.00448
F22 -0.00451 -0.00807 -0.00822
F23 -0.09134 -0.05025 -0.02514
F24 -0.00243 0.00007 0.00023
F25 -0.00045 0.00034 0.00108
F26 -0.00083 0.00627 0.00919
V1 -0.00176 -0.00283 -0.00436
V2 0.00108 -0.00214 0.00437
V3 0.04541 0.02936 0.01023
V4 -0.00093 -0.00246 -0.00302
V5 0.02125 -0.00221 -0.01145
Sr1 -0.00203 -0.00453 0.00233
Sr2 -0.00323 0.00185 -0.00781
Sr3 0.00088 -0.00027 0.00138

F23 moved by -0.01500 -0.00002 0.00009
F1 0.00229 0.00064 -0.00207
F2 -0.00362 0.00303 -0.00496
F3 -0.00054 0.00113 0.00408
F4 0.00865 -0.00171 0.00285
F5 0.00027 -0.00248 -0.00416
F6 -0.00057 -0.00136 0.00385
F7 -0.01924 0.00180 -0.01510
F8 0.00035 0.00051 0.00051
F9 -0.00082 0.00038 -0.00058
F10 0.00312 -0.00034 0.00183
F11 -0.01078 -0.00672 0.00682
F12 0.00266 -0.00123 -0.00100
F13 -0.00108 -0.00213 -0.00132
F14 0.00349 0.00259 -0.00203
F15 0.00180 -0.00247 0.00101
F16 -0.00394 -0.00487 -0.01745
F17 -0.00135 -0.00069 -0.00037
F18 0.00061 -0.00039 0.00025
F19 0.00170 -0.00056 -0.00092
F20 0.00175 -0.00473 -0.00530
F21 -0.00602 -0.01271 -0.00559
F22 -0.00296 0.00847 0.00802
F23 0.09090 0.04775 0.02332
F24 -0.00188 -0.00027 -0.00090
F25 -0.00023 -0.00029 0.00168
F26 -0.00001 -0.00660 -0.00494
V1 -0.00097 0.00039 0.00705
V2 0.00131 0.00812 0.00308
V3 -0.03741 -0.03139 -0.00673
V4 -0.00170 -0.00029 -0.00250
V5 -0.02885 0.00847 0.01408
Sr1 0.00179 0.00574 -0.00285
Sr2 -0.00257 -0.00112 -0.00191
Sr3 0.00380 -0.00671 0.00226

F23 moved by 0.00242 0.01480 0.00000
F1 0.00179 0.00085 -0.00081
F2 -0.00171 0.00162 -0.00022
F3 -0.00890 -0.01295 0.00910
F4 -0.00547 0.03465 0.00064
F5 -0.00133 0.00057 0.00401
F6 -0.00063 0.00091 0.00211
F7 0.00734 -0.00674 0.01094
F8 0.00062 0.00078 -0.00101
F9 -0.00063 0.00032 0.00061
F10 0.00485 0.00142 0.00483
F11 0.01141 0.00334 -0.01458
F12 -0.00415 0.00263 0.01546
F13 -0.00305 0.00324 -0.00639
F14 0.00402 0.00277 0.00113
F15 0.00340 -0.00166 0.00507
F16 0.01992 -0.00845 0.01151
F17 -0.00073 0.00236 0.00116
F18 0.00002 -0.00194 0.00047
F19 0.00198 0.00371 -0.00237
F20 0.01246 0.02268 -0.00660
F21 0.01246 0.02534 0.00550
F22 -0.02008 0.02120 0.00412
F23 -0.06509 -0.18238 -0.08720
F24 -0.00289 0.00086 0.00099
F25 0.00029 0.00269 -0.00001
F26 0.00253 0.02199 0.01939
V1 -0.00151 -0.00579 -0.01604
V2 -0.00095 -0.01473 0.00522
V3 0.03253 0.04671 0.01768
V4 -0.00113 -0.00396 -0.00191
V5 0.00506 0.05010 0.01661
Sr1 -0.00137 -0.01919 0.00814
Sr2 -0.00319 0.00373 -0.01047
Sr3 0.00210 0.00328 0.00295

F23 moved by -0.00242 -0.01480 0.00000
F1 0.00244 0.00047 -0.00251
F2 -0.00473 0.00388 -0.00741
F3 0.00269 0.00768 -0.00283
F4 0.00873 -0.03642 0.00114
F5 0.00104 -0.00382 -0.00753
F6 -0.00104 -0.00239 0.00536
F7 -0.01318 0.01109 -0.01233
F8 0.00041 0.00039 0.00132
F9 -0.00078 0.00034 -0.00087
F10 0.00224 -0.00125 0.00034
F11 -0.01263 -0.00280 0.01433
F12 0.00294 -0.00454 -0.01118
F13 -0.00069 -0.00510 0.00092
F14 0.00375 0.00288 -0.00329
F15 0.00147 -0.00313 -0.00070
F16 -0.00827 0.00598 -0.01310
F17 -0.00176 -0.00226 -0.00101
F18 0.00064 0.00065 -0.00003
F19 0.00198 -0.00309 -0.00037
F20 -0.00788 -0.01356 -0.00285
F21 -0.01423 -0.02655 -0.00656
F22 0.01309 -0.02100 -0.00432
F23 0.06175 0.18035 0.08861
F24 -0.00139 -0.00109 -0.00170
F25 -0.00097 -0.00271 0.00278
F26 -0.00339 -0.02267 -0.01544
V1 -0.00121 0.00343 0.01871
V2 0.00336 0.02093 0.00235
V3 -0.02087 -0.04542 -0.01197
V4 -0.00148 0.00110 -0.00362
V5 -0.01319 -0.04847 -0.01899
Sr1 0.00113 0.02034 -0.00874
Sr2 -0.00260 -0.00304 0.00090
Sr3 0.00258 -0.01023 0.00063

F23 moved by 0.00118 0.00563 0.01385
F1 0.00101 0.00061 0.00095
F2 -0.00166 0.00175 0.00044
F3 -0.00964 -0.00678 0.01686
F4 -0.00568 0.02025 -0.00358
F5 -0.00183 0.00139 0.00586
F6 -0.00083 -0.00011 0.00267
F7 0.01567 0.00009 0.01226
F8 0.00098 -0.00009 -0.00043
F9 0.00004 -0.00010 0.00200
F10 0.00555 0.00134 0.00628
F11 0.00477 -0.00429 -0.01671
F12 -0.00365 0.00760 0.01649
F13 -0.00310 0.00264 -0.00647
F14 0.00439 0.00340 0.00170
F15 0.00326 -0.00155 0.00485
F16 0.02583 -0.00253 0.01710
F17 -0.00085 0.00149 0.00153
F18 -0.00019 -0.00347 0.00230
F19 0.00213 0.00319 -0.00269
F20 0.01032 0.01715 -0.01428
F21 0.01320 0.02329 0.00079
F22 -0.01895 0.01916 -0.00329
F23 -0.04900 -0.14592 -0.14253
F24 -0.00327 0.00066 0.00204
F25 0.00011 0.00150 0.00066
F26 0.00544 0.02671 0.01786
V1 -0.00091 -0.00777 -0.01911
V2 -0.00125 -0.01388 0.00367
V3 0.01133 0.01413 0.03826
V4 -0.00090 0.00001 -0.00660
V5 0.00012 0.04698 0.06706
Sr1 -0.00166 -0.01547 0.00967
Sr2 -0.00340 0.00369 -0.01432
Sr3 0.00258 0.00490 -0.00126

F23 moved by -0.00118 -0.00563 -0.01385
F1 0.00323 0.00072 -0.00429
F2 -0.00480 0.00376 -0.00809
F3 0.00358 0.00143 -0.01102
F4 0.00913 -0.02320 0.00523
F5 0.00155 -0.00466 -0.00944
F6 -0.00081 -0.00141 0.00476
F7 -0.02104 0.00431 -0.01367
F8 0.00004 0.00125 0.00073
F9 -0.00146 0.00076 -0.00229
F10 0.00153 -0.00119 -0.00111
F11 -0.00627 0.00463 0.01673
F12 0.00246 -0.00922 -0.01217
F13 -0.00060 -0.00454 0.00109
F14 0.00338 0.00226 -0.00388
F15 0.00159 -0.00321 -0.00057
F16 -0.01482 -0.00009 -0.01916
F17 -0.00163 -0.00139 -0.00140
F18 0.00085 0.00216 -0.00185
F19 0.00180 -0.00259 0.00000
F20 -0.00553 -0.00759 0.00524
F21 -0.01516 -0.02487 -0.00208
F22 0.01184 -0.01890 0.00349
F23 0.04837 0.15080 0.14870
F24 -0.00101 -0.00088 -0.00274
F25 -0.00080 -0.00155 0.00213
F26 -0.00647 -0.02783 -0.01403
V1 -0.00177 0.00535 0.02197
V2 0.00368 0.02029 0.00373
V3 -0.00180 -0.01477 -0.03384
V4 -0.00172 -0.00282 0.00118
V5 -0.00848 -0.04888 -0.07261
Sr1 0.00142 0.01681 -0.01030
Sr2 -0.00239 -0.00298 0.00475
Sr3 0.00210 -0.01201 0.00482

F24 moved by 0.01500 0.00002 -0.00009
F1 0.00679 -0.00179 -0.00527
F2 -0.00389 0.00293 -0.00339
F3 -0.00478 -0.00398 0.00441
F4 0.00064 0.00010 -0.00049
F5 0.00030 -0.00257 -0.00209
F6 0.00046 -0.00144 0.00121
F7 -0.00418 0.00435 -0.00381
F8 0.00025 -0.00040 -0.00155
F9 -0.00354 0.00061 -0.00009
F10 0.04194 -0.00590 0.01619
F11 -0.00113 0.00089 0.00026
F12 -0.00030 -0.00089 0.00091
F13 -0.00543 -0.00209 -0.01220
F14 0.00521 0.00418 -0.00083
F15 0.00211 -0.00207 0.00108
F16 0.00740 -0.00316 0.00027
F17 -0.00142 -0.00098 -0.00017
F18 0.00005 -0.00024 0.00028
F19 0.02836 -0.00399 -0.01151
F20 0.00226 0.00365 -0.00529
F21 -0.00095 -0.00019 -0.00144
F22 -0.00323 -0.00096 -0.00025
F23 0.00004 -0.00062 -0.00110
F24 -0.14986 0.01517 0.06815
F25 0.01293 0.01270 -0.00451
F26 -0.00237 -0.00661 0.00026
V1 -0.00157 -0.00064 0.00207
V2 0.07267 -0.00908 -0.04904
V3 0.00593 -0.00559 0.00551
V4 -0.00295 -0.00020 0.00262
V5 -0.00414 0.00848 0.00214
Sr1 -0.00030 0.00155 0.00625
Sr2 -0.00272 -0.00292 -0.00485
Sr3 0.00539 0.00161 -0.00369

F24 moved by -0.01500 -0.00002 0.00009
F1 -0.00247 0.00303 0.00185
F2 -0.00251 0.00253 -0.00422
F3 -0.00142 -0.00147 0.00170
F4 0.00295 -0.00314 0.00234
F5 -0.00059 -0.00068 -0.00145
F6 -0.00211 -0.00008 0.00629
F7 -0.00165 0.00025 0.00233
F8 0.00079 0.00155 0.00188
F9 0.00226 0.00017 0.00001
F10 -0.03533 0.00647 -0.01147
F11 -0.00026 -0.00030 -0.00024
F12 -0.00090 -0.00092 0.00330
F13 0.00186 0.00028 0.00684
F14 0.00256 0.00148 -0.00134
F15 0.00275 -0.00271 0.00326
F16 0.00430 0.00047 -0.00187
F17 -0.00106 0.00106 0.00032
F18 0.00063 -0.00109 0.00019
F19 -0.02484 0.00476 0.00919
F20 0.00258 0.00592 -0.00405
F21 -0.00112 -0.00158 0.00027
F22 -0.00427 0.00150 0.00018
F23 0.00061 0.00082 0.00073
F24 0.15297 -0.01789 -0.07462
F25 -0.01383 -0.01303 0.00745
F26 0.00157 0.00609 0.00392
V1 -0.00119 -0.00176 0.00064
V2 -0.07710 0.01743 0.06226
V3 0.00123 0.00125 -0.00290
V4 0.00018 -0.00256 -0.00823
V5 -0.00311 -0.00257 -0.00004
Sr1 0.00007 -0.00029 -0.00695
Sr2 -0.00296 0.00368 -0.00496
Sr3 -0.00064 -0.00871 0.00741

F24 moved by 0.00242 0.01480 0.00000
F1 0.00045 0.00045 0.00112
F2 -0.00650 0.00744 -0.00702
F3 -0.00082 0.00039 0.00120
F4 0.00182 -0.00193 0.00062
F5 -0.00161 0.00187 0.00124
F6 -0.00147 -0.00041 0.00595
F7 -0.00336 0.00297 -0.00187
F8 0.00184 -0.00020 0.00131
F9 0.00480 0.00740 0.01295
F10 0.00290 -0.00275 0.00308
F11 0.00054 0.00024 -0.00332
F12 -0.00036 -0.00090 0.00110
F13 -0.00222 -0.00488 0.00146
F14 0.00479 0.00416 -0.00170
F15 0.00201 -0.00120 0.00141
F16 0.00282 0.00264 -0.00308
F17 -0.00035 0.00224 0.00021
F18 0.00022 -0.00308 0.00029
F19 -0.00017 -0.00565 0.00355
F20 0.00253 0.00558 -0.00436
F21 -0.00118 -0.00119 -0.00066
F22 -0.00418 0.00131 0.00010
F23 0.00045 0.00094 0.00010
F24 -0.01041 -0.06463 -0.00118
F25 0.01560 -0.00299 -0.00827
F26 -0.00471 0.00772 0.00871
V1 0.00068 -0.00878 0.00326
V2 0.00129 0.04722 0.00020
V3 0.00275 -0.00232 0.00471
V4 -0.00572 -0.00011 -0.01089
V5 -0.00264 -0.00614 -0.00081
Sr1 0.00008 0.00050 -0.00281
Sr2 -0.00137 0.00682 -0.00801
Sr3 0.00147 0.00723 0.00144

F24 moved by -0.00242 -0.01480 0.00000
F1 0.00380 0.00089 -0.00444
F2 0.00002 -0.00189 -0.00066
F3 -0.00543 -0.00588 0.00496
F4 0.00174 -0.00105 0.00120
F5 0.00135 -0.00518 -0.00485
F6 -0.00017 -0.00112 0.00146
F7 -0.00248 0.00164 0.00039
F8 -0.00082 0.00134 -0.00102
F9 -0.00631 -0.00693 -0.01356
F10 0.00441 0.00281 0.00218
F11 -0.00195 0.00037 0.00338
F12 -0.00083 -0.00091 0.00307
F13 -0.00148 0.00295 -0.00707
F14 0.00297 0.00147 -0.00046
F15 0.00284 -0.00356 0.00288
F16 0.00898 -0.00544 0.00158
F17 -0.00214 -0.00216 -0.00008
F18 0.00044 0.00179 0.00019
F19 0.00429 0.00618 -0.00640
F20 0.00229 0.00392 -0.00497
F21 -0.00088 -0.00055 -0.00053
F22 -0.00327 -0.00084 -0.00016
F23 0.00020 -0.00072 -0.00046
F24 0.00565 0.06668 0.00052
F25 -0.01673 0.00303 0.01131
F26 0.00364 -0.00814 -0.00439
V1 -0.00337 0.00642 -0.00045
V2 0.00157 -0.04131 0.00696
V3 0.00445 -0.00210 -0.00206
V4 0.00316 -0.00272 0.00541
V5 -0.00470 0.01220 0.00280
Sr1 -0.00032 0.00081 0.00234
Sr2 -0.00446 -0.00620 -0.00160
Sr3 0.00352 -0.01586 0.00252

F24 moved by 0.00118 0.00563 0.01385
F1 -0.00017 0.00262 -0.00145
F2 -0.00189 0.00094 -0.00398
F3 -0.00181 -0.00120 0.00146
F4 0.00350 -0.00406 0.00328
F5 0.00001 -0.00144 -0.00318
F6 -0.00298 0.00082 0.00948
F7 -0.00057 -0.00142 0.00472
F8 0.00106 0.00223 0.00342
F9 0.00695 0.01352 0.01302
F10 -0.00138 -0.00131 -0.01331
F11 -0.00123 -0.00097 0.00183
F12 -0.00140 -0.00094 0.00480
F13 -0.00877 0.00156 0.02200
F14 0.00198 0.00002 -0.00143
F15 0.00292 -0.00278 0.00403
F16 0.00418 0.00096 -0.00192
F17 -0.00047 0.00250 0.00039
F18 0.00134 0.00006 0.00141
F19 -0.00731 0.00288 0.01024
F20 0.00245 0.00643 -0.00297
F21 -0.00105 -0.00166 0.00121
F22 -0.00420 0.00176 0.00076
F23 0.00089 0.00157 0.00176
F24 0.05856 -0.03653 -0.10720
F25 -0.00123 -0.00925 -0.00420
F26 -0.00190 0.00931 0.00419
V1 -0.00201 -0.00073 0.00046
V2 -0.03175 0.02522 0.06128
V3 0.00068 0.00351 -0.00848
V4 -0.00634 -0.00626 -0.01368
V5 -0.00326 -0.00606 -0.00212
Sr1 -0.00002 -0.00125 -0.01185
Sr2 -0.00628 0.00312 0.01387
Sr3 0.00151 -0.00321 0.01220

F24 moved by -0.00118 -0.00563 -0.01385
F1 0.00441 -0.00133 -0.00181
F2 -0.00454 0.00455 -0.00361
F3 -0.00440 -0.00423 0.00464
F4 0.00006 0.00105 -0.00146
F5 -0.00032 -0.00181 -0.00032
F6 0.00134 -0.00237 -0.00208
F7 -0.00530 0.00608 -0.00628
F8 -0.00002 -0.00112 -0.00313
F9 -0.00853 -0.01337 -0.01367
F10 0.00830 0.00150 0.01852
F11 -0.00014 0.00156 -0.00187
F12 0.00021 -0.00086 -0.00062
F13 0.00494 -0.00341 -0.02644
F14 0.00583 0.00570 -0.00071
F15 0.00195 -0.00200 0.00029
F16 0.00753 -0.00365 0.00030
F17 -0.00203 -0.00246 -0.00024
F18 -0.00069 -0.00140 -0.00095
F19 0.01138 -0.00231 -0.01303
F20 0.00241 0.00315 -0.00641
F21 -0.00102 -0.00010 -0.00239
F22 -0.00328 -0.00125 -0.00086
F23 -0.00025 -0.00139 -0.00216
F24 -0.06053 0.03571 0.10696
F25 0.00076 0.00923 0.00683
F26 0.00095 -0.00981 -0.00007
V1 -0.00071 -0.00166 0.00221
V2 0.03134 -0.01824 -0.05291
V3 0.00653 -0.00789 0.01124
V4 0.00381 0.00355 0.00816
V5 -0.00402 0.01200 0.00433
Sr1 -0.00024 0.00253 0.01135
Sr2 0.00106 -0.00208 -0.02519
Sr3 0.00318 -0.00392 -0.00860

F25 moved by 0.01500 0.00002 -0.00009
F1 0.00184 0.00166 0.00784
F2 -0.00353 0.00304 -0.00407
F3 -0.00379 -0.00273 0.00261
F4 0.00008 -0.00098 -0.00131
F5 0.00014 -0.00207 -0.00243
F6 -0.00121 -0.00065 0.00418
F7 -0.00302 0.00230 -0.00072
F8 0.00111 0.00044 0.00083
F9 -0.00182 0.00000 -0.00185
F10 -0.00021 -0.00452 0.00469
F11 0.00147 -0.00138 0.00467
F12 -0.00069 -0.00086 0.00198
F13 0.00251 0.00643 0.00416
F14 0.00401 0.00296 -0.00113
F15 0.00240 -0.00218 0.00199
F16 0.00569 -0.00067 -0.00069
F17 -0.00116 0.00064 0.00011
F18 0.00001 -0.00113 0.00043
F19 -0.00071 -0.01320 -0.00500
F20 0.00218 0.00497 -0.00451
F21 -0.00119 -0.00104 -0.00036
F22 -0.00344 0.00032 0.00019
F23 0.00021 0.00076 0.00004
F24 0.01136 0.01446 -0.00846
F25 -0.06069 -0.04002 0.00509
F26 -0.00262 0.00558 0.00630
V1 -0.00143 -0.00191 0.00193
V2 0.04768 0.04137 -0.00668
V3 0.00685 -0.00279 0.00035
V4 0.00246 -0.00189 -0.00589
V5 -0.00337 -0.00084 -0.00027
Sr1 -0.00102 0.00099 -0.00013
Sr2 -0.00397 0.00083 -0.00352
Sr3 0.00383 -0.00793 -0.00036

F25 moved by -0.01500 -0.00002 0.00009
F1 0.00246 -0.00034 -0.01130
F2 -0.00290 0.00244 -0.00354
F3 -0.00249 -0.00276 0.00355
F4 0.00349 -0.00200 0.00312
F5 -0.00040 -0.00127 -0.00118
F6 -0.00043 -0.00089 0.00324
F7 -0.00282 0.00231 -0.00077
F8 -0.00010 0.00070 -0.00054
F9 0.00040 0.00067 0.00155
F10 0.00736 0.00469 0.00067
F11 -0.00286 0.00194 -0.00448
F12 -0.00051 -0.00095 0.00220
F13 -0.00619 -0.00824 -0.00955
F14 0.00376 0.00269 -0.00103
F15 0.00246 -0.00259 0.00231
F16 0.00610 -0.00214 -0.00085
F17 -0.00133 -0.00058 0.00002
F18 0.00065 -0.00017 0.00005
F19 0.00476 0.01406 0.00222
F20 0.00266 0.00456 -0.00484
F21 -0.00088 -0.00070 -0.00082
F22 -0.00403 0.00015 -0.00027
F23 0.00043 -0.00058 -0.00043
F24 -0.01537 -0.01405 0.00753
F25 0.05928 0.04028 -0.00181
F26 0.00166 -0.00644 -0.00219
V1 -0.00130 -0.00042 0.00084
V2 -0.04604 -0.03554 0.01394
V3 0.00039 -0.00162 0.00229
V4 -0.00509 -0.00088 0.00043
V5 -0.00396 0.00702 0.00242
Sr1 0.00078 0.00030 -0.00037
Sr2 -0.00185 -0.00016 -0.00614
Sr3 0.00187 0.00046 0.00376

F25 moved by 0.00242 0.01480 0.00000
F1 0.00196 -0.00189 0.00988
F2 -0.00461 0.00580 -0.00603
F3 -0.00106 0.01887 -0.00470
F4 0.00187 -0.00412 -0.00081
F5 -0.00128 0.00265 0.00176
F6 -0.00208 -0.00041 0.00648
F7 -0.00357 0.00302 -0.00247
F8 0.00193 0.00035 0.00224
F9 -0.00063 -0.00156 0.00349
F10 -0.00589 0.01072 -0.01793
F11 -0.00113 -0.00025 -0.00813
F12 -0.00015 -0.00099 0.00042
F13 0.01098 0.00611 0.01597
F14 0.00475 0.00497 -0.00222
F15 0.00246 -0.00195 0.00236
F16 0.00266 0.00512 -0.00310
F17 -0.00061 0.00150 0.00065
F18 0.00001 -0.00360 -0.00040
F19 -0.00914 0.00695 0.01013
F20 0.00331 0.00896 -0.00506
F21 -0.00218 -0.00348 -0.00042
F22 -0.00530 0.00478 -0.00054
F23 0.00063 0.00291 0.00041
F24 0.01275 -0.00304 -0.01058
F25 -0.05171 -0.27263 -0.00009
F26 0.00674 0.03264 0.01247
V1 -0.00081 -0.00901 0.00222
V2 0.04359 0.21304 0.00536
V3 0.00349 0.00043 0.01098
V4 0.00056 0.00096 -0.01398
V5 -0.00527 -0.02722 0.00064
Sr1 -0.00068 0.00045 -0.00878
Sr2 -0.00174 0.00335 0.00188
Sr3 0.00010 -0.00346 -0.00207

F25 moved by -0.00242 -0.01480 0.00000
F1 0.00228 0.00328 -0.01299
F2 -0.00185 -0.00026 -0.00164
F3 -0.00501 -0.02470 0.01087
F4 0.00168 0.00114 0.00252
F5 0.00097 -0.00587 -0.00530
F6 0.00041 -0.00111 0.00102
F7 -0.00229 0.00162 0.00095
F8 -0.00088 0.00078 -0.00189
F9 -0.00077 0.00223 -0.00367
F10 0.01260 -0.01046 0.02247
F11 -0.00027 0.00091 0.00802
F12 -0.00104 -0.00082 0.00371
F13 -0.01438 -0.00789 -0.02093
F14 0.00302 0.00072 0.00004
F15 0.00239 -0.00281 0.00194
F16 0.00900 -0.00776 0.00151
F17 -0.00186 -0.00139 -0.00051
F18 0.00064 0.00224 0.00088
F19 0.01278 -0.00635 -0.01261
F20 0.00150 0.00057 -0.00423
F21 0.00009 0.00170 -0.00076
F22 -0.00215 -0.00427 0.00050
F23 0.00005 -0.00260 -0.00072
F24 -0.01683 0.00254 0.00977
F25 0.04638 0.25264 0.00243
F26 -0.00744 -0.03252 -0.00810
V1 -0.00189 0.00652 0.00062
V2 -0.03688 -0.18671 0.00263
V3 0.00371 -0.00493 -0.00812
V4 -0.00315 -0.00374 0.00822
V5 -0.00198 0.03296 0.00116
Sr1 0.00042 0.00090 0.00813
Sr2 -0.00402 -0.00257 -0.01149
Sr3 0.00473 -0.00403 0.00562

F25 moved by 0.00118 0.00563 0.01385
F1 0.00481 0.00143 0.01677
F2 -0.00348 0.00346 -0.00416
F3 -0.00160 0.00549 -0.00219
F4 0.00321 -0.00352 0.00693
F5 -0.00069 0.00069 -0.00006
F6 -0.00256 0.00002 0.00757
F7 -0.00215 0.00091 0.00085
F8 0.00234 0.00056 0.00319
F9 -0.00109 -0.00008 0.00354
F10 0.00102 -0.00616 -0.00309
F11 0.00165 -0.00194 0.00110
F12 -0.00127 -0.00059 0.00440
F13 0.00833 0.01016 0.00644
F14 0.00414 0.00325 -0.00100
F15 0.00273 -0.00222 0.00344
F16 0.00428 0.00137 -0.00255
F17 -0.00060 0.00216 0.00070
F18 -0.00004 -0.00260 0.00102
F19 -0.00314 0.01074 0.00102
F20 0.00282 0.00680 -0.00445
F21 -0.00075 -0.00102 0.00065
F22 -0.00454 0.00236 -0.00032
F23 0.00015 -0.00010 -0.00018
F24 -0.00183 -0.00921 -0.00600
F25 -0.01711 -0.10316 -0.04809
F26 0.00448 0.01231 0.00396
V1 -0.00162 -0.00528 -0.00154
V2 0.00737 0.08433 0.03369
V3 0.00100 0.00306 -0.00415
V4 0.00140 -0.00244 -0.01757
V5 -0.00399 -0.00834 0.00297
Sr1 -0.00007 -0.00169 -0.00722
Sr2 -0.00275 0.00371 -0.00499
Sr3 -0.00048 -0.00454 0.00931

F25 moved by -0.00118 -0.00563 -0.01385
F1 -0.00082 -0.00015 -0.02072
F2 -0.00296 0.00202 -0.00345
F3 -0.00461 -0.01096 0.00835
F4 0.00035 0.00051 -0.00493
F5 0.00040 -0.00397 -0.00348
F6 0.00093 -0.00156 -0.00016
F7 -0.00370 0.00370 -0.00236
F8 -0.00133 0.00058 -0.00293
F9 -0.00027 0.00073 -0.00386
F10 0.00621 0.00642 0.00839
F11 -0.00299 0.00251 -0.00107
F12 0.00007 -0.00122 -0.00023
F13 -0.01172 -0.01172 -0.01154
F14 0.00363 0.00241 -0.00116
F15 0.00213 -0.00257 0.00087
F16 0.00744 -0.00409 0.00097
F17 -0.00190 -0.00212 -0.00056
F18 0.00070 0.00131 -0.00055
F19 0.00698 -0.00988 -0.00371
F20 0.00202 0.00276 -0.00491
F21 -0.00132 -0.00076 -0.00183
F22 -0.00295 -0.00183 0.00024
F23 0.00049 0.00030 -0.00021
F24 -0.00251 0.00893 0.00539
F25 0.01650 0.10117 0.05212
F26 -0.00536 -0.01296 0.00014
V1 -0.00109 0.00295 0.00427
V2 -0.00509 -0.07649 -0.02750
V3 0.00618 -0.00742 0.00691
V4 -0.00407 -0.00031 0.01219
V5 -0.00329 0.01427 -0.00083
Sr1 -0.00018 0.00299 0.00667
Sr2 -0.00306 -0.00306 -0.00470
Sr3 0.00514 -0.00255 -0.00578

F26 moved by 0.01500 0.00002 -0.00009
F1 0.00182 0.00119 -0.00070
F2 -0.00441 0.00287 -0.00512
F3 -0.00304 0.00692 0.00421
F4 0.00132 -0.00078 0.00052
F5 -0.00008 -0.00198 -0.00112
F6 -0.00122 -0.00073 0.00455
F7 -0.00279 0.00255 -0.00035
F8 0.00077 0.00056 0.00055
F9 -0.00069 0.00046 0.00008
F10 0.00687 0.00836 0.00976
F11 -0.00037 0.00080 -0.00041
F12 -0.00079 -0.00063 0.00256
F13 -0.00598 -0.00809 -0.00195
F14 0.00385 0.00247 -0.00077
F15 0.00244 -0.00245 0.00239
F16 0.00531 -0.00806 -0.00737
F17 -0.00129 0.00023 0.00013
F18 0.00025 -0.00040 0.00078
F19 0.00738 0.00753 -0.00604
F20 0.00100 0.00054 -0.00908
F21 -0.00085 -0.00038 -0.00054
F22 0.00306 0.00219 0.01323
F23 -0.00014 0.00301 0.00498
F24 -0.00411 -0.00407 -0.00012
F25 -0.00247 0.00752 0.00384
F26 -0.05462 -0.03533 -0.00482
V1 -0.00046 -0.00113 -0.00001
V2 0.03044 0.01721 0.00212
V3 0.00288 -0.00553 0.00081
V4 -0.00076 -0.00220 -0.00485
V5 0.02019 0.00945 -0.00373
Sr1 -0.00142 0.00280 0.00020
Sr2 -0.00364 0.00067 -0.00610
Sr3 0.00151 -0.00566 0.00239

F26 moved by -0.01500 -0.00002 0.00009
F1 0.00242 0.00012 -0.00262
F2 -0.00205 0.00264 -0.00248
F3 -0.00316 -0.01226 0.00200
F4 0.00227 -0.00224 0.00131
F5 -0.00021 -0.00128 -0.00244
F6 -0.00043 -0.00081 0.00290
F7 -0.00306 0.00207 -0.00116
F8 0.00026 0.00057 -0.00025
F9 -0.00071 0.00019 -0.00034
F10 0.00021 -0.00834 -0.00469
F11 -0.00103 -0.00021 0.00044
F12 -0.00040 -0.00118 0.00160
F13 0.00220 0.00632 -0.00350
F14 0.00393 0.00320 -0.00140
F15 0.00241 -0.00232 0.00191
F16 0.00640 0.00545 0.00589
F17 -0.00120 -0.00016 0.00001
F18 0.00041 -0.00093 -0.00031
F19 -0.00358 -0.00720 0.00344
F20 0.00383 0.00903 -0.00026
F21 -0.00123 -0.00140 -0.00065
F22 -0.01037 -0.00150 -0.01304
F23 0.00069 -0.00296 -0.00541
F24 -0.00018 0.00380 -0.00058
F25 0.00183 -0.00749 -0.00108
F26 0.05353 0.03541 0.00966
V1 -0.00226 -0.00127 0.00280
V2 -0.02782 -0.01102 0.00525
V3 0.00433 0.00122 0.00189
V4 -0.00185 -0.00054 -0.00067
V5 -0.02740 -0.00413 0.00486
Sr1 0.00118 -0.00151 -0.00080
Sr2 -0.00215 0.00003 -0.00351
Sr3 0.00316 -0.00135 0.00122

F26 moved by 0.00242 0.01480 0.00000
F1 0.00083 0.00300 0.00213
F2 -0.00211 -0.00097 -0.00335
F3 0.01092 0.02086 -0.00031
F4 0.00001 0.00338 -0.00120
F5 -0.00002 -0.00208 -0.00537
F6 -0.00189 -0.00062 0.00685
F7 -0.00225 0.00319 0.00128
F8 0.00147 0.00057 0.00246
F9 -0.00018 0.00189 0.00139
F10 0.01750 0.00895 0.02062
F11 -0.00079 0.00481 -0.00132
F12 -0.00120 0.00011 0.00395
F13 -0.01229 0.01907 -0.02834
F14 0.00304 0.00046 0.00000
F15 0.00250 -0.00258 0.00251
F16 -0.00969 0.01723 0.00363
F17 -0.00117 0.00104 0.00006
F18 0.00031 0.00053 0.00257
F19 0.01347 0.00050 -0.01144
F20 -0.00621 -0.00856 0.00156
F21 0.00034 0.00289 -0.00095
F22 0.00967 -0.00564 0.00978
F23 0.00669 0.02189 0.02069
F24 -0.00862 0.00819 0.00671
F25 0.00513 0.03246 0.00188
F26 -0.04322 -0.21847 -0.05902
V1 -0.00181 0.00364 0.00176
V2 0.01244 0.05788 0.00804
V3 -0.00186 -0.02086 -0.00122
V4 -0.00040 -0.00523 -0.01183
V5 0.00913 0.06469 0.02922
Sr1 0.00102 0.00912 0.00447
Sr2 -0.00390 0.00118 -0.01468
Sr3 0.00309 -0.02256 0.00748

F26 moved by -0.00242 -0.01480 0.00000
F1 0.00342 -0.00171 -0.00551
F2 -0.00427 0.00642 -0.00407
F3 -0.01691 -0.02583 0.00656
F4 0.00358 -0.00641 0.00306
F5 -0.00026 -0.00125 0.00185
F6 0.00025 -0.00091 0.00057
F7 -0.00357 0.00140 -0.00275
F8 -0.00045 0.00057 -0.00218
F9 -0.00123 -0.00125 -0.00168
F10 -0.01095 -0.00896 -0.01610
F11 -0.00062 -0.00425 0.00140
F12 -0.00002 -0.00189 0.00032
F13 0.00900 -0.02129 0.02379
F14 0.00476 0.00525 -0.00215
F15 0.00237 -0.00223 0.00186
F16 0.02096 -0.01964 -0.00520
F17 -0.00133 -0.00103 0.00010
F18 0.00035 -0.00187 -0.00212
F19 -0.00980 0.00032 0.00888
F20 0.01113 0.01795 -0.01124
F21 -0.00240 -0.00464 -0.00020
F22 -0.01703 0.00589 -0.00982
F23 -0.00609 -0.02165 -0.02087
F24 0.00448 -0.00844 -0.00758
F25 -0.00597 -0.03321 0.00081
F26 0.04430 0.22355 0.05795
V1 -0.00101 -0.00595 0.00070
V2 -0.01262 -0.06186 -0.00104
V3 0.00904 0.01654 0.00372
V4 -0.00223 0.00257 0.00642
V5 -0.01531 -0.05343 -0.02171
Sr1 -0.00130 -0.00797 -0.00507
Sr2 -0.00186 -0.00057 0.00509
Sr3 0.00155 0.01573 -0.00377

F26 moved by 0.00118 0.00563 0.01385
F1 0.00084 0.00241 0.00169
F2 -0.00024 -0.00272 0.00900
F3 0.00551 0.00892 -0.00762
F4 0.00060 0.00194 0.00010
F5 0.00062 -0.00365 -0.00321
F6 -0.00238 -0.00058 0.00821
F7 -0.00205 0.00280 0.00209
F8 0.00160 0.00048 0.00320
F9 0.00007 0.00140 0.00141
F10 0.01608 0.01433 0.01430
F11 -0.00082 0.00320 -0.00087
F12 -0.00200 0.00082 0.00723
F13 -0.00727 -0.00789 -0.01327
F14 0.00365 0.00158 0.00062
F15 0.00350 -0.00431 0.00533
F16 -0.00768 0.01437 -0.00280
F17 -0.00176 -0.00108 0.00086
F18 0.00037 0.00054 0.00251
F19 0.00837 -0.00321 -0.01058
F20 -0.00602 0.00017 0.01211
F21 0.00034 0.00233 0.00014
F22 0.01264 -0.00151 0.01330
F23 0.00940 0.02394 0.01720
F24 -0.00636 0.00935 0.00208
F25 0.00559 0.02167 -0.00042
F26 -0.02593 -0.14230 -0.16225
V1 -0.00571 0.00724 -0.00853
V2 -0.00311 0.00128 0.03543
V3 -0.00156 -0.01793 -0.00531
V4 -0.00044 -0.00298 -0.01344
V5 0.00404 0.07755 0.09769
Sr1 0.00082 0.00902 -0.00043
Sr2 -0.00339 -0.00122 -0.01457
Sr3 0.00262 -0.01602 0.00881

F26 moved by -0.00118 -0.00563 -0.01385
F1 0.00338 -0.00109 -0.00498
F2 -0.00615 0.00829 -0.01697
F3 -0.01174 -0.01439 0.01345
F4 0.00294 -0.00486 0.00170
F5 -0.00091 0.00037 -0.00031
F6 0.00073 -0.00096 -0.00073
F7 -0.00378 0.00183 -0.00356
F8 -0.00056 0.00065 -0.00287
F9 -0.00146 -0.00074 -0.00165
F10 -0.00933 -0.01458 -0.00936
F11 -0.00057 -0.00255 0.00086
F12 0.00078 -0.00260 -0.00299
F13 0.00353 0.00629 0.00766
F14 0.00412 0.00408 -0.00275
F15 0.00136 -0.00047 -0.00099
F16 0.01905 -0.01673 0.00096
F17 -0.00073 0.00114 -0.00070
F18 0.00028 -0.00186 -0.00202
F19 -0.00435 0.00399 0.00785
F20 0.01070 0.00924 -0.02100
F21 -0.00238 -0.00401 -0.00131
F22 -0.01953 0.00183 -0.01294
F23 -0.00857 -0.02318 -0.01718
F24 0.00209 -0.00966 -0.00270
F25 -0.00634 -0.02155 0.00324
F26 0.02418 0.13409 0.15840
V1 0.00300 -0.00963 0.01109
V2 0.00522 0.00293 -0.02834
V3 0.00865 0.01323 0.00793
V4 -0.00218 0.00024 0.00781
V5 -0.01007 -0.06254 -0.08725
Sr1 -0.00105 -0.00762 -0.00005
Sr2 -0.00240 0.00188 0.00484
Sr3 0.00207 0.00890 -0.00511

V1 moved by 0.01500 0.00002 -0.00009
F1 0.00780 -0.00229 -0.00681
F2 0.12921 -0.10611 0.07946
F3 -0.00351 -0.00330 0.00216
F4 0.00391 -0.00479 0.00219
F5 0.04461 -0.02002 -0.05788
F6 -0.00678 -0.00119 0.01172
F7 -0.00747 0.00264 -0.00238
F8 0.00639 0.00439 0.00330
F9 -0.00749 -0.00120 -0.00273
F10 0.00893 -0.00047 0.00371
F11 -0.00207 0.00012 0.00184
F12 0.02368 -0.00725 -0.00319
F13 -0.00209 -0.00069 -0.00389
F14 0.16121 0.09339 -0.01047
F15 0.06163 -0.04921 0.05162
F16 0.00761 -0.00255 0.00113
F17 0.04866 0.00446 -0.00004
F18 0.00123 -0.00788 0.00003
F19 0.00323 0.00000 -0.00352
F20 0.00326 0.00534 -0.00506
F21 -0.00898 -0.00417 -0.00116
F22 -0.00467 0.00134 -0.00084
F23 -0.00003 0.00010 0.00043
F24 -0.00234 0.00197 -0.00187
F25 -0.00041 0.00057 0.00089
F26 0.00044 -0.00082 -0.00241
V1 -0.50134 0.05465 -0.04311
V2 -0.00309 -0.00075 0.00917
V3 0.01731 0.00032 -0.01400
V4 -0.00350 0.04556 -0.01251
V5 -0.00555 0.00570 0.00324
Sr1 0.00180 -0.00753 0.01349
Sr2 0.02228 0.01100 -0.00976
Sr3 0.00607 -0.01139 -0.00271

V1 moved by -0.01500 -0.00002 0.00009
F1 -0.00357 0.00360 0.00354
F2 -0.13001 0.10342 -0.08127
F3 -0.00268 -0.00215 0.00390
F4 -0.00030 0.00175 -0.00038
F5 -0.04372 0.01660 0.05482
F6 0.00511 -0.00035 -0.00426
F7 0.00173 0.00193 0.00098
F8 -0.00531 -0.00316 -0.00295
F9 0.00608 0.00184 0.00250
F10 -0.00188 0.00069 0.00144
F11 0.00071 0.00046 -0.00185
F12 -0.02490 0.00541 0.00744
F13 -0.00165 -0.00118 -0.00157
F14 -0.16583 -0.09847 0.00909
F15 -0.05770 0.04665 -0.05054
F16 0.00413 -0.00017 -0.00270
F17 -0.04807 -0.00078 -0.00021
F18 -0.00059 0.00659 0.00045
F19 0.00073 0.00062 0.00077
F20 0.00159 0.00423 -0.00431
F21 0.00686 0.00237 0.00006
F22 -0.00283 -0.00081 0.00074
F23 0.00068 0.00009 -0.00082
F24 -0.00193 -0.00216 0.00117
F25 -0.00026 -0.00053 0.00187
F26 -0.00132 0.00027 0.00657
V1 0.50224 -0.04358 0.04223
V2 0.00548 0.00683 -0.00162
V3 -0.01041 -0.00464 0.01658
V4 0.00084 -0.04803 0.00678
V5 -0.00177 0.00024 -0.00107
Sr1 -0.00198 0.00871 -0.01382
Sr2 -0.02816 -0.01074 0.00010
Sr3 -0.00135 0.00441 0.00637

V1 moved by 0.00242 0.01480 0.00000
F1 0.00558 -0.01424 -0.00582
F2 -0.09542 0.09607 -0.06256
F3 -0.00142 0.00017 -0.00181
F4 -0.00354 0.00685 -0.00388
F5 -0.01578 0.07126 0.07585
F6 -0.00352 -0.00767 0.01077
F7 -0.00392 0.00203 -0.00972
F8 0.00358 -0.01334 0.00181
F9 -0.00367 -0.01255 -0.00344
F10 0.01002 -0.00900 0.01732
F11 0.00477 0.00065 -0.01210
F12 0.01034 0.04252 0.00455
F13 0.00089 -0.00102 0.00274
F14 0.14064 0.11068 -0.00347
F15 -0.05057 0.09016 -0.07612
F16 0.00368 0.00015 -0.00445
F17 0.04279 0.03815 -0.00132
F18 -0.00368 -0.03424 -0.00084
F19 -0.00078 0.00095 0.00489
F20 0.00080 0.00278 -0.00126
F21 0.00753 0.01505 0.00361
F22 -0.00263 -0.00113 0.00141
F23 -0.00136 -0.00427 -0.00521
F24 -0.00159 -0.00747 0.00297
F25 -0.00109 -0.00754 0.00006
F26 -0.00020 0.00439 0.00843
V1 -0.03057 -0.53568 0.04947
V2 -0.00396 0.01581 -0.02036
V3 -0.01219 -0.02003 0.04573
V4 0.01078 0.09857 -0.01172
V5 -0.00221 -0.00038 0.00210
Sr1 -0.00206 0.00193 -0.02887
Sr2 0.00182 0.05975 -0.00292
Sr3 -0.00315 0.01058 0.02416

V1 moved by -0.00242 -0.01480 0.00000
F1 -0.00136 0.01549 0.00251
F2 0.09355 -0.09146 0.05822
F3 -0.00481 -0.00560 0.00793
F4 0.00709 -0.00982 0.00567
F5 0.01461 -0.07482 -0.07581
F6 0.00183 0.00610 -0.00328
F7 -0.00183 0.00250 0.00836
F8 -0.00256 0.01445 -0.00146
F9 0.00225 0.01321 0.00316
F10 -0.00301 0.00921 -0.01227
F11 -0.00611 -0.00006 0.01204
F12 -0.01098 -0.04542 -0.00247
F13 -0.00463 -0.00084 -0.00819
F14 -0.14356 -0.10964 0.00111
F15 0.05212 -0.09345 0.07593
F16 0.00808 -0.00287 0.00292
F17 -0.03998 -0.03359 0.00068
F18 0.00427 0.03310 0.00133
F19 0.00473 -0.00033 -0.00762
F20 0.00402 0.00674 -0.00804
F21 -0.00961 -0.01675 -0.00475
F22 -0.00483 0.00162 -0.00146
F23 0.00200 0.00446 0.00484
F24 -0.00269 0.00725 -0.00370
F25 0.00040 0.00757 0.00267
F26 -0.00070 -0.00499 -0.00422
V1 0.03239 0.53384 -0.04613
V2 0.00642 -0.00962 0.02797
V3 0.01916 0.01571 -0.04305
V4 -0.01303 -0.10087 0.00607
V5 -0.00513 0.00638 -0.00014
Sr1 0.00183 -0.00074 0.02827
Sr2 -0.00780 -0.05911 -0.00664
Sr3 0.00783 -0.01771 -0.02045

V1 moved by 0.00118 0.00563 0.01385
F1 -0.00381 -0.00705 0.01059
F2 0.02897 -0.01815 0.04658
F3 0.00051 0.00033 -0.01169
F4 -0.00066 0.00296 -0.01237
F5 -0.06075 0.10310 0.19191
F6 -0.00665 0.00032 0.01190
F7 0.00382 -0.00764 -0.00355
F8 0.00805 0.00238 0.00634
F9 0.00183 -0.00539 0.00717
F10 0.00421 0.00271 0.00136
F11 0.01049 -0.00165 -0.02588
F12 0.00583 0.03805 0.04483
F13 -0.00539 0.00165 -0.01169
F14 0.04822 0.05009 0.03117
F15 0.05277 -0.05826 0.09460
F16 0.00061 0.00017 -0.01201
F17 0.00381 0.00768 0.03191
F18 -0.00084 -0.01412 0.00607
F19 0.00434 0.00162 -0.00772
F20 0.00570 0.00910 -0.01121
F21 0.00064 0.00330 -0.00774
F22 -0.00762 0.00319 -0.00667
F23 -0.00566 -0.01692 -0.01590
F24 -0.00130 -0.00126 -0.00066
F25 -0.00014 -0.00221 -0.00233
F26 -0.00171 0.00227 -0.00554
V1 -0.06087 -0.15665 -0.48001
V2 0.00155 -0.00654 0.02223
V3 -0.02764 0.01720 0.08239
V4 0.00184 0.02721 -0.04204
V5 0.00251 0.00410 0.04411
Sr1 0.00220 -0.02046 0.01804
Sr2 0.00268 0.01364 -0.02620
Sr3 -0.00759 0.02518 0.03204

V1 moved by -0.00118 -0.00563 -0.01385
F1 0.00796 0.00830 -0.01376
F2 -0.03612 0.02380 -0.05511
F3 -0.00674 -0.00577 0.01775
F4 0.00415 -0.00594 0.01431
F5 0.05306 -0.09584 -0.17912
F6 0.00506 -0.00185 -0.00459
F7 -0.00969 0.01230 0.00206
F8 -0.00701 -0.00119 -0.00607
F9 -0.00321 0.00604 -0.00736
F10 0.00295 -0.00258 0.00401
F11 -0.01185 0.00225 0.02587
F12 -0.00444 -0.04547 -0.04845
F13 0.00169 -0.00353 0.00634
F14 -0.04027 -0.04416 -0.03238
F15 -0.04921 0.05633 -0.09003
F16 0.01107 -0.00286 0.01037
F17 -0.00644 -0.00720 -0.03173
F18 0.00150 0.01295 -0.00565
F19 -0.00043 -0.00099 0.00507
F20 -0.00086 0.00049 0.00184
F21 -0.00276 -0.00509 0.00660
F22 0.00014 -0.00266 0.00658
F23 0.00630 0.01717 0.01555
F24 -0.00301 0.00101 0.00004
F25 -0.00054 0.00218 0.00512
F26 0.00080 -0.00271 0.00977
V1 0.06486 0.14566 0.47395
V2 0.00081 0.01267 -0.01510
V3 0.03514 -0.02190 -0.08015
V4 -0.00441 -0.03030 0.03644
V5 -0.00975 0.00168 -0.04195
Sr1 -0.00246 0.02186 -0.01855
Sr2 -0.00850 -0.01272 0.01672
Sr3 0.01219 -0.03197 -0.02839

V2 moved by 0.01500 0.00002 -0.00009
F1 0.00183 -0.00223 -0.00547
F2 0.00001 0.00259 -0.00329
F3 -0.00225 -0.00508 0.00403
F4 0.00840 -0.00505 0.00350
F5 -0.00047 0.00014 -0.00052
F6 -0.00110 -0.00092 0.00378
F7 -0.00262 0.00248 -0.00092
F8 0.00008 0.00120 0.00035
F9 0.00429 0.00356 0.00572
F10 0.06573 -0.02359 0.08673
F11 0.00083 0.00361 -0.00345
F12 0.00056 -0.00133 0.00041
F13 0.07597 -0.00386 0.09800
F14 0.00383 0.00535 -0.00399
F15 0.00271 -0.00259 0.00256
F16 0.00725 -0.00360 -0.00019
F17 -0.00073 0.00007 -0.00017
F18 0.00190 -0.00355 -0.00258
F19 0.15244 -0.02421 -0.07034
F20 0.00716 0.00641 -0.00531
F21 -0.00114 0.00107 -0.00317
F22 -0.00943 0.00267 -0.00281
F23 0.00019 -0.00208 -0.00196
F24 0.07653 -0.01365 -0.03910
F25 0.04693 0.03363 -0.00938
F26 0.02853 0.00775 -0.00827
V1 -0.00565 -0.00560 0.00379
V2 -0.48389 0.02393 -0.03952
V3 -0.00491 -0.00411 0.00652
V4 -0.00852 0.00299 -0.00057
V5 -0.00318 0.01801 0.01401
Sr1 0.01470 0.00035 -0.01733
Sr2 0.01320 0.00666 -0.01297
Sr3 0.01080 -0.02108 0.00192

V2 moved by -0.01500 -0.00002 0.00009
F1 0.00239 0.00353 0.00213
F2 -0.00642 0.00292 -0.00434
F3 -0.00395 -0.00040 0.00211
F4 -0.00489 0.00208 -0.00170
F5 0.00017 -0.00339 -0.00302
F6 -0.00053 -0.00062 0.00366
F7 -0.00322 0.00214 -0.00058
F8 0.00094 -0.00006 -0.00005
F9 -0.00564 -0.00287 -0.00592
F10 -0.05941 0.02486 -0.08576
F11 -0.00219 -0.00301 0.00345
F12 -0.00176 -0.00047 0.00377
F13 -0.07818 0.00188 -0.09770
F14 0.00393 0.00032 0.00183
F15 0.00214 -0.00218 0.00174
F16 0.00441 0.00092 -0.00142
F17 -0.00175 -0.00001 0.00031
F18 -0.00124 0.00219 0.00302
F19 -0.16168 0.02754 0.07708
F20 -0.00234 0.00314 -0.00405
F21 -0.00092 -0.00283 0.00199
F22 0.00208 -0.00225 0.00276
F23 0.00046 0.00231 0.00161
F24 -0.07350 0.01103 0.03281
F25 -0.04681 -0.03293 0.01236
F26 -0.02962 -0.00815 0.01260
V1 0.00295 0.00317 -0.00104
V2 0.49080 -0.01966 0.04137
V3 0.01210 -0.00029 -0.00385
V4 0.00586 -0.00569 -0.00494
V5 -0.00415 -0.01203 -0.01210
Sr1 -0.01497 0.00099 0.01706
Sr2 -0.01889 -0.00594 0.00310
Sr3 -0.00618 0.01373 0.00171

V2 moved by 0.00242 0.01480 0.00000
F1 0.00531 -0.00020 -0.01674
F2 0.00096 -0.00185 0.00423
F3 -0.01207 -0.02664 0.01253
F4 0.00489 -0.00388 0.00809
F5 0.00163 -0.00888 -0.00213
F6 0.00183 -0.00160 -0.00325
F7 -0.00178 -0.00037 0.00128
F8 -0.00236 0.00050 -0.00507
F9 -0.00177 -0.00021 -0.00785
F10 -0.01096 0.02485 -0.02166
F11 -0.00162 -0.00392 0.01198
F12 -0.00194 -0.00040 0.00780
F13 0.01330 0.01883 0.01366
F14 0.00421 0.00339 0.00098
F15 0.00342 -0.00467 0.00466
F16 0.01556 -0.01949 0.00195
F17 -0.00294 -0.00567 0.00018
F18 0.00060 0.00225 -0.00126
F19 0.00021 0.04211 0.00006
F20 0.00528 0.00488 -0.01423
F21 0.00031 0.00045 0.00080
F22 -0.00948 -0.00164 -0.00818
F23 -0.00483 -0.01726 -0.01141
F24 -0.00348 0.04433 -0.00038
F25 0.04272 0.18832 0.00340
F26 0.01956 0.06411 -0.02475
V1 -0.00592 0.01138 -0.01367
V2 -0.05510 -0.43093 -0.01060
V3 0.00443 0.01314 -0.01811
V4 -0.00332 0.00323 0.02360
V5 0.00681 0.08918 0.05332
Sr1 -0.00123 -0.01127 0.00719
Sr2 -0.00372 -0.01012 -0.00357
Sr3 -0.00854 0.03801 0.00720

V2 moved by -0.00242 -0.01480 0.00000
F1 -0.00106 0.00142 0.01354
F2 -0.00738 0.00740 -0.01177
F3 0.00587 0.02126 -0.00649
F4 -0.00132 0.00079 -0.00632
F5 -0.00193 0.00564 -0.00129
F6 -0.00348 0.00007 0.01070
F7 -0.00407 0.00498 -0.00282
F8 0.00339 0.00062 0.00538
F9 0.00038 0.00082 0.00767
F10 0.01882 -0.02634 0.02887
F11 0.00022 0.00445 -0.01207
F12 0.00074 -0.00140 -0.00360
F13 -0.01857 -0.02113 -0.02148
F14 0.00359 0.00234 -0.00314
F15 0.00146 -0.00012 -0.00030
F16 -0.00390 0.01676 -0.00363
F17 0.00045 0.00570 -0.00002
F18 0.00005 -0.00365 0.00167
F19 0.00512 -0.04190 -0.00372
F20 -0.00042 0.00473 0.00475
F21 -0.00241 -0.00227 -0.00196
F22 0.00195 0.00218 0.00799
F23 0.00543 0.01742 0.01098
F24 -0.00137 -0.04450 0.00012
F25 -0.04797 -0.20979 -0.00131
F26 -0.01732 -0.05373 0.02939
V1 0.00316 -0.01384 0.01621
V2 0.05855 0.44970 0.01899
V3 0.00282 -0.01736 0.02094
V4 0.00070 -0.00582 -0.02922
V5 -0.01386 -0.08256 -0.05053
Sr1 0.00099 0.01243 -0.00797
Sr2 -0.00203 0.01077 -0.00582
Sr3 0.01336 -0.04509 -0.00370

V2 moved by 0.00118 0.00563 0.01385
F1 0.00794 -0.00880 -0.01653
F2 -0.00758 0.01471 -0.00965
F3 -0.01003 -0.01755 0.01510
F4 -0.00354 0.01131 -0.00678
F5 -0.00021 -0.00183 0.00034
F6 0.00843 -0.00641 -0.01658
F7 -0.00755 0.01027 -0.01245
F8 -0.00490 -0.00279 -0.01226
F9 -0.00341 -0.00542 -0.00796
F10 0.08451 -0.02509 0.16852
F11 -0.00013 0.00625 0.00166
F12 0.00399 -0.00220 -0.01194
F13 0.11221 0.00126 0.17820
F14 0.00702 0.01277 -0.00721
F15 -0.00116 0.00360 -0.00994
F16 0.01355 -0.01389 0.00620
F17 -0.00148 -0.00354 -0.00269
F18 0.00010 -0.00843 -0.01045
F19 -0.09201 0.03199 0.06806
F20 -0.00038 -0.00979 -0.00887
F21 -0.00016 0.00517 -0.00860
F22 -0.00099 -0.00962 -0.00121
F23 -0.00104 -0.00527 -0.00504
F24 -0.05082 0.02136 0.05804
F25 0.00835 0.07797 0.03318
F26 0.00590 0.02732 0.02171
V1 0.00202 -0.01993 0.02353
V2 -0.07092 -0.17112 -0.55947
V3 0.00999 -0.02540 0.02962
V4 -0.00555 0.02063 0.04545
V5 -0.00157 0.06406 -0.00253
Sr1 -0.00103 0.00669 0.04936
Sr2 0.00183 -0.00294 0.03424
Sr3 -0.00139 0.02459 -0.02302

V2 moved by -0.00118 -0.00563 -0.01385
F1 -0.00368 0.01019 0.01321
F2 0.00113 -0.00928 0.00203
F3 0.00379 0.01206 -0.00895
F4 0.00712 -0.01422 0.00860
F5 -0.00007 -0.00145 -0.00392
F6 -0.01007 0.00487 0.02397
F7 0.00173 -0.00570 0.01101
F8 0.00592 0.00394 0.01255
F9 0.00199 0.00611 0.00770
F10 -0.08534 0.02994 -0.17458
F11 -0.00128 -0.00565 -0.00154
F12 -0.00519 0.00039 0.01613
F13 -0.10550 -0.00542 -0.17126
F14 0.00075 -0.00714 0.00504
F15 0.00600 -0.00834 0.01421
F16 -0.00184 0.01118 -0.00777
F17 -0.00100 0.00364 0.00282
F18 0.00055 0.00716 0.01099
F19 0.09244 -0.03170 -0.07103
F20 0.00518 0.01912 -0.00045
F21 -0.00189 -0.00686 0.00743
F22 -0.00642 0.01001 0.00121
F23 0.00169 0.00550 0.00472
F24 0.04935 -0.02234 -0.05923
F25 -0.00905 -0.08001 -0.02876
F26 -0.00658 -0.02660 -0.01771
V1 -0.00474 0.01754 -0.02072
V2 0.07130 0.17667 0.56523
V3 -0.00281 0.02094 -0.02710
V4 0.00292 -0.02352 -0.05103
V5 -0.00565 -0.05781 0.00417
Sr1 0.00071 -0.00544 -0.04981
Sr2 -0.00759 0.00369 -0.04396
Sr3 0.00606 -0.03153 0.02683

V3 moved by 0.01500 0.00002 -0.00009
F1 0.00180 0.00124 -0.00245
F2 -0.00063 0.00141 0.00163
F3 0.00019 0.00060 0.00056
F4 0.13287 -0.07493 0.05217
F5 -0.00273 0.00302 0.00377
F6 -0.00075 -0.00207 0.00316
F7 0.07394 -0.07114 0.04028
F8 -0.00109 0.00385 0.00002
F9 -0.00052 0.00100 -0.00055
F10 0.00286 -0.00060 0.00054
F11 0.08593 0.00727 -0.09806
F12 0.03682 0.01052 -0.01458
F13 0.00411 -0.00299 -0.00044
F14 -0.00430 -0.00235 -0.00289
F15 -0.00391 0.00278 0.00267
F16 -0.00321 0.00404 -0.00449
F17 0.00078 0.00289 -0.00138
F18 0.00093 -0.00156 -0.00017
F19 0.00323 0.00215 -0.00574
F20 0.00081 0.00249 -0.00283
F21 0.06692 0.08358 0.02199
F22 0.00071 -0.00355 0.00112
F23 0.04119 0.01924 -0.00549
F24 0.00015 -0.00136 -0.00310
F25 0.00287 -0.00068 -0.00136
F26 -0.00118 -0.00568 -0.00115
V1 0.01249 -0.01966 -0.02673
V2 -0.00729 0.00541 0.01015
V3 -0.46833 0.02986 0.01209
V4 -0.00180 -0.00355 0.00068
V5 0.00181 0.02564 0.02683
Sr1 0.02256 -0.00771 -0.00976
Sr2 -0.00336 -0.00215 0.01453
Sr3 0.00613 -0.00703 -0.01097

V3 moved by -0.01500 -0.00002 0.00009
F1 0.00243 0.00007 -0.00084
F2 -0.00581 0.00410 -0.00928
F3 -0.00643 -0.00605 0.00559
F4 -0.13811 0.08021 -0.05526
F5 0.00243 -0.00626 -0.00728
F6 -0.00089 0.00052 0.00427
F7 -0.07680 0.07063 -0.03811
F8 0.00214 -0.00275 0.00028
F9 -0.00088 -0.00036 0.00031
F10 0.00426 0.00078 0.00470
F11 -0.08519 -0.00661 0.09217
F12 -0.03866 -0.01221 0.02090
F13 -0.00783 0.00110 -0.00496
F14 0.01209 0.00805 0.00071
F15 0.00874 -0.00753 0.00155
F16 0.01491 -0.00669 0.00292
F17 -0.00327 -0.00284 0.00152
F18 -0.00030 0.00021 0.00066
F19 0.00068 -0.00153 0.00307
F20 0.00404 0.00706 -0.00653
F21 -0.06805 -0.08130 -0.02202
F22 -0.00819 0.00407 -0.00117
F23 -0.04148 -0.02119 0.00424
F24 -0.00446 0.00116 0.00246
F25 -0.00357 0.00070 0.00415
F26 0.00029 0.00514 0.00533
V1 -0.01513 0.01721 0.02964
V2 0.00972 0.00071 -0.00280
V3 0.48000 -0.03961 -0.00451
V4 -0.00082 0.00088 -0.00624
V5 -0.00906 -0.01990 -0.02482
Sr1 -0.02285 0.00931 0.00924
Sr2 -0.00248 0.00286 -0.02437
Sr3 -0.00148 0.00004 0.01450

V3 moved by 0.00242 0.01480 0.00000
F1 0.00278 -0.00155 -0.00064
F2 -0.00657 0.00721 -0.00610
F3 0.00140 0.00092 -0.00624
F4 -0.06787 0.07130 -0.02465
F5 0.00012 -0.00183 -0.00604
F6 0.00210 -0.01073 -0.00268
F7 -0.06877 0.10814 -0.05767
F8 0.00354 -0.00716 0.00066
F9 -0.00126 -0.00176 -0.00001
F10 0.00621 -0.00191 0.00904
F11 0.02206 0.03052 0.00016
F12 0.00834 0.03424 -0.00099
F13 0.00496 -0.00750 0.01651
F14 0.00798 0.01023 -0.00121
F15 -0.00541 0.00369 -0.01425
F16 -0.00139 -0.00088 -0.00987
F17 -0.00082 -0.00636 -0.00437
F18 -0.00166 -0.00981 0.00482
F19 0.00057 -0.00418 0.00482
F20 -0.00557 -0.01226 0.00016
F21 0.10595 0.19310 0.06665
F22 0.00235 -0.01484 -0.00125
F23 0.03457 0.04151 -0.00646
F24 -0.00510 0.00014 0.00539
F25 -0.00037 0.00272 0.00542
F26 -0.00392 -0.01931 -0.00742
V1 0.00349 -0.02259 0.02495
V2 -0.00234 0.01894 -0.02617
V3 -0.04113 -0.53468 0.01504
V4 -0.00549 0.02543 0.00001
V5 0.00778 0.06487 0.05846
Sr1 0.00634 0.05463 -0.00912
Sr2 -0.00534 0.00426 -0.03005
Sr3 0.00242 -0.01456 0.00313

V3 moved by -0.00242 -0.01480 0.00000
F1 0.00148 0.00288 -0.00272
F2 0.00016 -0.00171 -0.00147
F3 -0.00760 -0.00638 0.01242
F4 0.06813 -0.07271 0.02539
F5 -0.00043 -0.00139 0.00254
F6 -0.00372 0.00917 0.01001
F7 0.06733 -0.10619 0.06042
F8 -0.00252 0.00832 -0.00040
F9 -0.00017 0.00242 -0.00030
F10 0.00090 0.00208 -0.00384
F11 -0.02494 -0.03006 0.00192
F12 -0.00891 -0.03603 0.00450
F13 -0.00858 0.00558 -0.02166
F14 -0.00022 -0.00457 -0.00091
F15 0.01021 -0.00839 0.01851
F16 0.01313 -0.00187 0.00835
F17 -0.00161 0.00649 0.00444
F18 0.00233 0.00850 -0.00442
F19 0.00338 0.00485 -0.00753
F20 0.01037 0.02179 -0.00941
F21 -0.09741 -0.17957 -0.06136
F22 -0.00972 0.01537 0.00127
F23 -0.03866 -0.04741 0.00266
F24 0.00081 -0.00033 -0.00608
F25 -0.00030 -0.00262 -0.00271
F26 0.00304 0.01874 0.01159
V1 -0.00623 0.01985 -0.02234
V2 0.00458 -0.01296 0.03349
V3 0.04218 0.52271 -0.01980
V4 0.00283 -0.02823 -0.00530
V5 -0.01532 -0.05908 -0.05677
Sr1 -0.00637 -0.05343 0.00845
Sr2 -0.00043 -0.00345 0.02047
Sr3 0.00224 0.00759 0.00060

V3 moved by 0.00118 0.00563 0.01385
F1 0.00598 -0.00073 -0.01052
F2 -0.00733 0.00580 -0.01705
F3 -0.00317 -0.00743 -0.00729
F4 0.02251 0.00126 0.03438
F5 0.00679 -0.01566 -0.02493
F6 -0.00170 -0.00467 0.00618
F7 0.02814 -0.02948 0.05358
F8 0.00031 -0.00057 0.00207
F9 -0.00350 0.00022 -0.00771
F10 -0.00246 0.00306 -0.01073
F11 -0.08712 0.02362 0.15425
F12 -0.02622 0.00196 0.06370
F13 -0.00243 0.00316 -0.00174
F14 0.00513 0.00485 -0.00991
F15 0.00358 -0.01114 -0.00119
F16 0.00722 -0.00904 -0.00712
F17 -0.00373 -0.01260 -0.00385
F18 0.00164 0.00473 -0.00185
F19 0.00233 0.00176 -0.00140
F20 -0.00516 -0.00791 0.00415
F21 0.05877 0.12284 0.07898
F22 0.00301 -0.01159 0.00257
F23 0.02177 0.02793 0.02760
F24 0.00059 0.00250 -0.00944
F25 -0.00125 0.01006 -0.00626
F26 -0.00231 -0.00982 -0.00727
V1 -0.01318 0.03415 0.07469
V2 0.00476 -0.00992 0.02827
V3 -0.01943 -0.18825 -0.46829
V4 -0.00235 0.01103 0.00597
V5 0.00255 0.06170 0.03061
Sr1 0.01058 0.01761 -0.03181
Sr2 0.00016 -0.01723 0.01384
Sr3 -0.00450 -0.00221 0.04756

V3 moved by -0.00118 -0.00563 -0.01385
F1 -0.00176 0.00203 0.00725
F2 0.00093 -0.00032 0.00942
F3 -0.00297 0.00212 0.01345
F4 -0.01754 -0.00485 -0.03110
F5 -0.00709 0.01245 0.02146
F6 0.00003 0.00312 0.00130
F7 -0.03375 0.03331 -0.05674
F8 0.00077 0.00166 -0.00172
F9 0.00211 0.00041 0.00749
F10 0.00955 -0.00287 0.01589
F11 0.09468 -0.02301 -0.16337
F12 0.02095 -0.00324 -0.05319
F13 -0.00130 -0.00506 -0.00377
F14 0.00264 0.00086 0.00776
F15 0.00130 0.00634 0.00548
F16 0.00442 0.00641 0.00550
F17 0.00127 0.01256 0.00394
F18 -0.00099 -0.00603 0.00234
F19 0.00162 -0.00112 -0.00135
F20 0.01005 0.01749 -0.01354
F21 -0.05685 -0.11721 -0.07961
F22 -0.01048 0.01216 -0.00264
F23 -0.02354 -0.03166 -0.02928
F24 -0.00486 -0.00273 0.00874
F25 0.00060 -0.01014 0.00904
F26 0.00143 0.00930 0.01141
V1 0.01019 -0.03660 -0.07162
V2 -0.00238 0.01606 -0.02065
V3 0.01878 0.18155 0.47477
V4 -0.00029 -0.01360 -0.01162
V5 -0.01013 -0.05615 -0.02835
Sr1 -0.01076 -0.01644 0.03116
Sr2 -0.00594 0.01789 -0.02368
Sr3 0.00927 -0.00474 -0.04412

V4 moved by 0.01500 0.00002 -0.00009
F1 0.06150 -0.00580 -0.07694
F2 -0.00358 0.00199 -0.00384
F3 -0.00241 -0.00261 0.00277
F4 0.00193 -0.00139 0.00094
F5 -0.00389 -0.00383 -0.00151
F6 0.05789 -0.01491 -0.09713
F7 -0.00519 0.00494 -0.00254
F8 0.09732 -0.01375 0.05667
F9 0.11034 -0.00080 0.07769
F10 0.00709 0.00250 0.00613
F11 -0.00040 0.00047 -0.00040
F12 -0.00018 -0.00167 0.00134
F13 -0.00067 -0.00077 -0.00098
F14 0.00484 0.00239 -0.00098
F15 -0.00155 -0.00837 0.00408
F16 0.00572 -0.00080 -0.00088
F17 0.03327 0.00493 0.00204
F18 0.04768 0.01391 0.00575
F19 0.00189 0.00050 -0.00058
F20 0.00666 0.00453 -0.00650
F21 -0.00004 0.00382 0.00055
F22 -0.00335 -0.00061 0.00167
F23 0.00071 0.00021 0.00020
F24 -0.00374 -0.00431 -0.00399
F25 0.00348 0.00134 0.00358
F26 0.00011 0.00062 0.00269
V1 -0.00313 0.01131 0.00022
V2 -0.00607 0.00206 -0.00011
V3 0.00308 -0.00625 0.00191
V4 -0.47538 0.01576 0.02838
V5 -0.00663 0.00295 -0.00111
Sr1 0.01950 0.00368 0.00161
Sr2 0.03404 -0.00772 -0.01053
Sr3 0.01912 -0.00437 0.00984

V4 moved by -0.01500 -0.00002 0.00009
F1 -0.05943 0.00765 0.07949
F2 -0.00289 0.00350 -0.00380
F3 -0.00379 -0.00283 0.00333
F4 0.00165 -0.00162 0.00088
F5 0.00348 0.00062 -0.00202
F6 -0.05870 0.01297 0.09906
F7 -0.00059 -0.00040 0.00109
F8 -0.10483 0.01657 -0.06343
F9 -0.10279 0.00169 -0.06983
F10 0.00002 -0.00232 -0.00086
F11 -0.00098 0.00012 0.00039
F12 -0.00104 -0.00010 0.00285
F13 -0.00305 -0.00110 -0.00447
F14 0.00285 0.00322 -0.00120
F15 0.00627 0.00394 0.00013
F16 0.00600 -0.00190 -0.00072
F17 -0.03590 -0.00438 -0.00183
F18 -0.04694 -0.01606 -0.00523
F19 0.00205 0.00013 -0.00213
F20 -0.00189 0.00505 -0.00284
F21 -0.00203 -0.00566 -0.00176
F22 -0.00413 0.00114 -0.00177
F23 -0.00007 -0.00001 -0.00059
F24 -0.00051 0.00405 0.00321
F25 -0.00413 -0.00131 -0.00081
F26 -0.00101 -0.00116 0.00149
V1 0.00102 -0.01385 0.00274
V2 0.00837 0.00409 0.00759
V3 0.00409 0.00197 0.00079
V4 0.47362 -0.02108 -0.03577
V5 -0.00061 0.00297 0.00326
Sr1 -0.01998 -0.00250 -0.00237
Sr2 -0.03981 0.00924 0.00107
Sr3 -0.01435 -0.00269 -0.00591

V4 moved by 0.00242 0.01480 0.00000
F1 0.00626 0.02473 -0.00861
F2 0.00337 -0.01935 0.00122
F3 -0.00407 -0.00371 0.00738
F4 0.00319 -0.00433 -0.00036
F5 -0.00560 -0.00174 0.00683
F6 -0.00584 0.02468 0.02617
F7 0.00133 -0.00895 0.00706
F8 -0.00034 0.04516 0.00436
F9 0.02668 0.04236 0.00751
F10 -0.00032 -0.00314 -0.01145
F11 -0.00002 -0.00080 -0.00089
F12 0.00157 -0.01516 -0.00654
F13 -0.00412 -0.00122 -0.00810
F14 -0.01109 -0.02229 -0.00135
F15 -0.00417 -0.01058 -0.00161
F16 0.00669 -0.00175 0.00095
F17 -0.02310 0.09205 -0.01173
F18 0.02168 0.19681 -0.01190
F19 0.00429 -0.00047 -0.00581
F20 0.00245 0.00580 -0.00375
F21 -0.00373 -0.01016 -0.00754
F22 -0.00355 0.00056 0.00064
F23 -0.00066 -0.00221 0.00247
F24 -0.00128 0.00036 -0.00675
F25 -0.00023 0.00269 -0.00034
F26 -0.00117 -0.00390 0.00204
V1 0.04421 0.09276 -0.00945
V2 0.00446 0.00666 0.02490
V3 0.00131 0.02433 0.00358
V4 -0.06072 -0.46561 -0.01499
V5 -0.00349 0.00565 -0.00719
Sr1 0.00154 -0.00592 0.01354
Sr2 0.00135 0.03226 0.01064
Sr3 0.00311 -0.01564 -0.00089

V4 moved by -0.00242 -0.01480 0.00000
F1 -0.00073 -0.02346 0.00345
F2 -0.00978 0.02477 -0.00886
F3 -0.00214 -0.00174 -0.00130
F4 0.00041 0.00130 0.00224
F5 0.00536 -0.00158 -0.01048
F6 0.00304 -0.02561 -0.01660
F7 -0.00715 0.01353 -0.00847
F8 0.00280 -0.04374 -0.00305
F9 -0.02942 -0.04177 -0.00839
F10 0.00741 0.00336 0.01649
F11 -0.00141 0.00139 0.00101
F12 -0.00280 0.01336 0.01082
F13 0.00039 -0.00065 0.00265
F14 0.01879 0.02787 -0.00083
F15 0.00918 0.00586 0.00596
F16 0.00504 -0.00096 -0.00254
F17 0.02120 -0.10583 0.01411
F18 -0.01865 -0.17772 0.01144
F19 -0.00035 0.00109 0.00308
F20 0.00240 0.00382 -0.00571
F21 0.00164 0.00836 0.00646
F22 -0.00395 -0.00002 -0.00076
F23 0.00132 0.00247 -0.00278
F24 -0.00303 -0.00051 0.00602
F25 -0.00042 -0.00259 0.00316
F26 0.00028 0.00336 0.00211
V1 -0.04709 -0.09566 0.01243
V2 -0.00204 -0.00068 -0.01730
V3 0.00588 -0.02872 -0.00121
V4 0.05497 0.45593 0.00718
V5 -0.00380 0.00016 0.00939
Sr1 -0.00193 0.00747 -0.01401
Sr2 -0.00708 -0.03168 -0.02005
Sr3 0.00159 0.00876 0.00436

V4 moved by 0.00118 0.00563 0.01385
F1 -0.06857 0.01735 0.13089
F2 0.00141 -0.00698 0.00138
F3 0.00249 0.00734 -0.00818
F4 0.00271 -0.00473 -0.00178
F5 -0.00426 0.01187 0.01000
F6 -0.09345 0.03622 0.21147
F7 -0.00270 0.00160 0.00304
F8 0.05637 0.00911 0.07070
F9 0.10713 0.00886 0.09476
F10 -0.00222 -0.00676 -0.01105
F11 0.00268 0.00034 -0.01084
F12 -0.00182 -0.00389 0.00578
F13 -0.00869 -0.00380 -0.01912
F14 -0.00201 -0.00807 0.00197
F15 0.00639 -0.01887 0.01842
F16 0.00031 0.00590 -0.00828
F17 -0.00426 0.02333 0.02124
F18 0.01573 0.06718 0.02402
F19 0.00890 -0.00362 -0.01584
F20 0.00732 0.01517 -0.02332
F21 -0.00491 -0.01489 -0.00499
F22 -0.00877 0.00558 -0.00955
F23 -0.00032 0.00005 -0.00341
F24 0.00311 -0.00845 -0.01072
F25 -0.00323 -0.00888 -0.00989
F26 -0.00268 -0.00988 -0.00502
V1 0.00697 0.02817 -0.03854
V2 0.00458 0.02884 0.04988
V3 0.00596 0.00969 0.01007
V4 -0.00914 -0.19077 -0.55770
V5 -0.00252 -0.01505 0.03926
Sr1 -0.00734 0.02067 0.04026
Sr2 -0.00382 0.03077 -0.03503
Sr3 -0.00138 -0.02343 0.04017

V4 moved by -0.00118 -0.00563 -0.01385
F1 0.06571 -0.01610 -0.12688
F2 -0.00783 0.01239 -0.00896
F3 -0.00871 -0.01278 0.01432
F4 0.00083 0.00178 0.00358
F5 0.00398 -0.01506 -0.01346
F6 0.10239 -0.03938 -0.21822
F7 -0.00319 0.00310 -0.00461
F8 -0.05905 -0.00649 -0.07121
F9 -0.10111 -0.00876 -0.09245
F10 0.00929 0.00683 0.01620
F11 -0.00406 0.00027 0.01080
F12 0.00065 0.00207 -0.00168
F13 0.00497 0.00194 0.01373
F14 0.00974 0.01368 -0.00411
F15 -0.00157 0.01414 -0.01425
F16 0.01142 -0.00863 0.00671
F17 0.00184 -0.02276 -0.02085
F18 -0.01453 -0.06829 -0.02506
F19 -0.00497 0.00424 0.01315
F20 -0.00245 -0.00570 0.01406
F21 0.00285 0.01329 0.00382
F22 0.00131 -0.00511 0.00952
F23 0.00096 0.00014 0.00300
F24 -0.00743 0.00824 0.01009
F25 0.00251 0.00886 0.01256
F26 0.00178 0.00929 0.00921
V1 -0.00944 -0.03031 0.04120
V2 -0.00209 -0.02259 -0.04235
V3 0.00123 -0.01426 -0.00721
V4 -0.00148 0.18805 0.55899
V5 -0.00477 0.02114 -0.03724
Sr1 0.00721 -0.01942 -0.04085
Sr2 -0.00202 -0.03020 0.02503
Sr3 0.00598 0.01630 -0.03658

V5 moved by 0.01500 0.00002 -0.00009
F1 0.00295 0.00070 -0.00195
F2 -0.00245 0.00249 -0.00412
F3 0.03894 0.03186 -0.04317
F4 0.00156 -0.00177 0.00112
F5 0.00055 -0.00325 -0.00932
F6 0.00313 -0.00028 0.00085
F7 -0.00415 0.00070 -0.00099
F8 0.00004 0.00022 0.00160
F9 -0.00176 0.00032 -0.00135
F10 0.00368 -0.00069 0.00302
F11 -0.00905 0.00126 0.00395
F12 -0.00031 -0.00177 0.00094
F13 0.00259 -0.00034 -0.00032
F14 0.00337 0.00232 -0.00129
F15 0.00192 -0.00130 -0.00017
F16 0.17163 -0.07360 0.04223
F17 -0.00066 0.00043 0.00015
F18 0.00073 -0.00065 -0.00001
F19 -0.00431 0.00083 0.00074
F20 0.05084 0.04656 -0.05407
F21 -0.00036 -0.00057 -0.00047
F22 0.17473 -0.06955 0.06176
F23 0.02537 0.00495 -0.00047
F24 -0.00265 0.00101 -0.00034
F25 -0.00004 -0.00177 0.00167
F26 0.02352 0.00833 0.00413
V1 -0.00320 0.00054 0.00714
V2 0.00169 0.01339 0.00180
V3 0.00874 0.00827 0.00334
V4 -0.00429 -0.00067 -0.00184
V5 -0.52901 0.06198 -0.03540
Sr1 0.02161 -0.01426 0.01027
Sr2 -0.00250 0.00031 -0.00386
Sr3 0.02709 -0.01604 0.01443

V5 moved by -0.01500 -0.00002 0.00009
F1 0.00128 0.00062 -0.00136
F2 -0.00401 0.00303 -0.00352
F3 -0.04550 -0.03558 0.04700
F4 0.00200 -0.00118 0.00070
F5 -0.00087 0.00000 0.00584
F6 -0.00475 -0.00124 0.00660
F7 -0.00163 0.00386 -0.00048
F8 0.00097 0.00092 -0.00134
F9 0.00036 0.00033 0.00108
F10 0.00338 0.00085 0.00215
F11 0.00773 -0.00074 -0.00404
F12 -0.00089 -0.00002 0.00327
F13 -0.00629 -0.00154 -0.00505
F14 0.00441 0.00335 -0.00087
F15 0.00293 -0.00346 0.00448
F16 -0.17459 0.08073 -0.05017
F17 -0.00183 -0.00035 0.00000
F18 -0.00008 -0.00069 0.00048
F19 0.00817 -0.00013 -0.00337
F20 -0.04589 -0.03963 0.04711
F21 -0.00167 -0.00112 -0.00070
F22 -0.16743 0.06133 -0.05423
F23 -0.02488 -0.00523 -0.00053
F24 -0.00162 -0.00124 -0.00035
F25 -0.00065 0.00174 0.00111
F26 -0.02416 -0.00846 0.00083
V1 0.00053 -0.00301 -0.00444
V2 0.00089 -0.00700 0.00553
V3 -0.00187 -0.01283 -0.00065
V4 0.00170 -0.00207 -0.00366
V5 0.52180 -0.05625 0.03605
Sr1 -0.02185 0.01527 -0.01070
Sr2 -0.00330 0.00040 -0.00576
Sr3 -0.02244 0.00930 -0.01098

V5 moved by 0.00242 0.01480 0.00000
F1 0.00003 -0.00170 0.00306
F2 -0.00627 0.00743 -0.00954
F3 0.04297 0.08007 -0.05881
F4 0.00757 -0.01912 0.00109
F5 -0.00208 0.00367 0.00590
F6 -0.00373 -0.00041 0.01617
F7 -0.00912 0.00469 -0.01037
F8 0.00192 0.00152 0.00724
F9 0.00214 -0.00204 0.00517
F10 -0.00228 -0.00506 -0.00802
F11 -0.00110 -0.01006 -0.00482
F12 0.00233 -0.00521 -0.00815
F13 -0.00276 -0.01544 -0.00480
F14 0.00436 0.00460 -0.00310
F15 0.00342 -0.00592 0.00508
F16 -0.06510 0.05584 -0.03099
F17 -0.00178 -0.00373 0.00201
F18 0.00090 0.00145 -0.00098
F19 0.00205 -0.01031 -0.00443
F20 0.06252 0.09391 -0.06654
F21 -0.00936 -0.01877 -0.00317
F22 -0.06120 0.04150 -0.02192
F23 -0.00039 0.05317 0.03365
F24 0.00319 -0.00998 -0.00635
F25 -0.00415 -0.02981 0.00170
F26 0.00981 0.05645 0.05022
V1 0.00105 -0.00471 0.00501
V2 0.01617 0.08813 0.03302
V3 0.02715 0.05781 0.03922
V4 -0.00193 0.00149 -0.02303
V5 -0.02773 -0.46931 0.09578
Sr1 0.00625 0.03311 -0.02347
Sr2 -0.00195 -0.00283 0.00528
Sr3 0.00707 0.02951 -0.02111

V5 moved by -0.00242 -0.01480 0.00000
F1 0.00419 0.00303 -0.00634
F2 -0.00016 -0.00195 0.00193
F3 -0.04593 -0.08265 0.05963
F4 -0.00407 0.01614 0.00065
F5 0.00180 -0.00694 -0.00951
F6 0.00206 -0.00112 -0.00875
F7 0.00328 -0.00008 0.00886
F8 -0.00088 -0.00039 -0.00694
F9 -0.00353 0.00270 -0.00542
F10 0.00937 0.00521 0.01324
F11 -0.00036 0.01062 0.00474
F12 -0.00353 0.00340 0.01231
F13 -0.00091 0.01371 -0.00045
F14 0.00341 0.00105 0.00093
F15 0.00143 0.00115 -0.00079
F16 0.07631 -0.05984 0.02913
F17 -0.00071 0.00381 -0.00187
F18 -0.00025 -0.00276 0.00145
F19 0.00192 0.01098 0.00177
F20 -0.06233 -0.08805 0.06292
F21 0.00733 0.01710 0.00198
F22 0.05306 -0.03949 0.02157
F23 0.00182 -0.04872 -0.02896
F24 -0.00750 0.00977 0.00570
F25 0.00344 0.02966 0.00115
F26 -0.01174 -0.06214 -0.05181
V1 -0.00378 0.00236 -0.00220
V2 -0.01380 -0.08209 -0.02616
V3 -0.01988 -0.06224 -0.03611
V4 -0.00068 -0.00426 0.01747
V5 0.02328 0.47688 -0.09283
Sr1 -0.00657 -0.03174 0.02299
Sr2 -0.00385 0.00352 -0.01495
Sr3 -0.00230 -0.03667 0.02467

V5 moved by 0.00118 0.00563 0.01385
F1 0.00661 0.00041 -0.01186
F2 -0.00809 0.00651 -0.01479
F3 -0.03136 -0.01658 0.07819
F4 0.00638 -0.01686 0.00312
F5 0.00147 -0.00403 -0.01632
F6 0.00365 -0.00006 -0.00901
F7 -0.00712 -0.00150 -0.01020
F8 -0.00246 0.00234 -0.00707
F9 -0.00462 0.00112 -0.00788
F10 -0.00260 -0.00640 -0.00564
F11 -0.00811 -0.00410 0.01718
F12 0.00460 -0.00860 -0.01562
F13 0.00563 -0.00852 0.01693
F14 0.00319 0.00175 -0.00660
F15 -0.00053 0.00189 -0.00794
F16 0.04048 -0.01189 0.02332
F17 0.00000 0.00459 -0.00458
F18 0.00067 0.00061 -0.00607
F19 -0.00520 -0.00176 0.01177
F20 -0.02203 -0.00933 0.06615
F21 -0.00759 -0.01491 -0.00393
F22 0.04974 -0.02013 0.03982
F23 -0.01048 0.04244 0.07910
F24 0.00088 -0.00567 -0.00522
F25 -0.00301 -0.01138 0.00352
F26 -0.00014 0.04194 0.09975
V1 0.00174 -0.00178 0.04534
V2 0.01874 0.08207 -0.00834
V3 0.03652 0.07111 0.02286
V4 -0.00335 -0.00778 0.03101
V5 -0.05867 -0.08111 -0.40734
Sr1 -0.00241 -0.01101 -0.00640
Sr2 -0.00229 0.00303 0.01708
Sr3 -0.00029 -0.01647 -0.00031

V5 moved by -0.00118 -0.00563 -0.01385
F1 -0.00236 0.00091 0.00852
F2 0.00170 -0.00104 0.00727
F3 0.02621 0.01250 -0.07267
F4 -0.00283 0.01378 -0.00131
F5 -0.00172 0.00068 0.01275
F6 -0.00531 -0.00143 0.01649
F7 0.00130 0.00596 0.00873
F8 0.00349 -0.00117 0.00739
F9 0.00321 -0.00046 0.00759
F10 0.00964 0.00662 0.01070
F11 0.00665 0.00468 -0.01710
F12 -0.00582 0.00677 0.01984
F13 -0.00936 0.00672 -0.02236
F14 0.00457 0.00390 0.00445
F15 0.00540 -0.00670 0.01230
F16 -0.02663 0.00832 -0.02373
F17 -0.00249 -0.00455 0.00473
F18 0.00000 -0.00188 0.00650
F19 0.00917 0.00239 -0.01451
F20 0.02623 0.01771 -0.07555
F21 0.00553 0.01317 0.00278
F22 -0.05843 0.02062 -0.04134
F23 0.01230 -0.03366 -0.07129
F24 -0.00515 0.00551 0.00448
F25 0.00232 0.01140 -0.00075
F26 -0.00224 -0.05240 -0.10484
V1 -0.00453 -0.00049 -0.04274
V2 -0.01638 -0.07637 0.01586
V3 -0.02921 -0.07498 -0.02011
V4 0.00074 0.00497 -0.03649
V5 0.05028 0.08906 0.41135
Sr1 0.00215 0.01250 0.00563
Sr2 -0.00350 -0.00239 -0.02668
Sr3 0.00501 0.00930 0.00413

Sr1 moved by 0.01500 0.00002 -0.00009
F1 0.00071 0.00062 -0.00208
F2 -0.00346 0.00301 -0.00397
F3 -0.00437 -0.00400 0.00447
F4 -0.00178 -0.00361 -0.00437
F5 -0.00012 -0.00177 -0.00185
F6 0.00825 -0.00952 -0.00012
F7 -0.00370 0.00192 -0.00130
F8 -0.00261 0.00237 -0.00122
F9 0.00110 0.00026 0.00143
F10 0.00251 0.00061 0.00233
F11 -0.00184 -0.00070 -0.00051
F12 -0.00163 -0.00040 0.00165
F13 -0.00877 0.00010 -0.00761
F14 0.00422 0.00332 -0.00107
F15 0.00282 -0.00313 0.00345
F16 0.00575 -0.00301 0.00065
F17 -0.00303 -0.00206 0.00059
F18 -0.00055 0.00084 0.00031
F19 -0.00023 0.00048 -0.00787
F20 0.00716 0.01174 -0.00375
F21 0.00153 0.00169 -0.00819
F22 -0.00711 -0.00651 0.00324
F23 -0.00162 -0.00093 -0.00136
F24 -0.00237 0.00015 -0.00023
F25 -0.00123 -0.00034 0.00171
F26 -0.00175 0.00109 0.00269
V1 0.00039 -0.00323 0.00438
V2 0.01594 -0.00056 0.00254
V3 0.02633 0.00055 0.01001
V4 0.01824 -0.00288 -0.01177
V5 0.01809 0.00623 -0.00460
Sr1 -0.06505 0.01010 0.02618
Sr2 -0.00372 -0.00002 -0.00486
Sr3 0.00187 -0.00245 0.00110

Sr1 moved by -0.01500 -0.00002 0.00009
F1 0.00352 0.00071 -0.00119
F2 -0.00296 0.00247 -0.00365
F3 -0.00187 -0.00146 0.00166
F4 0.00556 0.00015 0.00615
F5 -0.00017 -0.00149 -0.00168
F6 -0.01075 0.00856 0.00834
F7 -0.00213 0.00271 -0.00020
F8 0.00383 -0.00115 0.00171
F9 -0.00255 0.00040 -0.00173
F10 0.00462 -0.00044 0.00288
F11 0.00044 0.00131 0.00054
F12 0.00045 -0.00142 0.00251
F13 0.00482 -0.00204 0.00219
F14 0.00354 0.00232 -0.00109
F15 0.00204 -0.00167 0.00085
F16 0.00597 0.00028 -0.00222
F17 0.00059 0.00218 -0.00048
F18 0.00122 -0.00218 0.00016
F19 0.00420 0.00014 0.00511
F20 -0.00146 -0.00136 -0.00591
F21 -0.00418 -0.00407 0.00733
F22 -0.00045 0.00727 -0.00349
F23 0.00226 0.00112 0.00098
F24 -0.00192 -0.00036 -0.00044
F25 0.00058 0.00038 0.00107
F26 0.00085 -0.00165 0.00152
V1 -0.00325 0.00094 -0.00174
V2 -0.01394 0.00669 0.00467
V3 -0.01928 -0.00512 -0.00737
V4 -0.02110 0.00022 0.00656
V5 -0.02512 -0.00007 0.00653
Sr1 0.06583 -0.00958 -0.02731
Sr2 -0.00207 0.00072 -0.00478
Sr3 0.00282 -0.00456 0.00253

Sr1 moved by 0.00242 0.01480 0.00000
F1 0.00401 0.00070 -0.00719
F2 -0.00058 0.00055 -0.00070
F3 -0.00702 -0.01028 0.00969
F4 0.00453 0.00330 0.00667
F5 -0.00107 0.00109 0.00381
F6 -0.00616 0.00507 0.00325
F7 0.00269 -0.01130 0.00542
F8 -0.00347 0.00755 -0.00198
F9 -0.00314 0.00070 -0.00398
F10 0.00274 0.00101 0.00042
F11 0.00077 -0.00562 -0.00676
F12 -0.00176 -0.00291 0.00863
F13 -0.00567 0.00471 -0.00985
F14 0.00311 0.00042 0.00096
F15 0.00498 0.00033 -0.00042
F16 0.01206 -0.00950 0.00370
F17 0.00129 0.00809 0.00031
F18 -0.00064 -0.00449 -0.00125
F19 0.00120 0.00452 0.00260
F20 0.01193 0.01348 -0.00208
F21 0.00532 0.00324 -0.00788
F22 -0.00164 0.01596 -0.00721
F23 -0.00508 -0.01896 -0.00947
F24 -0.00126 -0.00038 -0.00234
F25 -0.00016 -0.00036 -0.00098
F26 0.00151 0.00819 0.00759
V1 -0.00922 0.00118 -0.02107
V2 0.00328 -0.00931 0.01504
V3 -0.00127 0.05357 -0.00087
V4 0.00514 -0.00889 0.01980
V5 -0.01493 0.03828 -0.02546
Sr1 -0.00079 -0.10154 0.01908
Sr2 -0.00323 0.00935 -0.00326
Sr3 0.00252 0.00217 0.00579

Sr1 moved by -0.00242 -0.01480 0.00000
F1 0.00019 0.00062 0.00391
F2 -0.00585 0.00494 -0.00693
F3 0.00080 0.00482 -0.00354
F4 -0.00024 -0.00745 -0.00509
F5 0.00078 -0.00436 -0.00734
F6 0.00437 -0.00663 0.00438
F7 -0.00852 0.01589 -0.00695
F8 0.00465 -0.00609 0.00272
F9 0.00175 -0.00005 0.00374
F10 0.00435 -0.00083 0.00472
F11 -0.00212 0.00624 0.00682
F12 0.00059 0.00108 -0.00456
F13 0.00188 -0.00662 0.00432
F14 0.00464 0.00522 -0.00314
F15 -0.00003 -0.00521 0.00509
F16 -0.00034 0.00678 -0.00524
F17 -0.00378 -0.00805 -0.00016
F18 0.00130 0.00322 0.00171
F19 0.00283 -0.00384 -0.00514
F20 -0.00597 -0.00299 -0.00772
F21 -0.00843 -0.00603 0.00720
F22 -0.00648 -0.01423 0.00623
F23 0.00574 0.01920 0.00912
F24 -0.00300 0.00015 0.00161
F25 -0.00052 0.00032 0.00376
F26 -0.00238 -0.00864 -0.00335
V1 0.00647 -0.00341 0.02386
V2 -0.00104 0.01546 -0.00735
V3 0.00838 -0.05814 0.00364
V4 -0.00763 0.00603 -0.02549
V5 0.00762 -0.03235 0.02728
Sr1 0.00038 0.10273 -0.01952
Sr2 -0.00257 -0.00870 -0.00628
Sr3 0.00215 -0.00912 -0.00227

Sr1 moved by 0.00118 0.00563 0.01385
F1 0.00761 -0.00214 -0.01517
F2 -0.00744 0.00883 -0.00787
F3 -0.00233 -0.00206 0.00123
F4 0.00607 -0.00058 0.01163
F5 0.00109 -0.00270 -0.00877
F6 -0.01289 0.00630 0.00843
F7 0.00098 -0.00450 0.00626
F8 -0.00424 0.00449 0.00112
F9 -0.00515 -0.00123 -0.01031
F10 -0.00226 0.00164 -0.01355
F11 -0.00330 -0.00320 0.00451
F12 -0.00439 0.00204 0.01112
F13 -0.00533 -0.00045 -0.01111
F14 0.00653 0.00780 -0.00283
F15 -0.00235 0.00116 0.01236
F16 0.00499 -0.00041 -0.00087
F17 -0.00088 0.00503 -0.00348
F18 -0.00111 -0.00850 -0.00324
F19 0.00510 0.00371 0.03665
F20 0.00142 0.00626 0.00349
F21 0.00229 0.00471 0.00546
F22 -0.00460 -0.00183 0.00569
F23 0.00065 0.00032 0.00298
F24 0.00421 -0.00359 -0.01181
F25 -0.00020 -0.00803 -0.00324
F26 0.00069 0.00727 0.00213
V1 0.00854 -0.02927 0.02180
V2 -0.01319 0.00794 0.05486
V3 -0.00680 0.01249 -0.02733
V4 0.00359 0.00832 0.04103
V5 0.00223 -0.00694 -0.00625
Sr1 0.02206 -0.02382 -0.12706
Sr2 -0.00279 0.00820 0.00645
Sr3 0.00117 0.00266 0.01572

Sr1 moved by -0.00118 -0.00563 -0.01385
F1 -0.00339 0.00346 0.01185
F2 0.00101 -0.00335 0.00026
F3 -0.00385 -0.00332 0.00479
F4 -0.00225 -0.00278 -0.00981
F5 -0.00139 -0.00055 0.00521
F6 0.01025 -0.00740 -0.00030
F7 -0.00678 0.00902 -0.00769
F8 0.00561 -0.00262 0.00018
F9 0.00376 0.00188 0.01002
F10 0.00934 -0.00148 0.01875
F11 0.00196 0.00382 -0.00458
F12 0.00316 -0.00383 -0.00685
F13 0.00132 -0.00152 0.00536
F14 0.00124 -0.00213 0.00069
F15 0.00733 -0.00653 -0.00696
F16 0.00667 -0.00224 -0.00078
F17 -0.00160 -0.00491 0.00361
F18 0.00175 0.00715 0.00372
F19 -0.00033 -0.00334 -0.04303
F20 0.00335 0.00325 -0.01290
F21 -0.00433 -0.00648 -0.00666
F22 -0.00298 0.00241 -0.00578
F23 -0.00001 -0.00012 -0.00336
F24 -0.00850 0.00339 0.01115
F25 -0.00050 0.00810 0.00601
F26 -0.00162 -0.00796 0.00198
V1 -0.01122 0.02673 -0.01907
V2 0.01586 -0.00178 -0.04762
V3 0.01397 -0.01662 0.03004
V4 -0.00603 -0.01105 -0.04645
V5 -0.00939 0.01273 0.00873
Sr1 -0.02294 0.02520 0.12766
Sr2 -0.00301 -0.00741 -0.01612
Sr3 0.00349 -0.00979 -0.01202

Sr2 moved by 0.01500 0.00002 -0.00009
F1 -0.00002 -0.00016 0.00498
F2 -0.00831 0.00679 -0.00928
F3 -0.00327 -0.00286 0.00322
F4 0.00152 -0.00100 0.00039
F5 -0.00117 -0.00163 -0.00177
F6 -0.00280 -0.00140 0.00260
F7 -0.00071 0.00259 0.00003
F8 0.00139 0.00040 -0.00121
F9 -0.00475 0.00096 -0.00332
F10 -0.00115 0.00288 -0.00220
F11 -0.00061 0.00046 -0.00041
F12 -0.00352 0.00122 0.00081
F13 -0.00366 -0.00067 -0.00407
F14 0.00618 0.02183 -0.00091
F15 0.00148 -0.00200 0.00184
F16 0.00598 -0.00164 -0.00069
F17 -0.00266 -0.00056 0.00043
F18 0.00991 -0.00062 0.00450
F19 0.00207 0.00043 -0.00224
F20 0.00207 0.00459 -0.00440
F21 -0.00069 -0.00059 -0.00066
F22 -0.00373 0.00010 -0.00019
F23 0.00000 -0.00012 -0.00056
F24 -0.00208 0.00147 -0.00498
F25 -0.00142 0.00132 0.00111
F26 -0.00119 -0.00114 0.00202
V1 0.02385 -0.00037 0.00513
V2 0.01746 -0.00050 0.00874
V3 0.00317 -0.00450 0.00547
V4 0.03553 -0.00370 -0.00593
V5 -0.00325 0.00382 0.00118
Sr1 -0.00094 0.00044 -0.00008
Sr2 -0.06513 -0.02393 0.00003
Sr3 0.00041 -0.00197 0.00045

Sr2 moved by -0.01500 -0.00002 0.00009
F1 0.00453 0.00124 -0.00826
F2 0.00168 -0.00100 0.00175
F3 -0.00295 -0.00260 0.00290
F4 0.00202 -0.00198 0.00143
F5 0.00088 -0.00163 -0.00177
F6 0.00113 -0.00007 0.00489
F7 -0.00521 0.00212 -0.00159
F8 -0.00014 0.00060 0.00150
F9 0.00315 -0.00042 0.00302
F10 0.00863 -0.00261 0.00759
F11 -0.00078 0.00014 0.00040
F12 0.00228 -0.00309 0.00343
F13 -0.00009 -0.00118 -0.00138
F14 0.00178 -0.01535 -0.00126
F15 0.00337 -0.00275 0.00245
F16 0.00576 -0.00109 -0.00088
F17 0.00021 0.00077 -0.00031
F18 -0.01024 -0.00089 -0.00462
F19 0.00188 0.00019 -0.00049
F20 0.00277 0.00495 -0.00494
F21 -0.00137 -0.00113 -0.00051
F22 -0.00375 0.00041 0.00012
F23 0.00062 0.00030 0.00017
F24 -0.00226 -0.00170 0.00451
F25 0.00073 -0.00127 0.00163
F26 0.00028 0.00057 0.00215
V1 -0.02673 -0.00197 -0.00234
V2 -0.01481 0.00653 -0.00103
V3 0.00423 -0.00002 -0.00275
V4 -0.03833 -0.00006 0.00034
V5 -0.00404 0.00216 0.00090
Sr1 0.00071 0.00083 -0.00049
Sr2 0.05977 0.02495 -0.00974
Sr3 0.00427 -0.00500 0.00318

Sr2 moved by 0.00242 0.01480 0.00000
F1 0.00336 0.00127 -0.00406
F2 -0.00014 0.00040 0.00157
F3 -0.00354 -0.00389 0.00292
F4 0.00377 -0.00385 0.00359
F5 0.00212 -0.01281 -0.00948
F6 0.00203 -0.00578 -0.00517
F7 0.00004 0.00541 -0.00227
F8 0.00255 0.00041 -0.00164
F9 -0.00399 0.00324 -0.00211
F10 0.00091 0.00691 -0.00124
F11 -0.00265 -0.00002 0.00577
F12 -0.00209 -0.00155 0.01020
F13 -0.00257 -0.00048 -0.00241
F14 0.01660 0.04965 -0.00115
F15 0.00603 -0.01601 0.01184
F16 0.00578 -0.00163 -0.00100
F17 -0.00849 -0.02256 0.00196
F18 0.00436 0.01103 0.00031
F19 0.00132 0.00097 -0.00164
F20 0.00361 0.00645 -0.00799
F21 -0.00157 -0.00446 0.00118
F22 -0.00458 0.00111 -0.00143
F23 0.00174 0.00321 0.00190
F24 -0.00542 0.00719 -0.00085
F25 -0.00001 0.00308 0.00374
F26 -0.00026 0.00043 0.00006
V1 0.01349 0.05676 -0.00835
V2 0.01006 -0.00899 0.00502
V3 0.00098 0.00158 -0.01828
V4 -0.00374 0.03184 0.01631
V5 -0.00359 -0.00006 0.00530
Sr1 -0.00060 0.00970 0.00438
Sr2 -0.03781 -0.12616 0.00477
Sr3 0.00232 0.00766 -0.01175

Sr2 moved by -0.00242 -0.01480 0.00000
F1 0.00118 -0.00047 0.00096
F2 -0.00665 0.00564 -0.00904
F3 -0.00266 -0.00155 0.00317
F4 -0.00022 0.00087 -0.00175
F5 -0.00242 0.00952 0.00589
F6 -0.00363 0.00422 0.01264
F7 -0.00595 -0.00068 0.00056
F8 -0.00127 0.00017 0.00163
F9 0.00215 -0.00368 0.00216
F10 0.00625 -0.00670 0.00653
F11 0.00125 0.00062 -0.00575
F12 0.00084 -0.00019 -0.00590
F13 -0.00113 -0.00137 -0.00295
F14 -0.00670 -0.03973 -0.00106
F15 -0.00119 0.01123 -0.00748
F16 0.00594 -0.00109 -0.00059
F17 0.00599 0.02254 -0.00181
F18 -0.00390 -0.01258 0.00015
F19 0.00259 -0.00033 -0.00101
F20 0.00123 0.00310 -0.00135
F21 -0.00047 0.00275 -0.00230
F22 -0.00290 -0.00060 0.00135
F23 -0.00110 -0.00300 -0.00229
F24 0.00108 -0.00739 0.00023
F25 -0.00067 -0.00311 -0.00098
F26 -0.00062 -0.00092 0.00413
V1 -0.01584 -0.05887 0.01106
V2 -0.00760 0.01506 0.00216
V3 0.00631 -0.00619 0.02088
V4 0.00093 -0.03424 -0.02205
V5 -0.00369 0.00599 -0.00318
Sr1 0.00036 -0.00841 -0.00506
Sr2 0.03017 0.12399 -0.01447
Sr3 0.00234 -0.01461 0.01554

Sr2 moved by 0.00118 0.00563 0.01385
F1 -0.00352 0.00140 0.01370
F2 0.00194 -0.00232 0.00690
F3 -0.00226 -0.00213 0.00025
F4 -0.00300 0.00344 -0.00255
F5 -0.00022 -0.00448 -0.00093
F6 -0.00127 -0.00488 0.00227
F7 -0.01272 0.01360 0.00192
F8 0.00860 -0.00257 0.00790
F9 0.00222 0.00058 0.00985
F10 0.00151 0.00423 -0.00278
F11 0.00118 0.00239 -0.00823
F12 -0.00451 0.00495 0.01035
F13 -0.00603 -0.00060 -0.01357
F14 0.00997 0.02127 0.00121
F15 0.00480 -0.00969 0.00998
F16 0.00516 -0.00153 -0.00353
F17 -0.00437 -0.01076 0.00344
F18 0.00510 -0.00172 0.01058
F19 0.00622 -0.00078 -0.01060
F20 0.00414 0.00481 -0.01000
F21 0.00023 0.00304 -0.00120
F22 -0.00510 -0.00054 -0.00379
F23 -0.00191 -0.00360 -0.00672
F24 -0.00351 -0.00055 0.02104
F25 0.00096 0.00730 -0.00043
F26 -0.00161 -0.00909 -0.00461
V1 -0.00005 0.02324 -0.02435
V2 -0.00236 0.00057 0.04323
V3 0.02069 -0.02727 0.02201
V4 -0.00715 0.02655 -0.03102
V5 -0.00265 0.01118 0.02065
Sr1 -0.00029 0.00546 0.01225
Sr2 -0.01277 -0.03929 -0.07580
Sr3 0.00255 -0.01223 0.00262

Sr2 moved by -0.00118 -0.00563 -0.01385
F1 0.00779 -0.00010 -0.01705
F2 -0.00855 0.00810 -0.01444
F3 -0.00397 -0.00335 0.00590
F4 0.00657 -0.00643 0.00437
F5 -0.00009 0.00123 -0.00256
F6 -0.00027 0.00335 0.00502
F7 0.00687 -0.00865 -0.00442
F8 -0.00740 0.00311 -0.00814
F9 -0.00368 0.00006 -0.01014
F10 0.00604 -0.00395 0.00843
F11 -0.00256 -0.00181 0.00825
F12 0.00335 -0.00676 -0.00627
F13 0.00231 -0.00125 0.00814
F14 -0.00193 -0.01521 -0.00363
F15 0.00004 0.00498 -0.00573
F16 0.00658 -0.00121 0.00197
F17 0.00190 0.01082 -0.00331
F18 -0.00462 0.00024 -0.01012
F19 -0.00230 0.00142 0.00787
F20 0.00069 0.00474 0.00066
F21 -0.00230 -0.00482 0.00000
F22 -0.00236 0.00104 0.00372
F23 0.00255 0.00378 0.00634
F24 -0.00140 -0.00007 -0.01989
F25 -0.00163 -0.00722 0.00321
F26 0.00073 0.00852 0.00878
V1 -0.00271 -0.02581 0.02707
V2 0.00473 0.00542 -0.03566
V3 -0.01361 0.02308 -0.01930
V4 0.00454 -0.02909 0.02603
V5 -0.00465 -0.00515 -0.01860
Sr1 0.00005 -0.00423 -0.01276
Sr2 0.00713 0.03998 0.06539
Sr3 0.00214 0.00520 0.00088

Sr3 moved by 0.01500 0.00002 -0.00009
F1 -0.00172 0.00258 0.00375
F2 -0.00468 0.00429 -0.00436
F3 0.00328 0.00563 0.00420
F4 0.00039 -0.00111 0.00089
F5 0.00197 -0.00611 -0.00265
F6 -0.00217 -0.00054 0.00372
F7 -0.00260 0.00178 0.00030
F8 0.00208 0.00022 0.00136
F9 -0.00213 -0.00089 0.00363
F10 0.00171 0.00052 0.00049
F11 0.00032 -0.00019 -0.00343
F12 -0.00173 0.00010 0.00473
F13 -0.00196 0.00022 -0.00206
F14 0.00484 0.00420 -0.00080
F15 0.00286 -0.00294 0.00378
F16 0.00105 -0.00764 0.00453
F17 -0.00282 0.00013 0.00012
F18 -0.00069 -0.00134 0.00083
F19 0.00019 -0.00008 -0.00079
F20 0.00122 0.00394 -0.00356
F21 -0.00083 -0.00031 0.00020
F22 -0.00439 -0.00086 0.00125
F23 -0.00114 0.00009 0.00021
F24 0.00084 -0.00161 -0.00093
F25 0.00013 -0.00233 -0.00067
F26 -0.00128 0.00055 0.00203
V1 0.00228 -0.00747 -0.00723
V2 0.00981 -0.00916 0.00424
V3 0.00750 -0.00274 -0.00655
V4 0.01544 -0.00332 -0.00772
V5 0.02087 0.00381 -0.00420
Sr1 -0.00060 0.00088 -0.00167
Sr2 -0.00484 0.00074 -0.00461
Sr3 -0.04325 0.01891 0.01098

Sr3 moved by -0.01500 -0.00002 0.00009
F1 0.00618 -0.00115 -0.00727
F2 -0.00175 0.00120 -0.00326
F3 -0.01061 -0.01202 0.00230
F4 0.00315 -0.00187 0.00091
F5 -0.00226 0.00267 -0.00108
F6 0.00054 -0.00100 0.00368
F7 -0.00323 0.00281 -0.00178
F8 -0.00103 0.00092 -0.00104
F9 0.00061 0.00163 -0.00418
F10 0.00541 -0.00038 0.00478
F11 -0.00174 0.00077 0.00351
F12 0.00052 -0.00191 -0.00055
F13 -0.00183 -0.00209 -0.00343
F14 0.00293 0.00145 -0.00136
F15 0.00200 -0.00182 0.00051
F16 0.01073 0.00464 -0.00591
F17 0.00034 -0.00004 0.00004
F18 0.00134 0.00002 -0.00035
F19 0.00378 0.00069 -0.00194
F20 0.00364 0.00562 -0.00580
F21 -0.00125 -0.00143 -0.00138
F22 -0.00308 0.00136 -0.00133
F23 0.00177 0.00010 -0.00063
F24 -0.00527 0.00142 0.00031
F25 -0.00183 0.00264 0.00368
F26 0.00038 -0.00116 0.00213
V1 -0.00508 0.00510 0.01003
V2 -0.00717 0.01576 0.00320
V3 -0.00016 -0.00164 0.00917
V4 -0.01787 0.00057 0.00207
V5 -0.02841 0.00200 0.00650
Sr1 0.00035 0.00038 0.00114
Sr2 -0.00100 -0.00007 -0.00501
Sr3 0.04986 -0.02523 -0.00761

Sr3 moved by 0.00242 0.01480 0.00000
F1 -0.00148 0.00708 0.00509
F2 -0.00028 -0.00285 -0.00351
F3 0.00831 0.00848 0.00598
F4 -0.00015 0.00153 -0.00195
F5 -0.00350 0.01227 -0.00049
F6 -0.00264 0.00055 0.00796
F7 -0.00271 0.00266 0.00016
F8 0.00278 0.00123 0.00365
F9 0.00080 0.00525 0.00171
F10 0.00564 -0.00534 0.00560
F11 0.00044 0.00467 -0.00135
F12 0.00109 -0.00295 -0.00260
F13 -0.00209 -0.00604 -0.00922
F14 0.00128 -0.00283 -0.00197
F15 0.00119 -0.00002 -0.00242
F16 0.00601 0.01485 -0.01132
F17 0.00035 0.00739 -0.00235
F18 0.00033 -0.00087 0.00259
F19 0.00395 -0.00604 -0.00715
F20 -0.00185 -0.00440 0.00200
F21 -0.00087 0.00050 -0.00168
F22 0.00194 -0.00720 0.00529
F23 0.00329 0.00630 0.00608
F24 0.00324 0.01124 -0.00505
F25 -0.00432 0.00074 -0.00005
F26 -0.00272 -0.01893 -0.00342
V1 -0.00841 0.01323 0.02485
V2 -0.01471 0.04536 0.01725
V3 0.00083 -0.01279 0.00594
V4 0.00052 -0.01374 -0.01965
V5 -0.01238 0.03829 -0.02670
Sr1 0.00086 0.00614 0.00389
Sr2 -0.00181 0.01129 -0.01874
Sr3 0.01705 -0.11507 0.02160

Sr3 moved by -0.00242 -0.01480 0.00000
F1 0.00580 -0.00569 -0.00855
F2 -0.00613 0.00832 -0.00407
F3 -0.01583 -0.01494 0.00067
F4 0.00370 -0.00450 0.00377
F5 0.00382 -0.01659 -0.00407
F6 0.00102 -0.00209 -0.00059
F7 -0.00311 0.00192 -0.00162
F8 -0.00178 -0.00008 -0.00337
F9 -0.00223 -0.00458 -0.00198
F10 0.00145 0.00553 -0.00040
F11 -0.00190 -0.00413 0.00137
F12 -0.00231 0.00115 0.00684
F13 -0.00160 0.00417 0.00373
F14 0.00647 0.00848 -0.00016
F15 0.00367 -0.00477 0.00676
F16 0.00643 -0.01865 0.01076
F17 -0.00285 -0.00736 0.00251
F18 0.00033 -0.00040 -0.00212
F19 -0.00005 0.00665 0.00439
F20 0.00668 0.01393 -0.01137
F21 -0.00119 -0.00222 0.00052
F22 -0.00938 0.00769 -0.00539
F23 -0.00267 -0.00616 -0.00650
F24 -0.00782 -0.00972 0.00394
F25 0.00366 -0.00039 0.00283
F26 0.00182 0.01837 0.00757
V1 0.00573 -0.01558 -0.02228
V2 0.01685 -0.03932 -0.00967
V3 0.00649 0.00841 -0.00349
V4 -0.00305 0.01098 0.01432
V5 0.00507 -0.03227 0.02900
Sr1 -0.00111 -0.00488 -0.00436
Sr2 -0.00399 -0.01062 0.00891
Sr3 -0.01205 0.10928 -0.01788

Sr3 moved by 0.00118 0.00563 0.01385
F1 0.00168 0.00318 -0.00113
F2 -0.00055 -0.00258 -0.00360
F3 -0.00363 -0.00077 0.01176
F4 0.00176 -0.00307 -0.00418
F5 -0.00347 0.01018 0.00482
F6 0.00334 -0.00218 -0.00775
F7 -0.00612 0.00803 -0.00985
F8 -0.00318 0.00177 -0.00641
F9 -0.00264 0.00068 0.01125
F10 0.00835 -0.00215 0.01262
F11 0.00423 0.00363 0.01508
F12 0.00585 -0.00595 -0.01430
F13 0.00111 -0.00541 -0.00021
F14 0.00151 -0.00175 -0.00303
F15 0.00104 -0.00222 -0.00568
F16 0.00480 -0.00564 0.00637
F17 -0.00256 -0.00218 -0.00390
F18 0.00069 0.00603 -0.00185
F19 0.00016 -0.00316 -0.00065
F20 0.00311 0.00603 -0.00743
F21 -0.00355 -0.00698 -0.00647
F22 -0.00499 0.00147 -0.00055
F23 0.00102 0.00369 -0.00122
F24 -0.00508 0.00421 0.00860
F25 -0.00368 -0.00301 0.00987
F26 -0.00076 -0.00219 0.00481
V1 -0.00802 0.02559 0.03196
V2 -0.00472 0.02396 -0.01830
V3 -0.00900 -0.00323 0.04871
V4 0.00712 -0.00972 0.02991
V5 0.00523 -0.00683 -0.00357
Sr1 -0.00034 0.00667 0.01358
Sr2 -0.00373 -0.00806 -0.00393
Sr3 0.01499 -0.02806 -0.10532

Sr3 moved by -0.00118 -0.00563 -0.01385
F1 0.00280 -0.00180 -0.00249
F2 -0.00592 0.00813 -0.00406
F3 -0.00254 -0.00467 -0.00553
F4 0.00180 0.00006 0.00599
F5 0.00396 -0.01509 -0.00954
F6 -0.00498 0.00064 0.01520
F7 0.00028 -0.00339 0.00832
F8 0.00419 -0.00064 0.00672
F9 0.00073 0.00038 -0.01289
F10 -0.00128 0.00235 -0.00746
F11 -0.00617 -0.00295 -0.01245
F12 -0.00704 0.00415 0.01846
F13 -0.00474 0.00348 -0.00510
F14 0.00627 0.00746 0.00086
F15 0.00380 -0.00253 0.01000
F16 0.00703 0.00275 -0.00795
F17 0.00009 0.00222 0.00407
F18 -0.00003 -0.00737 0.00231
F19 0.00372 0.00376 -0.00199
F20 0.00169 0.00345 -0.00183
F21 0.00149 0.00522 0.00529
F22 -0.00242 -0.00102 0.00055
F23 -0.00033 -0.00336 0.00093
F24 0.00071 -0.00434 -0.00936
F25 0.00300 0.00324 -0.00705
F26 -0.00013 0.00163 -0.00063
V1 0.00541 -0.02822 -0.02928
V2 0.00715 -0.01806 0.02545
V3 0.01599 -0.00123 -0.04575
V4 -0.00985 0.00715 -0.03547
V5 -0.01258 0.01298 0.00527
Sr1 0.00011 -0.00527 -0.01421
Sr2 -0.00207 0.00873 -0.00558
Sr3 -0.01018 0.02212 0.10925
```

### The stretched cell

Its vectors, as rows in Å, are:

```
 5.1820   0.0006  -0.0102
 1.4483   8.8278  -0.0028
 0.9133   4.1206  10.1908
```

It returned this stress in GPa, positive in tension:

```
 0.4526  -0.0040   0.0005
-0.0040   0.4527  -0.0054
 0.0005  -0.0054   0.4485
```

So its pressure is -0.4493 GPa from the relaxed cell's -0.0020, at a volume +1.20% from it. The largest force left on an atom is 8.3 meV/Å. Its displaced cells returned these forces in eV/Å, with the shifts in Å:

```
at rest
F1 0.00127 0.00088 -0.00067
F2 -0.00331 0.00248 -0.00345
F3 -0.00228 -0.00060 0.00090
F4 0.00164 -0.00160 0.00091
F5 -0.00026 -0.00157 -0.00164
F6 -0.00018 -0.00079 0.00219
F7 -0.00265 0.00210 -0.00080
F8 0.00170 0.00043 0.00076
F9 -0.00152 0.00052 -0.00084
F10 0.00339 0.00013 0.00211
F11 -0.00039 0.00024 0.00028
F12 -0.00061 -0.00097 0.00208
F13 -0.00197 -0.00070 -0.00254
F14 0.00354 0.00298 -0.00130
F15 0.00239 -0.00217 0.00193
F16 0.00786 -0.00276 0.00035
F17 -0.00097 0.00012 0.00004
F18 0.00057 -0.00040 0.00026
F19 0.00171 0.00029 -0.00102
F20 0.00153 0.00255 -0.00234
F21 -0.00093 -0.00093 -0.00045
F22 -0.00579 0.00138 -0.00081
F23 0.00005 -0.00003 -0.00015
F24 -0.00206 -0.00009 -0.00066
F25 -0.00067 0.00003 0.00132
F26 0.00016 0.00024 0.00225
V1 -0.00109 -0.00126 0.00156
V2 0.00090 0.00239 0.00353
V3 0.00342 -0.00192 0.00104
V4 -0.00196 -0.00190 -0.00234
V5 -0.00352 0.00298 0.00034
Sr1 0.00009 0.00058 -0.00011
Sr2 -0.00222 0.00052 -0.00423
Sr3 0.00219 -0.00319 0.00156

F1 moved by 0.01500 0.00000 -0.00003
F1 -0.12505 0.00475 0.08871
F2 -0.00271 0.00117 -0.00250
F3 -0.00078 0.00135 -0.00057
F4 0.00162 -0.00178 0.00025
F5 -0.00080 0.00531 0.00143
F6 0.01577 -0.00530 -0.01348
F7 -0.00268 0.00242 -0.00060
F8 -0.01016 0.00261 0.01216
F9 0.05714 -0.00002 0.00593
F10 0.00178 0.00019 0.00214
F11 0.00061 0.00020 -0.00280
F12 -0.00060 -0.00066 0.00200
F13 -0.00281 -0.00102 -0.00461
F14 0.00193 0.00152 -0.00061
F15 0.00249 -0.00364 0.00335
F16 0.00664 -0.00134 -0.00108
F17 -0.00412 -0.01491 -0.00251
F18 0.00622 0.01473 -0.00893
F19 0.00271 -0.00032 -0.00304
F20 0.00212 0.00368 -0.00449
F21 -0.00136 -0.00249 -0.00137
F22 -0.00663 0.00217 -0.00231
F23 -0.00013 -0.00032 -0.00122
F24 0.00280 -0.00265 -0.00273
F25 -0.00077 -0.00017 0.00386
F26 -0.00012 -0.00103 0.00139
V1 0.00456 0.00130 -0.00638
V2 0.00038 0.00553 0.00852
V3 0.00314 -0.00119 0.00491
V4 0.06060 -0.00956 -0.07927
V5 -0.00266 0.00074 0.00612
Sr1 -0.00151 0.00279 0.00509
Sr2 -0.00494 0.00265 -0.01108
Sr3 -0.00263 -0.00676 0.00377

F1 moved by -0.01500 0.00000 0.00003
F1 0.12492 -0.00206 -0.08379
F2 -0.00392 0.00382 -0.00440
F3 -0.00380 -0.00255 0.00235
F4 0.00166 -0.00142 0.00156
F5 0.00030 -0.00848 -0.00472
F6 -0.01572 0.00371 0.01685
F7 -0.00262 0.00178 -0.00101
F8 0.01431 -0.00190 -0.01032
F9 -0.06064 0.00093 -0.00822
F10 0.00495 0.00002 0.00203
F11 -0.00140 0.00028 0.00338
F12 -0.00063 -0.00127 0.00217
F13 -0.00114 -0.00039 -0.00050
F14 0.00518 0.00446 -0.00200
F15 0.00230 -0.00067 0.00050
F16 0.00909 -0.00419 0.00178
F17 0.00220 0.01519 0.00261
F18 -0.00505 -0.01523 0.00946
F19 0.00071 0.00090 0.00099
F20 0.00091 0.00142 -0.00018
F21 -0.00052 0.00059 0.00047
F22 -0.00494 0.00060 0.00068
F23 0.00023 0.00027 0.00092
F24 -0.00702 0.00254 0.00148
F25 -0.00060 0.00020 -0.00122
F26 0.00044 0.00149 0.00310
V1 -0.00678 -0.00387 0.00959
V2 0.00150 -0.00068 -0.00137
V3 0.00373 -0.00264 -0.00282
V4 -0.06213 0.00461 0.06925
V5 -0.00436 0.00522 -0.00542
Sr1 0.00157 -0.00164 -0.00531
Sr2 0.00036 -0.00140 0.00257
Sr3 0.00693 0.00033 -0.00041

F1 moved by 0.00243 0.01480 0.00000
F1 -0.01518 -0.05212 0.00385
F2 -0.00505 0.00611 -0.00408
F3 -0.00158 0.00042 -0.00048
F4 0.00157 -0.00156 0.00117
F5 0.00182 0.00863 -0.00099
F6 -0.00025 -0.00173 0.00113
F7 -0.00328 0.00355 -0.00240
F8 0.00328 -0.00521 0.00226
F9 0.00113 -0.00413 0.00025
F10 0.00910 0.00924 0.01087
F11 -0.00020 0.00013 -0.00045
F12 -0.00118 0.00060 0.00353
F13 -0.00103 -0.00064 -0.00072
F14 0.00612 0.00727 -0.00131
F15 0.00269 -0.00142 0.00279
F16 0.00725 -0.00207 -0.00037
F17 -0.00610 0.01252 0.00877
F18 0.01168 0.00468 -0.01310
F19 0.00084 0.00051 0.00052
F20 0.00165 0.00294 -0.00255
F21 -0.00070 -0.00024 0.00027
F22 -0.00605 0.00181 -0.00106
F23 0.00004 0.00011 -0.00044
F24 -0.00378 -0.00029 0.00135
F25 0.00016 -0.00275 0.00307
F26 0.00062 0.00225 0.00302
V1 -0.00306 -0.01507 -0.00179
V2 -0.00194 0.00281 -0.00527
V3 0.00399 -0.00411 0.00110
V4 0.00147 0.02259 -0.00615
V5 -0.00334 0.00032 0.00187
Sr1 -0.00017 0.00097 -0.00223
Sr2 -0.00324 0.00177 -0.00483
Sr3 0.00273 0.00208 0.00244

F1 moved by -0.00243 -0.01480 0.00000
F1 0.01860 0.05329 -0.00646
F2 -0.00158 -0.00112 -0.00282
F3 -0.00299 -0.00162 0.00229
F4 0.00172 -0.00164 0.00065
F5 -0.00246 -0.01217 -0.00228
F6 -0.00022 0.00020 0.00336
F7 -0.00203 0.00064 0.00079
F8 0.00026 0.00606 -0.00048
F9 -0.00433 0.00519 -0.00201
F10 -0.00214 -0.00855 -0.00635
F11 -0.00058 0.00035 0.00102
F12 -0.00004 -0.00254 0.00062
F13 -0.00289 -0.00077 -0.00434
F14 0.00098 -0.00130 -0.00130
F15 0.00209 -0.00289 0.00104
F16 0.00847 -0.00346 0.00108
F17 0.00450 -0.01244 -0.00903
F18 -0.01016 -0.00547 0.01313
F19 0.00256 0.00008 -0.00253
F20 0.00139 0.00215 -0.00211
F21 -0.00116 -0.00161 -0.00117
F22 -0.00552 0.00094 -0.00055
F23 0.00007 -0.00017 0.00016
F24 -0.00035 0.00010 -0.00265
F25 -0.00151 0.00276 -0.00048
F26 -0.00029 -0.00174 0.00150
V1 0.00083 0.01252 0.00505
V2 0.00368 0.00203 0.01220
V3 0.00285 0.00027 0.00098
V4 -0.00652 -0.02618 0.00304
V5 -0.00370 0.00566 -0.00126
Sr1 0.00035 0.00014 0.00195
Sr2 -0.00146 -0.00030 -0.00377
Sr3 0.00162 -0.00846 0.00078

F1 moved by 0.00124 0.00560 0.01386
F1 0.06783 -0.02725 -0.17544
F2 -0.00422 0.00482 -0.00552
F3 -0.00436 -0.00408 0.00369
F4 0.00207 -0.00174 0.00271
F5 0.00055 -0.00541 -0.00789
F6 -0.01120 0.00267 0.01065
F7 -0.00167 0.00052 0.00049
F8 0.02396 -0.00436 0.03535
F9 -0.02378 0.00036 -0.02037
F10 0.00830 0.01006 0.00713
F11 -0.00192 -0.00005 0.00546
F12 -0.00106 -0.00084 0.00324
F13 0.00063 0.00042 0.00257
F14 0.00507 0.00479 -0.00272
F15 0.00197 0.00165 -0.00032
F16 0.00941 -0.00483 0.00253
F17 -0.00059 0.02075 0.00173
F18 -0.00362 -0.01274 0.00240
F19 -0.00065 0.00178 0.00352
F20 -0.00044 0.00043 0.00270
F21 -0.00020 0.00097 0.00123
F22 -0.00442 0.00032 0.00167
F23 0.00044 0.00074 0.00196
F24 -0.00613 0.00302 -0.00065
F25 0.00778 0.00721 0.01408
F26 0.00117 0.00432 0.00439
V1 -0.00632 -0.00948 0.01367
V2 -0.00353 -0.01014 -0.00878
V3 0.00292 -0.00169 -0.00783
V4 -0.06564 0.01346 0.12024
V5 -0.00373 0.00616 -0.01064
Sr1 -0.00051 -0.00419 -0.01185
Sr2 0.00354 -0.00234 0.01139
Sr3 0.00840 0.00468 -0.00074

F1 moved by -0.00124 -0.00560 -0.01386
F1 -0.07280 0.02899 0.18162
F2 -0.00240 0.00015 -0.00138
F3 -0.00020 0.00289 -0.00193
F4 0.00123 -0.00148 -0.00088
F5 -0.00108 0.00240 0.00460
F6 0.01174 -0.00447 -0.00759
F7 -0.00359 0.00363 -0.00202
F8 -0.02024 0.00534 -0.03445
F9 0.02038 0.00071 0.01818
F10 -0.00147 -0.00953 -0.00287
F11 0.00114 0.00052 -0.00489
F12 -0.00019 -0.00108 0.00098
F13 -0.00455 -0.00182 -0.00766
F14 0.00200 0.00115 0.00011
F15 0.00282 -0.00596 0.00424
F16 0.00629 -0.00067 -0.00186
F17 -0.00103 -0.02089 -0.00180
F18 0.00501 0.01214 -0.00187
F19 0.00407 -0.00119 -0.00557
F20 0.00349 0.00471 -0.00742
F21 -0.00168 -0.00292 -0.00213
F22 -0.00717 0.00246 -0.00332
F23 -0.00033 -0.00077 -0.00225
F24 0.00198 -0.00318 -0.00075
F25 -0.00880 -0.00704 -0.01102
F26 -0.00084 -0.00382 0.00010
V1 0.00422 0.00680 -0.01063
V2 0.00527 0.01485 0.01594
V3 0.00392 -0.00206 0.00982
V4 0.06772 -0.01768 -0.13081
V5 -0.00329 -0.00027 0.01141
Sr1 0.00055 0.00540 0.01163
Sr2 -0.00802 0.00373 -0.01978
Sr3 -0.00409 -0.01108 0.00427

F2 moved by 0.01500 0.00000 -0.00003
F1 0.00188 -0.00097 -0.00095
F2 -0.18438 0.11471 -0.08932
F3 -0.00225 0.00005 0.00154
F4 0.00121 -0.00129 0.00189
F5 0.00893 -0.01498 -0.01165
F6 0.00066 -0.00191 0.00141
F7 -0.00377 0.00401 -0.00238
F8 0.00155 -0.00219 -0.00030
F9 -0.00162 -0.00121 -0.00121
F10 0.00508 0.00273 0.00102
F11 -0.00100 0.00044 0.00141
F12 -0.00729 0.00311 0.01445
F13 -0.00141 -0.00102 -0.00074
F14 0.04820 0.01698 -0.00374
F15 0.01215 -0.01904 0.02450
F16 0.00721 -0.00206 -0.00001
F17 -0.00584 0.00101 -0.00197
F18 -0.00019 -0.00272 -0.00050
F19 0.00087 0.00024 0.00077
F20 0.00102 0.00220 -0.00149
F21 0.00022 0.00024 0.00053
F22 -0.00540 0.00114 -0.00006
F23 0.00043 0.00141 0.00089
F24 -0.00274 -0.00309 0.00207
F25 -0.00092 -0.00129 0.00160
F26 -0.00077 0.00145 0.00502
V1 0.13022 -0.11163 0.06796
V2 0.00389 0.00591 -0.00282
V3 0.00647 -0.00588 -0.00189
V4 -0.00229 0.00470 -0.00003
V5 -0.00274 -0.00005 -0.00364
Sr1 -0.00018 0.00331 -0.00573
Sr2 -0.00779 0.00575 0.00014
Sr3 0.00064 -0.00011 0.00329

F2 moved by -0.01500 0.00000 0.00003
F1 0.00067 0.00273 -0.00038
F2 0.18374 -0.11791 0.08871
F3 -0.00232 -0.00126 0.00025
F4 0.00208 -0.00192 -0.00007
F5 -0.00945 0.01205 0.00861
F6 -0.00104 0.00033 0.00298
F7 -0.00155 0.00019 0.00077
F8 0.00187 0.00305 0.00182
F9 -0.00144 0.00225 -0.00048
F10 0.00167 -0.00248 0.00318
F11 0.00022 0.00004 -0.00085
F12 0.00625 -0.00511 -0.01007
F13 -0.00254 -0.00038 -0.00438
F14 -0.04089 -0.01097 0.00067
F15 -0.00778 0.01500 -0.02121
F16 0.00852 -0.00347 0.00071
F17 0.00395 -0.00097 0.00214
F18 0.00134 0.00199 0.00102
F19 0.00257 0.00034 -0.00285
F20 0.00204 0.00290 -0.00321
F21 -0.00213 -0.00213 -0.00145
F22 -0.00619 0.00162 -0.00158
F23 -0.00033 -0.00148 -0.00119
F24 -0.00140 0.00291 -0.00335
F25 -0.00041 0.00137 0.00103
F26 0.00108 -0.00098 -0.00061
V1 -0.13861 0.11719 -0.07061
V2 -0.00203 -0.00124 0.01002
V3 0.00044 0.00208 0.00396
V4 -0.00165 -0.00853 -0.00466
V5 -0.00429 0.00606 0.00438
Sr1 0.00037 -0.00219 0.00562
Sr2 0.00352 -0.00484 -0.00867
Sr3 0.00376 -0.00629 -0.00021

F2 moved by 0.00243 0.01480 0.00000
F1 0.00006 0.00439 0.00036
F2 0.08382 -0.10969 0.05907
F3 -0.00277 -0.00123 0.00189
F4 0.00206 -0.00212 0.00045
F5 -0.01047 0.00789 0.00759
F6 -0.00027 0.00094 0.00181
F7 -0.00175 0.00045 0.00111
F8 0.00129 0.00387 0.00144
F9 -0.00097 0.00342 -0.00022
F10 0.00722 0.00678 -0.00658
F11 -0.00017 0.00023 -0.00005
F12 0.00268 -0.00933 0.00335
F13 -0.00313 -0.00046 -0.00541
F14 -0.00089 -0.01038 -0.00012
F15 -0.00497 0.01083 -0.01432
F16 0.00856 -0.00341 0.00102
F17 0.00346 0.02510 -0.00861
F18 0.00263 0.00885 0.00217
F19 0.00304 0.00004 -0.00375
F20 0.00182 0.00255 -0.00301
F21 -0.00202 -0.00259 -0.00174
F22 -0.00598 0.00128 -0.00125
F23 -0.00012 -0.00080 -0.00053
F24 -0.00197 0.00354 -0.00370
F25 -0.00052 0.00267 0.00097
F26 0.00005 -0.00284 -0.00125
V1 -0.08333 0.08750 -0.04352
V2 0.00141 -0.00152 0.01632
V3 0.00238 0.00210 0.00170
V4 -0.00297 -0.02249 -0.00335
V5 -0.00364 0.00689 0.00175
Sr1 0.00031 -0.00112 0.00603
Sr2 0.00165 -0.00321 -0.00799
Sr3 0.00351 -0.00818 -0.00160

F2 moved by -0.00243 -0.01480 0.00000
F1 0.00248 -0.00267 -0.00167
F2 -0.08635 0.11376 -0.06371
F3 -0.00179 0.00002 -0.00011
F4 0.00123 -0.00109 0.00139
F5 0.00974 -0.01095 -0.01081
F6 -0.00008 -0.00254 0.00252
F7 -0.00357 0.00378 -0.00273
F8 0.00211 -0.00303 0.00006
F9 -0.00207 -0.00241 -0.00146
F10 -0.00065 -0.00668 0.01104
F11 -0.00063 0.00025 0.00064
F12 -0.00385 0.00747 0.00118
F13 -0.00079 -0.00095 0.00036
F14 0.00807 0.01645 -0.00240
F15 0.00981 -0.01496 0.01823
F16 0.00715 -0.00211 -0.00033
F17 -0.00545 -0.02433 0.00836
F18 -0.00154 -0.00977 -0.00172
F19 0.00037 0.00055 0.00174
F20 0.00124 0.00256 -0.00169
F21 0.00014 0.00072 0.00087
F22 -0.00560 0.00148 -0.00038
F23 0.00024 0.00076 0.00024
F24 -0.00215 -0.00379 0.00247
F25 -0.00082 -0.00263 0.00168
F26 0.00028 0.00337 0.00571
V1 0.07715 -0.08949 0.04420
V2 0.00039 0.00626 -0.00944
V3 0.00453 -0.00597 0.00026
V4 -0.00097 0.01882 -0.00133
V5 -0.00341 -0.00096 -0.00104
Sr1 -0.00013 0.00230 -0.00625
Sr2 -0.00593 0.00385 -0.00053
Sr3 0.00087 0.00186 0.00470

F2 moved by 0.00124 0.00560 0.01386
F1 0.00170 0.00143 -0.00215
F2 -0.05749 0.03358 -0.08982
F3 -0.00253 -0.00016 0.00267
F4 0.00217 -0.00267 0.00346
F5 -0.00567 0.00253 -0.00541
F6 -0.00001 -0.00078 0.00213
F7 -0.00325 0.00281 0.00019
F8 0.00116 0.00073 0.00062
F9 -0.00178 0.00098 -0.00186
F10 0.00209 -0.00232 0.00233
F11 -0.00176 0.00036 0.00364
F12 0.00749 -0.00293 0.03804
F13 -0.00129 -0.00148 -0.00087
F14 0.00826 0.00328 -0.00621
F15 0.00411 -0.00472 0.00438
F16 0.00777 -0.00211 0.00115
F17 -0.00051 0.00044 -0.00451
F18 0.00126 0.00263 0.00001
F19 0.00122 -0.00010 0.00020
F20 0.00096 0.00203 -0.00090
F21 -0.00138 -0.00169 0.00034
F22 -0.00513 0.00105 0.00048
F23 0.00105 0.00282 0.00252
F24 -0.00166 -0.00151 -0.00089
F25 -0.00079 -0.00090 0.00166
F26 -0.00066 -0.00037 0.01148
V1 0.04485 -0.03464 0.05591
V2 0.00139 0.00806 -0.00048
V3 0.00801 -0.00349 -0.01099
V4 -0.00232 -0.00492 0.00064
V5 -0.00385 -0.00049 -0.00789
Sr1 0.00000 0.00289 -0.00299
Sr2 -0.00550 0.00449 0.00272
Sr3 0.00215 -0.00487 0.00044

F2 moved by -0.00124 -0.00560 -0.01386
F1 0.00084 0.00030 0.00081
F2 0.05085 -0.02874 0.08240
F3 -0.00202 -0.00103 -0.00086
F4 0.00112 -0.00052 -0.00167
F5 0.00507 -0.00567 0.00182
F6 -0.00037 -0.00081 0.00226
F7 -0.00204 0.00138 -0.00177
F8 0.00225 0.00011 0.00091
F9 -0.00127 0.00005 0.00016
F10 0.00469 0.00260 0.00184
F11 0.00099 0.00012 -0.00308
F12 -0.00918 0.00122 -0.03518
F13 -0.00264 0.00006 -0.00420
F14 -0.00117 0.00274 0.00366
F15 0.00068 0.00027 -0.00043
F16 0.00793 -0.00339 -0.00047
F17 -0.00148 -0.00041 0.00463
F18 -0.00014 -0.00348 0.00049
F19 0.00220 0.00068 -0.00224
F20 0.00209 0.00306 -0.00376
F21 -0.00048 -0.00016 -0.00122
F22 -0.00644 0.00170 -0.00208
F23 -0.00094 -0.00285 -0.00280
F24 -0.00244 0.00130 -0.00043
F25 -0.00054 0.00094 0.00097
F26 0.00094 0.00080 -0.00664
V1 -0.04646 0.03246 -0.05116
V2 0.00043 -0.00319 0.00755
V3 -0.00124 -0.00036 0.01305
V4 -0.00160 0.00122 -0.00533
V5 -0.00319 0.00641 0.00848
Sr1 0.00019 -0.00173 0.00272
Sr2 0.00121 -0.00364 -0.01115
Sr3 0.00221 -0.00149 0.00274

F3 moved by 0.01500 0.00000 -0.00003
F1 0.00279 0.00134 -0.00327
F2 -0.00326 0.00198 -0.00351
F3 -0.10107 -0.06673 0.06661
F4 0.00127 -0.00141 0.00090
F5 0.00294 -0.00369 -0.00417
F6 0.00069 -0.00094 -0.00044
F7 -0.00257 0.00146 -0.00115
F8 0.00089 0.00053 -0.00110
F9 -0.00291 0.00141 -0.00340
F10 0.00402 0.00077 0.00329
F11 0.00003 0.00305 0.00749
F12 -0.00029 -0.00161 0.00098
F13 -0.00177 0.00065 -0.00148
F14 0.00347 0.00255 -0.00166
F15 0.00204 -0.00162 0.00059
F16 0.05317 -0.01381 0.00427
F17 -0.00107 0.00042 -0.00073
F18 0.00055 0.00010 -0.00028
F19 0.00116 0.00175 0.00026
F20 0.00374 0.01422 -0.01296
F21 -0.00110 -0.00100 -0.00059
F22 -0.01125 0.00734 -0.00498
F23 -0.00263 -0.00584 -0.00513
F24 -0.00382 0.00267 -0.00014
F25 -0.00146 0.00248 0.00218
F26 0.00083 0.01479 0.00613
V1 -0.00170 0.00067 0.00526
V2 0.00172 -0.00711 -0.00051
V3 0.00704 0.00216 -0.00089
V4 -0.00127 -0.00302 0.00431
V5 0.04281 0.04093 -0.05046
Sr1 -0.00119 -0.00338 0.00248
Sr2 -0.00236 0.00012 -0.00303
Sr3 0.01060 0.00875 -0.00480

F3 moved by -0.01500 0.00000 0.00003
F1 -0.00022 0.00040 0.00189
F2 -0.00333 0.00300 -0.00335
F3 0.09424 0.06573 -0.06603
F4 0.00201 -0.00177 0.00092
F5 -0.00341 0.00052 0.00075
F6 -0.00109 -0.00064 0.00480
F7 -0.00272 0.00274 -0.00040
F8 0.00251 0.00032 0.00254
F9 -0.00016 -0.00039 0.00167
F10 0.00272 -0.00054 0.00094
F11 -0.00100 -0.00250 -0.00687
F12 -0.00095 -0.00031 0.00321
F13 -0.00221 -0.00208 -0.00359
F14 0.00362 0.00343 -0.00094
F15 0.00275 -0.00271 0.00329
F16 -0.04012 0.01030 -0.00500
F17 -0.00084 -0.00017 0.00082
F18 0.00057 -0.00091 0.00077
F19 0.00238 -0.00119 -0.00229
F20 0.00166 -0.00818 0.00687
F21 -0.00076 -0.00081 -0.00029
F22 0.00129 -0.00689 0.00523
F23 0.00270 0.00590 0.00472
F24 -0.00031 -0.00284 -0.00117
F25 0.00014 -0.00263 0.00048
F26 -0.00047 -0.01511 -0.00182
V1 -0.00058 -0.00322 -0.00216
V2 0.00007 0.01211 0.00741
V3 -0.00004 -0.00614 0.00297
V4 -0.00260 -0.00075 -0.00888
V5 -0.04990 -0.03602 0.05410
Sr1 0.00102 0.00462 -0.00287
Sr2 -0.00208 0.00095 -0.00541
Sr3 -0.00484 -0.01423 0.00774

F3 moved by 0.00243 0.01480 0.00000
F1 0.00345 0.00165 -0.00529
F2 -0.00265 0.00168 -0.00275
F3 -0.08239 -0.12026 0.08017
F4 0.00115 -0.00107 0.00145
F5 0.00135 -0.00514 -0.00462
F6 0.00141 -0.00096 -0.00240
F7 -0.00224 0.00089 -0.00048
F8 0.00043 0.00049 -0.00229
F9 -0.00326 0.00168 -0.00474
F10 0.00372 0.00198 0.00297
F11 0.00103 0.00397 0.01102
F12 -0.00060 -0.00138 0.00195
F13 -0.00100 0.00234 -0.00025
F14 0.00330 0.00258 -0.00137
F15 0.00201 -0.00158 0.00050
F16 0.02606 -0.01898 0.00689
F17 -0.00123 0.00007 -0.00102
F18 0.00060 0.00023 -0.00059
F19 0.00032 0.00341 0.00135
F20 0.01169 0.01473 -0.01969
F21 -0.00056 -0.00003 -0.00021
F22 -0.01195 0.01422 -0.01703
F23 -0.00426 -0.01048 -0.00099
F24 -0.00361 0.00373 -0.00020
F25 -0.00101 0.02056 0.00145
F26 0.00973 0.02349 0.00566
V1 -0.00172 0.00192 0.00424
V2 -0.00095 -0.02213 -0.00316
V3 0.00746 0.00166 -0.00590
V4 -0.00166 -0.00309 0.00949
V5 0.03562 0.08077 -0.05201
Sr1 -0.00123 -0.00729 0.00410
Sr2 -0.00238 -0.00069 -0.00295
Sr3 0.01343 0.01098 -0.00324

F3 moved by -0.00243 -0.01480 0.00000
F1 -0.00088 0.00010 0.00390
F2 -0.00396 0.00330 -0.00412
F3 0.07984 0.12074 -0.08286
F4 0.00214 -0.00215 0.00038
F5 -0.00186 0.00198 0.00137
F6 -0.00177 -0.00063 0.00676
F7 -0.00307 0.00330 -0.00111
F8 0.00296 0.00036 0.00380
F9 0.00021 -0.00065 0.00302
F10 0.00302 -0.00170 0.00122
F11 -0.00175 -0.00343 -0.01027
F12 -0.00063 -0.00055 0.00223
F13 -0.00292 -0.00374 -0.00480
F14 0.00379 0.00340 -0.00123
F15 0.00278 -0.00278 0.00338
F16 -0.01028 0.01395 -0.00663
F17 -0.00071 0.00013 0.00111
F18 0.00054 -0.00101 0.00109
F19 0.00309 -0.00281 -0.00337
F20 -0.00832 -0.00971 0.01515
F21 -0.00131 -0.00183 -0.00068
F22 0.00057 -0.01187 0.01596
F23 0.00437 0.01044 0.00055
F24 -0.00050 -0.00389 -0.00113
F25 -0.00039 -0.02009 0.00116
F26 -0.00971 -0.02365 -0.00113
V1 -0.00048 -0.00446 -0.00122
V2 0.00271 0.02680 0.01020
V3 -0.00055 -0.00541 0.00795
V4 -0.00225 -0.00068 -0.01410
V5 -0.04614 -0.07737 0.05741
Sr1 0.00138 0.00845 -0.00435
Sr2 -0.00205 0.00170 -0.00548
Sr3 -0.00784 -0.01628 0.00590

F3 moved by 0.00124 0.00560 0.01386
F1 0.00076 0.00011 0.00091
F2 -0.00247 0.00300 -0.00182
F3 0.02662 0.01938 -0.08230
F4 0.00132 -0.00052 0.00129
F5 -0.00119 -0.00004 0.00265
F6 -0.00135 -0.00078 0.00539
F7 -0.00208 0.00197 0.00119
F8 0.00249 0.00015 0.00271
F9 -0.00074 -0.00056 0.00093
F10 0.00282 0.00053 0.00079
F11 0.00250 0.00561 0.00439
F12 -0.00209 0.00062 0.00647
F13 -0.00306 -0.00079 -0.00504
F14 0.00386 0.00398 -0.00024
F15 0.00330 -0.00326 0.00480
F16 0.00030 -0.00151 -0.00685
F17 -0.00096 -0.00136 0.00178
F18 0.00049 -0.00108 0.00106
F19 0.00259 -0.00017 -0.00289
F20 -0.00462 -0.00869 0.00111
F21 -0.00030 0.00062 0.00080
F22 -0.00272 -0.00962 0.00471
F23 -0.00272 0.00172 0.01122
F24 -0.00141 -0.00057 -0.00133
F25 -0.00103 0.00074 -0.00078
F26 0.00486 0.00607 -0.00560
V1 -0.00214 -0.00408 -0.00979
V2 0.00104 0.00150 0.00922
V3 0.00268 -0.00873 -0.00820
V4 -0.00217 0.00150 -0.01016
V5 -0.03014 -0.01299 0.07572
Sr1 0.00074 0.00342 -0.00270
Sr2 -0.00215 -0.00009 -0.00652
Sr3 0.00701 0.00387 0.00714

F3 moved by -0.00124 -0.00560 -0.01386
F1 0.00175 0.00165 -0.00223
F2 -0.00416 0.00196 -0.00509
F3 -0.03004 -0.01901 0.08342
F4 0.00196 -0.00267 0.00051
F5 0.00067 -0.00309 -0.00597
F6 0.00099 -0.00080 -0.00104
F7 -0.00322 0.00222 -0.00280
F8 0.00090 0.00071 -0.00120
F9 -0.00230 0.00161 -0.00262
F10 0.00396 -0.00027 0.00346
F11 -0.00315 -0.00499 -0.00373
F12 0.00088 -0.00256 -0.00233
F13 -0.00087 -0.00062 -0.00004
F14 0.00322 0.00197 -0.00237
F15 0.00147 -0.00107 -0.00097
F16 0.01552 -0.00401 0.00739
F17 -0.00097 0.00163 -0.00172
F18 0.00064 0.00029 -0.00055
F19 0.00083 0.00076 0.00086
F20 0.00769 0.01377 -0.00588
F21 -0.00157 -0.00248 -0.00170
F22 -0.00882 0.01229 -0.00636
F23 0.00265 -0.00183 -0.01111
F24 -0.00270 0.00038 0.00004
F25 -0.00031 -0.00074 0.00341
F26 -0.00459 -0.00566 0.01017
V1 -0.00002 0.00156 0.01301
V2 0.00076 0.00331 -0.00220
V3 0.00414 0.00487 0.01032
V4 -0.00173 -0.00535 0.00552
V5 0.02210 0.01771 -0.07459
Sr1 -0.00057 -0.00230 0.00252
Sr2 -0.00228 0.00115 -0.00195
Sr3 -0.00279 -0.01043 -0.00413

F4 moved by 0.01500 0.00000 -0.00003
F1 0.00124 0.00081 -0.00017
F2 -0.00375 0.00298 -0.00305
F3 -0.00265 -0.00104 0.00076
F4 -0.19020 0.10671 -0.06819
F5 -0.00051 -0.00098 -0.00112
F6 0.00119 -0.00127 0.00045
F7 0.01152 -0.01744 0.01950
F8 0.00157 -0.00107 -0.00022
F9 -0.00159 0.00037 -0.00058
F10 0.00392 -0.00028 0.00439
F11 0.01915 -0.00354 -0.01450
F12 -0.00879 0.00117 0.00876
F13 -0.00038 0.00232 -0.00513
F14 0.00440 0.00405 -0.00040
F15 0.00217 -0.00029 -0.00204
F16 0.00853 -0.00364 -0.00001
F17 -0.00111 0.00070 0.00015
F18 0.00017 -0.00178 0.00089
F19 -0.00079 -0.00363 0.00568
F20 0.00009 0.00009 -0.00175
F21 0.03182 0.01306 0.01132
F22 -0.00419 -0.00133 0.00020
F23 -0.00679 -0.00595 -0.00487
F24 -0.00324 0.00014 0.00125
F25 -0.00234 0.00051 0.00278
F26 -0.00032 -0.00149 0.00173
V1 0.00104 -0.00687 0.00136
V2 0.00770 0.00435 -0.00375
V3 0.14337 -0.09774 0.04969
V4 -0.00179 -0.00053 -0.00194
V5 -0.00355 0.00886 0.00284
Sr1 -0.00427 0.00488 0.00367
Sr2 -0.00251 0.00265 -0.01025
Sr3 0.00093 -0.00481 0.00261

F4 moved by -0.01500 0.00000 0.00003
F1 0.00128 0.00095 -0.00114
F2 -0.00288 0.00199 -0.00385
F3 -0.00191 -0.00016 0.00103
F4 0.18445 -0.10187 0.06497
F5 -0.00001 -0.00216 -0.00216
F6 -0.00157 -0.00031 0.00393
F7 -0.01639 0.02118 -0.02071
F8 0.00185 0.00190 0.00175
F9 -0.00145 0.00067 -0.00110
F10 0.00287 0.00054 -0.00013
F11 -0.01965 0.00378 0.01475
F12 0.00742 -0.00292 -0.00492
F13 -0.00355 -0.00372 0.00008
F14 0.00271 0.00193 -0.00219
F15 0.00265 -0.00405 0.00592
F16 0.00721 -0.00190 0.00070
F17 -0.00083 -0.00046 -0.00007
F18 0.00096 0.00098 -0.00037
F19 0.00428 0.00422 -0.00775
F20 0.00297 0.00499 -0.00294
F21 -0.03312 -0.01456 -0.01171
F22 -0.00741 0.00411 -0.00184
F23 0.00682 0.00611 0.00456
F24 -0.00089 -0.00031 -0.00252
F25 0.00100 -0.00046 -0.00006
F26 0.00064 0.00194 0.00277
V1 -0.00328 0.00437 0.00182
V2 -0.00594 0.00056 0.01058
V3 -0.12834 0.08539 -0.04288
V4 -0.00212 -0.00326 -0.00277
V5 -0.00350 -0.00289 -0.00217
Sr1 0.00421 -0.00344 -0.00377
Sr2 -0.00192 -0.00158 0.00168
Sr3 0.00347 -0.00159 0.00056

F4 moved by 0.00243 0.01480 0.00000
F1 0.00108 0.00093 -0.00073
F2 -0.00308 0.00200 -0.00433
F3 -0.00215 -0.00014 0.00180
F4 0.07288 -0.10937 0.04031
F5 0.00002 -0.00219 -0.00194
F6 -0.00209 0.00055 0.00509
F7 -0.01070 0.01193 -0.01214
F8 0.00190 0.00210 0.00196
F9 -0.00125 0.00059 -0.00069
F10 0.00243 0.00075 -0.00097
F11 -0.00775 -0.00048 0.00823
F12 -0.00036 -0.00363 -0.01564
F13 0.00168 0.00275 -0.01081
F14 0.00313 0.00214 -0.00208
F15 0.00326 -0.00509 0.00668
F16 0.00757 -0.00133 0.00167
F17 -0.00105 -0.00063 0.00036
F18 0.00100 0.00153 -0.00054
F19 0.00265 0.00470 -0.00934
F20 0.00388 0.00747 -0.00405
F21 0.00043 -0.01626 0.00069
F22 -0.00886 0.00684 -0.00230
F23 -0.00048 0.03254 0.00735
F24 -0.00063 -0.00073 -0.00298
F25 -0.00038 -0.00265 0.00051
F26 0.00083 0.00466 0.00378
V1 -0.00405 0.00670 0.00302
V2 -0.00172 0.00109 0.01701
V3 -0.05183 0.06899 -0.01612
V4 -0.00186 -0.00449 -0.00454
V5 -0.00406 -0.01349 -0.00809
Sr1 -0.00092 0.00443 -0.00091
Sr2 -0.00177 -0.00165 0.00101
Sr3 0.00227 -0.00060 -0.00121

F4 moved by -0.00243 -0.01480 0.00000
F1 0.00144 0.00082 -0.00059
F2 -0.00355 0.00298 -0.00258
F3 -0.00240 -0.00102 -0.00002
F4 -0.07238 0.10685 -0.03981
F5 -0.00053 -0.00097 -0.00137
F6 0.00168 -0.00212 -0.00065
F7 0.00532 -0.00785 0.01049
F8 0.00151 -0.00123 -0.00041
F9 -0.00178 0.00045 -0.00099
F10 0.00433 -0.00048 0.00515
F11 0.00689 0.00114 -0.00778
F12 -0.00080 0.00178 0.01972
F13 -0.00547 -0.00411 0.00554
F14 0.00396 0.00382 -0.00054
F15 0.00151 0.00071 -0.00279
F16 0.00811 -0.00414 -0.00099
F17 -0.00088 0.00083 -0.00029
F18 0.00014 -0.00230 0.00105
F19 0.00076 -0.00405 0.00710
F20 -0.00080 -0.00232 -0.00066
F21 -0.00254 0.01403 -0.00175
F22 -0.00274 -0.00405 0.00064
F23 0.00087 -0.03355 -0.00765
F24 -0.00347 0.00054 0.00164
F25 -0.00097 0.00265 0.00216
F26 -0.00050 -0.00418 0.00071
V1 0.00184 -0.00914 0.00023
V2 0.00349 0.00379 -0.00981
V3 0.06188 -0.07334 0.02000
V4 -0.00206 0.00069 -0.00021
V5 -0.00293 0.01930 0.00887
Sr1 0.00066 -0.00245 0.00080
Sr2 -0.00266 0.00266 -0.00945
Sr3 0.00211 -0.00578 0.00430

F4 moved by 0.00124 0.00560 0.01386
F1 0.00060 0.00124 0.00103
F2 -0.00232 0.00172 -0.00105
F3 -0.00225 0.00006 0.00143
F4 -0.03614 0.00715 -0.06191
F5 -0.00103 0.00005 0.00139
F6 -0.00060 -0.00021 0.00273
F7 -0.00054 -0.00080 -0.00090
F8 0.00199 0.00090 0.00109
F9 -0.00109 0.00068 0.00043
F10 0.00433 -0.00057 0.00453
F11 -0.00225 0.00102 -0.00207
F12 0.00290 -0.01245 0.02498
F13 -0.00366 -0.00298 -0.00247
F14 0.00305 0.00213 -0.00030
F15 0.00234 -0.00170 0.00557
F16 0.00760 -0.00188 0.00073
F17 -0.00051 0.00155 0.00052
F18 0.00046 -0.00071 0.00067
F19 0.00213 -0.00344 0.00075
F20 0.00252 0.00406 -0.00387
F21 0.01227 -0.00324 0.00196
F22 -0.00725 0.00352 -0.00201
F23 -0.00195 0.01217 -0.00142
F24 -0.00286 -0.00038 0.00103
F25 -0.00248 -0.00200 0.00701
F26 0.00005 -0.00002 0.00282
V1 -0.00082 -0.00325 -0.00945
V2 0.00251 0.00800 -0.00204
V3 0.03374 -0.00908 0.03673
V4 -0.00190 -0.00406 -0.00527
V5 -0.00350 -0.00288 -0.00077
Sr1 -0.00509 0.00788 0.00814
Sr2 -0.00250 0.00231 -0.00675
Sr3 0.00231 -0.00483 -0.00323

F4 moved by -0.00124 -0.00560 -0.01386
F1 0.00194 0.00052 -0.00237
F2 -0.00430 0.00325 -0.00584
F3 -0.00231 -0.00126 0.00038
F4 0.04017 -0.01067 0.06422
F5 0.00052 -0.00320 -0.00469
F6 0.00023 -0.00137 0.00164
F7 -0.00476 0.00509 -0.00064
F8 0.00140 -0.00004 0.00043
F9 -0.00195 0.00036 -0.00212
F10 0.00244 0.00085 -0.00032
F11 0.00132 -0.00053 0.00293
F12 -0.00384 0.00995 -0.02037
F13 -0.00026 0.00157 -0.00258
F14 0.00404 0.00383 -0.00232
F15 0.00242 -0.00264 -0.00159
F16 0.00812 -0.00364 -0.00004
F17 -0.00142 -0.00132 -0.00045
F18 0.00068 -0.00008 -0.00017
F19 0.00129 0.00409 -0.00281
F20 0.00054 0.00105 -0.00082
F21 -0.01373 0.00119 -0.00283
F22 -0.00433 -0.00075 0.00039
F23 0.00212 -0.01222 0.00127
F24 -0.00124 0.00020 -0.00235
F25 0.00122 0.00209 -0.00461
F26 0.00029 0.00052 0.00169
V1 -0.00141 0.00082 0.01259
V2 -0.00076 -0.00331 0.00912
V3 -0.02812 0.00593 -0.03593
V4 -0.00202 0.00025 0.00059
V5 -0.00355 0.00879 0.00141
Sr1 0.00515 -0.00654 -0.00844
Sr2 -0.00193 -0.00128 -0.00168
Sr3 0.00209 -0.00153 0.00634

F5 moved by 0.01500 0.00000 -0.00003
F1 0.00069 0.00313 -0.00062
F2 0.00600 -0.00940 -0.00532
F3 0.00087 0.00050 -0.00081
F4 0.00139 -0.00128 -0.00004
F5 -0.05772 0.03229 0.06696
F6 0.00021 -0.00021 0.00238
F7 -0.00232 0.00188 -0.00151
F8 0.00143 0.00067 0.00091
F9 0.00253 -0.00237 0.00267
F10 0.00355 -0.00025 0.00315
F11 0.00109 0.00021 -0.00336
F12 0.00031 -0.00742 -0.00641
F13 -0.00202 -0.00079 -0.00284
F14 -0.00124 0.00899 0.00638
F15 -0.00144 0.00024 0.00265
F16 0.00600 -0.00164 -0.00091
F17 0.00920 0.00629 -0.01143
F18 0.00070 -0.00080 0.00044
F19 0.00171 0.00027 -0.00129
F20 0.00204 0.00322 -0.00317
F21 -0.00086 -0.00104 -0.00123
F22 -0.00617 0.00180 -0.00137
F23 -0.00036 -0.00116 -0.00149
F24 -0.00164 -0.00160 0.00011
F25 -0.00023 -0.00117 0.00118
F26 0.00024 0.00038 0.00296
V1 0.04217 -0.02300 -0.05310
V2 0.00052 0.00421 0.00277
V3 0.00081 -0.00121 0.00849
V4 -0.00563 -0.00717 -0.00446
V5 -0.00318 0.00090 0.00294
Sr1 0.00010 -0.00034 0.00157
Sr2 -0.00321 0.00295 -0.00527
Sr3 0.00450 -0.00714 -0.00088

F5 moved by -0.01500 0.00000 0.00003
F1 0.00180 -0.00139 -0.00069
F2 -0.01242 0.01414 -0.00158
F3 -0.00547 -0.00172 0.00268
F4 0.00190 -0.00192 0.00187
F5 0.05775 -0.03528 -0.06942
F6 -0.00057 -0.00137 0.00197
F7 -0.00299 0.00233 -0.00008
F8 0.00196 0.00018 0.00061
F9 -0.00561 0.00347 -0.00440
F10 0.00322 0.00052 0.00107
F11 -0.00189 0.00026 0.00396
F12 -0.00161 0.00552 0.01071
F13 -0.00191 -0.00062 -0.00224
F14 0.00842 -0.00303 -0.00912
F15 0.00623 -0.00467 0.00122
F16 0.00971 -0.00388 0.00158
F17 -0.01088 -0.00598 0.01106
F18 0.00043 0.00002 0.00006
F19 0.00171 0.00031 -0.00075
F20 0.00101 0.00187 -0.00150
F21 -0.00101 -0.00083 0.00034
F22 -0.00540 0.00096 -0.00023
F23 0.00047 0.00113 0.00121
F24 -0.00248 0.00143 -0.00143
F25 -0.00110 0.00124 0.00146
F26 0.00008 0.00009 0.00154
V1 -0.04540 0.02050 0.05582
V2 0.00129 0.00056 0.00428
V3 0.00606 -0.00263 -0.00650
V4 0.00178 0.00330 -0.00020
V5 -0.00382 0.00509 -0.00231
Sr1 0.00007 0.00152 -0.00181
Sr2 -0.00125 -0.00193 -0.00317
Sr3 -0.00007 0.00079 0.00405

F5 moved by 0.00243 0.01480 0.00000
F1 0.00807 0.01071 -0.00930
F2 -0.01504 0.01213 -0.00282
F3 -0.00384 -0.00365 0.00372
F4 0.00218 -0.00225 0.00273
F5 0.02323 -0.10781 -0.09855
F6 0.00112 -0.00122 0.00031
F7 -0.00282 0.00274 0.00086
F8 -0.00029 0.00055 -0.00093
F9 -0.00463 0.00379 -0.00495
F10 0.00211 0.00226 -0.00051
F11 -0.00321 0.00029 0.00741
F12 -0.01002 0.00393 0.01949
F13 -0.00198 -0.00032 -0.00222
F14 0.00885 0.01725 0.01125
F15 0.00578 -0.01110 0.00561
F16 0.01004 -0.00569 0.00331
F17 0.00094 -0.00848 -0.00678
F18 0.00129 0.00353 -0.00093
F19 0.00150 0.00073 -0.00079
F20 0.00103 0.00161 -0.00155
F21 -0.00089 -0.00131 0.00073
F22 -0.00499 0.00048 -0.00003
F23 0.00084 0.00187 0.00195
F24 -0.00286 0.00320 -0.00171
F25 -0.00128 0.00420 0.00211
F26 -0.00013 -0.00012 0.00058
V1 -0.01113 0.07111 0.06653
V2 0.00260 -0.00466 0.00587
V3 0.00767 -0.00284 -0.01266
V4 -0.00507 -0.00258 0.01166
V5 -0.00505 0.00792 -0.00385
Sr1 -0.00006 0.00319 -0.00210
Sr2 -0.00251 -0.01011 -0.00283
Sr3 -0.00142 0.01061 0.00840

F5 moved by -0.00243 -0.01480 0.00000
F1 -0.00532 -0.00859 0.00776
F2 0.00865 -0.00728 -0.00398
F3 -0.00073 0.00242 -0.00194
F4 0.00110 -0.00094 -0.00090
F5 -0.02436 0.10423 0.09789
F6 -0.00146 -0.00038 0.00404
F7 -0.00249 0.00147 -0.00246
F8 0.00365 0.00029 0.00242
F9 0.00154 -0.00272 0.00321
F10 0.00465 -0.00197 0.00473
F11 0.00240 0.00019 -0.00678
F12 0.00882 -0.00579 -0.01532
F13 -0.00194 -0.00108 -0.00285
F14 -0.00188 -0.01168 -0.01437
F15 -0.00093 0.00668 -0.00163
F16 0.00568 0.00014 -0.00264
F17 -0.00285 0.00856 0.00685
F18 -0.00015 -0.00431 0.00142
F19 0.00191 -0.00014 -0.00124
F20 0.00202 0.00349 -0.00314
F21 -0.00096 -0.00054 -0.00161
F22 -0.00658 0.00227 -0.00159
F23 -0.00074 -0.00192 -0.00225
F24 -0.00127 -0.00335 0.00040
F25 -0.00007 -0.00410 0.00053
F26 0.00046 0.00062 0.00392
V1 0.00969 -0.07381 -0.06633
V2 -0.00079 0.00934 0.00115
V3 -0.00079 -0.00103 0.01465
V4 0.00108 -0.00106 -0.01616
V5 -0.00198 -0.00196 0.00455
Sr1 0.00023 -0.00201 0.00184
Sr2 -0.00192 0.01112 -0.00562
Sr3 0.00537 -0.01619 -0.00450

F5 moved by 0.00124 0.00560 0.01386
F1 0.00659 0.00466 -0.01043
F2 -0.01690 0.01599 -0.01007
F3 -0.00506 -0.00417 0.00741
F4 0.00232 -0.00218 0.00470
F5 0.06717 -0.13904 -0.22954
F6 0.00056 -0.00204 0.00185
F7 -0.00299 0.00326 0.00234
F8 -0.00016 -0.00071 -0.00031
F9 -0.00460 0.00218 -0.00725
F10 0.00145 0.00163 -0.00241
F11 -0.00518 0.00089 0.01211
F12 -0.01308 0.01168 0.03142
F13 -0.00145 -0.00098 -0.00100
F14 0.01399 0.02166 0.00240
F15 0.00817 -0.01328 0.02560
F16 0.01471 -0.00723 0.01377
F17 -0.00950 -0.01360 -0.00011
F18 0.00105 0.00225 -0.00109
F19 0.00126 0.00021 0.00028
F20 -0.00062 -0.00098 0.00176
F21 -0.00001 -0.00002 0.00274
F22 -0.00298 -0.00129 0.00252
F23 0.00257 0.00566 0.00596
F24 -0.00260 0.00392 -0.00361
F25 -0.00175 0.00511 0.00205
F26 0.00059 -0.00313 0.00157
V1 -0.05038 0.09881 0.17246
V2 0.00268 -0.00099 0.00646
V3 0.01012 -0.00712 -0.02535
V4 -0.00300 0.00579 0.01140
V5 -0.01087 0.01304 -0.01821
Sr1 -0.00008 0.00672 -0.00987
Sr2 -0.00246 -0.01048 0.00000
Sr3 0.00047 0.00375 0.01052

F5 moved by -0.00124 -0.00560 -0.01386
F1 -0.00411 -0.00301 0.00914
F2 0.01042 -0.01116 0.00332
F3 0.00051 0.00294 -0.00566
F4 0.00095 -0.00100 -0.00291
F5 -0.07385 0.14467 0.24039
F6 -0.00096 0.00047 0.00258
F7 -0.00229 0.00089 -0.00391
F8 0.00360 0.00156 0.00188
F9 0.00160 -0.00123 0.00558
F10 0.00529 -0.00133 0.00659
F11 0.00441 -0.00042 -0.01155
F12 0.01206 -0.01385 -0.02769
F13 -0.00250 -0.00041 -0.00412
F14 -0.00719 -0.01611 -0.00494
F15 -0.00369 0.00943 -0.02228
F16 0.00109 0.00163 -0.01276
F17 0.00754 0.01395 0.00049
F18 0.00007 -0.00310 0.00163
F19 0.00217 0.00039 -0.00234
F20 0.00367 0.00606 -0.00644
F21 -0.00186 -0.00182 -0.00363
F22 -0.00857 0.00404 -0.00415
F23 -0.00247 -0.00575 -0.00628
F24 -0.00152 -0.00406 0.00226
F25 0.00039 -0.00501 0.00057
F26 -0.00028 0.00361 0.00288
V1 0.05531 -0.11138 -0.18446
V2 -0.00083 0.00564 0.00071
V3 -0.00337 0.00330 0.02754
V4 -0.00086 -0.00941 -0.01636
V5 0.00374 -0.00696 0.01899
Sr1 0.00028 -0.00564 0.00968
Sr2 -0.00197 0.01160 -0.00850
Sr3 0.00325 -0.00859 -0.00617

F6 moved by 0.01500 0.00000 -0.00003
F1 0.01693 -0.00170 -0.01337
F2 -0.00245 0.00225 -0.00323
F3 -0.00139 0.00087 -0.00106
F4 0.00305 -0.00376 0.00120
F5 0.00013 -0.00032 -0.00136
F6 -0.12114 0.03160 0.12871
F7 -0.00201 0.00145 0.00076
F8 0.04650 -0.00630 0.00173
F9 -0.00671 0.00108 0.00458
F10 0.00209 -0.00036 -0.00129
F11 -0.00012 0.00011 -0.00069
F12 -0.00126 -0.00096 0.00429
F13 -0.00338 -0.00118 -0.00554
F14 0.00372 0.00250 -0.00093
F15 0.00735 -0.00639 0.00713
F16 0.00674 -0.00166 -0.00079
F17 0.00185 0.01319 -0.00645
F18 -0.00370 -0.01073 -0.00183
F19 0.00383 -0.00044 -0.00584
F20 0.00361 0.00277 0.00000
F21 -0.00294 -0.00423 -0.00033
F22 -0.00836 0.00415 -0.00506
F23 -0.00020 0.00025 -0.00023
F24 -0.00074 -0.00097 -0.00276
F25 -0.00104 -0.00116 -0.00006
F26 -0.00025 -0.00083 0.00098
V1 -0.00737 -0.00317 -0.00375
V2 0.00066 0.00512 0.01249
V3 0.00359 0.00087 -0.00106
V4 0.05837 -0.01475 -0.10436
V5 0.00049 -0.00071 0.00638
Sr1 0.00777 -0.00524 -0.00884
Sr2 -0.00434 0.00352 -0.00622
Sr3 0.00076 -0.00492 0.00685

F6 moved by -0.01500 0.00000 0.00003
F1 -0.01457 0.00350 0.01219
F2 -0.00416 0.00272 -0.00366
F3 -0.00316 -0.00207 0.00284
F4 0.00028 0.00052 0.00062
F5 -0.00065 -0.00282 -0.00192
F6 0.12126 -0.03370 -0.12902
F7 -0.00330 0.00275 -0.00235
F8 -0.04346 0.00745 0.00024
F9 0.00341 -0.00005 -0.00635
F10 0.00469 0.00064 0.00549
F11 -0.00066 0.00037 0.00125
F12 0.00004 -0.00098 -0.00013
F13 -0.00056 -0.00023 0.00045
F14 0.00337 0.00346 -0.00168
F15 -0.00247 0.00194 -0.00319
F16 0.00897 -0.00386 0.00148
F17 -0.00363 -0.01287 0.00651
F18 0.00496 0.00989 0.00229
F19 -0.00037 0.00102 0.00371
F20 -0.00056 0.00237 -0.00475
F21 0.00106 0.00242 -0.00054
F22 -0.00325 -0.00136 0.00340
F23 0.00031 -0.00031 -0.00005
F24 -0.00337 0.00077 0.00143
F25 -0.00028 0.00121 0.00269
F26 0.00058 0.00131 0.00353
V1 0.00510 0.00066 0.00688
V2 0.00109 -0.00032 -0.00538
V3 0.00322 -0.00469 0.00312
V4 -0.06297 0.01160 0.10471
V5 -0.00749 0.00666 -0.00573
Sr1 -0.00696 0.00592 0.00792
Sr2 -0.00005 -0.00250 -0.00227
Sr3 0.00365 -0.00147 -0.00368

F6 moved by 0.00243 0.01480 0.00000
F1 -0.00049 0.00022 0.00144
F2 -0.00428 0.00437 -0.00408
F3 -0.00228 -0.00050 0.00065
F4 0.00139 -0.00053 0.00105
F5 0.00037 -0.00187 -0.00277
F6 0.01188 -0.04298 -0.01346
F7 -0.00368 0.00507 -0.00243
F8 0.00355 -0.00631 -0.00050
F9 0.00029 -0.00394 0.00264
F10 0.00396 0.00040 0.00399
F11 -0.00067 0.00080 0.00095
F12 -0.00060 0.00036 0.00226
F13 -0.00129 -0.00072 -0.00093
F14 0.00481 0.00536 -0.00142
F15 0.00029 0.00036 -0.00003
F16 0.00768 -0.00265 0.00015
F17 0.00599 0.00774 -0.01326
F18 -0.00582 0.01200 0.01320
F19 0.00110 0.00041 0.00056
F20 0.00032 0.00086 -0.00307
F21 0.00039 0.00875 0.00216
F22 -0.00594 0.00125 -0.00234
F23 0.00056 0.00152 -0.00019
F24 -0.00249 0.00019 0.00054
F25 -0.00063 0.00013 0.00176
F26 0.00013 0.00020 0.00218
V1 -0.00255 -0.00855 0.00450
V2 0.00071 0.00210 -0.00052
V3 0.00232 -0.01092 0.00070
V4 -0.00499 0.02331 0.00780
V5 -0.00238 0.00267 0.00199
Sr1 -0.00645 0.00677 0.00290
Sr2 -0.00331 -0.00370 -0.00694
Sr3 0.00215 -0.00221 0.00057

F6 moved by -0.00243 -0.01480 0.00000
F1 0.00328 0.00153 -0.00302
F2 -0.00234 0.00060 -0.00281
F3 -0.00227 -0.00069 0.00112
F4 0.00188 -0.00266 0.00076
F5 -0.00089 -0.00125 -0.00050
F6 -0.01315 0.04212 0.01951
F7 -0.00162 -0.00088 0.00085
F8 0.00003 0.00712 0.00209
F9 -0.00322 0.00493 -0.00438
F10 0.00280 -0.00014 0.00021
F11 -0.00010 -0.00032 -0.00041
F12 -0.00064 -0.00230 0.00192
F13 -0.00265 -0.00070 -0.00418
F14 0.00227 0.00059 -0.00118
F15 0.00455 -0.00473 0.00394
F16 0.00803 -0.00286 0.00053
F17 -0.00811 -0.00760 0.01377
F18 0.00665 -0.01259 -0.01223
F19 0.00233 0.00016 -0.00261
F20 0.00275 0.00423 -0.00161
F21 -0.00227 -0.01095 -0.00315
F22 -0.00564 0.00151 0.00068
F23 -0.00046 -0.00158 -0.00012
F24 -0.00161 -0.00039 -0.00187
F25 -0.00071 -0.00008 0.00086
F26 0.00020 0.00027 0.00231
V1 0.00034 0.00599 -0.00142
V2 0.00109 0.00271 0.00764
V3 0.00457 0.00714 0.00140
V4 0.00196 -0.02763 -0.01479
V5 -0.00463 0.00329 -0.00125
Sr1 0.00658 -0.00549 -0.00307
Sr2 -0.00116 0.00479 -0.00157
Sr3 0.00221 -0.00420 0.00262

F6 moved by 0.00124 0.00560 0.01386
F1 -0.01372 0.00205 0.01057
F2 -0.00440 0.00300 -0.00361
F3 -0.00467 -0.00442 0.00577
F4 -0.00002 0.00168 0.00048
F5 0.00016 -0.00347 -0.00177
F6 0.12560 -0.05180 -0.23958
F7 -0.00435 0.00489 -0.00465
F8 -0.02309 0.00054 -0.01499
F9 0.01790 -0.00026 0.02165
F10 0.00556 0.00081 0.00838
F11 -0.00102 0.00058 0.00235
F12 0.00107 -0.00104 -0.00262
F13 0.00093 0.00048 0.00432
F14 0.00361 0.00441 -0.00172
F15 -0.00112 0.00038 -0.00480
F16 0.01058 -0.00608 0.00360
F17 -0.00774 -0.01845 0.00050
F18 -0.00335 0.02068 0.00385
F19 -0.00121 0.00177 0.00570
F20 0.00398 -0.00508 0.00797
F21 0.00152 0.01127 0.00045
F22 -0.00294 -0.00308 0.00581
F23 0.00013 -0.00093 -0.00050
F24 -0.00446 0.00240 0.00458
F25 -0.00029 0.00249 0.00427
F26 0.00093 0.00302 0.00540
V1 0.00551 0.00104 0.00824
V2 0.00074 -0.00407 -0.01507
V3 0.00238 -0.01069 0.00550
V4 -0.09669 0.03921 0.20619
V5 -0.00613 0.01435 -0.01593
Sr1 -0.00390 0.00182 0.00398
Sr2 -0.00366 -0.00877 -0.00282
Sr3 0.00220 0.00120 -0.01142

F6 moved by -0.00124 -0.00560 -0.01386
F1 0.01504 0.00015 -0.01029
F2 -0.00225 0.00201 -0.00332
F3 0.00011 0.00322 -0.00399
F4 0.00334 -0.00493 0.00137
F5 -0.00071 0.00026 -0.00160
F6 -0.11611 0.04896 0.23011
F7 -0.00090 -0.00079 0.00312
F8 0.02778 -0.00006 0.01677
F9 -0.02159 0.00133 -0.02356
F10 0.00125 -0.00048 -0.00411
F11 0.00023 -0.00012 -0.00175
F12 -0.00231 -0.00088 0.00682
F13 -0.00487 -0.00189 -0.00942
F14 0.00349 0.00157 -0.00092
F15 0.00582 -0.00454 0.00859
F16 0.00512 0.00057 -0.00291
F17 0.00594 0.01871 -0.00067
F18 0.00454 -0.02064 -0.00320
F19 0.00462 -0.00118 -0.00774
F20 -0.00108 0.01033 -0.01275
F21 -0.00339 -0.01334 -0.00133
F22 -0.00863 0.00592 -0.00750
F23 -0.00002 0.00088 0.00025
F24 0.00034 -0.00259 -0.00596
F25 -0.00100 -0.00243 -0.00161
F26 -0.00059 -0.00250 -0.00090
V1 -0.00767 -0.00377 -0.00479
V2 0.00099 0.00879 0.02212
V3 0.00443 0.00703 -0.00356
V4 0.08265 -0.04249 -0.19814
V5 -0.00087 -0.00849 0.01657
Sr1 0.00466 -0.00110 -0.00491
Sr2 -0.00064 0.00997 -0.00533
Sr3 0.00233 -0.00751 0.01458

F7 moved by 0.01500 0.00000 -0.00003
F1 0.00123 0.00025 0.00063
F2 -0.00441 0.00357 -0.00445
F3 -0.00219 -0.00019 0.00134
F4 0.01544 -0.01195 0.00622
F5 0.00008 -0.00179 -0.00196
F6 0.00046 -0.00193 0.00073
F7 -0.11875 0.09436 -0.06287
F8 0.00374 -0.00280 0.00147
F9 -0.00151 -0.00035 0.00013
F10 0.00443 -0.00006 0.00423
F11 -0.00535 0.00007 0.00757
F12 0.02307 -0.01759 -0.01591
F13 -0.00161 -0.00134 -0.00097
F14 0.00814 0.00753 0.00138
F15 0.00284 -0.00298 0.00017
F16 0.00849 -0.00225 0.00085
F17 -0.00109 -0.00108 -0.00016
F18 0.00154 -0.00140 0.00042
F19 0.00119 -0.00023 0.00015
F20 0.00243 0.00260 -0.00368
F21 -0.00671 -0.00377 -0.00201
F22 -0.00693 0.00205 -0.00147
F23 0.01581 0.00754 0.01492
F24 -0.00333 -0.00034 0.00216
F25 -0.00076 -0.00057 0.00238
F26 0.00031 0.00090 0.00292
V1 -0.00564 -0.00158 0.00958
V2 0.00126 0.00343 -0.00188
V3 0.07512 -0.07621 0.05958
V4 -0.00416 0.00252 -0.00369
V5 -0.00492 -0.00305 -0.00172
Sr1 -0.00073 0.00621 0.00179
Sr2 0.00007 0.00335 -0.01592
Sr3 0.00249 -0.00302 -0.00186

F7 moved by -0.01500 0.00000 0.00003
F1 0.00129 0.00151 -0.00195
F2 -0.00219 0.00138 -0.00244
F3 -0.00235 -0.00100 0.00045
F4 -0.01238 0.00879 -0.00425
F5 -0.00060 -0.00134 -0.00131
F6 -0.00082 0.00035 0.00363
F7 0.11609 -0.09507 0.06477
F8 -0.00033 0.00364 0.00006
F9 -0.00152 0.00138 -0.00182
F10 0.00234 0.00032 -0.00001
F11 0.00460 0.00020 -0.00654
F12 -0.02480 0.01625 0.02029
F13 -0.00232 -0.00008 -0.00414
F14 -0.00104 -0.00155 -0.00393
F15 0.00195 -0.00135 0.00371
F16 0.00721 -0.00327 -0.00019
F17 -0.00083 0.00132 0.00023
F18 -0.00039 0.00060 0.00011
F19 0.00223 0.00081 -0.00219
F20 0.00064 0.00249 -0.00102
F21 0.00499 0.00181 0.00128
F22 -0.00462 0.00070 -0.00013
F23 -0.01600 -0.00776 -0.01564
F24 -0.00077 0.00015 -0.00347
F25 -0.00057 0.00062 0.00025
F26 0.00002 -0.00043 0.00157
V1 0.00336 -0.00093 -0.00649
V2 0.00054 0.00136 0.00896
V3 -0.07013 0.07703 -0.06150
V4 0.00022 -0.00632 -0.00100
V5 -0.00219 0.00907 0.00246
Sr1 0.00092 -0.00506 -0.00199
Sr2 -0.00440 -0.00227 0.00736
Sr3 0.00191 -0.00338 0.00494

F7 moved by 0.00243 0.01480 0.00000
F1 0.00157 0.00218 -0.00271
F2 -0.00161 0.00069 -0.00222
F3 -0.00290 -0.00163 0.00134
F4 -0.01537 0.01001 -0.00486
F5 -0.00042 -0.00095 -0.00069
F6 -0.00073 0.00210 0.00381
F7 0.07431 -0.12833 0.07264
F8 -0.00142 0.00520 -0.00036
F9 -0.00194 0.00192 -0.00255
F10 0.00188 0.00032 -0.00097
F11 0.00110 0.00170 -0.01557
F12 -0.01354 0.00062 0.01475
F13 -0.00330 0.00072 -0.00605
F14 0.00205 0.00000 0.00016
F15 0.00321 -0.00168 0.00472
F16 0.00908 -0.00405 0.00121
F17 -0.00031 0.00369 0.00034
F18 0.00246 0.00307 -0.00208
F19 0.00243 0.00125 -0.00276
F20 0.00115 0.00363 -0.00106
F21 0.00247 0.02195 -0.00254
F22 -0.00445 0.00195 0.00075
F23 0.00329 -0.00747 0.00400
F24 -0.00021 0.00020 -0.00458
F25 -0.00069 0.00060 -0.00026
F26 0.00042 0.00120 0.00250
V1 -0.00151 -0.00145 -0.00773
V2 0.00102 -0.00009 0.01221
V3 -0.05273 0.10172 -0.06784
V4 -0.00002 -0.01267 0.00100
V5 -0.00514 0.00450 -0.00476
Sr1 -0.00037 -0.01182 -0.00154
Sr2 -0.00153 0.00361 0.00501
Sr3 0.00180 -0.00273 0.00676

F7 moved by -0.00243 -0.01480 0.00000
F1 0.00095 -0.00043 0.00140
F2 -0.00502 0.00429 -0.00469
F3 -0.00166 0.00044 0.00047
F4 0.01824 -0.01265 0.00685
F5 -0.00009 -0.00222 -0.00262
F6 0.00034 -0.00370 0.00059
F7 -0.07496 0.12902 -0.07027
F8 0.00488 -0.00442 0.00193
F9 -0.00108 -0.00089 0.00089
F10 0.00490 -0.00004 0.00519
F11 -0.00179 -0.00148 0.01633
F12 0.01225 -0.00267 -0.01076
F13 -0.00063 -0.00214 0.00094
F14 0.00503 0.00596 -0.00278
F15 0.00160 -0.00270 -0.00084
F16 0.00663 -0.00145 -0.00052
F17 -0.00163 -0.00352 -0.00026
F18 -0.00136 -0.00386 0.00262
F19 0.00099 -0.00066 0.00070
F20 0.00194 0.00150 -0.00366
F21 -0.00463 -0.02315 0.00141
F22 -0.00717 0.00083 -0.00241
F23 -0.00296 0.00755 -0.00407
F24 -0.00390 -0.00039 0.00328
F25 -0.00064 -0.00054 0.00288
F26 -0.00009 -0.00069 0.00201
V1 -0.00069 -0.00095 0.01098
V2 0.00077 0.00483 -0.00513
V3 0.05539 -0.10287 0.06576
V4 -0.00390 0.00894 -0.00578
V5 -0.00190 0.00129 0.00540
Sr1 0.00055 0.01301 0.00134
Sr2 -0.00291 -0.00267 -0.01348
Sr3 0.00259 -0.00362 -0.00368

F7 moved by 0.00124 0.00560 0.01386
F1 0.00159 -0.00018 0.00044
F2 -0.00416 0.00388 -0.00273
F3 -0.00285 -0.00063 0.00296
F4 0.01413 -0.01120 0.00239
F5 -0.00097 0.00033 0.00122
F6 0.00107 -0.00150 -0.00056
F7 -0.03595 0.03180 -0.07902
F8 0.00200 -0.00097 -0.00080
F9 -0.00178 -0.00058 0.00023
F10 0.00542 -0.00034 0.00616
F11 -0.00122 -0.00643 0.01202
F12 -0.01326 0.00787 -0.00181
F13 -0.00111 -0.00126 -0.00022
F14 0.00897 0.00794 0.00273
F15 0.00117 -0.00005 -0.00028
F16 0.00829 -0.00199 0.00202
F17 -0.00042 0.00089 -0.00017
F18 -0.00041 -0.00347 0.00052
F19 0.00090 0.00006 0.00061
F20 0.00218 0.00401 -0.00324
F21 -0.00307 -0.00146 -0.00705
F22 -0.00596 0.00282 -0.00036
F23 0.01493 0.00635 0.01024
F24 -0.00426 -0.00058 0.00403
F25 -0.00064 -0.00132 0.00298
F26 0.00065 0.00244 0.00441
V1 -0.00259 -0.00967 -0.00072
V2 0.00087 0.00338 -0.00580
V3 0.02253 -0.02694 0.05859
V4 -0.00286 0.00169 -0.00018
V5 -0.00449 -0.00559 -0.00736
Sr1 -0.00057 0.00194 0.00407
Sr2 -0.00105 0.00108 0.00066
Sr3 0.00297 -0.00235 -0.00593

F7 moved by -0.00124 -0.00560 -0.01386
F1 0.00097 0.00191 -0.00177
F2 -0.00249 0.00112 -0.00419
F3 -0.00170 -0.00057 -0.00115
F4 -0.01090 0.00795 -0.00086
F5 0.00046 -0.00347 -0.00451
F6 -0.00142 -0.00010 0.00489
F7 0.03094 -0.02797 0.07624
F8 0.00140 0.00180 0.00230
F9 -0.00127 0.00160 -0.00192
F10 0.00137 0.00061 -0.00190
F11 0.00025 0.00728 -0.01169
F12 0.01199 -0.00985 0.00566
F13 -0.00281 -0.00015 -0.00483
F14 -0.00171 -0.00184 -0.00520
F15 0.00359 -0.00427 0.00410
F16 0.00742 -0.00353 -0.00132
F17 -0.00151 -0.00066 0.00023
F18 0.00154 0.00266 -0.00002
F19 0.00251 0.00053 -0.00263
F20 0.00087 0.00109 -0.00144
F21 0.00113 -0.00065 0.00606
F22 -0.00562 -0.00006 -0.00127
F23 -0.01520 -0.00625 -0.01068
F24 0.00011 0.00040 -0.00527
F25 -0.00069 0.00137 -0.00034
F26 -0.00032 -0.00194 0.00010
V1 0.00033 0.00708 0.00401
V2 0.00093 0.00140 0.01276
V3 -0.01541 0.02350 -0.05520
V4 -0.00107 -0.00544 -0.00442
V5 -0.00255 0.01150 0.00799
Sr1 0.00079 -0.00074 -0.00429
Sr2 -0.00330 -0.00036 -0.00842
Sr3 0.00142 -0.00401 0.00901

F8 moved by 0.01500 0.00000 -0.00003
F1 -0.01169 0.00463 0.02372
F2 -0.00348 0.00211 -0.00388
F3 -0.00309 -0.00176 0.00229
F4 0.00151 -0.00138 0.00116
F5 -0.00056 -0.00356 -0.00289
F6 0.04554 -0.00663 -0.02851
F7 -0.00058 -0.00145 0.00079
F8 -0.16161 0.00300 -0.08183
F9 0.01470 0.00147 0.01009
F10 0.00401 0.00105 0.00398
F11 -0.00076 0.00000 0.00177
F12 -0.00038 -0.00098 0.00103
F13 -0.00115 -0.00046 -0.00112
F14 0.00213 0.00178 -0.00182
F15 0.00043 0.00716 -0.00233
F16 0.00850 -0.00357 0.00125
F17 -0.00316 -0.00733 0.00138
F18 0.01203 0.01566 0.00913
F19 0.00033 0.00073 0.00137
F20 -0.00079 0.00200 -0.00168
F21 -0.00073 -0.00210 -0.00113
F22 -0.00448 0.00072 0.00023
F23 0.00020 0.00004 0.00029
F24 -0.00233 0.00133 -0.00067
F25 -0.00010 0.00130 0.00265
F26 0.00041 0.00118 0.00304
V1 0.00512 0.00090 0.00844
V2 0.00042 -0.00035 -0.00116
V3 0.00190 0.00121 -0.00037
V4 0.10297 -0.01959 0.06190
V5 -0.00370 0.00455 -0.00346
Sr1 -0.00352 -0.00332 -0.00420
Sr2 -0.00174 0.00272 0.00394
Sr3 0.00368 -0.00110 -0.00332

F8 moved by -0.01500 0.00000 0.00003
F1 0.01278 -0.00246 -0.02340
F2 -0.00316 0.00288 -0.00304
F3 -0.00148 0.00053 -0.00048
F4 0.00178 -0.00182 0.00067
F5 -0.00002 0.00034 -0.00045
F6 -0.04438 0.00457 0.03013
F7 -0.00466 0.00560 -0.00235
F8 0.15813 -0.00080 0.07723
F9 -0.01889 -0.00021 -0.01231
F10 0.00282 -0.00072 0.00034
F11 -0.00003 0.00046 -0.00119
F12 -0.00085 -0.00095 0.00314
F13 -0.00277 -0.00095 -0.00395
F14 0.00496 0.00419 -0.00083
F15 0.00443 -0.01128 0.00610
F16 0.00722 -0.00196 -0.00054
F17 0.00133 0.00765 -0.00132
F18 -0.01048 -0.01571 -0.00811
F19 0.00308 -0.00014 -0.00338
F20 0.00370 0.00307 -0.00285
F21 -0.00116 0.00014 0.00021
F22 -0.00712 0.00207 -0.00189
F23 -0.00011 -0.00010 -0.00057
F24 -0.00180 -0.00152 -0.00070
F25 -0.00118 -0.00123 0.00002
F26 -0.00008 -0.00066 0.00148
V1 -0.00723 -0.00351 -0.00492
V2 0.00129 0.00507 0.00811
V3 0.00495 -0.00495 0.00241
V4 -0.09914 0.01325 -0.05972
V5 -0.00321 0.00143 0.00405
Sr1 0.00317 0.00434 0.00377
Sr2 -0.00274 -0.00148 -0.01208
Sr3 0.00089 -0.00521 0.00645

F8 moved by 0.00243 0.01480 0.00000
F1 0.00146 -0.00453 0.00007
F2 -0.00592 0.00629 -0.00451
F3 -0.00231 -0.00073 0.00079
F4 0.00015 0.00034 0.00080
F5 -0.00007 -0.00177 -0.00309
F6 0.00021 -0.00727 0.00068
F7 -0.00553 0.00689 -0.00391
F8 -0.02172 -0.05307 -0.00629
F9 -0.00176 -0.00614 0.00036
F10 0.00420 0.00028 0.00395
F11 -0.00044 0.00068 -0.00002
F12 -0.00157 0.00107 0.00339
F13 -0.00118 -0.00055 -0.00105
F14 0.00625 0.00775 -0.00180
F15 0.00403 0.02072 -0.00555
F16 0.00795 -0.00292 0.00019
F17 -0.00337 -0.00012 -0.00316
F18 0.01813 0.00150 0.01121
F19 0.00047 0.00055 0.00110
F20 0.00130 0.00062 -0.00289
F21 0.00024 0.00158 0.00002
F22 -0.00524 0.00036 -0.00044
F23 0.00014 0.00019 -0.00084
F24 -0.00305 -0.00050 0.00151
F25 -0.00070 0.00004 0.00161
F26 0.00020 0.00039 0.00230
V1 0.00338 -0.01517 0.00971
V2 0.00148 0.00182 -0.00066
V3 0.00628 -0.00945 0.00268
V4 0.00000 0.04286 -0.00167
V5 -0.00396 0.00421 0.00118
Sr1 0.00079 0.00570 -0.00082
Sr2 -0.00187 0.00049 -0.00658
Sr3 0.00208 -0.00216 0.00178

F8 moved by -0.00243 -0.01480 0.00000
F1 0.00098 0.00632 -0.00164
F2 -0.00069 -0.00133 -0.00237
F3 -0.00225 -0.00046 0.00100
F4 0.00313 -0.00354 0.00100
F5 -0.00046 -0.00132 -0.00016
F6 -0.00078 0.00574 0.00377
F7 0.00018 -0.00264 0.00228
F8 0.02630 0.05409 0.00833
F9 -0.00151 0.00719 -0.00217
F10 0.00258 -0.00002 0.00028
F11 -0.00033 -0.00020 0.00056
F12 0.00036 -0.00302 0.00076
F13 -0.00276 -0.00086 -0.00405
F14 0.00084 -0.00179 -0.00079
F15 0.00056 -0.02596 0.00961
F16 0.00777 -0.00260 0.00050
F17 0.00158 0.00046 0.00327
F18 -0.01638 -0.00222 -0.01035
F19 0.00296 0.00004 -0.00316
F20 0.00173 0.00446 -0.00175
F21 -0.00211 -0.00343 -0.00091
F22 -0.00634 0.00240 -0.00118
F23 -0.00004 -0.00026 0.00054
F24 -0.00106 0.00029 -0.00281
F25 -0.00064 0.00000 0.00101
F26 0.00013 0.00009 0.00221
V1 -0.00569 0.01266 -0.00672
V2 0.00031 0.00299 0.00773
V3 0.00057 0.00559 -0.00054
V4 -0.00469 -0.04645 -0.00371
V5 -0.00307 0.00178 -0.00050
Sr1 -0.00074 -0.00477 0.00025
Sr2 -0.00270 0.00097 -0.00165
Sr3 0.00231 -0.00424 0.00142

F8 moved by 0.00124 0.00560 0.01386
F1 0.01176 -0.00161 0.03484
F2 -0.00529 0.00474 -0.00425
F3 -0.00398 -0.00324 0.00402
F4 0.00018 0.00038 0.00078
F5 -0.00005 -0.00328 -0.00270
F6 0.00157 -0.00472 -0.01421
F7 -0.00303 0.00262 -0.00304
F8 -0.08630 -0.01406 -0.11369
F9 0.00477 -0.00221 0.01124
F10 0.00516 0.00089 0.00615
F11 -0.00074 0.00021 0.00155
F12 -0.00013 -0.00060 0.00006
F13 -0.00004 0.00008 0.00147
F14 0.00509 0.00597 -0.00200
F15 0.00166 0.00832 -0.00660
F16 0.00943 -0.00494 0.00243
F17 -0.00280 -0.00568 -0.00300
F18 0.01266 0.00733 0.00253
F19 -0.00097 0.00137 0.00387
F20 -0.00489 -0.00179 0.00856
F21 0.00025 0.00097 -0.00107
F22 -0.00417 -0.00024 0.00117
F23 -0.00026 -0.00099 -0.00053
F24 -0.00400 0.00113 0.00302
F25 -0.00008 0.00184 0.00364
F26 0.00054 0.00243 0.00443
V1 0.00379 -0.00542 0.01034
V2 0.00129 -0.00270 -0.00837
V3 0.00438 -0.00425 0.00327
V4 0.05815 0.00897 0.06871
V5 -0.00203 0.00980 -0.00935
Sr1 -0.00174 -0.00064 -0.00041
Sr2 -0.00327 -0.00113 0.00343
Sr3 0.00316 0.00037 -0.00628

F8 moved by -0.00124 -0.00560 -0.01386
F1 -0.00883 0.00320 -0.03508
F2 -0.00135 0.00026 -0.00265
F3 -0.00057 0.00206 -0.00225
F4 0.00315 -0.00362 0.00105
F5 -0.00046 0.00015 -0.00061
F6 -0.00207 0.00310 0.01900
F7 -0.00225 0.00153 0.00150
F8 0.08616 0.01597 0.11359
F9 -0.00782 0.00330 -0.01285
F10 0.00159 -0.00062 -0.00199
F11 -0.00004 0.00026 -0.00097
F12 -0.00110 -0.00134 0.00413
F13 -0.00392 -0.00149 -0.00660
F14 0.00201 0.00001 -0.00061
F15 0.00312 -0.01260 0.01054
F16 0.00627 -0.00056 -0.00175
F17 0.00091 0.00604 0.00297
F18 -0.01135 -0.00806 -0.00206
F19 0.00444 -0.00079 -0.00598
F20 0.00810 0.00699 -0.01352
F21 -0.00214 -0.00285 0.00021
F22 -0.00742 0.00302 -0.00280
F23 0.00038 0.00095 0.00026
F24 -0.00010 -0.00132 -0.00436
F25 -0.00124 -0.00178 -0.00101
F26 -0.00021 -0.00196 0.00005
V1 -0.00600 0.00276 -0.00720
V2 0.00050 0.00749 0.01555
V3 0.00242 0.00049 -0.00129
V4 -0.05847 -0.01394 -0.07266
V5 -0.00503 -0.00393 0.01007
Sr1 0.00159 0.00121 -0.00064
Sr2 -0.00145 0.00281 -0.01142
Sr3 0.00121 -0.00675 0.00946

F9 moved by 0.01500 0.00000 -0.00003
F1 0.05949 -0.00579 -0.02618
F2 -0.00340 0.00306 -0.00394
F3 -0.00363 -0.00211 0.00245
F4 0.00157 -0.00132 0.00126
F5 0.00376 -0.00538 -0.00381
F6 -0.00479 0.00180 0.02208
F7 -0.00264 0.00166 -0.00090
F8 0.01902 -0.00251 0.00736
F9 -0.17156 0.00421 -0.10317
F10 0.00236 -0.00026 0.00061
F11 -0.00162 0.00037 0.00341
F12 -0.00040 -0.00149 0.00175
F13 -0.00175 -0.00040 -0.00109
F14 0.00578 0.00531 -0.00155
F15 0.00360 -0.00231 0.00038
F16 0.00959 -0.00485 0.00203
F17 0.00423 0.01339 0.00259
F18 0.00095 -0.01460 0.00235
F19 0.00094 0.00067 0.00034
F20 0.00084 0.00124 -0.00004
F21 -0.00053 0.00065 0.00021
F22 -0.00492 0.00055 0.00060
F23 0.00018 0.00004 0.00062
F24 -0.00470 0.00601 0.00544
F25 -0.00184 0.00030 0.00088
F26 0.00017 0.00077 0.00286
V1 -0.00784 -0.00336 0.00567
V2 0.00586 0.00050 0.00099
V3 0.00359 -0.00247 -0.00173
V4 0.09576 0.00621 0.08854
V5 -0.00447 0.00594 -0.00494
Sr1 0.00172 -0.00219 -0.00397
Sr2 -0.00625 -0.00244 0.00050
Sr3 0.00099 -0.00127 -0.00154

F9 moved by -0.01500 0.00000 0.00003
F1 -0.05819 0.00801 0.02657
F2 -0.00322 0.00192 -0.00295
F3 -0.00090 0.00095 -0.00072
F4 0.00171 -0.00188 0.00055
F5 -0.00435 0.00219 0.00054
F6 0.00530 -0.00340 -0.01940
F7 -0.00265 0.00252 -0.00069
F8 -0.01457 0.00325 -0.00548
F9 0.17490 -0.00331 0.10831
F10 0.00448 0.00056 0.00369
F11 0.00085 0.00011 -0.00288
F12 -0.00083 -0.00044 0.00242
F13 -0.00219 -0.00102 -0.00403
F14 0.00130 0.00065 -0.00106
F15 0.00118 -0.00200 0.00349
F16 0.00610 -0.00064 -0.00137
F17 -0.00609 -0.01347 -0.00270
F18 0.00066 0.01435 -0.00193
F19 0.00250 -0.00010 -0.00240
F20 0.00220 0.00389 -0.00467
F21 -0.00135 -0.00259 -0.00113
F22 -0.00668 0.00224 -0.00227
F23 -0.00007 -0.00009 -0.00093
F24 0.00050 -0.00631 -0.00689
F25 0.00057 -0.00028 0.00173
F26 0.00016 -0.00030 0.00163
V1 0.00570 0.00081 -0.00245
V2 -0.00421 0.00440 0.00615
V3 0.00326 -0.00132 0.00385
V4 -0.10770 -0.01063 -0.10050
V5 -0.00254 -0.00005 0.00576
Sr1 -0.00174 0.00337 0.00379
Sr2 0.00218 0.00379 -0.00900
Sr3 0.00376 -0.00518 0.00505

F9 moved by 0.00243 0.01480 0.00000
F1 0.01045 -0.00485 -0.00329
F2 -0.00504 0.00578 -0.00417
F3 -0.00162 0.00018 -0.00049
F4 0.00148 -0.00145 0.00111
F5 -0.00246 0.00154 -0.00141
F6 -0.00042 -0.00488 0.00658
F7 -0.00351 0.00358 -0.00254
F8 0.00530 -0.00685 0.00161
F9 -0.02619 -0.06120 -0.01159
F10 0.00366 0.00045 0.00339
F11 -0.00018 0.00017 -0.00031
F12 -0.00103 0.00047 0.00315
F13 -0.00163 -0.00051 -0.00083
F14 0.00762 0.00928 -0.00130
F15 0.00207 -0.00026 0.00266
F16 0.00757 -0.00237 -0.00003
F17 0.01469 0.01133 0.00761
F18 -0.01709 0.00462 -0.01208
F19 0.00083 0.00058 0.00040
F20 0.00164 0.00276 -0.00229
F21 -0.00062 -0.00013 0.00016
F22 -0.00593 0.00166 -0.00087
F23 0.00002 -0.00002 -0.00048
F24 -0.00201 0.00766 0.01138
F25 -0.00113 -0.00185 0.00160
F26 0.00030 0.00185 0.00286
V1 -0.00336 -0.01396 0.00136
V2 0.00480 0.00115 -0.00290
V3 0.00412 -0.00415 0.00136
V4 0.01286 0.04295 0.00502
V5 -0.00373 0.00107 0.00130
Sr1 0.00033 0.00054 -0.00245
Sr2 -0.00271 0.00257 -0.00438
Sr3 0.00095 0.00229 -0.00007

F9 moved by -0.00243 -0.01480 0.00000
F1 -0.00767 0.00655 0.00182
F2 -0.00159 -0.00079 -0.00273
F3 -0.00294 -0.00138 0.00230
F4 0.00180 -0.00173 0.00070
F5 0.00199 -0.00469 -0.00185
F6 0.00009 0.00334 -0.00199
F7 -0.00180 0.00063 0.00091
F8 -0.00178 0.00768 0.00005
F9 0.02243 0.06109 0.00987
F10 0.00311 -0.00019 0.00085
F11 -0.00060 0.00031 0.00086
F12 -0.00018 -0.00242 0.00098
F13 -0.00230 -0.00089 -0.00423
F14 -0.00048 -0.00323 -0.00130
F15 0.00269 -0.00404 0.00115
F16 0.00814 -0.00315 0.00072
F17 -0.01718 -0.01152 -0.00788
F18 0.01777 -0.00527 0.01223
F19 0.00258 0.00000 -0.00242
F20 0.00141 0.00233 -0.00237
F21 -0.00124 -0.00172 -0.00106
F22 -0.00563 0.00109 -0.00074
F23 0.00009 -0.00003 0.00018
F24 -0.00207 -0.00764 -0.01236
F25 -0.00021 0.00188 0.00102
F26 0.00003 -0.00136 0.00166
V1 0.00119 0.01137 0.00179
V2 -0.00294 0.00365 0.00988
V3 0.00272 0.00029 0.00077
V4 -0.01599 -0.04644 -0.00912
V5 -0.00331 0.00491 -0.00068
Sr1 -0.00014 0.00056 0.00218
Sr2 -0.00131 -0.00063 -0.00429
Sr3 0.00340 -0.00861 0.00312

F9 moved by 0.00124 0.00560 0.01386
F1 0.01249 -0.00145 -0.02196
F2 -0.00431 0.00438 -0.00497
F3 -0.00440 -0.00360 0.00370
F4 0.00183 -0.00144 0.00221
F5 0.00223 -0.00483 -0.00658
F6 0.00463 0.00016 0.02492
F7 -0.00207 0.00087 0.00027
F8 0.01385 -0.00287 0.01244
F9 -0.10986 -0.01678 -0.12929
F10 0.00187 0.00092 0.00000
F11 -0.00249 0.00028 0.00586
F12 -0.00109 -0.00072 0.00306
F13 -0.00105 0.00011 0.00097
F14 0.00529 0.00511 -0.00203
F15 0.00126 0.00149 0.00029
F16 0.01050 -0.00627 0.00312
F17 0.00882 0.01396 -0.00107
F18 -0.00048 -0.01012 -0.00474
F19 -0.00006 0.00134 0.00219
F20 0.00014 0.00038 0.00177
F21 -0.00010 0.00131 0.00099
F22 -0.00435 0.00011 0.00152
F23 0.00047 0.00061 0.00160
F24 -0.00176 0.01500 0.01176
F25 -0.00266 0.00324 0.00436
F26 0.00041 0.00231 0.00347
V1 -0.00442 -0.00889 0.01014
V2 0.00760 -0.00648 -0.00400
V3 0.00327 -0.00257 -0.00652
V4 0.06822 0.01013 0.08846
V5 -0.00460 0.00732 -0.00910
Sr1 0.00156 -0.00328 -0.00977
Sr2 -0.00526 -0.00010 0.00676
Sr3 0.00457 0.00036 0.01025

F9 moved by -0.00124 -0.00560 -0.01386
F1 -0.00989 0.00320 0.02084
F2 -0.00232 0.00060 -0.00193
F3 -0.00017 0.00238 -0.00191
F4 0.00147 -0.00177 -0.00038
F5 -0.00278 0.00170 0.00324
F6 -0.00515 -0.00177 -0.02152
F7 -0.00322 0.00329 -0.00183
F8 -0.01035 0.00379 -0.01106
F9 0.11189 0.01738 0.12926
F10 0.00487 -0.00064 0.00416
F11 0.00168 0.00020 -0.00523
F12 -0.00015 -0.00122 0.00114
F13 -0.00288 -0.00152 -0.00604
F14 0.00178 0.00082 -0.00058
F15 0.00352 -0.00580 0.00359
F16 0.00526 0.00070 -0.00240
F17 -0.01088 -0.01385 0.00115
F18 0.00185 0.00926 0.00548
F19 0.00347 -0.00075 -0.00421
F20 0.00290 0.00472 -0.00645
F21 -0.00177 -0.00318 -0.00187
F22 -0.00722 0.00265 -0.00313
F23 -0.00035 -0.00065 -0.00187
F24 -0.00227 -0.01467 -0.01271
F25 0.00129 -0.00314 -0.00166
F26 -0.00008 -0.00182 0.00103
V1 0.00227 0.00629 -0.00699
V2 -0.00571 0.01118 0.01108
V3 0.00358 -0.00125 0.00848
V4 -0.07791 -0.01358 -0.09575
V5 -0.00246 -0.00135 0.00975
Sr1 -0.00143 0.00446 0.00950
Sr2 0.00091 0.00128 -0.01515
Sr3 0.00032 -0.00701 -0.00597

F10 moved by 0.01500 0.00000 -0.00003
F1 -0.00028 0.00680 0.00234
F2 -0.00160 0.00626 -0.00654
F3 -0.00165 -0.00036 0.00013
F4 0.00216 -0.00264 0.00229
F5 -0.00010 -0.00288 -0.00318
F6 -0.00147 0.00000 0.00429
F7 -0.00161 0.00041 0.00196
F8 0.00230 0.00114 0.00233
F9 -0.00258 0.00096 -0.00254
F10 -0.10075 0.02692 -0.11098
F11 -0.00098 -0.00058 0.00238
F12 -0.00168 -0.00075 0.00466
F13 0.00990 -0.00041 0.01332
F14 0.00176 -0.00437 0.00409
F15 0.00274 -0.00331 0.00376
F16 0.00707 -0.00198 0.00011
F17 -0.00130 0.00050 0.00036
F18 -0.00006 0.00104 -0.00033
F19 -0.00306 0.00197 -0.00734
F20 0.00105 0.00301 -0.00120
F21 -0.00092 -0.00150 0.00098
F22 -0.00527 0.00210 -0.00006
F23 0.00047 0.00114 0.00137
F24 0.03523 -0.00765 -0.00525
F25 -0.00430 -0.00874 0.00213
F26 0.00332 0.01369 0.01001
V1 0.00400 0.00431 -0.00086
V2 0.06683 -0.02428 0.10629
V3 0.00287 0.00070 -0.00617
V4 0.00166 -0.00624 -0.00718
V5 -0.00340 -0.00267 -0.00352
Sr1 -0.00103 -0.00007 -0.00566
Sr2 -0.00951 -0.00179 -0.00771
Sr3 0.00025 -0.00079 0.00578

F10 moved by -0.01500 0.00000 0.00003
F1 0.00287 -0.00507 -0.00369
F2 -0.00500 -0.00119 -0.00040
F3 -0.00293 -0.00085 0.00167
F4 0.00111 -0.00055 -0.00049
F5 -0.00042 -0.00026 -0.00008
F6 0.00111 -0.00158 0.00007
F7 -0.00370 0.00380 -0.00359
F8 0.00111 -0.00030 -0.00082
F9 -0.00047 0.00007 0.00087
F10 0.10626 -0.02549 0.11016
F11 0.00021 0.00105 -0.00183
F12 0.00046 -0.00118 -0.00050
F13 -0.01345 -0.00100 -0.01829
F14 0.00540 0.01042 -0.00674
F15 0.00204 -0.00102 0.00009
F16 0.00866 -0.00355 0.00056
F17 -0.00063 -0.00026 -0.00028
F18 0.00116 -0.00183 0.00087
F19 0.00676 -0.00139 0.00492
F20 0.00201 0.00208 -0.00350
F21 -0.00095 -0.00036 -0.00188
F22 -0.00630 0.00065 -0.00156
F23 -0.00037 -0.00121 -0.00169
F24 -0.03902 0.00702 0.00451
F25 0.00287 0.00889 0.00036
F26 -0.00302 -0.01325 -0.00546
V1 -0.00623 -0.00685 0.00395
V2 -0.06458 0.02812 -0.09425
V3 0.00399 -0.00453 0.00829
V4 -0.00561 0.00242 0.00250
V5 -0.00362 0.00871 0.00428
Sr1 0.00118 0.00122 0.00553
Sr2 0.00498 0.00281 -0.00085
Sr3 0.00416 -0.00557 -0.00269

F10 moved by 0.00243 0.01480 0.00000
F1 0.00108 0.01050 0.00657
F2 -0.00038 0.00950 -0.00945
F3 -0.00154 0.00117 0.00045
F4 0.00132 -0.00108 0.00013
F5 -0.00062 0.00041 -0.00115
F6 -0.00088 -0.00031 0.00310
F7 -0.00268 0.00204 -0.00094
F8 0.00266 0.00055 0.00174
F9 -0.00208 0.00098 -0.00040
F10 0.01288 -0.05392 0.03692
F11 -0.00018 0.00081 -0.00098
F12 0.00000 -0.00143 0.00017
F13 -0.00531 -0.00030 -0.00785
F14 0.00216 0.00679 -0.00685
F15 0.00177 -0.00042 0.00019
F16 0.00719 -0.00147 0.00041
F17 -0.00013 0.00343 -0.00021
F18 -0.00036 -0.00050 0.00357
F19 0.00262 -0.00493 -0.00296
F20 0.00091 0.00194 -0.00126
F21 -0.00097 -0.00062 -0.00098
F22 -0.00497 0.00128 0.00013
F23 0.00058 0.00147 0.00092
F24 -0.00254 -0.00318 -0.00132
F25 -0.00610 0.01020 -0.00927
F26 0.00917 0.01026 0.01568
V1 -0.00062 -0.00902 0.00757
V2 -0.01364 0.02887 -0.02208
V3 0.00266 -0.00345 0.00384
V4 0.00078 -0.00595 -0.00885
V5 -0.00431 -0.00298 -0.00518
Sr1 0.00043 0.00134 0.00033
Sr2 -0.00139 0.00623 -0.00390
Sr3 0.00252 -0.00824 0.00195

F10 moved by -0.00243 -0.01480 0.00000
F1 0.00139 -0.00918 -0.00814
F2 -0.00606 -0.00433 0.00236
F3 -0.00303 -0.00237 0.00135
F4 0.00196 -0.00210 0.00167
F5 0.00009 -0.00353 -0.00212
F6 0.00053 -0.00127 0.00124
F7 -0.00264 0.00217 -0.00068
F8 0.00072 0.00031 -0.00023
F9 -0.00094 0.00006 -0.00127
F10 -0.00551 0.05342 -0.03081
F11 -0.00059 -0.00032 0.00153
F12 -0.00121 -0.00052 0.00395
F13 0.00123 -0.00122 0.00257
F14 0.00486 -0.00077 0.00411
F15 0.00299 -0.00390 0.00364
F16 0.00853 -0.00405 0.00029
F17 -0.00180 -0.00319 0.00027
F18 0.00151 -0.00026 -0.00306
F19 0.00088 0.00552 0.00071
F20 0.00213 0.00315 -0.00343
F21 -0.00090 -0.00124 0.00007
F22 -0.00658 0.00146 -0.00175
F23 -0.00046 -0.00151 -0.00122
F24 -0.00176 0.00310 0.00008
F25 0.00504 -0.01041 0.01238
F26 -0.00860 -0.00969 -0.01084
V1 -0.00153 0.00644 -0.00437
V2 0.01449 -0.02298 0.02724
V3 0.00418 -0.00042 -0.00168
V4 -0.00476 0.00212 0.00425
V5 -0.00273 0.00898 0.00584
Sr1 -0.00025 -0.00017 -0.00045
Sr2 -0.00302 -0.00515 -0.00459
Sr3 0.00188 0.00181 0.00114

F10 moved by 0.00124 0.00560 0.01386
F1 0.00119 0.01264 0.00391
F2 -0.00319 -0.00295 -0.00208
F3 -0.00089 0.00072 -0.00100
F4 0.00363 -0.00465 0.00419
F5 0.00056 -0.00347 -0.00501
F6 -0.00359 0.00168 0.00818
F7 -0.00067 -0.00117 0.00436
F8 0.00376 0.00192 0.00450
F9 -0.00316 0.00212 -0.00321
F10 -0.10197 0.03126 -0.23340
F11 -0.00133 -0.00115 0.00352
F12 -0.00257 -0.00061 0.00752
F13 0.01569 -0.00069 0.02245
F14 0.00255 -0.00635 0.00378
F15 0.00358 -0.00445 0.00586
F16 0.00632 -0.00080 -0.00045
F17 -0.00110 0.00192 0.00062
F18 -0.00213 0.01092 0.01465
F19 -0.00933 -0.00110 0.02747
F20 0.00134 0.00424 0.00012
F21 -0.00091 -0.00193 0.00239
F22 -0.00569 0.00317 0.00059
F23 0.00095 0.00242 0.00296
F24 0.01071 -0.00270 -0.01734
F25 -0.00071 -0.01509 -0.00155
F26 0.01025 0.02018 0.01224
V1 -0.00009 0.00919 -0.00363
V2 0.08483 -0.02941 0.18539
V3 0.00132 0.00371 -0.01327
V4 0.00234 -0.01673 -0.01353
V5 -0.00347 -0.00910 -0.00555
Sr1 -0.00006 -0.00115 -0.01500
Sr2 -0.00816 -0.00052 -0.01022
Sr3 0.00006 -0.00212 0.01057

F10 moved by -0.00124 -0.00560 -0.01386
F1 0.00128 -0.01116 -0.00527
F2 -0.00343 0.00783 -0.00469
F3 -0.00365 -0.00191 0.00276
F4 -0.00034 0.00143 -0.00237
F5 -0.00108 0.00031 0.00176
F6 0.00324 -0.00328 -0.00382
F7 -0.00464 0.00537 -0.00597
F8 -0.00038 -0.00108 -0.00299
F9 0.00017 -0.00109 0.00159
F10 0.10096 -0.02631 0.22648
F11 0.00056 0.00162 -0.00299
F12 0.00134 -0.00131 -0.00332
F13 -0.01932 -0.00044 -0.02684
F14 0.00452 0.01241 -0.00636
F15 0.00122 0.00008 -0.00196
F16 0.00938 -0.00471 0.00111
F17 -0.00085 -0.00176 -0.00053
F18 0.00342 -0.01201 -0.01468
F19 0.01234 0.00157 -0.02863
F20 0.00173 0.00090 -0.00484
F21 -0.00097 0.00004 -0.00327
F22 -0.00590 -0.00037 -0.00224
F23 -0.00086 -0.00249 -0.00328
F24 -0.01498 0.00262 0.01585
F25 -0.00077 0.01532 0.00389
F26 -0.00967 -0.01948 -0.00754
V1 -0.00214 -0.01158 0.00654
V2 -0.07499 0.02938 -0.16755
V3 0.00553 -0.00750 0.01537
V4 -0.00629 0.01311 0.00877
V5 -0.00352 0.01505 0.00640
Sr1 0.00022 0.00228 0.01474
Sr2 0.00356 0.00145 0.00138
Sr3 0.00433 -0.00431 -0.00744

F11 moved by 0.01500 0.00000 -0.00003
F1 0.00227 0.00091 -0.00243
F2 -0.00392 0.00282 -0.00502
F3 -0.00175 0.00072 0.00336
F4 0.02089 -0.01204 0.00145
F5 0.00123 -0.00467 -0.00573
F6 0.00008 -0.00112 0.00163
F7 -0.00773 0.00454 -0.00202
F8 0.00133 0.00044 0.00041
F9 -0.00276 0.00094 -0.00316
F10 0.00278 0.00044 0.00102
F11 -0.10970 0.00517 0.11633
F12 0.00530 -0.00687 -0.01445
F13 -0.00343 -0.00099 -0.00186
F14 0.00405 0.00320 -0.00232
F15 0.00261 -0.00306 0.00103
F16 0.01715 -0.01381 -0.00092
F17 -0.00137 -0.00115 -0.00041
F18 0.00070 0.00051 -0.00032
F19 0.00217 0.00062 -0.00039
F20 0.00094 0.00175 -0.00091
F21 -0.01018 -0.00497 0.00333
F22 -0.00481 0.00092 0.00014
F23 0.01058 0.01076 0.00060
F24 -0.00247 0.00119 -0.00176
F25 0.00119 -0.00070 0.00387
F26 0.00047 0.00009 0.00216
V1 -0.00242 0.00437 0.01148
V2 0.00244 0.00132 0.00447
V3 0.08773 0.00702 -0.10547
V4 -0.00171 -0.00124 0.00094
V5 -0.01190 0.00404 -0.00764
Sr1 -0.00110 0.00228 -0.00350
Sr2 -0.00215 -0.00141 -0.00146
Sr3 0.00354 -0.00205 0.00762

F11 moved by -0.01500 0.00000 0.00003
F1 0.00025 0.00085 0.00111
F2 -0.00269 0.00214 -0.00187
F3 -0.00274 -0.00189 -0.00159
F4 -0.01798 0.00922 0.00018
F5 -0.00175 0.00154 0.00246
F6 -0.00046 -0.00045 0.00276
F7 0.00224 -0.00009 0.00061
F8 0.00207 0.00042 0.00112
F9 -0.00028 0.00010 0.00148
F10 0.00399 -0.00018 0.00321
F11 0.11054 -0.00416 -0.12179
F12 -0.00642 0.00490 0.01872
F13 -0.00047 -0.00048 -0.00320
F14 0.00302 0.00275 -0.00029
F15 0.00217 -0.00129 0.00287
F16 -0.00138 0.00811 0.00153
F17 -0.00056 0.00139 0.00049
F18 0.00044 -0.00130 0.00083
F19 0.00129 -0.00003 -0.00169
F20 0.00211 0.00335 -0.00378
F21 0.00850 0.00307 -0.00439
F22 -0.00675 0.00184 -0.00177
F23 -0.01069 -0.01102 -0.00085
F24 -0.00164 -0.00138 0.00045
F25 -0.00252 0.00077 -0.00129
F26 -0.00015 0.00036 0.00233
V1 0.00022 -0.00685 -0.00842
V2 -0.00071 0.00353 0.00258
V3 -0.08214 -0.01151 0.11360
V4 -0.00220 -0.00259 -0.00566
V5 0.00477 0.00193 0.00843
Sr1 0.00134 -0.00123 0.00328
Sr2 -0.00228 0.00244 -0.00698
Sr3 0.00090 -0.00431 -0.00443

F11 moved by 0.00243 0.01480 0.00000
F1 0.00138 0.00077 -0.00121
F2 -0.00322 0.00250 -0.00358
F3 0.00051 0.00283 0.00533
F4 0.00117 -0.00351 0.00228
F5 -0.00004 -0.00203 -0.00164
F6 -0.00027 -0.00026 0.00225
F7 -0.00352 0.00404 -0.00889
F8 0.00141 0.00091 0.00050
F9 -0.00159 0.00049 -0.00116
F10 0.00247 0.00088 0.00023
F11 -0.01407 -0.04670 -0.00174
F12 -0.00203 -0.00539 -0.00010
F13 -0.00745 0.01021 -0.00803
F14 0.00331 0.00283 -0.00146
F15 0.00276 -0.00259 0.00278
F16 0.00189 0.00320 0.00381
F17 -0.00106 0.00023 0.00032
F18 0.00068 0.00005 -0.00023
F19 0.00169 0.00141 -0.00109
F20 0.00260 0.00498 -0.00319
F21 -0.00645 0.00081 0.01458
F22 -0.00661 0.00343 -0.00109
F23 0.00897 0.00377 -0.00622
F24 -0.00155 -0.00004 -0.00214
F25 -0.00190 -0.00044 -0.00036
F26 0.00072 0.00458 0.00346
V1 -0.00154 0.00001 0.00088
V2 0.00444 -0.00241 0.01148
V3 0.02445 0.02890 -0.00354
V4 -0.00176 -0.00290 -0.00138
V5 -0.00429 -0.00728 -0.00131
Sr1 -0.00104 -0.00485 -0.00188
Sr2 -0.00204 -0.00013 -0.00155
Sr3 0.00201 0.00165 0.00395

F11 moved by -0.00243 -0.01480 0.00000
F1 0.00115 0.00098 -0.00012
F2 -0.00341 0.00248 -0.00333
F3 -0.00515 -0.00410 -0.00367
F4 0.00209 0.00037 -0.00041
F5 -0.00047 -0.00113 -0.00168
F6 -0.00010 -0.00132 0.00213
F7 -0.00174 0.00008 0.00746
F8 0.00199 -0.00006 0.00102
F9 -0.00145 0.00054 -0.00053
F10 0.00428 -0.00061 0.00396
F11 0.01244 0.04674 0.00373
F12 0.00093 0.00337 0.00402
F13 0.00334 -0.01121 0.00279
F14 0.00379 0.00314 -0.00115
F15 0.00203 -0.00177 0.00109
F16 0.01399 -0.00886 -0.00323
F17 -0.00088 -0.00001 -0.00025
F18 0.00046 -0.00084 0.00074
F19 0.00173 -0.00083 -0.00095
F20 0.00044 0.00012 -0.00148
F21 0.00443 -0.00261 -0.01504
F22 -0.00496 -0.00067 -0.00053
F23 -0.00919 -0.00389 0.00613
F24 -0.00256 -0.00015 0.00081
F25 0.00057 0.00046 0.00300
F26 -0.00040 -0.00409 0.00103
V1 -0.00068 -0.00246 0.00237
V2 -0.00258 0.00722 -0.00431
V3 -0.01634 -0.03252 0.00363
V4 -0.00215 -0.00089 -0.00330
V5 -0.00274 0.01326 0.00199
Sr1 0.00121 0.00602 0.00160
Sr2 -0.00238 0.00116 -0.00690
Sr3 0.00234 -0.00797 -0.00058

F11 moved by 0.00124 0.00560 0.01386
F1 -0.00150 0.00063 0.00459
F2 -0.00224 0.00200 -0.00006
F3 0.00532 0.00950 0.00251
F4 -0.01174 0.00715 -0.00373
F5 -0.00350 0.00536 0.00748
F6 -0.00109 0.00018 0.00398
F7 0.00370 -0.01339 0.01386
F8 0.00294 0.00011 0.00198
F9 0.00132 -0.00050 0.00466
F10 0.00499 -0.00107 0.00510
F11 0.10575 -0.03789 -0.22568
F12 -0.01533 0.00311 0.02642
F13 -0.00261 -0.00117 -0.00686
F14 0.00338 0.00315 0.00148
F15 0.00293 -0.00099 0.00455
F16 -0.00316 0.00886 -0.00069
F17 -0.00032 0.00284 0.00157
F18 0.00010 -0.00268 0.00188
F19 0.00250 -0.00018 -0.00360
F20 0.00368 0.00538 -0.00631
F21 -0.00125 0.01654 0.01678
F22 -0.00815 0.00370 -0.00395
F23 -0.00258 -0.01086 -0.01356
F24 -0.00173 -0.00307 0.00192
F25 0.00323 -0.00832 0.00478
F26 0.00005 0.00069 0.00235
V1 0.00043 -0.01208 -0.01968
V2 -0.00109 0.01208 0.00361
V3 -0.07789 0.02455 0.16263
V4 -0.00220 -0.00312 -0.01199
V5 -0.00062 -0.00599 0.01829
Sr1 -0.00084 -0.00761 0.00621
Sr2 -0.00251 0.00559 -0.01333
Sr3 0.00007 -0.00254 0.01288

F11 moved by -0.00124 -0.00560 -0.01386
F1 0.00407 0.00114 -0.00596
F2 -0.00438 0.00296 -0.00683
F3 -0.01011 -0.01094 -0.00076
F4 0.01483 -0.01035 0.00563
F5 0.00301 -0.00857 -0.01081
F6 0.00075 -0.00177 0.00034
F7 -0.00854 0.01704 -0.01538
F8 0.00044 0.00074 -0.00049
F9 -0.00440 0.00155 -0.00641
F10 0.00180 0.00134 -0.00081
F11 -0.09876 0.03848 0.21887
F12 0.01386 -0.00501 -0.02217
F13 -0.00122 -0.00038 0.00191
F14 0.00371 0.00281 -0.00408
F15 0.00185 -0.00334 -0.00073
F16 0.01904 -0.01454 0.00142
F17 -0.00161 -0.00261 -0.00150
F18 0.00103 0.00190 -0.00137
F19 0.00090 0.00075 0.00160
F20 -0.00062 -0.00029 0.00164
F21 -0.00075 -0.01784 -0.01694
F22 -0.00340 -0.00096 0.00237
F23 0.00287 0.01089 0.01324
F24 -0.00242 0.00294 -0.00318
F25 -0.00464 0.00849 -0.00214
F26 0.00028 -0.00024 0.00218
V1 -0.00262 0.00955 0.02287
V2 0.00282 -0.00731 0.00314
V3 0.07651 -0.02807 -0.15149
V4 -0.00170 -0.00069 0.00743
V5 -0.00646 0.01191 -0.01786
Sr1 0.00101 0.00888 -0.00632
Sr2 -0.00193 -0.00454 0.00481
Sr3 0.00482 -0.00399 -0.01214

F12 moved by 0.01500 0.00000 -0.00003
F1 0.00128 0.00030 -0.00091
F2 -0.01013 0.00690 0.00423
F3 -0.00195 -0.00064 -0.00075
F4 -0.00649 -0.00005 0.00463
F5 0.00073 -0.01131 -0.01149
F6 -0.00084 -0.00066 0.00404
F7 0.02162 -0.01523 -0.00988
F8 0.00194 -0.00059 0.00168
F9 -0.00130 0.00005 -0.00119
F10 0.00230 0.00093 -0.00025
F11 0.00549 -0.00222 -0.01521
F12 -0.09888 0.02410 0.07684
F13 -0.00295 -0.00003 -0.00451
F14 0.01505 0.00359 -0.01451
F15 0.01036 -0.02114 0.00057
F16 0.00796 -0.00340 -0.00083
F17 -0.00369 -0.00122 0.00214
F18 -0.00016 0.00070 0.00033
F19 0.00204 0.00059 -0.00183
F20 0.00141 0.00219 -0.00228
F21 0.01013 0.00875 -0.00720
F22 -0.00581 0.00092 -0.00124
F23 -0.00333 -0.00321 -0.00202
F24 -0.00172 0.00010 -0.00169
F25 -0.00075 0.00049 0.00037
F26 -0.00005 -0.00034 0.00098
V1 0.02349 0.00580 0.00228
V2 0.00209 0.00084 0.00919
V3 0.04181 -0.00001 -0.02812
V4 -0.00150 0.00023 -0.00463
V5 -0.00318 0.00595 0.00477
Sr1 -0.00094 -0.00048 -0.00384
Sr2 -0.00504 -0.00069 -0.00767
Sr3 0.00105 -0.00124 0.00803

F12 moved by -0.01500 0.00000 0.00003
F1 0.00125 0.00146 -0.00043
F2 0.00342 -0.00194 -0.01128
F3 -0.00261 -0.00056 0.00252
F4 0.00974 -0.00323 -0.00273
F5 -0.00119 0.00817 0.00813
F6 0.00046 -0.00091 0.00035
F7 -0.02628 0.01883 0.00795
F8 0.00146 0.00144 -0.00015
F9 -0.00173 0.00098 -0.00050
F10 0.00447 -0.00065 0.00445
F11 -0.00624 0.00270 0.01555
F12 0.09657 -0.02580 -0.07022
F13 -0.00100 -0.00138 -0.00060
F14 -0.00827 0.00246 0.01244
F15 -0.00559 0.01712 0.00336
F16 0.00776 -0.00213 0.00151
F17 0.00177 0.00142 -0.00207
F18 0.00131 -0.00145 0.00018
F19 0.00139 0.00000 -0.00022
F20 0.00164 0.00291 -0.00241
F21 -0.01174 -0.01035 0.00606
F22 -0.00577 0.00184 -0.00040
F23 0.00338 0.00320 0.00170
F24 -0.00239 -0.00028 0.00038
F25 -0.00058 -0.00043 0.00226
F26 0.00037 0.00082 0.00350
V1 -0.02591 -0.00845 0.00099
V2 -0.00028 0.00394 -0.00209
V3 -0.03420 -0.00398 0.02797
V4 -0.00242 -0.00402 -0.00009
V5 -0.00386 0.00001 -0.00404
Sr1 0.00110 0.00161 0.00363
Sr2 0.00065 0.00173 -0.00083
Sr3 0.00333 -0.00512 -0.00485

F12 moved by 0.00243 0.01480 0.00000
F1 0.00156 0.00231 -0.00120
F2 -0.00036 -0.00591 -0.00121
F3 -0.00286 -0.00092 0.00252
F4 0.00230 -0.00441 -0.00941
F5 -0.00652 0.00277 0.00864
F6 -0.00027 0.00055 0.00185
F7 -0.01540 0.00378 0.00689
F8 0.00172 0.00231 0.00047
F9 -0.00200 0.00197 -0.00120
F10 0.00343 -0.00022 0.00230
F11 -0.00529 -0.00357 0.00413
F12 0.00878 -0.08614 -0.02417
F13 -0.00189 -0.00084 -0.00242
F14 0.00249 -0.00561 -0.00614
F15 -0.01105 0.01548 0.00701
F16 0.00840 -0.00270 0.00167
F17 0.00096 0.00808 0.00165
F18 0.00204 0.01052 -0.00326
F19 0.00175 0.00025 -0.00105
F20 0.00185 0.00337 -0.00231
F21 0.00558 -0.00315 -0.01036
F22 -0.00603 0.00219 -0.00046
F23 -0.00004 0.00306 0.00690
F24 -0.00202 -0.00005 -0.00079
F25 -0.00064 0.00002 0.00158
F26 0.00042 0.00112 0.00345
V1 -0.00309 0.04511 0.02998
V2 0.00062 0.00265 0.00264
V3 0.02000 0.03120 -0.01466
V4 -0.00274 -0.01534 -0.00013
V5 -0.00435 -0.00074 -0.00534
Sr1 0.00046 -0.00153 0.00331
Sr2 -0.00079 -0.00061 0.00133
Sr3 0.00302 -0.00505 -0.00215

F12 moved by -0.00243 -0.01480 0.00000
F1 0.00095 -0.00055 -0.00010
F2 -0.00628 0.01079 -0.00589
F3 -0.00170 -0.00028 -0.00071
F4 0.00093 0.00114 0.01122
F5 0.00590 -0.00590 -0.01182
F6 -0.00008 -0.00214 0.00248
F7 0.01020 0.00053 -0.00859
F8 0.00167 -0.00146 0.00104
F9 -0.00103 -0.00094 -0.00047
F10 0.00335 0.00049 0.00196
F11 0.00441 0.00409 -0.00337
F12 -0.00871 0.08368 0.02599
F13 -0.00204 -0.00058 -0.00265
F14 0.00460 0.01153 0.00347
F15 0.01534 -0.01932 -0.00299
F16 0.00730 -0.00280 -0.00098
F17 -0.00287 -0.00773 -0.00148
F18 -0.00095 -0.01161 0.00390
F19 0.00167 0.00033 -0.00098
F20 0.00120 0.00174 -0.00239
F21 -0.00723 0.00132 0.00923
F22 -0.00554 0.00057 -0.00116
F23 0.00020 -0.00312 -0.00731
F24 -0.00210 -0.00013 -0.00050
F25 -0.00069 0.00003 0.00107
F26 -0.00009 -0.00065 0.00105
V1 0.00030 -0.04692 -0.02497
V2 0.00116 0.00215 0.00435
V3 -0.01347 -0.03556 0.01729
V4 -0.00116 0.01156 -0.00455
V5 -0.00268 0.00669 0.00601
Sr1 -0.00028 0.00273 -0.00348
Sr2 -0.00365 0.00162 -0.00982
Sr3 0.00137 -0.00135 0.00519

F12 moved by 0.00124 0.00560 0.01386
F1 0.00132 0.00279 -0.00033
F2 0.00938 -0.00159 0.03421
F3 -0.00352 -0.00069 0.00596
F4 0.00801 -0.01992 0.02606
F5 -0.01058 0.01766 0.02544
F6 0.00180 -0.00045 -0.00273
F7 -0.02358 0.01695 -0.00605
F8 0.00074 0.00252 -0.00184
F9 -0.00202 0.00214 -0.00046
F10 0.00577 -0.00215 0.00819
F11 -0.01721 -0.00066 0.02670
F12 0.06758 -0.06986 -0.21292
F13 -0.00006 -0.00248 0.00243
F14 -0.01144 -0.00512 0.00350
F15 -0.01119 0.01789 -0.01010
F16 0.00858 -0.00166 0.00406
F17 0.00357 0.01341 -0.00146
F18 0.00094 0.00192 -0.00213
F19 0.00065 -0.00077 0.00183
F20 0.00176 0.00362 -0.00218
F21 -0.00832 -0.01385 -0.00768
F22 -0.00597 0.00276 0.00041
F23 0.00282 0.01297 0.01152
F24 -0.00316 -0.00079 0.00238
F25 -0.00076 -0.00137 0.00430
F26 0.00075 0.00220 0.00695
V1 -0.00730 0.02392 0.06320
V2 -0.00082 0.00780 -0.01272
V3 -0.00187 0.01091 0.04696
V4 -0.00304 -0.01518 0.00540
V5 -0.00499 -0.00761 -0.01531
Sr1 -0.00021 0.00588 0.00766
Sr2 -0.00256 0.00747 0.00308
Sr3 0.00497 -0.00871 -0.01428

F12 moved by -0.00124 -0.00560 -0.01386
F1 0.00124 -0.00101 -0.00106
F2 -0.01538 0.00624 -0.03976
F3 -0.00105 -0.00053 -0.00414
F4 -0.00493 0.01731 -0.02472
F5 0.00982 -0.02040 -0.02817
F6 -0.00217 -0.00112 0.00709
F7 0.01856 -0.01293 0.00482
F8 0.00266 -0.00165 0.00336
F9 -0.00105 -0.00108 -0.00128
F10 0.00099 0.00241 -0.00400
F11 0.01677 0.00118 -0.02636
F12 -0.07005 0.06270 0.21429
F13 -0.00386 0.00107 -0.00749
F14 0.01826 0.01084 -0.00623
F15 0.01579 -0.02204 0.01354
F16 0.00715 -0.00387 -0.00334
F17 -0.00547 -0.01302 0.00148
F18 0.00023 -0.00248 0.00257
F19 0.00277 0.00136 -0.00387
F20 0.00127 0.00145 -0.00247
F21 0.00629 0.01200 0.00714
F22 -0.00558 -0.00002 -0.00199
F23 -0.00268 -0.01317 -0.01193
F24 -0.00095 0.00060 -0.00371
F25 -0.00058 0.00144 -0.00167
F26 -0.00043 -0.00173 -0.00242
V1 0.00259 -0.02133 -0.05237
V2 0.00262 -0.00300 0.01977
V3 0.01213 -0.01513 -0.05104
V4 -0.00089 0.01116 -0.00997
V5 -0.00206 0.01362 0.01585
Sr1 0.00039 -0.00465 -0.00795
Sr2 -0.00181 -0.00650 -0.01134
Sr3 -0.00056 0.00224 0.01740

F13 moved by 0.01500 0.00000 -0.00003
F1 0.00044 0.00195 0.00176
F2 -0.00275 0.00121 -0.00226
F3 -0.00207 0.00033 -0.00067
F4 0.00321 0.00175 -0.00242
F5 -0.00032 -0.00158 -0.00106
F6 -0.00158 0.00013 0.00506
F7 -0.00230 0.00070 0.00065
F8 0.00251 0.00109 0.00252
F9 -0.00130 0.00082 0.00000
F10 0.01484 -0.00503 0.02199
F11 -0.00189 -0.00496 0.00177
F12 -0.00158 -0.00074 0.00411
F13 -0.13088 0.00368 -0.12056
F14 0.00315 0.00149 -0.00005
F15 0.00308 -0.00337 0.00415
F16 0.00738 -0.00255 -0.00069
F17 -0.00107 0.00026 0.00064
F18 0.00044 0.00069 0.00153
F19 0.04577 -0.00287 -0.00957
F20 0.00199 0.00146 -0.00439
F21 -0.00269 -0.00492 0.00322
F22 -0.00737 0.00685 -0.00232
F23 -0.00075 -0.00104 -0.00097
F24 -0.00617 0.00010 -0.00831
F25 0.00327 0.01211 0.00684
F26 -0.00381 -0.01027 0.00117
V1 -0.00134 0.00152 -0.00333
V2 0.08081 0.00595 0.10994
V3 0.00939 0.00371 -0.00243
V4 -0.00077 -0.00438 -0.00870
V5 0.00138 0.00126 0.00875
Sr1 -0.00750 -0.00228 -0.00297
Sr2 -0.00390 0.00013 -0.00825
Sr3 0.00240 -0.00325 0.00489

F13 moved by -0.01500 0.00000 0.00003
F1 0.00209 -0.00020 -0.00310
F2 -0.00387 0.00375 -0.00463
F3 -0.00249 -0.00154 0.00247
F4 0.00004 -0.00501 0.00427
F5 -0.00020 -0.00156 -0.00221
F6 0.00121 -0.00171 -0.00069
F7 -0.00301 0.00350 -0.00225
F8 0.00089 -0.00023 -0.00098
F9 -0.00173 0.00022 -0.00168
F10 -0.00853 0.00539 -0.01791
F11 0.00106 0.00546 -0.00121
F12 0.00036 -0.00121 0.00004
F13 0.12924 -0.00554 0.12215
F14 0.00393 0.00447 -0.00256
F15 0.00170 -0.00099 -0.00027
F16 0.00834 -0.00298 0.00138
F17 -0.00086 -0.00002 -0.00057
F18 0.00070 -0.00148 -0.00102
F19 -0.04259 0.00369 0.00690
F20 0.00109 0.00363 -0.00030
F21 0.00077 0.00305 -0.00413
F22 -0.00425 -0.00401 0.00069
F23 0.00085 0.00099 0.00067
F24 0.00193 -0.00028 0.00722
F25 -0.00447 -0.01225 -0.00424
F26 0.00425 0.01056 0.00340
V1 -0.00086 -0.00404 0.00645
V2 -0.08078 -0.00070 -0.10925
V3 -0.00253 -0.00761 0.00460
V4 -0.00316 0.00058 0.00403
V5 -0.00834 0.00480 -0.00802
Sr1 0.00775 0.00345 0.00283
Sr2 -0.00051 0.00092 -0.00022
Sr3 0.00201 -0.00314 -0.00178

F13 moved by 0.00243 0.01480 0.00000
F1 0.00082 0.00118 0.00091
F2 -0.00354 0.00257 -0.00417
F3 -0.00090 0.00238 -0.00073
F4 0.00480 0.00185 -0.00346
F5 -0.00036 -0.00117 -0.00201
F6 -0.00088 -0.00057 0.00395
F7 -0.00321 0.00340 -0.00171
F8 0.00208 0.00065 0.00182
F9 -0.00117 0.00071 0.00009
F10 0.00561 -0.00036 0.00511
F11 -0.00086 0.00993 -0.00416
F12 -0.00011 -0.00117 0.00057
F13 -0.01888 -0.05702 -0.00505
F14 0.00340 0.00266 -0.00151
F15 0.00239 -0.00250 0.00208
F16 0.00586 0.00032 -0.00047
F17 -0.00093 0.00021 0.00007
F18 0.00058 -0.00011 0.00060
F19 0.00694 -0.00460 -0.00369
F20 -0.00113 0.00831 -0.00049
F21 -0.00176 -0.00091 -0.00350
F22 -0.00534 0.00771 -0.00019
F23 0.00114 0.00379 0.00185
F24 -0.00381 -0.00378 0.00256
F25 0.00707 0.00749 0.01076
F26 -0.00813 0.02038 -0.01356
V1 -0.00088 -0.00090 0.00345
V2 0.01179 0.02360 0.01842
V3 0.00236 -0.00713 0.00734
V4 -0.00162 -0.00261 -0.00626
V5 -0.00193 -0.01201 -0.00072
Sr1 -0.00049 0.00543 -0.00249
Sr2 -0.00228 0.00085 -0.00483
Sr3 0.00344 -0.00861 -0.00054

F13 moved by -0.00243 -0.01480 0.00000
F1 0.00170 0.00059 -0.00223
F2 -0.00308 0.00238 -0.00272
F3 -0.00365 -0.00356 0.00249
F4 -0.00166 -0.00512 0.00539
F5 -0.00016 -0.00197 -0.00128
F6 0.00051 -0.00100 0.00045
F7 -0.00208 0.00078 0.00014
F8 0.00133 0.00021 -0.00029
F9 -0.00186 0.00034 -0.00176
F10 0.00125 0.00051 -0.00070
F11 0.00015 -0.00989 0.00485
F12 -0.00112 -0.00077 0.00362
F13 0.01404 0.05518 -0.00160
F14 0.00368 0.00328 -0.00108
F15 0.00239 -0.00185 0.00180
F16 0.00984 -0.00583 0.00115
F17 -0.00100 0.00003 0.00001
F18 0.00055 -0.00067 -0.00008
F19 -0.00328 0.00514 0.00159
F20 0.00406 -0.00307 -0.00413
F21 -0.00009 -0.00094 0.00265
F22 -0.00616 -0.00468 -0.00141
F23 -0.00104 -0.00384 -0.00214
F24 -0.00037 0.00367 -0.00374
F25 -0.00869 -0.00747 -0.00852
F26 0.00814 -0.01940 0.01739
V1 -0.00130 -0.00159 -0.00036
V2 -0.00866 -0.01861 -0.00945
V3 0.00450 0.00329 -0.00534
V4 -0.00229 -0.00122 0.00152
V5 -0.00504 0.01793 0.00149
Sr1 0.00065 -0.00426 0.00231
Sr2 -0.00216 0.00019 -0.00371
Sr3 0.00094 0.00219 0.00372

F13 moved by 0.00124 0.00560 0.01386
F1 -0.00081 0.00301 0.00446
F2 -0.00170 -0.00048 -0.00098
F3 -0.00079 0.00252 -0.00313
F4 0.00050 -0.00745 0.00231
F5 -0.00057 -0.00107 -0.00031
F6 -0.00323 0.00129 0.00924
F7 -0.00140 -0.00094 0.00245
F8 0.00317 0.00172 0.00464
F9 -0.00001 0.00196 0.00237
F10 0.01902 -0.00741 0.02951
F11 0.00001 -0.00122 -0.00381
F12 -0.00223 -0.00064 0.00647
F13 -0.11874 -0.00587 -0.21065
F14 0.00261 0.00014 0.00082
F15 0.00378 -0.00444 0.00642
F16 0.00617 -0.00072 -0.00256
F17 -0.00109 0.00062 0.00138
F18 0.00057 0.00171 0.00297
F19 0.01869 -0.00422 -0.01838
F20 0.00008 0.01375 -0.00467
F21 -0.00182 -0.01075 0.00789
F22 -0.00749 0.00911 -0.00383
F23 -0.00087 -0.00171 -0.00169
F24 -0.01134 0.00375 0.02337
F25 0.00811 0.01889 0.00700
F26 -0.00212 -0.01632 -0.00456
V1 -0.00209 0.00394 -0.00858
V2 0.09408 0.01348 0.16900
V3 0.00536 0.01334 -0.00283
V4 -0.00027 -0.00738 -0.01793
V5 -0.00009 -0.00524 0.02002
Sr1 -0.00575 -0.00334 -0.00682
Sr2 -0.00330 0.00119 -0.01514
Sr3 0.00359 -0.01125 0.00561

F13 moved by -0.00124 -0.00560 -0.01386
F1 0.00334 -0.00127 -0.00579
F2 -0.00492 0.00546 -0.00591
F3 -0.00377 -0.00372 0.00493
F4 0.00279 0.00428 -0.00060
F5 0.00005 -0.00206 -0.00295
F6 0.00286 -0.00286 -0.00484
F7 -0.00393 0.00516 -0.00410
F8 0.00022 -0.00086 -0.00312
F9 -0.00301 -0.00094 -0.00404
F10 -0.01247 0.00769 -0.02611
F11 -0.00077 0.00184 0.00424
F12 0.00102 -0.00131 -0.00237
F13 0.12459 0.00278 0.21783
F14 0.00448 0.00584 -0.00344
F15 0.00100 0.00008 -0.00255
F16 0.00954 -0.00481 0.00325
F17 -0.00085 -0.00041 -0.00130
F18 0.00057 -0.00251 -0.00248
F19 -0.01523 0.00478 0.01665
F20 0.00291 -0.00847 -0.00007
F21 -0.00005 0.00865 -0.00863
F22 -0.00407 -0.00624 0.00216
F23 0.00098 0.00167 0.00138
F24 0.00750 -0.00398 -0.02546
F25 -0.00975 -0.01926 -0.00450
F26 0.00254 0.01655 0.00930
V1 -0.00010 -0.00647 0.01171
V2 -0.10213 -0.00658 -0.17342
V3 0.00150 -0.01720 0.00524
V4 -0.00364 0.00361 0.01323
V5 -0.00692 0.01130 -0.01917
Sr1 0.00604 0.00459 0.00691
Sr2 -0.00111 -0.00017 0.00673
Sr3 0.00081 0.00480 -0.00264

F14 moved by 0.01500 0.00000 -0.00003
F1 -0.00036 0.00376 0.00000
F2 0.04120 -0.00943 0.00266
F3 -0.00235 -0.00084 0.00135
F4 0.00248 -0.00215 0.00052
F5 -0.00522 0.00461 0.00778
F6 0.00000 0.00048 0.00171
F7 0.00196 -0.00018 0.00547
F8 0.00029 0.00341 0.00135
F9 0.00072 0.00426 -0.00065
F10 0.00149 -0.00088 0.00155
F11 0.00013 -0.00009 0.00018
F12 0.01112 -0.00398 -0.01403
F13 -0.00237 -0.00078 -0.00351
F14 -0.21754 -0.14655 0.01986
F15 -0.00357 0.00536 -0.00699
F16 0.00818 -0.00296 0.00087
F17 0.01237 0.02196 -0.00192
F18 0.00164 0.00287 0.00063
F19 0.00217 0.00017 -0.00203
F20 0.00159 0.00260 -0.00243
F21 -0.00079 -0.00227 -0.00047
F22 -0.00570 0.00138 -0.00081
F23 0.00042 -0.00007 0.00023
F24 -0.00062 0.00070 -0.00333
F25 -0.00055 0.00093 0.00122
F26 0.00014 -0.00066 0.00226
V1 0.15813 0.11991 -0.01721
V2 0.00072 0.00264 0.00698
V3 -0.00468 0.00376 0.00144
V4 -0.00104 -0.01750 -0.00276
V5 -0.00404 0.00369 -0.00040
Sr1 0.00040 -0.00035 0.00303
Sr2 0.00053 0.01215 -0.00261
Sr3 0.00320 -0.00599 0.00010

F14 moved by -0.01500 0.00000 0.00003
F1 0.00289 -0.00198 -0.00130
F2 -0.04793 0.01428 -0.00916
F3 -0.00221 -0.00037 0.00045
F4 0.00080 -0.00104 0.00129
F5 0.00444 -0.00780 -0.01097
F6 -0.00035 -0.00204 0.00263
F7 -0.00723 0.00435 -0.00708
F8 0.00312 -0.00255 0.00016
F9 -0.00376 -0.00321 -0.00103
F10 0.00516 0.00123 0.00252
F11 -0.00090 0.00057 0.00038
F12 -0.01219 0.00198 0.01782
F13 -0.00158 -0.00062 -0.00161
F14 0.21446 0.14283 -0.02127
F15 0.00811 -0.00975 0.01079
F16 0.00754 -0.00256 -0.00017
F17 -0.01406 -0.02125 0.00200
F18 -0.00052 -0.00354 -0.00011
F19 0.00126 0.00041 -0.00004
F20 0.00146 0.00250 -0.00227
F21 -0.00107 0.00040 -0.00044
F22 -0.00587 0.00138 -0.00081
F23 -0.00031 0.00002 -0.00052
F24 -0.00352 -0.00088 0.00204
F25 -0.00078 -0.00084 0.00142
F26 0.00017 0.00112 0.00224
V1 -0.14967 -0.11213 0.01912
V2 0.00119 0.00210 0.00021
V3 0.01150 -0.00756 0.00068
V4 -0.00287 0.01340 -0.00190
V5 -0.00300 0.00229 0.00107
Sr1 -0.00022 0.00151 -0.00319
Sr2 -0.00521 -0.01186 -0.00586
Sr3 0.00119 -0.00041 0.00299

F14 moved by 0.00243 0.01480 0.00000
F1 -0.00044 0.00585 -0.00030
F2 0.01787 -0.01509 0.00296
F3 -0.00272 -0.00098 0.00221
F4 0.00283 -0.00271 0.00026
F5 0.00503 0.01306 0.01428
F6 -0.00062 0.00187 0.00266
F7 0.00258 -0.00195 0.00651
F8 0.00030 0.00586 0.00212
F9 0.00111 0.00694 -0.00108
F10 -0.00420 0.00494 -0.00928
F11 -0.00010 -0.00001 0.00053
F12 0.00171 -0.01016 -0.00545
F13 -0.00350 -0.00078 -0.00557
F14 -0.17849 -0.19198 0.01122
F15 0.00335 0.02137 -0.01985
F16 0.00854 -0.00318 0.00140
F17 0.01266 0.02359 -0.00517
F18 0.00122 0.01004 0.00165
F19 0.00304 -0.00012 -0.00353
F20 0.00159 0.00247 -0.00233
F21 -0.00234 -0.00365 -0.00196
F22 -0.00568 0.00129 -0.00075
F23 0.00032 -0.00021 0.00045
F24 -0.00042 0.00125 -0.00483
F25 -0.00057 0.00233 0.00091
F26 -0.00018 -0.00224 0.00181
V1 0.12357 0.11948 -0.00136
V2 0.00325 0.00241 0.01441
V3 -0.00307 0.00699 0.00075
V4 -0.00225 -0.02977 -0.00389
V5 -0.00408 0.00509 -0.00147
Sr1 0.00063 -0.00209 0.00659
Sr2 0.01527 0.03955 -0.00250
Sr3 0.00383 -0.00952 -0.00136

F14 moved by -0.00243 -0.01480 0.00000
F1 0.00300 -0.00413 -0.00101
F2 -0.02418 0.02010 -0.00975
F3 -0.00183 -0.00023 -0.00044
F4 0.00047 -0.00051 0.00157
F5 -0.00533 -0.01593 -0.01712
F6 0.00027 -0.00347 0.00168
F7 -0.00790 0.00622 -0.00816
F8 0.00313 -0.00504 -0.00064
F9 -0.00421 -0.00602 -0.00056
F10 0.01104 -0.00467 0.01363
F11 -0.00070 0.00049 0.00008
F12 -0.00317 0.00813 0.00984
F13 -0.00042 -0.00062 0.00050
F14 0.17689 0.19568 -0.01349
F15 0.00116 -0.02501 0.02296
F16 0.00718 -0.00234 -0.00071
F17 -0.01446 -0.02348 0.00520
F18 -0.00011 -0.01090 -0.00117
F19 0.00037 0.00071 0.00149
F20 0.00147 0.00265 -0.00239
F21 0.00046 0.00174 0.00110
F22 -0.00590 0.00149 -0.00088
F23 -0.00020 0.00018 -0.00074
F24 -0.00374 -0.00141 0.00362
F25 -0.00076 -0.00227 0.00174
F26 0.00050 0.00274 0.00267
V1 -0.11517 -0.11664 0.00416
V2 -0.00140 0.00228 -0.00739
V3 0.00992 -0.01087 0.00114
V4 -0.00170 0.02615 -0.00076
V5 -0.00297 0.00084 0.00220
Sr1 -0.00044 0.00327 -0.00671
Sr2 -0.02182 -0.04239 -0.00604
Sr3 0.00057 0.00321 0.00442

F14 moved by 0.00124 0.00560 0.01386
F1 0.00123 0.00271 -0.00195
F2 0.00357 -0.00306 -0.00625
F3 -0.00278 -0.00076 0.00250
F4 0.00293 -0.00288 0.00193
F5 0.00896 0.01515 0.00323
F6 0.00000 0.00007 0.00200
F7 0.00182 0.00147 0.00538
F8 0.00067 0.00214 0.00080
F9 -0.00069 0.00307 -0.00166
F10 0.00549 -0.00404 0.00478
F11 -0.00120 0.00015 0.00321
F12 -0.01173 -0.00691 0.00578
F13 -0.00140 -0.00112 -0.00153
F14 -0.04935 -0.06489 -0.03329
F15 -0.00237 -0.00322 -0.00337
F16 0.00831 -0.00275 0.00151
F17 0.00604 0.00844 -0.00566
F18 0.00042 0.00446 -0.00007
F19 0.00162 0.00000 -0.00045
F20 0.00121 0.00234 -0.00155
F21 -0.00140 -0.00272 0.00007
F22 -0.00548 0.00135 -0.00005
F23 0.00102 0.00179 0.00197
F24 -0.00120 -0.00025 -0.00243
F25 -0.00066 -0.00015 0.00164
F26 0.00033 0.00026 0.00337
V1 0.03353 0.04165 0.03371
V2 -0.00093 0.00479 0.00095
V3 -0.00058 0.00162 -0.00756
V4 -0.00207 -0.01267 0.00008
V5 -0.00392 0.00194 -0.00504
Sr1 0.00029 0.00140 -0.00011
Sr2 0.00533 0.01703 -0.00084
Sr3 0.00305 -0.00648 -0.00103

F14 moved by -0.00124 -0.00560 -0.01386
F1 0.00131 -0.00097 0.00060
F2 -0.01016 0.00797 -0.00068
F3 -0.00178 -0.00044 -0.00072
F4 0.00034 -0.00030 -0.00012
F5 -0.00908 -0.01773 -0.00637
F6 -0.00036 -0.00167 0.00238
F7 -0.00726 0.00271 -0.00715
F8 0.00273 -0.00131 0.00072
F9 -0.00235 -0.00207 -0.00003
F10 0.00129 0.00427 -0.00058
F11 0.00042 0.00033 -0.00267
F12 0.01079 0.00506 -0.00170
F13 -0.00254 -0.00028 -0.00356
F14 0.05654 0.07112 0.03113
F15 0.00716 -0.00125 0.00736
F16 0.00740 -0.00277 -0.00082
F17 -0.00801 -0.00832 0.00568
F18 0.00073 -0.00531 0.00058
F19 0.00180 0.00058 -0.00160
F20 0.00183 0.00275 -0.00313
F21 -0.00046 0.00089 -0.00096
F22 -0.00608 0.00140 -0.00157
F23 -0.00092 -0.00185 -0.00228
F24 -0.00292 0.00007 0.00113
F25 -0.00067 0.00022 0.00099
F26 0.00000 0.00021 0.00112
V1 -0.03634 -0.04456 -0.03117
V2 0.00275 -0.00002 0.00614
V3 0.00751 -0.00556 0.00971
V4 -0.00185 0.00901 -0.00475
V5 -0.00312 0.00405 0.00574
Sr1 -0.00012 -0.00023 -0.00014
Sr2 -0.00987 -0.01613 -0.00742
Sr3 0.00134 0.00009 0.00417

F15 moved by 0.01500 0.00000 -0.00003
F1 0.00134 0.00117 -0.00124
F2 0.00664 -0.00659 0.00119
F3 -0.00263 -0.00094 0.00204
F4 0.00139 -0.00066 0.00051
F5 -0.00412 0.00248 0.00336
F6 0.00466 -0.00370 -0.00080
F7 -0.00220 0.00283 -0.00243
F8 -0.00033 0.00250 -0.00068
F9 -0.00031 0.00003 -0.00195
F10 0.00374 -0.00054 0.00362
F11 -0.00017 0.00057 0.00070
F12 0.00734 -0.01576 -0.00725
F13 -0.00128 -0.00081 -0.00107
F14 -0.00222 0.00516 -0.00679
F15 -0.11554 0.06731 -0.09521
F16 0.00828 -0.00306 0.00108
F17 0.03777 0.01273 0.01463
F18 0.00054 -0.00119 -0.00007
F19 0.00064 0.00059 0.00117
F20 0.00066 0.00147 -0.00133
F21 0.01251 0.00779 0.00915
F22 -0.00482 0.00031 0.00019
F23 0.00067 0.00082 0.00033
F24 -0.00237 -0.00047 0.00004
F25 -0.00070 0.00007 0.00162
F26 0.00020 0.00030 0.00337
V1 0.06222 -0.06660 0.07915
V2 0.00112 0.00334 -0.00073
V3 -0.00314 -0.00879 0.00577
V4 -0.00606 -0.00783 0.00464
V5 -0.00404 0.00410 -0.00326
Sr1 0.00072 0.00346 -0.00721
Sr2 -0.00316 0.00440 -0.00309
Sr3 0.00271 -0.00455 0.00060

F15 moved by -0.01500 0.00000 0.00003
F1 0.00116 0.00059 -0.00008
F2 -0.01320 0.01157 -0.00808
F3 -0.00193 -0.00027 -0.00025
F4 0.00186 -0.00250 0.00131
F5 0.00354 -0.00557 -0.00680
F6 -0.00512 0.00222 0.00516
F7 -0.00310 0.00136 0.00085
F8 0.00366 -0.00170 0.00220
F9 -0.00273 0.00106 0.00029
F10 0.00303 0.00081 0.00061
F11 -0.00061 -0.00009 -0.00015
F12 -0.00857 0.01361 0.01145
F13 -0.00265 -0.00059 -0.00402
F14 0.00945 0.00093 0.00417
F15 0.11921 -0.06874 0.09566
F16 0.00744 -0.00246 -0.00039
F17 -0.03853 -0.01223 -0.01372
F18 0.00059 0.00042 0.00058
F19 0.00278 0.00000 -0.00321
F20 0.00239 0.00362 -0.00335
F21 -0.01474 -0.00988 -0.01042
F22 -0.00675 0.00244 -0.00180
F23 -0.00058 -0.00089 -0.00063
F24 -0.00174 0.00029 -0.00135
F25 -0.00063 -0.00001 0.00101
F26 0.00013 0.00017 0.00114
V1 -0.06423 0.06117 -0.07312
V2 0.00068 0.00144 0.00779
V3 0.01010 0.00500 -0.00370
V4 0.00236 0.00392 -0.00932
V5 -0.00300 0.00188 0.00393
Sr1 -0.00059 -0.00236 0.00716
Sr2 -0.00130 -0.00340 -0.00537
Sr3 0.00166 -0.00182 0.00252

F15 moved by 0.00243 0.01480 0.00000
F1 -0.00018 0.00189 0.00306
F2 -0.01847 0.01652 -0.01020
F3 -0.00180 -0.00014 -0.00035
F4 0.00346 -0.00464 0.00248
F5 0.00150 -0.01019 -0.00951
F6 -0.00352 0.00196 0.00339
F7 -0.00338 0.00288 0.00099
F8 0.01064 0.02310 0.00201
F9 -0.00148 0.00235 0.00213
F10 0.00231 0.00195 -0.00073
F11 -0.00123 0.00003 0.00180
F12 -0.01795 0.01696 0.01523
F13 -0.00303 -0.00086 -0.00455
F14 0.00992 0.02493 -0.01251
F15 0.04904 -0.14470 0.09499
F16 0.00703 -0.00203 -0.00070
F17 0.00935 -0.00980 0.01065
F18 0.00190 0.00501 0.00130
F19 0.00352 -0.00031 -0.00455
F20 0.00321 0.00478 -0.00485
F21 0.00106 -0.00477 0.00280
F22 -0.00759 0.00360 -0.00264
F23 0.00026 0.00087 0.00054
F24 -0.00180 0.00094 -0.00141
F25 -0.00047 0.00039 0.00138
F26 0.00008 0.00010 0.00058
V1 -0.03919 0.08652 -0.07892
V2 0.00081 0.00044 0.00976
V3 0.00747 0.00209 -0.01005
V4 -0.00803 -0.00978 -0.01483
V5 -0.00261 -0.00055 0.00552
Sr1 -0.00032 0.00360 0.00282
Sr2 -0.00214 -0.01217 -0.00620
Sr3 0.00165 -0.00095 0.00064

F15 moved by -0.00243 -0.01480 0.00000
F1 0.00271 -0.00015 -0.00435
F2 0.01193 -0.01185 0.00327
F3 -0.00275 -0.00105 0.00213
F4 -0.00019 0.00147 -0.00065
F5 -0.00207 0.00708 0.00601
F6 0.00311 -0.00352 0.00096
F7 -0.00193 0.00136 -0.00261
F8 -0.00691 -0.02128 -0.00056
F9 -0.00158 -0.00131 -0.00377
F10 0.00448 -0.00169 0.00498
F11 0.00044 0.00046 -0.00122
F12 0.01718 -0.01927 -0.01120
F13 -0.00090 -0.00056 -0.00052
F14 -0.00306 -0.01968 0.01046
F15 -0.04771 0.14192 -0.09507
F16 0.00868 -0.00348 0.00139
F17 -0.01136 0.00977 -0.01061
F18 -0.00075 -0.00580 -0.00078
F19 -0.00009 0.00089 0.00250
F20 -0.00015 0.00034 0.00015
F21 -0.00293 0.00297 -0.00370
F22 -0.00399 -0.00083 0.00102
F23 -0.00015 -0.00089 -0.00083
F24 -0.00232 -0.00112 0.00011
F25 -0.00086 -0.00034 0.00126
F26 0.00024 0.00039 0.00393
V1 0.04017 -0.09024 0.08619
V2 0.00098 0.00436 -0.00275
V3 -0.00063 -0.00607 0.01213
V4 0.00398 0.00615 0.01001
V5 -0.00443 0.00647 -0.00483
Sr1 0.00045 -0.00236 -0.00321
Sr2 -0.00227 0.01321 -0.00227
Sr3 0.00273 -0.00539 0.00248

F15 moved by 0.00124 0.00560 0.01386
F1 0.00204 0.00187 -0.00193
F2 0.01235 -0.01100 0.00229
F3 -0.00334 -0.00157 0.00390
F4 -0.00130 0.00225 0.00332
F5 0.00112 -0.00159 0.01841
F6 0.00341 -0.00246 -0.00343
F7 -0.00455 0.00525 -0.00333
F8 0.00107 0.00239 -0.00439
F9 -0.00292 0.00215 -0.00165
F10 0.00467 -0.00108 0.00556
F11 -0.00154 0.00109 0.00320
F12 -0.00839 0.01045 -0.00669
F13 -0.00031 -0.00097 0.00109
F14 -0.00230 -0.00711 -0.00292
F15 -0.07107 0.04975 -0.12551
F16 0.00910 -0.00349 0.00249
F17 0.02066 0.00862 0.00156
F18 0.00062 0.00013 -0.00085
F19 -0.00055 0.00076 0.00346
F20 -0.00020 0.00042 -0.00049
F21 0.01253 0.00686 0.00750
F22 -0.00339 -0.00140 0.00164
F23 0.00118 0.00279 0.00168
F24 -0.00294 -0.00022 0.00116
F25 -0.00077 0.00042 0.00251
F26 0.00039 0.00047 0.00452
V1 0.03442 -0.04743 0.08989
V2 0.00113 0.00379 -0.00665
V3 0.00518 -0.01539 -0.00042
V4 -0.00288 -0.00867 0.00996
V5 -0.00521 0.00468 -0.00857
Sr1 0.00065 0.00041 0.00848
Sr2 -0.00241 0.00464 -0.00092
Sr3 0.00358 -0.00684 -0.00481

F15 moved by -0.00124 -0.00560 -0.01386
F1 0.00050 -0.00012 0.00057
F2 -0.01884 0.01606 -0.00896
F3 -0.00121 0.00039 -0.00213
F4 0.00468 -0.00556 -0.00159
F5 -0.00148 -0.00178 -0.02105
F6 -0.00380 0.00088 0.00788
F7 -0.00073 -0.00110 0.00179
F8 0.00232 -0.00158 0.00591
F9 -0.00013 -0.00111 -0.00003
F10 0.00207 0.00136 -0.00139
F11 0.00077 -0.00062 -0.00264
F12 0.00720 -0.01241 0.01108
F13 -0.00364 -0.00044 -0.00622
F14 0.00946 0.01329 0.00016
F15 0.07437 -0.05157 0.12941
F16 0.00662 -0.00202 -0.00180
F17 -0.02230 -0.00852 -0.00158
F18 0.00051 -0.00093 0.00136
F19 0.00400 -0.00019 -0.00556
F20 0.00327 0.00470 -0.00420
F21 -0.01485 -0.00889 -0.00860
F22 -0.00822 0.00421 -0.00329
F23 -0.00108 -0.00286 -0.00197
F24 -0.00116 0.00004 -0.00251
F25 -0.00056 -0.00037 0.00011
F26 -0.00006 0.00000 -0.00003
V1 -0.03536 0.04209 -0.08641
V2 0.00067 0.00100 0.01384
V3 0.00165 0.01172 0.00235
V4 -0.00100 0.00500 -0.01468
V5 -0.00181 0.00126 0.00929
Sr1 -0.00055 0.00120 -0.00950
Sr2 -0.00204 -0.00363 -0.00754
Sr3 0.00081 0.00045 0.00799

F16 moved by 0.01500 0.00000 -0.00003
F1 0.00004 0.00046 0.00130
F2 -0.00397 0.00331 -0.00381
F3 0.04462 0.01030 -0.01616
F4 0.00230 -0.00198 0.00071
F5 -0.00209 0.00095 0.00491
F6 -0.00130 -0.00078 0.00524
F7 -0.00201 0.00324 -0.00085
F8 0.00235 0.00041 0.00242
F9 0.00023 -0.00006 0.00206
F10 0.00258 -0.00041 0.00074
F11 0.00885 -0.00734 -0.00943
F12 -0.00051 -0.00043 0.00262
F13 -0.00245 -0.00265 -0.00355
F14 0.00386 0.00362 -0.00110
F15 0.00282 -0.00308 0.00361
F16 -0.24471 0.12104 -0.07149
F17 -0.00128 -0.00056 0.00058
F18 0.00057 -0.00061 0.00076
F19 0.00229 -0.00100 -0.00240
F20 -0.00396 -0.00348 0.00346
F21 -0.00085 -0.00143 -0.00054
F22 0.02900 -0.01178 0.01095
F23 0.00977 0.01257 0.01600
F24 -0.00061 -0.00328 -0.00124
F25 -0.00067 -0.00335 0.00085
F26 -0.00091 -0.01502 -0.00584
V1 0.00058 -0.00379 -0.00330
V2 0.00232 0.01224 0.00783
V3 -0.00552 -0.00783 0.00560
V4 -0.00206 -0.00101 -0.00864
V5 0.16586 -0.10256 0.06648
Sr1 -0.00022 0.00688 -0.00366
Sr2 -0.00213 0.00045 -0.00495
Sr3 -0.00274 -0.00307 0.00086

F16 moved by -0.01500 0.00000 0.00003
F1 0.00248 0.00129 -0.00261
F2 -0.00266 0.00167 -0.00309
F3 -0.04832 -0.01124 0.01734
F4 0.00098 -0.00122 0.00109
F5 0.00159 -0.00406 -0.00807
F6 0.00092 -0.00080 -0.00084
F7 -0.00329 0.00097 -0.00075
F8 0.00106 0.00044 -0.00088
F9 -0.00327 0.00109 -0.00375
F10 0.00418 0.00068 0.00347
F11 -0.00964 0.00798 0.01006
F12 -0.00072 -0.00151 0.00155
F13 -0.00150 0.00123 -0.00156
F14 0.00323 0.00235 -0.00151
F15 0.00197 -0.00128 0.00028
F16 0.24685 -0.11755 0.06649
F17 -0.00066 0.00078 -0.00050
F18 0.00057 -0.00018 -0.00025
F19 0.00115 0.00156 0.00033
F20 0.00668 0.00868 -0.00820
F21 -0.00103 -0.00045 -0.00035
F22 -0.03982 0.01437 -0.01235
F23 -0.00962 -0.01244 -0.01604
F24 -0.00351 0.00311 -0.00007
F25 -0.00069 0.00335 0.00179
F26 0.00103 0.01546 0.01022
V1 -0.00274 0.00123 0.00633
V2 -0.00049 -0.00738 -0.00071
V3 0.01238 0.00396 -0.00348
V4 -0.00184 -0.00278 0.00390
V5 -0.16018 0.09869 -0.05967
Sr1 0.00037 -0.00561 0.00339
Sr2 -0.00231 0.00058 -0.00353
Sr3 0.00687 -0.00302 0.00202

F16 moved by 0.00243 0.01480 0.00000
F1 0.00248 0.00127 -0.00290
F2 -0.00272 0.00186 -0.00257
F3 -0.00724 -0.01383 0.00693
F4 0.00090 -0.00012 0.00128
F5 0.00054 -0.00427 -0.00416
F6 0.00071 -0.00086 -0.00095
F7 -0.00204 0.00089 0.00054
F8 0.00100 0.00040 -0.00126
F9 -0.00334 0.00115 -0.00424
F10 0.00402 0.00121 0.00343
F11 -0.00985 0.00687 0.00910
F12 -0.00123 -0.00073 0.00335
F13 -0.00184 0.00202 -0.00176
F14 0.00340 0.00270 -0.00108
F15 0.00217 -0.00154 0.00113
F16 0.08500 -0.08971 0.03266
F17 -0.00088 0.00043 -0.00033
F18 0.00049 -0.00035 -0.00010
F19 0.00138 0.00243 0.00026
F20 0.00804 0.01595 -0.01919
F21 -0.00005 0.00115 0.00007
F22 -0.01563 0.00288 -0.00049
F23 0.00454 -0.00618 0.00362
F24 -0.00345 0.00337 0.00008
F25 -0.00006 0.00618 0.00159
F26 -0.00620 0.01724 0.00998
V1 -0.00199 0.00002 0.00197
V2 -0.00120 -0.01400 -0.00182
V3 0.00715 -0.00310 -0.00667
V4 -0.00145 -0.00233 0.00455
V5 -0.05517 0.06350 -0.02462
Sr1 -0.00172 -0.00629 0.00355
Sr2 -0.00244 0.00033 -0.00436
Sr3 -0.00329 0.01139 -0.00753

F16 moved by -0.00243 -0.01480 0.00000
F1 0.00007 0.00048 0.00153
F2 -0.00390 0.00312 -0.00431
F3 0.00140 0.01173 -0.00421
F4 0.00240 -0.00309 0.00055
F5 -0.00105 0.00111 0.00089
F6 -0.00109 -0.00072 0.00530
F7 -0.00325 0.00329 -0.00211
F8 0.00239 0.00046 0.00272
F9 0.00026 -0.00012 0.00248
F10 0.00272 -0.00094 0.00078
F11 0.00875 -0.00626 -0.00835
F12 -0.00001 -0.00121 0.00083
F13 -0.00211 -0.00344 -0.00331
F14 0.00369 0.00327 -0.00152
F15 0.00262 -0.00280 0.00274
F16 -0.07079 0.08398 -0.03277
F17 -0.00105 -0.00019 0.00041
F18 0.00064 -0.00045 0.00060
F19 0.00209 -0.00183 -0.00228
F20 -0.00367 -0.01050 0.01408
F21 -0.00181 -0.00300 -0.00095
F22 0.00490 -0.00137 -0.00028
F23 -0.00448 0.00595 -0.00405
F24 -0.00066 -0.00354 -0.00140
F25 -0.00126 -0.00611 0.00105
F26 0.00685 -0.01735 -0.00576
V1 -0.00022 -0.00257 0.00112
V2 0.00305 0.01878 0.00880
V3 -0.00020 -0.00068 0.00870
V4 -0.00242 -0.00147 -0.00912
V5 0.04908 -0.05565 0.02577
Sr1 0.00170 0.00744 -0.00385
Sr2 -0.00200 0.00072 -0.00407
Sr3 0.00741 -0.01707 0.01005

F16 moved by 0.00124 0.00560 0.01386
F1 0.00038 0.00056 0.00104
F2 -0.00342 0.00295 -0.00256
F3 0.00100 0.00030 -0.00692
F4 0.00104 0.00027 0.00093
F5 -0.00112 0.00044 0.00952
F6 -0.00091 -0.00082 0.00441
F7 -0.00192 0.00240 0.00104
F8 0.00228 0.00013 0.00216
F9 -0.00059 0.00014 0.00082
F10 0.00341 0.00061 0.00180
F11 -0.00493 0.00612 0.00103
F12 -0.00191 0.00055 0.00579
F13 -0.00289 -0.00031 -0.00484
F14 0.00397 0.00379 -0.00046
F15 0.00299 -0.00303 0.00417
F16 -0.03129 0.00790 -0.05082
F17 -0.00135 -0.00079 0.00089
F18 0.00051 -0.00081 0.00106
F19 0.00220 0.00038 -0.00260
F20 -0.00091 -0.00738 0.00171
F21 -0.00003 0.00086 0.00033
F22 -0.00063 0.00302 -0.00057
F23 0.01758 0.00681 0.01527
F24 -0.00166 -0.00097 -0.00062
F25 -0.00024 -0.00016 0.00047
F26 -0.00796 0.01141 0.00146
V1 0.00028 -0.00448 -0.00818
V2 0.00073 -0.00075 0.00757
V3 0.00102 -0.01048 -0.00445
V4 -0.00184 -0.00039 -0.00802
V5 0.02341 -0.01396 0.02777
Sr1 0.00082 0.00210 -0.00056
Sr2 -0.00223 0.00026 -0.00695
Sr3 0.00423 -0.00670 0.00839

F16 moved by -0.00124 -0.00560 -0.01386
F1 0.00215 0.00120 -0.00237
F2 -0.00318 0.00201 -0.00433
F3 -0.00622 -0.00175 0.00917
F4 0.00223 -0.00344 0.00088
F5 0.00060 -0.00359 -0.01318
F6 0.00054 -0.00076 -0.00006
F7 -0.00337 0.00180 -0.00262
F8 0.00111 0.00072 -0.00067
F9 -0.00245 0.00090 -0.00250
F10 0.00337 -0.00035 0.00245
F11 0.00398 -0.00548 -0.00044
F12 0.00070 -0.00249 -0.00164
F13 -0.00105 -0.00109 -0.00023
F14 0.00311 0.00216 -0.00215
F15 0.00178 -0.00129 -0.00034
F16 0.04786 -0.01360 0.05206
F17 -0.00057 0.00106 -0.00082
F18 0.00062 0.00000 -0.00055
F19 0.00124 0.00021 0.00057
F20 0.00449 0.01259 -0.00673
F21 -0.00183 -0.00270 -0.00123
F22 -0.01085 -0.00054 -0.00074
F23 -0.01691 -0.00673 -0.01517
F24 -0.00246 0.00079 -0.00068
F25 -0.00110 0.00019 0.00217
F26 0.00847 -0.01123 0.00311
V1 -0.00251 0.00199 0.01139
V2 0.00107 0.00553 -0.00058
V3 0.00584 0.00655 0.00655
V4 -0.00207 -0.00344 0.00338
V5 -0.03194 0.02062 -0.02836
Sr1 -0.00071 -0.00099 0.00037
Sr2 -0.00220 0.00081 -0.00153
Sr3 0.00031 0.00030 -0.00513

F17 moved by 0.01500 0.00000 -0.00003
F1 -0.00183 -0.00397 0.00177
F2 -0.00816 0.00775 -0.00466
F3 -0.00239 -0.00084 0.00101
F4 0.00151 -0.00166 0.00143
F5 0.00967 -0.00130 -0.01174
F6 0.00250 0.00595 -0.00814
F7 -0.00278 0.00277 -0.00047
F8 -0.00056 -0.00166 -0.00015
F9 0.00372 0.01602 0.00324
F10 0.00305 0.00103 0.00163
F11 -0.00079 0.00021 0.00102
F12 -0.00331 0.00140 0.00624
F13 -0.00207 -0.00065 -0.00269
F14 0.01665 0.01447 0.00044
F15 0.03988 0.00196 0.01961
F16 0.00755 -0.00262 -0.00010
F17 -0.12796 -0.04936 0.00543
F18 -0.00464 0.00886 -0.00059
F19 0.00164 0.00036 -0.00106
F20 0.00158 0.00293 -0.00318
F21 -0.00025 -0.00253 -0.00177
F22 -0.00597 0.00153 -0.00125
F23 0.00016 0.00047 0.00003
F24 -0.00221 0.00083 -0.00019
F25 -0.00059 0.00063 0.00176
F26 0.00011 0.00033 0.00168
V1 0.04409 0.02848 -0.01025
V2 0.00143 0.00065 0.00395
V3 0.00553 -0.00185 -0.00182
V4 0.03243 -0.02814 0.00256
V5 -0.00294 0.00227 0.00197
Sr1 -0.00177 0.00344 -0.00062
Sr2 -0.00378 -0.00655 -0.00470
Sr3 0.00056 -0.00123 -0.00033

F17 moved by -0.01500 0.00000 0.00003
F1 0.00447 0.00576 -0.00320
F2 0.00162 -0.00292 -0.00229
F3 -0.00217 -0.00035 0.00080
F4 0.00178 -0.00153 0.00037
F5 -0.01042 -0.00187 0.00875
F6 -0.00296 -0.00750 0.01259
F7 -0.00252 0.00140 -0.00112
F8 0.00395 0.00261 0.00174
F9 -0.00660 -0.01455 -0.00480
F10 0.00372 -0.00078 0.00258
F11 0.00001 0.00026 -0.00047
F12 0.00215 -0.00337 -0.00211
F13 -0.00186 -0.00076 -0.00240
F14 -0.00980 -0.00869 -0.00305
F15 -0.03644 -0.00649 -0.01666
F16 0.00818 -0.00290 0.00080
F17 0.12965 0.05415 -0.00568
F18 0.00567 -0.00992 0.00110
F19 0.00179 0.00022 -0.00098
F20 0.00147 0.00216 -0.00149
F21 -0.00166 0.00066 0.00084
F22 -0.00560 0.00123 -0.00036
F23 -0.00005 -0.00054 -0.00033
F24 -0.00190 -0.00101 -0.00112
F25 -0.00074 -0.00058 0.00087
F26 0.00022 0.00014 0.00283
V1 -0.04870 -0.03463 0.01412
V2 0.00038 0.00417 0.00312
V3 0.00131 -0.00196 0.00393
V4 -0.03591 0.02365 -0.00717
V5 -0.00411 0.00371 -0.00133
Sr1 0.00196 -0.00235 0.00044
Sr2 -0.00065 0.00774 -0.00374
Sr3 0.00380 -0.00520 0.00347

F17 moved by 0.00243 0.01480 0.00000
F1 -0.01428 0.01512 0.01753
F2 -0.00314 0.02756 -0.01298
F3 -0.00200 -0.00071 -0.00071
F4 0.00219 -0.00242 0.00281
F5 0.00748 -0.01090 -0.01469
F6 0.01324 0.00578 -0.02310
F7 -0.00387 0.00604 -0.00138
F8 -0.00609 0.00097 -0.00537
F9 0.01277 0.01236 0.00990
F10 0.00372 0.00353 0.00269
F11 -0.00171 0.00057 0.00330
F12 -0.00235 0.00753 0.01364
F13 -0.00184 -0.00063 -0.00204
F14 0.02678 0.02481 -0.00207
F15 0.02096 -0.01307 0.01762
F16 0.00714 -0.00231 -0.00083
F17 -0.07054 -0.23552 0.02594
F18 0.00300 0.03558 0.00194
F19 0.00146 0.00049 -0.00098
F20 0.00235 0.00422 -0.00560
F21 -0.00128 -0.00098 0.00414
F22 -0.00670 0.00235 -0.00253
F23 0.00081 0.00233 0.00050
F24 -0.00308 0.00238 0.00121
F25 -0.00007 0.00137 0.00304
F26 0.00031 0.00126 0.00064
V1 0.00497 0.03399 -0.00563
V2 0.00103 -0.00331 0.00182
V3 0.00667 -0.00896 -0.01037
V4 0.00888 0.10038 -0.01667
V5 -0.00305 -0.00107 0.00690
Sr1 -0.00231 0.00959 0.00186
Sr2 -0.00332 -0.02292 -0.00667
Sr3 0.00191 0.00456 -0.00382

F17 moved by -0.00243 -0.01480 0.00000
F1 0.01638 -0.01313 -0.01835
F2 -0.00347 -0.02328 0.00654
F3 -0.00255 -0.00047 0.00244
F4 0.00109 -0.00076 -0.00099
F5 -0.00784 0.00803 0.01143
F6 -0.01327 -0.00750 0.02675
F7 -0.00146 -0.00178 -0.00027
F8 0.00945 -0.00019 0.00686
F9 -0.01543 -0.01109 -0.01125
F10 0.00308 -0.00326 0.00162
F11 0.00092 -0.00008 -0.00273
F12 0.00110 -0.00948 -0.00960
F13 -0.00208 -0.00078 -0.00301
F14 -0.02013 -0.01903 -0.00051
F15 -0.01608 0.00918 -0.01389
F16 0.00857 -0.00320 0.00151
F17 0.07318 0.22673 -0.02505
F18 -0.00187 -0.03560 -0.00130
F19 0.00195 0.00010 -0.00104
F20 0.00071 0.00089 0.00090
F21 -0.00057 -0.00077 -0.00493
F22 -0.00488 0.00042 0.00090
F23 -0.00069 -0.00235 -0.00080
F24 -0.00105 -0.00257 -0.00248
F25 -0.00126 -0.00134 -0.00039
F26 0.00002 -0.00074 0.00387
V1 -0.01189 -0.04180 0.00954
V2 0.00075 0.00809 0.00508
V3 0.00011 0.00490 0.01245
V4 -0.01259 -0.09094 0.00987
V5 -0.00400 0.00694 -0.00615
Sr1 0.00243 -0.00832 -0.00215
Sr2 -0.00114 0.02392 -0.00180
Sr3 0.00252 -0.01079 0.00698

F17 moved by 0.00124 0.00560 0.01386
F1 -0.00710 0.01502 0.00467
F2 -0.00524 0.00463 -0.00846
F3 -0.00289 -0.00153 0.00248
F4 0.00195 -0.00162 0.00200
F5 -0.00758 -0.00987 -0.00426
F6 -0.00107 -0.00978 -0.00162
F7 -0.00329 0.00389 -0.00131
F8 -0.00003 -0.00263 -0.00337
F9 0.00648 0.01230 -0.00088
F10 0.00380 0.00117 0.00296
F11 -0.00131 0.00069 0.00287
F12 0.00058 0.00339 0.00445
F13 -0.00136 -0.00074 -0.00105
F14 0.01089 0.00700 -0.00523
F15 0.02311 0.00153 0.00555
F16 0.00808 -0.00302 0.00088
F17 -0.02582 -0.06558 -0.04087
F18 -0.00029 0.00905 0.00039
F19 0.00119 0.00043 0.00000
F20 0.00123 0.00218 -0.00207
F21 -0.00176 0.00236 0.00519
F22 -0.00551 0.00109 -0.00038
F23 0.00074 0.00180 0.00111
F24 -0.00268 0.00105 0.00035
F25 -0.00040 0.00111 0.00241
F26 0.00029 0.00064 0.00241
V1 0.00270 0.01268 0.03063
V2 0.00073 0.00023 0.00009
V3 0.00346 -0.00843 -0.00550
V4 0.00506 0.02286 0.01794
V5 -0.00330 0.00314 -0.00235
Sr1 -0.00044 0.00418 -0.00291
Sr2 -0.00231 -0.00693 -0.00255
Sr3 0.00214 -0.00234 -0.00357

F17 moved by -0.00124 -0.00560 -0.01386
F1 0.00939 -0.01291 -0.00592
F2 -0.00134 0.00042 0.00160
F3 -0.00167 0.00033 -0.00067
F4 0.00133 -0.00157 -0.00019
F5 0.00695 0.00664 0.00101
F6 0.00073 0.00824 0.00602
F7 -0.00201 0.00028 -0.00028
F8 0.00345 0.00346 0.00489
F9 -0.00928 -0.01093 -0.00086
F10 0.00297 -0.00089 0.00125
F11 0.00053 -0.00022 -0.00232
F12 -0.00188 -0.00545 -0.00031
F13 -0.00257 -0.00067 -0.00404
F14 -0.00380 -0.00097 0.00262
F15 -0.01872 -0.00583 -0.00164
F16 0.00764 -0.00250 -0.00019
F17 0.02402 0.06547 0.04106
F18 0.00140 -0.00994 0.00015
F19 0.00223 0.00015 -0.00204
F20 0.00182 0.00291 -0.00261
F21 -0.00003 -0.00431 -0.00626
F22 -0.00606 0.00166 -0.00123
F23 -0.00064 -0.00186 -0.00141
F24 -0.00144 -0.00123 -0.00167
F25 -0.00093 -0.00105 0.00022
F26 0.00004 -0.00016 0.00209
V1 -0.00469 -0.01510 -0.02739
V2 0.00107 0.00454 0.00698
V3 0.00339 0.00468 0.00761
V4 -0.00889 -0.02694 -0.02292
V5 -0.00374 0.00284 0.00301
Sr1 0.00063 -0.00305 0.00268
Sr2 -0.00212 0.00795 -0.00590
Sr3 0.00224 -0.00404 0.00669

F18 moved by 0.01500 0.00000 -0.00003
F1 0.00696 0.01090 -0.00995
F2 -0.00410 0.00477 -0.00353
F3 -0.00229 -0.00057 0.00080
F4 0.00124 -0.00109 0.00062
F5 -0.00012 -0.00085 -0.00141
F6 -0.00455 -0.00639 0.00066
F7 -0.00170 0.00392 -0.00271
F8 0.01281 0.01574 0.00631
F9 -0.00135 -0.01731 0.00511
F10 0.00280 -0.00073 -0.00051
F11 -0.00026 0.00033 -0.00028
F12 -0.00136 0.00068 0.00188
F13 -0.00209 -0.00067 -0.00254
F14 0.00468 0.00356 -0.00177
F15 0.00237 -0.00081 0.00145
F16 0.00786 -0.00283 0.00031
F17 -0.00607 0.00363 -0.00178
F18 -0.06038 -0.02363 -0.00634
F19 0.00161 0.00036 -0.00084
F20 0.00114 0.00233 -0.00182
F21 -0.00073 -0.00043 -0.00042
F22 -0.00580 0.00129 -0.00087
F23 -0.00025 -0.00033 -0.00060
F24 -0.00235 -0.00021 0.00063
F25 -0.00101 -0.00026 0.00106
F26 0.00008 0.00024 0.00231
V1 -0.00021 -0.00574 0.00184
V2 0.00254 0.00243 0.00310
V3 0.00426 -0.00425 0.00339
V4 0.04529 0.01269 0.00544
V5 -0.00308 0.00351 0.00045
Sr1 -0.00076 -0.00025 -0.00123
Sr2 0.00379 0.00297 -0.00077
Sr3 0.00108 -0.00304 0.00204

F18 moved by -0.01500 0.00000 0.00003
F1 -0.00432 -0.00943 0.00864
F2 -0.00257 0.00030 -0.00338
F3 -0.00227 -0.00063 0.00099
F4 0.00203 -0.00210 0.00119
F5 -0.00039 -0.00227 -0.00188
F6 0.00411 0.00487 0.00387
F7 -0.00362 0.00036 0.00101
F8 -0.00967 -0.01552 -0.00502
F9 -0.00167 0.01801 -0.00665
F10 0.00403 0.00098 0.00476
F11 -0.00052 0.00015 0.00083
F12 0.00012 -0.00261 0.00229
F13 -0.00183 -0.00074 -0.00253
F14 0.00251 0.00257 -0.00084
F15 0.00241 -0.00350 0.00240
F16 0.00786 -0.00269 0.00038
F17 0.00424 -0.00299 0.00182
F18 0.06064 0.02240 0.00630
F19 0.00181 0.00023 -0.00119
F20 0.00191 0.00276 -0.00285
F21 -0.00113 -0.00139 -0.00046
F22 -0.00577 0.00147 -0.00074
F23 0.00036 0.00027 0.00030
F24 -0.00180 0.00000 -0.00186
F25 -0.00033 0.00030 0.00157
F26 0.00025 0.00026 0.00220
V1 -0.00212 0.00294 0.00133
V2 -0.00071 0.00236 0.00390
V3 0.00263 0.00033 -0.00125
V4 -0.04916 -0.01564 -0.01014
V5 -0.00397 0.00246 0.00020
Sr1 0.00097 0.00139 0.00097
Sr2 -0.00729 -0.00160 -0.00724
Sr3 0.00329 -0.00333 0.00112

F18 moved by 0.00243 0.01480 0.00000
F1 0.01674 0.00523 -0.01762
F2 -0.00574 0.01254 -0.00388
F3 -0.00179 -0.00006 -0.00010
F4 0.00022 0.00062 -0.00022
F5 -0.00065 0.00253 -0.00031
F6 -0.01085 0.01214 0.01899
F7 -0.00347 0.00597 -0.00573
F8 0.01882 0.00237 0.00870
F9 -0.01565 0.00504 -0.01183
F10 0.00470 -0.00039 0.01386
F11 0.00052 0.00055 -0.00246
F12 0.00034 0.01030 -0.00020
F13 -0.00092 -0.00059 -0.00045
F14 0.00682 0.01297 -0.00046
F15 0.00158 0.00358 0.00024
F16 0.00765 -0.00269 -0.00010
F17 0.00742 0.03433 -0.00467
F18 -0.03079 -0.25351 0.00919
F19 0.00066 0.00053 0.00116
F20 0.00088 0.00115 -0.00048
F21 0.00054 0.00338 0.00035
F22 -0.00529 0.00060 -0.00008
F23 -0.00029 -0.00130 -0.00260
F24 -0.00168 -0.00259 0.00126
F25 -0.00112 -0.00281 0.00038
F26 0.00040 0.00135 0.00305
V1 -0.00793 -0.03446 0.00142
V2 -0.00165 0.00580 -0.00565
V3 0.00283 -0.01115 0.01063
V4 0.02008 0.17763 -0.00523
V5 -0.00345 0.00512 0.00074
Sr1 0.00147 -0.00355 -0.00694
Sr2 -0.00172 0.01274 -0.00960
Sr3 0.00135 -0.00341 0.00865

F18 moved by -0.00243 -0.01480 0.00000
F1 -0.01460 -0.00335 0.01676
F2 -0.00084 -0.00757 -0.00296
F3 -0.00278 -0.00115 0.00192
F4 0.00308 -0.00383 0.00202
F5 0.00011 -0.00567 -0.00294
F6 0.01084 -0.01397 -0.01515
F7 -0.00179 -0.00186 0.00418
F8 -0.01578 -0.00132 -0.00734
F9 0.01290 -0.00381 0.01031
F10 0.00203 0.00060 -0.00980
F11 -0.00130 -0.00008 0.00302
F12 -0.00153 -0.01202 0.00417
F13 -0.00303 -0.00082 -0.00467
F14 0.00014 -0.00710 -0.00213
F15 0.00318 -0.00792 0.00359
F16 0.00808 -0.00284 0.00081
F17 -0.00943 -0.03488 0.00484
F18 0.03418 0.27217 -0.00946
F19 0.00278 0.00005 -0.00324
F20 0.00217 0.00396 -0.00420
F21 -0.00243 -0.00529 -0.00127
F22 -0.00628 0.00217 -0.00154
F23 0.00039 0.00123 0.00233
F24 -0.00244 0.00242 -0.00263
F25 -0.00021 0.00291 0.00225
F26 -0.00008 -0.00090 0.00144
V1 0.00600 0.03218 0.00167
V2 0.00349 -0.00103 0.01290
V3 0.00396 0.00749 -0.00850
V4 -0.02625 -0.20088 0.00124
V5 -0.00359 0.00085 -0.00012
Sr1 -0.00133 0.00470 0.00682
Sr2 -0.00266 -0.01146 0.00132
Sr3 0.00307 -0.00301 -0.00559

F18 moved by 0.00124 0.00560 0.01386
F1 -0.00117 -0.00821 -0.00012
F2 -0.00496 0.00832 -0.00458
F3 -0.00258 -0.00110 0.00165
F4 0.00168 -0.00159 0.00119
F5 -0.00023 -0.00112 -0.00206
F6 -0.00615 0.01600 0.00721
F7 -0.00280 0.00139 -0.00155
F8 0.01632 0.01011 0.00198
F9 -0.00493 -0.00989 -0.00553
F10 0.00328 0.00320 0.02025
F11 -0.00057 -0.00001 0.00105
F12 -0.00021 -0.00009 0.00025
F13 -0.00038 -0.00054 0.00084
F14 0.00517 0.00806 -0.00187
F15 0.00179 0.00106 -0.00020
F16 0.00825 -0.00313 0.00110
F17 0.00139 0.01501 -0.00227
F18 -0.01869 -0.09006 -0.04634
F19 0.00019 0.00073 0.00209
F20 0.00087 0.00198 -0.00018
F21 -0.00056 0.00036 0.00010
F22 -0.00529 0.00120 0.00038
F23 -0.00006 -0.00027 0.00081
F24 -0.00185 -0.00101 0.00119
F25 -0.00066 -0.00171 0.00194
F26 0.00075 0.00275 0.00393
V1 -0.00387 -0.01492 0.00768
V2 -0.00272 0.00283 -0.01000
V3 0.00282 -0.00124 0.00091
V4 0.01374 0.05830 0.02590
V5 -0.00371 0.00273 -0.00522
Sr1 0.00070 -0.00237 -0.00560
Sr2 0.00215 0.00436 0.00372
Sr3 0.00232 -0.00119 0.00141

F18 moved by -0.00124 -0.00560 -0.01386
F1 0.00368 0.00986 -0.00131
F2 -0.00166 -0.00326 -0.00231
F3 -0.00198 -0.00009 0.00014
F4 0.00161 -0.00162 0.00064
F5 -0.00029 -0.00201 -0.00123
F6 0.00606 -0.01808 -0.00316
F7 -0.00250 0.00279 -0.00003
F8 -0.01317 -0.00954 -0.00040
F9 0.00193 0.01093 0.00371
F10 0.00335 -0.00278 -0.01543
F11 -0.00021 0.00048 -0.00049
F12 -0.00102 -0.00188 0.00392
F13 -0.00354 -0.00087 -0.00590
F14 0.00191 -0.00208 -0.00074
F15 0.00300 -0.00540 0.00407
F16 0.00747 -0.00238 -0.00041
F17 -0.00320 -0.01460 0.00235
F18 0.02035 0.09037 0.04565
F19 0.00322 -0.00015 -0.00411
F20 0.00218 0.00313 -0.00450
F21 -0.00132 -0.00224 -0.00099
F22 -0.00628 0.00157 -0.00200
F23 0.00017 0.00023 -0.00110
F24 -0.00223 0.00081 -0.00250
F25 -0.00068 0.00173 0.00069
F26 -0.00042 -0.00225 0.00059
V1 0.00166 0.01232 -0.00453
V2 0.00446 0.00199 0.01693
V3 0.00401 -0.00256 0.00114
V4 -0.01821 -0.06275 -0.02951
V5 -0.00332 0.00320 0.00589
Sr1 -0.00055 0.00353 0.00538
Sr2 -0.00652 -0.00323 -0.01214
Sr3 0.00206 -0.00518 0.00176

F19 moved by 0.01500 0.00000 -0.00003
F1 0.00228 -0.00017 -0.00292
F2 -0.00418 0.00400 -0.00452
F3 -0.00290 -0.00192 0.00246
F4 -0.00097 -0.00014 0.00097
F5 -0.00025 -0.00178 -0.00206
F6 0.00195 -0.00177 -0.00081
F7 -0.00319 0.00293 -0.00197
F8 0.00031 -0.00062 -0.00165
F9 -0.00232 -0.00025 -0.00240
F10 -0.00159 0.00183 -0.00996
F11 0.00004 0.00014 0.00118
F12 -0.00028 -0.00098 0.00088
F13 0.04240 -0.00284 0.01303
F14 0.00401 0.00427 -0.00196
F15 0.00130 -0.00015 -0.00127
F16 0.00843 -0.00322 0.00102
F17 -0.00104 -0.00012 -0.00043
F18 0.00046 -0.00147 -0.00096
F19 -0.22045 0.03851 0.11426
F20 0.00108 0.00348 0.00006
F21 0.00014 -0.00005 -0.00052
F22 0.00103 -0.00541 -0.00012
F23 0.00032 0.00007 0.00012
F24 0.02320 -0.00678 -0.01123
F25 -0.00324 -0.01087 0.00022
F26 0.00524 0.01136 0.00439
V1 0.00024 -0.00428 0.00546
V2 0.15870 -0.02370 -0.10238
V3 0.00475 -0.00382 0.00203
V4 -0.00204 0.00048 0.00441
V5 -0.00942 0.00385 -0.00780
Sr1 -0.00192 0.00025 0.00284
Sr2 -0.00222 -0.00016 0.00081
Sr3 0.00016 -0.00074 -0.00111

F19 moved by -0.01500 0.00000 0.00003
F1 0.00028 0.00191 0.00155
F2 -0.00246 0.00100 -0.00239
F3 -0.00168 0.00070 -0.00063
F4 0.00414 -0.00292 0.00075
F5 -0.00026 -0.00137 -0.00123
F6 -0.00227 0.00017 0.00512
F7 -0.00214 0.00129 0.00034
F8 0.00307 0.00146 0.00314
F9 -0.00074 0.00127 0.00068
F10 0.00823 -0.00154 0.01410
F11 -0.00084 0.00032 -0.00057
F12 -0.00093 -0.00096 0.00324
F13 -0.04605 0.00129 -0.01752
F14 0.00309 0.00171 -0.00065
F15 0.00347 -0.00418 0.00510
F16 0.00729 -0.00231 -0.00030
F17 -0.00089 0.00035 0.00049
F18 0.00067 0.00066 0.00145
F19 0.21197 -0.03523 -0.10702
F20 0.00186 0.00152 -0.00474
F21 -0.00201 -0.00182 -0.00037
F22 -0.01260 0.00823 -0.00144
F23 -0.00022 -0.00011 -0.00040
F24 -0.02696 0.00639 0.00952
F25 0.00162 0.01080 0.00247
F26 -0.00494 -0.01063 0.00016
V1 -0.00241 0.00173 -0.00227
V2 -0.14502 0.02585 0.09994
V3 0.00223 -0.00010 0.00011
V4 -0.00187 -0.00426 -0.00898
V5 0.00250 0.00217 0.00828
Sr1 0.00196 0.00090 -0.00292
Sr2 -0.00222 0.00119 -0.00917
Sr3 0.00420 -0.00552 0.00422

F19 moved by 0.00243 0.01480 0.00000
F1 0.00083 0.00103 0.00049
F2 -0.00350 0.00247 -0.00393
F3 -0.00093 0.00207 -0.00065
F4 -0.00262 0.00360 -0.00471
F5 -0.00028 -0.00117 -0.00199
F6 -0.00056 -0.00070 0.00325
F7 -0.00325 0.00327 -0.00160
F8 0.00190 0.00044 0.00141
F9 -0.00126 0.00063 -0.00010
F10 0.00422 -0.00510 0.00090
F11 -0.00001 0.00129 -0.00053
F12 -0.00027 -0.00106 0.00077
F13 0.00186 -0.00536 -0.00285
F14 0.00349 0.00279 -0.00155
F15 0.00251 -0.00249 0.00215
F16 0.00668 -0.00049 -0.00029
F17 -0.00091 0.00027 0.00003
F18 0.00061 -0.00033 0.00043
F19 0.00356 -0.04026 -0.01088
F20 0.00595 0.00818 0.00197
F21 -0.00149 -0.00159 -0.00096
F22 -0.00959 0.00542 0.00075
F23 0.00101 0.00323 0.00155
F24 -0.00250 -0.00635 0.00240
F25 -0.01404 0.00640 0.00948
F26 0.00843 0.00131 -0.00148
V1 -0.00120 -0.00105 0.00328
V2 0.00272 0.04337 0.00407
V3 0.00559 -0.00708 0.00460
V4 -0.00181 -0.00227 -0.00510
V5 -0.00444 -0.00756 0.00119
Sr1 -0.00014 0.00486 0.00266
Sr2 -0.00209 0.00100 -0.00479
Sr3 0.00156 -0.00883 0.00006

F19 moved by -0.00243 -0.01480 0.00000
F1 0.00170 0.00074 -0.00181
F2 -0.00312 0.00248 -0.00296
F3 -0.00362 -0.00326 0.00243
F4 0.00598 -0.00688 0.00665
F5 -0.00024 -0.00198 -0.00131
F6 0.00020 -0.00088 0.00112
F7 -0.00205 0.00092 0.00002
F8 0.00149 0.00041 0.00011
F9 -0.00178 0.00042 -0.00159
F10 0.00250 0.00534 0.00350
F11 -0.00078 -0.00081 0.00110
F12 -0.00095 -0.00088 0.00341
F13 -0.00598 0.00399 -0.00227
F14 0.00359 0.00316 -0.00105
F15 0.00227 -0.00185 0.00171
F16 0.00903 -0.00502 0.00098
F17 -0.00102 -0.00002 0.00004
F18 0.00052 -0.00045 0.00009
F19 0.00093 0.04065 0.00816
F20 -0.00278 -0.00297 -0.00650
F21 -0.00037 -0.00025 0.00006
F22 -0.00206 -0.00258 -0.00231
F23 -0.00089 -0.00327 -0.00183
F24 -0.00176 0.00624 -0.00363
F25 0.01315 -0.00659 -0.00714
F26 -0.00780 -0.00076 0.00583
V1 -0.00098 -0.00147 -0.00016
V2 -0.00251 -0.03833 0.00391
V3 0.00122 0.00323 -0.00257
V4 -0.00211 -0.00156 0.00040
V5 -0.00262 0.01348 -0.00051
Sr1 0.00037 -0.00378 -0.00324
Sr2 -0.00234 0.00005 -0.00373
Sr3 0.00285 0.00243 0.00312

F19 moved by 0.00124 0.00560 0.01386
F1 -0.00075 0.00265 0.00376
F2 -0.00171 -0.00034 -0.00143
F3 -0.00061 0.00240 -0.00246
F4 0.00617 -0.00832 0.00348
F5 -0.00052 -0.00116 -0.00053
F6 -0.00472 0.00145 0.00879
F7 -0.00181 0.00076 0.00111
F8 0.00396 0.00206 0.00504
F9 -0.00015 0.00165 0.00207
F10 -0.00207 -0.00251 0.02970
F11 0.00038 0.00048 -0.00263
F12 -0.00121 -0.00092 0.00443
F13 -0.00701 -0.00379 -0.01872
F14 0.00262 0.00074 0.00014
F15 0.00447 -0.00592 0.00779
F16 0.00615 -0.00051 -0.00194
F17 -0.00098 0.00020 0.00104
F18 0.00075 0.00164 0.00256
F19 0.09799 -0.04003 -0.14070
F20 0.00965 0.01278 -0.00140
F21 -0.00258 -0.00338 -0.00011
F22 -0.01211 0.00779 -0.00284
F23 0.00000 0.00019 -0.00056
F24 -0.01215 0.00309 0.01042
F25 -0.00924 0.01330 0.00281
F26 -0.00092 -0.00827 -0.00459
V1 -0.00314 0.00467 -0.00649
V2 -0.06025 0.02970 0.07315
V3 -0.00004 0.00290 0.00011
V4 -0.00117 -0.00619 -0.01607
V5 -0.00243 -0.00389 0.01515
Sr1 -0.00634 0.00694 0.03871
Sr2 -0.00279 0.00066 -0.01338
Sr3 0.00260 -0.01089 0.00364

F19 moved by -0.00124 -0.00560 -0.01386
F1 0.00325 -0.00089 -0.00504
F2 -0.00489 0.00530 -0.00545
F3 -0.00395 -0.00360 0.00423
F4 -0.00289 0.00508 -0.00171
F5 -0.00001 -0.00196 -0.00271
F6 0.00428 -0.00299 -0.00433
F7 -0.00350 0.00344 -0.00272
F8 -0.00054 -0.00118 -0.00347
F9 -0.00285 -0.00061 -0.00370
F10 0.00871 0.00296 -0.02658
F11 -0.00113 0.00001 0.00313
F12 0.00000 -0.00103 -0.00029
F13 0.00341 0.00227 0.01353
F14 0.00446 0.00521 -0.00274
F15 0.00035 0.00151 -0.00383
F16 0.00955 -0.00500 0.00259
F17 -0.00095 0.00003 -0.00096
F18 0.00039 -0.00243 -0.00205
F19 -0.09743 0.04034 0.13614
F20 -0.00638 -0.00742 -0.00325
F21 0.00067 0.00145 -0.00080
F22 0.00046 -0.00496 0.00118
F23 0.00011 -0.00025 0.00024
F24 0.00778 -0.00322 -0.01149
F25 0.00820 -0.01351 -0.00015
F26 0.00119 0.00855 0.00902
V1 0.00093 -0.00715 0.00952
V2 0.06552 -0.02486 -0.06613
V3 0.00689 -0.00671 0.00210
V4 -0.00274 0.00237 0.01125
V5 -0.00460 0.00991 -0.01418
Sr1 0.00563 -0.00549 -0.03555
Sr2 -0.00161 0.00039 0.00484
Sr3 0.00177 0.00439 -0.00058

F20 moved by 0.01500 0.00000 -0.00003
F1 0.00188 0.00091 -0.00289
F2 -0.00381 0.00287 -0.00416
F3 -0.00247 0.00869 -0.00913
F4 0.00021 0.00102 0.00106
F5 0.00026 -0.00215 -0.00382
F6 0.00188 -0.00237 0.00539
F7 -0.00174 0.00155 0.00009
F8 -0.00054 0.00059 -0.00621
F9 -0.00222 0.00074 -0.00240
F10 0.00289 -0.00043 0.00215
F11 -0.00105 0.00145 0.00219
F12 -0.00074 -0.00061 0.00224
F13 -0.00155 -0.00342 -0.00299
F14 0.00361 0.00303 -0.00166
F15 0.00152 -0.00031 -0.00060
F16 0.00149 0.00531 -0.00601
F17 -0.00090 0.00097 -0.00062
F18 0.00017 -0.00101 -0.00020
F19 0.00143 0.00473 0.00586
F20 -0.09860 -0.06588 0.06571
F21 0.00190 0.00349 -0.00028
F22 0.04418 -0.01309 0.00784
F23 0.00076 0.01061 0.00428
F24 -0.00222 -0.00002 -0.00072
F25 -0.00092 0.00092 0.00141
F26 -0.00163 -0.00921 -0.00367
V1 -0.00030 -0.00310 0.00574
V2 0.00567 0.00481 -0.00107
V3 0.00174 -0.00984 -0.00402
V4 0.00228 -0.00259 0.00325
V5 0.04639 0.06135 -0.05409
Sr1 0.00163 0.00655 -0.00431
Sr2 -0.00258 0.00189 -0.00272
Sr3 0.00143 -0.00750 0.00441

F20 moved by -0.01500 0.00000 0.00003
F1 0.00067 0.00084 0.00152
F2 -0.00279 0.00211 -0.00271
F3 -0.00455 -0.01117 0.01233
F4 0.00309 -0.00421 0.00076
F5 -0.00077 -0.00098 0.00047
F6 -0.00229 0.00078 -0.00094
F7 -0.00354 0.00265 -0.00162
F8 0.00398 0.00028 0.00763
F9 -0.00084 0.00028 0.00068
F10 0.00385 0.00066 0.00207
F11 0.00013 -0.00093 -0.00162
F12 -0.00051 -0.00131 0.00196
F13 -0.00246 0.00200 -0.00205
F14 0.00348 0.00293 -0.00094
F15 0.00328 -0.00403 0.00450
F16 0.01246 -0.00848 0.00450
F17 -0.00101 -0.00069 0.00069
F18 0.00095 0.00019 0.00069
F19 0.00218 -0.00423 -0.00794
F20 0.10406 0.07010 -0.06935
F21 -0.00380 -0.00534 -0.00059
F22 -0.05291 0.01352 -0.00782
F23 -0.00086 -0.01040 -0.00472
F24 -0.00188 -0.00020 -0.00058
F25 -0.00039 -0.00097 0.00123
F26 0.00179 0.00902 0.00792
V1 -0.00197 0.00053 -0.00265
V2 -0.00395 0.00012 0.00788
V3 0.00523 0.00584 0.00605
V4 -0.00613 -0.00124 -0.00774
V5 -0.05343 -0.05195 0.05310
Sr1 -0.00257 -0.00601 0.00416
Sr2 -0.00186 -0.00078 -0.00573
Sr3 0.00340 0.00103 -0.00107

F20 moved by 0.00243 0.01480 0.00000
F1 0.00248 0.00109 -0.00350
F2 -0.00373 0.00260 -0.00410
F3 0.00894 0.01144 -0.01815
F4 -0.00100 0.00410 0.00062
F5 0.00048 -0.00272 -0.00538
F6 0.00032 -0.00272 -0.00487
F7 -0.00243 0.00303 0.00048
F8 0.00080 -0.00136 -0.00428
F9 -0.00295 0.00099 -0.00347
F10 0.00377 -0.00063 0.00413
F11 -0.00126 0.00298 0.00265
F12 -0.00099 -0.00004 0.00295
F13 -0.00290 0.00467 0.00689
F14 0.00360 0.00289 -0.00154
F15 0.00119 0.00052 -0.00162
F16 0.00087 0.01270 -0.01658
F17 -0.00058 0.00187 -0.00114
F18 0.00029 -0.00186 0.00014
F19 0.00260 0.00637 0.00850
F20 -0.08359 -0.12021 0.08507
F21 0.00292 0.00679 -0.00011
F22 0.01444 -0.01325 0.00578
F23 0.00960 0.01781 0.00616
F24 -0.00315 0.00086 0.00069
F25 -0.00063 0.00421 0.00179
F26 -0.00438 -0.01354 0.00225
V1 -0.00035 -0.00361 0.00735
V2 0.00359 0.00236 -0.01205
V3 0.00096 -0.01942 -0.00623
V4 -0.00122 -0.00110 0.00879
V5 0.04915 0.09620 -0.06169
Sr1 0.00432 0.00717 -0.00196
Sr2 -0.00244 0.00242 -0.00455
Sr3 0.00133 -0.01262 0.00705

F20 moved by -0.00243 -0.01480 0.00000
F1 0.00006 0.00067 0.00215
F2 -0.00288 0.00237 -0.00278
F3 -0.01357 -0.01259 0.01973
F4 0.00431 -0.00734 0.00120
F5 -0.00100 -0.00042 0.00210
F6 -0.00072 0.00121 0.00920
F7 -0.00284 0.00110 -0.00205
F8 0.00260 0.00227 0.00574
F9 -0.00010 0.00005 0.00177
F10 0.00300 0.00091 0.00007
F11 0.00049 -0.00252 -0.00209
F12 -0.00024 -0.00191 0.00122
F13 -0.00095 -0.00619 -0.01214
F14 0.00348 0.00307 -0.00106
F15 0.00361 -0.00487 0.00552
F16 0.01467 -0.01791 0.01683
F17 -0.00134 -0.00160 0.00121
F18 0.00084 0.00107 0.00036
F19 0.00076 -0.00591 -0.01076
F20 0.08336 0.12243 -0.08425
F21 -0.00483 -0.00872 -0.00077
F22 -0.02599 0.01567 -0.00716
F23 -0.00926 -0.01746 -0.00645
F24 -0.00095 -0.00104 -0.00202
F25 -0.00069 -0.00416 0.00084
F26 0.00464 0.01401 0.00244
V1 -0.00186 0.00111 -0.00427
V2 -0.00185 0.00229 0.01920
V3 0.00583 0.01572 0.00826
V4 -0.00268 -0.00276 -0.01337
V5 -0.05190 -0.08663 0.05706
Sr1 -0.00504 -0.00684 0.00210
Sr2 -0.00199 -0.00135 -0.00389
Sr3 0.00306 0.00624 -0.00390

F20 moved by 0.00124 0.00560 0.01386
F1 -0.00025 0.00108 0.00343
F2 -0.00268 0.00179 -0.00205
F3 -0.00726 -0.01064 0.00384
F4 0.00115 -0.00105 -0.00010
F5 -0.00073 -0.00114 0.00072
F6 0.00233 -0.00266 0.01024
F7 -0.00380 0.00388 -0.00168
F8 0.00185 -0.00091 0.01008
F9 0.00008 0.00039 0.00219
F10 0.00459 0.00067 0.00493
F11 0.00059 0.00029 -0.00247
F12 -0.00070 -0.00058 0.00253
F13 -0.00419 0.00327 -0.00188
F14 0.00350 0.00299 -0.00062
F15 0.00285 -0.00360 0.00330
F16 0.01053 -0.01323 0.00431
F17 -0.00160 -0.00213 0.00110
F18 0.00093 0.00070 0.00165
F19 0.00421 0.00623 0.00199
F20 0.02956 0.02372 -0.09435
F21 -0.00126 -0.00150 -0.00082
F22 -0.01043 0.00250 -0.00943
F23 0.00422 0.00498 -0.00661
F24 -0.00306 0.00066 0.00146
F25 -0.00051 0.00125 0.00185
F26 -0.00568 0.00162 0.01605
V1 -0.00119 0.00093 -0.00372
V2 0.00150 -0.00624 -0.00293
V3 0.00417 -0.00465 0.00511
V4 -0.00375 -0.00027 -0.01634
V5 -0.02962 -0.01215 0.07223
Sr1 0.00391 0.00640 0.00603
Sr2 -0.00201 -0.00179 -0.00841
Sr3 0.00278 -0.00082 -0.00160

F20 moved by -0.00124 -0.00560 -0.01386
F1 0.00277 0.00068 -0.00472
F2 -0.00394 0.00319 -0.00484
F3 0.00259 0.00944 -0.00196
F4 0.00213 -0.00213 0.00190
F5 0.00021 -0.00199 -0.00399
F6 -0.00258 0.00099 -0.00574
F7 -0.00152 0.00034 0.00006
F8 0.00150 0.00170 -0.00831
F9 -0.00310 0.00064 -0.00385
F10 0.00219 -0.00041 -0.00069
F11 -0.00136 0.00019 0.00301
F12 -0.00052 -0.00136 0.00162
F13 0.00033 -0.00475 -0.00319
F14 0.00359 0.00298 -0.00198
F15 0.00193 -0.00074 0.00055
F16 0.00516 0.00778 -0.00359
F17 -0.00033 0.00235 -0.00101
F18 0.00020 -0.00149 -0.00114
F19 -0.00091 -0.00582 -0.00413
F20 -0.02740 -0.01946 0.08974
F21 -0.00060 -0.00035 -0.00008
F22 -0.00128 0.00020 0.00795
F23 -0.00405 -0.00494 0.00624
F24 -0.00106 -0.00084 -0.00276
F25 -0.00082 -0.00121 0.00079
F26 0.00629 -0.00110 -0.01218
V1 -0.00098 -0.00345 0.00684
V2 0.00029 0.01106 0.00991
V3 0.00269 0.00078 -0.00296
V4 -0.00020 -0.00350 0.01156
V5 0.02327 0.01901 -0.07144
Sr1 -0.00362 -0.00514 -0.00615
Sr2 -0.00242 0.00281 -0.00008
Sr3 0.00162 -0.00552 0.00469

F21 moved by 0.01500 0.00000 -0.00003
F1 0.00085 0.00117 0.00005
F2 -0.00213 0.00120 -0.00351
F3 -0.00245 -0.00019 0.00144
F4 0.03371 -0.00537 0.01333
F5 -0.00018 -0.00154 -0.00066
F6 -0.00218 0.00086 0.00433
F7 -0.00846 0.00652 -0.00441
F8 0.00193 0.00158 0.00158
F9 -0.00112 0.00076 -0.00008
F10 0.00340 0.00009 0.00216
F11 -0.00968 -0.00376 0.00250
F12 0.01021 0.00361 -0.00862
F13 -0.00368 -0.00127 -0.00309
F14 0.00368 0.00154 -0.00124
F15 0.01620 -0.00233 0.01581
F16 0.00795 -0.00188 0.00096
F17 -0.00024 -0.00037 -0.00079
F18 0.00077 0.00107 0.00005
F19 0.00280 -0.00045 -0.00260
F20 0.00440 0.00602 -0.00436
F21 -0.11485 -0.11630 -0.03732
F22 -0.00775 0.00398 -0.00192
F23 0.00530 0.01310 0.00998
F24 -0.00196 -0.00025 -0.00063
F25 -0.00079 -0.00107 0.00204
F26 0.00037 0.00167 0.00319
V1 -0.00924 0.00859 0.00026
V2 0.00075 0.00367 0.00398
V3 0.07319 0.08637 0.01953
V4 -0.00097 -0.00457 -0.00545
V5 -0.00300 -0.00581 -0.00345
Sr1 0.00265 0.00641 0.00087
Sr2 -0.00188 -0.00010 -0.00269
Sr3 0.00242 -0.00301 -0.00121

F21 moved by -0.01500 0.00000 0.00003
F1 0.00169 0.00058 -0.00139
F2 -0.00447 0.00377 -0.00336
F3 -0.00211 -0.00101 0.00036
F4 -0.03125 0.00227 -0.01208
F5 -0.00034 -0.00159 -0.00261
F6 0.00181 -0.00249 0.00001
F7 0.00326 -0.00262 0.00275
F8 0.00149 -0.00073 -0.00004
F9 -0.00193 0.00027 -0.00162
F10 0.00337 0.00017 0.00207
F11 0.00900 0.00426 -0.00181
F12 -0.01164 -0.00581 0.01293
F13 -0.00020 -0.00016 -0.00190
F14 0.00340 0.00441 -0.00136
F15 -0.01107 -0.00189 -0.01153
F16 0.00776 -0.00363 -0.00026
F17 -0.00164 0.00060 0.00084
F18 0.00036 -0.00188 0.00046
F19 0.00065 0.00103 0.00051
F20 -0.00130 -0.00089 -0.00034
F21 0.11356 0.11820 0.03766
F22 -0.00385 -0.00119 0.00029
F23 -0.00507 -0.01303 -0.01017
F24 -0.00215 0.00007 -0.00068
F25 -0.00053 0.00115 0.00058
F26 -0.00004 -0.00119 0.00133
V1 0.00694 -0.01110 0.00281
V2 0.00096 0.00109 0.00306
V3 -0.06702 -0.09437 -0.01852
V4 -0.00299 0.00083 0.00081
V5 -0.00405 0.01170 0.00408
Sr1 -0.00198 -0.00468 -0.00134
Sr2 -0.00255 0.00116 -0.00579
Sr3 0.00197 -0.00337 0.00433

F21 moved by 0.00243 0.01480 0.00000
F1 -0.00033 0.00186 0.00129
F2 -0.00196 0.00044 -0.00365
F3 -0.00239 0.00040 0.00226
F4 0.02052 -0.01942 0.00644
F5 -0.00034 -0.00194 -0.00039
F6 -0.00381 0.01002 0.01189
F7 -0.00628 0.02550 -0.01072
F8 0.00063 0.00330 0.00196
F9 0.00016 0.00109 0.00132
F10 0.00282 0.00053 0.00094
F11 -0.00575 0.00204 0.01830
F12 0.01052 -0.00392 -0.01272
F13 -0.00619 -0.00016 -0.01291
F14 0.00223 0.00028 -0.00212
F15 0.01336 -0.00755 0.01394
F16 0.00737 -0.00045 0.00150
F17 -0.00242 0.00013 0.00353
F18 0.00107 0.00410 -0.00014
F19 0.00277 -0.00065 -0.00362
F20 0.00636 0.01017 -0.00654
F21 -0.13072 -0.22370 -0.06692
F22 -0.00890 0.00650 -0.00240
F23 0.01250 0.02562 0.01596
F24 -0.00136 -0.00052 -0.00141
F25 -0.00079 -0.00268 0.00230
F26 0.00069 0.00408 0.00420
V1 -0.00581 0.01627 -0.00009
V2 0.00282 0.00361 0.00937
V3 0.09024 0.17287 0.05013
V4 0.00268 -0.01201 -0.01394
V5 -0.00334 -0.01625 -0.00764
Sr1 0.00283 0.00557 0.00413
Sr2 -0.00186 -0.00324 0.00156
Sr3 0.00271 -0.00191 -0.00578

F21 moved by -0.00243 -0.01480 0.00000
F1 0.00284 -0.00011 -0.00261
F2 -0.00467 0.00455 -0.00328
F3 -0.00215 -0.00157 -0.00051
F4 -0.01726 0.01656 -0.00454
F5 -0.00017 -0.00122 -0.00294
F6 0.00337 -0.01130 -0.00728
F7 0.00117 -0.02196 0.00941
F8 0.00277 -0.00245 -0.00041
F9 -0.00318 -0.00006 -0.00300
F10 0.00394 -0.00026 0.00327
F11 0.00514 -0.00139 -0.01790
F12 -0.01182 0.00212 0.01701
F13 0.00228 -0.00130 0.00783
F14 0.00483 0.00570 -0.00053
F15 -0.00853 0.00313 -0.01004
F16 0.00831 -0.00504 -0.00084
F17 0.00049 -0.00001 -0.00349
F18 0.00006 -0.00488 0.00067
F19 0.00068 0.00121 0.00154
F20 -0.00326 -0.00503 0.00181
F21 0.13812 0.23502 0.07226
F22 -0.00268 -0.00374 0.00076
F23 -0.01261 -0.02610 -0.01650
F24 -0.00275 0.00033 0.00010
F25 -0.00054 0.00273 0.00034
F26 -0.00038 -0.00366 0.00026
V1 0.00363 -0.01878 0.00345
V2 -0.00106 0.00123 -0.00234
V3 -0.09368 -0.19073 -0.05419
V4 -0.00654 0.00834 0.00909
V5 -0.00367 0.02226 0.00853
Sr1 -0.00171 -0.00334 -0.00476
Sr2 -0.00258 0.00421 -0.01007
Sr3 0.00167 -0.00449 0.00891

F21 moved by 0.00124 0.00560 0.01386
F1 -0.00019 0.00208 0.00152
F2 -0.00185 0.00030 -0.00226
F3 -0.00247 0.00001 0.00260
F4 0.01994 -0.00888 0.00492
F5 -0.00101 -0.00049 0.00163
F6 -0.00149 0.00581 0.00574
F7 -0.00571 0.00956 -0.01043
F8 0.00067 0.00207 0.00041
F9 -0.00026 0.00121 0.00118
F10 0.00451 -0.00043 0.00468
F11 0.00093 0.01375 0.01798
F12 -0.00226 -0.01015 -0.00738
F13 -0.00018 -0.00391 0.00287
F14 0.00304 0.00049 -0.00051
F15 0.01608 -0.00260 0.01348
F16 0.00760 -0.00139 0.00139
F17 -0.00274 0.00464 0.00547
F18 0.00079 0.00210 0.00034
F19 0.00205 -0.00054 -0.00148
F20 0.00353 0.00576 -0.00445
F21 -0.08707 -0.14636 -0.10056
F22 -0.00723 0.00363 -0.00153
F23 0.00957 0.01479 0.00537
F24 -0.00258 -0.00019 0.00092
F25 -0.00052 -0.00085 0.00286
F26 0.00043 0.00137 0.00384
V1 -0.00361 0.00959 -0.00757
V2 -0.00082 0.00447 -0.00265
V3 0.05808 0.11946 0.07481
V4 0.00082 -0.01241 -0.00856
V5 -0.00337 -0.00684 -0.00505
Sr1 -0.00565 -0.00298 0.01040
Sr2 -0.00211 0.00069 -0.00329
Sr3 0.00310 -0.00383 -0.00662

F21 moved by -0.00124 -0.00560 -0.01386
F1 0.00272 -0.00031 -0.00284
F2 -0.00476 0.00465 -0.00462
F3 -0.00210 -0.00123 -0.00080
F4 -0.01705 0.00613 -0.00315
F5 0.00049 -0.00265 -0.00490
F6 0.00112 -0.00728 -0.00137
F7 0.00042 -0.00540 0.00888
F8 0.00271 -0.00122 0.00108
F9 -0.00277 -0.00017 -0.00286
F10 0.00228 0.00069 -0.00043
F11 -0.00171 -0.01396 -0.01816
F12 0.00108 0.00826 0.01145
F13 -0.00373 0.00256 -0.00795
F14 0.00404 0.00545 -0.00209
F15 -0.01090 -0.00167 -0.00941
F16 0.00813 -0.00415 -0.00069
F17 0.00073 -0.00428 -0.00523
F18 0.00035 -0.00287 0.00017
F19 0.00136 0.00113 -0.00054
F20 -0.00051 -0.00071 -0.00021
F21 0.08912 0.15113 0.10034
F22 -0.00432 -0.00090 -0.00008
F23 -0.00957 -0.01500 -0.00566
F24 -0.00154 0.00002 -0.00220
F25 -0.00081 0.00094 -0.00022
F26 -0.00010 -0.00092 0.00066
V1 0.00142 -0.01202 0.01072
V2 0.00257 0.00029 0.00957
V3 -0.05498 -0.12994 -0.07308
V4 -0.00471 0.00851 0.00391
V5 -0.00367 0.01290 0.00570
Sr1 0.00582 0.00418 -0.01052
Sr2 -0.00232 0.00036 -0.00518
Sr3 0.00128 -0.00257 0.00976

F22 moved by 0.01500 0.00000 -0.00003
F1 0.00044 0.00075 0.00093
F2 -0.00291 0.00223 -0.00268
F3 -0.00836 -0.00593 0.00690
F4 0.00325 -0.00496 0.00055
F5 -0.00064 -0.00071 0.00104
F6 -0.00269 -0.00052 0.00531
F7 -0.00381 0.00365 -0.00150
F8 0.00303 0.00076 0.00226
F9 -0.00065 0.00022 0.00073
F10 0.00390 0.00086 0.00189
F11 0.00056 -0.00074 -0.00195
F12 -0.00063 -0.00122 0.00196
F13 -0.00347 0.00000 -0.00446
F14 0.00362 0.00307 -0.00103
F15 0.00336 -0.00414 0.00525
F16 0.04188 -0.01859 0.00916
F17 -0.00114 -0.00076 0.00070
F18 0.00056 0.00010 0.00058
F19 0.00852 -0.00468 -0.00645
F20 0.04960 0.01490 -0.01643
F21 -0.00288 -0.00375 -0.00070
F22 -0.24497 0.09789 -0.07367
F23 -0.00127 -0.01633 -0.00967
F24 -0.00158 -0.00061 -0.00096
F25 -0.00035 -0.00159 0.00109
F26 0.00702 0.01234 0.01405
V1 -0.00211 0.00004 -0.00299
V2 -0.00463 -0.00259 0.00879
V3 0.00787 0.00367 0.00576
V4 -0.00144 -0.00183 -0.00784
V5 0.15388 -0.07710 0.07272
Sr1 -0.00308 0.00339 -0.00183
Sr2 -0.00221 -0.00031 -0.00534
Sr3 0.00136 0.00246 -0.00212

F22 moved by -0.01500 0.00000 0.00003
F1 0.00211 0.00101 -0.00229
F2 -0.00371 0.00274 -0.00422
F3 0.00393 0.00466 -0.00505
F4 0.00004 0.00177 0.00127
F5 0.00013 -0.00244 -0.00437
F6 0.00239 -0.00105 -0.00106
F7 -0.00150 0.00053 -0.00008
F8 0.00038 0.00009 -0.00073
F9 -0.00241 0.00082 -0.00245
F10 0.00288 -0.00060 0.00235
F11 -0.00137 0.00124 0.00255
F12 -0.00059 -0.00072 0.00219
F13 -0.00035 -0.00134 -0.00051
F14 0.00346 0.00288 -0.00158
F15 0.00142 -0.00019 -0.00140
F16 -0.02694 0.01356 -0.00876
F17 -0.00078 0.00102 -0.00064
F18 0.00058 -0.00090 -0.00008
F19 -0.00509 0.00518 0.00438
F20 -0.04713 -0.01018 0.01225
F21 0.00101 0.00191 -0.00019
F22 0.24730 -0.10339 0.07889
F23 0.00155 0.01638 0.00952
F24 -0.00253 0.00044 -0.00034
F25 -0.00097 0.00168 0.00155
F26 -0.00667 -0.01212 -0.00977
V1 -0.00009 -0.00256 0.00617
V2 0.00630 0.00741 -0.00189
V3 -0.00103 -0.00750 -0.00370
V4 -0.00255 -0.00199 0.00329
V5 -0.17408 0.09171 -0.07922
Sr1 0.00348 -0.00249 0.00176
Sr2 -0.00221 0.00137 -0.00312
Sr3 0.00308 -0.00896 0.00533

F22 moved by 0.00243 0.01480 0.00000
F1 0.00190 0.00116 -0.00174
F2 -0.00347 0.00238 -0.00361
F3 0.00289 0.01012 -0.01497
F4 -0.00077 0.00372 0.00100
F5 0.00009 -0.00239 -0.00370
F6 0.00209 -0.00131 -0.00210
F7 -0.00216 0.00279 0.00040
F8 0.00125 -0.00042 -0.00034
F9 -0.00222 0.00088 -0.00205
F10 0.00417 0.00004 0.00397
F11 -0.00072 0.00220 0.00158
F12 -0.00107 -0.00012 0.00324
F13 0.00305 0.00461 0.00263
F14 0.00356 0.00290 -0.00124
F15 0.00149 -0.00011 -0.00136
F16 0.00010 -0.00047 0.00260
F17 -0.00084 0.00092 -0.00055
F18 0.00047 -0.00109 0.00043
F19 -0.00381 0.00455 0.00341
F20 -0.00296 -0.00728 0.00218
F21 0.00130 0.00331 -0.00019
F22 0.05410 -0.07592 0.02951
F23 -0.00790 0.02009 0.01012
F24 -0.00314 0.00106 0.00051
F25 -0.00058 0.00424 0.00171
F26 0.00300 -0.00398 0.00448
V1 -0.00012 -0.00261 0.00440
V2 0.00177 -0.00042 -0.00544
V3 0.00019 -0.01548 -0.00467
V4 -0.00284 -0.00147 0.00234
V5 -0.04109 0.04149 -0.02501
Sr1 -0.00633 0.01485 -0.00730
Sr2 -0.00235 0.00129 -0.00557
Sr3 0.00097 -0.00957 0.00539

F22 moved by -0.00243 -0.01480 0.00000
F1 0.00063 0.00059 0.00040
F2 -0.00313 0.00259 -0.00325
F3 -0.00901 -0.01198 0.01740
F4 0.00408 -0.00695 0.00083
F5 -0.00061 -0.00074 0.00041
F6 -0.00251 -0.00025 0.00650
F7 -0.00312 0.00139 -0.00195
F8 0.00215 0.00129 0.00180
F9 -0.00083 0.00014 0.00035
F10 0.00257 0.00022 0.00022
F11 -0.00014 -0.00173 -0.00103
F12 -0.00016 -0.00181 0.00095
F13 -0.00719 -0.00624 -0.00787
F14 0.00353 0.00306 -0.00136
F15 0.00330 -0.00425 0.00529
F16 0.01465 -0.00373 -0.00297
F17 -0.00107 -0.00067 0.00063
F18 0.00065 0.00028 0.00007
F19 0.00742 -0.00405 -0.00553
F20 0.00753 0.01335 -0.00799
F21 -0.00318 -0.00518 -0.00069
F22 -0.06477 0.07924 -0.03078
F23 0.00745 -0.01972 -0.01029
F24 -0.00096 -0.00127 -0.00184
F25 -0.00075 -0.00427 0.00092
F26 -0.00275 0.00434 -0.00001
V1 -0.00212 0.00008 -0.00135
V2 0.00006 0.00518 0.01256
V3 0.00667 0.01164 0.00673
V4 -0.00104 -0.00236 -0.00696
V5 0.03423 -0.03664 0.02620
Sr1 0.00682 -0.01458 0.00769
Sr2 -0.00208 -0.00021 -0.00288
Sr3 0.00369 0.00320 -0.00216

F22 moved by 0.00124 0.00560 0.01386
F1 0.00011 0.00097 0.00159
F2 -0.00266 0.00192 -0.00206
F3 -0.00501 -0.01123 0.00691
F4 0.00170 -0.00118 0.00026
F5 -0.00066 -0.00104 0.00069
F6 -0.00329 -0.00178 0.00800
F7 -0.00312 0.00401 -0.00049
F8 0.00254 0.00029 0.00220
F9 -0.00043 0.00037 0.00106
F10 0.00439 0.00087 0.00386
F11 0.00039 0.00055 -0.00237
F12 -0.00117 -0.00026 0.00359
F13 -0.00147 0.00214 -0.00378
F14 0.00356 0.00302 -0.00054
F15 0.00300 -0.00330 0.00388
F16 0.01655 -0.00428 0.00132
F17 -0.00134 -0.00114 0.00092
F18 0.00048 0.00004 0.00124
F19 0.00037 0.00311 -0.00205
F20 0.00806 0.00390 -0.01223
F21 -0.00115 -0.00069 -0.00046
F22 -0.05910 0.01365 -0.05217
F23 -0.01028 0.01234 -0.00152
F24 -0.00265 0.00047 0.00056
F25 -0.00040 0.00104 0.00138
F26 0.01311 0.00558 0.01233
V1 -0.00152 -0.00028 -0.00448
V2 -0.00147 -0.00589 0.00200
V3 0.00337 -0.00809 0.00217
V4 -0.00045 -0.00139 -0.01060
V5 0.03780 -0.01314 0.04170
Sr1 0.00016 0.00044 0.00486
Sr2 -0.00241 -0.00048 -0.00795
Sr3 0.00306 -0.00060 0.00023

F22 moved by -0.00124 -0.00560 -0.01386
F1 0.00241 0.00078 -0.00291
F2 -0.00396 0.00305 -0.00483
F3 0.00009 0.00998 -0.00489
F4 0.00158 -0.00201 0.00155
F5 0.00014 -0.00209 -0.00397
F6 0.00286 0.00015 -0.00351
F7 -0.00220 0.00024 -0.00110
F8 0.00086 0.00055 -0.00069
F9 -0.00260 0.00066 -0.00274
F10 0.00237 -0.00062 0.00037
F11 -0.00118 -0.00008 0.00290
F12 -0.00005 -0.00168 0.00057
F13 -0.00248 -0.00359 -0.00128
F14 0.00353 0.00295 -0.00206
F15 0.00178 -0.00104 -0.00003
F16 -0.00089 -0.00112 -0.00093
F17 -0.00059 0.00137 -0.00084
F18 0.00065 -0.00083 -0.00073
F19 0.00312 -0.00260 0.00000
F20 -0.00444 0.00139 0.00717
F21 -0.00072 -0.00117 -0.00043
F22 0.04749 -0.01146 0.04996
F23 0.01015 -0.01218 0.00108
F24 -0.00147 -0.00066 -0.00186
F25 -0.00093 -0.00101 0.00126
F26 -0.01330 -0.00527 -0.00819
V1 -0.00066 -0.00226 0.00760
V2 0.00325 0.01075 0.00499
V3 0.00352 0.00420 -0.00001
V4 -0.00343 -0.00241 0.00586
V5 -0.04413 0.01932 -0.03940
Sr1 -0.00014 0.00086 -0.00519
Sr2 -0.00202 0.00152 -0.00054
Sr3 0.00138 -0.00575 0.00288

F23 moved by 0.01500 0.00000 -0.00003
F1 0.00109 0.00090 -0.00024
F2 -0.00293 0.00224 -0.00230
F3 -0.00492 -0.00455 -0.00018
F4 -0.00519 -0.00118 -0.00083
F5 -0.00067 -0.00070 0.00077
F6 -0.00043 -0.00023 0.00206
F7 0.01350 0.00262 0.01409
F8 0.00185 0.00049 0.00037
F9 -0.00139 0.00046 -0.00039
F10 0.00381 0.00060 0.00287
F11 0.01037 0.00784 -0.00669
F12 -0.00399 -0.00055 0.00516
F13 -0.00277 0.00053 -0.00398
F14 0.00391 0.00319 -0.00036
F15 0.00302 -0.00206 0.00305
F16 0.01748 0.00011 0.01676
F17 -0.00086 0.00087 0.00047
F18 0.00026 -0.00069 0.00027
F19 0.00198 0.00121 -0.00148
F20 0.00231 0.01193 -0.00177
F21 0.00426 0.01098 0.00468
F22 -0.00720 -0.00622 -0.00874
F23 -0.08976 -0.04954 -0.02487
F24 -0.00236 0.00011 -0.00006
F25 -0.00079 0.00038 0.00101
F26 -0.00027 0.00698 0.00947
V1 -0.00142 -0.00293 -0.00416
V2 0.00082 -0.00292 0.00423
V3 0.04356 0.02762 0.00860
V4 -0.00154 -0.00296 -0.00261
V5 0.02201 -0.00197 -0.01169
Sr1 -0.00186 -0.00461 0.00254
Sr2 -0.00256 0.00204 -0.00725
Sr3 0.00069 -0.00003 0.00124

F23 moved by -0.01500 0.00000 0.00003
F1 0.00144 0.00086 -0.00109
F2 -0.00369 0.00273 -0.00457
F3 0.00039 0.00332 0.00201
F4 0.00841 -0.00203 0.00268
F5 0.00015 -0.00243 -0.00403
F6 0.00007 -0.00135 0.00229
F7 -0.01832 0.00151 -0.01517
F8 0.00155 0.00035 0.00114
F9 -0.00164 0.00057 -0.00129
F10 0.00298 -0.00032 0.00137
F11 -0.01086 -0.00710 0.00710
F12 0.00270 -0.00137 -0.00101
F13 -0.00117 -0.00192 -0.00113
F14 0.00319 0.00278 -0.00222
F15 0.00177 -0.00227 0.00081
F16 -0.00192 -0.00584 -0.01636
F17 -0.00107 -0.00062 -0.00040
F18 0.00087 -0.00011 0.00024
F19 0.00144 -0.00061 -0.00057
F20 0.00072 -0.00691 -0.00300
F21 -0.00609 -0.01271 -0.00551
F22 -0.00439 0.00890 0.00701
F23 0.08884 0.04687 0.02324
F24 -0.00177 -0.00028 -0.00123
F25 -0.00054 -0.00031 0.00163
F26 0.00066 -0.00629 -0.00491
V1 -0.00079 0.00037 0.00723
V2 0.00098 0.00758 0.00283
V3 -0.03600 -0.02918 -0.00574
V4 -0.00238 -0.00084 -0.00206
V5 -0.02936 0.00819 0.01286
Sr1 0.00203 0.00570 -0.00271
Sr2 -0.00187 -0.00096 -0.00130
Sr3 0.00371 -0.00633 0.00190

F23 moved by 0.00243 0.01480 0.00000
F1 0.00095 0.00107 0.00016
F2 -0.00181 0.00143 0.00005
F3 -0.00848 -0.01065 0.00705
F4 -0.00558 0.03307 0.00039
F5 -0.00145 0.00066 0.00411
F6 0.00004 0.00083 0.00058
F7 0.00748 -0.00669 0.01121
F8 0.00179 0.00067 -0.00043
F9 -0.00143 0.00050 -0.00010
F10 0.00461 0.00151 0.00421
F11 0.01214 0.00349 -0.01438
F12 -0.00430 0.00265 0.01540
F13 -0.00311 0.00347 -0.00612
F14 0.00356 0.00282 0.00087
F15 0.00335 -0.00142 0.00477
F16 0.02175 -0.01024 0.01243
F17 -0.00045 0.00251 0.00111
F18 0.00023 -0.00164 0.00049
F19 0.00185 0.00367 -0.00219
F20 0.01188 0.01981 -0.00436
F21 0.01296 0.02500 0.00559
F22 -0.02191 0.02255 0.00328
F23 -0.06408 -0.17670 -0.08304
F24 -0.00281 0.00087 0.00069
F25 -0.00010 0.00270 -0.00005
F26 0.00316 0.02247 0.01939
V1 -0.00111 -0.00592 -0.01572
V2 -0.00121 -0.01535 0.00510
V3 0.03039 0.04496 0.01626
V4 -0.00179 -0.00451 -0.00147
V5 0.00521 0.04800 0.01372
Sr1 -0.00113 -0.01903 0.00824
Sr2 -0.00246 0.00390 -0.00982
Sr3 0.00193 0.00350 0.00261

F23 moved by -0.00243 -0.01480 0.00000
F1 0.00158 0.00069 -0.00150
F2 -0.00480 0.00353 -0.00694
F3 0.00393 0.00964 -0.00511
F4 0.00854 -0.03510 0.00135
F5 0.00093 -0.00379 -0.00737
F6 -0.00042 -0.00236 0.00382
F7 -0.01280 0.01062 -0.01270
F8 0.00161 0.00021 0.00195
F9 -0.00161 0.00053 -0.00159
F10 0.00215 -0.00124 -0.00002
F11 -0.01274 -0.00306 0.01466
F12 0.00306 -0.00470 -0.01115
F13 -0.00084 -0.00489 0.00099
F14 0.00352 0.00313 -0.00348
F15 0.00145 -0.00294 -0.00087
F16 -0.00611 0.00498 -0.01173
F17 -0.00148 -0.00224 -0.00103
F18 0.00091 0.00088 -0.00002
F19 0.00159 -0.00309 0.00012
F20 -0.00909 -0.01511 -0.00042
F21 -0.01452 -0.02632 -0.00637
F22 0.01082 -0.02012 -0.00502
F23 0.06035 0.17448 0.08447
F24 -0.00129 -0.00107 -0.00203
F25 -0.00124 -0.00271 0.00268
F26 -0.00280 -0.02213 -0.01512
V1 -0.00108 0.00344 0.01877
V2 0.00303 0.02022 0.00207
V3 -0.01916 -0.04317 -0.01116
V4 -0.00212 0.00059 -0.00321
V5 -0.01316 -0.04635 -0.01742
Sr1 0.00132 0.02006 -0.00849
Sr2 -0.00196 -0.00285 0.00141
Sr3 0.00247 -0.00982 0.00048

F23 moved by 0.00124 0.00560 0.01386
F1 0.00016 0.00083 0.00189
F2 -0.00178 0.00156 0.00067
F3 -0.00914 -0.00446 0.01459
F4 -0.00560 0.01906 -0.00347
F5 -0.00195 0.00146 0.00592
F6 -0.00018 -0.00019 0.00120
F7 0.01590 0.00020 0.01270
F8 0.00213 -0.00019 0.00015
F9 -0.00077 0.00009 0.00128
F10 0.00527 0.00142 0.00560
F11 0.00514 -0.00438 -0.01645
F12 -0.00377 0.00746 0.01631
F13 -0.00316 0.00287 -0.00617
F14 0.00391 0.00342 0.00142
F15 0.00321 -0.00130 0.00457
F16 0.02782 -0.00435 0.01845
F17 -0.00060 0.00163 0.00145
F18 0.00002 -0.00311 0.00223
F19 0.00200 0.00312 -0.00250
F20 0.00963 0.01458 -0.01184
F21 0.01376 0.02279 0.00103
F22 -0.02071 0.02018 -0.00422
F23 -0.04844 -0.14011 -0.13846
F24 -0.00320 0.00066 0.00175
F25 -0.00028 0.00151 0.00062
F26 0.00605 0.02691 0.01789
V1 -0.00047 -0.00781 -0.01867
V2 -0.00143 -0.01442 0.00356
V3 0.00922 0.01343 0.03704
V4 -0.00149 -0.00065 -0.00614
V5 0.00045 0.04404 0.06303
Sr1 -0.00147 -0.01526 0.00973
Sr2 -0.00264 0.00386 -0.01355
Sr3 0.00246 0.00508 -0.00155

F23 moved by -0.00124 -0.00560 -0.01386
F1 0.00238 0.00093 -0.00324
F2 -0.00485 0.00341 -0.00759
F3 0.00474 0.00335 -0.01309
F4 0.00877 -0.02223 0.00513
F5 0.00144 -0.00460 -0.00924
F6 -0.00018 -0.00138 0.00315
F7 -0.02073 0.00381 -0.01418
F8 0.00126 0.00106 0.00136
F9 -0.00228 0.00095 -0.00300
F10 0.00148 -0.00118 -0.00140
F11 -0.00603 0.00460 0.01700
F12 0.00256 -0.00922 -0.01202
F13 -0.00075 -0.00433 0.00113
F14 0.00317 0.00253 -0.00404
F15 0.00156 -0.00302 -0.00074
F16 -0.01282 -0.00105 -0.01825
F17 -0.00133 -0.00137 -0.00140
F18 0.00112 0.00233 -0.00175
F19 0.00141 -0.00257 0.00048
F20 -0.00662 -0.00948 0.00745
F21 -0.01549 -0.02448 -0.00203
F22 0.00950 -0.01767 0.00289
F23 0.04740 0.14451 0.14443
F24 -0.00091 -0.00086 -0.00308
F25 -0.00107 -0.00153 0.00204
F26 -0.00587 -0.02700 -0.01374
V1 -0.00169 0.00528 0.02190
V2 0.00326 0.01951 0.00345
V3 -0.00014 -0.01353 -0.03319
V4 -0.00243 -0.00322 0.00156
V5 -0.00862 -0.04571 -0.06971
Sr1 0.00164 0.01647 -0.01001
Sr2 -0.00179 -0.00280 0.00515
Sr3 0.00194 -0.01156 0.00461

F24 moved by 0.01500 0.00000 -0.00003
F1 0.00622 -0.00171 -0.00452
F2 -0.00396 0.00267 -0.00304
F3 -0.00402 -0.00188 0.00227
F4 0.00047 0.00002 -0.00052
F5 0.00016 -0.00243 -0.00190
F6 0.00113 -0.00145 -0.00025
F7 -0.00394 0.00418 -0.00389
F8 0.00143 -0.00054 -0.00093
F9 -0.00406 0.00101 -0.00046
F10 0.04026 -0.00617 0.01512
F11 -0.00080 0.00082 0.00044
F12 -0.00028 -0.00098 0.00087
F13 -0.00594 -0.00177 -0.01196
F14 0.00500 0.00443 -0.00109
F15 0.00208 -0.00186 0.00088
F16 0.00930 -0.00440 0.00131
F17 -0.00112 -0.00088 -0.00022
F18 0.00030 0.00003 0.00031
F19 0.02658 -0.00414 -0.01209
F20 0.00136 0.00147 -0.00297
F21 -0.00084 -0.00025 -0.00130
F22 -0.00532 0.00021 -0.00102
F23 -0.00025 -0.00075 -0.00107
F24 -0.14425 0.01256 0.06494
F25 0.01215 0.01291 -0.00475
F26 -0.00175 -0.00610 0.00039
V1 -0.00140 -0.00080 0.00230
V2 0.06962 -0.00778 -0.04515
V3 0.00574 -0.00532 0.00534
V4 -0.00404 -0.00073 0.00296
V5 -0.00377 0.00836 0.00148
Sr1 -0.00017 0.00151 0.00635
Sr2 -0.00171 -0.00269 -0.00386
Sr3 0.00585 0.00240 -0.00394

F24 moved by -0.01500 0.00000 0.00003
F1 -0.00360 0.00339 0.00307
F2 -0.00262 0.00226 -0.00383
F3 -0.00052 0.00070 -0.00049
F4 0.00284 -0.00325 0.00235
F5 -0.00068 -0.00069 -0.00137
F6 -0.00150 -0.00012 0.00467
F7 -0.00135 0.00000 0.00232
F8 0.00197 0.00140 0.00248
F9 0.00115 0.00014 -0.00107
F10 -0.03406 0.00680 -0.01135
F11 0.00002 -0.00035 0.00011
F12 -0.00095 -0.00096 0.00332
F13 0.00217 0.00040 0.00692
F14 0.00209 0.00153 -0.00152
F15 0.00271 -0.00249 0.00301
F16 0.00639 -0.00109 -0.00063
F17 -0.00080 0.00113 0.00029
F18 0.00085 -0.00082 0.00020
F19 -0.02357 0.00485 0.01041
F20 0.00170 0.00365 -0.00171
F21 -0.00103 -0.00163 0.00042
F22 -0.00627 0.00258 -0.00060
F23 0.00035 0.00069 0.00078
F24 0.14735 -0.01500 -0.07181
F25 -0.01370 -0.01323 0.00757
F26 0.00216 0.00660 0.00411
V1 -0.00083 -0.00173 0.00079
V2 -0.07441 0.01464 0.05776
V3 0.00106 0.00153 -0.00330
V4 -0.00003 -0.00308 -0.00772
V5 -0.00324 -0.00245 -0.00079
Sr1 0.00036 -0.00038 -0.00669
Sr2 -0.00261 0.00380 -0.00477
Sr3 -0.00138 -0.00888 0.00716

F24 moved by 0.00243 0.01480 0.00000
F1 -0.00048 0.00070 0.00216
F2 -0.00640 0.00669 -0.00631
F3 0.00013 0.00254 -0.00097
F4 0.00167 -0.00199 0.00061
F5 -0.00167 0.00179 0.00125
F6 -0.00082 -0.00047 0.00434
F7 -0.00310 0.00277 -0.00193
F8 0.00306 -0.00036 0.00192
F9 0.00411 0.00716 0.01165
F10 0.00226 -0.00292 0.00288
F11 0.00080 0.00019 -0.00293
F12 -0.00037 -0.00097 0.00111
F13 -0.00241 -0.00467 0.00147
F14 0.00455 0.00440 -0.00199
F15 0.00196 -0.00102 0.00120
F16 0.00497 0.00091 -0.00173
F17 -0.00008 0.00228 0.00019
F18 0.00042 -0.00280 0.00031
F19 -0.00062 -0.00570 0.00315
F20 0.00158 0.00329 -0.00202
F21 -0.00108 -0.00121 -0.00052
F22 -0.00621 0.00242 -0.00069
F23 0.00020 0.00080 0.00013
F24 -0.01228 -0.06026 -0.00080
F25 0.01583 -0.00242 -0.00867
F26 -0.00390 0.00766 0.00871
V1 0.00078 -0.00863 0.00336
V2 0.00203 0.04648 -0.00027
V3 0.00260 -0.00209 0.00437
V4 -0.00621 -0.00055 -0.01031
V5 -0.00274 -0.00586 -0.00150
Sr1 0.00030 0.00045 -0.00245
Sr2 -0.00076 0.00707 -0.00744
Sr3 0.00194 0.00428 0.00178

F24 moved by -0.00243 -0.01480 0.00000
F1 0.00303 0.00108 -0.00351
F2 -0.00025 -0.00168 -0.00062
F3 -0.00473 -0.00377 0.00280
F4 0.00161 -0.00118 0.00119
F5 0.00117 -0.00497 -0.00460
F6 0.00046 -0.00112 0.00000
F7 -0.00220 0.00142 0.00035
F8 0.00033 0.00121 -0.00041
F9 -0.00725 -0.00629 -0.01366
F10 0.00470 0.00308 0.00140
F11 -0.00159 0.00030 0.00354
F12 -0.00085 -0.00098 0.00303
F13 -0.00149 0.00319 -0.00674
F14 0.00252 0.00153 -0.00061
F15 0.00282 -0.00331 0.00264
F16 0.01081 -0.00650 0.00248
F17 -0.00185 -0.00204 -0.00012
F18 0.00072 0.00204 0.00021
F19 0.00422 0.00620 -0.00534
F20 0.00145 0.00177 -0.00264
F21 -0.00079 -0.00064 -0.00038
F22 -0.00533 0.00030 -0.00092
F23 -0.00008 -0.00084 -0.00041
F24 0.00780 0.06214 -0.00048
F25 -0.01763 0.00246 0.01159
F26 0.00407 -0.00706 -0.00408
V1 -0.00295 0.00614 -0.00017
V2 0.00020 -0.04187 0.00706
V3 0.00425 -0.00178 -0.00229
V4 0.00235 -0.00333 0.00568
V5 -0.00435 0.01192 0.00208
Sr1 -0.00012 0.00073 0.00232
Sr2 -0.00370 -0.00610 -0.00099
Sr3 0.00270 -0.01211 0.00164

F24 moved by 0.00124 0.00560 0.01386
F1 -0.00124 0.00293 -0.00031
F2 -0.00198 0.00077 -0.00362
F3 -0.00091 0.00093 -0.00067
F4 0.00337 -0.00417 0.00328
F5 -0.00009 -0.00140 -0.00307
F6 -0.00232 0.00076 0.00779
F7 -0.00025 -0.00169 0.00474
F8 0.00224 0.00212 0.00402
F9 0.00620 0.01302 0.01138
F10 -0.00089 -0.00105 -0.01355
F11 -0.00095 -0.00099 0.00216
F12 -0.00146 -0.00094 0.00481
F13 -0.00944 0.00193 0.02269
F14 0.00149 0.00003 -0.00167
F15 0.00287 -0.00255 0.00375
F16 0.00623 -0.00060 -0.00069
F17 -0.00021 0.00255 0.00040
F18 0.00165 0.00032 0.00136
F19 -0.00818 0.00231 0.01036
F20 0.00150 0.00411 -0.00066
F21 -0.00096 -0.00174 0.00135
F22 -0.00623 0.00290 0.00000
F23 0.00064 0.00145 0.00181
F24 0.05504 -0.03376 -0.10602
F25 -0.00142 -0.00909 -0.00436
F26 -0.00125 0.00953 0.00441
V1 -0.00170 -0.00074 0.00058
V2 -0.02812 0.02300 0.05875
V3 0.00054 0.00377 -0.00887
V4 -0.00665 -0.00669 -0.01297
V5 -0.00325 -0.00593 -0.00293
Sr1 0.00023 -0.00131 -0.01151
Sr2 -0.00572 0.00328 0.01518
Sr3 0.00128 -0.00311 0.01211

F24 moved by -0.00124 -0.00560 -0.01386
F1 0.00378 -0.00120 -0.00097
F2 -0.00463 0.00418 -0.00324
F3 -0.00363 -0.00211 0.00244
F4 -0.00010 0.00097 -0.00148
F5 -0.00045 -0.00171 -0.00017
F6 0.00197 -0.00236 -0.00346
F7 -0.00509 0.00593 -0.00641
F8 0.00117 -0.00129 -0.00252
F9 -0.00942 -0.01245 -0.01343
F10 0.00753 0.00133 0.01778
F11 0.00019 0.00147 -0.00167
F12 0.00024 -0.00099 -0.00065
F13 0.00535 -0.00331 -0.02679
F14 0.00563 0.00598 -0.00091
F15 0.00191 -0.00180 0.00012
F16 0.00946 -0.00489 0.00134
F17 -0.00173 -0.00235 -0.00032
F18 -0.00053 -0.00113 -0.00085
F19 0.01170 -0.00178 -0.01246
F20 0.00157 0.00102 -0.00406
F21 -0.00091 -0.00013 -0.00225
F22 -0.00535 -0.00014 -0.00163
F23 -0.00054 -0.00152 -0.00213
F24 -0.05694 0.03298 0.10513
F25 0.00029 0.00911 0.00686
F26 0.00152 -0.00901 0.00003
V1 -0.00050 -0.00177 0.00246
V2 0.02726 -0.01741 -0.05077
V3 0.00633 -0.00762 0.01105
V4 0.00282 0.00293 0.00830
V5 -0.00379 0.01188 0.00373
Sr1 -0.00007 0.00246 0.01136
Sr2 0.00187 -0.00188 -0.02538
Sr3 0.00313 -0.00341 -0.00901

F25 moved by 0.01500 0.00000 -0.00003
F1 0.00122 0.00174 0.00786
F2 -0.00356 0.00267 -0.00363
F3 -0.00311 -0.00080 0.00067
F4 -0.00004 -0.00101 -0.00120
F5 0.00018 -0.00229 -0.00260
F6 -0.00056 -0.00069 0.00254
F7 -0.00275 0.00209 -0.00076
F8 0.00223 0.00031 0.00137
F9 -0.00274 0.00026 -0.00279
F10 -0.00017 -0.00490 0.00458
F11 0.00147 -0.00133 0.00507
F12 -0.00069 -0.00093 0.00197
F13 0.00192 0.00666 0.00382
F14 0.00365 0.00305 -0.00133
F15 0.00235 -0.00197 0.00173
F16 0.00790 -0.00220 0.00059
F17 -0.00089 0.00070 0.00007
F18 0.00023 -0.00079 0.00046
F19 -0.00067 -0.01299 -0.00485
F20 0.00126 0.00262 -0.00218
F21 -0.00106 -0.00103 -0.00024
F22 -0.00547 0.00140 -0.00057
F23 -0.00007 0.00056 0.00005
F24 0.01101 0.01506 -0.00886
F25 -0.06279 -0.03716 0.00635
F26 -0.00223 0.00510 0.00615
V1 -0.00125 -0.00171 0.00221
V2 0.04711 0.03986 -0.00624
V3 0.00673 -0.00265 -0.00002
V4 0.00188 -0.00249 -0.00529
V5 -0.00320 -0.00020 -0.00091
Sr1 -0.00082 0.00093 0.00028
Sr2 -0.00331 0.00091 -0.00296
Sr3 0.00628 -0.00881 -0.00129

F25 moved by -0.01500 0.00000 0.00003
F1 0.00137 0.00002 -0.00935
F2 -0.00305 0.00228 -0.00325
F3 -0.00151 -0.00044 0.00116
F4 0.00332 -0.00216 0.00299
F5 -0.00068 -0.00092 -0.00076
F6 0.00020 -0.00089 0.00180
F7 -0.00256 0.00210 -0.00083
F8 0.00115 0.00055 0.00013
F9 -0.00032 0.00079 0.00107
F10 0.00699 0.00516 -0.00021
F11 -0.00224 0.00178 -0.00435
F12 -0.00053 -0.00101 0.00219
F13 -0.00582 -0.00800 -0.00887
F14 0.00343 0.00289 -0.00126
F15 0.00243 -0.00237 0.00212
F16 0.00788 -0.00341 0.00015
F17 -0.00104 -0.00047 0.00000
F18 0.00091 0.00002 0.00005
F19 0.00419 0.01381 0.00275
F20 0.00179 0.00247 -0.00251
F21 -0.00081 -0.00082 -0.00066
F22 -0.00609 0.00133 -0.00105
F23 0.00018 -0.00063 -0.00035
F24 -0.01484 -0.01464 0.00730
F25 0.06052 0.03764 -0.00319
F26 0.00250 -0.00493 -0.00173
V1 -0.00095 -0.00075 0.00094
V2 -0.04606 -0.03547 0.01314
V3 0.00016 -0.00122 0.00208
V4 -0.00582 -0.00133 0.00068
V5 -0.00388 0.00638 0.00165
Sr1 0.00100 0.00023 -0.00043
Sr2 -0.00114 0.00011 -0.00553
Sr3 -0.00064 0.00190 0.00417

F25 moved by 0.00243 0.01480 0.00000
F1 0.00109 -0.00168 0.00955
F2 -0.00468 0.00540 -0.00552
F3 0.00015 0.01913 -0.00660
F4 0.00183 -0.00422 -0.00061
F5 -0.00138 0.00269 0.00197
F6 -0.00142 -0.00048 0.00488
F7 -0.00327 0.00277 -0.00246
F8 0.00305 0.00022 0.00278
F9 -0.00141 -0.00143 0.00304
F10 -0.00613 0.01109 -0.01803
F11 -0.00083 -0.00031 -0.00780
F12 -0.00016 -0.00105 0.00053
F13 0.01088 0.00602 0.01578
F14 0.00444 0.00516 -0.00247
F15 0.00242 -0.00177 0.00217
F16 0.00451 0.00407 -0.00223
F17 -0.00035 0.00149 0.00063
F18 0.00024 -0.00330 -0.00038
F19 -0.00950 0.00635 0.01041
F20 0.00241 0.00658 -0.00269
F21 -0.00206 -0.00349 -0.00026
F22 -0.00734 0.00590 -0.00134
F23 0.00039 0.00277 0.00044
F24 0.01302 -0.00238 -0.01106
F25 -0.04979 -0.27084 -0.00062
F26 0.00697 0.03285 0.01268
V1 -0.00058 -0.00889 0.00217
V2 0.04140 0.21224 0.00638
V3 0.00310 0.00081 0.01039
V4 -0.00040 0.00064 -0.01327
V5 -0.00519 -0.02696 -0.00019
Sr1 -0.00037 0.00035 -0.00845
Sr2 -0.00125 0.00338 0.00229
Sr3 0.00025 -0.00315 -0.00206

F25 moved by -0.00243 -0.01480 0.00000
F1 0.00144 0.00349 -0.01070
F2 -0.00196 -0.00040 -0.00141
F3 -0.00458 -0.02064 0.00844
F4 0.00143 0.00104 0.00231
F5 0.00084 -0.00578 -0.00524
F6 0.00103 -0.00110 -0.00046
F7 -0.00205 0.00145 0.00083
F8 0.00037 0.00063 -0.00122
F9 -0.00162 0.00248 -0.00464
F10 0.01252 -0.01073 0.02160
F11 0.00005 0.00085 0.00823
F12 -0.00104 -0.00090 0.00358
F13 -0.01449 -0.00737 -0.02041
F14 0.00265 0.00082 -0.00016
F15 0.00235 -0.00256 0.00168
F16 0.01114 -0.00951 0.00290
F17 -0.00156 -0.00121 -0.00056
F18 0.00089 0.00247 0.00090
F19 0.01263 -0.00580 -0.01223
F20 0.00062 -0.00150 -0.00194
F21 0.00017 0.00159 -0.00064
F22 -0.00420 -0.00314 -0.00024
F23 -0.00025 -0.00272 -0.00067
F24 -0.01692 0.00193 0.00962
F25 0.04407 0.25082 0.00268
F26 -0.00647 -0.03171 -0.00799
V1 -0.00159 0.00628 0.00104
V2 -0.03557 -0.18722 0.00138
V3 0.00375 -0.00476 -0.00811
V4 -0.00350 -0.00447 0.00836
V5 -0.00182 0.03270 0.00059
Sr1 0.00053 0.00087 0.00815
Sr2 -0.00314 -0.00226 -0.01073
Sr3 0.00434 -0.00370 0.00512

F25 moved by 0.00124 0.00560 0.01386
F1 0.00346 0.00119 0.01492
F2 -0.00356 0.00320 -0.00374
F3 -0.00062 0.00693 -0.00410
F4 0.00300 -0.00358 0.00647
F5 -0.00080 0.00078 0.00015
F6 -0.00191 -0.00004 0.00599
F7 -0.00190 0.00072 0.00081
F8 0.00342 0.00043 0.00369
F9 -0.00188 0.00010 0.00344
F10 0.00065 -0.00607 -0.00393
F11 0.00190 -0.00199 0.00139
F12 -0.00131 -0.00062 0.00440
F13 0.00821 0.01033 0.00659
F14 0.00379 0.00342 -0.00125
F15 0.00269 -0.00201 0.00320
F16 0.00617 0.00015 -0.00157
F17 -0.00033 0.00217 0.00070
F18 0.00020 -0.00231 0.00100
F19 -0.00363 0.01037 0.00155
F20 0.00195 0.00452 -0.00214
F21 -0.00068 -0.00110 0.00078
F22 -0.00659 0.00350 -0.00110
F23 -0.00011 -0.00020 -0.00012
F24 -0.00183 -0.00918 -0.00634
F25 -0.01542 -0.10275 -0.04635
F26 0.00488 0.01283 0.00421
V1 -0.00134 -0.00536 -0.00145
V2 0.00716 0.08430 0.03428
V3 0.00099 0.00326 -0.00445
V4 0.00018 -0.00274 -0.01681
V5 -0.00384 -0.00833 0.00220
Sr1 0.00017 -0.00168 -0.00694
Sr2 -0.00201 0.00383 -0.00438
Sr3 -0.00104 -0.00411 0.00897

F25 moved by -0.00124 -0.00560 -0.01386
F1 -0.00114 0.00055 -0.01676
F2 -0.00305 0.00175 -0.00313
F3 -0.00394 -0.00813 0.00593
F4 0.00027 0.00037 -0.00451
F5 0.00028 -0.00392 -0.00343
F6 0.00156 -0.00154 -0.00165
F7 -0.00341 0.00348 -0.00241
F8 -0.00005 0.00043 -0.00221
F9 -0.00112 0.00093 -0.00521
F10 0.00622 0.00641 0.00825
F11 -0.00263 0.00244 -0.00083
F12 0.00009 -0.00132 -0.00025
F13 -0.01181 -0.01143 -0.01135
F14 0.00329 0.00253 -0.00134
F15 0.00209 -0.00234 0.00067
F16 0.00955 -0.00567 0.00226
F17 -0.00162 -0.00196 -0.00062
F18 0.00094 0.00156 -0.00049
F19 0.00694 -0.00956 -0.00358
F20 0.00111 0.00059 -0.00256
F21 -0.00119 -0.00078 -0.00168
F22 -0.00499 -0.00073 -0.00053
F23 0.00022 0.00015 -0.00018
F24 -0.00234 0.00891 0.00512
F25 0.01412 0.10065 0.05013
F26 -0.00455 -0.01245 0.00021
V1 -0.00084 0.00290 0.00456
V2 -0.00547 -0.07766 -0.02846
V3 0.00585 -0.00708 0.00663
V4 -0.00413 -0.00107 0.01228
V5 -0.00318 0.01428 -0.00146
Sr1 -0.00001 0.00286 0.00674
Sr2 -0.00243 -0.00283 -0.00413
Sr3 0.00542 -0.00235 -0.00593

F26 moved by 0.01500 0.00000 -0.00003
F1 0.00099 0.00138 0.00024
F2 -0.00425 0.00253 -0.00425
F3 -0.00164 0.00921 0.00208
F4 0.00116 -0.00086 0.00052
F5 -0.00018 -0.00188 -0.00106
F6 -0.00059 -0.00076 0.00302
F7 -0.00251 0.00234 -0.00040
F8 0.00194 0.00042 0.00114
F9 -0.00152 0.00065 -0.00064
F10 0.00654 0.00852 0.00910
F11 -0.00008 0.00075 -0.00008
F12 -0.00081 -0.00068 0.00260
F13 -0.00603 -0.00821 -0.00164
F14 0.00353 0.00264 -0.00099
F15 0.00242 -0.00225 0.00220
F16 0.00689 -0.00917 -0.00580
F17 -0.00102 0.00028 0.00011
F18 0.00048 -0.00014 0.00079
F19 0.00673 0.00755 -0.00554
F20 -0.00016 -0.00174 -0.00695
F21 -0.00074 -0.00044 -0.00039
F22 0.00114 0.00325 0.01226
F23 -0.00046 0.00297 0.00505
F24 -0.00401 -0.00385 -0.00048
F25 -0.00302 0.00721 0.00372
F26 -0.05365 -0.03330 -0.00691
V1 -0.00033 -0.00110 0.00007
V2 0.02960 0.01396 0.00231
V3 0.00269 -0.00526 0.00045
V4 -0.00140 -0.00269 -0.00440
V5 0.02108 0.01040 -0.00327
Sr1 -0.00129 0.00270 0.00039
Sr2 -0.00287 0.00083 -0.00542
Sr3 0.00140 -0.00531 0.00221

F26 moved by -0.01500 0.00000 0.00003
F1 0.00155 0.00037 -0.00158
F2 -0.00238 0.00244 -0.00262
F3 -0.00290 -0.01027 -0.00020
F4 0.00213 -0.00236 0.00130
F5 -0.00034 -0.00125 -0.00224
F6 0.00023 -0.00082 0.00134
F7 -0.00280 0.00186 -0.00121
F8 0.00146 0.00043 0.00037
F9 -0.00152 0.00038 -0.00106
F10 0.00021 -0.00841 -0.00501
F11 -0.00070 -0.00028 0.00065
F12 -0.00040 -0.00127 0.00154
F13 0.00203 0.00688 -0.00345
F14 0.00356 0.00332 -0.00162
F15 0.00236 -0.00209 0.00166
F16 0.00883 0.00375 0.00658
F17 -0.00091 -0.00004 -0.00004
F18 0.00065 -0.00066 -0.00028
F19 -0.00344 -0.00724 0.00360
F20 0.00321 0.00686 0.00228
F21 -0.00114 -0.00145 -0.00051
F22 -0.01256 -0.00031 -0.01361
F23 0.00047 -0.00316 -0.00539
F24 -0.00011 0.00361 -0.00084
F25 0.00172 -0.00716 -0.00110
F26 0.05380 0.03430 0.01202
V1 -0.00186 -0.00143 0.00310
V2 -0.02758 -0.00902 0.00467
V3 0.00417 0.00148 0.00167
V4 -0.00252 -0.00111 -0.00027
V5 -0.02808 -0.00503 0.00305
Sr1 0.00147 -0.00153 -0.00063
Sr2 -0.00156 0.00022 -0.00302
Sr3 0.00299 -0.00107 0.00090

F26 moved by 0.00243 0.01480 0.00000
F1 -0.00001 0.00314 0.00301
F2 -0.00223 -0.00084 -0.00288
F3 0.01266 0.02235 -0.00245
F4 -0.00013 0.00321 -0.00117
F5 -0.00010 -0.00204 -0.00498
F6 -0.00130 -0.00065 0.00529
F7 -0.00196 0.00296 0.00122
F8 0.00264 0.00042 0.00307
F9 -0.00099 0.00205 0.00072
F10 0.01697 0.00921 0.01976
F11 -0.00048 0.00467 -0.00101
F12 -0.00123 0.00007 0.00396
F13 -0.01273 0.01945 -0.02733
F14 0.00267 0.00060 -0.00019
F15 0.00247 -0.00236 0.00231
F16 -0.00757 0.01614 0.00478
F17 -0.00089 0.00110 0.00008
F18 0.00055 0.00076 0.00255
F19 0.01323 0.00083 -0.01134
F20 -0.00767 -0.01053 0.00397
F21 0.00051 0.00279 -0.00080
F22 0.00747 -0.00460 0.00850
F23 0.00655 0.02171 0.02041
F24 -0.00855 0.00768 0.00636
F25 0.00383 0.03226 0.00201
F26 -0.04120 -0.21269 -0.05823
V1 -0.00146 0.00331 0.00171
V2 0.01082 0.05258 0.00781
V3 -0.00210 -0.02040 -0.00155
V4 -0.00105 -0.00566 -0.01139
V5 0.00979 0.06411 0.02789
Sr1 0.00113 0.00885 0.00455
Sr2 -0.00297 0.00140 -0.01386
Sr3 0.00336 -0.02193 0.00725

F26 moved by -0.00243 -0.01480 0.00000
F1 0.00256 -0.00142 -0.00441
F2 -0.00433 0.00576 -0.00383
F3 -0.01700 -0.02310 0.00438
F4 0.00342 -0.00643 0.00302
F5 -0.00040 -0.00116 0.00173
F6 0.00094 -0.00093 -0.00096
F7 -0.00333 0.00121 -0.00279
F8 0.00074 0.00043 -0.00158
F9 -0.00206 -0.00103 -0.00244
F10 -0.01072 -0.00912 -0.01620
F11 -0.00032 -0.00422 0.00162
F12 -0.00002 -0.00198 0.00028
F13 0.00924 -0.02124 0.02309
F14 0.00443 0.00541 -0.00240
F15 0.00233 -0.00201 0.00160
F16 0.02281 -0.02130 -0.00410
F17 -0.00105 -0.00092 0.00001
F18 0.00059 -0.00157 -0.00206
F19 -0.01007 -0.00007 0.00945
F20 0.01082 0.01547 -0.00900
F21 -0.00237 -0.00465 -0.00007
F22 -0.01891 0.00709 -0.01008
F23 -0.00648 -0.02174 -0.02051
F24 0.00459 -0.00788 -0.00785
F25 -0.00530 -0.03300 0.00055
F26 0.04318 0.21853 0.05758
V1 -0.00082 -0.00574 0.00115
V2 -0.01140 -0.05757 -0.00124
V3 0.00893 0.01662 0.00348
V4 -0.00287 0.00194 0.00683
V5 -0.01566 -0.05290 -0.02182
Sr1 -0.00100 -0.00782 -0.00479
Sr2 -0.00142 -0.00043 0.00545
Sr3 0.00101 0.01572 -0.00404

F26 moved by 0.00124 0.00560 0.01386
F1 -0.00002 0.00260 0.00265
F2 -0.00029 -0.00243 0.00690
F3 0.00699 0.01078 -0.00978
F4 0.00047 0.00180 0.00008
F5 0.00046 -0.00342 -0.00292
F6 -0.00179 -0.00061 0.00660
F7 -0.00176 0.00257 0.00203
F8 0.00279 0.00034 0.00382
F9 -0.00074 0.00158 0.00074
F10 0.01567 0.01481 0.01364
F11 -0.00049 0.00311 -0.00062
F12 -0.00201 0.00075 0.00707
F13 -0.00724 -0.00734 -0.01320
F14 0.00322 0.00166 0.00043
F15 0.00346 -0.00398 0.00497
F16 -0.00552 0.01296 -0.00188
F17 -0.00147 -0.00093 0.00084
F18 0.00061 0.00080 0.00251
F19 0.00822 -0.00304 -0.01054
F20 -0.00740 -0.00174 0.01451
F21 0.00049 0.00222 0.00024
F22 0.01068 -0.00061 0.01236
F23 0.00927 0.02361 0.01703
F24 -0.00629 0.00900 0.00188
F25 0.00461 0.02165 -0.00033
F26 -0.02644 -0.13867 -0.15786
V1 -0.00510 0.00659 -0.00819
V2 -0.00333 -0.00148 0.03546
V3 -0.00181 -0.01756 -0.00543
V4 -0.00106 -0.00354 -0.01297
V5 0.00467 0.07610 0.09560
Sr1 0.00097 0.00884 -0.00022
Sr2 -0.00252 -0.00095 -0.01387
Sr3 0.00276 -0.01551 0.00849

F26 moved by -0.00124 -0.00560 -0.01386
F1 0.00254 -0.00084 -0.00396
F2 -0.00630 0.00744 -0.01405
F3 -0.01156 -0.01200 0.01128
F4 0.00279 -0.00492 0.00170
F5 -0.00097 0.00027 -0.00033
F6 0.00141 -0.00098 -0.00220
F7 -0.00354 0.00164 -0.00360
F8 0.00061 0.00050 -0.00227
F9 -0.00228 -0.00054 -0.00241
F10 -0.00927 -0.01499 -0.00969
F11 -0.00029 -0.00258 0.00114
F12 0.00077 -0.00266 -0.00286
F13 0.00330 0.00621 0.00794
F14 0.00386 0.00430 -0.00300
F15 0.00133 -0.00037 -0.00109
F16 0.02088 -0.01811 0.00229
F17 -0.00047 0.00115 -0.00076
F18 0.00052 -0.00159 -0.00198
F19 -0.00471 0.00378 0.00847
F20 0.01031 0.00671 -0.01875
F21 -0.00233 -0.00402 -0.00113
F22 -0.02166 0.00315 -0.01353
F23 -0.00897 -0.02311 -0.01693
F24 0.00220 -0.00927 -0.00312
F25 -0.00602 -0.02152 0.00301
F26 0.02583 0.13161 0.15433
V1 0.00292 -0.00910 0.01114
V2 0.00485 0.00437 -0.02880
V3 0.00855 0.01341 0.00748
V4 -0.00286 -0.00025 0.00820
V5 -0.01037 -0.06118 -0.08663
Sr1 -0.00079 -0.00757 0.00009
Sr2 -0.00190 0.00198 0.00532
Sr3 0.00165 0.00903 -0.00529

V1 moved by 0.01500 0.00000 -0.00003
F1 0.00694 -0.00202 -0.00571
F2 0.13425 -0.10506 0.07861
F3 -0.00284 -0.00114 0.00001
F4 0.00382 -0.00495 0.00239
F5 0.04407 -0.01952 -0.05557
F6 -0.00640 -0.00124 0.01005
F7 -0.00712 0.00242 -0.00206
F8 0.00789 0.00403 0.00406
F9 -0.00830 -0.00068 -0.00338
F10 0.00848 -0.00024 0.00290
F11 -0.00171 0.00002 0.00217
F12 0.02405 -0.00680 -0.00317
F13 -0.00221 -0.00046 -0.00369
F14 0.15183 0.09347 -0.01538
F15 0.06501 -0.05127 0.05250
F16 0.00953 -0.00393 0.00220
F17 0.04691 0.00278 -0.00075
F18 0.00151 -0.00760 0.00008
F19 0.00304 -0.00004 -0.00321
F20 0.00236 0.00318 -0.00278
F21 -0.00903 -0.00440 -0.00099
F22 -0.00680 0.00256 -0.00166
F23 -0.00024 0.00003 0.00055
F24 -0.00234 0.00184 -0.00207
F25 -0.00082 0.00057 0.00085
F26 0.00093 -0.00021 -0.00197
V1 -0.49956 0.05713 -0.04184
V2 -0.00302 -0.00134 0.00898
V3 0.01680 0.00072 -0.01482
V4 -0.00304 0.04502 -0.01130
V5 -0.00522 0.00539 0.00260
Sr1 0.00195 -0.00783 0.01421
Sr2 0.02334 0.01029 -0.00863
Sr3 0.00596 -0.01076 -0.00311

V1 moved by -0.01500 0.00000 0.00003
F1 -0.00441 0.00377 0.00442
F2 -0.13463 0.10154 -0.07954
F3 -0.00170 -0.00006 0.00172
F4 -0.00050 0.00173 -0.00060
F5 -0.04351 0.01623 0.05268
F6 0.00602 -0.00035 -0.00567
F7 0.00192 0.00173 0.00056
F8 -0.00445 -0.00310 -0.00250
F9 0.00526 0.00170 0.00172
F10 -0.00175 0.00054 0.00126
F11 0.00097 0.00045 -0.00164
F12 -0.02532 0.00484 0.00741
F13 -0.00174 -0.00095 -0.00143
F14 -0.15602 -0.09808 0.01404
F15 -0.06137 0.04950 -0.05210
F16 0.00619 -0.00159 -0.00150
F17 -0.04596 0.00093 0.00041
F18 -0.00040 0.00684 0.00043
F19 0.00041 0.00062 0.00113
F20 0.00071 0.00194 -0.00193
F21 0.00713 0.00251 0.00017
F22 -0.00479 0.00022 0.00002
F23 0.00036 -0.00011 -0.00085
F24 -0.00176 -0.00201 0.00073
F25 -0.00051 -0.00050 0.00178
F26 -0.00059 0.00069 0.00644
V1 0.49975 -0.04632 0.04103
V2 0.00482 0.00610 -0.00182
V3 -0.01025 -0.00451 0.01684
V4 -0.00090 -0.04856 0.00645
V5 -0.00186 0.00057 -0.00184
Sr1 -0.00172 0.00889 -0.01422
Sr2 -0.02783 -0.00965 0.00015
Sr3 -0.00153 0.00440 0.00627

V1 moved by 0.00243 0.01480 0.00000
F1 0.00472 -0.01383 -0.00467
F2 -0.09247 0.09245 -0.05821
F3 -0.00047 0.00219 -0.00359
F4 -0.00358 0.00671 -0.00412
F5 -0.01493 0.07143 0.07467
F6 -0.00308 -0.00784 0.00903
F7 -0.00368 0.00191 -0.00978
F8 0.00487 -0.01329 0.00252
F9 -0.00468 -0.01200 -0.00420
F10 0.00971 -0.00855 0.01626
F11 0.00494 0.00053 -0.01163
F12 0.01068 0.04244 0.00552
F13 0.00075 -0.00077 0.00262
F14 0.13733 0.11505 -0.00791
F15 -0.05222 0.08897 -0.07374
F16 0.00566 -0.00125 -0.00325
F17 0.04031 0.03538 -0.00166
F18 -0.00359 -0.03409 -0.00074
F19 -0.00103 0.00093 0.00491
F20 -0.00013 0.00057 0.00094
F21 0.00747 0.01447 0.00370
F22 -0.00465 0.00000 0.00064
F23 -0.00163 -0.00444 -0.00509
F24 -0.00163 -0.00725 0.00263
F25 -0.00117 -0.00739 -0.00011
F26 0.00046 0.00464 0.00813
V1 -0.02809 -0.53168 0.04769
V2 -0.00419 0.01462 -0.01921
V3 -0.01249 -0.01903 0.04466
V4 0.01074 0.09802 -0.01040
V5 -0.00208 0.00012 0.00135
Sr1 -0.00167 0.00170 -0.02789
Sr2 0.00343 0.05892 -0.00263
Sr3 -0.00358 0.01030 0.02362

V1 moved by -0.00243 -0.01480 0.00000
F1 -0.00221 0.01553 0.00333
F2 0.08999 -0.08810 0.05421
F3 -0.00410 -0.00338 0.00538
F4 0.00684 -0.00987 0.00589
F5 0.01351 -0.07474 -0.07436
F6 0.00268 0.00623 -0.00462
F7 -0.00154 0.00220 0.00831
F8 -0.00149 0.01410 -0.00096
F9 0.00164 0.01304 0.00250
F10 -0.00303 0.00886 -0.01219
F11 -0.00566 -0.00005 0.01211
F12 -0.01136 -0.04542 -0.00344
F13 -0.00469 -0.00064 -0.00773
F14 -0.14136 -0.11450 0.00554
F15 0.05375 -0.09213 0.07348
F16 0.01009 -0.00427 0.00399
F17 -0.03704 -0.03051 0.00094
F18 0.00466 0.03348 0.00127
F19 0.00446 -0.00035 -0.00697
F20 0.00317 0.00450 -0.00558
F21 -0.00935 -0.01627 -0.00456
F22 -0.00690 0.00274 -0.00223
F23 0.00174 0.00437 0.00480
F24 -0.00247 0.00706 -0.00398
F25 -0.00017 0.00745 0.00271
F26 -0.00014 -0.00421 -0.00360
V1 0.03135 0.53023 -0.04438
V2 0.00607 -0.00977 0.02643
V3 0.01911 0.01525 -0.04254
V4 -0.01428 -0.10141 0.00564
V5 -0.00501 0.00589 -0.00078
Sr1 0.00185 -0.00064 0.02763
Sr2 -0.00803 -0.05790 -0.00578
Sr3 0.00798 -0.01681 -0.02041

V1 moved by 0.00124 0.00560 0.01386
F1 -0.00470 -0.00677 0.01140
F2 0.02878 -0.01703 0.04515
F3 0.00179 0.00244 -0.01336
F4 -0.00056 0.00282 -0.01244
F5 -0.05847 0.10155 0.18790
F6 -0.00628 0.00012 0.01038
F7 0.00426 -0.00791 -0.00325
F8 0.00922 0.00202 0.00699
F9 0.00092 -0.00507 0.00643
F10 0.00369 0.00277 0.00030
F11 0.01076 -0.00186 -0.02540
F12 0.00606 0.03843 0.04702
F13 -0.00547 0.00180 -0.01133
F14 0.04301 0.04880 0.03017
F15 0.05360 -0.05638 0.09309
F16 0.00256 -0.00107 -0.01086
F17 0.00339 0.00756 0.03173
F18 -0.00073 -0.01342 0.00599
F19 0.00424 0.00155 -0.00753
F20 0.00478 0.00664 -0.00870
F21 0.00086 0.00333 -0.00733
F22 -0.00963 0.00428 -0.00732
F23 -0.00588 -0.01696 -0.01562
F24 -0.00122 -0.00124 -0.00102
F25 -0.00028 -0.00237 -0.00244
F26 -0.00113 0.00245 -0.00534
V1 -0.05882 -0.15631 -0.47457
V2 0.00144 -0.00652 0.02227
V3 -0.02891 0.01771 0.08108
V4 0.00254 0.02676 -0.04051
V5 0.00237 0.00430 0.04229
Sr1 0.00240 -0.02029 0.01772
Sr2 0.00375 0.01279 -0.02476
Sr3 -0.00831 0.02504 0.03191

V1 moved by -0.00124 -0.00560 -0.01386
F1 0.00714 0.00846 -0.01260
F2 -0.03615 0.02214 -0.05300
F3 -0.00636 -0.00363 0.01509
F4 0.00376 -0.00599 0.01437
F5 0.05071 -0.09423 -0.17517
F6 0.00598 -0.00170 -0.00614
F7 -0.00959 0.01214 0.00165
F8 -0.00581 -0.00112 -0.00550
F9 -0.00393 0.00610 -0.00805
F10 0.00313 -0.00254 0.00408
F11 -0.01150 0.00234 0.02592
F12 -0.00463 -0.04598 -0.05089
F13 0.00156 -0.00322 0.00632
F14 -0.03561 -0.04254 -0.03186
F15 -0.05017 0.05487 -0.08896
F16 0.01310 -0.00442 0.01148
F17 -0.00546 -0.00689 -0.03157
F18 0.00186 0.01278 -0.00553
F19 -0.00085 -0.00097 0.00555
F20 -0.00172 -0.00151 0.00399
F21 -0.00278 -0.00522 0.00646
F22 -0.00194 -0.00150 0.00569
F23 0.00598 0.01695 0.01536
F24 -0.00292 0.00102 -0.00021
F25 -0.00106 0.00237 0.00511
F26 0.00145 -0.00187 0.00988
V1 0.06304 0.14522 0.46947
V2 0.00033 0.01133 -0.01552
V3 0.03606 -0.02187 -0.07942
V4 -0.00639 -0.03090 0.03574
V5 -0.00936 0.00149 -0.04154
Sr1 -0.00225 0.02156 -0.01787
Sr2 -0.00820 -0.01152 0.01644
Sr3 0.01262 -0.03120 -0.02875

V2 moved by 0.01500 0.00000 -0.00003
F1 0.00068 -0.00187 -0.00426
F2 -0.00033 0.00249 -0.00318
F3 -0.00142 -0.00259 0.00177
F4 0.00846 -0.00536 0.00359
F5 -0.00065 0.00021 -0.00042
F6 -0.00041 -0.00094 0.00216
F7 -0.00228 0.00214 -0.00087
F8 0.00127 0.00110 0.00098
F9 0.00356 0.00364 0.00469
F10 0.06863 -0.02426 0.09011
F11 0.00120 0.00353 -0.00331
F12 0.00056 -0.00143 0.00033
F13 0.07971 -0.00364 0.10016
F14 0.00329 0.00536 -0.00422
F15 0.00262 -0.00230 0.00223
F16 0.00923 -0.00512 0.00098
F17 -0.00044 0.00018 -0.00021
F18 0.00219 -0.00327 -0.00261
F19 0.14731 -0.02083 -0.06925
F20 0.00632 0.00455 -0.00292
F21 -0.00104 0.00104 -0.00306
F22 -0.01121 0.00313 -0.00358
F23 -0.00003 -0.00215 -0.00180
F24 0.07353 -0.01213 -0.03555
F25 0.04629 0.03173 -0.00864
F26 0.02863 0.00681 -0.00737
V1 -0.00501 -0.00578 0.00430
V2 -0.48036 0.02353 -0.04983
V3 -0.00539 -0.00362 0.00623
V4 -0.00892 0.00257 0.00004
V5 -0.00375 0.01777 0.01267
Sr1 0.01534 -0.00007 -0.01684
Sr2 0.01280 0.00662 -0.01358
Sr3 0.00967 -0.02106 0.00131

V2 moved by -0.01500 0.00000 0.00003
F1 0.00183 0.00361 0.00290
F2 -0.00627 0.00249 -0.00371
F3 -0.00312 0.00137 0.00004
F4 -0.00523 0.00221 -0.00181
F5 0.00012 -0.00334 -0.00285
F6 0.00006 -0.00065 0.00220
F7 -0.00303 0.00205 -0.00073
F8 0.00212 -0.00025 0.00053
F9 -0.00655 -0.00257 -0.00632
F10 -0.06277 0.02566 -0.09039
F11 -0.00194 -0.00304 0.00385
F12 -0.00178 -0.00050 0.00382
F13 -0.08187 0.00215 -0.09916
F14 0.00378 0.00061 0.00162
F15 0.00216 -0.00203 0.00162
F16 0.00643 -0.00036 -0.00032
F17 -0.00149 0.00006 0.00029
F18 -0.00105 0.00244 0.00309
F19 -0.15655 0.02381 0.07662
F20 -0.00329 0.00054 -0.00178
F21 -0.00082 -0.00291 0.00216
F22 -0.00024 -0.00046 0.00199
F23 0.00014 0.00212 0.00154
F24 -0.07061 0.00970 0.02884
F25 -0.04689 -0.03086 0.01144
F26 -0.02850 -0.00625 0.01202
V1 0.00284 0.00323 -0.00116
V2 0.48638 -0.02061 0.05108
V3 0.01223 -0.00023 -0.00414
V4 0.00496 -0.00633 -0.00470
V5 -0.00334 -0.01179 -0.01217
Sr1 -0.01519 0.00128 0.01692
Sr2 -0.01714 -0.00555 0.00489
Sr3 -0.00534 0.01435 0.00182

V2 moved by 0.00243 0.01480 0.00000
F1 0.00422 0.00027 -0.01478
F2 0.00072 -0.00197 0.00413
F3 -0.01159 -0.02380 0.01014
F4 0.00464 -0.00391 0.00786
F5 0.00147 -0.00857 -0.00214
F6 0.00245 -0.00156 -0.00462
F7 -0.00157 -0.00052 0.00119
F8 -0.00106 0.00039 -0.00435
F9 -0.00264 0.00006 -0.00879
F10 -0.01149 0.02541 -0.02344
F11 -0.00120 -0.00390 0.01196
F12 -0.00194 -0.00054 0.00751
F13 0.01358 0.01915 0.01453
F14 0.00379 0.00342 0.00076
F15 0.00338 -0.00432 0.00427
F16 0.01774 -0.02112 0.00344
F17 -0.00262 -0.00531 0.00005
F18 0.00086 0.00251 -0.00116
F19 0.00258 0.04137 -0.00006
F20 0.00461 0.00256 -0.01181
F21 0.00031 0.00034 0.00086
F22 -0.01165 -0.00031 -0.00895
F23 -0.00518 -0.01733 -0.01125
F24 -0.00170 0.04413 -0.00169
F25 0.04197 0.18798 0.00426
F26 0.01755 0.05982 -0.02466
V1 -0.00545 0.01078 -0.01247
V2 -0.05521 -0.42567 -0.00911
V3 0.00446 0.01320 -0.01781
V4 -0.00361 0.00214 0.02331
V5 0.00736 0.08820 0.05229
Sr1 -0.00093 -0.01095 0.00698
Sr2 -0.00296 -0.00961 -0.00319
Sr3 -0.01083 0.03763 0.00676

V2 moved by -0.00243 -0.01480 0.00000
F1 -0.00167 0.00138 0.01353
F2 -0.00732 0.00697 -0.01094
F3 0.00704 0.02266 -0.00843
F4 -0.00135 0.00063 -0.00610
F5 -0.00200 0.00545 -0.00102
F6 -0.00282 -0.00002 0.00900
F7 -0.00375 0.00472 -0.00283
F8 0.00445 0.00046 0.00586
F9 -0.00039 0.00092 0.00718
F10 0.01907 -0.02686 0.02970
F11 0.00042 0.00431 -0.01152
F12 0.00072 -0.00139 -0.00334
F13 -0.01914 -0.02107 -0.02200
F14 0.00333 0.00260 -0.00336
F15 0.00142 -0.00005 -0.00036
F16 -0.00209 0.01561 -0.00286
F17 0.00068 0.00551 0.00004
F18 0.00027 -0.00338 0.00162
F19 0.00220 -0.04112 -0.00289
F20 -0.00152 0.00260 0.00699
F21 -0.00220 -0.00227 -0.00174
F22 0.00002 0.00310 0.00722
F23 0.00525 0.01723 0.01090
F24 -0.00295 -0.04431 0.00077
F25 -0.04757 -0.20944 -0.00249
F26 -0.01436 -0.04874 0.02966
V1 0.00322 -0.01336 0.01540
V2 0.05805 0.44355 0.01720
V3 0.00244 -0.01688 0.02005
V4 -0.00031 -0.00579 -0.02807
V5 -0.01417 -0.08159 -0.05092
Sr1 0.00112 0.01198 -0.00739
Sr2 -0.00143 0.01062 -0.00504
Sr3 0.01540 -0.04409 -0.00376

V2 moved by 0.00124 0.00560 0.01386
F1 0.00693 -0.00829 -0.01527
F2 -0.00768 0.01379 -0.00934
F3 -0.00944 -0.01511 0.01277
F4 -0.00372 0.01116 -0.00690
F5 -0.00029 -0.00187 0.00015
F6 0.00904 -0.00626 -0.01766
F7 -0.00726 0.01003 -0.01245
F8 -0.00367 -0.00280 -0.01145
F9 -0.00424 -0.00515 -0.00881
F10 0.08803 -0.02649 0.17196
F11 0.00020 0.00601 0.00192
F12 0.00409 -0.00248 -0.01194
F13 0.11288 0.00215 0.17614
F14 0.00674 0.01287 -0.00739
F15 -0.00120 0.00353 -0.00973
F16 0.01559 -0.01538 0.00755
F17 -0.00120 -0.00350 -0.00281
F18 0.00033 -0.00795 -0.01024
F19 -0.08997 0.03065 0.06967
F20 -0.00136 -0.01147 -0.00631
F21 -0.00004 0.00505 -0.00835
F22 -0.00314 -0.00853 -0.00209
F23 -0.00127 -0.00529 -0.00488
F24 -0.04632 0.02040 0.05519
F25 0.00835 0.07852 0.03380
F26 0.00588 0.02591 0.02213
V1 0.00222 -0.01897 0.02379
V2 -0.07973 -0.16632 -0.55938
V3 0.00971 -0.02497 0.02916
V4 -0.00611 0.01965 0.04512
V5 -0.00116 0.06318 -0.00307
Sr1 -0.00089 0.00660 0.04808
Sr2 0.00107 -0.00307 0.03357
Sr3 -0.00231 0.02435 -0.02287

V2 moved by -0.00124 -0.00560 -0.01386
F1 -0.00437 0.01011 0.01393
F2 0.00106 -0.00889 0.00245
F3 0.00486 0.01388 -0.01094
F4 0.00701 -0.01426 0.00870
F5 -0.00021 -0.00128 -0.00347
F6 -0.00940 0.00468 0.02198
F7 0.00197 -0.00587 0.01091
F8 0.00705 0.00365 0.01295
F9 0.00119 0.00623 0.00713
F10 -0.08941 0.03155 -0.17911
F11 -0.00099 -0.00553 -0.00127
F12 -0.00532 0.00053 0.01611
F13 -0.10634 -0.00571 -0.16913
F14 0.00035 -0.00693 0.00477
F15 0.00597 -0.00785 0.01355
F16 0.00011 0.00987 -0.00686
F17 -0.00072 0.00377 0.00287
F18 0.00081 0.00720 0.01082
F19 0.08980 -0.03041 -0.07185
F20 0.00438 0.01636 0.00165
F21 -0.00181 -0.00685 0.00745
F22 -0.00837 0.01116 0.00054
F23 0.00139 0.00526 0.00465
F24 0.04488 -0.02134 -0.05703
F25 -0.00971 -0.08062 -0.02960
F26 -0.00535 -0.02420 -0.01778
V1 -0.00442 0.01646 -0.02061
V2 0.07993 0.17040 0.56507
V3 -0.00287 0.02105 -0.02720
V4 0.00218 -0.02360 -0.04984
V5 -0.00581 -0.05692 0.00332
Sr1 0.00100 -0.00548 -0.04819
Sr2 -0.00545 0.00418 -0.04210
Sr3 0.00669 -0.03066 0.02618

V3 moved by 0.01500 0.00000 -0.00003
F1 0.00096 0.00150 -0.00140
F2 -0.00028 0.00089 0.00194
F3 0.00125 0.00290 -0.00160
F4 0.13320 -0.07732 0.05205
F5 -0.00290 0.00319 0.00405
F6 0.00001 -0.00196 0.00152
F7 0.07131 -0.06677 0.04195
F8 0.00018 0.00355 0.00068
F9 -0.00135 0.00119 -0.00128
F10 0.00285 -0.00055 0.00020
F11 0.08550 0.00699 -0.09675
F12 0.03703 0.00983 -0.01228
F13 0.00401 -0.00279 -0.00013
F14 -0.00454 -0.00226 -0.00282
F15 -0.00425 0.00304 0.00229
F16 -0.00114 0.00249 -0.00356
F17 0.00115 0.00311 -0.00132
F18 0.00136 -0.00113 -0.00017
F19 0.00295 0.00228 -0.00567
F20 -0.00019 0.00038 -0.00053
F21 0.06988 0.08273 0.02198
F22 -0.00134 -0.00262 0.00033
F23 0.03939 0.01740 -0.00668
F24 0.00026 -0.00132 -0.00346
F25 0.00260 -0.00087 -0.00122
F26 -0.00059 -0.00523 -0.00107
V1 0.01243 -0.01960 -0.02747
V2 -0.00789 0.00492 0.01001
V3 -0.46771 0.03088 0.00872
V4 -0.00260 -0.00423 0.00101
V5 0.00197 0.02575 0.02638
Sr1 0.02314 -0.00723 -0.00927
Sr2 -0.00226 -0.00236 0.01503
Sr3 0.00564 -0.00685 -0.01142

V3 moved by -0.01500 0.00000 0.00003
F1 0.00157 0.00024 0.00010
F2 -0.00634 0.00407 -0.00886
F3 -0.00583 -0.00408 0.00341
F4 -0.13857 0.08255 -0.05511
F5 0.00236 -0.00630 -0.00730
F6 -0.00037 0.00038 0.00285
F7 -0.07390 0.06629 -0.03970
F8 0.00323 -0.00273 0.00083
F9 -0.00169 -0.00017 -0.00039
F10 0.00394 0.00082 0.00405
F11 -0.08448 -0.00641 0.09155
F12 -0.03902 -0.01165 0.01852
F13 -0.00794 0.00135 -0.00493
F14 0.01164 0.00825 0.00020
F15 0.00900 -0.00738 0.00149
F16 0.01680 -0.00793 0.00425
F17 -0.00308 -0.00289 0.00139
F18 -0.00026 0.00032 0.00069
F19 0.00045 -0.00171 0.00366
F20 0.00326 0.00473 -0.00418
F21 -0.07040 -0.08025 -0.02165
F22 -0.01023 0.00538 -0.00193
F23 -0.04012 -0.01962 0.00546
F24 -0.00439 0.00113 0.00219
F25 -0.00396 0.00090 0.00389
F26 0.00091 0.00570 0.00556
V1 -0.01457 0.01706 0.03078
V2 0.00973 -0.00010 -0.00303
V3 0.47906 -0.04104 -0.00212
V4 -0.00131 0.00049 -0.00574
V5 -0.00897 -0.02000 -0.02572
Sr1 -0.02303 0.00867 0.00912
Sr2 -0.00221 0.00343 -0.02368
Sr3 -0.00127 0.00048 0.01443

V3 moved by 0.00243 0.01480 0.00000
F1 0.00195 -0.00133 0.00025
F2 -0.00674 0.00691 -0.00575
F3 0.00238 0.00282 -0.00826
F4 -0.06844 0.07230 -0.02572
F5 0.00000 -0.00180 -0.00591
F6 0.00260 -0.01047 -0.00385
F7 -0.06456 0.10478 -0.05861
F8 0.00448 -0.00707 0.00117
F9 -0.00207 -0.00150 -0.00073
F10 0.00589 -0.00192 0.00834
F11 0.02174 0.03051 0.00158
F12 0.00782 0.03382 -0.00037
F13 0.00467 -0.00719 0.01626
F14 0.00782 0.01015 -0.00144
F15 -0.00554 0.00390 -0.01400
F16 0.00057 -0.00219 -0.00873
F17 -0.00055 -0.00631 -0.00442
F18 -0.00154 -0.00945 0.00468
F19 0.00010 -0.00422 0.00548
F20 -0.00649 -0.01411 0.00238
F21 0.10513 0.18685 0.06388
F22 0.00050 -0.01372 -0.00179
F23 0.03224 0.03943 -0.00686
F24 -0.00505 0.00012 0.00511
F25 -0.00082 0.00282 0.00529
F26 -0.00329 -0.01862 -0.00727
V1 0.00372 -0.02195 0.02478
V2 -0.00234 0.01805 -0.02609
V3 -0.04083 -0.52388 0.01757
V4 -0.00570 0.02434 0.00033
V5 0.00822 0.06458 0.05688
Sr1 0.00657 0.05363 -0.00855
Sr2 -0.00464 0.00469 -0.02879
Sr3 0.00225 -0.01401 0.00321

V3 moved by -0.00243 -0.01480 0.00000
F1 0.00061 0.00308 -0.00163
F2 0.00015 -0.00194 -0.00108
F3 -0.00691 -0.00402 0.01012
F4 0.06829 -0.07384 0.02638
F5 -0.00053 -0.00129 0.00268
F6 -0.00293 0.00887 0.00811
F7 0.06347 -0.10313 0.06130
F8 -0.00110 0.00795 0.00031
F9 -0.00100 0.00254 -0.00100
F10 0.00088 0.00219 -0.00412
F11 -0.02407 -0.03010 0.00115
F12 -0.00841 -0.03576 0.00385
F13 -0.00850 0.00572 -0.02108
F14 -0.00074 -0.00418 -0.00113
F15 0.01027 -0.00818 0.01780
F16 0.01515 -0.00336 0.00947
F17 -0.00133 0.00660 0.00442
F18 0.00269 0.00868 -0.00424
F19 0.00333 0.00485 -0.00753
F20 0.00951 0.01919 -0.00697
F21 -0.09638 -0.17389 -0.05858
F22 -0.01197 0.01651 0.00026
F23 -0.03674 -0.04552 0.00317
F24 0.00093 -0.00029 -0.00642
F25 -0.00049 -0.00270 -0.00271
F26 0.00363 0.01908 0.01176
V1 -0.00594 0.01911 -0.02178
V2 0.00398 -0.01338 0.03302
V3 0.04178 0.51260 -0.02273
V4 0.00174 -0.02819 -0.00479
V5 -0.01551 -0.05881 -0.05658
Sr1 -0.00619 -0.05257 0.00824
Sr2 0.00023 -0.00353 0.02036
Sr3 0.00213 0.00767 0.00000

V3 moved by 0.00124 0.00560 0.01386
F1 0.00506 -0.00048 -0.00924
F2 -0.00725 0.00523 -0.01645
F3 -0.00220 -0.00535 -0.00922
F4 0.02222 0.00010 0.03507
F5 0.00667 -0.01546 -0.02454
F6 -0.00107 -0.00450 0.00464
F7 0.03097 -0.03219 0.05748
F8 0.00146 -0.00065 0.00264
F9 -0.00431 0.00046 -0.00834
F10 -0.00240 0.00303 -0.01081
F11 -0.08637 0.02503 0.15449
F12 -0.02455 0.00201 0.05962
F13 -0.00261 0.00326 -0.00182
F14 0.00532 0.00535 -0.00996
F15 0.00365 -0.01089 -0.00138
F16 0.00906 -0.01027 -0.00590
F17 -0.00342 -0.01257 -0.00387
F18 0.00192 0.00477 -0.00184
F19 0.00201 0.00184 -0.00105
F20 -0.00615 -0.00981 0.00633
F21 0.05841 0.11851 0.07723
F22 0.00105 -0.01046 0.00198
F23 0.01949 0.02620 0.02691
F24 0.00084 0.00242 -0.00986
F25 -0.00163 0.00981 -0.00624
F26 -0.00173 -0.00927 -0.00694
V1 -0.01362 0.03378 0.07399
V2 0.00438 -0.01009 0.02780
V3 -0.02227 -0.18004 -0.46610
V4 -0.00288 0.01022 0.00627
V5 0.00309 0.06116 0.02919
Sr1 0.01117 0.01716 -0.03109
Sr2 0.00040 -0.01654 0.01446
Sr3 -0.00467 -0.00181 0.04657

V3 moved by -0.00124 -0.00560 -0.01386
F1 -0.00254 0.00222 0.00795
F2 0.00068 -0.00029 0.00955
F3 -0.00228 0.00430 0.01104
F4 -0.01750 -0.00400 -0.03182
F5 -0.00720 0.01238 0.02134
F6 0.00068 0.00290 -0.00022
F7 -0.03583 0.03535 -0.06061
F8 0.00198 0.00146 -0.00109
F9 0.00128 0.00055 0.00668
F10 0.00916 -0.00275 0.01498
F11 0.09456 -0.02468 -0.16314
F12 0.01937 -0.00336 -0.04944
F13 -0.00133 -0.00470 -0.00335
F14 0.00176 0.00064 0.00737
F15 0.00116 0.00651 0.00522
F16 0.00657 0.00484 0.00654
F17 0.00151 0.01269 0.00389
F18 -0.00079 -0.00555 0.00238
F19 0.00142 -0.00124 -0.00104
F20 0.00925 0.01494 -0.01106
F21 -0.05620 -0.11326 -0.07763
F22 -0.01262 0.01327 -0.00359
F23 -0.02171 -0.03019 -0.02857
F24 -0.00494 -0.00262 0.00853
F25 0.00032 -0.00988 0.00889
F26 0.00207 0.00976 0.01139
V1 0.01115 -0.03633 -0.07055
V2 -0.00258 0.01493 -0.02057
V3 0.02071 0.17458 0.47231
V4 -0.00105 -0.01387 -0.01107
V5 -0.01042 -0.05559 -0.02834
Sr1 -0.01094 -0.01611 0.03081
Sr2 -0.00481 0.01755 -0.02311
Sr3 0.00914 -0.00452 -0.04362

V4 moved by 0.01500 0.00000 -0.00003
F1 0.06147 -0.00491 -0.07326
F2 -0.00365 0.00151 -0.00342
F3 -0.00162 -0.00042 0.00054
F4 0.00181 -0.00152 0.00093
F5 -0.00402 -0.00407 -0.00146
F6 0.06102 -0.01452 -0.09795
F7 -0.00482 0.00439 -0.00249
F8 0.09845 -0.01296 0.05692
F9 0.10454 -0.00147 0.07379
F10 0.00704 0.00236 0.00560
F11 -0.00014 0.00039 -0.00007
F12 -0.00015 -0.00184 0.00121
F13 -0.00076 -0.00056 -0.00087
F14 0.00441 0.00252 -0.00134
F15 -0.00189 -0.00739 0.00339
F16 0.00775 -0.00226 0.00029
F17 0.03313 0.00567 0.00233
F18 0.04783 0.01489 0.00684
F19 0.00162 0.00046 -0.00021
F20 0.00568 0.00259 -0.00461
F21 0.00008 0.00356 0.00062
F22 -0.00522 0.00037 0.00117
F23 0.00047 0.00006 0.00029
F24 -0.00406 -0.00411 -0.00401
F25 0.00320 0.00098 0.00294
F26 0.00073 0.00108 0.00285
V1 -0.00185 0.01155 0.00145
V2 -0.00609 0.00183 -0.00018
V3 0.00276 -0.00554 0.00160
V4 -0.47507 0.01238 0.02747
V5 -0.00710 0.00291 -0.00178
Sr1 0.01996 0.00324 0.00146
Sr2 0.03522 -0.00720 -0.00939
Sr3 0.01927 -0.00402 0.00940

V4 moved by -0.01500 0.00000 0.00003
F1 -0.06126 0.00716 0.07766
F2 -0.00300 0.00343 -0.00347
F3 -0.00293 -0.00076 0.00123
F4 0.00148 -0.00168 0.00088
F5 0.00339 0.00100 -0.00180
F6 -0.06036 0.01255 0.09675
F7 -0.00044 -0.00025 0.00093
F8 -0.10376 0.01545 -0.06253
F9 -0.09884 0.00262 -0.06753
F10 -0.00026 -0.00209 -0.00133
F11 -0.00062 0.00008 0.00060
F12 -0.00109 -0.00007 0.00294
F13 -0.00318 -0.00085 -0.00424
F14 0.00259 0.00338 -0.00127
F15 0.00655 0.00336 0.00038
F16 0.00795 -0.00324 0.00039
F17 -0.03520 -0.00494 -0.00224
F18 -0.04662 -0.01658 -0.00641
F19 0.00181 0.00012 -0.00184
F20 -0.00269 0.00253 -0.00006
F21 -0.00195 -0.00549 -0.00155
F22 -0.00636 0.00240 -0.00281
F23 -0.00037 -0.00012 -0.00060
F24 -0.00001 0.00388 0.00261
F25 -0.00451 -0.00094 -0.00031
F26 -0.00040 -0.00061 0.00165
V1 0.00025 -0.01420 0.00185
V2 0.00781 0.00300 0.00727
V3 0.00406 0.00180 0.00053
V4 0.47234 -0.01845 -0.03339
V5 0.00011 0.00303 0.00252
Sr1 -0.02000 -0.00217 -0.00184
Sr2 -0.03964 0.00904 0.00109
Sr3 -0.01480 -0.00241 -0.00598

V4 moved by 0.00243 0.01480 0.00000
F1 0.00489 0.02542 -0.00687
F2 0.00320 -0.01944 0.00148
F3 -0.00328 -0.00159 0.00500
F4 0.00303 -0.00441 -0.00035
F5 -0.00597 -0.00192 0.00688
F6 -0.00390 0.02492 0.02112
F7 0.00138 -0.00906 0.00704
F8 0.00253 0.04554 0.00545
F9 0.02257 0.04350 0.00470
F10 -0.00033 -0.00281 -0.01161
F11 0.00030 -0.00085 -0.00064
F12 0.00153 -0.01490 -0.00670
F13 -0.00423 -0.00098 -0.00781
F14 -0.01158 -0.02260 -0.00123
F15 -0.00403 -0.01003 -0.00175
F16 0.00872 -0.00325 0.00212
F17 -0.02091 0.09373 -0.01004
F18 0.02346 0.19942 -0.01121
F19 0.00403 -0.00042 -0.00539
F20 0.00155 0.00352 -0.00136
F21 -0.00346 -0.00996 -0.00722
F22 -0.00562 0.00166 -0.00015
F23 -0.00091 -0.00236 0.00239
F24 -0.00124 0.00050 -0.00694
F25 -0.00061 0.00286 -0.00031
F26 -0.00053 -0.00330 0.00213
V1 0.04480 0.09273 -0.00897
V2 0.00423 0.00548 0.02438
V3 0.00099 0.02413 0.00329
V4 -0.06490 -0.47119 -0.01221
V5 -0.00333 0.00572 -0.00765
Sr1 0.00163 -0.00594 0.01314
Sr2 0.00277 0.03073 0.01075
Sr3 0.00327 -0.01489 -0.00141

V4 moved by -0.00243 -0.01480 0.00000
F1 -0.00102 -0.02371 0.00369
F2 -0.00978 0.02433 -0.00837
F3 -0.00127 0.00040 -0.00324
F4 0.00028 0.00118 0.00221
F5 0.00552 -0.00127 -0.01026
F6 0.00231 -0.02594 -0.01463
F7 -0.00667 0.01323 -0.00856
F8 0.00217 -0.04446 -0.00299
F9 -0.02690 -0.04250 -0.00695
F10 0.00709 0.00313 0.01567
F11 -0.00111 0.00133 0.00129
F12 -0.00278 0.01297 0.01094
F13 0.00029 -0.00044 0.00270
F14 0.01860 0.02847 -0.00139
F15 0.00894 0.00574 0.00565
F16 0.00699 -0.00226 -0.00144
F17 0.01924 -0.10771 0.01209
F18 -0.01978 -0.17963 0.01084
F19 -0.00060 0.00100 0.00332
F20 0.00152 0.00164 -0.00343
F21 0.00156 0.00806 0.00642
F22 -0.00597 0.00113 -0.00152
F23 0.00103 0.00237 -0.00262
F24 -0.00289 -0.00062 0.00559
F25 -0.00071 -0.00274 0.00299
F26 0.00085 0.00378 0.00234
V1 -0.04716 -0.09573 0.01228
V2 -0.00239 -0.00082 -0.01718
V3 0.00585 -0.02798 -0.00148
V4 0.05809 0.46072 0.00550
V5 -0.00371 0.00010 0.00844
Sr1 -0.00159 0.00736 -0.01325
Sr2 -0.00712 -0.02980 -0.01901
Sr3 0.00114 0.00863 0.00439

V4 moved by 0.00124 0.00560 0.01386
F1 -0.06818 0.01694 0.12801
F2 0.00129 -0.00716 0.00176
F3 0.00342 0.00908 -0.00999
F4 0.00253 -0.00472 -0.00171
F5 -0.00447 0.01164 0.01031
F6 -0.09118 0.03423 0.20036
F7 -0.00244 0.00134 0.00295
F8 0.05828 0.00965 0.07221
F9 0.10118 0.00877 0.09156
F10 -0.00245 -0.00639 -0.01157
F11 0.00292 0.00024 -0.01026
F12 -0.00185 -0.00385 0.00558
F13 -0.00870 -0.00347 -0.01845
F14 -0.00256 -0.00812 0.00175
F15 0.00631 -0.01794 0.01737
F16 0.00237 0.00441 -0.00714
F17 -0.00322 0.02535 0.02142
F18 0.01731 0.06750 0.02426
F19 0.00875 -0.00357 -0.01541
F20 0.00667 0.01242 -0.02022
F21 -0.00475 -0.01448 -0.00481
F22 -0.01086 0.00664 -0.01036
F23 -0.00057 -0.00007 -0.00338
F24 0.00312 -0.00826 -0.01079
F25 -0.00337 -0.00859 -0.00970
F26 -0.00201 -0.00932 -0.00487
V1 0.00813 0.02865 -0.03739
V2 0.00432 0.02734 0.04906
V3 0.00562 0.00966 0.00968
V4 -0.01198 -0.19074 -0.54150
V5 -0.00260 -0.01427 0.03781
Sr1 -0.00725 0.02023 0.03935
Sr2 -0.00243 0.02978 -0.03439
Sr3 -0.00130 -0.02293 0.03856

V4 moved by -0.00124 -0.00560 -0.01386
F1 0.06373 -0.01526 -0.12242
F2 -0.00790 0.01204 -0.00861
F3 -0.00799 -0.01027 0.01180
F4 0.00073 0.00158 0.00349
F5 0.00395 -0.01470 -0.01351
F6 0.10116 -0.03725 -0.20924
F7 -0.00291 0.00293 -0.00462
F8 -0.05874 -0.00731 -0.07157
F9 -0.09699 -0.00829 -0.09068
F10 0.00918 0.00656 0.01575
F11 -0.00368 0.00026 0.01077
F12 0.00066 0.00191 -0.00150
F13 0.00478 0.00207 0.01340
F14 0.00960 0.01402 -0.00434
F15 -0.00157 0.01364 -0.01364
F16 0.01335 -0.00993 0.00783
F17 0.00136 -0.02475 -0.02101
F18 -0.01560 -0.06802 -0.02522
F19 -0.00533 0.00415 0.01337
F20 -0.00359 -0.00739 0.01562
F21 0.00290 0.01276 0.00392
F22 -0.00069 -0.00392 0.00878
F23 0.00067 0.00000 0.00305
F24 -0.00726 0.00808 0.00954
F25 0.00199 0.00860 0.01225
F26 0.00233 0.00976 0.00937
V1 -0.01008 -0.03092 0.04045
V2 -0.00242 -0.02242 -0.04192
V3 0.00121 -0.01367 -0.00740
V4 0.00049 0.18686 0.54300
V5 -0.00445 0.02036 -0.03720
Sr1 0.00753 -0.01911 -0.03958
Sr2 -0.00202 -0.02884 0.02559
Sr3 0.00563 0.01644 -0.03548

V5 moved by 0.01500 0.00000 -0.00003
F1 0.00210 0.00092 -0.00097
F2 -0.00254 0.00225 -0.00376
F3 0.04409 0.03430 -0.04672
F4 0.00161 -0.00213 0.00116
F5 0.00003 -0.00316 -0.00885
F6 0.00379 -0.00030 -0.00118
F7 -0.00398 0.00066 -0.00113
F8 0.00145 0.00002 0.00257
F9 -0.00248 0.00046 -0.00187
F10 0.00349 -0.00069 0.00245
F11 -0.00866 0.00079 0.00385
F12 -0.00028 -0.00185 0.00087
F13 0.00290 0.00007 0.00039
F14 0.00302 0.00251 -0.00148
F15 0.00187 -0.00117 -0.00025
F16 0.16415 -0.07741 0.04466
F17 -0.00038 0.00049 0.00008
F18 0.00101 -0.00040 0.00001
F19 -0.00427 0.00038 0.00067
F20 0.05146 0.04427 -0.05176
F21 -0.00038 -0.00080 -0.00036
F22 0.16515 -0.06806 0.05887
F23 0.02567 0.00482 -0.00001
F24 -0.00232 0.00076 -0.00069
F25 -0.00033 -0.00177 0.00164
F26 0.02487 0.00922 0.00477
V1 -0.00275 0.00046 0.00724
V2 0.00076 0.01338 0.00163
V3 0.00869 0.00902 0.00336
V4 -0.00555 -0.00110 -0.00140
V5 -0.52186 0.06046 -0.03360
Sr1 0.02272 -0.01340 0.01017
Sr2 -0.00177 0.00039 -0.00335
Sr3 0.02875 -0.01342 0.01306

V5 moved by -0.01500 0.00000 0.00003
F1 0.00043 0.00083 -0.00037
F2 -0.00410 0.00274 -0.00314
F3 -0.04869 -0.03351 0.04589
F4 0.00167 -0.00102 0.00065
F5 -0.00057 0.00004 0.00564
F6 -0.00414 -0.00127 0.00554
F7 -0.00126 0.00349 -0.00045
F8 0.00193 0.00084 -0.00110
F9 -0.00056 0.00057 0.00018
F10 0.00324 0.00093 0.00174
F11 0.00796 -0.00038 -0.00340
F12 -0.00094 -0.00008 0.00332
F13 -0.00679 -0.00149 -0.00542
F14 0.00406 0.00346 -0.00112
F15 0.00291 -0.00316 0.00411
F16 -0.16185 0.08178 -0.05040
F17 -0.00155 -0.00025 -0.00001
F18 0.00012 -0.00040 0.00049
F19 0.00761 0.00028 -0.00264
F20 -0.04843 -0.04192 0.04962
F21 -0.00145 -0.00100 -0.00053
F22 -0.16274 0.06212 -0.05304
F23 -0.02576 -0.00529 -0.00082
F24 -0.00178 -0.00097 -0.00063
F25 -0.00102 0.00177 0.00099
F26 -0.02435 -0.00839 0.00045
V1 0.00060 -0.00305 -0.00416
V2 0.00123 -0.00832 0.00530
V3 -0.00216 -0.01303 -0.00125
V4 0.00165 -0.00270 -0.00323
V5 0.51436 -0.05489 0.03324
Sr1 -0.02255 0.01428 -0.01025
Sr2 -0.00267 0.00067 -0.00509
Sr3 -0.02438 0.00728 -0.01009

V5 moved by 0.00243 0.01480 0.00000
F1 -0.00080 -0.00142 0.00386
F2 -0.00621 0.00685 -0.00869
F3 0.04482 0.07901 -0.05839
F4 0.00740 -0.01902 0.00117
F5 -0.00225 0.00345 0.00588
F6 -0.00316 -0.00043 0.01404
F7 -0.00887 0.00445 -0.01049
F8 0.00322 0.00132 0.00786
F9 0.00129 -0.00189 0.00433
F10 -0.00223 -0.00507 -0.00817
F11 -0.00074 -0.01012 -0.00462
F12 0.00236 -0.00531 -0.00804
F13 -0.00290 -0.01520 -0.00473
F14 0.00414 0.00491 -0.00334
F15 0.00340 -0.00570 0.00479
F16 -0.06558 0.05967 -0.03242
F17 -0.00157 -0.00371 0.00184
F18 0.00115 0.00166 -0.00091
F19 0.00159 -0.01033 -0.00387
F20 0.06309 0.09005 -0.06275
F21 -0.00947 -0.01871 -0.00300
F22 -0.06267 0.04429 -0.02305
F23 -0.00032 0.05089 0.03132
F24 0.00322 -0.00971 -0.00668
F25 -0.00387 -0.02964 0.00147
F26 0.01130 0.05639 0.04914
V1 0.00101 -0.00422 0.00513
V2 0.01548 0.08662 0.03242
V3 0.02697 0.05784 0.03851
V4 -0.00264 0.00103 -0.02183
V5 -0.02897 -0.46776 0.09809
Sr1 0.00624 0.03281 -0.02310
Sr2 -0.00145 -0.00272 0.00559
Sr3 0.00705 0.02969 -0.02132

V5 moved by -0.00243 -0.01480 0.00000
F1 0.00332 0.00318 -0.00517
F2 -0.00041 -0.00190 0.00181
F3 -0.04602 -0.07764 0.05517
F4 -0.00419 0.01585 0.00056
F5 0.00175 -0.00659 -0.00922
F6 0.00277 -0.00116 -0.00968
F7 0.00357 -0.00026 0.00888
F8 0.00019 -0.00047 -0.00634
F9 -0.00432 0.00293 -0.00601
F10 0.00899 0.00531 0.01241
F11 -0.00010 0.01056 0.00507
F12 -0.00357 0.00337 0.01216
F13 -0.00098 0.01392 -0.00019
F14 0.00294 0.00104 0.00073
F15 0.00137 0.00136 -0.00095
F16 0.08019 -0.06631 0.03272
F17 -0.00035 0.00395 -0.00177
F18 -0.00002 -0.00244 0.00142
F19 0.00186 0.01096 0.00187
F20 -0.06479 -0.08837 0.06356
F21 0.00764 0.01693 0.00209
F22 0.05077 -0.04007 0.02121
F23 0.00127 -0.04674 -0.02665
F24 -0.00735 0.00953 0.00541
F25 0.00250 0.02952 0.00124
F26 -0.01209 -0.06099 -0.05038
V1 -0.00321 0.00175 -0.00193
V2 -0.01370 -0.08189 -0.02594
V3 -0.02007 -0.06171 -0.03597
V4 -0.00128 -0.00486 0.01712
V5 0.02504 0.47521 -0.09649
Sr1 -0.00614 -0.03156 0.02297
Sr2 -0.00298 0.00376 -0.01409
Sr3 -0.00255 -0.03623 0.02439

V5 moved by 0.00124 0.00560 0.01386
F1 0.00582 0.00060 -0.01072
F2 -0.00809 0.00603 -0.01402
F3 -0.03167 -0.01285 0.07512
F4 0.00615 -0.01657 0.00308
F5 0.00140 -0.00407 -0.01601
F6 0.00433 -0.00002 -0.01037
F7 -0.00697 -0.00156 -0.01017
F8 -0.00123 0.00213 -0.00645
F9 -0.00544 0.00134 -0.00861
F10 -0.00238 -0.00640 -0.00565
F11 -0.00811 -0.00400 0.01742
F12 0.00455 -0.00862 -0.01528
F13 0.00556 -0.00848 0.01649
F14 0.00307 0.00209 -0.00675
F15 -0.00057 0.00189 -0.00783
F16 0.04300 -0.01416 0.02589
F17 0.00033 0.00453 -0.00446
F18 0.00091 0.00079 -0.00593
F19 -0.00585 -0.00172 0.01243
F20 -0.02288 -0.01074 0.06807
F21 -0.00764 -0.01466 -0.00364
F22 0.04593 -0.01955 0.03995
F23 -0.01028 0.03925 0.07552
F24 0.00099 -0.00554 -0.00565
F25 -0.00305 -0.01139 0.00337
F26 0.00160 0.04157 0.09831
V1 0.00176 -0.00163 0.04442
V2 0.01783 0.08076 -0.00842
V3 0.03659 0.07038 0.02197
V4 -0.00420 -0.00801 0.03093
V5 -0.05702 -0.07728 -0.40446
Sr1 -0.00202 -0.01103 -0.00591
Sr2 -0.00184 0.00307 0.01728
Sr3 -0.00053 -0.01620 0.00012

V5 moved by -0.00124 -0.00560 -0.01386
F1 -0.00327 0.00115 0.00936
F2 0.00152 -0.00110 0.00723
F3 0.02819 0.01293 -0.07388
F4 -0.00288 0.01330 -0.00128
F5 -0.00188 0.00086 0.01271
F6 -0.00471 -0.00152 0.01477
F7 0.00168 0.00561 0.00860
F8 0.00462 -0.00125 0.00798
F9 0.00240 -0.00030 0.00689
F10 0.00909 0.00671 0.00973
F11 0.00726 0.00446 -0.01681
F12 -0.00580 0.00666 0.01947
F13 -0.00950 0.00712 -0.02158
F14 0.00401 0.00386 0.00416
F15 0.00537 -0.00627 0.01173
F16 -0.02537 0.00785 -0.02402
F17 -0.00227 -0.00431 0.00454
F18 0.00024 -0.00153 0.00639
F19 0.00931 0.00231 -0.01450
F20 0.02535 0.01471 -0.07287
F21 0.00579 0.01282 0.00276
F22 -0.05856 0.02224 -0.04291
F23 0.01163 -0.03094 -0.06791
F24 -0.00508 0.00541 0.00429
F25 0.00170 0.01142 -0.00074
F26 -0.00285 -0.05089 -0.10301
V1 -0.00402 -0.00077 -0.04142
V2 -0.01606 -0.07638 0.01555
V3 -0.02962 -0.07371 -0.01979
V4 0.00028 0.00414 -0.03556
V5 0.04892 0.08539 0.40718
Sr1 0.00216 0.01239 0.00550
Sr2 -0.00258 -0.00208 -0.02571
Sr3 0.00497 0.00967 0.00320

Sr1 moved by 0.01500 0.00000 -0.00003
F1 -0.00029 0.00088 -0.00106
F2 -0.00356 0.00273 -0.00362
F3 -0.00342 -0.00175 0.00218
F4 -0.00251 -0.00191 -0.00426
F5 -0.00025 -0.00171 -0.00174
F6 0.00681 -0.00835 0.00038
F7 -0.00348 0.00178 -0.00133
F8 -0.00154 0.00179 -0.00119
F9 0.00019 0.00048 0.00063
F10 0.00230 0.00065 0.00188
F11 -0.00161 -0.00069 -0.00024
F12 -0.00161 -0.00045 0.00160
F13 -0.00968 -0.00005 -0.00847
F14 0.00384 0.00344 -0.00130
F15 0.00307 -0.00269 0.00271
F16 0.00757 -0.00444 0.00188
F17 -0.00281 -0.00196 0.00047
F18 -0.00029 0.00117 0.00038
F19 -0.00023 0.00034 -0.00746
F20 0.00406 0.00732 -0.00039
F21 0.00108 0.00067 -0.00750
F22 -0.00911 -0.00459 0.00201
F23 -0.00190 -0.00097 -0.00130
F24 -0.00233 0.00017 -0.00055
F25 -0.00156 -0.00026 0.00163
F26 -0.00122 0.00152 0.00281
V1 0.00064 -0.00323 0.00464
V2 0.01601 -0.00116 0.00236
V3 0.02648 0.00068 0.00990
V4 0.01789 -0.00354 -0.01138
V5 0.01920 0.00569 -0.00507
Sr1 -0.06037 0.01042 0.02477
Sr2 -0.00309 0.00019 -0.00425
Sr3 0.00171 -0.00220 0.00089

Sr1 moved by -0.01500 0.00000 0.00003
F1 0.00281 0.00088 -0.00023
F2 -0.00303 0.00222 -0.00326
F3 -0.00117 0.00055 -0.00038
F4 0.00601 -0.00171 0.00602
F5 -0.00027 -0.00142 -0.00151
F6 -0.00794 0.00729 0.00467
F7 -0.00182 0.00243 -0.00026
F8 0.00513 -0.00085 0.00289
F9 -0.00328 0.00056 -0.00236
F10 0.00449 -0.00039 0.00235
F11 0.00082 0.00118 0.00080
F12 0.00041 -0.00151 0.00253
F13 0.00558 -0.00141 0.00344
F14 0.00324 0.00249 -0.00130
F15 0.00173 -0.00169 0.00116
F16 0.00813 -0.00107 -0.00119
F17 0.00092 0.00225 -0.00043
F18 0.00144 -0.00198 0.00012
F19 0.00369 0.00023 0.00532
F20 -0.00021 -0.00148 -0.00458
F21 -0.00352 -0.00314 0.00690
F22 -0.00257 0.00764 -0.00382
F23 0.00200 0.00091 0.00101
F24 -0.00178 -0.00036 -0.00075
F25 0.00026 0.00033 0.00101
F26 0.00154 -0.00107 0.00171
V1 -0.00299 0.00081 -0.00161
V2 -0.01458 0.00597 0.00447
V3 -0.01977 -0.00471 -0.00783
V4 -0.02203 -0.00018 0.00700
V5 -0.02600 0.00046 0.00560
Sr1 0.06145 -0.00995 -0.02547
Sr2 -0.00133 0.00087 -0.00421
Sr3 0.00269 -0.00419 0.00223

Sr1 moved by 0.00243 0.01480 0.00000
F1 0.00318 0.00094 -0.00606
F2 -0.00062 0.00036 -0.00038
F3 -0.00639 -0.00801 0.00744
F4 0.00538 0.00065 0.00618
F5 -0.00116 0.00115 0.00392
F6 -0.00456 0.00496 0.00114
F7 0.00280 -0.01129 0.00542
F8 -0.00256 0.00664 -0.00240
F9 -0.00398 0.00095 -0.00466
F10 0.00256 0.00108 -0.00008
F11 0.00115 -0.00562 -0.00644
F12 -0.00178 -0.00286 0.00846
F13 -0.00607 0.00469 -0.00967
F14 0.00267 0.00052 0.00067
F15 0.00541 0.00020 0.00053
F16 0.01398 -0.01091 0.00489
F17 0.00158 0.00825 0.00029
F18 -0.00038 -0.00411 -0.00120
F19 0.00113 0.00470 0.00291
F20 0.00859 0.00969 0.00097
F21 0.00439 0.00243 -0.00713
F22 -0.00375 0.01520 -0.00701
F23 -0.00535 -0.01887 -0.00923
F24 -0.00116 -0.00035 -0.00263
F25 -0.00047 -0.00037 -0.00096
F26 0.00204 0.00849 0.00771
V1 -0.00912 0.00102 -0.02054
V2 0.00266 -0.00952 0.01457
V3 -0.00074 0.05282 -0.00099
V4 0.00405 -0.00931 0.01973
V5 -0.01357 0.03782 -0.02585
Sr1 0.00030 -0.09303 0.01778
Sr2 -0.00253 0.00937 -0.00263
Sr3 0.00238 0.00229 0.00529

Sr1 moved by -0.00243 -0.01480 0.00000
F1 -0.00067 0.00083 0.00475
F2 -0.00598 0.00459 -0.00652
F3 0.00183 0.00680 -0.00562
F4 -0.00147 -0.00484 -0.00459
F5 0.00064 -0.00430 -0.00719
F6 0.00405 -0.00657 0.00341
F7 -0.00809 0.01547 -0.00705
F8 0.00609 -0.00549 0.00430
F9 0.00096 0.00009 0.00299
F10 0.00420 -0.00081 0.00424
F11 -0.00189 0.00613 0.00703
F12 0.00059 0.00089 -0.00441
F13 0.00208 -0.00615 0.00451
F14 0.00440 0.00542 -0.00329
F15 -0.00054 -0.00466 0.00367
F16 0.00172 0.00540 -0.00416
F17 -0.00352 -0.00805 -0.00020
F18 0.00152 0.00337 0.00169
F19 0.00238 -0.00406 -0.00481
F20 -0.00451 -0.00370 -0.00608
F21 -0.00728 -0.00530 0.00670
F22 -0.00846 -0.01131 0.00454
F23 0.00548 0.01886 0.00898
F24 -0.00292 0.00015 0.00128
F25 -0.00086 0.00035 0.00360
F26 -0.00170 -0.00792 -0.00316
V1 0.00689 -0.00337 0.02371
V2 -0.00101 0.01435 -0.00728
V3 0.00749 -0.05684 0.00317
V4 -0.00785 0.00540 -0.02456
V5 0.00652 -0.03188 0.02628
Sr1 -0.00016 0.09411 -0.01790
Sr2 -0.00189 -0.00836 -0.00574
Sr3 0.00201 -0.00862 -0.00226

Sr1 moved by 0.00124 0.00560 0.01386
F1 0.00674 -0.00184 -0.01378
F2 -0.00755 0.00829 -0.00733
F3 -0.00139 0.00016 -0.00092
F4 0.00641 -0.00208 0.01135
F5 0.00094 -0.00263 -0.00861
F6 -0.00985 0.00549 0.00552
F7 0.00117 -0.00465 0.00627
F8 -0.00353 0.00318 0.00030
F9 -0.00601 -0.00090 -0.01095
F10 -0.00216 0.00171 -0.01362
F11 -0.00293 -0.00310 0.00467
F12 -0.00453 0.00208 0.01114
F13 -0.00648 -0.00049 -0.01139
F14 0.00609 0.00781 -0.00312
F15 -0.00305 0.00239 0.00986
F16 0.00688 -0.00184 0.00026
F17 -0.00053 0.00515 -0.00341
F18 -0.00084 -0.00807 -0.00315
F19 0.00459 0.00413 0.03450
F20 0.00014 0.00391 0.00596
F21 0.00237 0.00456 0.00552
F22 -0.00666 -0.00043 0.00495
F23 0.00040 0.00025 0.00303
F24 0.00428 -0.00340 -0.01206
F25 -0.00030 -0.00792 -0.00325
F26 0.00129 0.00759 0.00234
V1 0.00913 -0.02869 0.02124
V2 -0.01346 0.00711 0.05332
V3 -0.00620 0.01256 -0.02710
V4 0.00240 0.00739 0.04033
V5 0.00266 -0.00697 -0.00665
Sr1 0.02147 -0.02168 -0.11728
Sr2 -0.00231 0.00823 0.00684
Sr3 0.00087 0.00268 0.01522

Sr1 moved by -0.00124 -0.00560 -0.01386
F1 -0.00422 0.00361 0.01244
F2 0.00095 -0.00334 0.00046
F3 -0.00314 -0.00129 0.00262
F4 -0.00291 -0.00142 -0.00956
F5 -0.00146 -0.00049 0.00532
F6 0.00858 -0.00666 -0.00051
F7 -0.00643 0.00876 -0.00779
F8 0.00724 -0.00168 0.00211
F9 0.00299 0.00194 0.00924
F10 0.00891 -0.00146 0.01783
F11 0.00221 0.00361 -0.00420
F12 0.00328 -0.00401 -0.00691
F13 0.00232 -0.00101 0.00602
F14 0.00099 -0.00185 0.00053
F15 0.00792 -0.00726 -0.00500
F16 0.00877 -0.00360 0.00035
F17 -0.00140 -0.00486 0.00348
F18 0.00196 0.00725 0.00366
F19 -0.00029 -0.00385 -0.04006
F20 0.00287 0.00117 -0.01071
F21 -0.00423 -0.00645 -0.00643
F22 -0.00502 0.00328 -0.00660
F23 -0.00030 -0.00030 -0.00332
F24 -0.00839 0.00322 0.01077
F25 -0.00106 0.00802 0.00588
F26 -0.00100 -0.00726 0.00208
V1 -0.01128 0.02603 -0.01814
V2 0.01552 -0.00228 -0.04646
V3 0.01302 -0.01614 0.02924
V4 -0.00614 -0.01118 -0.04492
V5 -0.00958 0.01277 0.00772
Sr1 -0.02203 0.02294 0.11828
Sr2 -0.00213 -0.00709 -0.01533
Sr3 0.00351 -0.00918 -0.01203

Sr2 moved by 0.01500 0.00000 -0.00003
F1 -0.00122 0.00029 0.00599
F2 -0.00908 0.00738 -0.00847
F3 -0.00243 -0.00074 0.00104
F4 0.00134 -0.00110 0.00043
F5 -0.00123 -0.00171 -0.00177
F6 -0.00234 -0.00149 0.00106
F7 -0.00043 0.00246 0.00004
F8 0.00229 0.00070 -0.00043
F9 -0.00585 0.00044 -0.00384
F10 -0.00375 0.00219 -0.00438
F11 -0.00033 0.00040 -0.00009
F12 -0.00347 0.00090 0.00117
F13 -0.00367 -0.00049 -0.00365
F14 0.00652 0.02172 -0.00074
F15 0.00146 -0.00194 0.00171
F16 0.00795 -0.00300 0.00043
F17 -0.00251 -0.00066 0.00040
F18 0.00561 -0.00087 0.00435
F19 0.00170 0.00042 -0.00170
F20 0.00116 0.00238 -0.00201
F21 -0.00060 -0.00061 -0.00048
F22 -0.00579 0.00125 -0.00096
F23 -0.00029 -0.00022 -0.00048
F24 -0.00164 0.00132 -0.00531
F25 -0.00176 0.00116 0.00118
F26 -0.00050 -0.00042 0.00226
V1 0.02444 0.00038 0.00515
V2 0.01604 -0.00088 0.00706
V3 0.00346 -0.00440 0.00483
V4 0.03538 -0.00356 -0.00540
V5 -0.00307 0.00368 0.00038
Sr1 -0.00079 0.00039 -0.00008
Sr2 -0.05684 -0.02383 0.00204
Sr3 0.00026 -0.00159 0.00031

Sr2 moved by -0.01500 0.00000 0.00003
F1 0.00403 0.00122 -0.00730
F2 0.00228 -0.00216 0.00166
F3 -0.00214 -0.00046 0.00075
F4 0.00191 -0.00207 0.00137
F5 0.00072 -0.00142 -0.00151
F6 0.00195 -0.00002 0.00335
F7 -0.00495 0.00183 -0.00172
F8 0.00133 0.00001 0.00193
F9 0.00260 0.00048 0.00211
F10 0.01076 -0.00185 0.00862
F11 -0.00045 0.00009 0.00063
F12 0.00221 -0.00290 0.00304
F13 -0.00029 -0.00092 -0.00146
F14 0.00079 -0.01488 -0.00187
F15 0.00332 -0.00238 0.00214
F16 0.00777 -0.00252 0.00027
F17 0.00062 0.00103 -0.00035
F18 -0.00549 -0.00004 -0.00436
F19 0.00172 0.00016 -0.00037
F20 0.00189 0.00271 -0.00267
F21 -0.00127 -0.00122 -0.00041
F22 -0.00579 0.00151 -0.00066
F23 0.00038 0.00015 0.00018
F24 -0.00252 -0.00153 0.00420
F25 0.00042 -0.00109 0.00144
F26 0.00081 0.00089 0.00224
V1 -0.02677 -0.00284 -0.00199
V2 -0.01396 0.00560 0.00024
V3 0.00357 0.00042 -0.00268
V4 -0.03948 -0.00123 0.00067
V5 -0.00397 0.00231 0.00029
Sr1 0.00097 0.00075 -0.00014
Sr2 0.05294 0.02506 -0.01044
Sr3 0.00413 -0.00475 0.00282

Sr2 moved by 0.00243 0.01480 0.00000
F1 0.00298 0.00126 -0.00319
F2 0.00085 -0.00088 0.00145
F3 -0.00271 -0.00175 0.00073
F4 0.00368 -0.00401 0.00358
F5 0.00197 -0.01261 -0.00924
F6 0.00245 -0.00566 -0.00635
F7 0.00045 0.00490 -0.00132
F8 0.00395 -0.00035 -0.00162
F9 -0.00547 0.00212 -0.00249
F10 -0.00004 0.00654 -0.00220
F11 -0.00227 -0.00006 0.00593
F12 -0.00228 -0.00155 0.00993
F13 -0.00262 -0.00027 -0.00208
F14 0.01695 0.04696 -0.00032
F15 0.00610 -0.01546 0.01138
F16 0.00781 -0.00298 0.00014
F17 -0.00827 -0.02233 0.00179
F18 0.00362 0.01115 0.00006
F19 0.00103 0.00090 -0.00113
F20 0.00278 0.00419 -0.00554
F21 -0.00149 -0.00449 0.00127
F22 -0.00662 0.00225 -0.00219
F23 0.00148 0.00308 0.00195
F24 -0.00521 0.00725 -0.00122
F25 -0.00045 0.00293 0.00370
F26 0.00036 0.00103 0.00031
V1 0.01304 0.05594 -0.00875
V2 0.00938 -0.00925 0.00403
V3 0.00056 0.00217 -0.01818
V4 -0.00398 0.02966 0.01632
V5 -0.00357 -0.00014 0.00443
Sr1 -0.00037 0.00947 0.00445
Sr2 -0.03619 -0.11802 0.00600
Sr3 0.00216 0.00793 -0.01160

Sr2 moved by -0.00243 -0.01480 0.00000
F1 -0.00016 0.00000 0.00206
F2 -0.00778 0.00635 -0.00820
F3 -0.00184 0.00056 0.00103
F4 -0.00042 0.00083 -0.00175
F5 -0.00251 0.00945 0.00591
F6 -0.00277 0.00405 0.01073
F7 -0.00583 -0.00057 -0.00049
F8 -0.00032 0.00069 0.00287
F9 0.00203 -0.00208 0.00109
F10 0.00686 -0.00623 0.00650
F11 0.00149 0.00054 -0.00538
F12 0.00101 -0.00033 -0.00565
F13 -0.00129 -0.00113 -0.00294
F14 -0.00773 -0.03703 -0.00228
F15 -0.00134 0.01111 -0.00746
F16 0.00790 -0.00253 0.00053
F17 0.00633 0.02247 -0.00171
F18 -0.00267 -0.01218 0.00043
F19 0.00236 -0.00030 -0.00085
F20 0.00028 0.00091 0.00086
F21 -0.00036 0.00267 -0.00211
F22 -0.00495 0.00051 0.00057
F23 -0.00138 -0.00312 -0.00226
F24 0.00105 -0.00743 -0.00003
F25 -0.00089 -0.00294 -0.00107
F26 -0.00003 -0.00049 0.00419
V1 -0.01487 -0.05817 0.01183
V2 -0.00749 0.01400 0.00277
V3 0.00637 -0.00622 0.02020
V4 -0.00013 -0.03312 -0.02120
V5 -0.00346 0.00607 -0.00371
Sr1 0.00056 -0.00831 -0.00477
Sr2 0.02981 0.11619 -0.01455
Sr3 0.00222 -0.01425 0.01488

Sr2 moved by 0.00124 0.00560 0.01386
F1 -0.00445 0.00163 0.01439
F2 0.00222 -0.00283 0.00656
F3 -0.00136 -0.00005 -0.00194
F4 -0.00311 0.00330 -0.00249
F5 -0.00040 -0.00427 -0.00073
F6 -0.00100 -0.00486 0.00117
F7 -0.01218 0.01371 -0.00010
F8 0.01001 -0.00355 0.00782
F9 0.00136 0.00054 0.00927
F10 -0.00112 0.00348 -0.00538
F11 0.00143 0.00221 -0.00772
F12 -0.00443 0.00457 0.01013
F13 -0.00598 -0.00045 -0.01304
F14 0.00992 0.02087 0.00154
F15 0.00483 -0.00918 0.00950
F16 0.00719 -0.00289 -0.00236
F17 -0.00419 -0.01059 0.00331
F18 0.00480 -0.00167 0.01019
F19 0.00605 -0.00073 -0.01011
F20 0.00337 0.00263 -0.00761
F21 0.00029 0.00292 -0.00111
F22 -0.00712 0.00061 -0.00450
F23 -0.00217 -0.00368 -0.00652
F24 -0.00309 -0.00059 0.02145
F25 0.00058 0.00709 -0.00039
F26 -0.00089 -0.00836 -0.00441
V1 0.00062 0.02242 -0.02336
V2 -0.00406 0.00013 0.04158
V3 0.02022 -0.02625 0.02155
V4 -0.00680 0.02479 -0.03055
V5 -0.00270 0.01093 0.01962
Sr1 -0.00011 0.00537 0.01217
Sr2 -0.01007 -0.03564 -0.07025
Sr3 0.00244 -0.01172 0.00235

Sr2 moved by -0.00124 -0.00560 -0.01386
F1 0.00702 0.00010 -0.01576
F2 -0.00899 0.00803 -0.01338
F3 -0.00321 -0.00118 0.00375
F4 0.00639 -0.00649 0.00429
F5 -0.00013 0.00116 -0.00249
F6 0.00075 0.00328 0.00305
F7 0.00685 -0.00921 -0.00240
F8 -0.00646 0.00387 -0.00681
F9 -0.00444 0.00048 -0.01098
F10 0.00816 -0.00313 0.00990
F11 -0.00220 -0.00174 0.00828
F12 0.00324 -0.00653 -0.00607
F13 0.00205 -0.00095 0.00795
F14 -0.00254 -0.01450 -0.00440
F15 -0.00007 0.00490 -0.00570
F16 0.00854 -0.00265 0.00306
F17 0.00227 0.01082 -0.00325
F18 -0.00383 0.00072 -0.00970
F19 -0.00264 0.00132 0.00805
F20 -0.00032 0.00247 0.00293
F21 -0.00216 -0.00480 0.00019
F22 -0.00443 0.00214 0.00289
F23 0.00228 0.00359 0.00623
F24 -0.00165 -0.00002 -0.02087
F25 -0.00191 -0.00698 0.00304
F26 0.00123 0.00881 0.00889
V1 -0.00285 -0.02512 0.02648
V2 0.00583 0.00454 -0.03441
V3 -0.01347 0.02259 -0.01942
V4 0.00287 -0.02838 0.02639
V5 -0.00436 -0.00490 -0.01896
Sr1 0.00028 -0.00427 -0.01232
Sr2 0.00597 0.03668 0.06096
Sr3 0.00196 0.00531 0.00065

Sr3 moved by 0.01500 0.00000 -0.00003
F1 -0.00341 0.00227 0.00590
F2 -0.00487 0.00408 -0.00398
F3 0.00493 0.00842 0.00186
F4 0.00036 -0.00129 0.00101
F5 0.00203 -0.00549 -0.00191
F6 -0.00163 -0.00058 0.00216
F7 -0.00236 0.00163 0.00022
F8 0.00311 0.00008 0.00186
F9 -0.00296 -0.00045 0.00182
F10 0.00142 0.00076 -0.00028
F11 0.00089 -0.00015 -0.00225
F12 -0.00176 0.00006 0.00479
F13 -0.00181 0.00053 -0.00160
F14 0.00455 0.00446 -0.00107
F15 0.00292 -0.00280 0.00364
F16 0.00311 -0.00755 0.00487
F17 -0.00257 0.00010 0.00016
F18 -0.00054 -0.00110 0.00078
F19 -0.00029 -0.00004 -0.00028
F20 0.00053 0.00183 -0.00133
F21 -0.00071 -0.00042 0.00034
F22 -0.00663 0.00013 0.00068
F23 -0.00146 -0.00006 0.00027
F24 0.00150 -0.00105 -0.00158
F25 0.00217 -0.00244 -0.00131
F26 -0.00064 0.00152 0.00237
V1 0.00260 -0.00776 -0.00750
V2 0.00853 -0.01189 0.00391
V3 0.00696 -0.00243 -0.00665
V4 0.01514 -0.00362 -0.00707
V5 0.02291 0.00347 -0.00514
Sr1 -0.00041 0.00083 -0.00161
Sr2 -0.00416 0.00083 -0.00392
Sr3 -0.04744 0.01810 0.01086

Sr3 moved by -0.01500 0.00000 0.00003
F1 0.00614 -0.00042 -0.00740
F2 -0.00174 0.00088 -0.00290
F3 -0.01059 -0.01062 0.00036
F4 0.00290 -0.00188 0.00077
F5 -0.00255 0.00216 -0.00156
F6 0.00127 -0.00100 0.00216
F7 -0.00295 0.00255 -0.00181
F8 0.00030 0.00077 -0.00032
F9 -0.00022 0.00157 -0.00380
F10 0.00536 -0.00053 0.00456
F11 -0.00171 0.00062 0.00285
F12 0.00054 -0.00201 -0.00063
F13 -0.00219 -0.00195 -0.00355
F14 0.00253 0.00149 -0.00154
F15 0.00186 -0.00153 0.00020
F16 0.01270 0.00169 -0.00394
F17 0.00066 0.00016 -0.00006
F18 0.00167 0.00031 -0.00026
F19 0.00374 0.00061 -0.00179
F20 0.00256 0.00328 -0.00337
F21 -0.00117 -0.00143 -0.00123
F22 -0.00493 0.00261 -0.00230
F23 0.00155 -0.00001 -0.00060
F24 -0.00576 0.00091 0.00033
F25 -0.00477 0.00284 0.00420
F26 0.00095 -0.00110 0.00211
V1 -0.00487 0.00527 0.01068
V2 -0.00649 0.01716 0.00314
V3 0.00003 -0.00140 0.00869
V4 -0.01888 -0.00019 0.00227
V5 -0.03015 0.00235 0.00602
Sr1 0.00057 0.00031 0.00143
Sr2 -0.00030 0.00020 -0.00452
Sr3 0.05395 -0.02370 -0.00813

Sr3 moved by 0.00243 0.01480 0.00000
F1 -0.00295 0.00698 0.00671
F2 -0.00050 -0.00279 -0.00336
F3 0.00962 0.01215 0.00317
F4 -0.00017 0.00131 -0.00185
F5 -0.00351 0.01137 -0.00088
F6 -0.00210 0.00052 0.00644
F7 -0.00242 0.00242 0.00009
F8 0.00395 0.00108 0.00425
F9 0.00017 0.00550 0.00130
F10 0.00542 -0.00517 0.00487
F11 0.00090 0.00478 -0.00133
F12 0.00110 -0.00296 -0.00260
F13 -0.00198 -0.00590 -0.00880
F14 0.00094 -0.00270 -0.00212
F15 0.00113 0.00016 -0.00254
F16 0.00737 0.01029 -0.00802
F17 0.00072 0.00744 -0.00218
F18 0.00054 -0.00071 0.00254
F19 0.00372 -0.00578 -0.00686
F20 -0.00283 -0.00632 0.00423
F21 -0.00071 0.00043 -0.00151
F22 -0.00026 -0.00614 0.00462
F23 0.00292 0.00609 0.00602
F24 0.00397 0.00780 -0.00427
F25 -0.00539 0.00089 -0.00005
F26 -0.00207 -0.01804 -0.00319
V1 -0.00791 0.01249 0.02473
V2 -0.01546 0.04373 0.01692
V3 0.00044 -0.01225 0.00561
V4 0.00001 -0.01382 -0.01925
V5 -0.00953 0.03773 -0.02735
Sr1 0.00100 0.00590 0.00380
Sr2 -0.00099 0.01140 -0.01789
Sr3 0.01491 -0.10792 0.01880

Sr3 moved by -0.00243 -0.01480 0.00000
F1 0.00556 -0.00515 -0.00818
F2 -0.00609 0.00772 -0.00349
F3 -0.01558 -0.01447 -0.00079
F4 0.00343 -0.00447 0.00366
F5 0.00358 -0.01547 -0.00334
F6 0.00176 -0.00210 -0.00213
F7 -0.00287 0.00174 -0.00164
F8 -0.00058 -0.00022 -0.00277
F9 -0.00325 -0.00444 -0.00300
F10 0.00133 0.00545 -0.00065
F11 -0.00174 -0.00435 0.00189
F12 -0.00234 0.00103 0.00681
F13 -0.00191 0.00448 0.00367
F14 0.00612 0.00865 -0.00046
F15 0.00366 -0.00452 0.00642
F16 0.00902 -0.01668 0.00956
F17 -0.00267 -0.00725 0.00227
F18 0.00060 -0.00004 -0.00203
F19 -0.00033 0.00635 0.00477
F20 0.00588 0.01140 -0.00893
F21 -0.00114 -0.00226 0.00063
F22 -0.01128 0.00888 -0.00626
F23 -0.00283 -0.00621 -0.00636
F24 -0.00831 -0.00645 0.00259
F25 0.00404 -0.00054 0.00270
F26 0.00239 0.01850 0.00765
V1 0.00575 -0.01496 -0.02177
V2 0.01700 -0.03901 -0.00974
V3 0.00652 0.00841 -0.00373
V4 -0.00385 0.01000 0.01476
V5 0.00243 -0.03172 0.02825
Sr1 -0.00083 -0.00477 -0.00392
Sr2 -0.00344 -0.01037 0.00924
Sr3 -0.01002 0.10276 -0.01561

Sr3 moved by 0.00124 0.00560 0.01386
F1 0.00159 0.00368 -0.00071
F2 -0.00068 -0.00266 -0.00344
F3 -0.00309 0.00133 0.00921
F4 0.00187 -0.00323 -0.00390
F5 -0.00344 0.00907 0.00421
F6 0.00390 -0.00205 -0.00892
F7 -0.00572 0.00764 -0.00984
F8 -0.00196 0.00157 -0.00572
F9 -0.00416 0.00156 0.00819
F10 0.00803 -0.00211 0.01184
F11 0.00549 0.00321 0.01236
F12 0.00594 -0.00611 -0.01425
F13 0.00117 -0.00518 0.00003
F14 0.00125 -0.00161 -0.00309
F15 0.00101 -0.00200 -0.00576
F16 0.00698 -0.00598 0.00723
F17 -0.00211 -0.00188 -0.00383
F18 0.00095 0.00605 -0.00175
F19 -0.00006 -0.00305 -0.00042
F20 0.00235 0.00386 -0.00506
F21 -0.00342 -0.00688 -0.00619
F22 -0.00714 0.00258 -0.00135
F23 0.00083 0.00341 -0.00123
F24 -0.00479 0.00353 0.00865
F25 -0.00490 -0.00261 0.00963
F26 -0.00008 -0.00147 0.00494
V1 -0.00784 0.02501 0.03223
V2 -0.00536 0.02260 -0.01808
V3 -0.00961 -0.00242 0.04755
V4 0.00626 -0.01025 0.02906
V5 0.00548 -0.00693 -0.00363
Sr1 -0.00016 0.00629 0.01350
Sr2 -0.00294 -0.00757 -0.00341
Sr3 0.01441 -0.02743 -0.09799

Sr3 moved by -0.00124 -0.00560 -0.01386
F1 0.00116 -0.00189 -0.00090
F2 -0.00597 0.00768 -0.00347
F3 -0.00142 -0.00250 -0.00732
F4 0.00141 0.00002 0.00571
F5 0.00370 -0.01376 -0.00863
F6 -0.00426 0.00046 0.01329
F7 0.00042 -0.00341 0.00821
F8 0.00534 -0.00073 0.00724
F9 0.00065 -0.00016 -0.01113
F10 -0.00129 0.00240 -0.00766
F11 -0.00674 -0.00264 -0.00936
F12 -0.00716 0.00418 0.01838
F13 -0.00500 0.00370 -0.00500
F14 0.00585 0.00761 0.00048
F15 0.00375 -0.00231 0.00963
F16 0.00884 0.00028 -0.00651
F17 0.00020 0.00209 0.00393
F18 0.00019 -0.00686 0.00225
F19 0.00341 0.00361 -0.00155
F20 0.00067 0.00117 0.00046
F21 0.00156 0.00500 0.00529
F22 -0.00437 0.00011 -0.00019
F23 -0.00067 -0.00334 0.00102
F24 0.00061 -0.00363 -0.01002
F25 0.00353 0.00285 -0.00695
F26 0.00041 0.00193 -0.00044
V1 0.00576 -0.02776 -0.02918
V2 0.00718 -0.01802 0.02484
V3 0.01625 -0.00150 -0.04518
V4 -0.01029 0.00661 -0.03377
V5 -0.01257 0.01307 0.00393
Sr1 0.00036 -0.00503 -0.01378
Sr2 -0.00149 0.00859 -0.00493
Sr3 -0.00998 0.02209 0.10135
```

### The modes' shifts

Each relaxed mode's eigenvector was applied to the two cells' dynamical matrices, which gives its frequency in each to first order and keeps the modes paired. The bulk modulus from the two cells is 0.9091/0.02400 = 37.9 GPa. For the highest mode the slope is (746.86 − 740.74)/0.9091 = 6.72 cm⁻¹ per GPa, and its Grüneisen parameter, the modulus times the slope over the frequency, is 37.9 × 6.72/744.0 = 0.34. An error bar is half the difference between the slopes from squeezing and from stretching, so it holds both the noise and the curvature.

| cm⁻¹ | Symmetry | Squeezed | Stretched | Slope (cm⁻¹ per GPa) | Grüneisen parameter | Kinetic energy and motion |
| --- | --- | --- | --- | --- | --- | --- |
| 38.11 | A | 36.78 | 40.15 | -3.71 ± 0.83 | -3.68 | F 77%; bends V₅F₂₆ groups |
| 45.39 | A | 46.47 | 45.29 | 1.29 ± 1.06 | 1.08 | F 76%; bends V₅F₂₆ groups |
| 57.04 | A | 58.60 | 56.11 | 2.74 ± 0.66 | 1.82 | F 54%, Sr 35% |
| 63.09 | A | 63.88 | 62.49 | 1.53 ± 0.20 | 0.92 | F 48%, Sr 29%, V 23% |
| 67.57 | A | 68.19 | 67.24 | 1.05 ± 0.32 | 0.59 | F 49%, Sr 36%; bends V₅F₂₆ groups |
| 75.16 | A | 75.80 | 75.06 | 0.81 ± 0.60 | 0.41 | F 65%, Sr 23% |
| 79.58 | A | 80.67 | 79.04 | 1.79 ± 0.59 | 0.85 | F 60%, Sr 27%; bends V₅F₂₆ groups |
| 86.40 | A | 85.93 | 87.06 | -1.24 ± 0.23 | -0.55 | F 62%, Sr 31%; bends V₅F₂₆ groups |
| 87.61 | A | 88.73 | 86.87 | 2.04 ± 0.39 | 0.88 | F 59%, Sr 28% |
| 93.03 | A | 93.28 | 93.24 | 0.04 ± 0.51 | 0.01 | F 69%, Sr 20%; bends V₅F₂₆ groups |
| 95.54 | A | 96.86 | 94.88 | 2.18 ± 0.70 | 0.86 | F 63%, Sr 29%; bends V₅F₂₆ groups |
| 98.22 | A | 99.03 | 97.67 | 1.49 ± 0.26 | 0.57 | F 61%, Sr 27%; bends V₅F₂₆ groups |
| 102.17 | A | 103.77 | 100.98 | 3.08 ± 0.41 | 1.14 | F 69%, Sr 19%; bends V₅F₂₆ groups |
| 105.33 | A | 106.72 | 104.51 | 2.42 ± 0.61 | 0.87 | F 78%; bends V₅F₂₆ groups |
| 111.01 | A | 113.21 | 109.13 | 4.48 ± 0.31 | 1.53 | F 59%, Sr 35% |
| 114.27 | A | 115.65 | 113.07 | 2.84 ± 0.17 | 0.94 | F 65%, Sr 19%, V 16%; bends V₅F₂₆ groups |
| 117.08 | A | 119.19 | 115.22 | 4.37 ± 0.23 | 1.41 | F 62%, Sr 26%; bends V₅F₂₆ groups |
| 117.74 | A | 119.31 | 116.52 | 3.06 ± 0.34 | 0.99 | F 83%; bends V₅F₂₆ groups |
| 120.70 | A | 122.83 | 118.92 | 4.30 ± 0.34 | 1.35 | F 77%, Sr 15%; bends V₅F₂₆ groups |
| 131.17 | A | 133.17 | 129.46 | 4.08 ± 0.27 | 1.18 | F 68%, Sr 22%; bends V₅F₂₆ groups |
| 134.96 | A | 136.62 | 133.54 | 3.39 ± 0.23 | 0.95 | F 67%, Sr 25%; bends V₅F₂₆ groups |
| 138.59 | A | 141.79 | 135.68 | 6.73 ± 0.24 | 1.84 | F 80%; bends V₅F₂₆ groups |
| 139.95 | A | 141.59 | 138.52 | 3.38 ± 0.21 | 0.91 | F 72%, Sr 20%; bends V₅F₂₆ groups |
| 146.37 | A | 148.84 | 144.10 | 5.21 ± 0.17 | 1.35 | F 79%, Sr 16%; bends V₅F₂₆ groups |
| 148.11 | A | 152.05 | 144.58 | 8.21 ± 0.37 | 2.10 | F 75%, Sr 17%; bends V₅F₂₆ groups |
| 149.36 | A | 151.92 | 147.06 | 5.35 ± 0.22 | 1.36 | F 81%; bends V₅F₂₆ groups |
| 152.59 | A | 154.80 | 150.74 | 4.46 ± 0.34 | 1.11 | F 68%, Sr 23%; bends V₅F₂₆ groups |
| 158.75 | A | 161.44 | 156.26 | 5.69 ± 0.16 | 1.36 | F 69%, Sr 26%; bends V₅F₂₆ groups |
| 160.35 | A | 163.63 | 157.29 | 6.98 ± 0.16 | 1.65 | F 82%; bends V₅F₂₆ groups |
| 163.62 | A | 166.19 | 161.21 | 5.48 ± 0.11 | 1.27 | F 75%, Sr 21%; bends V₅F₂₆ groups |
| 168.77 | A | 170.51 | 167.15 | 3.70 ± 0.10 | 0.83 | F 73%, Sr 17%; bends V₅F₂₆ groups |
| 169.89 | A | 172.54 | 167.38 | 5.68 ± 0.10 | 1.27 | F 68%, Sr 28%; bends V₅F₂₆ groups |
| 172.36 | A | 174.89 | 170.06 | 5.32 ± 0.21 | 1.17 | F 77%, Sr 18%; bends V₅F₂₆ groups |
| 176.09 | A | 178.60 | 173.76 | 5.33 ± 0.14 | 1.15 | F 75%, Sr 19%; bends V₅F₂₆ groups |
| 183.26 | A | 185.48 | 181.28 | 4.62 ± 0.21 | 0.96 | F 87%; bends V₅F₂₆ groups |
| 188.32 | A | 190.12 | 186.65 | 3.81 ± 0.11 | 0.77 | F 89%; bends V₅F₂₆ groups |
| 192.85 | A | 195.25 | 190.66 | 5.05 ± 0.17 | 0.99 | F 89%; bends V₅F₂₆ groups |
| 195.29 | A | 197.44 | 193.39 | 4.46 ± 0.23 | 0.87 | F 79%; bends V₅F₂₆ groups |
| 204.58 | A | 206.19 | 203.11 | 3.38 ± 0.13 | 0.63 | F 90%; bends V₅F₂₆ groups |
| 210.88 | A | 212.95 | 208.96 | 4.40 ± 0.13 | 0.79 | F 91%; bends V₅F₂₆ groups |
| 214.54 | A | 216.88 | 212.41 | 4.92 ± 0.17 | 0.87 | F 88%; bends V₅F₂₆ groups |
| 215.25 | A | 215.61 | 214.98 | 0.69 ± 0.10 | 0.12 | F 88%; bends V₅F₂₆ groups |
| 219.21 | A | 220.90 | 217.74 | 3.48 ± 0.20 | 0.60 | F 94%; bends V₅F₂₆ groups |
| 227.70 | A | 230.06 | 225.45 | 5.07 ± 0.07 | 0.84 | F 90%; bends V₅F₂₆ groups |
| 233.07 | A | 235.49 | 230.87 | 5.08 ± 0.19 | 0.83 | F 87%; bends V₅F₂₆ groups |
| 236.82 | A | 237.94 | 235.91 | 2.23 ± 0.22 | 0.36 | F 79%, V 19%; bends V₅F₂₆ groups |
| 240.46 | A | 243.26 | 237.78 | 6.03 ± 0.07 | 0.95 | F 90%; bends V₅F₂₆ groups |
| 246.00 | A | 252.12 | 240.27 | 13.03 ± 0.28 | 2.01 | F 95%; bends V₅F₂₆ groups |
| 248.87 | A | 251.42 | 246.51 | 5.40 ± 0.14 | 0.82 | F 89%; bends V₅F₂₆ groups |
| 256.35 | A | 257.73 | 255.10 | 2.90 ± 0.10 | 0.43 | F 83%; bends V₅F₂₆ groups |
| 257.58 | A | 259.64 | 255.72 | 4.30 ± 0.18 | 0.63 | F 83%; bends V₅F₂₆ groups |
| 264.80 | A | 266.77 | 263.06 | 4.08 ± 0.20 | 0.58 | F 86%; bends V₅F₂₆ groups |
| 270.43 | A | 272.99 | 268.16 | 5.31 ± 0.26 | 0.74 | F 83%, V 16%; bends V₅F₂₆ groups |
| 275.42 | A | 276.38 | 274.62 | 1.94 ± 0.17 | 0.27 | F 85%; bends V₅F₂₆ groups |
| 277.72 | A | 278.80 | 276.74 | 2.27 ± 0.10 | 0.31 | F 86%; bends V₅F₂₆ groups |
| 283.06 | A | 284.86 | 281.42 | 3.78 ± 0.13 | 0.51 | F 85%; bends V₅F₂₆ groups |
| 288.03 | A | 289.64 | 286.47 | 3.49 ± 0.01 | 0.46 | F 94%; bends V₅F₂₆ groups |
| 293.70 | A | 294.71 | 292.86 | 2.04 ± 0.17 | 0.26 | F 82%, V 17%; bends V₅F₂₆ groups |
| 300.27 | A | 302.29 | 298.38 | 4.31 ± 0.09 | 0.54 | F 84%; bends V₅F₂₆ groups |
| 305.59 | A | 307.88 | 303.40 | 4.93 ± 0.05 | 0.61 | F 78%, V 20%; bends V₅F₂₆ groups |
| 306.54 | A | 308.31 | 304.85 | 3.80 ± 0.05 | 0.47 | F 88%; bends V₅F₂₆ groups |
| 309.20 | A | 311.00 | 307.49 | 3.86 ± 0.06 | 0.47 | F 77%, V 21%; bends V₅F₂₆ groups |
| 310.02 | A | 311.83 | 308.31 | 3.88 ± 0.07 | 0.47 | F 79%, V 19%; bends V₅F₂₆ groups |
| 318.82 | A | 322.89 | 314.89 | 8.80 ± 0.06 | 1.05 | F 94%; bends V₅F₂₆ groups |
| 326.28 | A | 327.43 | 325.20 | 2.45 ± 0.05 | 0.28 | F 78%, V 20%; bends V₅F₂₆ groups |
| 329.73 | A | 332.38 | 327.23 | 5.66 ± 0.10 | 0.65 | F 82%, V 17%; bends V₅F₂₆ groups |
| 333.09 | A | 333.10 | 333.11 | -0.01 ± 0.04 | 0.00 | F 86%; bends V₅F₂₆ groups |
| 336.02 | A | 337.96 | 334.19 | 4.14 ± 0.07 | 0.47 | F 80%, V 19%; bends V₅F₂₆ groups |
| 340.93 | A | 342.83 | 339.17 | 4.03 ± 0.10 | 0.45 | F 76%, V 22%; bends V₅F₂₆ groups |
| 349.63 | A | 352.07 | 347.38 | 5.16 ± 0.15 | 0.56 | F 72%, V 27%; bends V₅F₂₆ groups |
| 358.14 | A | 359.64 | 356.67 | 3.27 ± 0.01 | 0.35 | F 72%, V 28%; stretches V–F |
| 387.15 | A | 390.44 | 383.82 | 7.28 ± 0.13 | 0.71 | F 82%, V 18%; stretches V–F |
| 405.77 | A | 408.12 | 403.42 | 5.17 ± 0.07 | 0.48 | F 72%, V 28%; stretches V–F |
| 434.83 | A | 435.73 | 433.87 | 2.04 ± 0.09 | 0.18 | F 98%; stretches V–F out of phase |
| 463.23 | A | 466.89 | 459.53 | 8.10 ± 0.14 | 0.66 | F 91%; stretches V–F out of phase |
| 474.62 | A | 477.81 | 471.17 | 7.30 ± 0.38 | 0.58 | F 87%; stretches V–F out of phase |
| 481.07 | A | 484.08 | 477.78 | 6.93 ± 0.39 | 0.55 | F 94%; stretches V–F out of phase |
| 487.14 | A | 489.22 | 484.84 | 4.82 ± 0.30 | 0.37 | F 96%; stretches V–F |
| 489.33 | A | 490.61 | 487.74 | 3.16 ± 0.38 | 0.24 | F 96%; stretches V–F |
| 512.82 | A | 516.26 | 509.09 | 7.89 ± 0.41 | 0.58 | F 93%; stretches V–F |
| 551.26 | A | 551.81 | 550.54 | 1.40 ± 0.19 | 0.10 | F 66%, V 34%; stretches V–F out of phase |
| 561.30 | A | 562.27 | 560.00 | 2.50 ± 0.40 | 0.17 | F 62%, V 37%; stretches V–F out of phase |
| 564.55 | A | 566.92 | 562.03 | 5.38 ± 0.25 | 0.36 | F 66%, V 33%; stretches V–F out of phase |
| 575.13 | A | 577.21 | 572.72 | 4.93 ± 0.41 | 0.32 | F 66%, V 34%; stretches V–F out of phase |
| 578.86 | A | 579.70 | 577.81 | 2.07 ± 0.27 | 0.14 | F 74%, V 26%; stretches V–F out of phase |
| 590.10 | A | 592.47 | 587.43 | 5.54 ± 0.42 | 0.36 | F 69%, V 31%; stretches V–F out of phase |
| 596.82 | A | 599.07 | 594.46 | 5.07 ± 0.20 | 0.32 | F 69%, V 31%; stretches V–F out of phase |
| 604.38 | A | 606.35 | 601.95 | 4.84 ± 0.56 | 0.30 | F 76%, V 24%; stretches V–F out of phase |
| 627.13 | A | 628.81 | 625.07 | 4.12 ± 0.47 | 0.25 | F 66%, V 34%; stretches V–F out of phase |
| 631.50 | A | 634.64 | 628.16 | 7.13 ± 0.32 | 0.43 | F 77%, V 22%; stretches V–F |
| 636.76 | A | 639.59 | 633.65 | 6.54 ± 0.38 | 0.39 | F 71%, V 29%; stretches V–F |
| 646.42 | A | 648.54 | 644.22 | 4.76 ± 0.16 | 0.28 | F 91%; stretches V–F |
| 655.28 | A | 658.02 | 652.09 | 6.52 ± 0.59 | 0.38 | F 93%; stretches V–F |
| 661.79 | A | 665.13 | 657.93 | 7.93 ± 0.67 | 0.45 | F 68%, V 32%; stretches V–F out of phase |
| 665.19 | A | 667.39 | 662.84 | 5.00 ± 0.22 | 0.28 | F 79%, V 21%; stretches V–F |
| 673.02 | A | 675.17 | 670.50 | 5.13 ± 0.49 | 0.29 | F 68%, V 32%; stretches V–F out of phase |
| 682.48 | A | 684.65 | 679.87 | 5.26 ± 0.54 | 0.29 | F 82%, V 18%; stretches V–F |
| 705.33 | A | 707.30 | 702.85 | 4.90 ± 0.61 | 0.26 | F 62%, V 38%; stretches V–F out of phase |
| 743.97 | A | 746.86 | 740.74 | 6.72 ± 0.45 | 0.34 | F 59%, V 41%; stretches V–F out of phase |

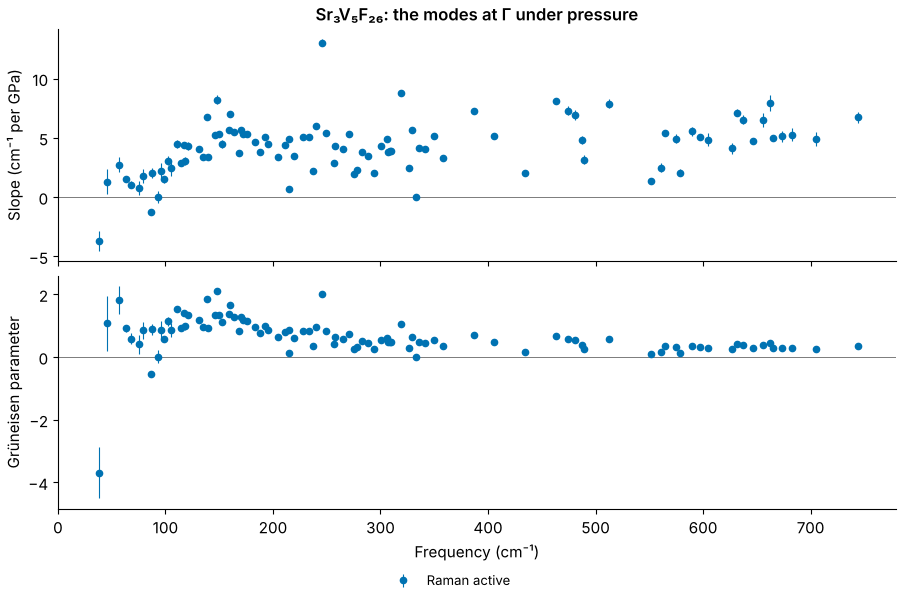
The slope with pressure (top) and the Grüneisen parameter (bottom) of each mode at Γ of polymorph S2 of Sr3V5F26. An error bar is half the difference between the slopes from squeezing and from stretching.

The error bars are numerical, and rounded up. They leave out the functional's own error, which is usually the larger, and all effects of temperature.


```
Our DFT code, r²SCAN+rVV10+U with spin, the forces in the squeezed cell: 34 atoms (P1 at rest), 5×3×3 k-points, 500 eV, 6 s (median of 205 runs) on one NVIDIA H100 GPU
Our DFT code, r²SCAN+rVV10+U with spin, the forces in the stretched cell: 34 atoms (P1 at rest), 5×3×3 k-points, 500 eV, 6 s (median of 205 runs) on one NVIDIA H100 GPU
```

## The linear electro-optic effect: polymorph S2 of Sr3V5F26

The modes are from r²SCAN+rVV10 with a Hubbard U of 5.04 eV on V, and the response to a field from HSE06, in our DFT code. The log of the vibrations tells of the spins and the U.

A field changes the inverse of ε∞ by r times the field, which is the linear electro-optic effect. In a field too fast for the crystal to change its shape, r has two parts. The electrons' is −4d/n⁴ along a principal axis, from the second-harmonic tensor d that was calculated for the second harmonics, in HSE06. In pm/V, with the light's pairs xx, yy, zz, yz, xz and xy as rows and the field along x, y and z as columns, it is:

```
 0.091   0.041  -0.089
-0.010   0.326   0.075
 0.024  -0.011   0.136
-0.083   0.076  -0.011
-0.087  -0.083   0.024
 0.040  -0.008  -0.083
```

The ions' part comes from modes that both carry a dipole p and have a Raman tensor R. A field E moves the mode by p·E/ω², which changes ε∞ by 4πR/V times that. The dipoles and tensors are those calculated for the infrared and Raman spectra. The tensors are from frozen modes in HSE06, in version 0.2.0. Each mode gives the following to r₂₁, the largest entry of the whole, and to its own largest entry, in pm/V:

| cm⁻¹ | Symmetry | Size of p (e/√amu) | Size of R (Å²/√amu) | To r₂₁ | Its largest |
| --- | --- | --- | --- | --- | --- |
| 38.1 | A | 0.0537 | 0.055 | 0.0003 | 0.1817 |
| 45.4 | A | 0.1616 | 0.099 | 0.2711 | 0.8320 |
| 57.0 | A | 0.1059 | 0.084 | -0.0476 | 0.1225 |
| 63.1 | A | 0.1560 | 0.042 | -0.0528 | 0.1775 |
| 67.6 | A | 0.1519 | 0.093 | -0.1843 | 0.1843 |
| 75.2 | A | 0.2205 | 0.178 | -0.0866 | 0.3385 |
| 79.6 | A | 0.0548 | 0.149 | -0.0503 | 0.1207 |
| 86.4 | A | 0.1113 | 0.134 | -0.2063 | 0.2063 |
| 87.6 | A | 0.1628 | 0.064 | 0.0227 | 0.1038 |
| 93.0 | A | 0.1405 | 0.188 | -0.0299 | 0.1848 |
| 95.5 | A | 0.2065 | 0.098 | 0.0262 | 0.1754 |
| 98.2 | A | 0.2417 | 0.167 | 0.0264 | 0.2990 |
| 102.2 | A | 0.2339 | 0.135 | 0.0096 | 0.2759 |
| 105.3 | A | 0.0941 | 0.198 | -0.0434 | 0.0778 |
| 111.0 | A | 0.2410 | 0.109 | -0.0507 | 0.1385 |
| 114.3 | A | 0.1286 | 0.109 | -0.0758 | 0.0944 |
| 117.1 | A | 0.2960 | 0.152 | -0.0447 | 0.1894 |
| 117.7 | A | 0.2274 | 0.090 | -0.0086 | 0.0848 |
| 120.7 | A | 0.2351 | 0.120 | 0.0514 | 0.1603 |
| 131.2 | A | 0.0588 | 0.176 | -0.0043 | 0.0344 |
| 135.0 | A | 0.3747 | 0.114 | -0.0881 | 0.1795 |
| 138.6 | A | 0.1547 | 0.131 | -0.0393 | 0.0834 |
| 139.9 | A | 0.2737 | 0.097 | 0.0402 | 0.1000 |
| 146.4 | A | 0.2424 | 0.111 | 0.0032 | 0.1178 |
| 148.1 | A | 0.2429 | 0.149 | 0.0865 | 0.0865 |
| 149.4 | A | 0.2884 | 0.124 | 0.0123 | 0.1106 |
| 152.6 | A | 0.2805 | 0.131 | 0.0181 | 0.1045 |
| 158.8 | A | 0.1522 | 0.160 | -0.0104 | 0.0578 |
| 160.4 | A | 0.2897 | 0.102 | 0.0233 | 0.0482 |
| 163.6 | A | 0.3249 | 0.138 | -0.0145 | 0.0958 |
| 168.8 | A | 0.2610 | 0.255 | -0.0244 | 0.2406 |
| 169.9 | A | 0.1414 | 0.309 | 0.0242 | 0.0871 |
| 172.4 | A | 0.1166 | 0.212 | 0.0166 | 0.0406 |
| 176.1 | A | 0.2291 | 0.166 | 0.0139 | 0.1237 |
| 183.3 | A | 0.2049 | 0.144 | 0.0003 | 0.0863 |
| 188.3 | A | 0.1826 | 0.254 | -0.0006 | 0.1320 |
| 192.9 | A | 0.2363 | 0.188 | 0.0134 | 0.0703 |
| 195.3 | A | 0.2056 | 0.311 | -0.0637 | 0.1127 |
| 204.6 | A | 0.2554 | 0.442 | -0.0987 | 0.1405 |
| 210.9 | A | 0.0864 | 0.587 | 0.0105 | 0.0971 |
| 214.5 | A | 0.2956 | 0.175 | -0.0175 | 0.0765 |
| 215.2 | A | 0.1530 | 0.421 | 0.0063 | 0.0800 |
| 219.2 | A | 0.1206 | 0.405 | -0.0150 | 0.0624 |
| 227.7 | A | 0.1167 | 0.565 | 0.0106 | 0.0628 |
| 233.1 | A | 0.3704 | 0.476 | -0.0467 | 0.1670 |
| 236.8 | A | 0.2929 | 0.403 | 0.0133 | 0.0890 |
| 240.5 | A | 0.1059 | 0.478 | -0.0028 | 0.0481 |
| 246.0 | A | 0.1388 | 0.539 | 0.0067 | 0.0958 |
| 248.9 | A | 0.0703 | 0.630 | -0.0010 | 0.0432 |
| 256.4 | A | 0.1818 | 0.281 | -0.0285 | 0.0581 |
| 257.6 | A | 0.3273 | 0.363 | -0.0008 | 0.0809 |
| 264.8 | A | 0.1111 | 0.476 | 0.0008 | 0.0624 |
| 270.4 | A | 0.2168 | 0.591 | -0.0016 | 0.1320 |
| 275.4 | A | 0.1647 | 0.451 | 0.0123 | 0.0523 |
| 277.7 | A | 0.3644 | 0.454 | 0.0095 | 0.1466 |
| 283.1 | A | 0.2519 | 0.377 | -0.0146 | 0.1161 |
| 288.0 | A | 0.1193 | 0.523 | -0.0005 | 0.0591 |
| 293.7 | A | 0.1195 | 0.349 | -0.0030 | 0.0347 |
| 300.3 | A | 0.1410 | 0.605 | -0.0129 | 0.0858 |
| 305.6 | A | 0.1602 | 0.226 | 0.0038 | 0.0236 |
| 306.5 | A | 0.1013 | 0.753 | 0.0007 | 0.0509 |
| 309.2 | A | 0.3033 | 0.367 | -0.0043 | 0.0703 |
| 310.0 | A | 0.3166 | 0.300 | 0.0025 | 0.0636 |
| 318.8 | A | 0.1462 | 0.632 | 0.0048 | 0.0522 |
| 326.3 | A | 0.1499 | 0.287 | 0.0047 | 0.0217 |
| 329.7 | A | 0.1295 | 0.503 | 0.0080 | 0.0380 |
| 333.1 | A | 0.0946 | 0.495 | 0.0062 | 0.0283 |
| 336.0 | A | 0.2117 | 0.469 | -0.0062 | 0.0755 |
| 340.9 | A | 0.0938 | 0.401 | -0.0038 | 0.0220 |
| 349.6 | A | 0.1158 | 0.454 | 0.0138 | 0.0273 |
| 358.1 | A | 0.2044 | 0.348 | -0.0070 | 0.0509 |
| 387.2 | A | 0.2111 | 0.310 | -0.0024 | 0.0262 |
| 405.8 | A | 0.1500 | 0.270 | 0.0004 | 0.0194 |
| 434.8 | A | 0.1738 | 0.346 | 0.0016 | 0.0168 |
| 463.2 | A | 0.3772 | 0.286 | -0.0147 | 0.0323 |
| 474.6 | A | 0.9348 | 0.305 | -0.0106 | 0.0798 |
| 481.1 | A | 0.7110 | 0.490 | 0.0018 | 0.0659 |
| 487.1 | A | 0.2516 | 0.435 | 0.0099 | 0.0228 |
| 489.3 | A | 0.5388 | 0.374 | -0.0451 | 0.0525 |
| 512.8 | A | 0.3828 | 0.626 | -0.0132 | 0.0668 |
| 551.3 | A | 0.8035 | 0.585 | -0.0050 | 0.1033 |
| 561.3 | A | 1.1054 | 0.432 | 0.0350 | 0.1032 |
| 564.6 | A | 0.5388 | 0.736 | -0.0250 | 0.0769 |
| 575.1 | A | 0.3061 | 0.741 | -0.0338 | 0.0533 |
| 578.9 | A | 0.3792 | 1.066 | -0.0809 | 0.0809 |
| 590.1 | A | 0.8137 | 0.708 | 0.0368 | 0.1028 |
| 596.8 | A | 1.1154 | 0.388 | -0.0114 | 0.0814 |
| 604.4 | A | 0.9866 | 1.271 | 0.2214 | 0.2729 |
| 627.1 | A | 0.6929 | 0.935 | -0.0226 | 0.1134 |
| 631.5 | A | 0.4283 | 0.769 | -0.0617 | 0.0617 |
| 636.8 | A | 0.7101 | 1.156 | 0.0612 | 0.1260 |
| 646.4 | A | 0.3881 | 2.262 | -0.0550 | 0.1589 |
| 655.3 | A | 0.4503 | 1.291 | 0.0459 | 0.0991 |
| 661.8 | A | 0.8765 | 1.416 | -0.0493 | 0.2072 |
| 665.2 | A | 0.2232 | 2.175 | 0.0466 | 0.0567 |
| 673.0 | A | 0.8392 | 1.169 | -0.1125 | 0.1367 |
| 682.5 | A | 0.0997 | 2.560 | 0.0235 | 0.0325 |
| 705.3 | A | 0.8081 | 0.383 | 0.0054 | 0.0338 |
| 744.0 | A | 0.2012 | 0.315 | -0.0073 | 0.0100 |

Together with the electrons' part, the tensor at zero strain is:

```
-0.470   0.359  -0.302
-0.688   0.182   0.300
-0.522  -0.494   0.025
-0.571   0.494  -0.188
-0.681  -0.132  -0.153
-0.233  -0.143  -0.400
```

So r₂₁ is -0.010 from the electrons plus -0.678 from the ions, or -0.688 pm/V. The estimate for d gives an error under 0.001, an error of 0.00867 Å² in each atom's Raman slopes 0.020, the tests of the frequencies 0.012 and the error of ε∞ 0.001, which is 0.023 in quadrature. A slow field also strains the crystal, which adds a part that isn't included. The light's frequency is taken as zero.

The entries depend on the axes, which are the Cartesian ones of the relaxed cell. Over all directions the largest coefficient is 1.64, with the light polarised along (-0.56, -0.55, -0.62) and the field along (-0.95, 0.08, -0.29).

### A check with other Raman tensors

The tensors above were kept so that r agrees with the Raman spectrum. Averaged over the symmetry, they are these slopes of the cell's polarisability in Å², for a shift of one atom of each site along each axis, as xx, yy, zz, yz, xz and xy:

```
F1 x -2.749 -1.552 -0.455 0.241 0.492 0.164
F1 y 0.136 0.848 0.166 0.884 0.464 -0.745
F1 z 1.636 2.089 3.126 0.133 -0.150 0.313
F2 x 3.129 1.704 1.279 0.341 0.260 -0.810
F2 y -1.376 -3.250 -1.693 0.607 0.065 1.036
F2 z 0.611 1.455 2.819 -0.753 0.887 -0.024
F3 x 2.007 1.098 0.471 0.134 -0.626 0.727
F3 y 0.953 2.187 0.429 -0.440 -0.070 0.693
F3 z -1.170 -1.474 -2.180 0.346 0.431 -0.199
F4 x -2.863 -1.809 -1.430 -0.346 -0.156 0.731
F4 y 1.048 2.605 1.195 -0.349 -0.057 -0.909
F4 z -0.513 -0.675 -1.592 0.598 -0.658 -0.014
F5 x -1.189 -0.478 -0.606 -0.297 0.883 0.537
F5 y 0.839 1.426 0.860 1.229 -0.316 -0.553
F5 z 1.326 1.453 3.773 0.896 -0.527 -0.301
F6 x 3.023 1.430 0.620 0.205 -1.115 -0.390
F6 y -0.380 -0.856 -0.213 -1.287 0.123 0.648
F6 z -2.342 -2.548 -3.922 -0.191 0.628 -0.049
F7 x 2.601 0.931 1.576 -0.043 0.635 -0.612
F7 y -1.242 -2.608 -2.063 0.619 -0.137 0.488
F7 z 0.971 1.043 2.690 -0.945 0.816 0.142
F8 x -2.178 -1.499 -1.353 -0.513 0.006 0.198
F8 y 0.219 0.752 0.153 -0.323 -0.300 -0.995
F8 z -0.375 -0.852 -2.320 -0.081 -0.843 -0.227
F9 x 2.617 1.267 1.415 0.018 -0.358 -0.113
F9 y -0.167 -0.068 -0.201 0.584 -0.190 0.946
F9 z 0.301 0.845 2.382 -0.116 0.590 -0.079
F10 x -2.560 -1.025 -1.091 -0.274 -1.107 0.094
F10 y 0.224 0.901 0.324 -1.326 0.106 -0.550
F10 z -1.809 -2.263 -3.957 -0.130 -0.823 -0.191
F11 x 2.305 0.680 1.313 0.152 -0.921 -0.298
F11 y -0.180 -0.272 -0.058 -0.914 0.169 0.624
F11 z -1.369 -1.028 -3.875 -0.250 0.915 0.161
F12 x -0.258 -0.571 -0.021 -0.391 -0.153 -0.240
F12 y -0.298 -0.633 -0.017 0.554 -0.027 -0.304
F12 z -0.219 1.124 -0.462 0.504 0.347 -0.045
F13 x 2.686 0.988 1.078 0.088 1.017 -0.074
F13 y 0.092 -0.320 -0.280 1.261 0.097 0.808
F13 z 1.663 1.843 3.427 -0.193 0.651 -0.056
F14 x -3.207 -1.621 -1.143 -0.041 -0.270 -0.745
F14 y -0.651 -2.645 -1.083 0.310 -0.148 -0.872
F14 z -0.012 0.190 0.293 -0.653 -0.625 -0.093
F15 x -2.489 -0.608 -1.060 -0.258 -0.894 0.471
F15 y 1.121 2.144 1.040 -0.489 -0.048 -0.476
F15 z -1.395 -0.646 -2.900 0.523 -0.696 -0.137
F16 x -3.987 -2.445 -1.996 -0.148 -0.220 0.565
F16 y 1.050 2.257 1.144 -0.283 -0.090 -1.015
F16 z -0.307 -0.739 -1.515 0.611 -0.880 -0.089
F17 x 0.523 -0.430 0.240 0.159 0.184 -1.253
F17 y -1.213 -0.690 -0.428 -0.139 0.255 -0.633
F17 z 0.277 0.116 0.161 -0.379 0.177 0.245
F18 x 0.695 0.086 0.196 0.025 0.048 1.319
F18 y 1.942 3.754 1.740 -0.079 -0.075 0.154
F18 z 0.003 -0.328 -0.167 1.114 0.312 0.121
F19 x -3.343 -0.938 -1.557 0.020 0.313 0.418
F19 y 0.175 0.539 0.259 0.437 -0.127 -0.836
F19 z 0.204 0.448 2.140 0.003 -0.705 -0.177
F20 x -2.183 -1.158 -0.476 -0.046 0.383 -0.626
F20 y -1.118 -1.724 -0.723 0.455 -0.098 -0.582
F20 z 1.113 0.794 2.551 -0.600 -0.369 0.076
F21 x 2.461 0.940 0.842 -0.212 0.635 1.066
F21 y 1.720 3.215 1.483 0.235 0.142 0.838
F21 z 0.605 0.814 1.337 1.068 0.724 0.153
F22 x 4.100 2.386 1.682 0.008 0.375 -0.609
F22 y -0.874 -1.909 -0.856 0.498 0.061 1.198
F22 z 0.502 0.710 1.480 -0.579 0.947 0.024
F23 x -0.299 0.191 -0.333 -0.008 0.468 0.440
F23 y 0.715 0.943 -0.526 0.214 0.289 0.560
F23 z 0.698 0.625 0.399 -0.046 0.080 0.493
F24 x 1.571 0.783 0.780 -0.310 0.012 -0.016
F24 y 0.309 -0.812 0.275 -0.208 -0.405 0.579
F24 z 0.162 -0.321 -1.693 0.222 0.298 -0.317
F25 x -0.819 -0.211 -0.461 -0.059 -0.179 -1.359
F25 y -1.888 -3.630 -1.598 -0.013 0.188 -0.232
F25 z -0.163 0.099 -0.324 -1.293 -0.199 -0.048
F26 x -0.001 -0.078 0.227 0.214 -0.318 -0.033
F26 y -0.586 -1.731 0.802 -0.055 0.113 -0.448
F26 z -0.643 -1.100 -1.361 0.318 -0.042 -0.108
V1 x 1.991 1.498 1.146 0.350 -0.072 1.360
V1 y 0.694 1.280 0.077 -0.996 0.126 0.872
V1 z -0.452 -1.997 -1.960 -1.154 0.602 0.445
V2 x 1.424 0.469 0.818 0.161 -0.477 -0.235
V2 y 1.131 2.684 0.030 -0.132 -0.234 0.580
V2 z -0.458 0.635 -0.385 0.362 0.498 0.468
V3 x -1.950 -0.573 -1.976 0.383 0.039 -0.660
V3 y -1.366 -2.286 0.077 -0.309 -0.505 -0.963
V3 z 0.498 -1.283 1.578 -0.088 -1.517 -0.666
V4 x -0.770 -0.144 -0.280 0.153 0.758 -0.103
V4 y -0.827 -2.214 -0.842 0.087 -0.290 0.130
V4 z 0.286 0.053 0.490 0.311 -0.548 -0.329
V5 x 0.087 0.030 0.400 0.027 -0.019 0.106
V5 y 0.182 -0.345 0.167 -0.372 0.023 -0.240
V5 z -0.234 1.088 -0.042 0.093 -0.491 -0.040
Sr1 x -0.984 -0.093 0.028 0.235 -0.091 0.273
Sr1 y -0.265 0.397 0.330 0.405 0.226 -0.049
Sr1 z 0.375 -0.176 0.308 0.253 -0.138 0.077
Sr2 x 0.052 0.436 -0.124 0.134 0.353 -0.851
Sr2 y 0.295 -0.382 0.573 -0.294 0.382 0.096
Sr2 z -0.119 0.162 -0.103 0.075 0.124 0.208
Sr3 x 0.558 0.315 0.251 -0.101 0.116 0.557
Sr3 y -0.416 0.440 -0.544 -0.369 0.285 0.154
Sr3 z 0.350 -0.156 -0.197 0.022 0.182 0.267
```

With them the tensor at zero strain, in pm/V, is:

```
-0.461   0.355  -0.299
-0.678   0.152   0.295
-0.527  -0.495   0.021
-0.575   0.491  -0.185
-0.678  -0.145  -0.161
-0.227  -0.149  -0.404
```

So they differ from the spectrum's by 1.2% in root mean square, have an estimated error of 2.4% of their largest entry, and give r₂₁ = -0.678, which is 1.4% from the first value.

The error bars are numerical, and rounded up. They leave out the functional's own error, which is usually the larger, and all effects of temperature.

For polymorph S2 of Sr3V5F26, the program warns that a resonance of an open shell makes its tensors uncertain.

## Thermal expansion and heat capacity of polymorph S2

The phonons here are calculated in the learned interatomic potential that was used for the structure search.

A harmonic crystal doesn't expand. A real one does because its frequencies change with strain, so that straining it can lower the phonons' free energy at the cost of some elastic energy. Two routes are taken. The first expands to first order about the static structure, which gives every direction. The second finds the least of the free energy over several volumes, which also gives the bulk modulus against temperature, but it keeps the static shape of the cell at each volume. Neither includes the change of frequency that the phonons' own amplitudes bring.

### Polymorph S2

The structure (P1, 34 atoms) was taken from DFT and relaxed again in the learned potential, since phonons need a structure at rest in the forces that are used. Its volume went from 13.447 to 13.613 Å³ per atom, a change of 1.2%, and the furthest that an atom moved within the cell was 0.095 Å. The conventional cell is then a = 5.203, b = 8.885 and c = 10.985 Å, with α = 67.6°, β = 84.6° and γ = 80.6°.

The force constants come from moving each of the 34 atoms of the primitive cell by ±0.02 Å along three axes, in a supercell of 2992 atoms. On a mesh of 12×8×6 wave vectors, which avoids Γ, the frequencies reach 23.35 THz and average 9.17 THz. The lowest is 0.20 THz, so none is imaginary.

The mesh's modes are spread as follows, per atom of the crystal. Each mode is divided among the elements by their shares of its kinetic energy.

| Frequency (THz) | All | F | V | Sr |
| --- | --- | --- | --- | --- |
| 0.00 to 0.78 | 0.0068 | 0.0035 | 0.0016 | 0.0017 |
| 0.78 to 1.56 | 0.1021 | 0.0580 | 0.0174 | 0.0267 |
| 1.56 to 2.34 | 0.1449 | 0.0795 | 0.0222 | 0.0432 |
| 2.34 to 3.11 | 0.1921 | 0.1231 | 0.0246 | 0.0444 |
| 3.11 to 3.89 | 0.1983 | 0.1349 | 0.0226 | 0.0409 |
| 3.89 to 4.67 | 0.2063 | 0.1480 | 0.0166 | 0.0416 |
| 4.67 to 5.45 | 0.2281 | 0.1731 | 0.0147 | 0.0404 |
| 5.45 to 6.23 | 0.1353 | 0.1164 | 0.0097 | 0.0092 |
| 6.23 to 7.01 | 0.1543 | 0.1398 | 0.0105 | 0.0039 |
| 7.01 to 7.78 | 0.1316 | 0.1156 | 0.0132 | 0.0029 |
| 7.78 to 8.56 | 0.1632 | 0.1381 | 0.0223 | 0.0028 |
| 8.56 to 9.34 | 0.1772 | 0.1562 | 0.0193 | 0.0017 |
| 9.34 to 10.12 | 0.1645 | 0.1350 | 0.0274 | 0.0021 |
| 10.12 to 10.90 | 0.1422 | 0.1169 | 0.0236 | 0.0016 |
| 10.90 to 11.68 | 0.0294 | 0.0214 | 0.0078 | 0.0002 |
| 11.68 to 12.46 | 0.0542 | 0.0401 | 0.0139 | 0.0002 |
| 12.46 to 13.23 | 0.0046 | 0.0032 | 0.0014 | 0.0000 |
| 13.23 to 14.01 | 0.0190 | 0.0169 | 0.0021 | 0.0001 |
| 14.01 to 14.79 | 0.0582 | 0.0520 | 0.0061 | 0.0001 |
| 14.79 to 15.57 | 0.0990 | 0.0934 | 0.0055 | 0.0001 |
| 15.57 to 16.35 | 0.0297 | 0.0276 | 0.0020 | 0.0000 |
| 16.35 to 17.13 | 0.0150 | 0.0094 | 0.0056 | 0.0000 |
| 17.13 to 17.90 | 0.0882 | 0.0584 | 0.0296 | 0.0002 |
| 17.90 to 18.68 | 0.0919 | 0.0652 | 0.0266 | 0.0001 |
| 18.68 to 19.46 | 0.0775 | 0.0559 | 0.0215 | 0.0001 |
| 19.46 to 20.24 | 0.0876 | 0.0686 | 0.0189 | 0.0001 |
| 20.24 to 21.02 | 0.1010 | 0.0833 | 0.0175 | 0.0002 |
| 21.02 to 21.80 | 0.0408 | 0.0267 | 0.0140 | 0.0001 |
| 21.80 to 22.57 | 0.0315 | 0.0189 | 0.0125 | 0.0001 |
| 22.57 to 23.35 | 0.0252 | 0.0147 | 0.0105 | 0.0000 |

#### Heat capacity and entropy

With x = hν/kT, a mode adds k·x²eˣ/(eˣ − 1)² to the heat capacity, k[x/(eˣ − 1) − ln(1 − e⁻ˣ)] to the entropy, and hν/2 + kT ln(1 − e⁻ˣ) to the free energy. These are averaged over the mesh, and given per atom. The mean square frequency is 120.81 THz², which corresponds to a Debye temperature of (h/k)·√(5⟨ν²⟩/3) = 681 K.

| T (K) | Free energy (meV) | Energy (meV) | Entropy (k) | Cv (k) | Cv (J/(g K)) |
| --- | --- | --- | --- | --- | --- |
| 0 | 56.87 | 56.87 | 0.0000 | 0.0000 | 0.0000 |
| 30 | 56.79 | 57.06 | 0.1075 | 0.2373 | 0.0663 |
| 40 | 56.66 | 57.33 | 0.1962 | 0.3884 | 0.1086 |
| 50 | 56.44 | 57.73 | 0.2996 | 0.5442 | 0.1521 |
| 75 | 55.49 | 59.31 | 0.5916 | 0.9135 | 0.2553 |
| 100 | 53.88 | 61.63 | 0.8989 | 1.2285 | 0.3433 |
| 125 | 51.62 | 64.57 | 1.2019 | 1.4884 | 0.4160 |
| 150 | 48.71 | 68.01 | 1.4929 | 1.7035 | 0.4761 |
| 200 | 41.10 | 76.10 | 2.0309 | 2.0336 | 0.5683 |
| 250 | 31.30 | 85.40 | 2.5112 | 2.2666 | 0.6334 |
| 300 | 19.54 | 95.54 | 2.9400 | 2.4323 | 0.6797 |
| 350 | 6.03 | 106.29 | 3.3243 | 2.5516 | 0.7131 |
| 400 | −9.06 | 117.48 | 3.6711 | 2.6390 | 0.7375 |
| 450 | −25.56 | 129.00 | 3.9858 | 2.7043 | 0.7558 |
| 500 | −43.37 | 140.76 | 4.2734 | 2.7540 | 0.7697 |
| 600 | −82.44 | 164.82 | 4.7821 | 2.8229 | 0.7889 |
| 700 | −125.58 | 189.34 | 5.2208 | 2.8669 | 0.8012 |
| 800 | −172.27 | 214.18 | 5.6057 | 2.8966 | 0.8095 |
| 900 | −222.08 | 239.24 | 5.9482 | 2.9175 | 0.8153 |
| 1000 | −274.68 | 264.45 | 6.2564 | 2.9326 | 0.8196 |

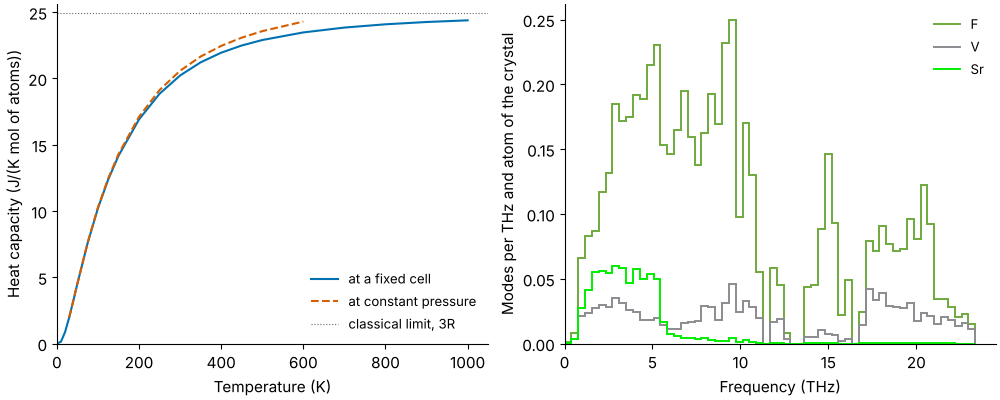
The lattice's heat capacity in S2 (left), and the density of the phonons from which it comes, divided among the elements by their shares of each mode's kinetic energy (right). The curve at constant pressure ends before the strain from warming passes 1.7% in the mean or 3% in one direction.

#### Stiffness

The cell was strained by ±0.6% in each of the six Voigt directions, with shears as engineering strains, and its atoms were relaxed each time. x, y and z are the Cartesian axes in which the conventional cell's unit vectors are a = (1.000, 0.000, −0.001), b = (0.164, 0.987, 0.000), c = (0.094, 0.371, 0.924). Stresses are in GPa, and positive in tension.

| Strain | xx | yy | zz | yz | xz | xy | Energy (meV/atom) | Largest shift (Å) |
| --- | --- | --- | --- | --- | --- | --- | --- | --- |
| +xx | 0.269 | 0.149 | 0.110 | 0.009 | −0.051 | 0.009 | 0.073 | 0.022 |
| −xx | −0.287 | −0.154 | −0.116 | −0.009 | 0.052 | −0.011 | 0.076 | 0.022 |
| +yy | 0.145 | 0.489 | 0.210 | 0.008 | −0.019 | 0.023 | 0.124 | 0.038 |
| −yy | −0.155 | −0.508 | −0.216 | −0.008 | 0.011 | −0.022 | 0.129 | 0.034 |
| +zz | 0.109 | 0.206 | 0.472 | 0.038 | −0.051 | −0.051 | 0.122 | 0.019 |
| −zz | −0.119 | −0.224 | −0.493 | −0.038 | 0.044 | 0.051 | 0.125 | 0.024 |
| +yz | 0.009 | 0.008 | 0.035 | 0.165 | −0.018 | −0.001 | 0.046 | 0.013 |
| −yz | −0.010 | −0.010 | −0.040 | −0.166 | 0.018 | 0.000 | 0.046 | 0.013 |
| +xz | −0.055 | −0.021 | −0.049 | −0.019 | 0.081 | 0.014 | 0.024 | 0.025 |
| −xz | 0.051 | 0.011 | 0.049 | 0.019 | −0.089 | −0.015 | 0.026 | 0.016 |
| +xy | 0.010 | 0.021 | −0.052 | −0.001 | 0.016 | 0.155 | 0.043 | 0.017 |
| −xy | −0.010 | −0.026 | 0.053 | 0.001 | −0.016 | −0.152 | 0.043 | 0.017 |

Each column of the stiffness is the difference between two such stresses over 0.012. So C₁₁ = (0.269 − (−0.287))/0.012 = 46.4 GPa. Making the matrix symmetric and giving it the relaxed structure's symmetry changes no entry by more than 0.2 GPa.

| C (GPa) | xx | yy | zz | yz | xz | xy |
| --- | --- | --- | --- | --- | --- | --- |
| xx | 46.4 | 25.1 | 18.9 | 1.5 | −8.7 | 1.7 |
| yy | 25.1 | 83.1 | 35.6 | 1.4 | −2.6 | 3.8 |
| zz | 18.9 | 35.6 | 80.5 | 6.3 | −8.1 | −8.6 |
| yz | 1.5 | 1.4 | 6.3 | 27.6 | −3.1 | −0.1 |
| xz | −8.7 | −2.6 | −8.1 | −3.1 | 14.2 | 2.6 |
| xy | 1.7 | 3.8 | −8.6 | −0.1 | 2.6 | 25.7 |

Its least eigenvalue is 10.7 GPa, so it resists every strain. Its inverse is the compliance S, and one over the sum of S's upper left nine entries is the static bulk modulus under even pressure, 32.1 GPa.

#### Grüneisen parameters

The force constants were calculated again in each of the twelve strained cells. A mode with eigenvector e and angular frequency ω then has γᵢ = −⟨e|∂D/∂εᵢ|e⟩/(2ω²) = −∂ln ω/∂εᵢ, where D is the dynamical matrix, and its volume parameter is the mean of γ along x, y and z. The optical modes at Γ are these. Modes within 0.005 THz share their mean. No separate long-range electric term is added to the phonons, so the splitting of longitudinal from transverse optical modes is missing at Γ and rough near it.

| Mode | THz | Mostly | γ xx | γ yy | γ zz | γ volume |
| --- | --- | --- | --- | --- | --- | --- |
| 4 | 1.05 | F 63% | 10.44 | −5.93 | −11.34 | −2.28 |
| 5 | 1.29 | F 71% | 0.61 | 0.93 | −2.75 | −0.40 |
| 6 | 1.72 | F 65% | 0.22 | −1.17 | 0.20 | −0.25 |
| 7 | 1.89 | F 46% | 1.74 | 0.91 | −0.59 | 0.69 |
| 8 | 2.09 | F 52% | −0.45 | 0.93 | 1.79 | 0.76 |
| 9 | 2.31 | F 70% | −0.77 | 1.04 | 1.05 | 0.44 |
| 10 | 2.37 | F 72% | 1.82 | 0.34 | 1.95 | 1.37 |
| 11 | 2.58 | F 54% | 1.69 | 1.15 | 1.72 | 1.52 |
| 12 | 2.67 | F 55% | 1.44 | 1.17 | 2.15 | 1.59 |
| 13 | 2.77 | F 67% | 1.75 | 2.61 | 1.93 | 2.10 |
| 14 | 2.92 | F 77% | 0.17 | 2.15 | 0.54 | 0.95 |
| 15 | 3.03 | F 68% | −0.14 | 0.79 | 1.46 | 0.70 |
| 16 | 3.08 | F 67% | 0.40 | 1.72 | 0.95 | 1.02 |
| 17 | 3.21 | F 72% | 0.07 | 0.44 | 1.78 | 0.77 |
| 18 | 3.28 | F 55% | 0.82 | 1.91 | 1.50 | 1.41 |
| 19 | 3.45 | F 69% | 0.97 | 1.26 | 0.58 | 0.94 |
| 20 | 3.50 | F 64% | 1.47 | 1.70 | 2.02 | 1.73 |
| 21 | 3.57 | F 78% | 0.22 | 0.24 | 1.10 | 0.52 |
| 22 | 3.66 | F 73% | 1.29 | 1.63 | 1.40 | 1.44 |
| 23 | 3.98 | F 68% | 0.85 | 1.60 | 2.48 | 1.64 |
| 24 | 4.01 | F 57% | 1.28 | 1.85 | 0.65 | 1.26 |
| 25 | 4.12 | F 81% | 1.63 | 1.74 | 0.69 | 1.36 |
| 26 | 4.22 | F 75% | 0.83 | 1.19 | 2.03 | 1.35 |
| 27 | 4.31 | F 81% | 2.36 | 2.25 | 2.79 | 2.47 |
| 28 | 4.41 | F 83% | 0.96 | 0.48 | 1.61 | 1.01 |
| 29 | 4.44 | F 69% | 0.92 | 1.29 | 2.40 | 1.54 |
| 30 | 4.64 | F 66% | 1.39 | 2.23 | 1.57 | 1.73 |
| 31 | 4.73 | F 58% | 0.69 | 1.45 | 2.18 | 1.44 |
| 32 | 4.87 | F 83% | 1.09 | 0.72 | 1.90 | 1.24 |
| 33 | 4.87 | F 77% | 0.83 | 1.04 | 1.20 | 1.02 |
| 34 | 5.06 | F 61% | 1.41 | 2.47 | 1.44 | 1.77 |
| 35 | 5.11 | F 81% | 1.01 | 2.00 | 0.36 | 1.13 |
| 36 | 5.17 | F 68% | 1.18 | 1.96 | 1.48 | 1.54 |
| 37 | 5.33 | F 82% | 0.83 | 0.76 | 1.36 | 0.98 |
| 38 | 5.55 | F 91% | 0.65 | 1.11 | 0.71 | 0.82 |
| 39 | 5.77 | F 90% | 0.64 | 0.84 | 0.51 | 0.66 |
| 40 | 5.88 | F 91% | 0.42 | 1.48 | 0.38 | 0.76 |
| 41 | 5.93 | F 85% | 0.58 | 0.79 | 0.32 | 0.57 |
| 42 | 6.29 | F 93% | 0.54 | 1.36 | 0.84 | 0.91 |
| 43 | 6.47 | F 92% | 0.72 | 0.80 | 0.92 | 0.81 |
| 44 | 6.63 | F 89% | 0.92 | 1.07 | 0.97 | 0.99 |
| 45 | 6.73 | F 89% | −0.01 | 0.68 | 1.04 | 0.57 |
| 46 | 6.89 | F 87% | 0.41 | 0.08 | 0.50 | 0.33 |
| 47 | 7.04 | F 96% | 0.54 | 0.66 | 0.48 | 0.56 |
| 48 | 7.15 | F 89% | 0.60 | 0.65 | 0.84 | 0.69 |
| 49 | 7.38 | F 80% | 0.07 | 0.31 | 1.01 | 0.47 |
| 50 | 7.51 | F 87% | 0.09 | 0.61 | 0.33 | 0.34 |
| 51 | 7.60 | F 90% | 0.68 | 0.64 | 0.46 | 0.59 |
| 52 | 7.92 | F 82% | 0.03 | 0.68 | 0.46 | 0.39 |
| 53 | 8.09 | F 81% | 0.15 | 0.09 | 0.80 | 0.35 |
| 54 | 8.19 | F 85% | 0.77 | 0.36 | 0.22 | 0.45 |
| 55 | 8.28 | F 80% | 0.86 | 0.64 | 0.19 | 0.56 |
| 56 | 8.56 | F 81% | 0.33 | 0.33 | 0.10 | 0.25 |
| 57 | 8.61 | F 89% | 0.68 | 0.41 | 0.39 | 0.50 |
| 58 | 8.68 | F 91% | 0.89 | 0.32 | 0.59 | 0.60 |
| 59 | 8.84 | F 92% | 0.57 | 0.48 | 0.49 | 0.51 |
| 60 | 8.97 | F 92% | 0.48 | 0.27 | 0.32 | 0.35 |
| 61 | 9.12 | F 82% | 0.61 | 0.24 | 0.33 | 0.39 |
| 62 | 9.25 | F 86% | 0.60 | 0.37 | 0.42 | 0.47 |
| 63 | 9.44 | F 72% | 0.41 | 0.71 | 0.34 | 0.48 |
| 64 | 9.50 | F 86% | 0.42 | 0.56 | 0.22 | 0.40 |
| 65 | 9.55 | F 80% | 0.51 | 0.34 | 0.56 | 0.47 |
| 66 | 9.67 | F 90% | 0.71 | 0.45 | 0.57 | 0.58 |
| 67 | 9.76 | F 90% | 0.68 | 0.54 | 0.59 | 0.60 |
| 68 | 10.03 | F 84% | 0.58 | 0.66 | 0.62 | 0.62 |
| 69 | 10.14 | F 77% | 0.31 | 0.45 | 0.52 | 0.43 |
| 70 | 10.30 | F 78% | 0.34 | 0.06 | 0.61 | 0.34 |
| 71 | 10.43 | F 84% | 0.08 | 0.34 | 0.37 | 0.26 |
| 72 | 10.49 | F 79% | 0.08 | 0.36 | 0.23 | 0.23 |
| 73 | 10.73 | F 76% | 0.24 | 0.55 | 0.67 | 0.49 |
| 74 | 11.04 | F 72% | 0.17 | 0.43 | 1.15 | 0.58 |
| 75 | 11.71 | F 79% | 0.75 | 1.27 | 0.12 | 0.71 |
| 76 | 12.39 | F 72% | 0.17 | 1.10 | 0.50 | 0.59 |
| 77 | 13.83 | F 89% | 1.01 | 0.59 | 0.91 | 0.84 |
| 78 | 14.32 | F 96% | 0.09 | 0.13 | 0.59 | 0.27 |
| 79 | 14.51 | F 85% | 0.19 | 1.33 | 1.08 | 0.86 |
| 80 | 15.07 | F 96% | 0.03 | 0.54 | 1.15 | 0.57 |
| 81 | 15.15 | F 96% | −0.06 | 1.02 | 0.64 | 0.53 |
| 82 | 15.26 | F 95% | 0.31 | 0.86 | 0.20 | 0.46 |
| 83 | 15.93 | F 95% | 0.12 | 0.96 | 0.61 | 0.56 |
| 84 | 16.83 | F 59% | 0.43 | 0.43 | 0.26 | 0.37 |
| 85 | 17.20 | F 66% | −0.02 | 0.78 | 0.44 | 0.40 |
| 86 | 17.33 | F 65% | 0.00 | 0.50 | 0.42 | 0.30 |
| 87 | 17.62 | F 71% | 0.26 | 0.42 | 0.48 | 0.39 |
| 88 | 18.02 | F 68% | −0.19 | 0.45 | 0.45 | 0.24 |
| 89 | 18.09 | F 75% | 0.18 | 0.40 | 0.31 | 0.30 |
| 90 | 18.47 | F 69% | 0.11 | 0.27 | 0.84 | 0.41 |
| 91 | 18.65 | F 75% | 0.34 | 0.31 | 0.34 | 0.33 |
| 92 | 19.31 | F 66% | 0.30 | 0.45 | 0.35 | 0.37 |
| 93 | 19.35 | F 74% | 0.49 | 0.40 | 0.22 | 0.37 |
| 94 | 19.59 | F 67% | 0.21 | 0.21 | 0.23 | 0.22 |
| 95 | 20.02 | F 85% | 0.38 | 0.38 | 0.18 | 0.31 |
| 96 | 20.24 | F 82% | 0.36 | 0.36 | 0.34 | 0.35 |
| 97 | 20.38 | F 89% | 0.27 | 0.50 | 0.38 | 0.38 |
| 98 | 20.61 | F 82% | 0.16 | 0.26 | 0.43 | 0.28 |
| 99 | 20.87 | F 75% | 0.06 | 0.24 | 0.39 | 0.23 |
| 100 | 21.13 | F 77% | 0.42 | 0.32 | 0.38 | 0.38 |
| 101 | 21.88 | F 63% | 0.26 | 0.21 | 0.32 | 0.26 |
| 102 | 23.06 | F 58% | 0.30 | 0.12 | 0.19 | 0.20 |

Over the whole mesh, with the branches numbered by frequency at each wave vector:

| Branch | Range (THz) | Mean γ | Its standard deviation | Heat capacity at 300 K (k) | Mostly |
| --- | --- | --- | --- | --- | --- |
| 1 | 0.20 to 1.11 | 1.40 | 1.39 | 0.998 | F 57% |
| 2 | 0.29 to 1.32 | 1.06 | 1.18 | 0.997 | F 57% |
| 3 | 0.46 to 1.55 | 1.06 | 0.84 | 0.996 | F 56% |
| 4 | 1.07 to 1.83 | 1.12 | 0.80 | 0.995 | F 53% |
| 5 | 1.31 to 1.97 | 1.33 | 0.77 | 0.994 | F 51% |
| 6 | 1.56 to 2.07 | 1.13 | 0.62 | 0.993 | F 52% |
| 7 | 1.68 to 2.26 | 1.09 | 0.43 | 0.991 | F 55% |
| 8 | 1.99 to 2.34 | 1.01 | 0.39 | 0.990 | F 59% |
| 9 | 2.10 to 2.52 | 0.95 | 0.42 | 0.989 | F 61% |
| 10 | 2.29 to 2.65 | 1.10 | 0.36 | 0.987 | F 62% |
| 11 | 2.41 to 2.78 | 1.35 | 0.30 | 0.986 | F 63% |
| 12 | 2.57 to 2.86 | 1.43 | 0.33 | 0.984 | F 61% |
| 13 | 2.66 to 2.97 | 1.44 | 0.35 | 0.983 | F 65% |
| 14 | 2.80 to 3.06 | 1.53 | 0.37 | 0.982 | F 68% |
| 15 | 2.87 to 3.17 | 1.37 | 0.34 | 0.980 | F 68% |
| 16 | 3.00 to 3.30 | 1.31 | 0.30 | 0.979 | F 66% |
| 17 | 3.11 to 3.37 | 1.22 | 0.34 | 0.978 | F 65% |
| 18 | 3.19 to 3.52 | 1.37 | 0.40 | 0.976 | F 63% |
| 19 | 3.30 to 3.66 | 1.21 | 0.32 | 0.974 | F 68% |
| 20 | 3.43 to 3.75 | 1.23 | 0.30 | 0.973 | F 70% |
| 21 | 3.55 to 3.86 | 1.35 | 0.25 | 0.971 | F 72% |
| 22 | 3.65 to 4.01 | 1.38 | 0.26 | 0.969 | F 71% |
| 23 | 3.80 to 4.12 | 1.32 | 0.31 | 0.967 | F 69% |
| 24 | 3.89 to 4.21 | 1.48 | 0.28 | 0.965 | F 67% |
| 25 | 4.00 to 4.31 | 1.36 | 0.31 | 0.964 | F 71% |
| 26 | 4.11 to 4.48 | 1.40 | 0.50 | 0.962 | F 73% |
| 27 | 4.23 to 4.59 | 1.34 | 0.35 | 0.960 | F 75% |
| 28 | 4.33 to 4.69 | 1.37 | 0.31 | 0.958 | F 74% |
| 29 | 4.45 to 4.79 | 1.25 | 0.25 | 0.956 | F 77% |
| 30 | 4.59 to 4.87 | 1.33 | 0.20 | 0.954 | F 70% |
| 31 | 4.70 to 4.94 | 1.31 | 0.30 | 0.952 | F 72% |
| 32 | 4.78 to 5.07 | 1.31 | 0.25 | 0.950 | F 77% |
| 33 | 4.91 to 5.15 | 1.22 | 0.18 | 0.948 | F 78% |
| 34 | 5.03 to 5.24 | 1.19 | 0.19 | 0.946 | F 78% |
| 35 | 5.11 to 5.32 | 1.15 | 0.17 | 0.944 | F 78% |
| 36 | 5.19 to 5.45 | 1.18 | 0.18 | 0.942 | F 76% |
| 37 | 5.30 to 5.57 | 1.18 | 0.16 | 0.940 | F 76% |
| 38 | 5.41 to 5.69 | 1.04 | 0.17 | 0.937 | F 83% |
| 39 | 5.58 to 5.81 | 0.80 | 0.12 | 0.933 | F 85% |
| 40 | 5.80 to 5.94 | 0.81 | 0.10 | 0.930 | F 88% |
| 41 | 5.92 to 6.11 | 0.86 | 0.11 | 0.927 | F 89% |
| 42 | 6.13 to 6.39 | 0.79 | 0.12 | 0.920 | F 90% |
| 43 | 6.34 to 6.56 | 0.85 | 0.16 | 0.916 | F 91% |
| 44 | 6.47 to 6.70 | 0.81 | 0.18 | 0.912 | F 91% |
| 45 | 6.73 to 6.82 | 0.56 | 0.10 | 0.908 | F 91% |
| 46 | 6.82 to 6.93 | 0.41 | 0.10 | 0.905 | F 90% |
| 47 | 6.92 to 7.09 | 0.56 | 0.14 | 0.902 | F 90% |
| 48 | 7.05 to 7.27 | 0.66 | 0.10 | 0.898 | F 90% |
| 49 | 7.23 to 7.53 | 0.42 | 0.07 | 0.893 | F 87% |
| 50 | 7.37 to 7.56 | 0.52 | 0.11 | 0.889 | F 86% |
| 51 | 7.49 to 7.69 | 0.61 | 0.05 | 0.885 | F 88% |
| 52 | 7.79 to 8.00 | 0.41 | 0.09 | 0.878 | F 82% |
| 53 | 8.00 to 8.10 | 0.33 | 0.05 | 0.873 | F 82% |
| 54 | 8.08 to 8.32 | 0.47 | 0.07 | 0.869 | F 85% |
| 55 | 8.14 to 8.45 | 0.55 | 0.06 | 0.866 | F 86% |
| 56 | 8.33 to 8.58 | 0.45 | 0.12 | 0.860 | F 87% |
| 57 | 8.45 to 8.66 | 0.49 | 0.11 | 0.858 | F 88% |
| 58 | 8.58 to 8.82 | 0.35 | 0.13 | 0.853 | F 89% |
| 59 | 8.77 to 8.98 | 0.34 | 0.14 | 0.849 | F 89% |
| 60 | 8.92 to 9.06 | 0.42 | 0.06 | 0.844 | F 90% |
| 61 | 9.02 to 9.16 | 0.50 | 0.07 | 0.841 | F 88% |
| 62 | 9.07 to 9.33 | 0.40 | 0.07 | 0.838 | F 86% |
| 63 | 9.20 to 9.48 | 0.43 | 0.06 | 0.833 | F 84% |
| 64 | 9.31 to 9.55 | 0.43 | 0.05 | 0.830 | F 85% |
| 65 | 9.41 to 9.66 | 0.49 | 0.06 | 0.827 | F 84% |
| 66 | 9.53 to 9.74 | 0.52 | 0.07 | 0.824 | F 82% |
| 67 | 9.65 to 9.79 | 0.47 | 0.09 | 0.821 | F 82% |
| 68 | 9.94 to 10.11 | 0.43 | 0.05 | 0.811 | F 77% |
| 69 | 10.05 to 10.29 | 0.58 | 0.05 | 0.805 | F 87% |
| 70 | 10.21 to 10.44 | 0.44 | 0.04 | 0.800 | F 79% |
| 71 | 10.43 to 10.54 | 0.31 | 0.08 | 0.795 | F 81% |
| 72 | 10.48 to 10.60 | 0.31 | 0.06 | 0.793 | F 80% |
| 73 | 10.62 to 10.75 | 0.36 | 0.09 | 0.788 | F 84% |
| 74 | 11.05 to 11.23 | 0.64 | 0.02 | 0.772 | F 73% |
| 75 | 11.72 to 11.95 | 0.72 | 0.01 | 0.748 | F 77% |
| 76 | 12.38 to 12.47 | 0.59 | 0.01 | 0.727 | F 71% |
| 77 | 13.81 to 14.14 | 0.84 | 0.01 | 0.670 | F 88% |
| 78 | 14.32 to 14.53 | 0.68 | 0.28 | 0.654 | F 90% |
| 79 | 14.50 to 14.93 | 0.55 | 0.20 | 0.642 | F 92% |
| 80 | 14.99 to 15.10 | 0.57 | 0.02 | 0.631 | F 96% |
| 81 | 15.11 to 15.32 | 0.50 | 0.03 | 0.626 | F 95% |
| 82 | 15.18 to 15.59 | 0.50 | 0.03 | 0.618 | F 92% |
| 83 | 15.91 to 16.25 | 0.51 | 0.04 | 0.594 | F 93% |
| 84 | 16.85 to 17.32 | 0.35 | 0.03 | 0.555 | F 64% |
| 85 | 17.20 to 17.57 | 0.31 | 0.04 | 0.546 | F 65% |
| 86 | 17.35 to 17.97 | 0.33 | 0.05 | 0.535 | F 66% |
| 87 | 17.60 to 18.18 | 0.34 | 0.03 | 0.527 | F 70% |
| 88 | 17.88 to 18.40 | 0.33 | 0.04 | 0.519 | F 69% |
| 89 | 18.08 to 18.66 | 0.30 | 0.06 | 0.509 | F 72% |
| 90 | 18.41 to 18.82 | 0.35 | 0.04 | 0.500 | F 73% |
| 91 | 18.70 to 19.15 | 0.34 | 0.04 | 0.490 | F 71% |
| 92 | 19.05 to 19.49 | 0.35 | 0.03 | 0.479 | F 72% |
| 93 | 19.30 to 19.69 | 0.29 | 0.05 | 0.470 | F 73% |
| 94 | 19.58 to 19.91 | 0.27 | 0.04 | 0.463 | F 77% |
| 95 | 19.84 to 20.14 | 0.29 | 0.05 | 0.453 | F 81% |
| 96 | 20.16 to 20.46 | 0.36 | 0.02 | 0.443 | F 89% |
| 97 | 20.33 to 20.65 | 0.35 | 0.04 | 0.438 | F 81% |
| 98 | 20.51 to 20.90 | 0.34 | 0.04 | 0.430 | F 79% |
| 99 | 20.77 to 21.40 | 0.39 | 0.07 | 0.421 | F 79% |
| 100 | 21.13 to 21.82 | 0.29 | 0.07 | 0.406 | F 64% |
| 101 | 21.66 to 22.55 | 0.30 | 0.09 | 0.387 | F 60% |
| 102 | 22.32 to 23.35 | 0.26 | 0.06 | 0.364 | F 59% |

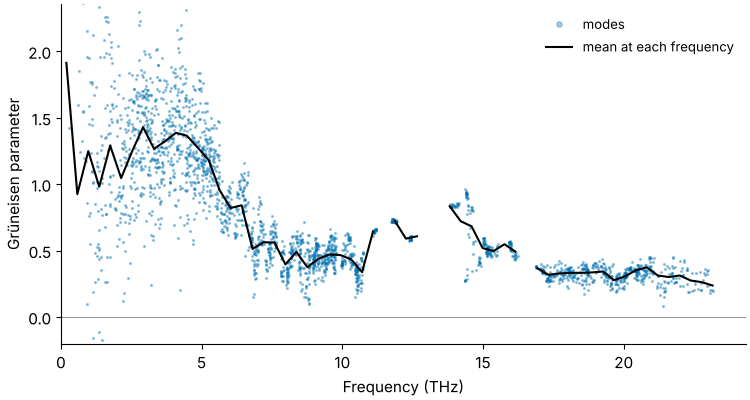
The volume Grüneisen parameters of 2,500 modes of S2 picked at random from the mesh, of which 28 lie outside the plot. A positive one softens as the crystal swells. Modes with a negative one hold 0.7% of the heat capacity at 300 K.

#### Expansion to first order

Warming at a fixed cell builds up a thermal pressure, positive in compression, whose slope with temperature is Σ c·γᵢ/V over the modes, where c is a mode's heat capacity. Letting the cell yield turns that into α = S·Σ c·γ/V. At 300 K, Cv = 2.4323 k per atom and V = 13.613 Å³ per atom, so Cv/V = 2.4668 MPa/K.

| Direction | γ, weighted by heat capacity | Thermal pressure's slope (MPa/K) | α (10⁻⁶/K) |
| --- | --- | --- | --- |
| xx | 0.877 | 2.164 | 42.32 |
| yy | 0.890 | 2.194 | 7.63 |
| zz | 0.747 | 1.842 | 14.24 |
| yz | 0.117 | 0.287 | 8.38 |
| xz | 0.001 | 0.003 | 34.43 |
| xy | 0.209 | 0.514 | 17.50 |

The first three add up to a volume coefficient of 64.2×10⁻⁶/K, and the shears are engineering strains. The tensor's principal values are 5.5, 6.1, 52.6×10⁻⁶/K. Zero-point motion alone swells the static cell by 0.98% in volume. The heat capacity at constant pressure adds T·V·α·C·α, which is 0.0432 k per atom at 300 K.

| T (K) | γ = αBV/Cv | α along a (10⁻⁶/K) | along b | along c | α volume | Volume over the static one (%) | Cp (J/(K mol of atoms)) |
| --- | --- | --- | --- | --- | --- | --- | --- |
| 30 | 1.788 | 14.65 | 0.42 | 3.91 | 13.40 | 0.991 | 1.976 |
| 40 | 1.590 | 19.00 | 1.44 | 5.55 | 19.50 | 1.007 | 3.236 |
| 50 | 1.463 | 22.54 | 2.48 | 7.11 | 25.15 | 1.029 | 4.537 |
| 75 | 1.261 | 28.98 | 4.66 | 10.39 | 36.37 | 1.107 | 7.628 |
| 100 | 1.137 | 33.13 | 6.24 | 12.81 | 44.10 | 1.208 | 10.274 |
| 125 | 1.053 | 35.89 | 7.44 | 14.63 | 49.52 | 1.326 | 12.468 |
| 150 | 0.994 | 37.79 | 8.39 | 16.03 | 53.47 | 1.455 | 14.292 |
| 200 | 0.915 | 40.14 | 9.79 | 17.99 | 58.75 | 1.736 | 17.111 |
| 250 | 0.867 | 41.47 | 10.73 | 19.24 | 62.03 | 2.039 | 19.126 |
| 300 | 0.836 | 42.30 | 11.38 | 20.06 | 64.19 | 2.355 | 20.582 |
| 350 | 0.815 | 42.84 | 11.84 | 20.62 | 65.66 | 2.680 | 21.652 |
| 400 | 0.800 | 43.22 | 12.17 | 21.01 | 66.71 | 3.011 | 22.457 |
| 450 | 0.790 | 43.50 | 12.41 | 21.30 | 67.48 | 3.346 | 23.077 |
| 500 | 0.782 | 43.70 | 12.59 | 21.51 | 68.05 | 3.685 | 23.567 |
| 600 | 0.772 | 43.98 | 12.84 | 21.80 | 68.83 | 4.370 | 24.291 |

Under 30 K the mesh is too coarse for the few modes that count. By 700 K the strain from warming has passed 1.7% in the mean or 3% in one direction, and a theory of first order gives no value.

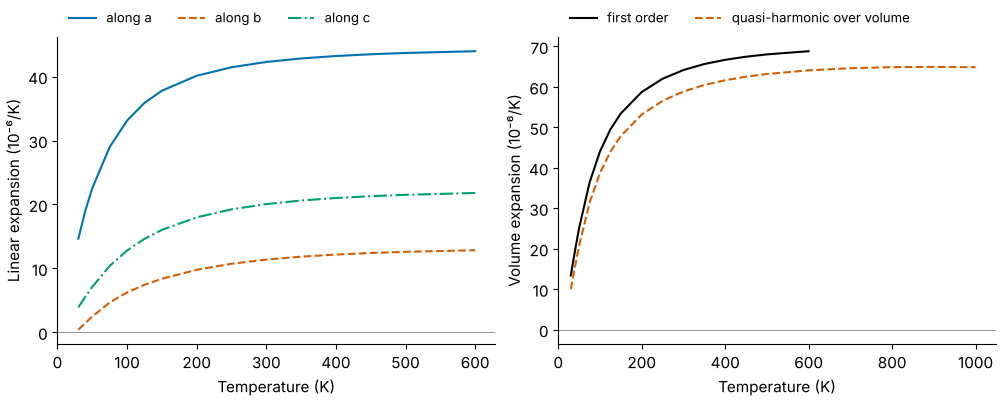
The coefficients of thermal expansion of S2, along the conventional cell's axes to first order (left) and of its volume (right). The first-order curves end before the strain from warming passes 1.7% in the mean or 3% in one direction. The quasi-harmonic curve ends where its least free energy leaves the volumes in the fit, or at 1,000 K.

#### The quasi-harmonic approximation over volume

At each of these volumes the cell's shape and the atoms were relaxed in the static potential, and the phonons were calculated again. Energies are in meV per atom, the static one being measured from the static minimum.

| Change (%) | Volume (Å³/atom) | Static energy | Static pressure (GPa) | Lowest mode (THz) | Mean (THz) | Phonons' free energy at 0 K | 300 K | 600 K | 900 K | In the fit |
| --- | --- | --- | --- | --- | --- | --- | --- | --- | --- | --- |
| −3.5 | 13.137 | 1.90 | 1.359 | 0.22 | 9.332 | 57.89 | 21.82 | −78.26 | −215.91 | yes |
| −2.0 | 13.341 | 0.59 | 0.717 | 0.22 | 9.258 | 57.43 | 20.83 | −80.05 | −218.55 | yes |
| −1.0 | 13.477 | 0.14 | 0.339 | 0.22 | 9.212 | 57.15 | 20.21 | −81.19 | −220.23 | yes |
| 0.0 | 13.613 | 0.00 | 0.000 | 0.21 | 9.167 | 56.87 | 19.54 | −82.44 | −222.08 | yes |
| 1.0 | 13.749 | 0.13 | −0.304 | 0.20 | 9.129 | 56.63 | 19.05 | −83.33 | −223.38 | yes |
| 2.0 | 13.886 | 0.51 | −0.590 | 0.18 | 9.089 | 56.38 | 18.43 | −84.49 | −225.09 | yes |
| 3.5 | 14.090 | 1.52 | −0.988 | 0.19 | 9.032 | 56.03 | 17.57 | −86.07 | −227.43 | yes |
| 5.0 | 14.294 | 3.02 | −1.367 | 0.18 | 8.980 | 55.71 | 16.85 | −87.41 | −229.40 | yes |
| 7.0 | 14.566 | 5.75 | −1.840 | 0.17 | 8.909 | 55.27 | 15.74 | −89.47 | −232.45 | yes |
| 9.5 | 14.907 | 10.23 | −2.372 | 0.04i | 8.825 | 54.75 | 14.33 | −92.10 | −236.33 | no |

Modes that are imaginary or under 0.1 THz are left out of the sums, and take their entropy with them. So the fit uses the longest run of volumes round the static one in which a real lowest mode keeps a third of its frequency, the share that is left out changes by under 0.05%, the cell relaxed, and the results lie on smooth curves.

The static energy is fitted by a third-order Birch–Murnaghan curve, which gives the calculated pressures within 0.05 GPa, and the phonons' free energy by a parabola, which misses it at 300 K by at most 0.067 meV per atom. Their sum F is least at the equilibrium volume. There B = V·∂²F/∂V², α = (∂s/∂V)/B with s the entropy, and Cp = Cv + T·V·B·α².

| T (K) | Volume (Å³/atom) | B (GPa) | α volume (10⁻⁶/K) | The same to first order | Cp (J/(K mol of atoms)) |
| --- | --- | --- | --- | --- | --- |
| 0 | 13.7493 | 32.1 | 0.0 | 0.0 | 0.000 |
| 50 | 13.7551 | 32.0 | 20.8 | 25.1 | 4.594 |
| 75 | 13.7640 | 31.9 | 31.4 | 36.4 | 7.687 |
| 100 | 13.7761 | 31.7 | 38.8 | 44.1 | 10.326 |
| 125 | 13.7904 | 31.6 | 44.0 | 49.5 | 12.510 |
| 150 | 13.8062 | 31.4 | 47.9 | 53.5 | 14.323 |
| 200 | 13.8415 | 31.1 | 53.2 | 58.8 | 17.122 |
| 250 | 13.8794 | 30.8 | 56.6 | 62.0 | 19.114 |
| 300 | 13.9198 | 30.5 | 58.9 | 64.2 | 20.548 |
| 350 | 13.9613 | 30.2 | 60.5 | 65.7 | 21.594 |
| 400 | 14.0041 | 29.9 | 61.7 | 66.7 | 22.375 |
| 450 | 14.0477 | 29.6 | 62.5 | 67.5 | 22.972 |
| 500 | 14.0917 | 29.3 | 63.2 | 68.1 | 23.438 |
| 600 | 14.1817 | 28.8 | 64.1 | 68.8 | 24.114 |
| 700 | 14.2736 | 28.3 | 64.6 | none | 24.580 |
| 800 | 14.3661 | 27.8 | 64.9 | none | 24.923 |
| 900 | 14.4598 | 27.4 | 65.0 | none | 25.188 |
| 1000 | 14.5541 | 27.0 | 64.9 | none | 25.400 |

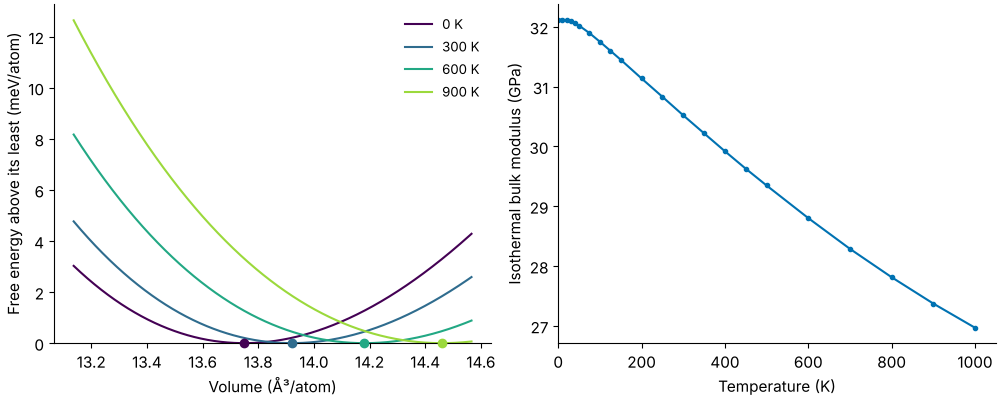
The fitted quasi-harmonic free energy of S2 against volume, each curve measured from its own lowest value, with a dot on each minimum that lies inside the range (left). The bulk modulus is the curvature at the minimum (right).

#### Error bars

The first-order calculation was repeated with a supercell of 1326 atoms, a mesh of 8×6×4 and strains of ±1.0%. Its lowest mode is 0.29 THz. At 300 K the two runs give the following.

| Run | α along a (10⁻⁶/K) | along b | along c | α volume | γ = αBV/Cv | Static B (GPa) | Cp (J/(K mol of atoms)) | Entropy (J/(K mol of atoms)) |
| --- | --- | --- | --- | --- | --- | --- | --- | --- |
| Main | 42.30 | 11.38 | 20.06 | 64.19 | 0.84 | 32.12 | 20.58 | 24.44 |
| Repeated | 38.26 | 9.47 | 24.19 | 64.93 | 0.85 | 32.14 | 20.58 | 24.45 |

The fit over volume was repeated without an outer volume.

| Fit | B (GPa) | α volume (10⁻⁶/K) |
| --- | --- | --- |
| All volumes | 30.52 | 58.87 |
| Without the smallest | 30.09 | 59.58 |
| Without the largest | 30.44 | 58.04 |

The potential was tested against r²SCAN+rVV10 (with 4 of the cell's spins up and 1 down, and U = 4.50 eV on V, from the calculation of U) in a cell of 34 atoms of S2, at rest and with every atom moved at random by about 0.06 Å along each axis, one way and then the opposite way. The part of the forces that changes sign is harmonic, and the part that keeps its sign is anharmonic.

| Part | DFT's rms force (eV/Å) | The potential's over DFT's, by least squares | Rms miss |
| --- | --- | --- | --- |
| Harmonic | 1.1174 | 0.94 | 9% |
| Anharmonic | 0.2031 | 0.94 | 8% |

Scaling each set of constants to match DFT gives a further row. The expansion goes as the cubic constants over the square of the harmonic ones, γ as their plain ratio, B as the harmonic ones, and the entropy as −1.5R times their logarithm.

| Value | Source | Arithmetic | Change |
| --- | --- | --- | --- |
| Volume expansion, first order (10⁻⁶/K) | supercell, mesh and strain | 64.93 − 64.19 | 0.74 |
| Volume expansion, first order (10⁻⁶/K) | the two theories | 58.87 − 64.19 | −5.32 |
| Volume expansion, first order (10⁻⁶/K) | the potential against DFT | 64.19 × (0.94²/0.94 − 1) | −3.85 |
| Volume expansion, quasi-harmonic over volume (10⁻⁶/K) | the two theories | 64.19 − 58.87 | 5.32 |
| Volume expansion, quasi-harmonic over volume (10⁻⁶/K) | the fit's range | 58.04 − 58.87 | −0.83 |
| Volume expansion, quasi-harmonic over volume (10⁻⁶/K) | the potential against DFT | 58.87 × (0.94²/0.94 − 1) | −3.53 |
| Grüneisen parameter, αBV/Cv | supercell, mesh and strain | 0.85 − 0.84 | 0.01 |
| Grüneisen parameter, αBV/Cv | the two theories | −5.32 × 0.0130, which is BV/Cv in 10⁶ K | −0.07 |
| Grüneisen parameter, αBV/Cv | the potential against DFT | 0.84 × (0.94/0.94 − 1) | 0.00 |
| Cp (J/(K mol of atoms)) | supercell, mesh and strain | 20.58 − 20.58 | 0.00 |
| Cp (J/(K mol of atoms)) | the expansion's bar | 2 × 6.61/64.19 × 0.36, which is Cp − Cv | 0.07 |
| Vibrational entropy (J/(K mol of atoms)) | supercell, mesh and strain | 24.45 − 24.44 | 0.01 |
| Vibrational entropy (J/(K mol of atoms)) | the potential against DFT | 1.5R × ln 0.94 | −0.77 |
| Static bulk modulus (GPa) | supercell, mesh and strain | 32.14 − 32.12 | 0.02 |
| Static bulk modulus (GPa) | the potential against DFT | 32.12 × (1/0.94 − 1) | 2.05 |
| Bulk modulus, quasi-harmonic over volume (GPa) | the fit's range | 30.09 − 30.52 | −0.43 |
| Bulk modulus, quasi-harmonic over volume (GPa) | the potential against DFT | 30.52 × (1/0.94 − 1) | 1.95 |

A value's bar is the root of the sum of the squares of its changes, and at least one in the last place that is printed.

### The polymorph's values

| At 300 K | Value | Error bar | The bar covers |
| --- | --- | --- | --- |
| Volume expansion, first order (10⁻⁶/K) | 64.2 | ±6.6 | supercell, mesh and strain; the two theories; the potential against DFT |
| Volume expansion, quasi-harmonic over volume (10⁻⁶/K) | 58.9 | ±6.4 | the two theories; the fit's range; the potential against DFT |
| Grüneisen parameter, αBV/Cv | 0.84 | ±0.07 | supercell, mesh and strain; the two theories; the potential against DFT |
| Cp (J/(K mol of atoms)) | 20.58 | ±0.07 | supercell, mesh and strain; the expansion's bar |
| Vibrational entropy (J/(K mol of atoms)) | 24.44 | ±0.77 | supercell, mesh and strain; the potential against DFT |
| Static bulk modulus (GPa) | 32.1 | ±2.1 | supercell, mesh and strain; the potential against DFT |
| Bulk modulus, quasi-harmonic over volume (GPa) | 30.5 | ±2.0 | the fit's range; the potential against DFT |
| Cp (J/(g K)) | 0.692 | ±0.002 | supercell, mesh and strain; the expansion's bar |
| Debye temperature of the hot limit, from the mean square frequency (K) | 681 | not calculated | nothing |

The linear expansion of S2 at 300 K, to first order and in 10⁻⁶/K, is:

| Run | Along a | Along b | Along c | Least principal value | Middle | Greatest |
| --- | --- | --- | --- | --- | --- | --- |
| Main | 42.3 | 11.4 | 20.1 | 5.5 | 6.1 | 52.6 |
| Repeated with other settings | 38.3 | 9.5 | 24.2 | 5.1 | 9.3 | 50.5 |

As a test, six supercells were drawn from the harmonic phonons' own distribution of displacements, with zero-point motion. This is the rms force that the harmonic constants miss in them, as a share of the whole, at the first of 100, 300 and 600 K where it passes 40%. The test's supercell is smaller than the phonons', and has harmonic constants of its own. A large share need not shift an element's mean frequency much.

| T (K) | All atoms of S2 | F | V | Sr |
| --- | --- | --- | --- | --- |
| 300 | 31% | 34% | 26% | 42% |
| 600 | 46% | 48% | 39% | 56% |

No bar covers anharmonicity beyond the quasi-harmonic level or the functional's error. The test against DFT enters only as overall ratios of the forces in a fixed cell, and strains nothing, so the potential's error can be far over these bars, most of all in the bulk modulus. The potential has no spins, so magnetic order, its heat capacity and its coupling to the lattice are left out. In S2 46% of the rms force at 600 K isn't harmonic, so its values at that temperature and above are rough. For Sr in S2 42% of the rms force isn't harmonic at 300 K, so that element's motion is rough from there. No separate long-range electric term is added to the phonons, so the splitting of longitudinal from transverse optical modes is missing at Γ and rough near it. Values above room temperature assume that the phase survives.

## Optical properties of Sr3V5F26 in polymorph S2

It is one ordered structure, in space group P1.

#### Set-up

The cell has 34 atoms, and these vectors in Å, which fix the axes x, y and z and all fractional coordinates: a₁ = (5.1452, -0.0010, -0.0427); a₂ = (1.4350, 8.7719, -0.0129); a₃ = (0.9464, 4.0803, 10.1211). The ground state is that of r²SCAN+rVV10 in VASP, at 600 eV on a 5×3×3 mesh, with 277 valence electrons. A Hubbard U − J of 4.5 eV on the d shell of V is added, as calculated in VASP for this composition, chosen within the range tried to match HSE06's gap, and the structure is kept as it was relaxed, without a U and with the relaxation's own spins. The spins are in the lowest collinear order that was found for a cell of 34 atoms, with opposed sublattices.

```
       N       E                     dE             d eps       ncg     rms          rms(c)
DAV:   1     0.743040000980E+04    0.74304E+04   -0.13479E+05 17226   0.208E+03
DAV:   2     0.129245382210E+04   -0.61379E+04   -0.59406E+04 22311   0.120E+03
DAV:   3    -0.158708942744E+03   -0.14512E+04   -0.13544E+04 29718   0.612E+02
DAV:   4    -0.453447322775E+03   -0.29474E+03   -0.28821E+03 31437   0.346E+02
DAV:   5    -0.489778340743E+03   -0.36331E+02   -0.35662E+02 31347   0.105E+02
DAV:   6    -0.495320881385E+03   -0.55425E+01   -0.53587E+01 31437   0.441E+01    0.550E+01
DAV:   7    -0.320841482401E+03    0.17448E+03   -0.15672E+02 28035   0.821E+01    0.309E+01
DAV:   8    -0.311866165384E+03    0.89753E+01   -0.88980E+01 29961   0.591E+01    0.229E+01
DAV:   9    -0.313784656819E+03   -0.19185E+01   -0.13055E+01 30807   0.267E+01    0.210E+01
DAV:  10    -0.314663151605E+03   -0.87849E+00   -0.15157E+00 31275   0.971E+00    0.180E+01
DAV:  11    -0.315556483953E+03   -0.89333E+00   -0.22239E+00 28962   0.176E+01    0.506E+00
DAV:  12    -0.315815326883E+03   -0.25884E+00   -0.67745E-01 30546   0.714E+00    0.266E+00
DAV:  13    -0.315892265709E+03   -0.76939E-01   -0.16272E-01 30384   0.713E+00    0.194E+00
DAV:  14    -0.315912669707E+03   -0.20404E-01   -0.36494E-02 30627   0.187E+00    0.144E+00
DAV:  15    -0.315913472535E+03   -0.80283E-03   -0.11736E-02 29826   0.126E+00    0.591E-01
DAV:  16    -0.315915682883E+03   -0.22103E-02   -0.61026E-03 30528   0.622E-01    0.223E-01
DAV:  17    -0.315915868123E+03   -0.18524E-03   -0.13234E-03 29592   0.441E-01    0.167E-01
DAV:  18    -0.315916387422E+03   -0.51930E-03   -0.15947E-03 30042   0.329E-01    0.992E-02
DAV:  19    -0.315916586172E+03   -0.19875E-03   -0.47524E-04 29322   0.168E-01    0.816E-02
DAV:  20    -0.315916827271E+03   -0.24110E-03   -0.44600E-04 15714   0.129E-01    0.749E-02
DAV:  21    -0.315917303964E+03   -0.47669E-03   -0.21353E-03 22536   0.260E-01    0.717E-02
DAV:  22    -0.315917569840E+03   -0.26588E-03   -0.85955E-04 22221   0.162E-01    0.665E-02
DAV:  23    -0.315918104735E+03   -0.53489E-03   -0.35901E-03 23490   0.326E-01    0.626E-02
DAV:  24    -0.315918859626E+03   -0.75489E-03   -0.10741E-02 29718   0.551E-01    0.591E-02
DAV:  25    -0.315919256412E+03   -0.39679E-03   -0.27787E-03 24228   0.277E-01    0.517E-02
DAV:  26    -0.315919689272E+03   -0.43286E-03   -0.62320E-03 26280   0.412E-01    0.475E-02
DAV:  27    -0.315920068075E+03   -0.37880E-03   -0.66527E-03 27243   0.416E-01    0.423E-02
DAV:  28    -0.315920383315E+03   -0.31524E-03   -0.63601E-03 28350   0.396E-01    0.398E-02
DAV:  29    -0.315920602548E+03   -0.21923E-03   -0.33961E-03 24786   0.283E-01    0.341E-02
DAV:  30    -0.315920753057E+03   -0.15051E-03   -0.16084E-03 20376   0.182E-01    0.293E-02
DAV:  31    -0.315920891577E+03   -0.13852E-03   -0.33739E-03 22536   0.262E-01    0.291E-02
DAV:  32    -0.315920974064E+03   -0.82487E-04   -0.48530E-04 17712   0.106E-01    0.249E-02
DAV:  33    -0.315921040624E+03   -0.66560E-04   -0.54487E-04 16029   0.110E-01    0.229E-02
DAV:  34    -0.315921159163E+03   -0.11854E-03   -0.35095E-03 25209   0.250E-01    0.235E-02
DAV:  35    -0.315921262695E+03   -0.10353E-03   -0.28478E-03 23706   0.225E-01    0.217E-02
DAV:  36    -0.315921351103E+03   -0.88408E-04   -0.23554E-03 21375   0.237E-01    0.188E-02
DAV:  37    -0.315921395642E+03   -0.44539E-04   -0.86524E-03 27432   0.408E-01    0.243E-02
DAV:  38    -0.315921490503E+03   -0.94861E-04   -0.24952E-04 20925   0.880E-02    0.116E-02
DAV:  39    -0.315921500501E+03   -0.99977E-05   -0.11045E-03 14958   0.148E-01    0.126E-02
DAV:  40    -0.315921517551E+03   -0.17050E-04   -0.58415E-05 17307   0.516E-02    0.651E-03
DAV:  41    -0.315921521800E+03   -0.42496E-05   -0.34314E-04 14706   0.973E-02    0.722E-03
DAV:  42    -0.315921522776E+03   -0.97566E-06   -0.15851E-04 11178   0.774E-02    0.524E-03
DAV:  43    -0.315921527505E+03   -0.47288E-05   -0.19353E-04 11952   0.741E-02    0.400E-03
DAV:  44    -0.315921531282E+03   -0.37773E-05   -0.61135E-05 12555   0.420E-02
   1 F= -.31592153E+03 E0= -.31592153E+03  d E =-.160134E-44  mag=     3.0000
```

Its density was then held while many empty bands were found on other meshes. ε₂ is the sum of the squared dipoles of all the vertical transitions at each energy, broadened by Gaussians of 0.1 eV, since tetrahedra need too much memory in so large a cell. This treats electrons and holes as independent, so it has no excitons, no local fields and no transitions that need a phonon. These are the optical run's main settings.

```
ENCUT = 600
NBANDS = 279
ISMEAR = 0
SIGMA = 0.1
ISPIN = 2
LDAU = True
LDAUL = -1 2 -1
LDAUU = 0.0 4.5 0.0
METAGGA = R2SCAN
LUSE_VDW = True
BPARAM = 11.95
CPARAM = 0.0093
ICHARG = 11
LOPTICS = True
OMEGAMAX = 120
NEDOS = 12001
CSHIFT = 1e-06
```

#### Convergence

On the 4×2×1 mesh VASP's real part begins with the static tensor:

```
  frequency dependent      REAL DIELECTRIC FUNCTION (independent particle, no local field effects) density-density
     E(ev)        X           Y           Z
    0.000000    2.549791    2.476433    2.545822
```

On the 5×3×2 mesh VASP's real part begins with the static tensor:

```
  frequency dependent      REAL DIELECTRIC FUNCTION (independent particle, no local field effects) density-density
     E(ev)        X           Y           Z
    0.000000    2.567607    2.494254    2.561812
```

| Mesh | Distinct points | Bands | Complete to (eV) | Least direct gap (eV) | ε₁(0) along x | Along y | Along z | Mean |
| --- | --- | --- | --- | --- | --- | --- | --- | --- |
| 4×2×1 | 6 | 285 | 28.15 | 3.023 | 2.550 | 2.476 | 2.546 | 2.524 |
| 5×3×2 | 16 | 300 | 29.48 | 3.029 | 2.567 | 2.494 | 2.562 | 2.541 |

A run is complete up to its top band's lowest level, measured from the valence top. VASP rounds the number of bands up to suit its processors, so two meshes can have unlike numbers. The finer mesh is the one used from here on. As a check, the static limit was also summed directly from the dipoles at the mesh's points, as ε = 1 + (8π e²/V) Σ w r²/ΔE, where r² is the squared dipole as a mean over x, y and z, with e² = 14.400 eV Å, V = 457.19 Å³ and w each point's weight with its spins. That gives 2.541, against 2.541 from VASP. Up to 26 eV, where both runs are complete, this sum is 2.423 on the coarser mesh and 2.422 on the finer. The table shows how this sum and the oscillator strengths build up with the transitions' energy.

| Up to (eV) | ε₁(0) so far | Electrons' worth of strength |
| --- | --- | --- |
| 4 | 1.005 | 0.02 |
| 5 | 1.032 | 0.22 |
| 6 | 1.223 | 2.16 |
| 7 | 1.381 | 4.36 |
| 8 | 1.523 | 7.02 |
| 9 | 1.700 | 11.27 |
| 10 | 1.834 | 15.28 |
| 11 | 1.890 | 17.30 |
| 12 | 1.934 | 19.21 |
| 14 | 2.029 | 24.50 |
| 16 | 2.098 | 29.60 |
| 18 | 2.148 | 34.42 |
| 20 | 2.200 | 40.67 |
| 22 | 2.252 | 48.20 |
| 24 | 2.331 | 62.31 |
| 26 | 2.422 | 80.98 |
| 28 | 2.462 | 90.53 |
| 30 | 2.489 | 98.22 |
| all | 2.541 | 124.96 |

A complete set of bands would give about the cell's 277 electrons, so 152 are missing, all in transitions above 29.48 eV. One electron's strength at the energy ΔE adds (4π e² ħ²/mV)/ΔE² = 3.02 eV²/ΔE² to the static permittivity. So the permittivity here is too low, by at most 152 × 3.02/29.48² = 0.53, and by less as far as those transitions lie higher.

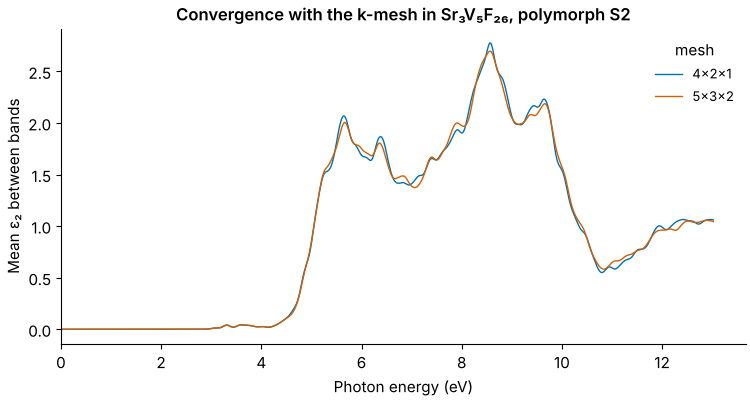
The mean ε₂ of transitions between bands on each k-mesh, as calculated, with no shift and no further smoothing.

#### The gap

The band edges were sought on the finer mesh and in a further run at the held density, at Γ and at the points where the band edges lay without a U. These are VASP's levels in eV round the gap, where the edges and the least direct gap lie.

```
 spin component 1
 k-point     6 :       0.4000    0.3333    0.0000
  band No.  band energies     occupation
    139      -0.4238      1.00000
    140      -0.2840      1.00000
    141       2.7592      0.00000
    142       2.8586      0.00000
 spin component 1
 k-point     1 :       0.0000    0.3333    0.0000
  band No.  band energies     occupation
    139      -0.4157      1.00000
    140      -0.2890      1.00000
    141       2.7400      0.00000
    142       2.7868      0.00000
```

So r²SCAN+rVV10+U has the valence top at (0.4, 0.333, 0), spin 1 and the conduction bottom at (0, 0.333, 0), spin 1, and its gap is 2.7400 − (-0.2840) = 3.024 eV. The least direct gap is 3.029 eV, at (0, 0.333, 0), spin 1.

A semilocal functional tends to make gaps too narrow, so the levels were calculated again in the hybrid HSE06, with no U. A gap needs fewer k-points than a spectrum does. It was run at 500 eV on a 3×2×2 mesh, with the points where the band edges lay without a U added at no weight where the mesh lacks them. r²SCAN+U was run first with the same settings and no rVV10, to give the starting orbitals and a gap to compare with.

```
 spin component 1
 k-point     1 :       0.0000    0.0000    0.0000
  band No.  band energies     occupation
    139      -0.4163      1.00000
    140      -0.3104      1.00000
    141       2.7475      0.00000
    142       2.7899      0.00000
 k-point     2 :       0.3333    0.0000    0.0000
  band No.  band energies     occupation
    139      -0.4205      1.00000
    140      -0.3013      1.00000
    141       2.7642      0.00000
    142       2.8503      0.00000
 k-point     3 :       0.0000    0.5000    0.0000
  band No.  band energies     occupation
    139      -0.4165      1.00000
    140      -0.2898      1.00000
    141       2.7444      0.00000
    142       2.7890      0.00000
 k-point     4 :       0.3333    0.5000    0.0000
  band No.  band energies     occupation
    139      -0.4224      1.00000
    140      -0.2829      1.00000
    141       2.7623      0.00000
    142       2.8493      0.00000
 k-point     5 :       0.0000    0.0000    0.5000
  band No.  band energies     occupation
    139      -0.4135      1.00000
    140      -0.3121      1.00000
    141       2.7490      0.00000
    142       2.7900      0.00000
 k-point     6 :       0.3333    0.0000    0.5000
  band No.  band energies     occupation
    139      -0.4174      1.00000
    140      -0.3023      1.00000
    141       2.7641      0.00000
    142       2.8511      0.00000
 k-point     7 :       0.0000    0.5000    0.5000
  band No.  band energies     occupation
    139      -0.4175      1.00000
    140      -0.2887      1.00000
    141       2.7440      0.00000
    142       2.7884      0.00000
 k-point     8 :       0.3333    0.5000    0.5000
  band No.  band energies     occupation
    139      -0.4219      1.00000
    140      -0.2847      1.00000
    141       2.7617      0.00000
    142       2.8501      0.00000
 k-point     9 :       0.4000    0.3333    0.3333
  band No.  band energies     occupation
    139      -0.4244      1.00000
    140      -0.2875      1.00000
    141       2.7635      0.00000
    142       2.8632      0.00000
 k-point    10 :       0.0000    0.3333    0.0000
  band No.  band energies     occupation
    139      -0.4164      1.00000
    140      -0.2948      1.00000
    141       2.7451      0.00000
    142       2.7892      0.00000
 spin component 2
 k-point     1 :       0.0000    0.0000    0.0000
  band No.  band energies     occupation
    136      -1.3638      1.00000
    137      -0.4922      1.00000
    138       3.1570      0.00000
    139       3.2659      0.00000
 k-point     2 :       0.3333    0.0000    0.0000
  band No.  band energies     occupation
    136      -1.4146      1.00000
    137      -0.4705      1.00000
    138       3.1444      0.00000
    139       3.2711      0.00000
 k-point     3 :       0.0000    0.5000    0.0000
  band No.  band energies     occupation
    136      -1.3739      1.00000
    137      -0.4899      1.00000
    138       3.1575      0.00000
    139       3.2659      0.00000
 k-point     4 :       0.3333    0.5000    0.0000
  band No.  band energies     occupation
    136      -1.4458      1.00000
    137      -0.4717      1.00000
    138       3.1442      0.00000
    139       3.2704      0.00000
 k-point     5 :       0.0000    0.0000    0.5000
  band No.  band energies     occupation
    136      -1.3655      1.00000
    137      -0.4900      1.00000
    138       3.1565      0.00000
    139       3.2648      0.00000
 k-point     6 :       0.3333    0.0000    0.5000
  band No.  band energies     occupation
    136      -1.4143      1.00000
    137      -0.4699      1.00000
    138       3.1443      0.00000
    139       3.2715      0.00000
 k-point     7 :       0.0000    0.5000    0.5000
  band No.  band energies     occupation
    136      -1.3712      1.00000
    137      -0.4866      1.00000
    138       3.1571      0.00000
    139       3.2646      0.00000
 k-point     8 :       0.3333    0.5000    0.5000
  band No.  band energies     occupation
    136      -1.4452      1.00000
    137      -0.4707      1.00000
    138       3.1441      0.00000
    139       3.2711      0.00000
 k-point     9 :       0.4000    0.3333    0.3333
  band No.  band energies     occupation
    136      -1.4506      1.00000
    137      -0.4669      1.00000
    138       3.1416      0.00000
    139       3.2725      0.00000
 k-point    10 :       0.0000    0.3333    0.0000
  band No.  band energies     occupation
    136      -1.3713      1.00000
    137      -0.4906      1.00000
    138       3.1575      0.00000
    139       3.2659      0.00000
```

Its gap is 2.7440 − (-0.2829) = 3.027 eV, and its least direct gap among these few points 3.033 eV. The hybrid then took these settings and cycles.

```
ENCUT = 500
NBANDS = 156
ISPIN = 2
GGA = PE
LHFCALC = True
HFSCREEN = 0.20787
PRECFOCK = Fast
```

```
       N       E                     dE             d eps       ncg     rms          rms(c)
DAV:   1    -0.284084991647E+03   -0.28408E+03   -0.38725E+00 10944   0.185E+01    0.298E+00
DAV:   2    -0.284101194196E+03   -0.16203E-01   -0.41697E-01 12144   0.529E+00    0.409E+00
DAV:   3    -0.284098332378E+03    0.28618E-02   -0.68813E-02 12132   0.218E+00    0.404E+00
DAV:   4    -0.284099579019E+03   -0.12466E-02   -0.11415E-02 10632   0.736E-01    0.349E+00
DAV:   5    -0.284098109617E+03    0.14694E-02   -0.24189E-03  5268   0.547E-01    0.264E+00
DAV:   6    -0.284097370493E+03    0.73912E-03   -0.18261E-03  4524   0.375E-01    0.202E+00
DAV:   7    -0.284097147766E+03    0.22273E-03   -0.23970E-03  5148   0.390E-01
   1 F= -.28409715E+03 E0= -.28409715E+03  d E =-.780313E-23  mag=     3.0000
```

These are its levels at every point that was run.

```
 spin component 1
 k-point     1 :       0.0000    0.0000    0.0000
  band No.  band energies     occupation
    139      -0.4445      1.00000
    140      -0.3518      1.00000
    141       2.7304      0.00000
    142       2.7588      0.00000
 k-point     2 :       0.3333    0.0000    0.0000
  band No.  band energies     occupation
    139      -0.4459      1.00000
    140      -0.3503      1.00000
    141       2.7380      0.00000
    142       2.8318      0.00000
 k-point     3 :       0.0000    0.5000    0.0000
  band No.  band energies     occupation
    139      -0.4435      1.00000
    140      -0.3386      1.00000
    141       2.7266      0.00000
    142       2.7589      0.00000
 k-point     4 :       0.3333    0.5000    0.0000
  band No.  band energies     occupation
    139      -0.4518      1.00000
    140      -0.3337      1.00000
    141       2.7361      0.00000
    142       2.8308      0.00000
 k-point     5 :       0.0000    0.0000    0.5000
  band No.  band energies     occupation
    139      -0.4427      1.00000
    140      -0.3527      1.00000
    141       2.7318      0.00000
    142       2.7592      0.00000
 k-point     6 :       0.3333    0.0000    0.5000
  band No.  band energies     occupation
    139      -0.4443      1.00000
    140      -0.3511      1.00000
    141       2.7379      0.00000
    142       2.8325      0.00000
 k-point     7 :       0.0000    0.5000    0.5000
  band No.  band energies     occupation
    139      -0.4411      1.00000
    140      -0.3392      1.00000
    141       2.7264      0.00000
    142       2.7579      0.00000
 k-point     8 :       0.3333    0.5000    0.5000
  band No.  band energies     occupation
    139      -0.4504      1.00000
    140      -0.3356      1.00000
    141       2.7355      0.00000
    142       2.8315      0.00000
 k-point     9 :       0.4000    0.3333    0.3333
  band No.  band energies     occupation
    139      -0.4503      1.00000
    140      -0.3393      1.00000
    141       2.7368      0.00000
    142       2.8458      0.00000
 k-point    10 :       0.0000    0.3333    0.0000
  band No.  band energies     occupation
    139      -0.4436      1.00000
    140      -0.3418      1.00000
    141       2.7275      0.00000
    142       2.7588      0.00000
 spin component 2
 k-point     1 :       0.0000    0.0000    0.0000
  band No.  band energies     occupation
    136      -2.5115      1.00000
    137      -0.4953      1.00000
    138       3.1440      0.00000
    139       3.2870      0.00000
 k-point     2 :       0.3333    0.0000    0.0000
  band No.  band energies     occupation
    136      -2.5580      1.00000
    137      -0.4829      1.00000
    138       3.1332      0.00000
    139       3.2881      0.00000
 k-point     3 :       0.0000    0.5000    0.0000
  band No.  band energies     occupation
    136      -2.5237      1.00000
    137      -0.4924      1.00000
    138       3.1440      0.00000
    139       3.2867      0.00000
 k-point     4 :       0.3333    0.5000    0.0000
  band No.  band energies     occupation
    136      -2.5961      1.00000
    137      -0.4831      1.00000
    138       3.1327      0.00000
    139       3.2833      0.00000
 k-point     5 :       0.0000    0.0000    0.5000
  band No.  band energies     occupation
    136      -2.5138      1.00000
    137      -0.4938      1.00000
    138       3.1436      0.00000
    139       3.2853      0.00000
 k-point     6 :       0.3333    0.0000    0.5000
  band No.  band energies     occupation
    136      -2.5585      1.00000
    137      -0.4822      1.00000
    138       3.1332      0.00000
    139       3.2884      0.00000
 k-point     7 :       0.0000    0.5000    0.5000
  band No.  band energies     occupation
    136      -2.5203      1.00000
    137      -0.4907      1.00000
    138       3.1443      0.00000
    139       3.2846      0.00000
 k-point     8 :       0.3333    0.5000    0.5000
  band No.  band energies     occupation
    136      -2.5948      1.00000
    137      -0.4824      1.00000
    138       3.1329      0.00000
    139       3.2858      0.00000
 k-point     9 :       0.4000    0.3333    0.3333
  band No.  band energies     occupation
    136      -2.5967      1.00000
    137      -0.4802      1.00000
    138       3.1307      0.00000
    139       3.2871      0.00000
 k-point    10 :       0.0000    0.3333    0.0000
  band No.  band energies     occupation
    136      -2.5207      1.00000
    137      -0.4930      1.00000
    138       3.1441      0.00000
    139       3.2868      0.00000
```

The valence top lies at (0.333, 0.5, 0) in spin 1 and the conduction bottom at (0, 0.5, 0.5) in spin 1, so the gap is 2.7264 − (-0.3337) = 3.060 eV. Among these points the least direct gap is 3.065 eV, at (0, 0.5, 0). At the same settings the hybrid thus changes the gap by +0.033 eV. Those settings, with no rVV10, a lower cutoff and fewer points, take the gap from r²SCAN+rVV10+U's 3.024 to 3.027 eV, which no error bar here covers. Against the gap of the spectrum's own bands, HSE06's lies 3.0601 − 3.0240 = 0.0361 eV higher. Moving all their empty levels up by that puts their least direct gap at 3.029 + 0.036 = 3.07 eV.

U was chosen so that r²SCAN+U gives HSE06's gap in this composition, so the two gaps agree largely by construction.

These are the gaps within each spin, from the levels of those two runs.

| Spin | r²SCAN+U (eV) | HSE06 (eV) | Change |
| --- | --- | --- | --- |
| 1 | 3.027 | 3.060 | +0.033 |
| 2 | 3.608 | 3.611 | +0.003 |

For an error bar both were run again on a 2×1×1 mesh. First r²SCAN+U, then HSE06:

```
 spin component 1
 k-point     3 :       0.4000    0.3333    0.3333
  band No.  band energies     occupation
    139      -0.4273      1.00000
    140      -0.2823      1.00000
    141       2.7595      0.00000
    142       2.8601      0.00000
 spin component 1
 k-point     4 :       0.0000    0.3333    0.0000
  band No.  band energies     occupation
    139      -0.4196      1.00000
    140      -0.2910      1.00000
    141       2.7396      0.00000
    142       2.7861      0.00000
```

```
 spin component 1
 k-point     3 :       0.4000    0.3333    0.3333
  band No.  band energies     occupation
    139      -0.4409      1.00000
    140      -0.3340      1.00000
    141       2.7368      0.00000
    142       2.8461      0.00000
 spin component 1
 k-point     4 :       0.0000    0.3333    0.0000
  band No.  band energies     occupation
    139      -0.4336      1.00000
    140      -0.3416      1.00000
    141       2.7273      0.00000
    142       2.7614      0.00000
```

Here the gaps are 2.7396 − (-0.2823) = 3.022 eV and 2.7273 − (-0.3340) = 3.061 eV, so the hybrid's change is +0.039 eV. HSE06's gaps on the two meshes differ by |3.0601 − 3.0613| = 0.0012 eV.

Spin–orbit coupling was left out, since without a U no p, d or f shell of arsenic or a heavier element makes up 5% of either band edge.

#### Which transitions are allowed

A transition's oscillator strength along an axis is f = ΔE |r|² / (ħ²/2m), with r the dipole between its two states, read from VASP's file WAVEDER. It is added up over degenerate levels, for one spin. ħ²/2m is 3.810 eV Å². Here and below, physical constants are CODATA's. V1 is the highest filled band and C1 the lowest empty one. Here a transition counts as allowed if f reaches 0.05 along some axis, as forbidden if it stays under 0.001, and as weak in between. These are the lowest at the points of the further run, among those from at most the 11 highest filled bands to at most the 7 lowest empty ones, with r²SCAN+rVV10+U's own energies.

At (0, 0.333, 0):

| ΔE (eV) | Spin | From | To | r² along x, y, z (Å²) | f along x | f along y | f along z | Kind |
| --- | --- | --- | --- | --- | --- | --- | --- | --- |
| 3.029 | 1 | V1 (V d 53% and F p 46%) | C1 (V d 85% and F p 13%) | 0.0001, 0.0002, 0.0042 | 0.0000 | 0.0001 | 0.0033 | weak |
| 3.076 | 1 | V1 (V d 53% and F p 46%) | C2 (V d 86% and F p 13%) | 0.0002, 0.0000, 0.0013 | 0.0002 | 0.0000 | 0.0010 | weak |
| 3.156 | 1 | V2 (V d 60% and F p 39%) | C1 (V d 85% and F p 13%) | 0.0000, 0.0000, 0.0000 | 0.0000 | 0.0000 | 0.0000 | forbidden |
| 3.203 | 1 | V2 (V d 60% and F p 39%) | C2 (V d 86% and F p 13%) | 0.0001, 0.0001, 0.0004 | 0.0001 | 0.0001 | 0.0003 | forbidden |
| 3.298 | 1 | V3 (V d 61% and F p 38%) | C1 (V d 85% and F p 13%) | 0.0006, 0.0107, 0.0000 | 0.0005 | 0.0092 | 0.0000 | weak |
| 3.345 | 1 | V3 (V d 61% and F p 38%) | C2 (V d 86% and F p 13%) | 0.0000, 0.0054, 0.0000 | 0.0000 | 0.0048 | 0.0000 | weak |
| 3.422 | 1 | V1 (V d 53% and F p 46%) | C3 (V d 85% and F p 14%) | 0.0004, 0.0001, 0.0001 | 0.0003 | 0.0001 | 0.0001 | forbidden |
| 3.470 | 1 | V1 (V d 53% and F p 46%) | C4 (V d 84% and F p 15%) | 0.0001, 0.0001, 0.0007 | 0.0001 | 0.0001 | 0.0006 | forbidden |
| 3.549 | 1 | V2 (V d 60% and F p 39%) | C3 (V d 85% and F p 14%) | 0.0003, 0.0120, 0.0026 | 0.0003 | 0.0112 | 0.0024 | weak |
| 3.586 | 1 | V4 (V d 57% and F p 42%) | C1 (V d 85% and F p 13%) | 0.0022, 0.0005, 0.0000 | 0.0021 | 0.0005 | 0.0000 | weak |
| 3.597 | 1 | V2 (V d 60% and F p 39%) | C4 (V d 84% and F p 15%) | 0.0000, 0.0009, 0.0004 | 0.0000 | 0.0008 | 0.0004 | forbidden |
| 3.612 | 1 | V1 (V d 53% and F p 46%) | C5 (V d 85% and F p 14%) | 0.0000, 0.0005, 0.0001 | 0.0000 | 0.0005 | 0.0001 | forbidden |

At (0.4, 0.333, 0.333):

| ΔE (eV) | Spin | From | To | r² along x, y, z (Å²) | f along x | f along y | f along z | Kind |
| --- | --- | --- | --- | --- | --- | --- | --- | --- |
| 3.045 | 1 | V1 (V d 53% and F p 47%) | C1 (V d 85% and F p 14%) | 0.0001, 0.0000, 0.0007 | 0.0001 | 0.0000 | 0.0005 | forbidden |
| 3.146 | 1 | V1 (V d 53% and F p 47%) | C2 (V d 83% and F p 15%) | 0.0001, 0.0001, 0.0028 | 0.0000 | 0.0001 | 0.0023 | weak |
| 3.182 | 1 | V2 (V d 60% and F p 39%) | C1 (V d 85% and F p 14%) | 0.0000, 0.0000, 0.0002 | 0.0000 | 0.0000 | 0.0001 | forbidden |
| 3.284 | 1 | V2 (V d 60% and F p 39%) | C2 (V d 83% and F p 15%) | 0.0002, 0.0002, 0.0024 | 0.0002 | 0.0002 | 0.0021 | weak |
| 3.294 | 1 | V3 (V d 60% and F p 39%) | C1 (V d 85% and F p 14%) | 0.0005, 0.0142, 0.0000 | 0.0005 | 0.0123 | 0.0000 | weak |
| 3.396 | 1 | V3 (V d 60% and F p 39%) | C2 (V d 83% and F p 15%) | 0.0000, 0.0006, 0.0000 | 0.0000 | 0.0006 | 0.0000 | forbidden |
| 3.418 | 1 | V1 (V d 53% and F p 47%) | C3 (V d 86% and F p 14%) | 0.0002, 0.0004, 0.0000 | 0.0002 | 0.0004 | 0.0000 | forbidden |
| 3.462 | 1 | V1 (V d 53% and F p 47%) | C4 (V d 84% and F p 15%) | 0.0001, 0.0001, 0.0012 | 0.0001 | 0.0001 | 0.0011 | weak |
| 3.555 | 1 | V2 (V d 60% and F p 39%) | C3 (V d 86% and F p 14%) | 0.0017, 0.0042, 0.0014 | 0.0016 | 0.0039 | 0.0014 | weak |
| 3.599 | 1 | V2 (V d 60% and F p 39%) | C4 (V d 84% and F p 15%) | 0.0001, 0.0002, 0.0001 | 0.0001 | 0.0002 | 0.0001 | forbidden |
| 3.601 | 2 | V1 (V d 58% and F p 41%) | C1 (V d 85% and F p 14%) | 0.0006, 0.0002, 0.0004 | 0.0006 | 0.0001 | 0.0004 | forbidden |
| 3.633 | 1 | V1 (V d 53% and F p 47%) | C5 (V d 85% and F p 15%) | 0.0001, 0.0021, 0.0009 | 0.0001 | 0.0020 | 0.0009 | weak |

At Γ:

| ΔE (eV) | Spin | From | To | r² along x, y, z (Å²) | f along x | f along y | f along z | Kind |
| --- | --- | --- | --- | --- | --- | --- | --- | --- |
| 3.046 | 1 | V1 (V d 54% and F p 46%) | C1 (V d 85% and F p 13%) | 0.0000, 0.0000, 0.0051 | 0.0000 | 0.0000 | 0.0041 | weak |
| 3.091 | 1 | V1 (V d 54% and F p 46%) | C2 (V d 86% and F p 13%) | 0.0003, 0.0000, 0.0008 | 0.0002 | 0.0000 | 0.0006 | forbidden |
| 3.158 | 1 | V2 (V d 60% and F p 39%) | C1 (V d 85% and F p 13%) | 0.0000, 0.0000, 0.0000 | 0.0000 | 0.0000 | 0.0000 | forbidden |
| 3.204 | 1 | V2 (V d 60% and F p 39%) | C2 (V d 86% and F p 13%) | 0.0001, 0.0001, 0.0002 | 0.0000 | 0.0001 | 0.0002 | forbidden |
| 3.308 | 1 | V3 (V d 62% and F p 38%) | C1 (V d 85% and F p 13%) | 0.0003, 0.0125, 0.0000 | 0.0003 | 0.0109 | 0.0000 | weak |
| 3.353 | 1 | V3 (V d 62% and F p 38%) | C2 (V d 86% and F p 13%) | 0.0001, 0.0053, 0.0000 | 0.0001 | 0.0047 | 0.0000 | weak |
| 3.438 | 1 | V1 (V d 54% and F p 46%) | C3 (V d 85% and F p 14%) | 0.0004, 0.0005, 0.0000 | 0.0004 | 0.0004 | 0.0000 | forbidden |
| 3.478 | 1 | V1 (V d 54% and F p 46%) | C4 (V d 85% and F p 14%) | 0.0002, 0.0000, 0.0012 | 0.0001 | 0.0000 | 0.0010 | weak |
| 3.550 | 1 | V2 (V d 60% and F p 39%) | C3 (V d 85% and F p 14%) | 0.0003, 0.0132, 0.0028 | 0.0003 | 0.0123 | 0.0026 | weak |
| 3.590 | 1 | V2 (V d 60% and F p 39%) | C4 (V d 85% and F p 14%) | 0.0000, 0.0006, 0.0000 | 0.0000 | 0.0006 | 0.0000 | forbidden |
| 3.595 | 1 | V4 (V d 57% and F p 41%) | C1 (V d 85% and F p 13%) | 0.0030, 0.0002, 0.0000 | 0.0029 | 0.0002 | 0.0000 | weak |
| 3.624 | 1 | V1 (V d 54% and F p 46%) | C5 (V d 85% and F p 14%) | 0.0000, 0.0000, 0.0000 | 0.0000 | 0.0000 | 0.0000 | forbidden |

The lowest transition, at (0, 0.333, 0), goes from V d 53% and F p 46% to V d 85% and F p 13%. It is weak, with f = 0.003 along z. None of the transitions listed is allowed.

#### The spectrum

These are rows of VASP's imaginary part, every 0.1 eV and then every 0.5, on the 5×3×2 mesh, from just under the gap, before any shift.

```
  frequency dependent IMAGINARY DIELECTRIC FUNCTION (independent particle, no local field effects) density-density
     E(ev)      X         Y         Z
    2.800000    0.000001    0.000007    0.000046
    2.900000    0.000074    0.000305    0.002172
    3.000000    0.000715    0.001966    0.016432
    3.100000    0.001551    0.004033    0.028030
    3.200000    0.002536    0.036684    0.019676
    3.300000    0.004758    0.108509    0.009657
    3.400000    0.004945    0.058489    0.007046
    3.500000    0.014351    0.052466    0.018464
    3.600000    0.039793    0.061836    0.027872
    3.700000    0.061357    0.032253    0.026055
    3.800000    0.054057    0.025824    0.021390
    3.900000    0.028794    0.027106    0.018723
    4.000000    0.027618    0.028548    0.020330
    4.100000    0.025686    0.017422    0.021420
    4.200000    0.020822    0.020461    0.035445
    4.300000    0.018117    0.040715    0.072402
    4.400000    0.035305    0.062959    0.114358
    4.500000    0.065743    0.084977    0.163827
    4.600000    0.110281    0.128288    0.197721
    4.700000    0.234029    0.248905    0.222783
    4.800000    0.537583    0.374379    0.344337
    4.900000    0.805129    0.492672    0.574206
    5.000000    1.005319    0.706551    0.840847
    5.100000    1.240001    0.984447    1.238337
    5.200000    1.405706    1.262810    1.650581
    5.300000    1.567260    1.319301    1.807831
    5.400000    1.845191    1.301854    1.766442
    5.500000    1.972581    1.486038    1.884132
    5.600000    2.097150    1.605265    2.136552
    5.700000    2.078103    1.660858    2.199395
    5.800000    2.010881    1.635235    1.883749
    5.900000    2.040460    1.598392    1.731189
    6.000000    1.993202    1.521866    1.737650
    6.100000    1.870532    1.430099    1.822372
    6.200000    1.851977    1.339768    1.856033
    6.300000    1.909830    1.479065    1.903869
    6.400000    1.900122    1.569962    1.902505
    6.500000    1.740362    1.400733    1.764495
    6.600000    1.621021    1.292279    1.564210
    6.700000    1.598310    1.382740    1.410725
    6.800000    1.676837    1.417212    1.370419
    6.900000    1.574575    1.477226    1.322467
    7.000000    1.343172    1.511285    1.304580
    7.100000    1.210802    1.485607    1.429551
    7.200000    1.231500    1.503249    1.592758
    7.300000    1.337720    1.617732    1.778430
    7.400000    1.458530    1.701118    1.858944
    7.500000    1.550182    1.617763    1.744309
    7.600000    1.697184    1.669081    1.743531
    7.700000    1.809876    1.780259    1.768495
    7.800000    1.937914    1.844629    1.959383
    7.900000    1.927790    1.985159    2.090431
    8.000000    1.902055    2.130609    1.881058
    8.100000    2.009186    2.135389    1.851669
    8.200000    2.262374    2.177021    2.094827
    8.300000    2.494613    2.418163    2.300742
    8.400000    2.719464    2.597180    2.378040
    8.500000    2.884391    2.676231    2.432788
    8.600000    2.863574    2.611639    2.590276
    8.700000    2.634224    2.234028    2.712032
    8.800000    2.446398    1.996989    2.716620
    8.900000    2.204738    1.915086    2.472958
    9.000000    2.020728    1.919785    2.204229
    9.100000    2.058881    1.897986    2.012067
    9.200000    2.230502    1.882177    1.884210
    9.300000    2.371093    1.936965    1.830361
    9.400000    2.269441    2.141725    1.823955
    9.500000    2.184787    2.133887    1.930871
    9.600000    2.263244    2.044169    2.148270
    9.700000    2.331547    1.989592    2.188179
    9.800000    2.138372    1.782282    1.972175
    9.900000    1.771156    1.618488    1.769729
   10.000000    1.621755    1.530993    1.587907
   10.100000    1.428018    1.353369    1.436043
   10.200000    1.139812    1.111512    1.316881
   10.300000    1.025984    1.013370    1.183751
   10.400000    0.979639    0.997667    1.032703
   10.500000    0.858822    0.944825    0.835414
   10.600000    0.713840    0.776877    0.718968
   10.700000    0.612485    0.644061    0.674336
   10.800000    0.550463    0.574716    0.642410
   10.900000    0.528117    0.635495    0.632036
   11.000000    0.555830    0.738179    0.646926
   11.100000    0.617574    0.692281    0.679534
   11.200000    0.677796    0.672763    0.689883
   11.300000    0.705183    0.723911    0.711543
   11.400000    0.744592    0.766144    0.683988
   11.500000    0.810573    0.813259    0.655658
   11.600000    0.846612    0.780224    0.705604
   11.700000    0.863290    0.828703    0.790766
   11.800000    0.942420    0.897744    0.869128
   11.900000    0.996079    0.955658    0.900885
   12.000000    0.978842    0.987607    0.914146
   12.100000    0.967922    0.983963    0.943249
   12.200000    0.988794    0.979193    0.942257
   12.300000    0.924447    1.024792    0.952122
   12.400000    0.962608    1.116634    0.978271
   12.500000    1.010072    1.149309    0.982023
   12.600000    0.961423    1.132734    1.021925
   12.700000    0.946877    1.107525    1.050068
   12.800000    0.962605    1.077998    1.098766
   12.900000    0.939641    1.100415    1.133589
   13.000000    0.925961    1.122691    1.096174
   13.500000    0.826720    0.965232    0.882986
   14.000000    0.830896    0.967195    0.888897
   14.500000    0.762622    0.935788    0.948940
   15.000000    0.791685    0.832760    0.858293
   15.500000    0.708798    0.730213    0.814539
   16.000000    0.666043    0.631997    0.732584
   16.500000    0.644499    0.618533    0.647357
   17.000000    0.648837    0.677706    0.627863
   17.500000    0.692146    0.747402    0.692722
   18.000000    0.712441    0.739499    0.693639
   18.500000    0.751706    0.793506    0.733399
   19.000000    0.764858    0.804845    0.776264
   19.500000    0.783804    0.803874    0.809983
   20.000000    0.795514    0.844199    0.853686
   20.500000    0.833247    0.892364    0.880700
   21.000000    0.780201    0.786031    0.849163
   21.500000    0.811146    0.861873    0.861321
   22.000000    0.951242    0.907686    0.913654
   22.500000    1.139597    0.962845    0.933911
   23.000000    1.680185    1.251699    1.200219
   23.500000    2.382655    1.914001    1.780658
   24.000000    1.572512    1.659945    1.539673
   24.500000    2.728622    2.767966    2.808812
```

Every transition under 30 eV was moved up by the 0.036 eV that brings the gap to HSE06's, with its dipole kept, and ε₁ was found again. That takes the mean static permittivity from 2.54 to 2.54, with principal values from 2.42 to 2.68.

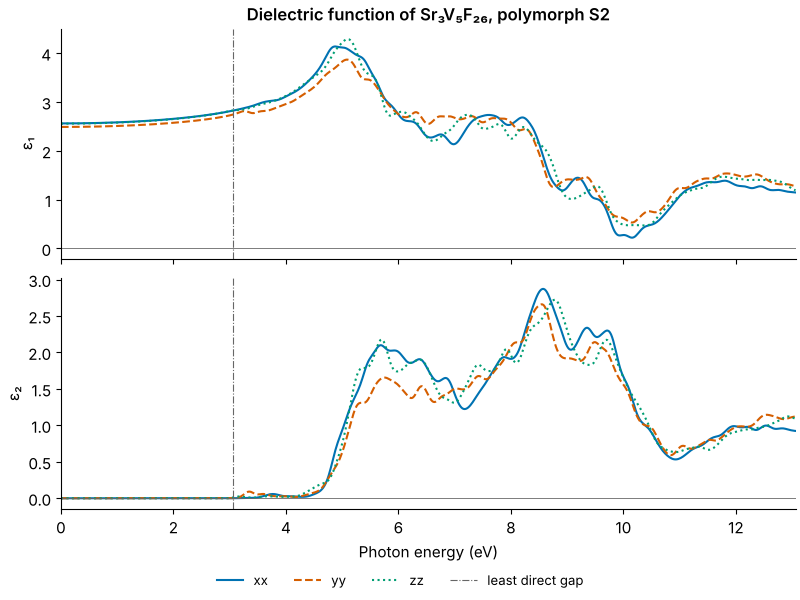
The real (top) and imaginary (bottom) diagonal parts of the dielectric tensor from independent transitions in r²SCAN+rVV10+U, moved up by 0.04 eV to HSE06's gap, smoothed by 0.05 eV.

The table gives the tensor that results, in the axes above, each value as a mean over 0.02 eV. The complex index is n + ik = √ε, the absorption coefficient is α = 4πk/λ, and the reflectance face on is |(√ε − 1)/(√ε + 1)|². In the table n, k and α are those of the mean of the tensor's diagonal, and R is the mean over its three principal polarisations.

| Energy (eV) | ε₁ xx | ε₁ yy | ε₁ zz | ε₁ xy | ε₁ xz | ε₁ yz | ε₂ xx | ε₂ yy | ε₂ zz | ε₂ xy | ε₂ xz | ε₂ yz | n | k | α (1/µm) | R (%) |
| --- | --- | --- | --- | --- | --- | --- | --- | --- | --- | --- | --- | --- | --- | --- | --- | --- |
| 0.0 | 2.56 | 2.49 | 2.56 | -0.09 | 0.06 | -0.07 | 0.00 | 0.00 | 0.00 | 0.00 | 0.00 | 0.00 | 1.592 | 0.000 | 0.00 | 5.2 |
| 0.5 | 2.57 | 2.49 | 2.56 | -0.09 | 0.06 | -0.07 | 0.00 | 0.00 | 0.00 | 0.00 | 0.00 | 0.00 | 1.594 | 0.000 | 0.00 | 5.2 |
| 1.0 | 2.58 | 2.51 | 2.58 | -0.09 | 0.06 | -0.07 | 0.00 | 0.00 | 0.00 | 0.00 | 0.00 | 0.00 | 1.599 | 0.000 | 0.00 | 5.3 |
| 1.5 | 2.61 | 2.53 | 2.61 | -0.09 | 0.06 | -0.07 | 0.00 | 0.00 | 0.00 | 0.00 | 0.00 | 0.00 | 1.607 | 0.000 | 0.00 | 5.4 |
| 2.0 | 2.65 | 2.57 | 2.65 | -0.10 | 0.07 | -0.08 | 0.00 | 0.00 | 0.00 | 0.00 | 0.00 | 0.00 | 1.620 | 0.000 | 0.00 | 5.6 |
| 2.1 | 2.67 | 2.58 | 2.66 | -0.10 | 0.07 | -0.08 | 0.00 | 0.00 | 0.00 | 0.00 | 0.00 | 0.00 | 1.624 | 0.000 | 0.00 | 5.6 |
| 2.2 | 2.68 | 2.59 | 2.67 | -0.10 | 0.07 | -0.08 | 0.00 | 0.00 | 0.00 | 0.00 | 0.00 | 0.00 | 1.627 | 0.000 | 0.00 | 5.7 |
| 2.3 | 2.69 | 2.61 | 2.68 | -0.10 | 0.07 | -0.08 | 0.00 | 0.00 | 0.00 | 0.00 | 0.00 | 0.00 | 1.631 | 0.000 | 0.00 | 5.7 |
| 2.4 | 2.70 | 2.62 | 2.70 | -0.10 | 0.07 | -0.08 | 0.00 | 0.00 | 0.00 | 0.00 | 0.00 | 0.00 | 1.635 | 0.000 | 0.00 | 5.8 |
| 2.5 | 2.72 | 2.63 | 2.71 | -0.10 | 0.07 | -0.08 | 0.00 | 0.00 | 0.00 | 0.00 | 0.00 | 0.00 | 1.639 | 0.000 | 0.00 | 5.9 |
| 2.6 | 2.73 | 2.65 | 2.73 | -0.11 | 0.07 | -0.08 | 0.00 | 0.00 | 0.00 | 0.00 | 0.00 | 0.00 | 1.644 | 0.000 | 0.00 | 5.9 |
| 2.7 | 2.75 | 2.66 | 2.75 | -0.11 | 0.08 | -0.09 | 0.00 | 0.00 | 0.00 | 0.00 | 0.00 | 0.00 | 1.649 | 0.000 | 0.00 | 6.0 |
| 2.8 | 2.77 | 2.68 | 2.77 | -0.11 | 0.08 | -0.09 | 0.00 | 0.00 | 0.00 | 0.00 | 0.00 | 0.00 | 1.655 | 0.000 | 0.00 | 6.1 |
| 2.9 | 2.79 | 2.70 | 2.79 | -0.11 | 0.08 | -0.09 | 0.00 | 0.00 | 0.00 | 0.00 | 0.00 | 0.00 | 1.661 | 0.000 | 0.00 | 6.2 |
| 3.0 | 2.81 | 2.72 | 2.82 | -0.11 | 0.08 | -0.09 | 0.00 | 0.00 | 0.00 | 0.00 | 0.00 | 0.00 | 1.668 | 0.000 | 0.00 | 6.3 |
| 3.1 | 2.83 | 2.75 | 2.83 | -0.11 | 0.09 | -0.09 | 0.00 | 0.00 | 0.03 | 0.00 | 0.00 | 0.00 | 1.675 | 0.003 | 0.10 | 6.4 |
| 3.2 | 2.86 | 2.80 | 2.84 | -0.11 | 0.09 | -0.09 | 0.00 | 0.02 | 0.02 | 0.00 | 0.00 | 0.00 | 1.683 | 0.004 | 0.14 | 6.5 |
| 3.3 | 2.89 | 2.82 | 2.86 | -0.12 | 0.09 | -0.09 | 0.00 | 0.09 | 0.01 | 0.02 | 0.00 | 0.01 | 1.690 | 0.011 | 0.35 | 6.6 |
| 3.4 | 2.92 | 2.76 | 2.89 | -0.14 | 0.09 | -0.10 | 0.00 | 0.09 | 0.01 | 0.01 | 0.00 | 0.00 | 1.690 | 0.009 | 0.33 | 6.6 |
| 3.5 | 2.96 | 2.80 | 2.93 | -0.14 | 0.10 | -0.10 | 0.01 | 0.04 | 0.01 | 0.00 | 0.00 | 0.01 | 1.702 | 0.006 | 0.23 | 6.7 |
| 3.6 | 3.00 | 2.82 | 2.96 | -0.14 | 0.10 | -0.12 | 0.03 | 0.07 | 0.03 | 0.00 | 0.01 | 0.02 | 1.710 | 0.012 | 0.43 | 6.9 |
| 3.7 | 3.02 | 2.83 | 2.99 | -0.14 | 0.11 | -0.13 | 0.05 | 0.04 | 0.03 | -0.01 | 0.01 | 0.00 | 1.716 | 0.012 | 0.44 | 6.9 |
| 3.8 | 3.03 | 2.87 | 3.02 | -0.14 | 0.10 | -0.13 | 0.06 | 0.03 | 0.02 | -0.01 | 0.02 | 0.00 | 1.725 | 0.011 | 0.41 | 7.1 |
| 3.9 | 3.05 | 2.91 | 3.07 | -0.14 | 0.10 | -0.13 | 0.04 | 0.03 | 0.02 | -0.01 | 0.02 | -0.01 | 1.736 | 0.008 | 0.32 | 7.2 |
| 4.0 | 3.11 | 2.96 | 3.12 | -0.14 | 0.10 | -0.12 | 0.03 | 0.03 | 0.02 | -0.01 | 0.01 | 0.00 | 1.751 | 0.007 | 0.29 | 7.4 |
| 4.1 | 3.17 | 3.00 | 3.18 | -0.14 | 0.10 | -0.13 | 0.03 | 0.02 | 0.02 | -0.01 | 0.01 | 0.00 | 1.765 | 0.007 | 0.28 | 7.7 |
| 4.2 | 3.23 | 3.07 | 3.26 | -0.15 | 0.11 | -0.14 | 0.02 | 0.02 | 0.03 | 0.00 | 0.01 | 0.00 | 1.786 | 0.006 | 0.25 | 7.9 |
| 4.3 | 3.32 | 3.14 | 3.35 | -0.16 | 0.12 | -0.15 | 0.02 | 0.03 | 0.06 | 0.00 | 0.01 | 0.02 | 1.809 | 0.010 | 0.44 | 8.3 |
| 4.4 | 3.43 | 3.22 | 3.43 | -0.16 | 0.12 | -0.18 | 0.03 | 0.05 | 0.10 | 0.00 | 0.01 | 0.02 | 1.833 | 0.016 | 0.74 | 8.6 |
| 4.5 | 3.54 | 3.30 | 3.51 | -0.16 | 0.13 | -0.20 | 0.06 | 0.08 | 0.15 | 0.00 | 0.01 | 0.01 | 1.858 | 0.025 | 1.14 | 9.0 |
| 4.6 | 3.69 | 3.42 | 3.59 | -0.16 | 0.13 | -0.24 | 0.09 | 0.11 | 0.19 | 0.01 | 0.01 | 0.00 | 1.889 | 0.034 | 1.57 | 9.5 |
| 4.7 | 3.90 | 3.55 | 3.71 | -0.17 | 0.12 | -0.27 | 0.17 | 0.20 | 0.21 | 0.04 | 0.00 | -0.04 | 1.929 | 0.051 | 2.41 | 10.1 |
| 4.8 | 4.12 | 3.64 | 3.91 | -0.20 | 0.13 | -0.28 | 0.41 | 0.33 | 0.28 | 0.08 | -0.04 | -0.09 | 1.974 | 0.086 | 4.18 | 10.8 |
| 4.9 | 4.14 | 3.72 | 4.09 | -0.28 | 0.19 | -0.28 | 0.73 | 0.44 | 0.49 | 0.09 | -0.08 | -0.14 | 2.001 | 0.139 | 6.92 | 11.3 |
| 5.0 | 4.12 | 3.84 | 4.22 | -0.32 | 0.25 | -0.26 | 0.92 | 0.62 | 0.73 | 0.07 | -0.09 | -0.20 | 2.023 | 0.187 | 9.47 | 11.8 |
| 5.1 | 4.09 | 3.88 | 4.31 | -0.39 | 0.39 | -0.22 | 1.16 | 0.88 | 1.09 | 0.07 | -0.10 | -0.21 | 2.040 | 0.256 | 13.22 | 12.3 |
| 5.2 | 4.00 | 3.80 | 4.21 | -0.49 | 0.55 | -0.20 | 1.35 | 1.17 | 1.51 | 0.06 | 0.05 | -0.26 | 2.028 | 0.332 | 17.49 | 12.5 |
| 5.3 | 3.94 | 3.55 | 3.87 | -0.65 | 0.56 | -0.09 | 1.50 | 1.33 | 1.79 | -0.06 | 0.31 | -0.25 | 1.984 | 0.388 | 20.84 | 12.3 |
| 5.4 | 3.88 | 3.45 | 3.61 | -0.71 | 0.42 | -0.13 | 1.75 | 1.29 | 1.78 | -0.30 | 0.51 | -0.17 | 1.953 | 0.412 | 22.53 | 12.0 |
| 5.5 | 3.63 | 3.47 | 3.56 | -0.60 | 0.18 | -0.18 | 1.94 | 1.41 | 1.81 | -0.54 | 0.61 | -0.23 | 1.936 | 0.443 | 24.71 | 12.1 |
| 5.6 | 3.46 | 3.34 | 3.48 | -0.35 | -0.07 | -0.12 | 2.04 | 1.57 | 2.03 | -0.69 | 0.52 | -0.28 | 1.915 | 0.491 | 27.87 | 12.4 |
| 5.7 | 3.17 | 3.16 | 3.11 | -0.12 | -0.16 | -0.10 | 2.12 | 1.65 | 2.24 | -0.61 | 0.31 | -0.27 | 1.855 | 0.540 | 31.22 | 12.2 |
| 5.8 | 3.00 | 2.97 | 2.71 | -0.03 | -0.12 | -0.06 | 2.02 | 1.65 | 2.01 | -0.47 | 0.13 | -0.28 | 1.782 | 0.532 | 31.29 | 11.2 |
| 5.9 | 2.91 | 2.85 | 2.73 | -0.04 | 0.07 | -0.05 | 2.03 | 1.60 | 1.75 | -0.38 | 0.03 | -0.29 | 1.758 | 0.510 | 30.51 | 10.7 |
| 6.0 | 2.74 | 2.74 | 2.79 | -0.06 | 0.21 | 0.02 | 2.02 | 1.56 | 1.73 | -0.32 | 0.15 | -0.32 | 1.737 | 0.510 | 31.01 | 10.4 |
| 6.1 | 2.61 | 2.69 | 2.81 | -0.15 | 0.24 | 0.07 | 1.91 | 1.46 | 1.79 | -0.32 | 0.25 | -0.24 | 1.719 | 0.500 | 30.94 | 10.0 |
| 6.2 | 2.61 | 2.70 | 2.71 | -0.20 | 0.24 | 0.03 | 1.84 | 1.36 | 1.86 | -0.40 | 0.38 | -0.23 | 1.708 | 0.495 | 31.10 | 9.8 |
| 6.3 | 2.59 | 2.82 | 2.63 | -0.18 | 0.13 | 0.09 | 1.88 | 1.40 | 1.88 | -0.52 | 0.54 | -0.27 | 1.713 | 0.502 | 32.08 | 10.1 |
| 6.4 | 2.44 | 2.71 | 2.46 | -0.06 | -0.06 | 0.17 | 1.92 | 1.57 | 1.92 | -0.64 | 0.55 | -0.17 | 1.681 | 0.537 | 34.82 | 10.3 |
| 6.5 | 2.28 | 2.53 | 2.29 | 0.14 | -0.16 | 0.07 | 1.80 | 1.47 | 1.82 | -0.64 | 0.49 | -0.05 | 1.625 | 0.523 | 34.43 | 9.8 |
| 6.6 | 2.27 | 2.58 | 2.19 | 0.27 | -0.27 | -0.03 | 1.66 | 1.31 | 1.64 | -0.54 | 0.43 | -0.10 | 1.604 | 0.478 | 32.01 | 9.1 |
| 6.7 | 2.33 | 2.72 | 2.23 | 0.34 | -0.32 | -0.05 | 1.59 | 1.34 | 1.45 | -0.38 | 0.28 | -0.17 | 1.621 | 0.451 | 30.59 | 8.8 |
| 6.8 | 2.34 | 2.70 | 2.34 | 0.27 | -0.27 | -0.01 | 1.65 | 1.42 | 1.37 | -0.29 | 0.19 | -0.26 | 1.632 | 0.453 | 31.21 | 8.8 |
| 6.9 | 2.18 | 2.72 | 2.40 | 0.26 | -0.19 | 0.06 | 1.64 | 1.44 | 1.35 | -0.28 | 0.16 | -0.31 | 1.625 | 0.455 | 31.84 | 8.8 |
| 7.0 | 2.11 | 2.67 | 2.53 | 0.27 | -0.19 | 0.21 | 1.42 | 1.51 | 1.29 | -0.24 | 0.21 | -0.34 | 1.621 | 0.435 | 30.84 | 8.5 |
| 7.1 | 2.25 | 2.64 | 2.68 | 0.29 | -0.23 | 0.37 | 1.24 | 1.49 | 1.38 | -0.22 | 0.19 | -0.23 | 1.642 | 0.418 | 30.10 | 8.6 |
| 7.2 | 2.45 | 2.67 | 2.74 | 0.32 | -0.23 | 0.44 | 1.21 | 1.49 | 1.54 | -0.14 | 0.16 | -0.01 | 1.673 | 0.423 | 30.83 | 8.9 |
| 7.3 | 2.60 | 2.73 | 2.73 | 0.26 | -0.27 | 0.32 | 1.29 | 1.57 | 1.71 | -0.03 | 0.18 | 0.24 | 1.699 | 0.448 | 33.12 | 9.3 |
| 7.4 | 2.68 | 2.65 | 2.58 | 0.15 | -0.36 | 0.04 | 1.41 | 1.69 | 1.86 | -0.06 | 0.07 | 0.31 | 1.696 | 0.488 | 36.60 | 9.8 |
| 7.5 | 2.71 | 2.56 | 2.43 | 0.18 | -0.26 | -0.11 | 1.52 | 1.65 | 1.78 | -0.12 | -0.05 | 0.12 | 1.676 | 0.492 | 37.42 | 9.6 |
| 7.6 | 2.74 | 2.64 | 2.46 | 0.23 | -0.20 | -0.05 | 1.64 | 1.63 | 1.74 | -0.07 | -0.06 | 0.03 | 1.691 | 0.494 | 38.01 | 9.7 |
| 7.7 | 2.72 | 2.68 | 2.50 | 0.20 | -0.11 | -0.04 | 1.76 | 1.74 | 1.75 | -0.02 | -0.07 | 0.04 | 1.702 | 0.515 | 40.16 | 10.0 |
| 7.8 | 2.67 | 2.66 | 2.58 | 0.20 | -0.07 | -0.04 | 1.91 | 1.82 | 1.88 | 0.01 | -0.01 | 0.03 | 1.712 | 0.545 | 43.12 | 10.5 |
| 7.9 | 2.53 | 2.67 | 2.43 | 0.19 | -0.07 | -0.04 | 1.95 | 1.93 | 2.08 | 0.09 | 0.02 | 0.08 | 1.698 | 0.585 | 46.80 | 10.9 |
| 8.0 | 2.53 | 2.59 | 2.20 | 0.10 | -0.07 | -0.12 | 1.90 | 2.09 | 1.97 | 0.20 | 0.02 | 0.14 | 1.672 | 0.594 | 48.16 | 10.8 |
| 8.1 | 2.62 | 2.43 | 2.34 | -0.10 | -0.02 | -0.29 | 1.95 | 2.15 | 1.82 | 0.22 | 0.04 | 0.12 | 1.676 | 0.589 | 48.32 | 10.8 |
| 8.2 | 2.71 | 2.43 | 2.51 | -0.29 | -0.03 | -0.45 | 2.15 | 2.12 | 1.98 | 0.08 | 0.13 | -0.04 | 1.709 | 0.610 | 50.69 | 11.5 |
| 8.3 | 2.62 | 2.46 | 2.44 | -0.33 | -0.10 | -0.45 | 2.43 | 2.33 | 2.25 | -0.19 | 0.16 | -0.32 | 1.723 | 0.678 | 57.01 | 12.5 |
| 8.4 | 2.46 | 2.25 | 2.26 | -0.16 | -0.14 | -0.27 | 2.65 | 2.57 | 2.37 | -0.36 | 0.12 | -0.51 | 1.696 | 0.745 | 63.45 | 13.2 |
| 8.5 | 2.16 | 1.96 | 2.14 | -0.01 | -0.13 | -0.03 | 2.85 | 2.65 | 2.40 | -0.39 | 0.18 | -0.56 | 1.650 | 0.798 | 68.72 | 13.8 |
| 8.6 | 1.79 | 1.60 | 2.06 | 0.18 | -0.33 | 0.15 | 2.89 | 2.68 | 2.52 | -0.36 | 0.20 | -0.47 | 1.591 | 0.847 | 73.85 | 14.5 |
| 8.7 | 1.44 | 1.26 | 1.86 | 0.24 | -0.40 | 0.22 | 2.73 | 2.38 | 2.67 | -0.17 | -0.06 | -0.36 | 1.504 | 0.862 | 76.01 | 14.6 |
| 8.8 | 1.28 | 1.26 | 1.52 | 0.12 | -0.18 | 0.25 | 2.51 | 2.06 | 2.75 | -0.08 | -0.17 | -0.28 | 1.439 | 0.848 | 75.63 | 13.7 |
| 8.9 | 1.17 | 1.37 | 1.17 | 0.07 | -0.16 | 0.28 | 2.30 | 1.93 | 2.57 | -0.13 | -0.05 | -0.22 | 1.380 | 0.820 | 73.94 | 13.0 |
| 9.0 | 1.24 | 1.42 | 1.02 | 0.09 | -0.17 | 0.32 | 2.05 | 1.92 | 2.30 | -0.17 | -0.18 | -0.12 | 1.351 | 0.773 | 70.52 | 12.0 |
| 9.1 | 1.40 | 1.40 | 1.01 | 0.11 | 0.00 | 0.24 | 2.03 | 1.91 | 2.07 | -0.15 | -0.15 | 0.03 | 1.350 | 0.742 | 68.48 | 11.3 |
| 9.2 | 1.47 | 1.41 | 1.05 | 0.10 | 0.02 | 0.08 | 2.16 | 1.88 | 1.92 | -0.19 | -0.02 | 0.01 | 1.358 | 0.732 | 68.28 | 11.0 |
| 9.3 | 1.35 | 1.46 | 1.13 | 0.20 | -0.06 | 0.08 | 2.33 | 1.89 | 1.84 | -0.20 | 0.03 | -0.07 | 1.364 | 0.740 | 69.78 | 11.2 |
| 9.4 | 1.09 | 1.45 | 1.19 | 0.25 | -0.12 | 0.08 | 2.34 | 2.08 | 1.83 | -0.07 | -0.04 | -0.07 | 1.354 | 0.768 | 73.15 | 11.8 |
| 9.5 | 1.01 | 1.19 | 1.28 | 0.11 | -0.03 | 0.09 | 2.19 | 2.17 | 1.86 | 0.05 | -0.15 | -0.14 | 1.331 | 0.779 | 74.99 | 11.9 |
| 9.6 | 0.99 | 1.02 | 1.25 | -0.06 | 0.13 | 0.19 | 2.24 | 2.07 | 2.08 | -0.07 | -0.06 | -0.10 | 1.318 | 0.808 | 78.59 | 12.6 |
| 9.7 | 0.80 | 0.86 | 0.96 | -0.03 | 0.14 | 0.11 | 2.32 | 2.03 | 2.21 | -0.28 | 0.12 | 0.02 | 1.271 | 0.860 | 84.55 | 13.8 |
| 9.8 | 0.44 | 0.68 | 0.65 | 0.18 | 0.00 | 0.02 | 2.25 | 1.86 | 2.06 | -0.40 | 0.26 | -0.12 | 1.169 | 0.879 | 87.32 | 14.5 |
| 9.9 | 0.24 | 0.65 | 0.54 | 0.40 | -0.17 | 0.14 | 1.89 | 1.66 | 1.84 | -0.27 | 0.24 | -0.19 | 1.080 | 0.832 | 83.44 | 14.1 |
| 10.0 | 0.29 | 0.63 | 0.48 | 0.43 | -0.28 | 0.25 | 1.65 | 1.56 | 1.65 | -0.07 | 0.16 | -0.13 | 1.037 | 0.781 | 79.15 | 13.7 |
| 10.1 | 0.23 | 0.54 | 0.47 | 0.36 | -0.33 | 0.27 | 1.52 | 1.43 | 1.48 | 0.05 | 0.02 | -0.05 | 0.988 | 0.749 | 76.66 | 13.8 |
| 10.2 | 0.22 | 0.53 | 0.48 | 0.27 | -0.29 | 0.27 | 1.24 | 1.19 | 1.36 | 0.10 | -0.09 | 0.06 | 0.932 | 0.677 | 69.98 | 13.0 |
| 10.3 | 0.37 | 0.66 | 0.47 | 0.22 | -0.24 | 0.19 | 1.05 | 1.04 | 1.24 | 0.10 | -0.17 | 0.12 | 0.926 | 0.599 | 62.51 | 10.6 |
| 10.4 | 0.46 | 0.76 | 0.47 | 0.20 | -0.12 | 0.12 | 1.00 | 0.99 | 1.09 | 0.10 | -0.24 | 0.12 | 0.932 | 0.551 | 58.07 | 8.7 |
| 10.5 | 0.48 | 0.76 | 0.49 | 0.17 | -0.01 | 0.08 | 0.91 | 0.99 | 0.91 | 0.13 | -0.18 | 0.09 | 0.915 | 0.510 | 54.31 | 7.4 |
| 10.6 | 0.54 | 0.73 | 0.63 | 0.09 | 0.00 | 0.08 | 0.76 | 0.84 | 0.75 | 0.13 | -0.11 | 0.09 | 0.907 | 0.431 | 46.36 | 5.3 |
| 10.7 | 0.65 | 0.83 | 0.77 | 0.06 | 0.00 | 0.02 | 0.64 | 0.69 | 0.69 | 0.07 | -0.07 | 0.10 | 0.938 | 0.359 | 38.97 | 3.5 |
| 10.8 | 0.79 | 0.99 | 0.88 | 0.07 | -0.01 | 0.00 | 0.57 | 0.59 | 0.65 | 0.04 | -0.05 | 0.03 | 0.989 | 0.304 | 33.30 | 2.4 |
| 10.9 | 0.94 | 1.18 | 0.98 | 0.10 | -0.03 | 0.04 | 0.53 | 0.60 | 0.63 | 0.04 | -0.04 | 0.01 | 1.053 | 0.278 | 30.75 | 2.0 |
| 11.0 | 1.08 | 1.25 | 1.09 | 0.09 | -0.04 | 0.05 | 0.54 | 0.71 | 0.63 | 0.07 | -0.05 | 0.01 | 1.105 | 0.285 | 31.74 | 2.1 |
| 11.1 | 1.19 | 1.22 | 1.15 | 0.06 | -0.04 | 0.07 | 0.59 | 0.72 | 0.67 | 0.06 | -0.07 | 0.03 | 1.128 | 0.294 | 33.03 | 2.2 |
| 11.2 | 1.25 | 1.29 | 1.19 | 0.06 | -0.01 | 0.06 | 0.66 | 0.67 | 0.68 | 0.05 | -0.07 | 0.06 | 1.153 | 0.291 | 33.01 | 2.3 |
| 11.3 | 1.27 | 1.38 | 1.23 | 0.05 | 0.00 | 0.03 | 0.70 | 0.71 | 0.71 | 0.07 | -0.06 | 0.07 | 1.177 | 0.300 | 34.34 | 2.5 |
| 11.4 | 1.32 | 1.42 | 1.23 | 0.02 | 0.02 | -0.02 | 0.72 | 0.75 | 0.70 | 0.06 | -0.04 | 0.05 | 1.191 | 0.304 | 35.13 | 2.7 |
| 11.5 | 1.36 | 1.44 | 1.30 | 0.01 | 0.02 | -0.03 | 0.79 | 0.81 | 0.66 | 0.04 | -0.01 | -0.01 | 1.209 | 0.311 | 36.19 | 2.8 |
| 11.6 | 1.35 | 1.43 | 1.40 | 0.01 | -0.01 | 0.02 | 0.84 | 0.79 | 0.68 | 0.01 | 0.01 | -0.04 | 1.222 | 0.315 | 37.09 | 3.0 |
| 11.7 | 1.36 | 1.51 | 1.46 | 0.03 | -0.02 | 0.06 | 0.85 | 0.80 | 0.76 | 0.00 | 0.00 | -0.01 | 1.245 | 0.323 | 38.25 | 3.2 |
| 11.8 | 1.40 | 1.54 | 1.47 | 0.03 | -0.01 | 0.06 | 0.91 | 0.87 | 0.84 | 0.01 | -0.02 | 0.04 | 1.261 | 0.347 | 41.48 | 3.6 |
| 11.9 | 1.36 | 1.53 | 1.45 | 0.02 | -0.01 | 0.02 | 0.99 | 0.94 | 0.89 | -0.01 | 0.00 | 0.05 | 1.259 | 0.373 | 44.96 | 4.0 |
| 12.0 | 1.29 | 1.51 | 1.43 | 0.05 | 0.00 | -0.01 | 0.99 | 0.98 | 0.91 | -0.02 | 0.01 | 0.03 | 1.247 | 0.385 | 46.82 | 4.1 |
| 12.1 | 1.28 | 1.47 | 1.42 | 0.05 | 0.00 | 0.00 | 0.96 | 0.99 | 0.93 | -0.01 | 0.05 | 0.00 | 1.241 | 0.388 | 47.53 | 4.1 |
| 12.2 | 1.26 | 1.47 | 1.40 | 0.08 | -0.06 | 0.02 | 0.99 | 0.98 | 0.95 | -0.04 | 0.07 | 0.00 | 1.238 | 0.393 | 48.55 | 4.1 |
| 12.3 | 1.22 | 1.51 | 1.41 | 0.14 | -0.11 | 0.04 | 0.95 | 1.00 | 0.94 | 0.00 | 0.02 | 0.03 | 1.237 | 0.388 | 48.38 | 4.1 |
| 12.4 | 1.28 | 1.52 | 1.41 | 0.13 | -0.09 | 0.01 | 0.93 | 1.08 | 0.97 | 0.09 | -0.02 | 0.06 | 1.250 | 0.399 | 50.15 | 4.3 |
| 12.5 | 1.26 | 1.45 | 1.40 | 0.05 | -0.09 | -0.03 | 1.00 | 1.15 | 0.98 | 0.13 | -0.02 | 0.05 | 1.243 | 0.420 | 53.16 | 4.5 |
| 12.6 | 1.19 | 1.37 | 1.41 | -0.01 | -0.08 | -0.05 | 0.98 | 1.14 | 1.01 | 0.09 | -0.05 | 0.02 | 1.226 | 0.426 | 54.41 | 4.6 |
| 12.7 | 1.20 | 1.33 | 1.39 | -0.02 | -0.07 | -0.06 | 0.94 | 1.12 | 1.04 | 0.06 | -0.06 | -0.01 | 1.219 | 0.425 | 54.67 | 4.5 |
| 12.8 | 1.20 | 1.31 | 1.37 | -0.04 | -0.05 | -0.04 | 0.96 | 1.09 | 1.08 | 0.03 | -0.07 | -0.04 | 1.215 | 0.429 | 55.65 | 4.5 |
| 12.9 | 1.16 | 1.32 | 1.30 | -0.02 | -0.03 | -0.02 | 0.95 | 1.09 | 1.13 | -0.01 | -0.07 | -0.04 | 1.206 | 0.438 | 57.21 | 4.6 |
| 13.0 | 1.16 | 1.30 | 1.22 | 0.02 | -0.02 | 0.00 | 0.93 | 1.12 | 1.11 | 0.00 | -0.07 | -0.04 | 1.191 | 0.442 | 58.22 | 4.6 |
| 13.5 | 1.10 | 1.16 | 1.18 | -0.01 | -0.02 | -0.04 | 0.85 | 0.98 | 0.89 | -0.04 | -0.04 | 0.01 | 1.142 | 0.398 | 54.44 | 3.8 |
| 14.0 | 1.22 | 1.22 | 1.26 | 0.02 | -0.05 | 0.03 | 0.82 | 0.96 | 0.89 | -0.04 | -0.01 | -0.07 | 1.174 | 0.379 | 53.82 | 3.6 |
| 14.5 | 1.19 | 1.14 | 1.20 | 0.06 | -0.01 | 0.01 | 0.76 | 0.94 | 0.96 | -0.01 | -0.07 | -0.01 | 1.151 | 0.385 | 56.62 | 3.6 |
| 15.0 | 1.22 | 1.08 | 1.11 | 0.05 | 0.01 | 0.01 | 0.78 | 0.85 | 0.87 | 0.01 | -0.07 | -0.05 | 1.129 | 0.370 | 56.24 | 3.3 |
| 15.5 | 1.19 | 1.14 | 1.14 | -0.01 | 0.01 | 0.02 | 0.70 | 0.73 | 0.81 | -0.01 | 0.00 | -0.06 | 1.126 | 0.331 | 51.99 | 2.7 |
| 16.0 | 1.24 | 1.14 | 1.13 | 0.05 | -0.01 | 0.08 | 0.66 | 0.64 | 0.74 | -0.03 | -0.07 | -0.04 | 1.123 | 0.303 | 49.19 | 2.4 |
| 16.5 | 1.28 | 1.27 | 1.20 | 0.03 | 0.04 | 0.08 | 0.64 | 0.61 | 0.64 | -0.02 | -0.02 | 0.00 | 1.153 | 0.273 | 45.73 | 2.1 |
| 17.0 | 1.32 | 1.35 | 1.27 | 0.09 | 0.04 | 0.05 | 0.65 | 0.67 | 0.63 | 0.00 | 0.00 | -0.02 | 1.179 | 0.275 | 47.47 | 2.3 |
| 17.5 | 1.35 | 1.39 | 1.32 | 0.04 | 0.02 | 0.05 | 0.69 | 0.74 | 0.69 | 0.02 | 0.00 | -0.01 | 1.200 | 0.295 | 52.27 | 2.6 |
| 18.0 | 1.40 | 1.33 | 1.33 | 0.03 | 0.02 | 0.03 | 0.71 | 0.75 | 0.69 | 0.01 | -0.01 | 0.01 | 1.201 | 0.299 | 54.51 | 2.6 |
| 18.5 | 1.39 | 1.35 | 1.36 | 0.04 | 0.00 | 0.05 | 0.75 | 0.80 | 0.73 | 0.02 | 0.01 | 0.01 | 1.210 | 0.314 | 58.94 | 2.9 |
| 19.0 | 1.40 | 1.33 | 1.40 | 0.03 | 0.00 | 0.06 | 0.77 | 0.81 | 0.77 | 0.01 | 0.00 | 0.03 | 1.217 | 0.321 | 61.72 | 3.0 |
| 19.5 | 1.39 | 1.35 | 1.39 | 0.03 | 0.00 | 0.05 | 0.79 | 0.80 | 0.81 | 0.00 | -0.03 | 0.02 | 1.218 | 0.328 | 64.86 | 3.1 |
| 20.0 | 1.36 | 1.38 | 1.38 | 0.05 | 0.02 | 0.02 | 0.80 | 0.84 | 0.85 | 0.02 | -0.02 | 0.02 | 1.220 | 0.340 | 68.99 | 3.3 |
| 20.5 | 1.39 | 1.35 | 1.36 | 0.01 | 0.00 | 0.03 | 0.83 | 0.89 | 0.88 | 0.03 | 0.01 | 0.03 | 1.223 | 0.354 | 73.54 | 3.5 |
| 21.0 | 1.43 | 1.33 | 1.32 | 0.03 | 0.05 | 0.03 | 0.77 | 0.79 | 0.85 | 0.02 | -0.03 | 0.04 | 1.213 | 0.333 | 70.78 | 3.1 |
| 21.5 | 1.52 | 1.44 | 1.36 | 0.05 | 0.05 | 0.04 | 0.81 | 0.86 | 0.87 | 0.05 | -0.02 | 0.00 | 1.247 | 0.339 | 73.92 | 3.4 |
| 22.0 | 1.66 | 1.51 | 1.49 | 0.03 | 0.11 | 0.07 | 0.95 | 0.90 | 0.90 | 0.07 | 0.02 | 0.01 | 1.295 | 0.355 | 79.20 | 4.0 |
| 22.5 | 1.83 | 1.63 | 1.55 | -0.02 | 0.10 | 0.10 | 1.11 | 0.95 | 0.93 | 0.06 | 0.08 | 0.06 | 1.345 | 0.370 | 84.45 | 4.6 |
| 23.0 | 1.67 | 1.65 | 1.65 | -0.10 | -0.06 | 0.04 | 1.69 | 1.26 | 1.20 | 0.06 | 0.35 | 0.17 | 1.381 | 0.502 | 116.91 | 6.8 |
| 23.5 | 2.02 | 1.92 | 1.65 | -0.32 | -0.18 | -0.14 | 2.18 | 1.83 | 1.76 | 0.19 | 0.19 | 0.47 | 1.507 | 0.638 | 151.91 | 10.2 |
| 24.0 | 0.89 | 1.19 | 1.19 | -0.06 | -0.19 | -0.15 | 1.56 | 1.67 | 1.54 | -0.03 | 0.01 | 0.12 | 1.228 | 0.647 | 157.36 | 9.0 |
| 24.5 | 0.63 | 1.10 | 1.14 | 0.00 | -0.16 | -0.18 | 2.76 | 2.70 | 2.73 | -0.39 | -0.04 | -0.10 | 1.388 | 0.984 | 244.35 | 16.9 |
| 25.0 | -0.28 | -0.22 | 0.10 | 0.33 | -0.05 | -0.10 | 1.71 | 2.12 | 2.06 | 0.13 | -0.10 | -0.17 | 0.958 | 1.024 | 259.48 | 22.3 |

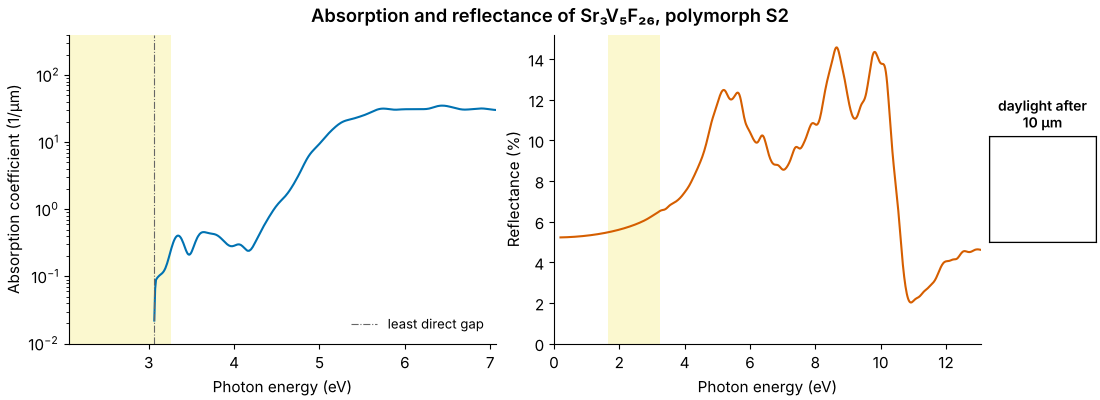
The absorption coefficient of the mean permittivity (left), and the reflectance face on as a mean over polarisations, smoothed by 0.05 eV (middle), moved up by 0.04 eV to HSE06's gap. Yellow marks the visible range. The square is the colour of daylight after 10 µm of the crystal, with no loss to reflection.

Daylight that has passed 10 µm of the crystal has the CIELAB coordinates L* 100, a* 0, b* 0, which is colourless. With no shift it has L* 100, a* 0, b* 0, which is colourless. Daylight and the eye are the CIE's standards, D65 and the observer of 1931. Excitons, which are left out, absorb below the gap, and so could colour it.

These are the most prominent peaks of the mean ε₂ between bands below 13 eV, after smoothing by 0.1 eV. The shares are those of the transitions within 0.25 eV of each, by the shells on which they start and end.

| Energy (eV) | ε₂ | Largest shares |
| --- | --- | --- |
| 5.72 | 1.92 | F p → V d 82% and F p → F p 13% |
| 8.58 | 2.63 | F p → V d 74% and F p → F p 15% |

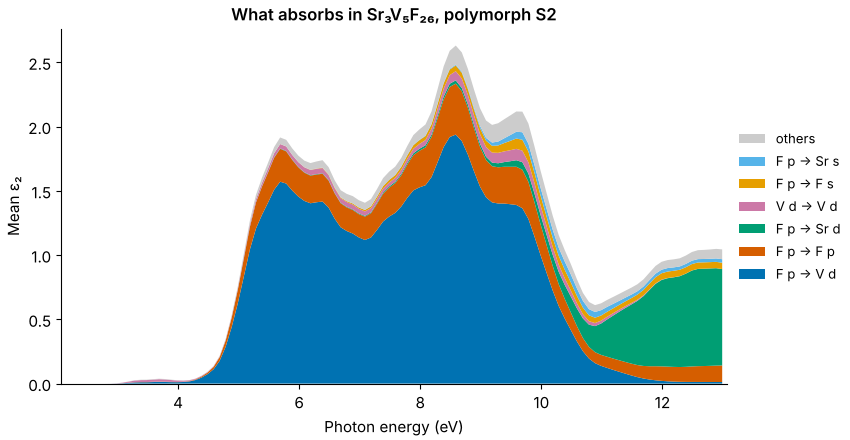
The mean ε₂, moved up by 0.04 eV to HSE06's gap, smoothed by 0.1 eV and split by the shells on which its transitions start and end. The shares are those at the coarser mesh's points, by the states' weights in the atoms' spheres.

#### Energy loss and films

A fast electron loses energy in proportion to −Im(1/ε), which peaks at a plasmon, where ε₁ passes through zero. A peak at which ε₁ stays far from zero comes from transitions between bands, and the main plasmon can lie above the range shown. Local fields, which are left out, move such peaks, and transitions above 30 eV count here only by their static part.

A free-standing film of thickness d passes the share |(1 − r²) e^(iδ) / (1 − r² e^(2iδ))|² of the light, with r = (√ε − 1)/(√ε + 1) and δ = 2π √ε d/λ. The table gives it in %, for the mean permittivity.

| Wavelength (nm) | 50 nm | 200 nm | 1000 nm |
| --- | --- | --- | --- |
| 193 | 16.1 | 0.1 | 0.0 |
| 248 | 53.4 | 11.7 | 0.0 |
| 355 | 75.7 | 93.3 | 63.6 |
| 405 | 78.9 | 81.4 | 86.2 |
| 486 | 83.1 | 82.5 | 88.6 |
| 589 | 87.1 | 97.5 | 79.8 |
| 656 | 89.1 | 100.0 | 98.8 |
| 1064 | 95.3 | 82.3 | 100.0 |
| 1550 | 97.7 | 82.1 | 99.2 |
| 2500 | 99.1 | 89.3 | 88.1 |

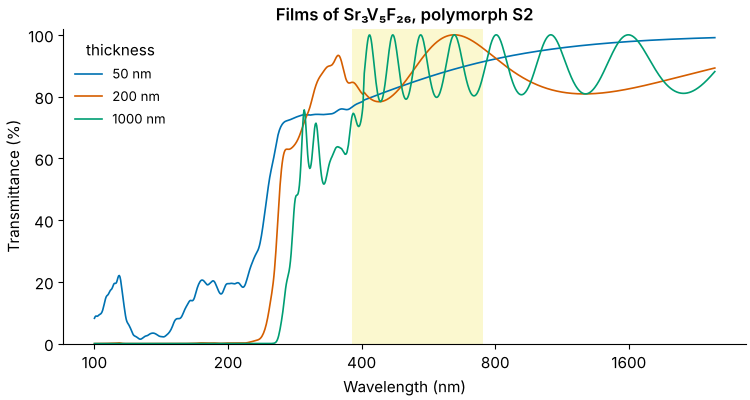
The transmittance of free-standing films of fine grains, with their interference fringes, moved up by 0.04 eV to HSE06's gap. Yellow marks the visible range.

#### Refractive index

Under the gap the principal indices are the roots of the tensor's eigenvalues, and the birefringence is the greatest less the least. The lattice's part, which lowers the index in the infrared, is left out.

| Wavelength (nm) | Least | Middle | Greatest | Mean | Birefringence |
| --- | --- | --- | --- | --- | --- |
| 486 | 1.600 | 1.628 | 1.695 | 1.641 | 0.095 |
| 589 | 1.584 | 1.612 | 1.674 | 1.623 | 0.090 |
| 656 | 1.578 | 1.605 | 1.667 | 1.617 | 0.088 |
| 1064 | 1.564 | 1.590 | 1.648 | 1.601 | 0.084 |
| 1550 | 1.560 | 1.586 | 1.642 | 1.596 | 0.082 |
| 2500 | 1.558 | 1.583 | 1.639 | 1.594 | 0.081 |
| 5000 | 1.557 | 1.582 | 1.638 | 1.592 | 0.081 |

The Abbe number is (n₅₈₉ − 1)/(n₄₈₆ − n₆₅₆) = 0.6235/0.02439 = 26. Infrared phonons and excitons, which are missing, would both lower it.

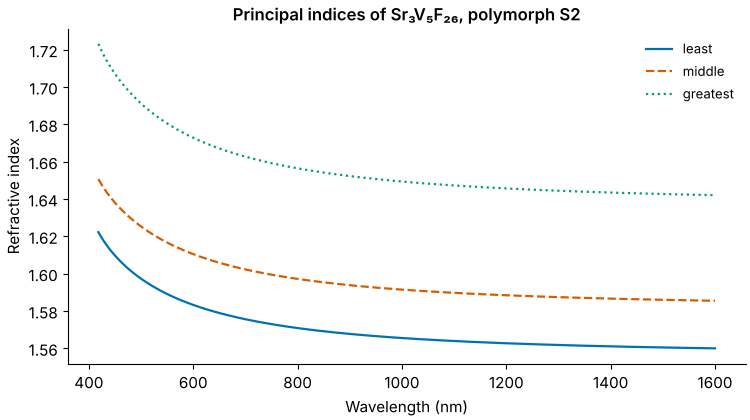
The three principal refractive indices where the crystal doesn't absorb by direct transitions, moved up by 0.04 eV to HSE06's gap. The lattice's part is left out.

Up to 2.30 eV the mean permittivity fits Sellmeier's form n² = 1.7480 + 0.7874 λ²/(λ² − 0.03966), with λ in µm, and misses by 2.6e-05 as a root mean square. From it come the group index, n − λ dn/dλ, and the dispersion of the group velocity, λ³/(2πc²) d²n/dλ². The lattice's part, which turns the dispersion negative in the infrared, is left out.

| Wavelength (nm) | Index | Group index | Dispersion (fs²/mm) |
| --- | --- | --- | --- |
| 589 | 1.624 | 1.695 | 256 |
| 656 | 1.617 | 1.672 | 213 |
| 1064 | 1.601 | 1.620 | 109 |
| 1550 | 1.596 | 1.605 | 71 |
| 2500 | 1.594 | 1.597 | 42 |

#### As a solar absorber

A film of thickness d with a mirror behind it absorbs the share 1 − exp(−2αd) of each energy in the standard spectrum AM1.5G (ASTM G173, 1000 W/m²), which gives its short-circuit current J. Its dark current is taken as the emission of a perfect absorber with its gap of 3.0601 eV, without spin–orbit coupling, at 300 K: J₀ = 2πq (kT)³ (x² + 2x + 2) exp(−x)/(h³c²) = 1.53e-45 mA/cm², with q the electron's charge and x the gap over kT. So a weak edge lowers the current, and isn't allowed to raise the open-circuit voltage, V = kT ln(J/J₀ + 1)/q. The efficiency is the greatest power on the diode's curve, J × V × the fill factor, over the sunlight's. All the sunlight above the gap would give 1.5 mA/cm² and 3.9%, which is Shockley and Queisser's limit. Defects, reflection and transport are left out.

| Thickness (nm) | J (mA/cm²) | Share of the light above the gap (%) | V (V) | Fill factor | Efficiency (%) |
| --- | --- | --- | --- | --- | --- |
| 50 | 0.04 | 3 | 2.584 | 0.944 | 0.1 |
| 100 | 0.08 | 5 | 2.601 | 0.945 | 0.2 |
| 200 | 0.15 | 10 | 2.618 | 0.945 | 0.4 |
| 500 | 0.34 | 22 | 2.640 | 0.945 | 0.8 |
| 1000 | 0.58 | 38 | 2.654 | 0.946 | 1.5 |
| 2000 | 0.90 | 58 | 2.665 | 0.946 | 2.3 |
| 5000 | 1.28 | 83 | 2.674 | 0.946 | 3.2 |

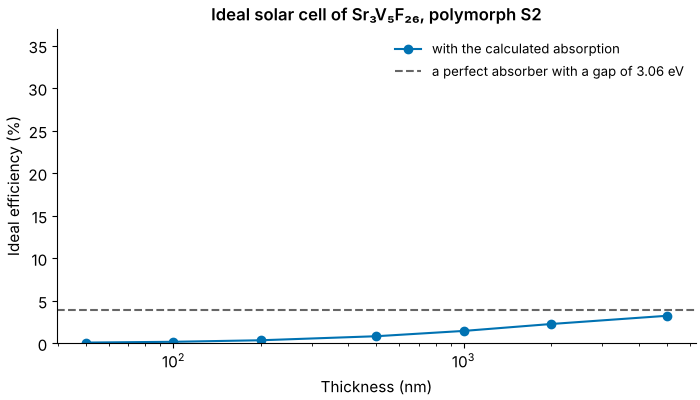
An ideal solar cell's efficiency against the film's thickness, with two passes of the light and a perfect absorber's dark current.

#### Error bars

Each value was found again from the coarser mesh's spectrum, and with the gap raised by its own error bar. Its error bar is the root of the sum of the two changes' squares. That covers the sampling of the Brillouin zone alone. The last column has each value with r²SCAN+rVV10+U's own gap. Neither covers excitons, local fields or the lattice's motion.

|  | Finer mesh | Coarser mesh | Gap raised by its error bar | ± | With no shift |
| --- | --- | --- | --- | --- | --- |
| Mean electronic permittivity after the shift | 2.535 | 2.536 | 2.535 | 0.001 | 2.541 |
| Least principal permittivity | 2.423 | 2.424 | 2.423 | 0.001 | 2.428 |
| Greatest principal permittivity | 2.681 | 2.682 | 2.681 | 0.001 | 2.689 |
| Mean index at 589 nm | 1.6235 | 1.6238 | 1.6234 | 0.0003 | 1.6258 |
| Birefringence at 589 nm without local fields | 0.0899 | 0.0897 | 0.0899 | 0.0002 | 0.0905 |
| Abbe number | 25.6 | 25.5 | 25.6 | 0.0 | 25.1 |
| Energy at which absorption first reaches 1 per µm (eV) | 4.466 | 4.466 | 4.468 | 0.001 | 4.432 |
| Absorption 0.5 eV above the least direct gap (1/µm) | 0.37 | 0.36 | 0.37 | 0.01 | 0.37 |
| Absorption 1 eV above the least direct gap (1/µm) | 0.30 | 0.30 | 0.30 | 0.01 | 0.30 |
| Ideal solar efficiency of a 500 nm film (%) | 0.84 | 0.84 | 0.84 | 0.00 | 0.91 |
| Ideal solar efficiency of a 2 µm film (%) | 2.28 | 2.29 | 2.28 | 0.01 | 2.48 |
| Solar limit of a perfect absorber with the same gap (%) | 3.92 | 3.92 | 3.91 | 0.01 | 4.33 |
| Reflectance at 589 nm (%) | 5.65 | 5.66 | 5.65 | 0.00 | 5.69 |

The error bar of HSE06's gaps is the 0.0012 eV between its two meshes, and covers the mesh alone.

#### Limits

The shift rests on HSE06. Another hybrid can give another gap, which the error bars don't cover.

Local fields differ between the axes, so they can change the birefringence by far more than its error bar here. A self-consistent response to a field includes them, and this spectrum doesn't.

Gaussians at a few k-points give the absorption just above the edge as separate bumps, and what they spill under the least direct gap is cut from ε₂ but kept in ε₁. So the onset and any thin film's efficiency are rough.

Transitions within an open shell (d–d or f–f), which are weak but can set a crystal's colour, aren't described by independent electrons. Nor are the multiplets and the pull of a hole left in such a shell, so an edge that starts on one is rough.



Further known sources of error: the limited number of empty bands.

## Carrier masses of Sr3V5F26 (S2)

The bands are VASP's, in r²SCAN, with a Hubbard U where the polymorph has one.

The values are those of state S2, which stands for the polymorph.

### The bands

The cell, in Å, is the one relaxed in r²SCAN+rVV10, with 34 atoms. Tensors below are in its Cartesian frame, directions in square brackets are the nearest short multiples of its vectors, within 8°, and k-points are fractions of its reciprocal vectors.

```
    5.1452    -0.0010    -0.0427
    1.4350     8.7719    -0.0129
    0.9464     4.0803    10.1211
```

The density was found in r²SCAN+U without spin–orbit coupling, in VASP, with plane waves to 500 eV on a 5×3×3 mesh. rVV10, which serves the forces, is left out. U − J is 4.5 eV on V d, as fixed by matching HSE06's gap in this compound. The moments were started opposed, as in the lowest of the calculated orders, and the cell ended with 3.0 μB. That state is kept at every temperature. That parts the two spins' edges by 187 meV for holes and 394 meV for electrons. Once heat disorders the moments both spins would count alike, which can double a band's effective density of states and add up to (k/e) ln 2 to the size of its Seebeck coefficient.

VASP printed these iterations, with the energy, its change and the residuals:

```
       N       E                     dE             d eps       ncg     rms          rms(c)
DAV:   1     0.576117782987E+04    0.57612E+04   -0.12946E+05 18030   0.174E+03
DAV:   2     0.599399652360E+03   -0.51618E+04   -0.49739E+04 21960   0.924E+02
DAV:   3    -0.357161442357E+03   -0.95656E+03   -0.90623E+03 30145   0.473E+02
DAV:   4    -0.490328047231E+03   -0.13317E+03   -0.13066E+03 31740   0.224E+02
DAV:   5    -0.503509645554E+03   -0.13182E+02   -0.12706E+02 31030   0.609E+01
DAV:   6    -0.505491173187E+03   -0.19815E+01   -0.18531E+01 32020   0.219E+01    0.550E+01
DAV:   7    -0.330255290770E+03    0.17524E+03   -0.78180E+01 27960   0.745E+01    0.315E+01
DAV:   8    -0.321292103932E+03    0.89632E+01   -0.62711E+01 31090   0.536E+01    0.261E+01
DAV:   9    -0.322118794937E+03   -0.82669E+00   -0.86550E+00 31140   0.236E+01    0.215E+01
DAV:  10    -0.323243722801E+03   -0.11249E+01   -0.10402E+00 31280   0.852E+00    0.185E+01
DAV:  11    -0.324335557251E+03   -0.10918E+01   -0.25335E+00 29260   0.176E+01    0.621E+00
DAV:  12    -0.324789845797E+03   -0.45429E+00   -0.59908E-01 30400   0.593E+00    0.333E+00
DAV:  13    -0.324929132002E+03   -0.13929E+00   -0.13709E-01 31410   0.570E+00    0.216E+00
DAV:  14    -0.324944076889E+03   -0.14945E-01   -0.28335E-02 30780   0.151E+00    0.161E+00
DAV:  15    -0.324946348288E+03   -0.22714E-02   -0.17283E-02 30470   0.178E+00    0.581E-01
DAV:  16    -0.324947952095E+03   -0.16038E-02   -0.78216E-03 31020   0.708E-01    0.368E-01
DAV:  17    -0.324949273380E+03   -0.13213E-02   -0.17279E-03 30100   0.477E-01    0.218E-01
DAV:  18    -0.324949776600E+03   -0.50322E-03   -0.15435E-03 29200   0.402E-01    0.125E-01
DAV:  19    -0.324950088674E+03   -0.31207E-03   -0.31698E-04 15630   0.201E-01    0.101E-01
DAV:  20    -0.324950565365E+03   -0.47669E-03   -0.40709E-04 15770   0.234E-01    0.922E-02
DAV:  21    -0.324951110241E+03   -0.54488E-03   -0.69323E-04 16620   0.282E-01    0.867E-02
DAV:  22    -0.324951779764E+03   -0.66952E-03   -0.15298E-03 22450   0.327E-01    0.819E-02
DAV:  23    -0.324952280560E+03   -0.50080E-03   -0.62944E-04 18420   0.232E-01    0.760E-02
DAV:  24    -0.324953138525E+03   -0.85796E-03   -0.25814E-03 18550   0.615E-01    0.764E-02
DAV:  25    -0.324953871198E+03   -0.73267E-03   -0.22906E-03 22090   0.333E-01    0.681E-02
DAV:  26    -0.324954289987E+03   -0.41879E-03   -0.54951E-04 16980   0.260E-01    0.590E-02
DAV:  27    -0.324954868261E+03   -0.57827E-03   -0.26897E-03 20610   0.632E-01    0.672E-02
DAV:  28    -0.324955483375E+03   -0.61511E-03   -0.24618E-03 24590   0.356E-01    0.616E-02
DAV:  29    -0.324955682364E+03   -0.19899E-03   -0.20557E-04 12810   0.923E-02    0.503E-02
DAV:  30    -0.324955821401E+03   -0.13904E-03   -0.10429E-04 11880   0.156E-01    0.399E-02
DAV:  31    -0.324955964872E+03   -0.14347E-03   -0.16903E-04 13820   0.166E-01    0.439E-02
DAV:  32    -0.324956050514E+03   -0.85642E-04   -0.16177E-04 13030   0.179E-01    0.433E-02
DAV:  33    -0.324956127646E+03   -0.77133E-04   -0.28868E-04 15160   0.887E-02    0.457E-02
DAV:  34    -0.324956144703E+03   -0.17057E-04   -0.54551E-05 12460   0.742E-02    0.480E-02
DAV:  35    -0.324956151198E+03   -0.64946E-05   -0.25362E-05 10120   0.520E-02
   1 F= -.32495615E+03 E0= -.32495615E+03  d E =-.845689E-15  mag=     3.0000
```

Transport needs the bands' slopes within a few kT of each edge, which a uniform mesh smooths over where a valley is narrow. So the levels were found on an 8×6×4 mesh. No band bends sharply enough near an edge to need a finer spacing there. The mesh has 100 distinct k-points. 8 valence and 12 conduction levels come within 1.2 eV of the edges, and BoltzTraP2 fitted each by a Fourier series that reaches 90 Å in real space.

These are the levels in eV that VASP returned at those k-points, beginning with the nearest to either edge. V1 is the highest valence level and C1 the lowest conduction level.

| k | V3 | V2 | V1 | C1 | C2 | C3 |
| --- | --- | --- | --- | --- | --- | --- |
| (0.5, 0.5, 0) | −0.4681 | −0.4297 | −0.2789 | 2.7655 | 2.8695 | 3.1377 |
| (0, 0.5, 0.5) | −0.4889 | −0.4182 | −0.2872 | 2.7437 | 2.7899 | 3.1471 |
| (0, 0.5, 0.25) | −0.4906 | −0.4177 | −0.2878 | 2.7440 | 2.7901 | 3.1454 |
| (0, 0.5, 0) | −0.4922 | −0.4173 | −0.2883 | 2.7442 | 2.7905 | 3.1437 |
| (0, 0.333, 0.25) | −0.4909 | −0.4179 | −0.2926 | 2.7446 | 2.7905 | 3.1455 |
| (0, 0.333, 0) | −0.4929 | −0.4172 | −0.2933 | 2.7449 | 2.7906 | 3.1438 |
| (0, 0.333, 0.5) | −0.4899 | −0.4171 | −0.2927 | 2.7450 | 2.7903 | 3.1471 |
| (0.375, 0.5, 0) | −0.4708 | −0.4266 | −0.2803 | 2.7642 | 2.8580 | 3.1404 |
| (0.5, 0.5, 0.25) | −0.4679 | −0.4296 | −0.2803 | 2.7652 | 2.8703 | 3.1378 |
| (0, 0.333, −0.25) | −0.4918 | −0.4163 | −0.2934 | 2.7454 | 2.7906 | 3.1453 |
| (0.375, 0.5, −0.25) | −0.4701 | −0.4265 | −0.2807 | 2.7640 | 2.8584 | 3.1399 |
| (0, 0.167, 0) | −0.4941 | −0.4171 | −0.3035 | 2.7465 | 2.7912 | 3.1442 |
| (0, 0.167, 0.25) | −0.4925 | −0.4169 | −0.3035 | 2.7465 | 2.7911 | 3.1455 |
| (0.5, 0.5, 0.5) | −0.4677 | −0.4295 | −0.2818 | 2.7648 | 2.8711 | 3.1379 |
| (0.375, 0.5, 0.25) | −0.4709 | −0.4263 | −0.2823 | 2.7636 | 2.8586 | 3.1407 |
| (0, 0, 0) | −0.4945 | −0.4171 | −0.3088 | 2.7472 | 2.7914 | 3.1445 |
| (0.375, 0.5, 0.5) | −0.4701 | −0.4262 | −0.2826 | 2.7635 | 2.8591 | 3.1397 |
| (0, 0.167, −0.25) | −0.4933 | −0.4154 | −0.3046 | 2.7474 | 2.7912 | 3.1452 |
| (0, 0.167, 0.5) | −0.4917 | −0.4152 | −0.3045 | 2.7476 | 2.7912 | 3.1466 |
| (0.25, 0.5, −0.25) | −0.4772 | −0.4208 | −0.2831 | 2.7595 | 2.8288 | 3.1420 |
| (0.5, 0.333, 0) | −0.4674 | −0.4296 | −0.2832 | 2.7660 | 2.8698 | 3.1378 |
| (0, 0, 0.25) | −0.4935 | −0.4156 | −0.3097 | 2.7480 | 2.7915 | 3.1454 |
| (0.25, 0.5, 0) | −0.4787 | −0.4207 | −0.2837 | 2.7596 | 2.8290 | 3.1436 |
| (0.5, 0.333, −0.25) | −0.4675 | −0.4286 | −0.2839 | 2.7656 | 2.8703 | 3.1379 |
| (0, 0, 0.5) | −0.4923 | −0.4142 | −0.3105 | 2.7487 | 2.7915 | 3.1464 |
| (0.375, 0.333, −0.25) | −0.4688 | −0.4249 | −0.2843 | 2.7643 | 2.8585 | 3.1402 |
| (0.25, 0.5, 0.5) | −0.4768 | −0.4204 | −0.2844 | 2.7591 | 2.8290 | 3.1436 |
| (0.375, 0.333, 0) | −0.4692 | −0.4258 | −0.2844 | 2.7645 | 2.8581 | 3.1404 |
| (0.5, 0.333, 0.25) | −0.4671 | −0.4298 | −0.2850 | 2.7655 | 2.8706 | 3.1379 |
| (0.25, 0.5, 0.25) | −0.4784 | −0.4203 | −0.2851 | 2.7590 | 2.8292 | 3.1452 |
| (0.375, −0.333, 0) | −0.4717 | −0.4268 | −0.2851 | 2.7648 | 2.8584 | 3.1406 |
| (0.125, 0.5, 0.25) | −0.4869 | −0.4174 | −0.2874 | 2.7503 | 2.8005 | 3.1463 |
| (0.125, 0.5, 0.5) | −0.4850 | −0.4180 | −0.2864 | 2.7503 | 2.8000 | 3.1464 |
| (0.5, 0.333, 0.5) | −0.4672 | −0.4287 | −0.2857 | 2.7651 | 2.8711 | 3.1380 |
| (0.375, 0.333, 0.5) | −0.4684 | −0.4251 | −0.2858 | 2.7639 | 2.8594 | 3.1402 |
| (0.125, 0.5, −0.25) | −0.4860 | −0.4179 | −0.2859 | 2.7508 | 2.8000 | 3.1441 |
| (0.125, 0.333, 0.25) | −0.4858 | −0.4177 | −0.2914 | 2.7507 | 2.8005 | 3.1460 |
| (0.375, −0.333, −0.25) | −0.4708 | −0.4267 | −0.2860 | 2.7645 | 2.8586 | 3.1404 |
| (0.125, 0.5, 0) | −0.4880 | −0.4176 | −0.2869 | 2.7508 | 2.8005 | 3.1439 |
| (0.375, 0.333, 0.25) | −0.4691 | −0.4261 | −0.2861 | 2.7639 | 2.8589 | 3.1406 |
| (0.125, 0.333, 0) | −0.4872 | −0.4174 | −0.2913 | 2.7513 | 2.8004 | 3.1440 |
| (0.125, 0.333, 0.5) | −0.4845 | −0.4171 | −0.2910 | 2.7513 | 2.8003 | 3.1458 |
| (0.375, −0.333, 0.25) | −0.4719 | −0.4253 | −0.2866 | 2.7643 | 2.8589 | 3.1409 |
| (0.125, −0.333, 0.5) | −0.4871 | −0.4165 | −0.2924 | 2.7517 | 2.8006 | 3.1472 |
| (0.125, −0.333, −0.25) | −0.4875 | −0.4178 | −0.2914 | 2.7517 | 2.8004 | 3.1448 |
| (0.125, 0.333, −0.25) | −0.4858 | −0.4168 | −0.2910 | 2.7518 | 2.8002 | 3.1439 |
| (0.125, −0.333, 0) | −0.4897 | −0.4170 | −0.2923 | 2.7518 | 2.8009 | 3.1444 |
| (0.125, −0.333, 0.25) | −0.4893 | −0.4158 | −0.2934 | 2.7518 | 2.8011 | 3.1468 |
| (0.25, 0.333, −0.25) | −0.4758 | −0.4191 | −0.2873 | 2.7602 | 2.8289 | 3.1421 |
| (0.375, −0.333, 0.5) | −0.4711 | −0.4252 | −0.2875 | 2.7641 | 2.8591 | 3.1407 |
| (0.25, 0.333, 0) | −0.4769 | −0.4200 | −0.2878 | 2.7600 | 2.8288 | 3.1438 |
| (0.125, 0.167, 0.25) | −0.4870 | −0.4166 | −0.3018 | 2.7527 | 2.8011 | 3.1462 |
| (0.25, 0.333, 0.5) | −0.4753 | −0.4194 | −0.2880 | 2.7597 | 2.8293 | 3.1431 |
| (0.125, 0.167, 0) | −0.4880 | −0.4169 | −0.3015 | 2.7529 | 2.8007 | 3.1447 |
| (0.25, −0.333, −0.25) | −0.4787 | −0.4205 | −0.2886 | 2.7605 | 2.8291 | 3.1436 |
| (0.125, −0.167, 0) | −0.4903 | −0.4164 | −0.3024 | 2.7535 | 2.8013 | 3.1451 |
| (0.25, 0.333, 0.25) | −0.4764 | −0.4202 | −0.2888 | 2.7594 | 2.8292 | 3.1448 |
| (0.125, −0.167, −0.25) | −0.4885 | −0.4160 | −0.3021 | 2.7536 | 2.8009 | 3.1454 |
| (0.25, −0.333, 0) | −0.4803 | −0.4203 | −0.2889 | 2.7606 | 2.8296 | 3.1449 |
| (0.125, 0.167, 0.5) | −0.4858 | −0.4148 | −0.3022 | 2.7537 | 2.8010 | 3.1461 |
| (0.125, 0.167, −0.25) | −0.4868 | −0.4151 | −0.3019 | 2.7538 | 2.8007 | 3.1445 |
| (0.125, −0.167, 0.25) | −0.4903 | −0.4145 | −0.3039 | 2.7538 | 2.8017 | 3.1469 |
| (0.125, 0, 0) | −0.4895 | −0.4163 | −0.3071 | 2.7540 | 2.8012 | 3.1453 |
| (0.125, −0.167, 0.5) | −0.4884 | −0.4141 | −0.3035 | 2.7541 | 2.8014 | 3.1474 |
| (0.125, 0, 0.25) | −0.4891 | −0.4149 | −0.3082 | 2.7543 | 2.8018 | 3.1467 |
| (0.125, 0, −0.25) | −0.4881 | −0.4148 | −0.3075 | 2.7547 | 2.8011 | 3.1454 |
| (0.25, −0.333, 0.5) | −0.4788 | −0.4189 | −0.2902 | 2.7600 | 2.8295 | 3.1454 |
| (0.125, 0, 0.5) | −0.4876 | −0.4133 | −0.3086 | 2.7551 | 2.8016 | 3.1469 |
| (0.25, −0.333, 0.25) | −0.4806 | −0.4188 | −0.2907 | 2.7600 | 2.8298 | 3.1467 |
| (0.5, 0.167, 0) | −0.4663 | −0.4294 | −0.2922 | 2.7663 | 2.8701 | 3.1380 |
| (0.5, 0.167, −0.25) | −0.4663 | −0.4275 | −0.2923 | 2.7663 | 2.8705 | 3.1381 |
| (0.375, 0.167, −0.25) | −0.4679 | −0.4233 | −0.2932 | 2.7653 | 2.8588 | 3.1404 |
| (0.5, 0.167, 0.25) | −0.4660 | −0.4287 | −0.2933 | 2.7662 | 2.8708 | 3.1382 |
| (0.375, 0.167, 0) | −0.4683 | −0.4250 | −0.2935 | 2.7652 | 2.8586 | 3.1405 |
| (0.5, 0.167, 0.5) | −0.4661 | −0.4269 | −0.2935 | 2.7660 | 2.8711 | 3.1383 |
| (0.375, −0.167, 0) | −0.4708 | −0.4261 | −0.2941 | 2.7655 | 2.8588 | 3.1409 |
| (0.375, 0.167, 0.5) | −0.4678 | −0.4229 | −0.2943 | 2.7650 | 2.8597 | 3.1406 |
| (0.375, 0.167, 0.25) | −0.4683 | −0.4248 | −0.2945 | 2.7649 | 2.8595 | 3.1408 |
| (0.375, −0.167, 0.25) | −0.4711 | −0.4242 | −0.2950 | 2.7653 | 2.8594 | 3.1411 |
| (0.375, −0.167, −0.25) | −0.4700 | −0.4251 | −0.2951 | 2.7654 | 2.8588 | 3.1406 |
| (0.375, −0.167, 0.5) | −0.4703 | −0.4232 | −0.2960 | 2.7653 | 2.8595 | 3.1408 |
| (0.25, 0.167, 0.25) | −0.4766 | −0.4186 | −0.2981 | 2.7610 | 2.8301 | 3.1460 |
| (0.25, 0.167, 0) | −0.4769 | −0.4187 | −0.2972 | 2.7613 | 2.8293 | 3.1453 |
| (0.25, 0.167, 0.5) | −0.4756 | −0.4168 | −0.2979 | 2.7614 | 2.8302 | 3.1445 |
| (0.5, 0, 0) | −0.4656 | −0.4291 | −0.2967 | 2.7667 | 2.8703 | 3.1381 |
| (0.25, −0.167, 0.25) | −0.4806 | −0.4171 | −0.2999 | 2.7617 | 2.8307 | 3.1474 |
| (0.25, 0.167, −0.25) | −0.4760 | −0.4170 | −0.2972 | 2.7618 | 2.8294 | 3.1438 |
| (0.25, −0.167, 0) | −0.4803 | −0.4192 | −0.2984 | 2.7618 | 2.8300 | 3.1464 |
| (0.25, −0.167, 0.5) | −0.4792 | −0.4165 | −0.3002 | 2.7618 | 2.8302 | 3.1468 |
| (0.25, −0.167, −0.25) | −0.4788 | −0.4185 | −0.2987 | 2.7619 | 2.8295 | 3.1453 |
| (0.5, 0, 0.25) | −0.4656 | −0.4276 | −0.2972 | 2.7665 | 2.8708 | 3.1382 |
| (0.25, 0, 0.25) | −0.4786 | −0.4170 | −0.3037 | 2.7621 | 2.8308 | 3.1472 |
| (0.25, 0, 0) | −0.4785 | −0.4183 | −0.3027 | 2.7622 | 2.8299 | 3.1466 |
| (0.25, 0, 0.5) | −0.4775 | −0.4153 | −0.3043 | 2.7624 | 2.8306 | 3.1464 |
| (0.5, 0, 0.5) | −0.4656 | −0.4262 | −0.2977 | 2.7664 | 2.8712 | 3.1383 |
| (0.25, 0, −0.25) | −0.4775 | −0.4167 | −0.3032 | 2.7627 | 2.8296 | 3.1455 |
| (0.375, 0, 0) | −0.4691 | −0.4251 | −0.2984 | 2.7659 | 2.8590 | 3.1408 |
| (0.375, 0, −0.25) | −0.4686 | −0.4234 | −0.2990 | 2.7660 | 2.8589 | 3.1405 |
| (0.375, 0, 0.25) | −0.4694 | −0.4238 | −0.2991 | 2.7655 | 2.8598 | 3.1410 |
| (0.375, 0, 0.5) | −0.4688 | −0.4220 | −0.2995 | 2.7657 | 2.8598 | 3.1408 |

BoltzTraP2 returned −0.2789 eV for the valence band's top and 2.7437 eV for the conduction band's bottom. Their difference is a gap of 3.023 eV, against 0.554 eV in the run that relaxed the cell, which had rVV10 and other settings, and no Hubbard term. The gap is left as it is, with no hybrid's correction.

A series can swing between its points, so 40 further k-points beside the edges were calculated and kept out of the fit:

| k | V1 calculated | V1 fitted | C1 calculated | C1 fitted |
| --- | --- | --- | --- | --- |
| (−0.009, 0.326, 0.007) | −0.2936 | −0.2937 | 2.7450 | 2.7450 |
| (−0.007, 0.352, −0.039) | −0.2924 | −0.2924 | 2.7450 | 2.7449 |
| (0.024, 0.286, −0.024) | −0.2958 | −0.2959 | 2.7456 | 2.7457 |
| (0.044, 0.371, −0.102) | −0.2911 | −0.2910 | 2.7458 | 2.7458 |
| (−0.009, 0.326, 0.257) | −0.2930 | −0.2930 | 2.7447 | 2.7448 |
| (−0.007, 0.352, 0.211) | −0.2917 | −0.2917 | 2.7444 | 2.7445 |
| (0.024, 0.286, 0.226) | −0.2954 | −0.2954 | 2.7451 | 2.7452 |
| (0.044, 0.371, 0.148) | −0.2908 | −0.2908 | 2.7451 | 2.7452 |
| (−0.009, 0.326, −0.493) | −0.2933 | −0.2932 | 2.7451 | 2.7452 |
| (−0.007, 0.352, 0.461) | −0.2916 | −0.2915 | 2.7447 | 2.7447 |
| (0.024, 0.286, 0.476) | −0.2957 | −0.2956 | 2.7458 | 2.7459 |
| (0.044, 0.371, 0.398) | −0.2903 | −0.2903 | 2.7451 | 2.7452 |
| (−0.009, 0.493, 0.257) | −0.2877 | −0.2877 | 2.7440 | 2.7440 |
| (−0.007, −0.481, 0.211) | −0.2880 | −0.2880 | 2.7441 | 2.7442 |
| (0.024, 0.453, 0.226) | −0.2882 | −0.2883 | 2.7441 | 2.7442 |
| (0.044, −0.462, 0.148) | −0.2886 | −0.2886 | 2.7451 | 2.7452 |
| (−0.009, 0.493, −0.493) | −0.2872 | −0.2872 | 2.7438 | 2.7437 |
| (−0.007, −0.481, 0.461) | −0.2873 | −0.2873 | 2.7437 | 2.7438 |
| (0.024, 0.453, 0.476) | −0.2878 | −0.2876 | 2.7441 | 2.7441 |
| (0.044, −0.462, 0.398) | −0.2878 | −0.2878 | 2.7449 | 2.7449 |
| (0.366, 0.493, 0.007) | −0.2805 | −0.2805 | 2.7640 | 2.7640 |
| (0.369, −0.481, −0.039) | −0.2804 | −0.2804 | 2.7641 | 2.7641 |
| (0.399, 0.453, −0.024) | −0.2800 | −0.2800 | 2.7648 | 2.7647 |
| (0.419, −0.462, −0.102) | −0.2800 | −0.2798 | 2.7650 | 2.7651 |
| (0.366, 0.493, 0.257) | −0.2825 | −0.2825 | 2.7633 | 2.7634 |
| (0.369, −0.481, 0.211) | −0.2822 | −0.2822 | 2.7636 | 2.7636 |
| (0.399, 0.453, 0.226) | −0.2819 | −0.2819 | 2.7641 | 2.7642 |
| (0.419, −0.462, 0.148) | −0.2807 | −0.2807 | 2.7649 | 2.7648 |
| (0.366, 0.493, −0.243) | −0.2807 | −0.2807 | 2.7638 | 2.7638 |
| (0.369, −0.481, −0.289) | −0.2812 | −0.2813 | 2.7638 | 2.7638 |
| (0.399, 0.453, −0.274) | −0.2807 | −0.2807 | 2.7644 | 2.7644 |
| (0.419, −0.462, −0.352) | −0.2817 | −0.2816 | 2.7645 | 2.7645 |
| (0.491, 0.493, 0.007) | −0.2789 | −0.2789 | 2.7655 | 2.7655 |
| (0.494, −0.481, −0.039) | −0.2789 | −0.2790 | 2.7656 | 2.7655 |
| (−0.476, 0.453, −0.024) | −0.2793 | −0.2794 | 2.7655 | 2.7655 |
| (−0.456, −0.462, −0.102) | −0.2798 | −0.2798 | 2.7653 | 2.7653 |
| (0.491, 0.493, 0.257) | −0.2805 | −0.2805 | 2.7651 | 2.7652 |
| (0.494, −0.481, 0.211) | −0.2800 | −0.2800 | 2.7653 | 2.7653 |
| (−0.476, 0.453, 0.226) | −0.2805 | −0.2805 | 2.7652 | 2.7653 |
| (−0.456, −0.462, 0.148) | −0.2795 | −0.2795 | 2.7653 | 2.7653 |

Over all the bands, weighted by how near each level is to its edge, the root mean square miss is 0.1 meV. The series doesn't overshoot the calculated edges.

### Valleys and band edges

A valley is a minimum of a band's distance from the gap. Minima with a barrier of under 15 meV between them count as one valley, which is placed at a point of symmetry if it holds one, and its depth is that of its lowest point. These lie within 0.3 eV of their edge. Copies are those that symmetry makes, less any that are joined in that way, and more copies or bands hold more carriers at the same energy. Each band here holds one electron to a cell, since the two spins are counted apart.

| Carriers | k | Depth (eV) | Copies | Bands |
| --- | --- | --- | --- | --- |
| holes | (0.5, 0.5, 0) | 0.000 | 1 | 1 |
| holes | (0, 0, 0.5) | 0.134 | 1 | 1 |
| holes | (0.5, 0, 0) | 0.187 | 1 | 1 |
| holes | (0.5, 0.5, 0.5) | 0.254 | 1 | 1 |
| electrons | (0, 0.5, 0.5) | 0.000 | 1 | 1 |
| electrons | (0, 0.5, 0.5) | 0.046 | 1 | 1 |

The highest valence band is 0.03 eV wide among the calculated points, and the lowest conduction band 0.02 eV.

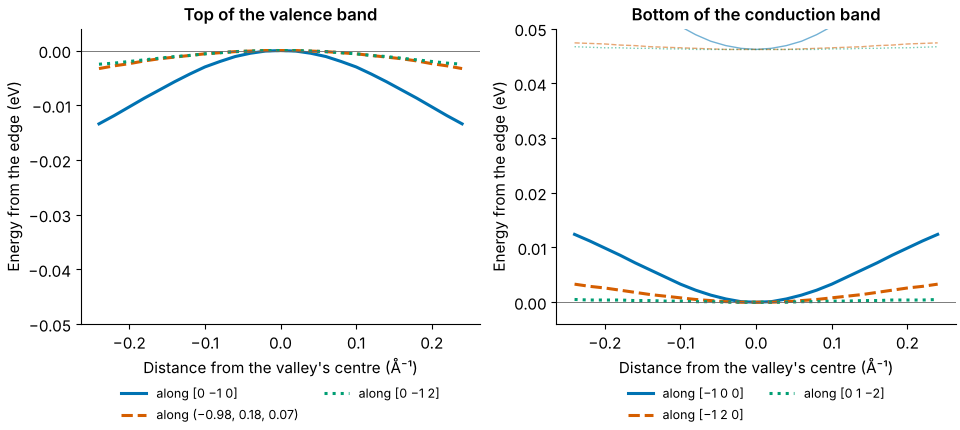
The interpolated bands of Sr3V5F26 (S2) near each edge, in r²SCAN+U, along the three principal axes of that side's conductivity. Thick lines are the band at the edge, and thin ones any of the next three that come into view. The two panels have their own scales.

The band at the holes' edge, in eV from that edge, through k = (0.5, 0.5, 0):

| Distance (Å⁻¹) | Along [0 −1 0] | Along (−0.98, 0.18, 0.07) | Along [0 −1 2] |
| --- | --- | --- | --- |
| −0.24 | −0.0134 | −0.0033 | −0.0025 |
| −0.22 | −0.0119 | −0.0028 | −0.0023 |
| −0.20 | −0.0103 | −0.0024 | −0.0020 |
| −0.18 | −0.0087 | −0.0019 | −0.0017 |
| −0.16 | −0.0072 | −0.0015 | −0.0014 |
| −0.14 | −0.0057 | −0.0012 | −0.0011 |
| −0.12 | −0.0043 | −0.0009 | −0.0009 |
| −0.10 | −0.0030 | −0.0006 | −0.0006 |
| −0.08 | −0.0020 | −0.0004 | −0.0004 |
| −0.06 | −0.0011 | −0.0002 | −0.0002 |
| −0.04 | −0.0005 | −0.0001 | −0.0001 |
| −0.02 | −0.0001 | 0.0000 | 0.0000 |
| 0.00 | 0.0000 | 0.0000 | 0.0000 |
| 0.02 | −0.0001 | 0.0000 | 0.0000 |
| 0.04 | −0.0005 | −0.0001 | −0.0001 |
| 0.06 | −0.0011 | −0.0002 | −0.0002 |
| 0.08 | −0.0020 | −0.0004 | −0.0004 |
| 0.10 | −0.0030 | −0.0006 | −0.0006 |
| 0.12 | −0.0043 | −0.0009 | −0.0009 |
| 0.14 | −0.0057 | −0.0012 | −0.0011 |
| 0.16 | −0.0072 | −0.0015 | −0.0014 |
| 0.18 | −0.0087 | −0.0019 | −0.0017 |
| 0.20 | −0.0103 | −0.0024 | −0.0020 |
| 0.22 | −0.0119 | −0.0028 | −0.0023 |
| 0.24 | −0.0134 | −0.0033 | −0.0025 |

Its rise is its mean move away from the gap at ±0.04 Å⁻¹, and a parabola has m/mₑ = 3.81 eV Å² × k² over that rise. These masses are the fitted series' at this one point, and the next section's average over all the warm carriers.

| Along | Rise (meV) | Mass (mₑ) |
| --- | --- | --- |
| [0 −1 0] | 0.50 | 12 |
| (−0.98, 0.18, 0.07) | 0.10 | flat |
| [0 −1 2] | 0.10 | flat |

The band at the electrons' edge, in eV from that edge, through k = (0, 0.5, 0.5):

| Distance (Å⁻¹) | Along [−1 0 0] | Along [−1 2 0] | Along [0 1 −2] |
| --- | --- | --- | --- |
| −0.24 | 0.0124 | 0.0033 | 0.0005 |
| −0.22 | 0.0112 | 0.0029 | 0.0004 |
| −0.20 | 0.0099 | 0.0026 | 0.0004 |
| −0.18 | 0.0086 | 0.0022 | 0.0004 |
| −0.16 | 0.0072 | 0.0018 | 0.0003 |
| −0.14 | 0.0059 | 0.0014 | 0.0003 |
| −0.12 | 0.0046 | 0.0011 | 0.0002 |
| −0.10 | 0.0033 | 0.0008 | 0.0002 |
| −0.08 | 0.0022 | 0.0005 | 0.0001 |
| −0.06 | 0.0013 | 0.0003 | 0.0001 |
| −0.04 | 0.0006 | 0.0001 | 0.0000 |
| −0.02 | 0.0001 | 0.0000 | 0.0000 |
| 0.00 | 0.0000 | 0.0000 | 0.0000 |
| 0.02 | 0.0001 | 0.0000 | 0.0000 |
| 0.04 | 0.0006 | 0.0001 | 0.0000 |
| 0.06 | 0.0013 | 0.0003 | 0.0001 |
| 0.08 | 0.0022 | 0.0005 | 0.0001 |
| 0.10 | 0.0033 | 0.0008 | 0.0002 |
| 0.12 | 0.0046 | 0.0011 | 0.0002 |
| 0.14 | 0.0059 | 0.0014 | 0.0003 |
| 0.16 | 0.0072 | 0.0018 | 0.0003 |
| 0.18 | 0.0086 | 0.0022 | 0.0004 |
| 0.20 | 0.0099 | 0.0026 | 0.0004 |
| 0.22 | 0.0112 | 0.0029 | 0.0004 |
| 0.24 | 0.0124 | 0.0033 | 0.0005 |

Its rises and masses are found in the same way.

| Along | Rise (meV) | Mass (mₑ) |
| --- | --- | --- |
| [−1 0 0] | 0.60 | 10 |
| [−1 2 0] | 0.10 | flat |
| [0 1 −2] | 0.00 | flat |

### Effective masses

The mass that counts for conduction averages over every valley and band that the carriers occupy. With one time τ between collisions, σ = ne²τ/m, so the calculated σ/τ and n give the tensor 1/m without any knowledge of τ.

For holes at 300 K, BoltzTraP2 returned these densities and conductivities, with σ/τ in 10¹⁶ S/(m s):

| Fermi level into the band (eV) | Holes per cm³ | xx | xy | xz | yy | yz | zz |
| --- | --- | --- | --- | --- | --- | --- | --- |
| −0.300 | 1.19×10¹⁶ | 0.0001 | 0.0001 | 0.0000 | 0.0006 | 0.0000 | 0.0000 |
| −0.280 | 2.58×10¹⁶ | 0.0002 | 0.0002 | 0.0000 | 0.0013 | 0.0000 | 0.0000 |
| −0.260 | 5.59×10¹⁶ | 0.0003 | 0.0005 | 0.0000 | 0.0028 | 0.0000 | 0.0000 |
| −0.240 | 1.21×10¹⁷ | 0.0007 | 0.0010 | 0.0000 | 0.0060 | 0.0000 | 0.0001 |
| −0.220 | 2.62×10¹⁷ | 0.0016 | 0.0022 | −0.0001 | 0.0130 | 0.0000 | 0.0002 |
| −0.200 | 5.69×10¹⁷ | 0.0034 | 0.0047 | −0.0001 | 0.0282 | 0.0000 | 0.0004 |
| −0.180 | 1.23×10¹⁸ | 0.0074 | 0.0101 | −0.0003 | 0.0612 | 0.0000 | 0.0009 |
| −0.160 | 2.67×10¹⁸ | 0.0159 | 0.0219 | −0.0007 | 0.1324 | 0.0001 | 0.0019 |
| −0.140 | 5.78×10¹⁸ | 0.0344 | 0.0474 | −0.0014 | 0.2862 | 0.0002 | 0.0040 |
| −0.120 | 1.25×10¹⁹ | 0.0742 | 0.1022 | −0.0031 | 0.6165 | 0.0004 | 0.0087 |
| −0.100 | 2.69×10¹⁹ | 0.1588 | 0.2187 | −0.0066 | 1.3188 | 0.0008 | 0.0185 |
| −0.080 | 5.74×10¹⁹ | 0.3351 | 0.4612 | −0.0138 | 2.7788 | 0.0016 | 0.0388 |

Between those rows, the 1.0×10¹⁷ holes per cm³ of a net doping of 10¹⁷ have this σ/τ, in the same unit:

```
    0.000597     0.000823    -0.000025
    0.000823     0.004965     0.000003
   -0.000025     0.000003     0.000070
```

Dividing by ne²/mₑ = 0.2818, also in that unit, gives 1/m in 1/mₑ:

```
    0.00212     0.00292    -0.00009
    0.00292     0.01762     0.00001
   -0.00009     0.00001     0.00025
```

Its principal masses are over 30 along [0 1 0], over 30 along (0.98, −0.18, −0.07) and over 30 along [0 −1 2]. The conductivity mass of grains side by side is their harmonic mean, 150 mₑ, which says only that the band is flat and its carriers are localised. The Fermi level lies 0.245 eV from the edge, inside the gap, where one parabolic band of free electrons would hold 1.93×10¹⁵ per cm³. The density-of-states mass is therefore (1.00×10¹⁷/1.93×10¹⁵)^(2/3) = 13.9 mₑ.

With four different tenths of the k-points left out of the fit, though never the two at the edges, the conductivity mass is 150.0, 150.2, 150.5 and 150.2. Its largest change, 0.37 mₑ, is taken as the error from the sampling.

For electrons at 300 K, BoltzTraP2 returned these densities and conductivities, with σ/τ in 10¹⁶ S/(m s):

| Fermi level into the band (eV) | Electrons per cm³ | xx | xy | xz | yy | yz | zz |
| --- | --- | --- | --- | --- | --- | --- | --- |
| −0.300 | 1.29×10¹⁶ | 0.0006 | 0.0000 | 0.0000 | 0.0000 | 0.0000 | 0.0000 |
| −0.280 | 2.79×10¹⁶ | 0.0012 | 0.0000 | 0.0000 | 0.0000 | 0.0000 | 0.0000 |
| −0.260 | 6.06×10¹⁶ | 0.0027 | 0.0000 | 0.0000 | 0.0001 | 0.0000 | 0.0000 |
| −0.240 | 1.31×10¹⁷ | 0.0058 | 0.0000 | −0.0001 | 0.0002 | 0.0000 | 0.0000 |
| −0.220 | 2.85×10¹⁷ | 0.0126 | 0.0001 | −0.0001 | 0.0004 | 0.0000 | 0.0000 |
| −0.200 | 6.17×10¹⁷ | 0.0273 | 0.0002 | −0.0002 | 0.0009 | 0.0000 | 0.0001 |
| −0.180 | 1.34×10¹⁸ | 0.0592 | 0.0004 | −0.0005 | 0.0019 | 0.0000 | 0.0002 |
| −0.160 | 2.90×10¹⁸ | 0.1283 | 0.0008 | −0.0011 | 0.0041 | 0.0000 | 0.0004 |
| −0.140 | 6.27×10¹⁸ | 0.2775 | 0.0018 | −0.0024 | 0.0089 | −0.0001 | 0.0008 |
| −0.120 | 1.35×10¹⁹ | 0.5991 | 0.0039 | −0.0053 | 0.0192 | −0.0001 | 0.0018 |
| −0.100 | 2.92×10¹⁹ | 1.2877 | 0.0084 | −0.0114 | 0.0409 | −0.0003 | 0.0038 |
| −0.080 | 6.24×10¹⁹ | 2.7415 | 0.0176 | −0.0242 | 0.0858 | −0.0006 | 0.0081 |

Between those rows, the 1.0×10¹⁷ electrons per cm³ of a net doping of 10¹⁷ have this σ/τ, in the same unit:

```
    0.004431     0.000029    -0.000039
    0.000029     0.000143    -0.000001
   -0.000039    -0.000001     0.000013
```

Dividing by ne²/mₑ = 0.2818, also in that unit, gives 1/m in 1/mₑ:

```
    0.01572     0.00010    -0.00014
    0.00010     0.00051     0.00000
   -0.00014     0.00000     0.00005
```

Its principal masses are over 30 along [1 0 0], over 30 along [−1 2 0] and over 30 along [0 −1 2]. The conductivity mass of grains side by side is their harmonic mean, 184 mₑ, which says only that the band is flat and its carriers are localised. The Fermi level lies 0.247 eV from the edge, inside the gap, where one parabolic band of free electrons would hold 1.78×10¹⁵ per cm³. The density-of-states mass is therefore (1.00×10¹⁷/1.78×10¹⁵)^(2/3) = 14.7 mₑ.

With four different tenths of the k-points left out of the fit, though never the two at the edges, the conductivity mass is 184.3, 184.6, 184.5 and 184.3. Its largest change, 0.30 mₑ, is taken as the error from the sampling. BoltzTraP2's four fits and sums, for both carriers, took 24 s on 4 CPUs (AMD EPYC).

Hotter carriers reach further from the edge, where a band is no longer a parabola and other valleys begin:

| Carriers | T (K) | Lightest | Middle | Heaviest | Conductivity mass | Density-of-states mass |
| --- | --- | --- | --- | --- | --- | --- |
| holes | 300 | over 30 | over 30 | over 30 | over 30 | 13.9 |
| holes | 600 | over 30 | over 30 | over 30 | over 30 | 8.83 |
| holes | 900 | over 30 | over 30 | over 30 | over 30 | 6.98 |
| electrons | 300 | over 30 | over 30 | over 30 | over 30 | 14.7 |
| electrons | 600 | over 30 | over 30 | over 30 | over 30 | 9.68 |
| electrons | 900 | over 30 | over 30 | over 30 | over 30 | 7.39 |

### Polarons

A carrier in a polar crystal polarises the ions round it, and drags that cloud along. The coupling comes from the gap between the electronic permittivity ε∞ and the static one ε₀, which were calculated with the infrared response:

```
    2.365    -0.019     0.011
   -0.019     2.421     0.003
    0.011     0.003     2.398
```

```
    9.828    -0.108     1.183
   -0.108     8.876     0.627
    1.183     0.627     7.639
```

For long waves along x, y and z the longitudinal modes are the zeros of ε(ω), and each contributes a part of 1/ε∞ − 1/ε₀, here divided by three for the mean over the directions. The strongest are:

| Wave along | Energy (meV) | Frequency (THz) | Part of 1/ε∞ − 1/ε₀ |
| --- | --- | --- | --- |
| z | 93.6 | 22.63 | 0.0408 |
| x | 94.0 | 22.73 | 0.0298 |
| y | 93.5 | 22.62 | 0.0274 |
| x | 91.5 | 22.12 | 0.0102 |
| x | 20.8 | 5.02 | 0.0074 |
| y | 76.3 | 18.44 | 0.0062 |
| z | 35.5 | 8.59 | 0.0061 |
| x | 22.0 | 5.32 | 0.0055 |
| y | 92.0 | 22.24 | 0.0044 |
| x | 15.9 | 3.84 | 0.0043 |
| x | 21.6 | 5.22 | 0.0042 |
| y | 39.8 | 9.61 | 0.0041 |
| y | 80.6 | 19.48 | 0.0035 |
| y | 24.7 | 5.98 | 0.0034 |
| y | 61.9 | 14.97 | 0.0033 |
| z | 61.7 | 14.91 | 0.0031 |
| x | 19.5 | 4.72 | 0.0030 |
| y | 84.1 | 20.32 | 0.0028 |
| x | 25.6 | 6.19 | 0.0026 |
| z | 30.8 | 7.45 | 0.0026 |
| z | 27.3 | 6.59 | 0.0025 |
| y | 25.7 | 6.20 | 0.0024 |
| x | 24.4 | 5.91 | 0.0024 |
| z | 30.0 | 7.26 | 0.0024 |
| x | 86.8 | 20.99 | 0.0024 |
| y | 36.0 | 8.70 | 0.0024 |
| x | 5.9 | 1.42 | 0.0024 |
| z | 21.5 | 5.19 | 0.0023 |
| y | 32.5 | 7.86 | 0.0022 |
| y | 39.4 | 9.52 | 0.0022 |

All of them add up to 0.3025. They are replaced by the one phonon that a slow carrier would absorb as often, which is 37.2 meV at 300 K.

The holes and the electrons have a mass over 30, so they are localised already, and the models of a polaron and a hydrogen-like dopant don't apply to them.

### The undoped crystal

A band holds carriers as N = 2(m kT/2πħ²)^(3/2) levels at its edge would, with m the density-of-states mass above. Heat then excites nᵢ = √(N_c N_v) exp(−E_g/2kT) of each kind. The gap is 3.023 eV, as these bands have it, and is kept at its value for atoms at rest.

| T (K) | N_c (per cm³) | N_v (per cm³) | E_g/2kT | nᵢ (per cm³) | Fermi level above the valence top (eV) |
| --- | --- | --- | --- | --- | --- |
| 300 | 1.41×10²¹ | 1.30×10²¹ | 58.46 | 5.54×10⁻⁵ | 1.510 |
| 600 | 2.14×10²¹ | 1.86×10²¹ | 29.23 | 4.03×10⁸ | 1.508 |
| 900 | 2.62×10²¹ | 2.40×10²¹ | 19.49 | 8.64×10¹² | 1.508 |

### Limits

A mass's error bar is its largest change when a tenth of the k-points is left out of the fit. That covers the sampling alone, and not the functional or the model. Any open shell's filling is the one in which the run settled, and wasn't compared with others. No Boltzmann mobility is given. Moments that heat has disordered would scatter the carriers and change their bands, which this calculation leaves out. Whether the crystal can be doped is a question for its defects.

## The gap against temperature of Sr3V5F26 in polymorph S2

Structure: S2 (P1), 34 atoms
Spins: collinear, with opposed sublattices (V↑, V↑, V↓, V↑, V↑), held fully ordered at every temperature; U − J: V 4.5 eV, from the calculation of the Hubbard U

Atoms move even at 0 K, and that moves the band edges. The shift is found here by freezing the motion. In a supercell every phonon is given its root mean square amplitude at a temperature, with a random sign, and DFT gives the levels of that one arrangement. Each pattern of signs is calculated forward and reversed, which cancels every term that is odd in the displacements, and several patterns show how much is left of the cross terms between modes. The same signs serve at every temperature. Freezing the atoms is sound between levels that lie far more than a phonon's energy apart, and is rough for closer ones.

The levels are from VASP with r²SCAN+rVV10+U at a cutoff of 500 eV. The density is summed at the one wave vector (¼, ¼, ¼) of the supercell, which can split degenerate levels a little, and the wave vectors of the band edges are added with no weight. The weighted point alone sets the Fermi level, so the occupations that VASP prints at the others mean nothing, and the edges are found by counting bands. Only differences from the same supercell at rest are used. A single edge's shift is measured from the cell's mean electrostatic potential, and only the gap's is free of that reference.

### The magnetic state

The crystal's own cell was first run in r²SCAN+rVV10+U with its moment free, at 600 eV and on a 5×3×3 mesh. VASP's last line, and its levels at the edges, were:

```
   1 F= -.31592153E+03 E0= -.31592153E+03  d E =-.157479E-47  mag=     3.0000
 spin component 1
 k-point     6 :       0.4000    0.3333    0.0000
  band No.  band energies     occupation
    139      -0.4242      1.00000
    140      -0.2839      1.00000
    141       2.7593      0.00000
    142       2.8587      0.00000
 spin component 1
 k-point    14 :       0.0000    0.3333    0.3333
  band No.  band energies     occupation
    139      -0.4159      1.00000
    140      -0.2889      1.00000
    141       2.7398      0.00000
    142       2.7867      0.00000
```

The moments within the atoms' spheres, in μB, are +0.78 on V, +0.78 on V, −0.78 on V, +0.78 on V and +0.78 on V, and the gap is 3.024 eV. Every supercell is held at this cell's net moment, 3 μB for each cell in it, and takes these edges' wave vectors. The supercells' energies can't be compared with this one, as their cutoff and wave vectors differ.

### The supercells and their phonons

A displaced supercell samples only the phonons whose waves fit it, so it should be wide in every direction. Among the multiples of the cell of its size, the roundest was taken, and a smaller one to show how much the size matters.

| Supercell | Atoms | Rows, in the cell's vectors | Lengths (Å) | Volume (Å³) |
| --- | --- | --- | --- | --- |
| Main | 68 | 1 −1 0; −2 0 0; 0 0 −1 | 9.53, 10.29, 10.95 | 914 |
| Small | 34 | 1 0 0; 0 1 0; 0 0 1 | 5.15, 8.89, 10.95 | 457 |

The phonons come from PET-MAD, a potential learned from r²SCAN, which is the one meant here unless another is named, by displacements of 0.02 Å at DFT's lattice. Its atoms were first relaxed, and moved by at most 0.107 Å. The modes are then laid on DFT's own positions. The main supercell has 201 modes besides the translations, all real. Their frequencies in THz are:

```
0.87 1.18 1.36 1.47 1.58 1.59 1.71 1.78 1.84 2.03 2.06 2.14 2.25 2.28 2.39 2.47
2.54 2.65 2.68 2.78 2.80 2.86 2.95 3.00 3.05 3.10 3.13 3.19 3.29 3.37 3.38 3.41
3.51 3.54 3.57 3.59 3.68 3.76 3.76 3.79 3.97 3.99 4.03 4.21 4.26 4.31 4.37 4.41
4.47 4.52 4.55 4.60 4.61 4.66 4.75 4.85 4.86 4.91 4.92 4.98 5.01 5.03 5.04 5.09
5.24 5.24 5.31 5.33 5.36 5.46 5.52 5.53 5.64 5.68 5.70 5.85 5.88 5.99 5.99 6.10
6.18 6.29 6.38 6.53 6.55 6.66 6.70 6.84 6.93 6.94 6.99 7.04 7.14 7.19 7.23 7.29
7.39 7.52 7.61 7.80 7.81 7.83 7.97 7.99 8.15 8.17 8.30 8.42 8.42 8.49 8.72 8.72
8.93 8.94 8.96 8.97 9.03 9.12 9.19 9.29 9.30 9.36 9.37 9.40 9.41 9.47 9.57 9.59
9.66 9.79 9.87 9.90 10.02 10.04 10.13 10.16 10.36 10.37 10.43 10.50 10.58 10.70 10.70 10.90
11.06 11.16 11.20 11.57 11.65 12.20 12.93 12.95 13.16 13.75 14.00 14.06 14.16 14.44 14.58 14.73
14.77 14.82 15.12 15.20 15.49 15.85 16.05 16.30 16.31 16.43 16.54 16.66 16.90 16.90 16.95 17.10
17.13 17.50 17.52 17.73 17.79 17.91 17.94 18.10 18.31 18.37 18.49 18.69 18.70 18.84 19.00 19.26
19.51 19.81 19.94 20.28 20.78 21.05 21.38 21.58 22.19
```

A mode of angular frequency ω has the mean square amplitude σ² = (ħ/2ω) coth(ħω/2kT), in coordinates weighted by the square root of the mass. Summed over the modes, that gives each element's root mean square displacement along one axis, in pm:

| T (K) | F | V | Sr |
| --- | --- | --- | --- |
| 0 | 6.7 | 3.9 | 4.4 |
| 75 | 7.7 | 4.6 | 5.6 |
| 150 | 9.6 | 5.8 | 7.4 |
| 300 | 12.8 | 7.9 | 10.3 |
| 600 | 17.9 | 10.9 | 14.5 |

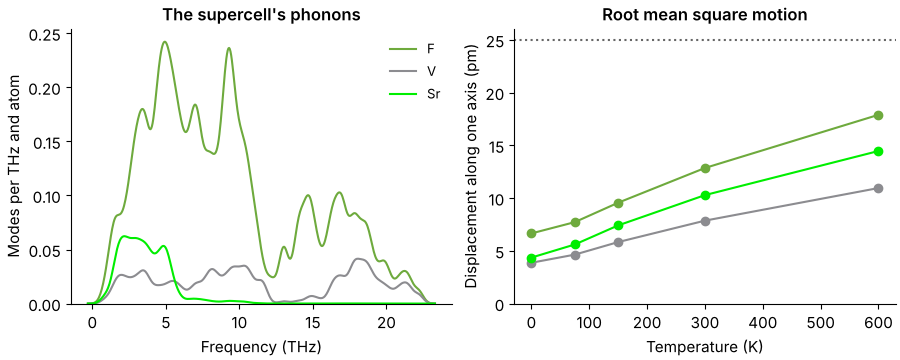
The phonons from which the supercell of 68 atoms is displaced, divided among the elements by their shares of each mode's kinetic energy (left), and each element's harmonic motion (right). Temperatures at which any element passes the dotted line aren't used.

Harmonic motion is taken as a guide only up to 25 pm, and the supercells are displaced as at 0, 300 and 600 K.

### The main supercell, of 68 atoms

At rest its 554 electrons fill 280 and 274 bands in the two spins. VASP's settings, its cycles and its levels round the gap were:

```
ENCUT = 500
EDIFF = 2.0399999999999998e-05
NBANDS = 342
ISMEAR = 0
SIGMA = 0.02
ISPIN = 2
NUPDOWN = 6
LDAU = True
LDAUL = -1 2 -1
LDAUU = 0.0 4.5 0.0
METAGGA = R2SCAN
LUSE_VDW = True
BPARAM = 11.95
CPARAM = 0.0093
ISYM = -1
```

```
       N       E                     dE             d eps       ncg     rms          rms(c)
DAV:   1     0.109677021516E+05    0.10968E+05   -0.26113E+05  4660   0.176E+03
DAV:   2     0.108360511255E+04   -0.98841E+04   -0.95614E+04  5160   0.950E+02
DAV:   3    -0.696924081964E+03   -0.17805E+04   -0.17105E+04  7650   0.454E+02
DAV:   4    -0.958448309507E+03   -0.26152E+03   -0.25691E+03  8030   0.258E+02
DAV:   5    -0.987883470052E+03   -0.29435E+02   -0.28650E+02  7980   0.681E+01
DAV:   6    -0.992408877291E+03   -0.45254E+01   -0.42881E+01  8170   0.235E+01    0.758E+01
DAV:   7    -0.643450635745E+03    0.34896E+03   -0.10692E+02  7490   0.753E+01    0.458E+01
DAV:   8    -0.624334983216E+03    0.19116E+02   -0.11742E+02  7920   0.507E+01    0.355E+01
DAV:   9    -0.626744483054E+03   -0.24095E+01   -0.17972E+01  8100   0.256E+01    0.299E+01
DAV:  10    -0.628715783453E+03   -0.19713E+01   -0.22916E+00  7830   0.108E+01    0.255E+01
DAV:  11    -0.630413735793E+03   -0.16980E+01   -0.55683E+00  7590   0.176E+01    0.747E+00
DAV:  12    -0.631410713632E+03   -0.99698E+00   -0.11187E+00  7800   0.889E+00    0.465E+00
DAV:  13    -0.631574259480E+03   -0.16355E+00   -0.24213E-01  7940   0.388E+00    0.308E+00
DAV:  14    -0.631603621255E+03   -0.29362E-01   -0.42926E-02  8090   0.150E+00    0.214E+00
DAV:  15    -0.631612547188E+03   -0.89259E-02   -0.35339E-02  7800   0.154E+00    0.722E-01
DAV:  16    -0.631621050793E+03   -0.85036E-02   -0.14513E-02  7750   0.884E-01    0.362E-01
DAV:  17    -0.631622234196E+03   -0.11834E-02   -0.26577E-03  7930   0.369E-01    0.277E-01
DAV:  18    -0.631624647270E+03   -0.24131E-02   -0.23184E-03  7660   0.374E-01    0.205E-01
DAV:  19    -0.631625570376E+03   -0.92311E-03   -0.79291E-04  7760   0.193E-01    0.180E-01
DAV:  20    -0.631626759302E+03   -0.11889E-02   -0.33230E-04  4050   0.180E-01    0.172E-01
DAV:  21    -0.631630093996E+03   -0.33347E-02   -0.44173E-03  7300   0.551E-01    0.166E-01
DAV:  22    -0.631632074521E+03   -0.19805E-02   -0.28533E-03  6790   0.339E-01    0.151E-01
DAV:  23    -0.631635062989E+03   -0.29885E-02   -0.52033E-03  7150   0.627E-01    0.142E-01
DAV:  24    -0.631638187566E+03   -0.31246E-02   -0.15935E-02  7670   0.108E+00    0.155E-01
DAV:  25    -0.631640112893E+03   -0.19253E-02   -0.32631E-03  7530   0.202E-01    0.112E-01
DAV:  26    -0.631640480419E+03   -0.36753E-03   -0.13591E-04  4250   0.877E-02    0.991E-02
DAV:  27    -0.631642378797E+03   -0.18984E-02   -0.63518E-03  7150   0.729E-01    0.126E-01
DAV:  28    -0.631643507182E+03   -0.11284E-02   -0.28721E-03  7020   0.295E-01    0.106E-01
DAV:  29    -0.631644017610E+03   -0.51043E-03   -0.42732E-04  4760   0.174E-01    0.996E-02
DAV:  30    -0.631644725303E+03   -0.70769E-03   -0.18104E-03  6470   0.378E-01    0.110E-01
DAV:  31    -0.631645054254E+03   -0.32895E-03   -0.67337E-04  5660   0.116E-01    0.985E-02
DAV:  32    -0.631645142334E+03   -0.88080E-04   -0.64898E-05  3420   0.512E-02    0.957E-02
DAV:  33    -0.631645508174E+03   -0.36584E-03   -0.52041E-04  4510   0.249E-01    0.951E-02
DAV:  34    -0.631645834475E+03   -0.32630E-03   -0.82599E-04  6510   0.180E-01    0.906E-02
DAV:  35    -0.631646012674E+03   -0.17820E-03   -0.20103E-04  3980   0.885E-02    0.848E-02
DAV:  36    -0.631646182738E+03   -0.17006E-03   -0.11990E-04  3660   0.127E-01    0.819E-02
DAV:  37    -0.631646326638E+03   -0.14390E-03   -0.29624E-04  4520   0.151E-01    0.770E-02
DAV:  38    -0.631646571527E+03   -0.24489E-03   -0.98916E-04  6340   0.222E-01    0.727E-02
DAV:  39    -0.631646770594E+03   -0.19907E-03   -0.42099E-04  4740   0.129E-01    0.627E-02
DAV:  40    -0.631646902226E+03   -0.13163E-03   -0.12596E-04  3840   0.101E-01    0.562E-02
DAV:  41    -0.631647052767E+03   -0.15054E-03   -0.38752E-04  4560   0.200E-01    0.544E-02
DAV:  42    -0.631647277686E+03   -0.22492E-03   -0.13010E-03  6780   0.249E-01    0.591E-02
DAV:  43    -0.631647440917E+03   -0.16323E-03   -0.28930E-04  4540   0.594E-02    0.529E-02
DAV:  44    -0.631647457095E+03   -0.16177E-04   -0.41645E-05  3080   0.669E-02
   1 F= -.63164746E+03 E0= -.63164746E+03  d E =-.423629E-17  mag=     6.0000
```

```
 spin component 1
 k-point     2 :       0.0667    0.2000    0.0000
  band No.  band energies     occupation
    275      -0.5599      1.00000
    276      -0.5375      1.00000
    277      -0.4234      1.00000
    278      -0.4133      1.00000
    279      -0.3006      1.00000
    280      -0.2841      1.00000
    281       2.7441      0.00000
    282       2.7572      0.00000
    283       2.7940      0.00000
    284       2.8597      0.00000
    285       3.1324      0.00000
    286       3.1343      0.00000
 spin component 1
 k-point     3 :      -0.3333    0.0000   -0.3333
  band No.  band energies     occupation
    275      -0.5596      1.00000
    276      -0.5390      1.00000
    277      -0.4233      1.00000
    278      -0.4140      1.00000
    279      -0.2934      1.00000
    280      -0.2913      1.00000
    281       2.7384      0.00000
    282       2.7583      0.00000
    283       2.7869      0.00000
    284       2.8683      0.00000
    285       3.1333      0.00000
    286       3.1362      0.00000
```

In the supercell's zone the valence edge lies at (0.067, 0.2, 0) in spin 1, and the conduction edge at (−0.333, 0, −0.333) in spin 1. The gap at rest is 2.7384 − (−0.2841) = 3.0225 eV, the energy is −631.6475 eV, and the root mean square force 0.162 eV/Å.

Vibrations mix levels that are closer than a phonon's energy, which here reaches 92 meV. So each edge is followed as the mean of a group of levels, cut off at the widest spacing that starts within 92 meV of the edge and ends beyond 35 meV. That is the mean of 2 levels within 0.016 eV for the valence edge, at −0.2923 eV, and the mean of 3 levels within 0.049 eV for the conduction edge, at 2.7612 eV. Their separation at rest is 3.0535 eV, and its change is taken as the gap's shift.

#### Main supercell at 0 K

Pattern 1, forward: 76 cycles, energy −629.6214 eV, root mean square force 0.725 eV/Å.

```
 spin component 1
 k-point     2 :       0.0667    0.2000    0.0000
  band No.  band energies     occupation
    275      -0.6429      1.00000
    276      -0.4614      1.00000
    277      -0.4236      1.00000
    278      -0.3323      1.00000
    279      -0.2190      1.00000
    280      -0.1685      1.00000
    281       2.5337      0.00000
    282       2.6220      0.00000
    283       2.7703      0.00000
    284       2.9154      0.00000
    285       3.0160      0.00000
    286       3.1271      0.00000
 spin component 1
 k-point     3 :      -0.3333    0.0000   -0.3333
  band No.  band energies     occupation
    275      -0.6415      1.00000
    276      -0.4659      1.00000
    277      -0.4241      1.00000
    278      -0.3321      1.00000
    279      -0.2191      1.00000
    280      -0.1682      1.00000
    281       2.5350      0.00000
    282       2.6194      0.00000
    283       2.7692      0.00000
    284       2.9166      0.00000
    285       3.0173      0.00000
    286       3.1282      0.00000
```

Pattern 1, reversed: 41 cycles, energy −629.7405 eV, root mean square force 0.706 eV/Å.

```
 spin component 1
 k-point     2 :       0.0667    0.2000    0.0000
  band No.  band energies     occupation
    275      -0.6175      1.00000
    276      -0.5795      1.00000
    277      -0.4635      1.00000
    278      -0.4172      1.00000
    279      -0.3709      1.00000
    280      -0.2425      1.00000
    281       2.7634      0.00000
    282       2.7817      0.00000
    283       2.9614      0.00000
    284       2.9920      0.00000
    285       3.0297      0.00000
    286       3.0541      0.00000
 spin component 1
 k-point     3 :      -0.3333    0.0000   -0.3333
  band No.  band energies     occupation
    275      -0.6174      1.00000
    276      -0.5806      1.00000
    277      -0.4633      1.00000
    278      -0.4159      1.00000
    279      -0.3739      1.00000
    280      -0.2426      1.00000
    281       2.7619      0.00000
    282       2.7785      0.00000
    283       2.9577      0.00000
    284       2.9933      0.00000
    285       3.0323      0.00000
    286       3.0577      0.00000
```

Pattern 2, forward: 42 cycles, energy −629.7086 eV, root mean square force 0.733 eV/Å.

```
 spin component 1
 k-point     2 :       0.0667    0.2000    0.0000
  band No.  band energies     occupation
    275      -0.6592      1.00000
    276      -0.5972      1.00000
    277      -0.5040      1.00000
    278      -0.4530      1.00000
    279      -0.3043      1.00000
    280      -0.0134      1.00000
    281       2.6145      0.00000
    282       2.6904      0.00000
    283       2.7753      0.00000
    284       2.8075      0.00000
    285       2.9651      0.00000
    286       2.9985      0.00000
 spin component 1
 k-point     3 :      -0.3333    0.0000   -0.3333
  band No.  band energies     occupation
    275      -0.6574      1.00000
    276      -0.6001      1.00000
    277      -0.5042      1.00000
    278      -0.4555      1.00000
    279      -0.3044      1.00000
    280      -0.0132      1.00000
    281       2.6140      0.00000
    282       2.6891      0.00000
    283       2.7761      0.00000
    284       2.8026      0.00000
    285       2.9660      0.00000
    286       3.0002      0.00000
```

Pattern 2, reversed: 59 cycles, energy −629.6247 eV, root mean square force 0.779 eV/Å.

```
 spin component 1
 k-point     2 :       0.0667    0.2000    0.0000
  band No.  band energies     occupation
    275      -0.8185      1.00000
    276      -0.5638      1.00000
    277      -0.4455      1.00000
    278      -0.3310      1.00000
    279      -0.2933      1.00000
    280       0.2399      1.00000
    281       2.5249      0.00000
    282       2.6349      0.00000
    283       2.7773      0.00000
    284       2.8133      0.00000
    285       2.8240      0.00000
    286       2.8716      0.00000
 spin component 1
 k-point     3 :      -0.3333    0.0000   -0.3333
  band No.  band energies     occupation
    275      -0.8194      1.00000
    276      -0.5661      1.00000
    277      -0.4473      1.00000
    278      -0.3305      1.00000
    279      -0.2940      1.00000
    280       0.2407      1.00000
    281       2.5237      0.00000
    282       2.6321      0.00000
    283       2.7758      0.00000
    284       2.8120      0.00000
    285       2.8277      0.00000
    286       2.8743      0.00000
```

Pattern 3, forward: 53 cycles, energy −629.7745 eV, root mean square force 0.696 eV/Å.

```
 spin component 1
 k-point     2 :       0.0667    0.2000    0.0000
  band No.  band energies     occupation
    275      -0.6593      1.00000
    276      -0.5872      1.00000
    277      -0.5664      1.00000
    278      -0.3563      1.00000
    279      -0.3121      1.00000
    280      -0.1380      1.00000
    281       2.6924      0.00000
    282       2.7439      0.00000
    283       2.9186      0.00000
    284       2.9603      0.00000
    285       2.9718      0.00000
    286       2.9981      0.00000
 spin component 1
 k-point     3 :      -0.3333    0.0000   -0.3333
  band No.  band energies     occupation
    275      -0.6570      1.00000
    276      -0.5878      1.00000
    277      -0.5665      1.00000
    278      -0.3580      1.00000
    279      -0.3068      1.00000
    280      -0.1387      1.00000
    281       2.6919      0.00000
    282       2.7416      0.00000
    283       2.9184      0.00000
    284       2.9629      0.00000
    285       2.9721      0.00000
    286       2.9948      0.00000
```

Pattern 3, reversed: 46 cycles, energy −629.6079 eV, root mean square force 0.745 eV/Å.

```
 spin component 1
 k-point     2 :       0.0667    0.2000    0.0000
  band No.  band energies     occupation
    275      -0.6710      1.00000
    276      -0.5213      1.00000
    277      -0.4598      1.00000
    278      -0.3224      1.00000
    279      -0.1512      1.00000
    280       0.0541      1.00000
    281       2.5891      0.00000
    282       2.6667      0.00000
    283       2.8295      0.00000
    284       2.8703      0.00000
    285       2.9142      0.00000
    286       2.9363      0.00000
 spin component 1
 k-point     3 :      -0.3333    0.0000   -0.3333
  band No.  band energies     occupation
    275      -0.6706      1.00000
    276      -0.5213      1.00000
    277      -0.4607      1.00000
    278      -0.3233      1.00000
    279      -0.1516      1.00000
    280       0.0534      1.00000
    281       2.5858      0.00000
    282       2.6653      0.00000
    283       2.8282      0.00000
    284       2.8715      0.00000
    285       2.9125      0.00000
    286       2.9404      0.00000
```

| Pattern | Separation, forward (eV) | Reversed (eV) | Their mean (eV) | Less that at rest (meV) | Valence edge's shift (meV) | Conduction edge's shift (meV) |
| --- | --- | --- | --- | --- | --- | --- |
| 1 | 2.8350 | 3.1394 | 2.9872 | −66.4 | +42.1 | −24.2 |
| 2 | 2.8519 | 2.6706 | 2.7612 | −292.3 | +199.6 | −92.7 |
| 3 | 3.0090 | 2.7416 | 2.8753 | −178.2 | +155.5 | −22.7 |

The mean shift of the gap is −179.0 meV, with a standard error of 65.2 meV over the 3 patterns.

#### Main supercell at 300 K

Pattern 1, forward: 48 cycles, energy −628.3872 eV, root mean square force 0.780 eV/Å.

```
 spin component 1
 k-point     2 :       0.0667    0.2000    0.0000
  band No.  band energies     occupation
    275      -0.6121      1.00000
    276      -0.5568      1.00000
    277      -0.5019      1.00000
    278      -0.4925      1.00000
    279      -0.2171      1.00000
    280      -0.0050      1.00000
    281       2.6738      0.00000
    282       2.7117      0.00000
    283       2.7486      0.00000
    284       2.8669      0.00000
    285       2.8978      0.00000
    286       3.0546      0.00000
 spin component 1
 k-point     3 :      -0.3333    0.0000   -0.3333
  band No.  band energies     occupation
    275      -0.6053      1.00000
    276      -0.5723      1.00000
    277      -0.5076      1.00000
    278      -0.4872      1.00000
    279      -0.2169      1.00000
    280      -0.0043      1.00000
    281       2.6718      0.00000
    282       2.7118      0.00000
    283       2.7474      0.00000
    284       2.8702      0.00000
    285       2.8981      0.00000
    286       3.0516      0.00000
```

Pattern 1, reversed: 40 cycles, energy −628.4627 eV, root mean square force 0.736 eV/Å.

```
 spin component 1
 k-point     2 :       0.0667    0.2000    0.0000
  band No.  band energies     occupation
    275      -0.6644      1.00000
    276      -0.6158      1.00000
    277      -0.5792      1.00000
    278      -0.5243      1.00000
    279      -0.4991      1.00000
    280      -0.1244      1.00000
    281       2.7066      0.00000
    282       2.7572      0.00000
    283       2.8348      0.00000
    284       2.8493      0.00000
    285       2.8719      0.00000
    286       3.0024      0.00000
 spin component 1
 k-point     3 :      -0.3333    0.0000   -0.3333
  band No.  band energies     occupation
    275      -0.6637      1.00000
    276      -0.6136      1.00000
    277      -0.5792      1.00000
    278      -0.5222      1.00000
    279      -0.5035      1.00000
    280      -0.1242      1.00000
    281       2.7056      0.00000
    282       2.7522      0.00000
    283       2.8352      0.00000
    284       2.8508      0.00000
    285       2.8742      0.00000
    286       3.0040      0.00000
```

Pattern 2, forward: 39 cycles, energy −628.2936 eV, root mean square force 0.792 eV/Å.

```
 spin component 1
 k-point     2 :       0.0667    0.2000    0.0000
  band No.  band energies     occupation
    275      -0.7024      1.00000
    276      -0.6278      1.00000
    277      -0.4779      1.00000
    278      -0.3400      1.00000
    279      -0.2768      1.00000
    280       0.0147      1.00000
    281       2.4348      0.00000
    282       2.5182      0.00000
    283       2.6038      0.00000
    284       2.6515      0.00000
    285       2.9233      0.00000
    286       3.0091      0.00000
 spin component 1
 k-point     3 :      -0.3333    0.0000   -0.3333
  band No.  band energies     occupation
    275      -0.7018      1.00000
    276      -0.6310      1.00000
    277      -0.4776      1.00000
    278      -0.3399      1.00000
    279      -0.2787      1.00000
    280       0.0150      1.00000
    281       2.4344      0.00000
    282       2.5176      0.00000
    283       2.6046      0.00000
    284       2.6483      0.00000
    285       2.9246      0.00000
    286       3.0095      0.00000
```

Pattern 2, reversed: 57 cycles, energy −628.2379 eV, root mean square force 0.856 eV/Å.

```
 spin component 1
 k-point     2 :       0.0667    0.2000    0.0000
  band No.  band energies     occupation
    275      -0.7189      1.00000
    276      -0.5354      1.00000
    277      -0.4705      1.00000
    278      -0.4614      1.00000
    279      -0.2272      1.00000
    280       0.3051      1.00000
    281       2.2177      0.00000
    282       2.3260      0.00000
    283       2.5070      0.00000
    284       2.6577      0.00000
    285       2.7655      0.00000
    286       2.9371      0.00000
 spin component 1
 k-point     3 :      -0.3333    0.0000   -0.3333
  band No.  band energies     occupation
    275      -0.7161      1.00000
    276      -0.5324      1.00000
    277      -0.4700      1.00000
    278      -0.4583      1.00000
    279      -0.2269      1.00000
    280       0.3057      1.00000
    281       2.2167      0.00000
    282       2.3248      0.00000
    283       2.5067      0.00000
    284       2.6576      0.00000
    285       2.7653      0.00000
    286       2.9396      0.00000
```

Pattern 3, forward: 82 cycles, energy −628.3997 eV, root mean square force 0.774 eV/Å.

```
 spin component 1
 k-point     2 :       0.0667    0.2000    0.0000
  band No.  band energies     occupation
    275      -0.6547      1.00000
    276      -0.6212      1.00000
    277      -0.5680      1.00000
    278      -0.3610      1.00000
    279      -0.3054      1.00000
    280      -0.1064      1.00000
    281       2.7868      0.00000
    282       2.8303      0.00000
    283       2.8527      0.00000
    284       2.9024      0.00000
    285       2.9204      0.00000
    286       3.0213      0.00000
 spin component 1
 k-point     3 :      -0.3333    0.0000   -0.3333
  band No.  band energies     occupation
    275      -0.6551      1.00000
    276      -0.6224      1.00000
    277      -0.5651      1.00000
    278      -0.3611      1.00000
    279      -0.3014      1.00000
    280      -0.1067      1.00000
    281       2.7874      0.00000
    282       2.8290      0.00000
    283       2.8520      0.00000
    284       2.9030      0.00000
    285       2.9195      0.00000
    286       3.0198      0.00000
```

Pattern 3, reversed: 46 cycles, energy −628.2306 eV, root mean square force 0.819 eV/Å.

```
 spin component 1
 k-point     2 :       0.0667    0.2000    0.0000
  band No.  band energies     occupation
    275      -0.7474      1.00000
    276      -0.5561      1.00000
    277      -0.5247      1.00000
    278      -0.3952      1.00000
    279      -0.1586      1.00000
    280       0.1761      1.00000
    281       2.4925      0.00000
    282       2.6050      0.00000
    283       2.6906      0.00000
    284       2.7224      0.00000
    285       2.7738      0.00000
    286       2.8367      0.00000
 spin component 1
 k-point     3 :      -0.3333    0.0000   -0.3333
  band No.  band energies     occupation
    275      -0.7460      1.00000
    276      -0.5560      1.00000
    277      -0.5259      1.00000
    278      -0.3961      1.00000
    279      -0.1590      1.00000
    280       0.1752      1.00000
    281       2.4889      0.00000
    282       2.6035      0.00000
    283       2.6899      0.00000
    284       2.7245      0.00000
    285       2.7731      0.00000
    286       2.8390      0.00000
```

| Pattern | Separation, forward (eV) | Reversed (eV) | Their mean (eV) | Less that at rest (meV) | Valence edge's shift (meV) | Conduction edge's shift (meV) |
| --- | --- | --- | --- | --- | --- | --- |
| 1 | 2.8214 | 3.0761 | 2.9487 | −104.8 | +81.0 | −23.9 |
| 2 | 2.6499 | 2.3104 | 2.4802 | −573.4 | +246.3 | −327.1 |
| 3 | 3.0287 | 2.5853 | 2.8070 | −246.5 | +193.8 | −52.8 |

The mean shift of the gap is −308.2 meV, with a standard error of 138.7 meV over the 3 patterns.

#### Main supercell at 600 K

Pattern 1, forward: 53 cycles, energy −625.8492 eV, root mean square force 0.959 eV/Å.

```
 spin component 1
 k-point     2 :       0.0667    0.2000    0.0000
  band No.  band energies     occupation
    275      -0.6649      1.00000
    276      -0.6041      1.00000
    277      -0.5228      1.00000
    278      -0.5105      1.00000
    279      -0.1752      1.00000
    280       0.0950      1.00000
    281       2.6537      0.00000
    282       2.6901      0.00000
    283       2.7475      0.00000
    284       2.7729      0.00000
    285       2.9021      0.00000
    286       2.9282      0.00000
 spin component 1
 k-point     3 :      -0.3333    0.0000   -0.3333
  band No.  band energies     occupation
    275      -0.6794      1.00000
    276      -0.6081      1.00000
    277      -0.5284      1.00000
    278      -0.5110      1.00000
    279      -0.1743      1.00000
    280       0.0954      1.00000
    281       2.6534      0.00000
    282       2.6888      0.00000
    283       2.7492      0.00000
    284       2.7743      0.00000
    285       2.9046      0.00000
    286       2.9225      0.00000
```

Pattern 1, reversed: 65 cycles, energy −625.9442 eV, root mean square force 0.907 eV/Å.

```
 spin component 1
 k-point     2 :       0.0667    0.2000    0.0000
  band No.  band energies     occupation
    275      -0.7104      1.00000
    276      -0.6232      1.00000
    277      -0.6067      1.00000
    278      -0.5852      1.00000
    279      -0.5302      1.00000
    280      -0.0499      1.00000
    281       2.5600      0.00000
    282       2.6107      0.00000
    283       2.7041      0.00000
    284       2.8746      0.00000
    285       2.9133      0.00000
    286       2.9555      0.00000
 spin component 1
 k-point     3 :      -0.3333    0.0000   -0.3333
  band No.  band energies     occupation
    275      -0.7207      1.00000
    276      -0.6231      1.00000
    277      -0.6143      1.00000
    278      -0.5743      1.00000
    279      -0.5317      1.00000
    280      -0.0497      1.00000
    281       2.5594      0.00000
    282       2.6099      0.00000
    283       2.7042      0.00000
    284       2.8768      0.00000
    285       2.9112      0.00000
    286       2.9576      0.00000
```

Pattern 2, forward: 48 cycles, energy −625.3418 eV, root mean square force 1.013 eV/Å.

```
 spin component 1
 k-point     2 :       0.0667    0.2000    0.0000
  band No.  band energies     occupation
    275      -0.7865      1.00000
    276      -0.7206      1.00000
    277      -0.5367      1.00000
    278      -0.2085      1.00000
    279      -0.1492      1.00000
    280       0.1200      1.00000
    281       2.2021      0.00000
    282       2.3535      0.00000
    283       2.4047      0.00000
    284       2.5507      0.00000
    285       2.7920      0.00000
    286       2.8549      0.00000
 spin component 1
 k-point     3 :      -0.3333    0.0000   -0.3333
  band No.  band energies     occupation
    275      -0.7828      1.00000
    276      -0.7276      1.00000
    277      -0.5379      1.00000
    278      -0.2100      1.00000
    279      -0.1482      1.00000
    280       0.1206      1.00000
    281       2.2023      0.00000
    282       2.3539      0.00000
    283       2.4035      0.00000
    284       2.5487      0.00000
    285       2.7934      0.00000
    286       2.8552      0.00000
```

Pattern 2, reversed: 50 cycles, energy −625.2115 eV, root mean square force 1.108 eV/Å.

```
 spin component 1
 k-point     2 :       0.0667    0.2000    0.0000
  band No.  band energies     occupation
    275      -0.6505      1.00000
    276      -0.5551      1.00000
    277      -0.5121      1.00000
    278      -0.4339      1.00000
    279      -0.1634      1.00000
    280       0.4343      1.00000
    281       1.9918      0.00000
    282       2.1048      0.00000
    283       2.1896      0.00000
    284       2.3396      0.00000
    285       2.6854      0.00000
    286       2.8718      0.00000
 spin component 1
 k-point     3 :      -0.3333    0.0000   -0.3333
  band No.  band energies     occupation
    275      -0.6471      1.00000
    276      -0.5515      1.00000
    277      -0.5084      1.00000
    278      -0.4337      1.00000
    279      -0.1626      1.00000
    280       0.4353      1.00000
    281       1.9907      0.00000
    282       2.1046      0.00000
    283       2.1887      0.00000
    284       2.3394      0.00000
    285       2.6848      0.00000
    286       2.8702      0.00000
```

Pattern 3, forward: 54 cycles, energy −625.6327 eV, root mean square force 0.995 eV/Å.

```
 spin component 1
 k-point     2 :       0.0667    0.2000    0.0000
  band No.  band energies     occupation
    275      -0.6930      1.00000
    276      -0.5058      1.00000
    277      -0.4534      1.00000
    278      -0.4152      1.00000
    279      -0.2181      1.00000
    280      -0.0739      1.00000
    281       2.6827      0.00000
    282       2.7546      0.00000
    283       2.7728      0.00000
    284       2.8223      0.00000
    285       2.8744      0.00000
    286       2.9244      0.00000
 spin component 1
 k-point     3 :      -0.3333    0.0000   -0.3333
  band No.  band energies     occupation
    275      -0.6922      1.00000
    276      -0.5140      1.00000
    277      -0.4507      1.00000
    278      -0.4147      1.00000
    279      -0.2163      1.00000
    280      -0.0730      1.00000
    281       2.6816      0.00000
    282       2.7524      0.00000
    283       2.7760      0.00000
    284       2.8238      0.00000
    285       2.8733      0.00000
    286       2.9230      0.00000
```

Pattern 3, reversed: 48 cycles, energy −625.4176 eV, root mean square force 1.065 eV/Å.

```
 spin component 1
 k-point     2 :       0.0667    0.2000    0.0000
  band No.  band energies     occupation
    275      -0.8124      1.00000
    276      -0.6473      1.00000
    277      -0.5530      1.00000
    278      -0.4540      1.00000
    279      -0.1168      1.00000
    280       0.3689      1.00000
    281       2.4231      0.00000
    282       2.5088      0.00000
    283       2.5970      0.00000
    284       2.6169      0.00000
    285       2.6511      0.00000
    286       2.7161      0.00000
 spin component 1
 k-point     3 :      -0.3333    0.0000   -0.3333
  band No.  band energies     occupation
    275      -0.8085      1.00000
    276      -0.6487      1.00000
    277      -0.5526      1.00000
    278      -0.4554      1.00000
    279      -0.1177      1.00000
    280       0.3686      1.00000
    281       2.4207      0.00000
    282       2.5089      0.00000
    283       2.5990      0.00000
    284       2.6160      0.00000
    285       2.6491      0.00000
    286       2.7180      0.00000
```

| Pattern | Separation, forward (eV) | Reversed (eV) | Their mean (eV) | Less that at rest (meV) | Valence edge's shift (meV) | Conduction edge's shift (meV) |
| --- | --- | --- | --- | --- | --- | --- |
| 1 | 2.7372 | 2.9145 | 2.8259 | −227.7 | +127.3 | −100.4 |
| 2 | 2.3345 | 1.9592 | 2.1469 | −906.7 | +352.8 | −553.9 |
| 3 | 2.8827 | 2.3835 | 2.6331 | −420.5 | +282.4 | −138.1 |

The mean shift of the gap is −518.3 meV, with a standard error of 202.0 meV over the 3 patterns.

### The small supercell, of 34 atoms

At rest its 277 electrons fill 140 and 137 bands in the two spins. VASP's settings, its cycles and its levels round the gap were:

```
ENCUT = 500
EDIFF = 1.0199999999999999e-05
NBANDS = 171
ISMEAR = 0
SIGMA = 0.02
ISPIN = 2
NUPDOWN = 3
LDAU = True
LDAUL = -1 2 -1
LDAUU = 0.0 4.5 0.0
METAGGA = R2SCAN
LUSE_VDW = True
BPARAM = 11.95
CPARAM = 0.0093
ISYM = -1
```

```
       N       E                     dE             d eps       ncg     rms          rms(c)
DAV:   1     0.589055475625E+04    0.58906E+04   -0.12826E+05  2336   0.177E+03
DAV:   2     0.667317889591E+03   -0.52232E+04   -0.50568E+04  2664   0.930E+02
DAV:   3    -0.317229266779E+03   -0.98455E+03   -0.92372E+03  3840   0.489E+02
DAV:   4    -0.477332539129E+03   -0.16010E+03   -0.15739E+03  4016   0.261E+02
DAV:   5    -0.494169364039E+03   -0.16837E+02   -0.16538E+02  3968   0.689E+01
DAV:   6    -0.496526759575E+03   -0.23574E+01   -0.22835E+01  4064   0.267E+01    0.535E+01
DAV:   7    -0.322350375401E+03    0.17418E+03   -0.12911E+02  3656   0.754E+01    0.335E+01
DAV:   8    -0.312045819070E+03    0.10305E+02   -0.61252E+01  3912   0.481E+01    0.228E+01
DAV:   9    -0.314008988557E+03   -0.19632E+01   -0.11479E+01  4128   0.268E+01    0.205E+01
DAV:  10    -0.314889731028E+03   -0.88074E+00   -0.13424E+00  3848   0.131E+01    0.153E+01
DAV:  11    -0.315553277395E+03   -0.66355E+00   -0.21520E+00  3840   0.140E+01    0.508E+00
DAV:  12    -0.315760818461E+03   -0.20754E+00   -0.33136E-01  3976   0.577E+00    0.360E+00
DAV:  13    -0.315847985854E+03   -0.87167E-01   -0.16019E-01  3928   0.579E+00    0.213E+00
DAV:  14    -0.315861596230E+03   -0.13610E-01   -0.54706E-02  3944   0.309E+00    0.115E+00
DAV:  15    -0.315859635379E+03    0.19609E-02   -0.12496E-02  3824   0.102E+00    0.424E-01
DAV:  16    -0.315862226849E+03   -0.25915E-02   -0.27770E-03  3944   0.484E-01    0.213E-01
DAV:  17    -0.315862778628E+03   -0.55178E-03   -0.11300E-03  3960   0.304E-01    0.150E-01
DAV:  18    -0.315863310387E+03   -0.53176E-03   -0.79088E-04  2976   0.220E-01    0.124E-01
DAV:  19    -0.315863827687E+03   -0.51730E-03   -0.13682E-03  3352   0.237E-01    0.964E-02
DAV:  20    -0.315864141700E+03   -0.31401E-03   -0.48881E-04  2448   0.153E-01    0.905E-02
DAV:  21    -0.315865417691E+03   -0.12760E-02   -0.83275E-03  3672   0.592E-01    0.875E-02
DAV:  22    -0.315866090752E+03   -0.67306E-03   -0.32424E-03  2936   0.348E-01    0.791E-02
DAV:  23    -0.315866632973E+03   -0.54222E-03   -0.29214E-03  3304   0.342E-01    0.640E-02
DAV:  24    -0.315867204755E+03   -0.57178E-03   -0.19615E-02  3824   0.890E-01    0.749E-02
DAV:  25    -0.315867614661E+03   -0.40991E-03   -0.11468E-03  3536   0.175E-01    0.499E-02
DAV:  26    -0.315867696348E+03   -0.81687E-04   -0.16611E-04  2272   0.102E-01    0.338E-02
DAV:  27    -0.315867776336E+03   -0.79988E-04   -0.59895E-04  2392   0.154E-01    0.251E-02
DAV:  28    -0.315867841785E+03   -0.65448E-04   -0.65790E-04  2432   0.150E-01    0.218E-02
DAV:  29    -0.315867869786E+03   -0.28001E-04   -0.12205E-04  1912   0.717E-02    0.178E-02
DAV:  30    -0.315867898143E+03   -0.28357E-04   -0.26152E-04  1672   0.968E-02    0.167E-02
DAV:  31    -0.315867913314E+03   -0.15171E-04   -0.15411E-04  2112   0.693E-02    0.152E-02
DAV:  32    -0.315867923212E+03   -0.98987E-05   -0.44257E-05  1464   0.502E-02
   1 F= -.31586792E+03 E0= -.31586792E+03  d E =-.242666E-19  mag=     3.0000
```

```
 spin component 1
 k-point     2 :       0.4000    0.3333    0.0000
  band No.  band energies     occupation
    135      -1.5617      1.00000
    136      -1.4546      1.00000
    137      -0.8764      1.00000
    138      -0.5380      1.00000
    139      -0.4239      1.00000
    140      -0.2845      1.00000
    141       2.7625      0.00000
    142       2.8601      0.00000
    143       3.1380      0.00000
    144       3.1766      0.00000
    145       3.3528      0.00000
    146       3.3666      0.00000
 spin component 1
 k-point     3 :       0.0000    0.3333    0.3333
  band No.  band energies     occupation
    135      -1.5128      1.00000
    136      -1.3654      1.00000
    137      -0.8468      1.00000
    138      -0.5600      1.00000
    139      -0.4155      1.00000
    140      -0.2909      1.00000
    141       2.7431      0.00000
    142       2.7889      0.00000
    143       3.1410      0.00000
    144       3.1832      0.00000
    145       3.3254      0.00000
    146       3.3321      0.00000
```

In the supercell's zone the valence edge lies at (0.4, 0.333, 0) in spin 1, and the conduction edge at (0, 0.333, 0.333) in spin 1. The gap at rest is 2.7431 − (−0.2845) = 3.0276 eV, the energy is −315.8679 eV, and the root mean square force 0.163 eV/Å.

Vibrations mix levels that are closer than a phonon's energy, which here reaches 92 meV. So each edge is followed as the mean of a group of levels, cut off at the widest spacing that starts within 92 meV of the edge and ends beyond 35 meV. That is one level for the valence edge, at −0.2845 eV, and the mean of 2 levels within 0.046 eV for the conduction edge, at 2.7660 eV. Their separation at rest is 3.0505 eV, and its change is taken as the gap's shift.

#### Small supercell at 300 K

Pattern 1, forward: 46 cycles, energy −313.9380 eV, root mean square force 0.937 eV/Å.

```
 spin component 1
 k-point     2 :       0.4000    0.3333    0.0000
  band No.  band energies     occupation
    135      -1.2895      1.00000
    136      -1.1357      1.00000
    137      -0.6925      1.00000
    138      -0.4781      1.00000
    139      -0.4243      1.00000
    140      -0.2524      1.00000
    141       2.9226      0.00000
    142       2.9750      0.00000
    143       3.0045      0.00000
    144       3.2312      0.00000
    145       3.2934      0.00000
    146       3.3478      0.00000
 spin component 1
 k-point     3 :       0.0000    0.3333    0.3333
  band No.  band energies     occupation
    135      -1.2760      1.00000
    136      -1.1160      1.00000
    137      -0.6675      1.00000
    138      -0.5154      1.00000
    139      -0.4432      1.00000
    140      -0.3328      1.00000
    141       2.8683      0.00000
    142       2.9723      0.00000
    143       3.0077      0.00000
    144       3.1915      0.00000
    145       3.2375      0.00000
    146       3.3559      0.00000
```

Pattern 1, reversed: 29 cycles, energy −314.3427 eV, root mean square force 0.790 eV/Å.

```
 spin component 1
 k-point     2 :       0.4000    0.3333    0.0000
  band No.  band energies     occupation
    135      -1.0983      1.00000
    136      -1.0466      1.00000
    137      -0.9070      1.00000
    138      -0.7777      1.00000
    139      -0.4643      1.00000
    140      -0.1618      1.00000
    141       2.6547      0.00000
    142       2.6819      0.00000
    143       2.7813      0.00000
    144       2.8758      0.00000
    145       3.1201      0.00000
    146       3.3515      0.00000
 spin component 1
 k-point     3 :       0.0000    0.3333    0.3333
  band No.  band energies     occupation
    135      -1.0515      1.00000
    136      -0.8848      1.00000
    137      -0.8303      1.00000
    138      -0.7596      1.00000
    139      -0.4022      1.00000
    140      -0.1660      1.00000
    141       2.6468      0.00000
    142       2.6815      0.00000
    143       2.7350      0.00000
    144       2.7843      0.00000
    145       3.1253      0.00000
    146       3.3249      0.00000
```

Pattern 2, forward: 41 cycles, energy −314.2860 eV, root mean square force 0.792 eV/Å.

```
 spin component 1
 k-point     2 :       0.4000    0.3333    0.0000
  band No.  band energies     occupation
    135      -1.2048      1.00000
    136      -0.9636      1.00000
    137      -0.6551      1.00000
    138      -0.4108      1.00000
    139      -0.3691      1.00000
    140      -0.2486      1.00000
    141       3.0728      0.00000
    142       3.0904      0.00000
    143       3.2152      0.00000
    144       3.3043      0.00000
    145       3.3611      0.00000
    146       3.4148      0.00000
 spin component 1
 k-point     3 :       0.0000    0.3333    0.3333
  band No.  band energies     occupation
    135      -1.0913      1.00000
    136      -0.9191      1.00000
    137      -0.6570      1.00000
    138      -0.3920      1.00000
    139      -0.3169      1.00000
    140      -0.2498      1.00000
    141       3.0749      0.00000
    142       3.1070      0.00000
    143       3.1872      0.00000
    144       3.2935      0.00000
    145       3.3223      0.00000
    146       3.3620      0.00000
```

Pattern 2, reversed: 38 cycles, energy −314.0504 eV, root mean square force 0.785 eV/Å.

```
 spin component 1
 k-point     2 :       0.4000    0.3333    0.0000
  band No.  band energies     occupation
    135      -1.1944      1.00000
    136      -1.1384      1.00000
    137      -1.1058      1.00000
    138      -0.4817      1.00000
    139      -0.3378      1.00000
    140      -0.2741      1.00000
    141       2.0558      0.00000
    142       2.2707      0.00000
    143       3.0873      0.00000
    144       3.1023      0.00000
    145       3.2039      0.00000
    146       3.2698      0.00000
 spin component 1
 k-point     3 :       0.0000    0.3333    0.3333
  band No.  band energies     occupation
    135      -1.1563      1.00000
    136      -1.1172      1.00000
    137      -1.0787      1.00000
    138      -0.5318      1.00000
    139      -0.3948      1.00000
    140      -0.1998      1.00000
    141       2.0641      0.00000
    142       2.2309      0.00000
    143       3.0845      0.00000
    144       3.1033      0.00000
    145       3.2019      0.00000
    146       3.2224      0.00000
```

| Pattern | Separation, forward (eV) | Reversed (eV) | Their mean (eV) | Less that at rest (meV) | Valence edge's shift (meV) | Conduction edge's shift (meV) |
| --- | --- | --- | --- | --- | --- | --- |
| 1 | 3.1727 | 2.8260 | 2.9993 | −51.2 | +77.4 | +26.2 |
| 2 | 3.3396 | 2.4216 | 2.8806 | −169.9 | +23.2 | −146.8 |

The mean shift of the gap is −110.5 meV, with a standard error of 59.4 meV over the 2 patterns.

### Wider groups of levels

Displacements also make the edge's levels repel those a little further out. That narrows the gap in the real crystal too, but a supercell holds only a few of those levels, and one that happens to lie close can push far too hard. In a flat band the outermost level is also just that of the site which the displacements favour most. The mean of a wider group, cut off at the widest spacing between 0.15 and 0.35 eV from the edge, has none of these effects among its own levels, real or not, though it keeps those with deeper ones, and may take in other bands that move differently. Its difference from the edge's own shift is counted as an error. In the main supercell the wide groups have 6 and 4 of the valence and conduction levels, whose means lie 3.2078 eV apart at rest. In the small supercell the wide groups have 3 and 2 of the valence and conduction levels, whose means lie 3.1815 eV apart at rest.

| Supercell | T (K) | Pattern | Separation, forward (eV) | Reversed (eV) | Their mean less that at rest (meV) |
| --- | --- | --- | --- | --- | --- |
| Main | 0 | 1 | 3.0847 | 3.3214 | −4.8 |
| Main | 0 | 2 | 3.1423 | 3.0546 | −109.3 |
| Main | 0 | 3 | 3.2652 | 3.0830 | −33.7 |
| Main | 300 | 1 | 3.1479 | 3.2872 | +9.7 |
| Main | 300 | 2 | 2.9529 | 2.7778 | −342.4 |
| Main | 300 | 3 | 3.2790 | 2.9943 | −71.1 |
| Main | 600 | 1 | 3.1135 | 3.2052 | −48.4 |
| Main | 600 | 2 | 2.7574 | 2.4693 | −594.4 |
| Main | 600 | 3 | 3.1517 | 2.9053 | −179.3 |
| Small | 300 | 1 | 3.3052 | 3.1321 | +37.2 |
| Small | 300 | 2 | 3.4338 | 2.5120 | −208.6 |

### The amplitudes against DFT's forces

The displaced supercells also test the amplitudes. DFT's forces F do the work W = −F·u against the displacements u, which for harmonic motion is twice the energy E above rest. So 2E − W/2 is the quadratic part of DFT's energy, which should equal the potential's harmonic energy, and W/2 − E is the quartic part.

| T (K) | Pattern | Potential's harmonic energy (eV) | E, mean of the pair (eV) | W, mean of the pair (eV) | Quadratic part (eV) | Quartic part (eV) |
| --- | --- | --- | --- | --- | --- | --- |
| 0 | 1 | 1.861 | 1.967 | 3.891 | 1.988 | −0.021 |
| 0 | 2 | 1.861 | 1.981 | 4.031 | 1.946 | 0.034 |
| 0 | 3 | 1.861 | 1.956 | 4.031 | 1.897 | 0.059 |
| 300 | 1 | 3.157 | 3.222 | 6.631 | 3.129 | 0.093 |
| 300 | 2 | 3.157 | 3.382 | 7.349 | 3.089 | 0.293 |
| 300 | 3 | 3.157 | 3.332 | 7.105 | 3.112 | 0.220 |
| 600 | 1 | 5.495 | 5.751 | 12.091 | 5.456 | 0.295 |
| 600 | 2 | 5.495 | 6.371 | 14.803 | 5.340 | 1.031 |
| 600 | 3 | 5.495 | 6.122 | 13.476 | 5.506 | 0.616 |

The mean work over twice the potential's mean harmonic energy is r = 1.071 at 0 K, r = 1.113 at 300 K and r = 1.224 at 600 K. A ratio above 1, from either part, means that DFT's own amplitudes would be smaller. Their squares, and with them the shift, go as 1/√r at 0 K and nearer to 1/r when warm.

### Polar waves longer than the supercell

A periodic supercell holds no wave longer than itself, and so misses the long-range field of those longitudinal optical phonons, which binds a free electron and a free hole. That part is added by Fröhlich's model, to lowest order, over a sphere of wave vectors with the volume of the supercell's zone. Its radius is q = (6π²/914)^(1/3) = 0.4016 Å⁻¹. A phonon of energy ħω and strength s moves an edge of mass m into the gap by s (e²k/π) [(n + 1) arctan(q/k) + (n/2) ln|(q − k)/(q + k)|], where k = √(2mω/ħ), n is its Bose occupation and e² = 14.400 eV Å. The second term, for absorption, works against the first, so this part need not grow on warming. Its singularity at q = k is rounded off over a tenth of k.

The phonons and strengths are the poles of the inverse of the direction-averaged permittivity, from this structure's Born charges, modes at Γ and electronic permittivity, ε∞ = 2.395. Those three are taken from the calculation of the permittivity and Born charges, by perturbation theory and finite displacements. The strengths add up to 0.3034, which is 1/ε∞ less the inverse of the static permittivity. The bands' curvatures are second differences of VASP's r²SCAN levels in the relaxed structure, at each edge and 0.05 Å⁻¹ to either side of it:

| Inverse mass (1/mₑ) | Along x | Along y | Along z |
| --- | --- | --- | --- |
| Holes | 0.021 | 0.026 | 0.021 |
| Electrons | 0.042 | 0.005 | 0.000 |

The masses are the inverses of these, and are capped at 50 electron masses. An inverse mass under 0.1 means that the level moves by under 1 meV over that step, or the wrong way, so it shows little more than that the band is flat there. The formula is averaged over 400 directions d, along each of which the inverse mass is the sum of d²/m over x, y and z. Those masses are from a run without a U that started from parallel spins, and the permittivity has its own calculation's spin order and U, so they need not be of the supercell's electronic state.

| Phonon (meV) | Strength s | Hole at 0 K (meV) | Electron at 0 K (meV) | Hole at 300 K (meV) | Electron at 300 K (meV) | Hole at 600 K (meV) | Electron at 600 K (meV) |
| --- | --- | --- | --- | --- | --- | --- | --- |
| 4.74 | 0.0006 | 0.7 | 0.7 | 1.9 | 2.1 | 3.3 | 3.6 |
| 5.76 | 0.0046 | 5.5 | 5.2 | 10.8 | 11.9 | 16.7 | 19.4 |
| 7.11 | 0.0011 | 1.4 | 1.3 | 1.7 | 2.1 | 2.0 | 2.9 |
| 7.90 | 0.0018 | 2.3 | 2.2 | 2.1 | 2.7 | 1.7 | 3.3 |
| 8.46 | 0.0021 | 2.7 | 2.6 | 1.8 | 2.6 | 0.8 | 2.7 |
| 9.48 | 0.0035 | 4.7 | 4.5 | 1.7 | 3.3 | −1.9 | 1.7 |
| 9.88 | 0.0003 | 0.4 | 0.4 | 0.1 | 0.2 | −0.3 | 0.1 |
| 10.73 | 0.0002 | 0.3 | 0.3 | 0.0 | 0.1 | −0.4 | −0.1 |
| 10.93 | 0.0013 | 1.8 | 1.7 | 0.0 | 0.7 | −2.2 | −0.6 |
| 11.57 | 0.0004 | 0.6 | 0.6 | −0.1 | 0.2 | −0.9 | −0.4 |
| 11.92 | 0.0008 | 1.1 | 1.1 | −0.2 | 0.3 | −1.9 | −0.8 |
| 12.32 | 0.0019 | 2.7 | 2.6 | −0.6 | 0.5 | −4.7 | −2.2 |
| 12.83 | 0.0027 | 3.8 | 3.7 | −1.0 | 0.6 | −7.1 | −3.5 |
| 13.09 | 0.0008 | 1.1 | 1.1 | −0.3 | 0.1 | −2.1 | −1.0 |
| 13.87 | 0.0013 | 1.8 | 1.8 | −0.4 | 0.2 | −3.4 | −1.8 |
| 14.19 | 0.0003 | 0.4 | 0.4 | −0.1 | 0.1 | −0.8 | −0.4 |
| 14.79 | 0.0016 | 2.3 | 2.2 | −0.3 | 0.3 | −3.8 | −2.2 |
| 15.26 | 0.0065 | 9.5 | 9.2 | −0.8 | 1.5 | −14.6 | −8.8 |
| 16.95 | 0.0017 | 2.6 | 2.5 | 0.4 | 0.6 | −2.6 | −2.0 |
| 17.22 | 0.0003 | 0.4 | 0.4 | 0.1 | 0.1 | −0.4 | −0.3 |
| 17.56 | 0.0029 | 4.3 | 4.2 | 1.0 | 1.2 | −3.7 | −3.1 |
| 18.21 | 0.0004 | 0.6 | 0.6 | 0.2 | 0.2 | −0.4 | −0.4 |
| 18.42 | 0.0003 | 0.4 | 0.4 | 0.1 | 0.1 | −0.3 | −0.2 |
| 18.72 | 0.0015 | 2.2 | 2.2 | 0.8 | 0.7 | −1.3 | −1.3 |
| 19.24 | 0.0045 | 6.8 | 6.6 | 2.8 | 2.5 | −3.1 | −3.6 |
| 19.72 | 0.0003 | 0.4 | 0.4 | 0.2 | 0.2 | −0.2 | −0.2 |
| 20.04 | 0.0013 | 2.0 | 2.0 | 1.0 | 0.8 | −0.6 | −0.9 |
| 20.63 | 0.0034 | 5.2 | 5.0 | 2.7 | 2.3 | −1.1 | −1.9 |
| 21.03 | 0.0003 | 0.5 | 0.4 | 0.2 | 0.2 | −0.1 | −0.1 |
| 21.28 | 0.0022 | 3.4 | 3.3 | 1.9 | 1.6 | −0.4 | −1.0 |
| 21.52 | 0.0043 | 6.7 | 6.5 | 3.8 | 3.2 | −0.5 | −1.8 |
| 22.16 | 0.0083 | 13.0 | 12.6 | 7.9 | 6.6 | 0.1 | −2.7 |
| 22.90 | 0.0042 | 6.5 | 6.4 | 4.2 | 3.5 | 0.6 | −0.9 |
| 23.46 | 0.0024 | 3.8 | 3.7 | 2.5 | 2.1 | 0.6 | −0.3 |
| 24.05 | 0.0015 | 2.4 | 2.3 | 1.6 | 1.4 | 0.5 | −0.1 |
| 24.48 | 0.0072 | 11.3 | 11.0 | 8.0 | 6.9 | 2.7 | 0.2 |
| 25.58 | 0.0045 | 7.1 | 6.9 | 5.2 | 4.6 | 2.3 | 0.8 |
| 26.16 | 0.0003 | 0.5 | 0.5 | 0.4 | 0.3 | 0.2 | 0.1 |
| 26.67 | 0.0001 | 0.2 | 0.2 | 0.1 | 0.1 | 0.1 | 0.0 |
| 26.95 | 0.0048 | 7.7 | 7.5 | 6.0 | 5.3 | 3.1 | 1.7 |
| 27.27 | 0.0032 | 5.1 | 5.0 | 4.0 | 3.6 | 2.2 | 1.2 |
| 28.26 | 0.0004 | 0.6 | 0.6 | 0.5 | 0.5 | 0.3 | 0.2 |
| 29.11 | 0.0016 | 2.6 | 2.6 | 2.2 | 2.0 | 1.4 | 0.9 |
| 29.69 | 0.0039 | 6.3 | 6.1 | 5.2 | 4.8 | 3.4 | 2.5 |
| 29.93 | 0.0051 | 8.3 | 8.1 | 7.0 | 6.4 | 4.6 | 3.4 |
| 30.57 | 0.0017 | 2.8 | 2.7 | 2.4 | 2.2 | 1.6 | 1.2 |
| 30.87 | 0.0004 | 0.7 | 0.7 | 0.6 | 0.5 | 0.4 | 0.3 |
| 31.81 | 0.0001 | 0.2 | 0.2 | 0.2 | 0.2 | 0.1 | 0.1 |
| 32.27 | 0.0056 | 9.2 | 9.0 | 8.0 | 7.5 | 5.8 | 4.7 |
| 32.87 | 0.0008 | 1.3 | 1.2 | 1.1 | 1.0 | 0.8 | 0.7 |
| 33.63 | 0.0013 | 2.2 | 2.1 | 1.9 | 1.8 | 1.4 | 1.2 |
| 34.18 | 0.0003 | 0.4 | 0.4 | 0.4 | 0.4 | 0.3 | 0.3 |
| 34.74 | 0.0034 | 5.6 | 5.5 | 5.0 | 4.7 | 3.9 | 3.3 |
| 35.36 | 0.0056 | 9.2 | 9.0 | 8.3 | 7.9 | 6.5 | 5.6 |
| 35.78 | 0.0021 | 3.5 | 3.4 | 3.2 | 3.0 | 2.5 | 2.2 |
| 36.46 | 0.0009 | 1.5 | 1.5 | 1.3 | 1.3 | 1.1 | 1.0 |
| 37.27 | 0.0006 | 1.0 | 1.0 | 0.9 | 0.9 | 0.7 | 0.6 |
| 37.92 | 0.0003 | 0.4 | 0.4 | 0.4 | 0.4 | 0.3 | 0.3 |
| 38.02 | 0.0002 | 0.3 | 0.3 | 0.3 | 0.2 | 0.2 | 0.2 |
| 38.91 | 0.0081 | 13.5 | 13.2 | 12.5 | 12.0 | 10.4 | 9.4 |
| 39.61 | 0.0022 | 3.6 | 3.5 | 3.3 | 3.2 | 2.8 | 2.6 |
| 40.51 | 0.0011 | 1.8 | 1.7 | 1.6 | 1.6 | 1.4 | 1.3 |
| 40.93 | 0.0008 | 1.4 | 1.4 | 1.3 | 1.3 | 1.1 | 1.0 |
| 41.32 | 0.0003 | 0.6 | 0.5 | 0.5 | 0.5 | 0.4 | 0.4 |
| 41.78 | 0.0023 | 3.9 | 3.8 | 3.7 | 3.5 | 3.2 | 2.9 |
| 42.30 | 0.0006 | 0.9 | 0.9 | 0.9 | 0.9 | 0.8 | 0.7 |
| 43.38 | 0.0005 | 0.8 | 0.8 | 0.8 | 0.7 | 0.7 | 0.6 |
| 44.49 | 0.0013 | 2.2 | 2.2 | 2.1 | 2.1 | 1.9 | 1.8 |
| 48.07 | 0.0008 | 1.3 | 1.3 | 1.3 | 1.2 | 1.1 | 1.1 |
| 50.34 | 0.0003 | 0.5 | 0.5 | 0.5 | 0.5 | 0.4 | 0.4 |
| 53.94 | 0.0002 | 0.4 | 0.4 | 0.4 | 0.3 | 0.3 | 0.3 |
| 57.51 | 0.0003 | 0.5 | 0.5 | 0.5 | 0.5 | 0.5 | 0.5 |
| 59.23 | 0.0008 | 1.4 | 1.3 | 1.3 | 1.3 | 1.3 | 1.2 |
| 60.13 | 0.0016 | 2.7 | 2.7 | 2.6 | 2.6 | 2.5 | 2.4 |
| 60.45 | 0.0003 | 0.4 | 0.4 | 0.4 | 0.4 | 0.4 | 0.4 |
| 61.43 | 0.0075 | 12.9 | 12.7 | 12.7 | 12.5 | 12.1 | 11.7 |
| 63.76 | 0.0015 | 2.5 | 2.5 | 2.5 | 2.5 | 2.4 | 2.3 |
| 68.60 | 0.0006 | 1.1 | 1.1 | 1.1 | 1.1 | 1.1 | 1.0 |
| 69.90 | 0.0002 | 0.3 | 0.3 | 0.3 | 0.3 | 0.3 | 0.3 |
| 70.71 | 0.0030 | 5.3 | 5.2 | 5.2 | 5.2 | 5.0 | 4.9 |
| 71.39 | 0.0005 | 0.9 | 0.9 | 0.9 | 0.9 | 0.9 | 0.8 |
| 71.90 | 0.0007 | 1.3 | 1.3 | 1.3 | 1.2 | 1.2 | 1.2 |
| 73.40 | 0.0004 | 0.8 | 0.8 | 0.8 | 0.8 | 0.7 | 0.7 |
| 74.53 | 0.0007 | 1.2 | 1.2 | 1.2 | 1.1 | 1.1 | 1.1 |
| 76.66 | 0.0058 | 10.1 | 10.0 | 10.0 | 9.9 | 9.8 | 9.6 |
| 78.09 | 0.0008 | 1.3 | 1.3 | 1.3 | 1.3 | 1.3 | 1.2 |
| 78.54 | 0.0010 | 1.8 | 1.7 | 1.7 | 1.7 | 1.7 | 1.7 |
| 79.82 | 0.0027 | 4.7 | 4.7 | 4.7 | 4.6 | 4.6 | 4.5 |
| 80.55 | 0.0033 | 5.8 | 5.7 | 5.7 | 5.7 | 5.6 | 5.5 |
| 81.43 | 0.0009 | 1.5 | 1.5 | 1.5 | 1.5 | 1.5 | 1.4 |
| 82.44 | 0.0001 | 0.2 | 0.2 | 0.2 | 0.2 | 0.2 | 0.2 |
| 82.91 | 0.0018 | 3.2 | 3.1 | 3.2 | 3.1 | 3.1 | 3.0 |
| 86.20 | 0.0114 | 20.0 | 19.8 | 19.9 | 19.7 | 19.5 | 19.2 |
| 91.86 | 0.0198 | 34.8 | 34.5 | 34.7 | 34.4 | 34.2 | 33.7 |
| 93.72 | 0.0932 | 163.7 | 162.3 | 163.3 | 161.8 | 160.9 | 158.8 |
| Sum | 0.3034 | 501.4 | 493.4 | 426.4 | 425.6 | 309.9 | 313.9 |

Both edges move into the gap, so its shift is minus their sum. A band isn't parabolic over the whole sphere, so the sum is repeated with every mass halved and doubled, and the larger change is its error bar.

| T (K) | Shift of the gap (meV) | With the masses halved | Doubled | Error bar |
| --- | --- | --- | --- | --- |
| 0 | −994.8 | −919.1 | −1046.2 | 75.8 |
| 300 | −852.0 | −877.4 | −884.1 | 32.2 |
| 600 | −623.8 | −756.7 | −667.0 | 132.9 |

Fröhlich's coupling constant, the sum of s e²k/2ħω averaged over directions, is 37.76 for holes and 35.02 for electrons with these masses. Thermally averaged masses and one effective phonon would give other constants.

### Thermal expansion

The supercells keep the static lattice. In the calculation of compression and biaxial strain, VASP's relaxations under pressure changed this polymorph's gap by dE/d ln V = 0.80 eV. The calculation of thermal expansion and heat capacity works to first order in the phonons' Grüneisen tensors, in the structure search's learned potential, which isn't PET-MAD. It gave the volume's expansion coefficient, in 10⁻⁶/K, as 44.1 at 100 K, 58.8 at 200 K, 64.2 at 300 K, 66.7 at 400 K and 68.8 at 600 K. That is joined by straight lines from zero at 0 K and integrated. This leaves out the expansion by zero-point motion, and takes the cell to swell in the shape in which it shrinks under pressure.

| T (K) | ΔV/V | Shift of the gap (meV) |
| --- | --- | --- |
| 300 | 0.01350 | 0.80 eV × 0.01350 = +10.8 |
| 600 | 0.03359 | 0.80 eV × 0.03359 = +26.8 |

### Error bars and the sum

The sampling error is the standard error over the patterns. The error from the choice of levels is the difference from the wide groups' mean shifts, of −49.2 meV at 0 K, −134.6 meV at 300 K and −274.1 meV at 600 K. The error from the size is the difference between the two supercells' wide groups at 300 K, |−134.6 − (−85.7)| = 48.9 meV, or that difference's standard error of 162.6 meV if it is more. It includes the smaller supercell's sampling noise and its coarser sum over the electrons' wave vectors, and tests no direction in which the two are equally long. At another temperature it is multiplied by the ratio of the wide groups' shifts, capped at 2. The error from the amplitudes is the shift times |1/√r − 1| at 0 K, and times |1/r − 1| above.

| T (K) | Sampling (meV) | Choice of levels (meV) | Supercell's size, by the wider groups (meV) | Amplitudes (meV) | In quadrature (meV) | DFT's restoring work over the harmonic one |
| --- | --- | --- | --- | --- | --- | --- |
| 0 | 65.2 | 129.7 | 59.5 | 6.0 | 157.0 | 1.07 |
| 300 | 138.7 | 173.6 | 162.6 | 31.4 | 277.2 | 1.11 |
| 600 | 202.0 | 244.2 | 325.2 | 95.0 | 463.9 | 1.22 |

The parts add up as follows, and their bars in quadrature.

| T (K) | In the supercell (meV) | By longer polar waves (meV) | By expansion (meV) | In all (meV) |
| --- | --- | --- | --- | --- |
| 0 | −179 ± 157 | −995 ± 76 | 0 | −1174 ± 174 |
| 300 | −308 ± 277 | −852 ± 32 | +11 | −1149 ± 279 |
| 600 | −518 ± 464 | −624 ± 133 | +27 | −1115 ± 483 |

Between 300 and 600 K the slope is (−1115 − (−1149))/300 = +0.113 meV/K. The patterns' own slopes in the supercell are −0.409, −1.111 and −0.580 meV/K, with a standard error of 0.211. The errors from the levels, the size and the amplitudes change between those temperatures by 0.235, 0.542 and 0.212 meV/K, and all four in quadrature give ±0.662 meV/K.

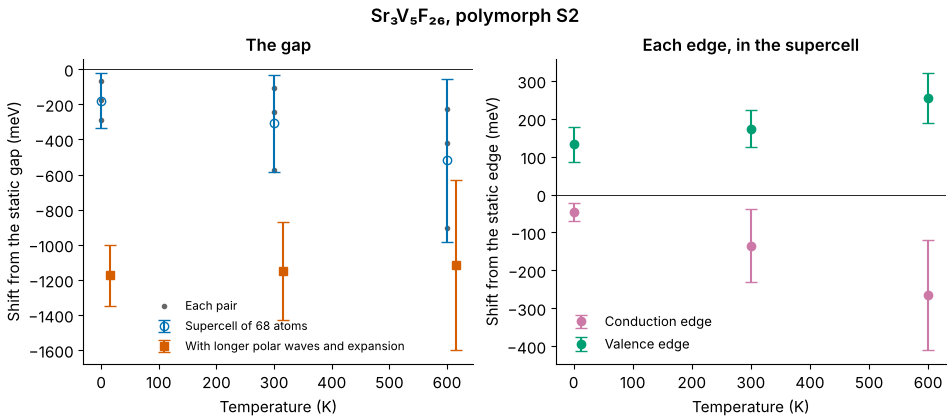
The gap's shift from its value with the atoms at rest, with its error bars (left), and each edge's shift in the main supercell, with its standard error (right). Points of one temperature are set a little apart.

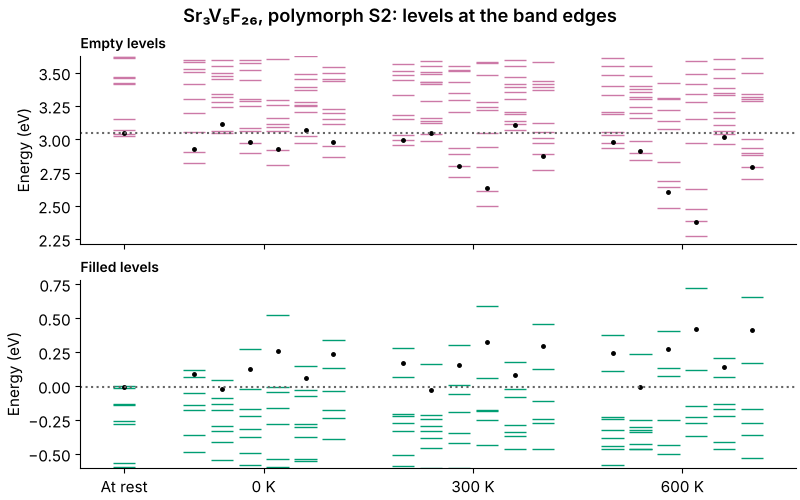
The levels at each band edge's wave vector in the main supercell, at rest and in each displaced arrangement that is used, measured from the highest filled level at rest. Black dots are the means that stand for the edges, and the dotted lines are those at rest.

### Limits

No bar covers the functional's error in the coupling, or the error of the expansion's part. Self-trapping, spin disorder and spin–orbit coupling are left out. Each edge is followed at one wave vector and in one spin, and another may pass it.

The phonons are those of the potential's own structure, whose atoms lie up to 0.11 Å from DFT's.

Fröhlich's coupling constant is 37.8 for holes and 35.0 for electrons, from the masses at the very edges and summed over all polar phonons (thermally averaged masses and one effective phonon, as used for mobility, give other values). The longer polar waves are taken only to lowest order, which no bar covers.

The longer polar waves' part is for a free electron and a free hole, and would be smaller for a bound pair. Its bar is from halving and doubling the masses. They come from a run without a U that started from parallel spins, so this state's own may lie outside that range.

The expansion by zero-point motion is left out.

### Wall time and hardware

Phonons by finite displacements in PET-MAD, supercells of 68 and 34 atoms: 45 s of wall time on 16 virtual x86-64 CPUs (Intel(R) Xeon(R) Processor), loading included

## Absorption with the atoms in motion, of Sr3V5F26 in polymorph S2

Structure: S2 (P1), 34 atoms
Spins: collinear, with opposed sublattices (V↑, V↑, V↓, V↑, V↑), held fully ordered at every temperature; U − J: V 4.5 eV, from the calculation of the Hubbard U

Displacing a supercell's atoms lets light drive transitions that the static crystal forbids, by momentum or by symmetry, and it shifts and smears the allowed ones. So the independent-particle spectrum of the main supercell of 68 atoms, from the calculation of the gap against temperature, is compared at rest and as displaced for 300 K. Each is VASP's, in r²SCAN+rVV10+U at the held density, on a 3×3×3 mesh of 14 distinct wave vectors, with Gaussians of 0.1 eV. It is used up to 7.02 eV, within which the empty bands cover every transition. The density comes from one wave vector and the mesh need not have the crystal's symmetry, so directions that should be alike can differ a little.

### At rest

The least gap on the mesh is 3.0210 eV. VASP printed these diagonal components:

```
  frequency dependent IMAGINARY DIELECTRIC FUNCTION (independent particle, no local field effects) density-density
     E(ev)      X         Y         Z
    1.500000    0.000000    0.000000    0.000000
    1.600000    0.000000    0.000000    0.000000
    1.700000    0.000000    0.000000    0.000000
    1.800000    0.000000    0.000000    0.000000
    1.900000    0.000000    0.000000    0.000000
    2.000000    0.000000    0.000000    0.000000
    2.100000    0.000000    0.000000    0.000000
    2.200000    0.000000    0.000000    0.000000
    2.300000    0.000000    0.000000    0.000000
    2.400000    0.000000    0.000000    0.000000
    2.500000    0.000000    0.000000    0.000000
    2.600000    0.000000    0.000000    0.000000
    2.700000    0.000000    0.000000    0.000000
    2.800000    0.000001    0.000006    0.000038
    2.900000    0.000065    0.000277    0.001950
    3.000000    0.000674    0.001904    0.015902
    3.100000    0.001562    0.004043    0.028111
    3.200000    0.002530    0.036306    0.019761
    3.300000    0.004600    0.108309    0.009547
    3.400000    0.004434    0.058348    0.006787
    3.500000    0.013708    0.051517    0.019652
    3.600000    0.039096    0.064689    0.030167
    3.700000    0.061049    0.035700    0.027380
    3.800000    0.055446    0.028097    0.021645
    3.900000    0.028984    0.027240    0.018531
    4.000000    0.026769    0.028571    0.020171
    4.100000    0.026159    0.017654    0.021774
    4.200000    0.021165    0.020447    0.035404
    4.300000    0.018774    0.043024    0.073601
    4.400000    0.035312    0.063944    0.116104
    4.500000    0.064797    0.084285    0.162189
    4.600000    0.107414    0.133081    0.196941
    4.700000    0.225062    0.256290    0.224042
    4.800000    0.505835    0.374792    0.338244
    4.900000    0.811585    0.506314    0.589044
    5.000000    1.010444    0.699744    0.842268
    5.100000    1.241392    0.971589    1.223828
    5.200000    1.441145    1.263987    1.664142
    5.300000    1.595551    1.325750    1.811680
    5.400000    1.738044    1.316424    1.762127
    5.500000    1.835497    1.498925    1.877669
    5.600000    2.034672    1.591372    2.117851
    5.700000    2.185050    1.645357    2.199499
    5.800000    2.139347    1.643636    1.903722
    5.900000    2.020976    1.597241    1.743134
    6.000000    1.939027    1.510370    1.747089
    6.100000    1.902460    1.422129    1.815284
    6.200000    1.788164    1.355244    1.847676
    6.300000    1.821054    1.485644    1.902932
    6.400000    1.856806    1.546912    1.897682
    6.500000    1.844367    1.400376    1.767221
    6.600000    1.734865    1.305950    1.557629
    6.700000    1.601393    1.384991    1.421170
    6.800000    1.608074    1.410524    1.349406
    6.900000    1.562900    1.464810    1.321882
    7.000000    1.379639    1.502443    1.323335
```

### At 300 K, pattern 1, forward

The least gap on the mesh is 2.6677 eV. VASP printed these diagonal components:

```
  frequency dependent IMAGINARY DIELECTRIC FUNCTION (independent particle, no local field effects) density-density
     E(ev)      X         Y         Z
    1.500000    0.000000    0.000000    0.000000
    1.600000    0.000000    0.000000    0.000000
    1.700000    0.000000    0.000000    0.000000
    1.800000    0.000000    0.000000    0.000000
    1.900000    0.000000    0.000000    0.000000
    2.000000    0.000000    0.000000    0.000000
    2.100000    0.000000    0.000000    0.000000
    2.200000    0.000000    0.000000    0.000000
    2.300000    0.000000    0.000000    0.000000
    2.400000    0.000000    0.000000    0.000007
    2.500000    0.000007    0.000031    0.000578
    2.600000    0.000103    0.000365    0.006876
    2.700000    0.000610    0.000770    0.016329
    2.800000    0.001659    0.000864    0.013749
    2.900000    0.001341    0.006865    0.004844
    3.000000    0.002149    0.033181    0.007148
    3.100000    0.008264    0.040181    0.015014
    3.200000    0.021573    0.074206    0.022936
    3.300000    0.019419    0.062133    0.017220
    3.400000    0.019640    0.021421    0.011359
    3.500000    0.031119    0.011315    0.008872
    3.600000    0.045186    0.014013    0.017976
    3.700000    0.038937    0.017044    0.038707
    3.800000    0.028254    0.031187    0.049797
    3.900000    0.058472    0.077482    0.059388
    4.000000    0.112961    0.087220    0.069048
    4.100000    0.195561    0.087175    0.093066
    4.200000    0.307105    0.113896    0.183647
    4.300000    0.306668    0.148339    0.310450
    4.400000    0.263274    0.207674    0.327721
    4.500000    0.304232    0.273391    0.381717
    4.600000    0.542732    0.411815    0.547348
    4.700000    0.819206    0.666894    0.906448
    4.800000    0.873304    0.673889    0.974761
    4.900000    0.945853    0.649094    1.023067
    5.000000    1.092478    0.734815    1.102635
    5.100000    1.168997    0.814293    1.191217
    5.200000    1.241372    0.957362    1.309186
    5.300000    1.394719    1.087958    1.439373
    5.400000    1.629966    1.219452    1.705659
    5.500000    1.916014    1.411242    1.915128
    5.600000    1.903758    1.461062    1.747609
    5.700000    1.862988    1.529124    1.567327
    5.800000    1.808310    1.571682    1.613879
    5.900000    1.667397    1.417027    1.672748
    6.000000    1.584972    1.323578    1.614295
    6.100000    1.557121    1.370426    1.669776
    6.200000    1.602423    1.357462    1.738724
    6.300000    1.706342    1.266471    1.668049
    6.400000    1.757485    1.342133    1.601706
    6.500000    1.693938    1.496678    1.600126
    6.600000    1.669264    1.607737    1.529723
    6.700000    1.671773    1.574882    1.546879
    6.800000    1.570322    1.490121    1.559615
    6.900000    1.456485    1.578041    1.584514
    7.000000    1.450114    1.758923    1.726475
```

### At 300 K, pattern 1, reversed

The least gap on the mesh is 2.8294 eV. VASP printed these diagonal components:

```
  frequency dependent IMAGINARY DIELECTRIC FUNCTION (independent particle, no local field effects) density-density
     E(ev)      X         Y         Z
    1.500000    0.000000    0.000000    0.000000
    1.600000    0.000000    0.000000    0.000000
    1.700000    0.000000    0.000000    0.000000
    1.800000    0.000000    0.000000    0.000000
    1.900000    0.000000    0.000000    0.000000
    2.000000    0.000000    0.000000    0.000000
    2.100000    0.000000    0.000000    0.000000
    2.200000    0.000000    0.000000    0.000000
    2.300000    0.000000    0.000000    0.000000
    2.400000    0.000000    0.000000    0.000000
    2.500000    0.000000    0.000000    0.000000
    2.600000    0.000002    0.000000    0.000001
    2.700000    0.000095    0.000019    0.000061
    2.800000    0.000625    0.000163    0.000929
    2.900000    0.001676    0.000889    0.009086
    3.000000    0.003667    0.001958    0.020568
    3.100000    0.007333    0.012981    0.007806
    3.200000    0.008140    0.058018    0.008353
    3.300000    0.008696    0.054614    0.020127
    3.400000    0.015439    0.032042    0.028339
    3.500000    0.028559    0.044981    0.024141
    3.600000    0.067905    0.047135    0.025670
    3.700000    0.085220    0.044304    0.065315
    3.800000    0.079077    0.044028    0.108197
    3.900000    0.068038    0.031912    0.076736
    4.000000    0.058942    0.034673    0.056808
    4.100000    0.087035    0.059305    0.084171
    4.200000    0.159404    0.097323    0.168517
    4.300000    0.245242    0.165393    0.257023
    4.400000    0.300987    0.268148    0.348284
    4.500000    0.367350    0.313721    0.421303
    4.600000    0.419514    0.432927    0.533895
    4.700000    0.446841    0.438018    0.522172
    4.800000    0.607783    0.492953    0.566439
    4.900000    0.865055    0.646136    0.786203
    5.000000    1.091178    0.942260    1.174574
    5.100000    1.297677    1.143104    1.267078
    5.200000    1.533193    1.287153    1.455782
    5.300000    1.825066    1.417058    1.703502
    5.400000    1.927619    1.416085    1.829558
    5.500000    1.879153    1.405362    1.896277
    5.600000    1.796794    1.388624    1.740440
    5.700000    1.709193    1.396674    1.525500
    5.800000    1.655947    1.411720    1.513192
    5.900000    1.616934    1.395043    1.519136
    6.000000    1.708274    1.297092    1.513537
    6.100000    1.956415    1.396669    1.613018
    6.200000    2.109128    1.586737    1.826315
    6.300000    2.019557    1.563579    1.891612
    6.400000    1.890066    1.491080    1.756074
    6.500000    1.791194    1.439214    1.538151
    6.600000    1.692494    1.390372    1.382655
    6.700000    1.678435    1.414569    1.430144
    6.800000    1.673092    1.430615    1.441268
    6.900000    1.605897    1.489612    1.470681
    7.000000    1.535374    1.537692    1.622983
```

### At 300 K, pattern 2, forward

The least gap on the mesh is 2.4184 eV. VASP printed these diagonal components:

```
  frequency dependent IMAGINARY DIELECTRIC FUNCTION (independent particle, no local field effects) density-density
     E(ev)      X         Y         Z
    1.500000    0.000000    0.000000    0.000000
    1.600000    0.000000    0.000000    0.000000
    1.700000    0.000000    0.000000    0.000000
    1.800000    0.000000    0.000000    0.000000
    1.900000    0.000000    0.000000    0.000000
    2.000000    0.000000    0.000000    0.000000
    2.100000    0.000000    0.000000    0.000000
    2.200000    0.000000    0.000002    0.000000
    2.300000    0.000006    0.000056    0.000006
    2.400000    0.000093    0.000305    0.000083
    2.500000    0.000669    0.000611    0.000274
    2.600000    0.002181    0.001319    0.000294
    2.700000    0.003578    0.002545    0.000307
    2.800000    0.003147    0.003425    0.000790
    2.900000    0.003889    0.019656    0.003001
    3.000000    0.004900    0.057347    0.007909
    3.100000    0.006295    0.042263    0.011534
    3.200000    0.014155    0.012886    0.019874
    3.300000    0.024755    0.008092    0.025392
    3.400000    0.026744    0.007145    0.032948
    3.500000    0.025803    0.014520    0.033042
    3.600000    0.043969    0.039345    0.038127
    3.700000    0.054541    0.062769    0.034730
    3.800000    0.058260    0.071226    0.044327
    3.900000    0.062591    0.092889    0.059558
    4.000000    0.082364    0.117221    0.069412
    4.100000    0.153176    0.156364    0.112739
    4.200000    0.227966    0.173922    0.170045
    4.300000    0.264595    0.235891    0.289570
    4.400000    0.388318    0.405861    0.471912
    4.500000    0.476135    0.530800    0.537506
    4.600000    0.474469    0.516181    0.613206
    4.700000    0.522293    0.516075    0.676077
    4.800000    0.670704    0.624687    0.749977
    4.900000    0.965441    0.741050    0.949266
    5.000000    1.268742    0.935619    1.147948
    5.100000    1.532816    1.065493    1.520704
    5.200000    1.682708    1.263778    1.728657
    5.300000    1.714708    1.437482    1.790825
    5.400000    1.635659    1.492735    1.805767
    5.500000    1.564735    1.349348    1.777538
    5.600000    1.597170    1.233375    1.625550
    5.700000    1.715426    1.410961    1.562986
    5.800000    1.825712    1.562966    1.631226
    5.900000    1.912743    1.518052    1.726100
    6.000000    1.980694    1.410123    1.867635
    6.100000    1.791482    1.396179    1.838802
    6.200000    1.641295    1.368272    1.694074
    6.300000    1.617927    1.324458    1.702512
    6.400000    1.674059    1.407923    1.780328
    6.500000    1.620692    1.500551    1.813781
    6.600000    1.617457    1.592714    1.692517
    6.700000    1.683519    1.672585    1.698278
    6.800000    1.629656    1.676394    1.774022
    6.900000    1.472613    1.600860    1.747227
    7.000000    1.399322    1.522608    1.698811
```

### At 300 K, pattern 2, reversed

The least gap on the mesh is 1.9117 eV. VASP printed these diagonal components:

```
  frequency dependent IMAGINARY DIELECTRIC FUNCTION (independent particle, no local field effects) density-density
     E(ev)      X         Y         Z
    1.500000    0.000000    0.000000    0.000000
    1.600000    0.000000    0.000000    0.000000
    1.700000    0.000000    0.000001    0.000001
    1.800000    0.000005    0.000018    0.000016
    1.900000    0.000087    0.000064    0.000072
    2.000000    0.000355    0.000037    0.000116
    2.100000    0.000244    0.000062    0.000169
    2.200000    0.000132    0.000173    0.000361
    2.300000    0.000341    0.000151    0.000308
    2.400000    0.002320    0.000349    0.000298
    2.500000    0.003453    0.003262    0.001010
    2.600000    0.003654    0.040323    0.010352
    2.700000    0.005481    0.076009    0.027118
    2.800000    0.002575    0.022693    0.023650
    2.900000    0.005475    0.008134    0.014371
    3.000000    0.014047    0.009340    0.011795
    3.100000    0.014055    0.012360    0.016242
    3.200000    0.012098    0.044744    0.034454
    3.300000    0.010985    0.039794    0.028565
    3.400000    0.015820    0.020827    0.011616
    3.500000    0.024245    0.023548    0.020364
    3.600000    0.036289    0.029963    0.043940
    3.700000    0.049694    0.050675    0.080698
    3.800000    0.044641    0.050596    0.112273
    3.900000    0.054215    0.065173    0.117504
    4.000000    0.102809    0.138739    0.149595
    4.100000    0.120667    0.154013    0.190866
    4.200000    0.131397    0.155825    0.225411
    4.300000    0.209778    0.213950    0.315802
    4.400000    0.264085    0.229130    0.394120
    4.500000    0.357530    0.278508    0.444020
    4.600000    0.502042    0.427434    0.531651
    4.700000    0.676732    0.673430    0.744763
    4.800000    0.920759    0.809164    0.954633
    4.900000    1.036910    0.972685    0.986580
    5.000000    1.024927    1.097244    0.999906
    5.100000    1.354350    1.078514    1.006215
    5.200000    1.529853    0.994739    1.141275
    5.300000    1.624760    1.075503    1.442017
    5.400000    1.661826    1.128900    1.624788
    5.500000    1.669545    1.216286    1.763373
    5.600000    1.780890    1.402781    1.916093
    5.700000    1.877765    1.574657    1.878487
    5.800000    1.832026    1.778184    1.815780
    5.900000    1.906754    1.736040    1.763187
    6.000000    1.981266    1.441952    1.641499
    6.100000    1.883144    1.300381    1.554053
    6.200000    1.798154    1.211371    1.558352
    6.300000    1.680597    1.165505    1.635572
    6.400000    1.604474    1.284412    1.769799
    6.500000    1.617527    1.371743    1.712883
    6.600000    1.571117    1.481621    1.649674
    6.700000    1.619735    1.601913    1.700559
    6.800000    1.654919    1.660971    1.690428
    6.900000    1.674027    1.703646    1.592421
    7.000000    1.642559    1.745992    1.557829
```

### The onset and the weight

VASP's data file has the same curves more finely. Averaged over the three directions, over steps of 0.02 eV, and over each pair of arrangements, they are:

```
E (eV), at rest, pattern 1, pattern 2
1.92 0.0000 0.0000 0.0001
1.94 0.0000 0.0000 0.0001
1.96 0.0000 0.0000 0.0001
1.98 0.0000 0.0000 0.0001
2.00 0.0000 0.0000 0.0001
2.02 0.0000 0.0000 0.0001
2.04 0.0000 0.0000 0.0001
2.06 0.0000 0.0000 0.0001
2.08 0.0000 0.0000 0.0001
2.10 0.0000 0.0000 0.0001
2.12 0.0000 0.0000 0.0001
2.14 0.0000 0.0000 0.0001
2.16 0.0000 0.0000 0.0001
2.18 0.0000 0.0000 0.0001
2.20 0.0000 0.0000 0.0001
2.22 0.0000 0.0000 0.0001
2.24 0.0000 0.0000 0.0001
2.26 0.0000 0.0000 0.0001
2.28 0.0000 0.0000 0.0001
2.30 0.0000 0.0000 0.0001
2.32 0.0000 0.0000 0.0002
2.34 0.0000 0.0000 0.0002
2.36 0.0000 0.0000 0.0003
2.38 0.0000 0.0000 0.0004
2.40 0.0000 0.0000 0.0006
2.42 0.0000 0.0000 0.0007
2.44 0.0000 0.0000 0.0008
2.46 0.0000 0.0000 0.0010
2.48 0.0000 0.0000 0.0012
2.50 0.0000 0.0001 0.0016
2.52 0.0000 0.0002 0.0022
2.54 0.0000 0.0003 0.0032
2.56 0.0000 0.0006 0.0048
2.58 0.0000 0.0009 0.0070
2.60 0.0000 0.0012 0.0097
2.62 0.0000 0.0016 0.0127
2.64 0.0000 0.0020 0.0156
2.66 0.0000 0.0024 0.0179
2.68 0.0000 0.0027 0.0191
2.70 0.0000 0.0030 0.0191
2.72 0.0000 0.0031 0.0180
2.74 0.0000 0.0032 0.0160
2.76 0.0000 0.0032 0.0136
2.78 0.0000 0.0031 0.0113
2.80 0.0000 0.0030 0.0094
2.82 0.0000 0.0029 0.0081
2.84 0.0001 0.0028 0.0075
2.86 0.0002 0.0029 0.0075
2.88 0.0004 0.0034 0.0080
2.90 0.0008 0.0041 0.0091
2.92 0.0014 0.0053 0.0106
2.94 0.0022 0.0069 0.0124
2.96 0.0033 0.0085 0.0143
2.98 0.0047 0.0101 0.0161
3.00 0.0062 0.0114 0.0175
3.02 0.0076 0.0123 0.0184
3.04 0.0090 0.0129 0.0186
3.06 0.0100 0.0133 0.0183
3.08 0.0107 0.0140 0.0176
3.10 0.0112 0.0153 0.0172
3.12 0.0117 0.0176 0.0171
3.14 0.0124 0.0207 0.0177
3.16 0.0138 0.0246 0.0191
3.18 0.0161 0.0286 0.0210
3.20 0.0196 0.0321 0.0230
3.22 0.0242 0.0345 0.0246
3.24 0.0295 0.0355 0.0255
3.26 0.0347 0.0348 0.0254
3.28 0.0387 0.0330 0.0244
3.30 0.0406 0.0303 0.0229
3.32 0.0401 0.0276 0.0214
3.34 0.0373 0.0251 0.0202
3.36 0.0328 0.0232 0.0194
3.38 0.0278 0.0220 0.0191
3.40 0.0233 0.0214 0.0192
3.42 0.0203 0.0214 0.0196
3.44 0.0193 0.0218 0.0201
3.46 0.0206 0.0225 0.0209
3.48 0.0238 0.0235 0.0221
3.50 0.0283 0.0248 0.0236
3.52 0.0333 0.0264 0.0257
3.54 0.0380 0.0284 0.0283
3.56 0.0416 0.0307 0.0314
3.58 0.0438 0.0334 0.0349
3.60 0.0446 0.0363 0.0386
3.62 0.0444 0.0392 0.0425
3.64 0.0436 0.0419 0.0462
3.66 0.0427 0.0443 0.0497
3.68 0.0419 0.0464 0.0528
3.70 0.0414 0.0482 0.0555
3.72 0.0408 0.0500 0.0576
3.74 0.0401 0.0518 0.0594
3.76 0.0389 0.0536 0.0608
3.78 0.0372 0.0553 0.0622
3.80 0.0350 0.0567 0.0636
3.82 0.0327 0.0580 0.0651
3.84 0.0303 0.0590 0.0668
3.86 0.0282 0.0599 0.0690
3.88 0.0263 0.0609 0.0718
3.90 0.0250 0.0620 0.0754
3.92 0.0241 0.0632 0.0801
3.94 0.0238 0.0646 0.0861
3.96 0.0240 0.0661 0.0932
3.98 0.0245 0.0678 0.1014
4.00 0.0252 0.0700 0.1100
4.02 0.0255 0.0730 0.1188
4.04 0.0253 0.0773 0.1272
4.06 0.0245 0.0832 0.1349
4.08 0.0232 0.0911 0.1418
4.10 0.0219 0.1012 0.1480
4.12 0.0209 0.1132 0.1536
4.14 0.0207 0.1268 0.1593
4.16 0.0215 0.1414 0.1654
4.18 0.0232 0.1565 0.1724
4.20 0.0257 0.1716 0.1809
4.22 0.0289 0.1864 0.1913
4.24 0.0326 0.2007 0.2038
4.26 0.0365 0.2142 0.2188
4.28 0.0407 0.2269 0.2359
4.30 0.0451 0.2388 0.2550
4.32 0.0498 0.2499 0.2754
4.34 0.0547 0.2600 0.2966
4.36 0.0601 0.2694 0.3179
4.38 0.0658 0.2780 0.3388
4.40 0.0718 0.2860 0.3588
4.42 0.0781 0.2940 0.3777
4.44 0.0846 0.3028 0.3950
4.46 0.0911 0.3134 0.4107
4.48 0.0975 0.3268 0.4247
4.50 0.1038 0.3439 0.4374
4.52 0.1102 0.3650 0.4494
4.54 0.1170 0.3900 0.4619
4.56 0.1249 0.4183 0.4758
4.58 0.1344 0.4491 0.4920
4.60 0.1460 0.4814 0.5110
4.62 0.1598 0.5144 0.5325
4.64 0.1757 0.5471 0.5562
4.66 0.1936 0.5786 0.5813
4.68 0.2133 0.6077 0.6076
4.70 0.2353 0.6330 0.6350
4.72 0.2603 0.6535 0.6635
4.74 0.2893 0.6690 0.6933
4.76 0.3233 0.6803 0.7242
4.78 0.3626 0.6892 0.7561
4.80 0.4065 0.6984 0.7883
4.82 0.4534 0.7105 0.8205
4.84 0.5013 0.7278 0.8521
4.86 0.5483 0.7518 0.8830
4.88 0.5930 0.7826 0.9130
4.90 0.6355 0.8195 0.9419
4.92 0.6765 0.8608 0.9698
4.94 0.7171 0.9042 0.9967
4.96 0.7589 0.9470 1.0233
4.98 0.8032 0.9871 1.0504
5.00 0.8511 1.0227 1.0792
5.02 0.9030 1.0533 1.1109
5.04 0.9590 1.0794 1.1458
5.06 1.0187 1.1026 1.1834
5.08 1.0812 1.1245 1.2221
5.10 1.1457 1.1472 1.2595
5.12 1.2113 1.1719 1.2933
5.14 1.2769 1.1994 1.3224
5.16 1.3411 1.2298 1.3470
5.18 1.4016 1.2627 1.3689
5.20 1.4558 1.2974 1.3903
5.22 1.5012 1.3335 1.4132
5.24 1.5356 1.3702 1.4383
5.26 1.5588 1.4071 1.4648
5.28 1.5718 1.4432 1.4907
5.30 1.5774 1.4778 1.5139
5.32 1.5789 1.5102 1.5324
5.34 1.5800 1.5402 1.5454
5.36 1.5837 1.5681 1.5532
5.38 1.5920 1.5948 1.5570
5.40 1.6059 1.6214 1.5582
5.42 1.6251 1.6485 1.5581
5.44 1.6489 1.6756 1.5575
5.46 1.6762 1.7012 1.5569
5.48 1.7059 1.7225 1.5565
5.50 1.7375 1.7366 1.5569
5.52 1.7706 1.7411 1.5587
5.54 1.8054 1.7352 1.5629
5.56 1.8415 1.7199 1.5699
5.58 1.8783 1.6980 1.5800
5.60 1.9145 1.6731 1.5928
5.62 1.9480 1.6488 1.6073
5.64 1.9764 1.6282 1.6228
5.66 1.9973 1.6129 1.6386
5.68 2.0086 1.6033 1.6544
5.70 2.0093 1.5987 1.6701
5.72 1.9994 1.5977 1.6856
5.74 1.9806 1.5985 1.7009
5.76 1.9550 1.5993 1.7156
5.78 1.9258 1.5986 1.7291
5.80 1.8957 1.5956 1.7408
5.82 1.8671 1.5899 1.7501
5.84 1.8416 1.5818 1.7566
5.86 1.8199 1.5717 1.7603
5.88 1.8020 1.5602 1.7615
5.90 1.7872 1.5480 1.7604
5.92 1.7745 1.5358 1.7571
5.94 1.7629 1.5242 1.7518
5.96 1.7517 1.5147 1.7441
5.98 1.7413 1.5086 1.7337
6.00 1.7323 1.5074 1.7203
6.02 1.7254 1.5123 1.7042
6.04 1.7210 1.5241 1.6860
6.06 1.7186 1.5425 1.6665
6.08 1.7166 1.5664 1.6467
6.10 1.7131 1.5940 1.6274
6.12 1.7064 1.6227 1.6089
6.14 1.6961 1.6500 1.5915
6.16 1.6835 1.6735 1.5750
6.18 1.6717 1.6915 1.5595
6.20 1.6642 1.7030 1.5454
6.22 1.6642 1.7083 1.5333
6.24 1.6733 1.7079 1.5241
6.26 1.6905 1.7032 1.5186
6.28 1.7129 1.6955 1.5176
6.30 1.7363 1.6859 1.5214
6.32 1.7564 1.6756 1.5298
6.34 1.7700 1.6653 1.5420
6.36 1.7760 1.6558 1.5568
6.38 1.7745 1.6474 1.5723
6.40 1.7668 1.6398 1.5867
6.42 1.7544 1.6325 1.5982
6.44 1.7381 1.6248 1.6058
6.46 1.7186 1.6158 1.6093
6.48 1.6959 1.6052 1.6090
6.50 1.6705 1.5932 1.6061
6.52 1.6429 1.5804 1.6020
6.54 1.6141 1.5681 1.5981
6.56 1.5852 1.5575 1.5960
6.58 1.5577 1.5498 1.5967
6.60 1.5331 1.5456 1.6011
6.62 1.5123 1.5448 1.6093
6.64 1.4960 1.5465 1.6209
6.66 1.4840 1.5494 1.6347
6.68 1.4755 1.5519 1.6492
6.70 1.4693 1.5526 1.6626
6.72 1.4642 1.5509 1.6736
6.74 1.4600 1.5468 1.6811
6.76 1.4569 1.5408 1.6847
6.78 1.4556 1.5341 1.6846
6.80 1.4561 1.5276 1.6809
6.82 1.4578 1.5225 1.6742
6.84 1.4594 1.5196 1.6652
6.86 1.4592 1.5197 1.6546
6.88 1.4560 1.5234 1.6432
6.90 1.4497 1.5311 1.6318
6.92 1.4411 1.5427 1.6213
6.94 1.4311 1.5573 1.6121
6.96 1.4210 1.5737 1.6046
6.98 1.4111 1.5902 1.5988
7.00 1.4018 1.6051 1.5946
```

Each is summed from zero, a row standing for 0.01 eV on either side, and the table gives the photon energy by which the area reaches each value. Areas are used since the mesh leaves spikes in the curve itself.

| Area under ε₂ from zero (eV) | Reached at rest by (eV) | At 300 K, pattern 1 (eV) | At 300 K, pattern 2 (eV) | Shift (meV) |
| --- | --- | --- | --- | --- |
| 0.01 | 3.440 | 3.349 | 3.220 | −155 ± 64 |
| 0.03 | 4.046 | 3.870 | 3.802 | −210 ± 34 |
| 0.1 | 4.763 | 4.375 | 4.314 | −418 ± 30 |
| 0.3 | 5.064 | 4.797 | 4.743 | −294 ± 27 |
| 1 | 5.529 | 5.404 | 5.349 | −152 ± 27 |
| 3 | 6.664 | 6.638 | 6.581 | −54 ± 28 |

The area in each window, in eV, shows how the motion changes the absorption there.

| Window (eV) | At rest | At 300 K |
| --- | --- | --- |
| 2.0 to 2.5 | 0.0000 | 0.0001 ± 0.0001 |
| 2.5 to 3.0 | 0.0003 | 0.0037 ± 0.0020 |
| 3.0 to 3.5 | 0.0110 | 0.0110 ± 0.0007 |
| 3.5 to 4.0 | 0.0175 | 0.0274 ± 0.0023 |
| 4.0 to 4.5 | 0.0227 | 0.1107 ± 0.0109 |
| 4.5 to 5.0 | 0.1883 | 0.3469 ± 0.0159 |
| 5.0 to 5.5 | 0.7086 | 0.6992 ± 0.0060 |
| 5.5 to 6.0 | 0.9358 | 0.8225 ± 0.0184 |
| 6.0 to 6.5 | 0.8589 | 0.8059 ± 0.0119 |
| 6.5 to 7.0 | 0.7437 | 0.7961 ± 0.0216 |

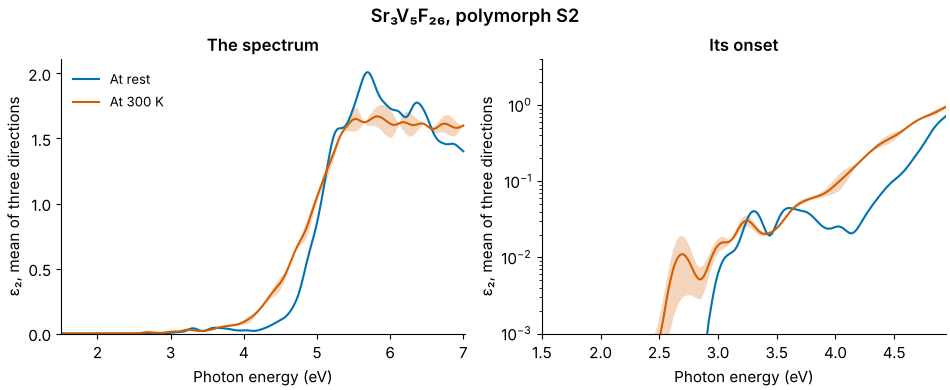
The imaginary part of the permittivity in a supercell of 68 atoms, at rest and displaced as at 300 K, on a linear and a logarithmic scale. The shading spans the two pairs of arrangements. Both curves have the same Gaussian smearing of 0.1 eV.

### Limits

The mesh's least gap at rest is 3.02 eV, against 3.02 eV at the wave vectors where the gap's shift is followed. A mesh this coarse can leave false peaks in either curve, and no finer one was tried.

The smallest areas can follow the smearing's tail and each arrangement's outermost levels, whose least gaps on the mesh are 2.67, 2.83, 2.42 and 1.91 eV. Those depend on the supercell's size, so these shifts aren't the gap's.

Electrons and holes don't interact, the gap is that of r²SCAN+rVV10+U, and spin–orbit coupling, thermal expansion and polar waves longer than the supercell are left out.

The bars are half the difference between two pairs of arrangements, and at least one in the last digit. They cover sampling alone, and two pairs can agree by chance.

The displacements are those of PET-MAD's harmonic phonons, and DFT's restoring work on them is 1.11 times the harmonic one.

### Wall time and hardware


## Molecular dynamics of Sr3V5F26, polymorph S2

Classical molecular dynamics in a learned interatomic potential, by velocity Verlet with stochastic rescaling of the velocities and of the cell, which sample the constant-temperature, constant-pressure ensemble. It asks whether the structure survives heat, where it melts, and how its atoms move. The nuclei are classical, which overstates the heat capacity and the expansion of light or stiffly bound atoms near room temperature, and understates their motion. The potential has no explicit electrons or spins. The runs last tens of picoseconds in small boxes, so surviving them shows that nothing happens quickly, and says nothing of slow decomposition.

### The box

Relaxed again in the learned potential, the cell has 34 atoms, with a = 5.203, b = 8.884 and c = 10.985 Å, α = 67.6°, β = 84.6° and γ = 80.6°. Its volume is 13.612 Å³ per atom, 1.2% more than in r²SCAN+rVV10. This is the smallest cell with its shortest edges, and all directions below refer to it.

| Atom | Element | x | y | z |
| --- | --- | --- | --- | --- |
| 1 | F | 0.2772 | 0.2197 | 0.9703 |
| 2 | F | 0.5917 | 0.7190 | 0.9447 |
| 3 | F | 0.6930 | 0.8199 | 0.2280 |
| 4 | F | 0.3881 | 0.0309 | 0.4916 |
| 5 | F | 0.1858 | 0.8961 | 0.0167 |
| 6 | F | 0.6861 | 0.3026 | 0.6799 |
| 7 | F | 0.8926 | 0.7109 | 0.6379 |
| 8 | F | 0.1916 | 0.3354 | 0.7318 |
| 9 | F | 0.7804 | 0.2094 | 0.9332 |
| 10 | F | 0.3435 | 0.4548 | 0.0650 |
| 11 | F | 0.8714 | 0.9510 | 0.3996 |
| 12 | F | 0.4687 | 0.8202 | 0.7142 |
| 13 | F | 0.6930 | 0.2719 | 0.3553 |
| 14 | F | 0.0979 | 0.7279 | 0.8846 |
| 15 | F | 0.1340 | 0.0353 | 0.7575 |
| 16 | F | 0.2267 | 0.7765 | 0.2978 |
| 17 | F | 0.5447 | 0.0362 | 0.8490 |
| 18 | F | 0.4830 | 0.4740 | 0.8183 |
| 19 | F | 0.1977 | 0.3342 | 0.3062 |
| 20 | F | 0.3624 | 0.4833 | 0.4663 |
| 21 | F | 0.8031 | 0.0295 | 0.5997 |
| 22 | F | 0.8319 | 0.5386 | 0.4110 |
| 23 | F | 0.5210 | 0.7448 | 0.4848 |
| 24 | F | 0.8283 | 0.3456 | 0.1109 |
| 25 | F | 0.4961 | 0.1441 | 0.2074 |
| 26 | F | 0.5309 | 0.5632 | 0.2196 |
| 27 | V | 0.3268 | 0.8650 | 0.8700 |
| 28 | V | 0.5054 | 0.3465 | 0.2125 |
| 29 | V | 0.6733 | 0.8879 | 0.5485 |
| 30 | V | 0.4977 | 0.2619 | 0.8275 |
| 31 | V | 0.5275 | 0.6530 | 0.3505 |
| 32 | Sr | 0.0712 | 0.2640 | 0.5336 |
| 33 | Sr | 0.9356 | 0.4998 | 0.8774 |
| 34 | Sr | 0.9689 | 0.0352 | 0.1600 |

It was repeated 3×2×2 times, which gives 408 atoms and a box 15.4 Å wide at its narrowest. The time step was 2 fs, set by the lightest atom.

### Heating until it flows

Three independent runs began at 100 K and were heated at 20 K/ps at zero pressure, with the cell free to change size and shape. The first run's table has every element. Each row is a mean over 2 ps. An element's order is the projection of its 20 strongest Bragg amplitudes on those of the crystal at rest, Re Σ F(hkl) F₀(hkl)* / Σ |F₀(hkl)|². Vibration lowers it gently, and melting takes it to 0. Its move is the mean squared shift, in Å², of its atoms' mean positions since two rows before. The order counts as lost from where its mean over the atoms stays under 0.25, which sliding layers or turning groups can bring about too. The box flows from where every element's move stays over 1.5 Å².

| T (K) | Enthalpy (meV/atom) | V (Å³/atom) | F order | V order | Sr order | Mean order | F move | V move | Sr move |
| --- | --- | --- | --- | --- | --- | --- | --- | --- | --- |
| 120 | 0.0 | 13.722 | 0.96 | 0.99 | 0.99 | 0.97 | 0.00 | 0.00 | 0.00 |
| 160 | 8.8 | 13.719 | 0.95 | 0.99 | 0.98 | 0.96 | 0.00 | 0.00 | 0.00 |
| 200 | 19.9 | 13.764 | 0.95 | 0.99 | 0.98 | 0.96 | 0.00 | 0.00 | 0.00 |
| 240 | 30.1 | 13.829 | 0.93 | 0.98 | 0.97 | 0.94 | 0.00 | 0.00 | 0.00 |
| 280 | 41.7 | 13.915 | 0.92 | 0.98 | 0.96 | 0.93 | 0.00 | 0.00 | 0.00 |
| 320 | 52.9 | 13.997 | 0.91 | 0.98 | 0.96 | 0.92 | 0.00 | 0.00 | 0.00 |
| 360 | 63.9 | 13.983 | 0.90 | 0.98 | 0.96 | 0.92 | 0.00 | 0.00 | 0.01 |
| 400 | 74.3 | 14.034 | 0.88 | 0.97 | 0.96 | 0.90 | 0.01 | 0.00 | 0.01 |
| 440 | 86.1 | 14.036 | 0.85 | 0.96 | 0.95 | 0.88 | 0.03 | 0.00 | 0.01 |
| 480 | 94.8 | 14.076 | 0.85 | 0.96 | 0.94 | 0.88 | 0.01 | 0.00 | 0.01 |
| 520 | 105.9 | 14.176 | 0.83 | 0.95 | 0.93 | 0.86 | 0.03 | 0.00 | 0.01 |
| 560 | 116.4 | 14.349 | 0.75 | 0.94 | 0.91 | 0.79 | 0.04 | 0.02 | 0.02 |
| 600 | 130.1 | 14.347 | 0.76 | 0.94 | 0.90 | 0.80 | 0.06 | 0.02 | 0.02 |
| 640 | 136.8 | 14.303 | 0.71 | 0.93 | 0.90 | 0.76 | 0.08 | 0.02 | 0.04 |
| 680 | 149.6 | 14.358 | 0.70 | 0.93 | 0.90 | 0.75 | 0.04 | 0.01 | 0.02 |
| 720 | 161.6 | 14.513 | 0.62 | 0.91 | 0.86 | 0.68 | 0.17 | 0.04 | 0.10 |
| 760 | 171.2 | 14.431 | 0.65 | 0.90 | 0.88 | 0.71 | 0.34 | 0.06 | 0.07 |
| 800 | 179.0 | 14.500 | 0.61 | 0.89 | 0.85 | 0.67 | 0.16 | 0.06 | 0.08 |
| 840 | 196.6 | 14.686 | 0.61 | 0.90 | 0.86 | 0.67 | 0.15 | 0.07 | 0.08 |
| 880 | 211.2 | 14.665 | 0.59 | 0.88 | 0.85 | 0.65 | 0.22 | 0.02 | 0.05 |
| 920 | 223.3 | 14.685 | 0.57 | 0.88 | 0.81 | 0.64 | 0.37 | 0.04 | 0.08 |
| 960 | 242.4 | 14.871 | 0.52 | 0.86 | 0.81 | 0.60 | 0.44 | 0.09 | 0.09 |
| 1000 | 245.2 | 14.954 | 0.44 | 0.81 | 0.78 | 0.52 | 0.60 | 0.09 | 0.09 |
| 1040 | 254.1 | 14.828 | 0.40 | 0.76 | 0.72 | 0.48 | 0.84 | 0.21 | 0.21 |
| 1080 | 273.6 | 15.195 | 0.30 | 0.66 | 0.66 | 0.39 | 0.77 | 0.24 | 0.36 |
| 1120 | 291.2 | 15.357 | 0.26 | 0.61 | 0.64 | 0.34 | 1.27 | 0.34 | 0.43 |
| 1160 | 321.2 | 15.958 | 0.17 | 0.46 | 0.45 | 0.24 | 1.91 | 0.76 | 0.95 |
| 1200 | 336.2 | 16.159 | 0.08 | 0.29 | 0.30 | 0.13 | 3.39 | 1.64 | 1.77 |
| 1240 | 368.0 | 16.288 | 0.04 | 0.14 | 0.17 | 0.07 | 4.65 | 2.10 | 2.41 |
| 1280 | 363.1 | 16.698 | 0.01 | 0.04 | 0.06 | 0.01 | 6.23 | 3.28 | 4.32 |
| 1320 | 375.4 | 16.910 | 0.01 | -0.01 | 0.07 | 0.01 | 6.87 | 4.00 | 3.99 |
| 1360 | 403.7 | 17.504 | -0.01 | 0.01 | 0.02 | 0.00 | 6.74 | 3.82 | 4.27 |
| 1400 | 425.8 | 18.307 | -0.01 | -0.02 | -0.01 | -0.01 | 9.15 | 5.80 | 6.61 |

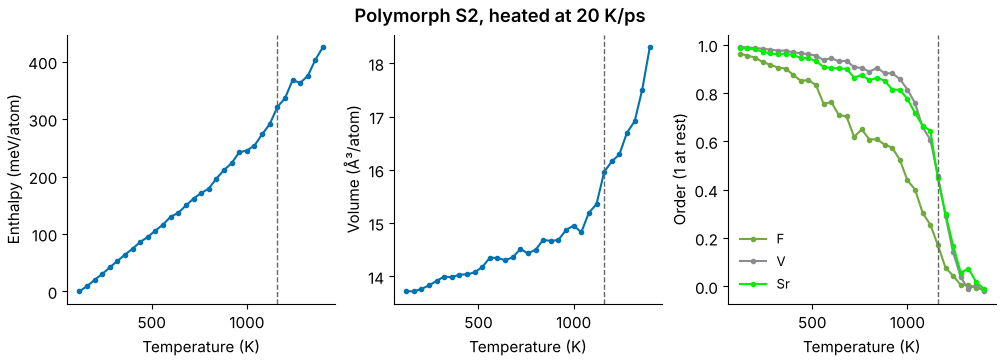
The enthalpy (from the first point), volume and each element's order as polymorph S2 is heated at 20 K/ps in the learned potential. The dashed line, at 1160 K, is where the order's mean over the atoms falls under 0.25 for good.

Heated at 20 K/ps, the crystal lost its order at about 1160 K, and all its atoms flowed from about 1200 K. A perfect crystal with no surface superheats at this rate, so it would melt below where it flowed.

Another run, with the order's mean over the atoms, and the least move among the elements:

| T (K) | Enthalpy (meV/atom) | V (Å³/atom) | Mean order | Move |
| --- | --- | --- | --- | --- |
| 120 | 0.0 | 13.701 | 0.98 | 0.00 |
| 160 | 10.3 | 13.733 | 0.97 | 0.00 |
| 200 | 20.6 | 13.807 | 0.96 | 0.00 |
| 240 | 29.4 | 13.816 | 0.94 | 0.00 |
| 280 | 42.3 | 13.880 | 0.93 | 0.00 |
| 320 | 50.2 | 13.827 | 0.92 | 0.00 |
| 360 | 62.5 | 13.918 | 0.91 | 0.00 |
| 400 | 76.4 | 14.095 | 0.88 | 0.00 |
| 440 | 87.2 | 14.087 | 0.86 | 0.00 |
| 480 | 101.4 | 14.205 | 0.85 | 0.00 |
| 520 | 108.7 | 14.070 | 0.85 | 0.01 |
| 560 | 114.1 | 14.193 | 0.85 | 0.01 |
| 600 | 127.5 | 14.162 | 0.84 | 0.01 |
| 640 | 140.5 | 14.293 | 0.81 | 0.01 |
| 680 | 153.8 | 14.496 | 0.77 | 0.01 |
| 720 | 162.2 | 14.313 | 0.78 | 0.02 |
| 760 | 172.4 | 14.596 | 0.71 | 0.04 |
| 800 | 191.6 | 14.698 | 0.62 | 0.08 |
| 840 | 200.5 | 14.610 | 0.63 | 0.05 |
| 880 | 209.5 | 14.595 | 0.66 | 0.05 |
| 920 | 225.6 | 14.625 | 0.64 | 0.11 |
| 960 | 238.1 | 14.834 | 0.52 | 0.08 |
| 1000 | 254.5 | 14.975 | 0.42 | 0.36 |
| 1040 | 266.2 | 15.130 | 0.40 | 0.18 |
| 1080 | 288.1 | 15.120 | 0.32 | 0.61 |
| 1120 | 303.6 | 15.531 | 0.24 | 0.80 |
| 1160 | 321.8 | 16.171 | 0.11 | 1.37 |
| 1200 | 351.0 | 16.690 | 0.05 | 2.73 |
| 1240 | 365.1 | 17.037 | 0.01 | 2.78 |
| 1280 | 381.2 | 17.493 | 0.00 | 3.55 |
| 1320 | 395.2 | 18.115 | 0.00 | 4.48 |
| 1360 | 404.3 | 18.360 | 0.01 | 6.13 |

Another run, with the order's mean over the atoms, and the least move among the elements:

| T (K) | Enthalpy (meV/atom) | V (Å³/atom) | Mean order | Move |
| --- | --- | --- | --- | --- |
| 120 | 0.0 | 13.695 | 0.97 | 0.00 |
| 160 | 10.4 | 13.760 | 0.96 | 0.00 |
| 200 | 20.1 | 13.795 | 0.96 | 0.00 |
| 240 | 32.0 | 13.888 | 0.94 | 0.00 |
| 280 | 42.7 | 13.980 | 0.92 | 0.00 |
| 320 | 54.2 | 13.881 | 0.92 | 0.00 |
| 360 | 58.8 | 13.938 | 0.91 | 0.00 |
| 400 | 73.9 | 13.972 | 0.90 | 0.00 |
| 440 | 84.8 | 14.000 | 0.88 | 0.00 |
| 480 | 95.8 | 13.993 | 0.88 | 0.00 |
| 520 | 105.0 | 14.195 | 0.83 | 0.01 |
| 560 | 117.4 | 14.138 | 0.84 | 0.01 |
| 600 | 130.0 | 14.243 | 0.83 | 0.01 |
| 640 | 138.7 | 14.220 | 0.83 | 0.01 |
| 680 | 158.8 | 14.461 | 0.74 | 0.03 |
| 720 | 165.6 | 14.476 | 0.72 | 0.02 |
| 760 | 172.6 | 14.485 | 0.69 | 0.03 |
| 800 | 182.7 | 14.427 | 0.72 | 0.05 |
| 840 | 200.9 | 14.537 | 0.67 | 0.04 |
| 880 | 204.6 | 14.484 | 0.64 | 0.09 |
| 920 | 220.3 | 14.795 | 0.63 | 0.04 |
| 960 | 234.4 | 14.834 | 0.62 | 0.08 |
| 1000 | 251.5 | 14.740 | 0.54 | 0.11 |
| 1040 | 264.7 | 14.956 | 0.48 | 0.18 |
| 1080 | 284.1 | 15.315 | 0.33 | 0.48 |
| 1120 | 303.5 | 15.486 | 0.24 | 0.53 |
| 1160 | 326.7 | 15.868 | 0.18 | 0.99 |
| 1200 | 340.4 | 16.011 | 0.09 | 1.53 |
| 1240 | 356.5 | 16.428 | 0.08 | 1.86 |
| 1280 | 382.6 | 17.253 | 0.04 | 2.89 |
| 1320 | 386.6 | 17.635 | 0.01 | 5.25 |
| 1360 | 416.9 | 18.014 | 0.00 | 5.88 |
| 1400 | 426.2 | 18.515 | 0.01 | 5.70 |

Read in the same way, the runs give:

| Run | Order lost (K) | Flows (K) |
| --- | --- | --- |
| 1 | 1160 | 1200 |
| 2 | 1120 | 1200 |
| 3 | 1120 | 1200 |

Over 3 independent heating runs the order was lost at 1133 ± 20 K. That error is the runs' scatter, and leaves out the potential's own. It is the standard error of the mean, or half the step between rows if that is larger.

### The crystal beside its own melt

A second copy of the box was melted, and cooled to 880 K. That melt and the crystal were each followed there for 8 ps at zero pressure. The enthalpy is from the crystal at rest. Errors are from five blocks, and are doubled, since blocks so short are correlated.

|  | Enthalpy (meV/atom) | V (Å³/atom) |
| --- | --- | --- |
| Crystal | 241.9 ± 2.9 | 14.638 ± 0.069 |
| Melt | 276.2 ± 3.8 | 15.998 ± 0.108 |

So the heat of melting at that temperature is 276.2 − 241.9 = 34 ± 5 meV per atom, and the volume changes by 15.998/14.638 − 1 = 9%. A melt that is thick at that temperature may not have had time to settle, which those errors leave out.

A surface takes away the barrier to melting, so such a melt was stacked on a slab of the crystal 31.5 Å thick, cut across the a axis where that leaves the least dipole. That gave 1224 atoms, 50.1 Å long, with two interfaces of 379 Å². Copies settled for 4 ps at each temperature and then ran for 40 ps at zero pressure. Melting takes up heat and freezing gives it out, so the enthalpy shows which side grows. The table has it in meV per atom, from the mean of each run's first three values.

| Time (ps) | 690 K | 780 K | 870 K | 950 K | 1040 K | 1130 K |
| --- | --- | --- | --- | --- | --- | --- |
| 1 | -0.1 | 2.2 | 1.7 | 0.4 | -3.3 | 0.6 |
| 3 | -1.2 | -0.9 | 2.0 | 0.5 | -2.7 | -0.2 |
| 5 | 1.3 | -1.3 | -3.8 | -0.9 | 6.0 | -0.4 |
| 7 | -3.0 | -2.2 | -0.7 | 4.7 | -2.0 | 7.1 |
| 9 | -3.7 | -0.1 | -5.4 | 0.4 | 2.4 | 4.8 |
| 11 | -1.9 | -0.4 | -7.8 | 1.7 | 2.1 | 9.2 |
| 13 | -3.3 | -2.0 | 0.2 | 1.7 | 4.9 | 12.4 |
| 15 | -1.5 | -3.7 | -0.4 | 3.9 | 5.4 | 17.1 |
| 17 | -4.3 | -8.4 | -0.9 | 3.8 | 3.3 | 16.2 |
| 19 | -2.2 | -4.5 | -2.2 | 13.4 | 8.6 | 9.8 |
| 21 | -0.2 | -5.1 | -0.3 | 6.1 | 6.0 | 7.5 |
| 23 | -2.2 | -0.6 | -1.7 | 8.8 | 6.2 | 9.7 |
| 25 | -0.6 | -0.4 | 3.5 | 11.2 | 4.1 | 7.0 |
| 27 | -3.0 | 1.1 | 3.0 | 6.0 | 0.2 | 10.3 |
| 29 | -5.9 | 0.6 | 2.7 | 8.4 | 6.7 | 9.6 |
| 31 | -4.3 | -4.0 | 0.3 | 9.5 | 3.7 | 8.1 |
| 33 | -4.3 | -2.7 | -0.6 | 6.4 | 8.0 | 6.9 |
| 35 | -5.0 | -6.4 | 0.4 | 4.4 | 10.6 | 6.6 |
| 37 | -3.2 | -5.1 | -2.4 | 2.9 | 2.4 | -1.2 |
| 39 | -3.9 | -5.5 | 6.0 | 12.1 | -1.0 | 2.3 |

The mean of the last three values, over the heat of melting of 34 meV per atom, is the run's rise, which is about the share of the box that melted between those times. It misses what melted sooner, so it can be small in a hot run whose slab has gone. Its error is from the scatter between successive values, taken 1.6 times since they are correlated. The table also gives the share of each element's atoms in the slab that ended within 1.5 Å of where they began, and the share of the melt's atoms within 0.7 Å of the crystal's lattice, carried on beyond its faces, at the start and at the end. A run melts if its rise is over 6% and over twice its error. If instead no element kept 30% of its places, its slab counts as gone, by melting while it settled, provided that a colder run melted. Otherwise it has only left its places, as sliding would do too. It grows if half the melt ends on the lattice, or if the enthalpy fell by 6% and the share on the lattice rose by 10 points, since a cold melt also gives out heat by relaxing.

| T (K) | Rise (%) | F kept (%) | V kept (%) | Sr kept (%) | Melt on the lattice (%) | Verdict |
| --- | --- | --- | --- | --- | --- | --- |
| 690 | -12 ± 5 | 73 | 92 | 90 | 6 to 5 | steady |
| 780 | -16 ± 7 | 55 | 81 | 82 | 5 to 5 | steady |
| 870 | 4 ± 10 | 20 | 38 | 31 | 8 to 7 | steady |
| 950 | 19 ± 11 | 9 | 18 | 15 | 5 to 5 | left its places |
| 1040 | 12 ± 12 | 2 | 4 | 1 | 7 to 7 | left its places |
| 1130 | 7 ± 10 | 2 | 7 | 7 | 8 to 5 | left its places |

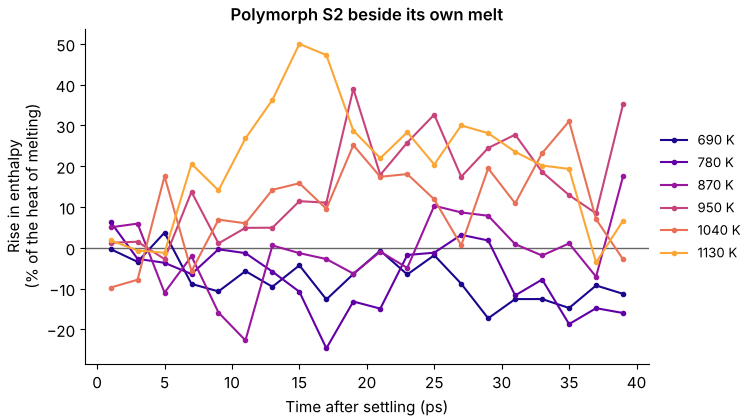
The enthalpy of a box of polymorph S2 and its melt against time, at 6 temperatures, from each run's start and as a share of the heat of melting. A rising line is melting, and a falling one is growth or a relaxing melt. A level line is a slab that neither melts nor grows, or one that has already gone.

Beside its own melt the slab's atoms left their places from 950 K, but with no clear rise in the enthalpy. That may be melting, sliding or a change of structure, so the test gave no firm bound. A complex crystal grows far more slowly than it melts, and a slab this thin can melt a little below the bulk. This is melting to a liquid of the same composition, and a real sample may first split into other compounds, which takes longer than any of these runs.

### Runs at fixed temperatures

Independent runs began from the crystal at rest. Each settled for 10 ps and was measured for 20 ps at zero pressure, and then ran for 20 ps in its mean cell with a weak thermostat, so that the vibrations are undisturbed. The temperatures were chosen from the runs above. The enthalpy is measured from the crystal at rest, and errors are from five blocks.

| T set (K) | T found (K) | Enthalpy (meV/atom) | V (Å³/atom) | a (Å) | b (Å) | c (Å) | α (°) | β (°) | γ (°) |
| --- | --- | --- | --- | --- | --- | --- | --- | --- | --- |
| 300 | 297 | 78.4 ± 0.6 | 13.938 ± 0.012 | 5.276 ± 0.006 | 8.930 ± 0.008 | 11.043 ± 0.008 | 67.65 ± 0.03 | 84.29 ± 0.11 | 80.23 ± 0.13 |
| 450 | 448 | 119.4 ± 1.2 | 14.124 ± 0.019 | 5.315 ± 0.005 | 8.956 ± 0.007 | 11.082 ± 0.014 | 67.61 ± 0.13 | 83.91 ± 0.10 | 80.33 ± 0.16 |
| 600 | 599 | 162.0 ± 0.8 | 14.358 ± 0.037 | 5.339 ± 0.011 | 9.024 ± 0.034 | 11.159 ± 0.013 | 67.84 ± 0.13 | 83.29 ± 0.21 | 79.12 ± 0.49 |
| 725 | 711 | 194.2 ± 2.1 | 14.513 ± 0.041 | 5.341 ± 0.008 | 9.060 ± 0.007 | 11.228 ± 0.027 | 68.11 ± 0.11 | 82.41 ± 0.25 | 78.81 ± 0.17 |
| 875 | 898 | 251.1 ± 2.4 | 14.826 ± 0.026 | 5.391 ± 0.016 | 9.144 ± 0.032 | 11.326 ± 0.041 | 67.80 ± 0.25 | 82.23 ± 0.44 | 77.78 ± 0.28 |

A run that is still changing shows a drift. These are successive tenths of each measured stretch, as the enthalpy in meV per atom and V in Å³ per atom.

| Tenth | 300 K | 450 K | 600 K | 725 K | 875 K |
| --- | --- | --- | --- | --- | --- |
| 1 | 80.0, 13.891 | 120.6, 14.121 | 158.6, 14.380 | 188.9, 14.466 | 247.6, 14.885 |
| 2 | 78.4, 13.940 | 122.8, 14.127 | 168.8, 14.365 | 187.4, 14.497 | 246.1, 14.660 |
| 3 | 81.5, 13.938 | 117.6, 14.149 | 166.5, 14.375 | 199.3, 14.526 | 246.4, 14.769 |
| 4 | 79.1, 13.988 | 119.9, 14.104 | 160.7, 14.477 | 191.2, 14.471 | 251.6, 14.755 |
| 5 | 77.5, 13.948 | 119.1, 14.113 | 156.2, 14.361 | 200.3, 14.563 | 249.2, 14.973 |
| 6 | 77.6, 13.884 | 125.7, 14.095 | 162.5, 14.508 | 197.2, 14.593 | 246.7, 14.776 |
| 7 | 79.0, 14.002 | 120.1, 14.191 | 164.9, 14.383 | 197.4, 14.715 | 262.2, 14.934 |
| 8 | 77.4, 13.936 | 117.4, 14.192 | 160.2, 14.254 | 198.8, 14.525 | 257.8, 14.850 |
| 9 | 76.2, 13.915 | 113.4, 13.992 | 159.3, 14.210 | 192.8, 14.403 | 252.4, 14.789 |
| 10 | 77.4, 13.938 | 117.7, 14.155 | 162.4, 14.264 | 188.8, 14.368 | 250.8, 14.870 |

Straight lines were put through the runs at 300, 450, 600 and 725 K. They take the two coldest runs, and further ones for as long as the framework stands, no element diffuses and the relaxed frame stays within 3 meV per atom of the coldest's (below). A line's slope is Σ (T − T̄) y / Σ (T − T̄)², where T is the temperature found and Σ (T − T̄)² = 97479 K². With y = ln V, the volume's expansion is 9.628/97479 = 99 ± 6 × 10⁻⁶/K. The same for a, b and c gives 30 ± 6, 36 ± 5 and 40 ± 5 × 10⁻⁶/K. With y the enthalpy in meV, the heat capacity is 27270/97479 = 0.2798 meV/K per atom, or 3.25 ± 0.05 k. The errors are from the blocks' errors, or from the points' scatter about the line where that is larger. These are means over that range with classical nuclei, and a classical harmonic crystal has exactly 3 k.

### Whether it survives

The last frame of each run was relaxed at 0 K, cell and all. A crystal that only vibrated returns to its starting energy, one that gathered defects ends above it, and an end below it is a lower structure or distortion that this box can hold. The framework counts as standing if the order's mean over the atoms is over 0.2 and some element's is over 0.3.

| T (K) | F order | V order | Sr order | Mean order | Relaxed energy (meV/atom) | Relaxed V (Å³/atom) | Atoms off their sites |
| --- | --- | --- | --- | --- | --- | --- | --- |
| 300 | 0.91 | 0.98 | 0.96 | 0.92 | 0.3 | 13.637 | 0 |
| 450 | 0.83 | 0.96 | 0.94 | 0.86 | 1.0 | 13.701 | 40 F |
| 600 | 0.75 | 0.94 | 0.92 | 0.79 | 0.9 | 13.685 | 0 |
| 725 | 0.64 | 0.92 | 0.88 | 0.70 | 2.2 | 13.736 | 18 F |
| 875 | 0.24 | 0.53 | 0.53 | 0.31 | 15.8 | 14.097 | 158 F, 21 V, 16 Sr |

The framework stood for 50 ps at 300, 450, 600, 725 and 875 K. Relaxed at 0 K, the last frame from 300 K returned to the starting structure. That from 875 K ended 15.8 meV per atom above the starting structure, with 195 atoms more than 0.7 Å from any starting site of their element, and 450, 600 and 725 K gave a higher state too. F changed place at 600, 725 and 875 K without travelling far, whether by hops, by groups that turn or by a part that slid. Most Sr atoms were at some time over 1 Å from their first site at 875 K, though no D was resolved. Wide swings, groups that turn or tilt, and a few hops can each do that.

### Thermal motion

The atoms' paths were followed over the last 40 ps of each run.

The mean squared displacement of F, in Å²:

| Time (ps) | 300 K | 450 K | 600 K | 725 K | 875 K |
| --- | --- | --- | --- | --- | --- |
| 0.05 | 0.052 | 0.078 | 0.105 | 0.127 | 0.159 |
| 0.10 | 0.097 | 0.147 | 0.204 | 0.248 | 0.316 |
| 0.15 | 0.126 | 0.194 | 0.275 | 0.340 | 0.445 |
| 0.25 | 0.147 | 0.235 | 0.349 | 0.444 | 0.612 |
| 0.45 | 0.147 | 0.239 | 0.373 | 0.493 | 0.741 |
| 0.75 | 0.129 | 0.221 | 0.370 | 0.495 | 0.816 |
| 1.35 | 0.130 | 0.216 | 0.387 | 0.522 | 0.941 |
| 2.30 | 0.129 | 0.219 | 0.423 | 0.574 | 1.104 |
| 4.00 | 0.129 | 0.226 | 0.456 | 0.627 | 1.344 |
| 6.00 | 0.129 | 0.225 | 0.474 | 0.670 | 1.576 |
| 8.00 | 0.129 | 0.222 | 0.508 | 0.722 | 1.764 |
| 10.00 | 0.125 | 0.225 | 0.548 | 0.776 | 1.952 |
| 12.00 | 0.128 | 0.227 | 0.573 | 0.827 | 2.095 |
| 14.00 | 0.129 | 0.233 | 0.549 | 0.884 | 2.287 |
| 16.00 | 0.132 | 0.222 | 0.574 | 0.912 | 2.420 |

The mean squared displacement of V, in Å²:

| Time (ps) | 300 K | 450 K | 600 K | 725 K | 875 K |
| --- | --- | --- | --- | --- | --- |
| 0.05 | 0.016 | 0.024 | 0.032 | 0.039 | 0.050 |
| 0.10 | 0.032 | 0.049 | 0.068 | 0.082 | 0.107 |
| 0.15 | 0.050 | 0.076 | 0.107 | 0.131 | 0.173 |
| 0.25 | 0.066 | 0.103 | 0.150 | 0.189 | 0.260 |
| 0.45 | 0.069 | 0.110 | 0.164 | 0.217 | 0.320 |
| 0.75 | 0.057 | 0.098 | 0.156 | 0.204 | 0.338 |
| 1.35 | 0.057 | 0.093 | 0.154 | 0.209 | 0.369 |
| 2.30 | 0.057 | 0.093 | 0.166 | 0.222 | 0.404 |
| 4.00 | 0.057 | 0.098 | 0.167 | 0.224 | 0.446 |
| 6.00 | 0.058 | 0.092 | 0.166 | 0.216 | 0.467 |
| 8.00 | 0.055 | 0.090 | 0.165 | 0.211 | 0.501 |
| 10.00 | 0.056 | 0.101 | 0.175 | 0.219 | 0.531 |
| 12.00 | 0.058 | 0.097 | 0.164 | 0.218 | 0.564 |
| 14.00 | 0.061 | 0.095 | 0.154 | 0.224 | 0.641 |
| 16.00 | 0.059 | 0.095 | 0.150 | 0.221 | 0.692 |

The mean squared displacement of Sr, in Å²:

| Time (ps) | 300 K | 450 K | 600 K | 725 K | 875 K |
| --- | --- | --- | --- | --- | --- |
| 0.05 | 0.019 | 0.028 | 0.039 | 0.046 | 0.057 |
| 0.10 | 0.057 | 0.084 | 0.116 | 0.139 | 0.173 |
| 0.15 | 0.087 | 0.131 | 0.182 | 0.222 | 0.280 |
| 0.25 | 0.113 | 0.177 | 0.250 | 0.317 | 0.412 |
| 0.45 | 0.115 | 0.193 | 0.287 | 0.387 | 0.536 |
| 0.75 | 0.097 | 0.165 | 0.264 | 0.370 | 0.577 |
| 1.35 | 0.096 | 0.157 | 0.264 | 0.369 | 0.631 |
| 2.30 | 0.098 | 0.159 | 0.277 | 0.385 | 0.675 |
| 4.00 | 0.097 | 0.164 | 0.279 | 0.393 | 0.734 |
| 6.00 | 0.096 | 0.159 | 0.270 | 0.378 | 0.792 |
| 8.00 | 0.096 | 0.156 | 0.273 | 0.372 | 0.853 |
| 10.00 | 0.095 | 0.169 | 0.279 | 0.391 | 0.884 |
| 12.00 | 0.098 | 0.164 | 0.263 | 0.399 | 0.936 |
| 14.00 | 0.098 | 0.165 | 0.263 | 0.392 | 0.959 |
| 16.00 | 0.103 | 0.155 | 0.286 | 0.365 | 1.023 |

U is the variance of an atom's position along one direction, for the atoms that kept to one site, with their mean position over each picosecond within 1 Å of it, and B = 8π²U is the thermal factor that diffraction would measure. Their errors are from the scatter among copies of one site, and from how far the run was off its temperature, and are doubled, since the copies don't move independently. The counts and the furthest move compare an atom's mean position in the last picosecond with that in the first, so they leave out vibration and fast turning. D is a sixth of the slope of the mean squared displacement, between a tenth and four tenths of the run. It is resolved if it's over three times its error, from resampling the atoms, and ten atoms went beyond 2 Å, or if it's over twice its error and five went beyond 6 Å. The element then diffuses if two went beyond 6 Å, and otherwise D is an upper limit. Short of that, it changes place if any atom went beyond 2 Å, and strays if over a quarter of its atoms didn't keep to one site. Otherwise it vibrates, off its site if half its atoms ended over 0.5 Å from any.

| T (K) | Element | Atoms | Kept one site | Median from a site (Å) | U (Å²) | B (Å²) | Over 2 Å | Over 6 Å | Furthest (Å) | D (cm²/s) | Verdict |
| --- | --- | --- | --- | --- | --- | --- | --- | --- | --- | --- | --- |
| 300 | F | 312 | 312 | 0.08 | 0.0215 ± 0.0005 | 1.70 ± 0.04 | 0 | 0 | 0.3 | not resolved | vibrates |
| 300 | V | 60 | 60 | 0.05 | 0.0094 ± 0.0003 | 0.74 ± 0.02 | 0 | 0 | 0.1 | not resolved | vibrates |
| 300 | Sr | 36 | 36 | 0.08 | 0.0162 ± 0.0006 | 1.28 ± 0.04 | 0 | 0 | 0.2 | not resolved | vibrates |
| 450 | F | 312 | 305 | 0.14 | 0.0374 ± 0.0006 | 2.95 ± 0.05 | 0 | 0 | 1.0 | not resolved | vibrates |
| 450 | V | 60 | 60 | 0.08 | 0.0158 ± 0.0002 | 1.25 ± 0.02 | 0 | 0 | 0.4 | not resolved | vibrates |
| 450 | Sr | 36 | 36 | 0.14 | 0.0270 ± 0.0007 | 2.14 ± 0.06 | 0 | 0 | 0.3 | not resolved | vibrates |
| 600 | F | 312 | 261 | 0.17 | 0.0618 ± 0.0005 | 4.88 ± 0.04 | 24 | 0 | 3.1 | at most 1.69e-7 ± 4.38e-8 | changes place |
| 600 | V | 60 | 60 | 0.10 | 0.0269 ± 0.0004 | 2.13 ± 0.03 | 0 | 0 | 0.3 | not resolved | vibrates |
| 600 | Sr | 36 | 36 | 0.12 | 0.0454 ± 0.0009 | 3.58 ± 0.07 | 0 | 0 | 0.4 | not resolved | vibrates |
| 725 | F | 312 | 230 | 0.28 | 0.0785 ± 0.0030 | 6.20 ± 0.24 | 31 | 0 | 3.8 | at most 4.14e-7 ± 6.32e-8 | changes place |
| 725 | V | 60 | 60 | 0.16 | 0.0368 ± 0.0015 | 2.91 ± 0.12 | 0 | 0 | 0.7 | not resolved | vibrates |
| 725 | Sr | 36 | 34 | 0.22 | 0.0634 ± 0.0028 | 5.00 ± 0.22 | 0 | 0 | 0.8 | not resolved | vibrates |
| 875 | F | 312 | 55 | 0.77 | 0.1205 ± 0.0069 | 9.51 ± 0.55 | 101 | 1 | 6.1 | at most 1.48e-6 ± 1.46e-7 | changes place |
| 875 | V | 60 | 33 | 0.53 | 0.0697 ± 0.0060 | 5.50 ± 0.47 | 5 | 0 | 3.0 | not resolved | changes place |
| 875 | Sr | 36 | 10 | 0.56 | 0.0986 ± 0.0114 | 7.78 ± 0.90 | 2 | 0 | 2.8 | not resolved | changes place |

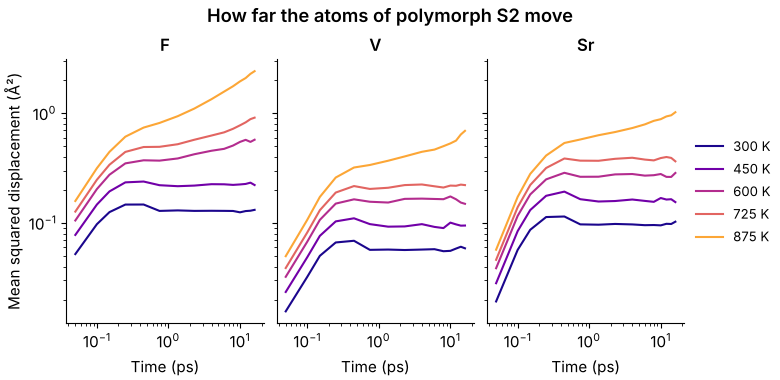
Each element's mean squared displacement against time in polymorph S2, with no defects put in. A level line is bounded motion, such as vibration or a group's turning, and one that keeps rising is hopping, diffusion or the sliding of layers or chains.

### Radial distributions

g(r) is the density of one element's atoms at a distance r from another's, over their mean density. It was gathered in the mean cell in steps of 0.05 Å, and is printed in steps of 0.1 Å from the first that isn't empty.

At 300 K:

| r (Å) | F–F | F–V | F–Sr | V–V | V–Sr | Sr–Sr |
| --- | --- | --- | --- | --- | --- | --- |
| 1.65 | 0 | 0.23 | 0 | 0 | 0 | 0 |
| 1.75 | 0 | 9.46 | 0 | 0 | 0 | 0 |
| 1.85 | 0 | 9.90 | 0 | 0 | 0 | 0 |
| 1.95 | 0 | 4.53 | 0 | 0 | 0 | 0 |
| 2.05 | 0 | 1.38 | 0 | 0 | 0 | 0 |
| 2.15 | 0 | 0.11 | 0.01 | 0 | 0 | 0 |
| 2.25 | 0.03 | 0 | 0.42 | 0 | 0 | 0 |
| 2.35 | 0.41 | 0 | 2.29 | 0 | 0 | 0 |
| 2.45 | 1.86 | 0 | 4.26 | 0 | 0 | 0 |
| 2.55 | 3.51 | 0 | 4.41 | 0 | 0 | 0 |
| 2.65 | 3.48 | 0 | 3.24 | 0 | 0 | 0 |
| 2.75 | 2.43 | 0 | 2.03 | 0 | 0 | 0 |
| 2.85 | 1.71 | 0 | 1.16 | 0 | 0 | 0 |
| 2.95 | 1.24 | 0 | 0.70 | 0 | 0 | 0 |
| 3.05 | 0.91 | 0.03 | 0.51 | 0 | 0 | 0 |
| 3.15 | 0.68 | 0.11 | 0.38 | 0 | 0 | 0 |
| 3.25 | 0.56 | 0.29 | 0.33 | 0 | 0.04 | 0 |
| 3.35 | 0.50 | 0.47 | 0.30 | 0 | 0.30 | 0 |
| 3.45 | 0.64 | 0.59 | 0.39 | 0.09 | 1.33 | 0 |
| 3.55 | 0.74 | 0.79 | 0.40 | 1.30 | 2.05 | 0 |
| 3.65 | 0.77 | 1.07 | 0.44 | 3.10 | 1.58 | 0 |
| 3.75 | 0.98 | 1.40 | 0.51 | 2.99 | 0.88 | 0 |
| 3.85 | 0.83 | 1.55 | 0.54 | 1.17 | 1.22 | 0.06 |
| 3.95 | 0.64 | 1.49 | 0.61 | 0.15 | 2.76 | 0.36 |
| 4.05 | 0.63 | 1.37 | 0.77 | 0.02 | 5.16 | 1.03 |
| 4.15 | 0.66 | 1.34 | 0.99 | 0.09 | 7.00 | 1.67 |
| 4.25 | 0.71 | 1.27 | 1.27 | 0.32 | 5.70 | 1.14 |
| 4.35 | 0.80 | 1.35 | 1.46 | 0.56 | 3.08 | 0.46 |
| 4.45 | 0.90 | 1.46 | 1.63 | 0.58 | 1.64 | 0.11 |
| 4.55 | 1.01 | 1.38 | 1.56 | 0.69 | 1.05 | 0.07 |
| 4.65 | 1.10 | 1.16 | 1.57 | 0.83 | 0.66 | 0.21 |
| 4.75 | 1.16 | 0.91 | 1.71 | 0.73 | 0.49 | 0.44 |
| 4.85 | 1.23 | 0.72 | 1.82 | 0.70 | 0.33 | 0.87 |
| 4.95 | 1.24 | 0.62 | 1.76 | 1.05 | 0.22 | 1.31 |
| 5.05 | 1.31 | 0.59 | 1.54 | 2.07 | 0.11 | 1.77 |
| 5.15 | 1.38 | 0.59 | 1.13 | 2.84 | 0.08 | 2.28 |
| 5.25 | 1.35 | 0.71 | 0.81 | 3.01 | 0.07 | 2.52 |
| 5.35 | 1.26 | 0.83 | 0.59 | 2.37 | 0.18 | 2.40 |
| 5.45 | 1.10 | 0.96 | 0.54 | 1.52 | 0.42 | 1.70 |
| 5.55 | 0.96 | 1.01 | 0.55 | 0.88 | 0.67 | 1.03 |
| 5.65 | 0.84 | 0.98 | 0.66 | 0.72 | 0.98 | 0.51 |
| 5.75 | 0.80 | 0.92 | 0.78 | 0.66 | 1.18 | 0.18 |
| 5.85 | 0.78 | 0.97 | 0.79 | 0.50 | 1.11 | 0.05 |
| 5.95 | 0.80 | 0.99 | 0.87 | 0.27 | 0.87 | 0.02 |

At 450 K:

| r (Å) | F–F | F–V | F–Sr | V–V | V–Sr | Sr–Sr |
| --- | --- | --- | --- | --- | --- | --- |
| 1.65 | 0 | 0.50 | 0 | 0 | 0 | 0 |
| 1.75 | 0 | 9.20 | 0 | 0 | 0 | 0 |
| 1.85 | 0 | 9.83 | 0 | 0 | 0 | 0 |
| 1.95 | 0 | 4.47 | 0 | 0 | 0 | 0 |
| 2.05 | 0 | 1.56 | 0 | 0 | 0 | 0 |
| 2.15 | 0 | 0.29 | 0.05 | 0 | 0 | 0 |
| 2.25 | 0.09 | 0.03 | 0.67 | 0 | 0 | 0 |
| 2.35 | 0.62 | 0 | 2.55 | 0 | 0 | 0 |
| 2.45 | 1.98 | 0 | 3.93 | 0 | 0 | 0 |
| 2.55 | 3.22 | 0 | 3.92 | 0 | 0 | 0 |
| 2.65 | 3.19 | 0 | 2.98 | 0 | 0 | 0 |
| 2.75 | 2.45 | 0 | 1.93 | 0 | 0 | 0 |
| 2.85 | 1.66 | 0 | 1.31 | 0 | 0 | 0 |
| 2.95 | 1.22 | 0.01 | 0.88 | 0 | 0 | 0 |
| 3.05 | 0.97 | 0.04 | 0.58 | 0 | 0 | 0 |
| 3.15 | 0.73 | 0.11 | 0.44 | 0 | 0 | 0 |
| 3.25 | 0.61 | 0.26 | 0.40 | 0 | 0.11 | 0 |
| 3.35 | 0.57 | 0.43 | 0.37 | 0 | 0.30 | 0 |
| 3.45 | 0.67 | 0.60 | 0.41 | 0.17 | 1.07 | 0 |
| 3.55 | 0.75 | 0.81 | 0.42 | 1.20 | 1.70 | 0 |
| 3.65 | 0.79 | 1.06 | 0.43 | 2.75 | 1.52 | 0.01 |
| 3.75 | 0.95 | 1.29 | 0.48 | 3.02 | 1.36 | 0 |
| 3.85 | 0.82 | 1.36 | 0.54 | 1.39 | 1.63 | 0.11 |
| 3.95 | 0.67 | 1.43 | 0.62 | 0.29 | 2.83 | 0.44 |
| 4.05 | 0.68 | 1.39 | 0.80 | 0.08 | 4.64 | 0.71 |
| 4.15 | 0.69 | 1.36 | 1.01 | 0.10 | 6.39 | 1.22 |
| 4.25 | 0.73 | 1.39 | 1.22 | 0.28 | 5.53 | 1.15 |
| 4.35 | 0.80 | 1.43 | 1.42 | 0.50 | 3.42 | 0.65 |
| 4.45 | 0.89 | 1.39 | 1.54 | 0.56 | 1.93 | 0.39 |
| 4.55 | 0.97 | 1.32 | 1.58 | 0.61 | 1.10 | 0.20 |
| 4.65 | 1.05 | 1.17 | 1.67 | 0.72 | 0.75 | 0.31 |
| 4.75 | 1.13 | 0.96 | 1.73 | 0.80 | 0.46 | 0.43 |
| 4.85 | 1.19 | 0.79 | 1.73 | 0.90 | 0.40 | 0.71 |
| 4.95 | 1.26 | 0.66 | 1.65 | 1.16 | 0.31 | 1.20 |
| 5.05 | 1.29 | 0.62 | 1.46 | 1.70 | 0.19 | 1.81 |
| 5.15 | 1.32 | 0.62 | 1.20 | 2.31 | 0.15 | 2.03 |
| 5.25 | 1.30 | 0.67 | 0.92 | 2.78 | 0.13 | 2.22 |
| 5.35 | 1.24 | 0.81 | 0.70 | 2.48 | 0.19 | 2.29 |
| 5.45 | 1.11 | 0.94 | 0.62 | 1.96 | 0.42 | 1.65 |
| 5.55 | 0.99 | 1.00 | 0.59 | 1.18 | 0.61 | 1.32 |
| 5.65 | 0.90 | 0.96 | 0.62 | 0.77 | 0.90 | 0.71 |
| 5.75 | 0.86 | 0.93 | 0.72 | 0.66 | 1.13 | 0.35 |
| 5.85 | 0.83 | 0.95 | 0.80 | 0.51 | 1.09 | 0.17 |
| 5.95 | 0.83 | 1.00 | 0.88 | 0.38 | 0.89 | 0.11 |

At 600 K:

| r (Å) | F–F | F–V | F–Sr | V–V | V–Sr | Sr–Sr |
| --- | --- | --- | --- | --- | --- | --- |
| 1.65 | 0 | 0.95 | 0 | 0 | 0 | 0 |
| 1.75 | 0 | 8.65 | 0 | 0 | 0 | 0 |
| 1.85 | 0 | 9.83 | 0 | 0 | 0 | 0 |
| 1.95 | 0 | 4.57 | 0 | 0 | 0 | 0 |
| 2.05 | 0 | 1.71 | 0 | 0 | 0 | 0 |
| 2.15 | 0.01 | 0.41 | 0.12 | 0 | 0 | 0 |
| 2.25 | 0.18 | 0.08 | 0.84 | 0 | 0 | 0 |
| 2.35 | 0.83 | 0.01 | 2.56 | 0 | 0 | 0 |
| 2.45 | 2.05 | 0 | 3.84 | 0 | 0 | 0 |
| 2.55 | 2.93 | 0 | 3.57 | 0 | 0 | 0 |
| 2.65 | 2.96 | 0 | 2.76 | 0 | 0 | 0 |
| 2.75 | 2.32 | 0 | 1.87 | 0 | 0 | 0 |
| 2.85 | 1.68 | 0 | 1.32 | 0 | 0 | 0 |
| 2.95 | 1.23 | 0.01 | 0.85 | 0 | 0 | 0 |
| 3.05 | 0.94 | 0.04 | 0.71 | 0 | 0 | 0 |
| 3.15 | 0.79 | 0.11 | 0.56 | 0 | 0.01 | 0 |
| 3.25 | 0.67 | 0.24 | 0.46 | 0 | 0.13 | 0 |
| 3.35 | 0.64 | 0.37 | 0.44 | 0.04 | 0.43 | 0 |
| 3.45 | 0.73 | 0.58 | 0.42 | 0.18 | 0.97 | 0 |
| 3.55 | 0.77 | 0.79 | 0.44 | 1.15 | 1.31 | 0 |
| 3.65 | 0.81 | 0.99 | 0.43 | 2.55 | 1.51 | 0 |
| 3.75 | 0.91 | 1.20 | 0.52 | 2.74 | 1.54 | 0.03 |
| 3.85 | 0.82 | 1.32 | 0.58 | 1.58 | 1.94 | 0.12 |
| 3.95 | 0.71 | 1.38 | 0.67 | 0.59 | 3.08 | 0.33 |
| 4.05 | 0.69 | 1.45 | 0.81 | 0.16 | 4.61 | 0.41 |
| 4.15 | 0.70 | 1.42 | 0.96 | 0.10 | 5.61 | 0.83 |
| 4.25 | 0.75 | 1.43 | 1.17 | 0.22 | 5.10 | 0.92 |
| 4.35 | 0.79 | 1.47 | 1.33 | 0.35 | 3.46 | 0.80 |
| 4.45 | 0.87 | 1.40 | 1.44 | 0.51 | 1.95 | 0.76 |
| 4.55 | 0.96 | 1.32 | 1.57 | 0.63 | 1.21 | 0.54 |
| 4.65 | 1.03 | 1.16 | 1.70 | 0.67 | 0.89 | 0.43 |
| 4.75 | 1.09 | 0.98 | 1.75 | 0.85 | 0.60 | 0.83 |
| 4.85 | 1.16 | 0.81 | 1.76 | 1.00 | 0.51 | 0.89 |
| 4.95 | 1.22 | 0.74 | 1.59 | 1.32 | 0.31 | 1.14 |
| 5.05 | 1.26 | 0.68 | 1.45 | 1.66 | 0.31 | 1.44 |
| 5.15 | 1.28 | 0.63 | 1.22 | 2.20 | 0.30 | 1.85 |
| 5.25 | 1.26 | 0.68 | 0.96 | 2.40 | 0.28 | 1.74 |
| 5.35 | 1.22 | 0.76 | 0.76 | 2.21 | 0.30 | 1.81 |
| 5.45 | 1.12 | 0.89 | 0.66 | 1.91 | 0.42 | 1.59 |
| 5.55 | 1.04 | 0.92 | 0.65 | 1.43 | 0.58 | 1.37 |
| 5.65 | 0.96 | 0.92 | 0.63 | 1.07 | 0.74 | 0.98 |
| 5.75 | 0.90 | 0.89 | 0.71 | 0.84 | 0.91 | 0.67 |
| 5.85 | 0.88 | 0.94 | 0.81 | 0.59 | 0.98 | 0.40 |
| 5.95 | 0.87 | 1.02 | 0.86 | 0.47 | 0.98 | 0.29 |

At 725 K:

| r (Å) | F–F | F–V | F–Sr | V–V | V–Sr | Sr–Sr |
| --- | --- | --- | --- | --- | --- | --- |
| 1.65 | 0 | 1.22 | 0 | 0 | 0 | 0 |
| 1.75 | 0 | 8.65 | 0 | 0 | 0 | 0 |
| 1.85 | 0 | 9.41 | 0 | 0 | 0 | 0 |
| 1.95 | 0 | 4.71 | 0 | 0 | 0 | 0 |
| 2.05 | 0 | 1.66 | 0.01 | 0 | 0 | 0 |
| 2.15 | 0.03 | 0.56 | 0.17 | 0 | 0 | 0 |
| 2.25 | 0.24 | 0.15 | 1.13 | 0 | 0 | 0 |
| 2.35 | 0.97 | 0.05 | 2.64 | 0 | 0 | 0 |
| 2.45 | 2.05 | 0.01 | 3.51 | 0 | 0 | 0 |
| 2.55 | 2.83 | 0.01 | 3.29 | 0 | 0 | 0 |
| 2.65 | 2.81 | 0 | 2.62 | 0 | 0 | 0 |
| 2.75 | 2.24 | 0 | 1.85 | 0 | 0 | 0 |
| 2.85 | 1.66 | 0 | 1.26 | 0 | 0 | 0 |
| 2.95 | 1.20 | 0.02 | 0.92 | 0 | 0 | 0 |
| 3.05 | 0.97 | 0.05 | 0.78 | 0 | 0 | 0 |
| 3.15 | 0.81 | 0.11 | 0.59 | 0 | 0.02 | 0 |
| 3.25 | 0.70 | 0.21 | 0.55 | 0 | 0.17 | 0 |
| 3.35 | 0.70 | 0.37 | 0.47 | 0.02 | 0.52 | 0 |
| 3.45 | 0.76 | 0.54 | 0.50 | 0.27 | 0.90 | 0 |
| 3.55 | 0.82 | 0.77 | 0.47 | 1.17 | 1.26 | 0 |
| 3.65 | 0.84 | 1.00 | 0.49 | 2.18 | 1.54 | 0 |
| 3.75 | 0.89 | 1.20 | 0.56 | 2.55 | 1.71 | 0 |
| 3.85 | 0.82 | 1.26 | 0.59 | 1.70 | 2.13 | 0.09 |
| 3.95 | 0.74 | 1.38 | 0.71 | 0.74 | 2.92 | 0.21 |
| 4.05 | 0.72 | 1.39 | 0.80 | 0.30 | 4.52 | 0.25 |
| 4.15 | 0.72 | 1.44 | 0.95 | 0.12 | 5.46 | 0.62 |
| 4.25 | 0.75 | 1.46 | 1.15 | 0.22 | 4.78 | 0.73 |
| 4.35 | 0.81 | 1.49 | 1.29 | 0.28 | 3.25 | 0.88 |
| 4.45 | 0.85 | 1.41 | 1.42 | 0.46 | 1.98 | 0.79 |
| 4.55 | 0.91 | 1.30 | 1.56 | 0.61 | 1.31 | 0.86 |
| 4.65 | 0.99 | 1.12 | 1.67 | 0.81 | 0.87 | 0.85 |
| 4.75 | 1.06 | 1.00 | 1.69 | 0.85 | 0.69 | 0.78 |
| 4.85 | 1.13 | 0.86 | 1.69 | 1.14 | 0.47 | 1.13 |
| 4.95 | 1.20 | 0.74 | 1.57 | 1.27 | 0.46 | 1.26 |
| 5.05 | 1.25 | 0.69 | 1.44 | 1.59 | 0.37 | 1.52 |
| 5.15 | 1.25 | 0.67 | 1.17 | 2.02 | 0.37 | 1.47 |
| 5.25 | 1.24 | 0.69 | 0.98 | 2.09 | 0.38 | 1.73 |
| 5.35 | 1.19 | 0.77 | 0.81 | 2.16 | 0.37 | 1.67 |
| 5.45 | 1.12 | 0.86 | 0.76 | 1.95 | 0.51 | 1.43 |
| 5.55 | 1.06 | 0.89 | 0.68 | 1.57 | 0.58 | 1.12 |
| 5.65 | 1.00 | 0.90 | 0.68 | 1.25 | 0.69 | 0.96 |
| 5.75 | 0.95 | 0.91 | 0.73 | 0.82 | 0.83 | 0.74 |
| 5.85 | 0.91 | 0.95 | 0.82 | 0.70 | 0.88 | 0.56 |
| 5.95 | 0.91 | 1.02 | 0.87 | 0.61 | 0.96 | 0.47 |

At 875 K:

| r (Å) | F–F | F–V | F–Sr | V–V | V–Sr | Sr–Sr |
| --- | --- | --- | --- | --- | --- | --- |
| 1.55 | 0 | 0.02 | 0 | 0 | 0 | 0 |
| 1.65 | 0 | 1.64 | 0 | 0 | 0 | 0 |
| 1.75 | 0 | 8.60 | 0 | 0 | 0 | 0 |
| 1.85 | 0 | 9.01 | 0 | 0 | 0 | 0 |
| 1.95 | 0 | 4.65 | 0 | 0 | 0 | 0 |
| 2.05 | 0.01 | 1.76 | 0.02 | 0 | 0 | 0 |
| 2.15 | 0.06 | 0.67 | 0.27 | 0 | 0 | 0 |
| 2.25 | 0.37 | 0.24 | 1.34 | 0 | 0 | 0 |
| 2.35 | 1.11 | 0.10 | 2.74 | 0 | 0 | 0 |
| 2.45 | 2.02 | 0.04 | 3.40 | 0 | 0 | 0 |
| 2.55 | 2.62 | 0.03 | 3.04 | 0 | 0 | 0 |
| 2.65 | 2.61 | 0.02 | 2.41 | 0 | 0 | 0 |
| 2.75 | 2.11 | 0.02 | 1.74 | 0 | 0 | 0 |
| 2.85 | 1.60 | 0.02 | 1.21 | 0 | 0 | 0 |
| 2.95 | 1.23 | 0.03 | 0.94 | 0 | 0 | 0 |
| 3.05 | 0.96 | 0.06 | 0.74 | 0 | 0.01 | 0 |
| 3.15 | 0.86 | 0.12 | 0.59 | 0 | 0.07 | 0 |
| 3.25 | 0.79 | 0.22 | 0.54 | 0 | 0.16 | 0 |
| 3.35 | 0.77 | 0.34 | 0.52 | 0.04 | 0.51 | 0 |
| 3.45 | 0.83 | 0.54 | 0.52 | 0.26 | 0.99 | 0 |
| 3.55 | 0.87 | 0.69 | 0.55 | 0.93 | 1.29 | 0 |
| 3.65 | 0.91 | 0.92 | 0.59 | 1.68 | 1.67 | 0.02 |
| 3.75 | 0.90 | 1.14 | 0.63 | 2.16 | 2.15 | 0.05 |
| 3.85 | 0.83 | 1.20 | 0.70 | 1.90 | 2.75 | 0.10 |
| 3.95 | 0.75 | 1.30 | 0.83 | 1.04 | 3.40 | 0.14 |
| 4.05 | 0.72 | 1.40 | 0.96 | 0.47 | 4.39 | 0.28 |
| 4.15 | 0.72 | 1.47 | 0.99 | 0.28 | 4.88 | 0.54 |
| 4.25 | 0.73 | 1.49 | 1.12 | 0.23 | 4.00 | 0.66 |
| 4.35 | 0.79 | 1.41 | 1.21 | 0.25 | 2.92 | 0.71 |
| 4.45 | 0.84 | 1.40 | 1.35 | 0.40 | 1.83 | 0.74 |
| 4.55 | 0.89 | 1.30 | 1.44 | 0.57 | 1.19 | 1.07 |
| 4.65 | 0.97 | 1.19 | 1.53 | 0.72 | 0.81 | 0.93 |
| 4.75 | 1.04 | 1.03 | 1.57 | 0.99 | 0.60 | 0.88 |
| 4.85 | 1.11 | 0.91 | 1.60 | 1.31 | 0.53 | 1.08 |
| 4.95 | 1.13 | 0.80 | 1.50 | 1.43 | 0.46 | 0.99 |
| 5.05 | 1.19 | 0.76 | 1.33 | 1.63 | 0.40 | 1.17 |
| 5.15 | 1.20 | 0.73 | 1.19 | 1.78 | 0.40 | 0.98 |
| 5.25 | 1.21 | 0.74 | 1.03 | 1.86 | 0.48 | 1.20 |
| 5.35 | 1.18 | 0.76 | 0.90 | 1.89 | 0.52 | 1.17 |
| 5.45 | 1.13 | 0.82 | 0.82 | 1.76 | 0.61 | 1.10 |
| 5.55 | 1.09 | 0.87 | 0.75 | 1.59 | 0.64 | 1.20 |
| 5.65 | 1.05 | 0.88 | 0.76 | 1.49 | 0.72 | 1.18 |
| 5.75 | 1.01 | 0.93 | 0.81 | 1.24 | 0.69 | 1.12 |
| 5.85 | 0.98 | 0.95 | 0.81 | 1.04 | 0.74 | 1.15 |
| 5.95 | 0.97 | 1.03 | 0.84 | 0.91 | 0.75 | 0.96 |

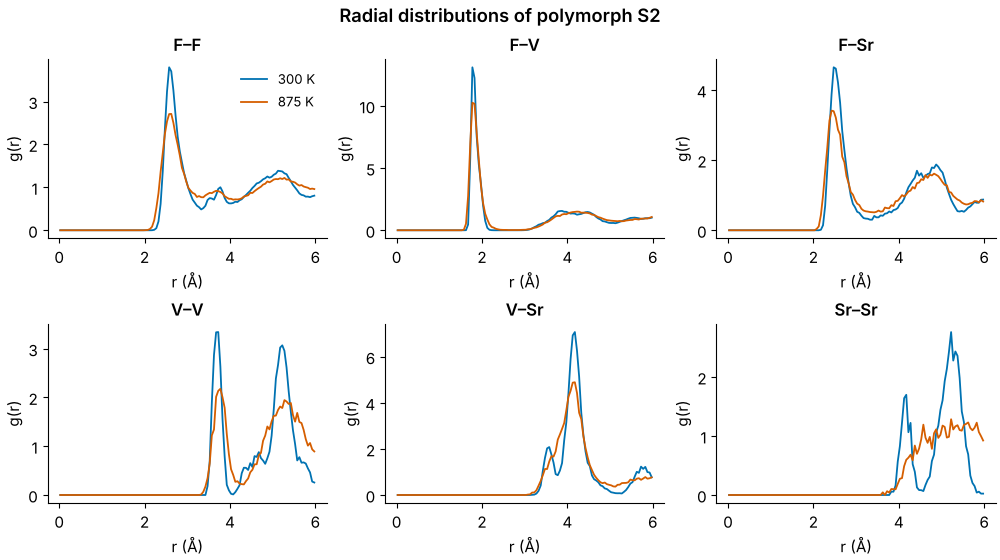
The radial distribution of each pair of elements in polymorph S2, at 300 and 875 K.

The number of neighbours is the integral of 4πr²ρ g(r) out to the minimum after the first peak, on the finer steps. A peak under 0.8 doesn't count, and a pair is left out unless g(r), smoothed, then falls to under 1 and under 0.6 of the peak within the range gathered.

| T (K) | Pair | Peak (Å) | Height | Minimum (Å) | Of the second round the first | Of the first round the second |
| --- | --- | --- | --- | --- | --- | --- |
| 300 | F–F | 2.58 | 3.8 | 3.35 | 8.81 | 8.81 |
| 450 | F–F | 2.58 | 3.5 | 3.35 | 8.67 | 8.67 |
| 600 | F–F | 2.62 | 3.1 | 3.35 | 8.50 | 8.50 |
| 725 | F–F | 2.58 | 2.9 | 3.35 | 8.35 | 8.35 |
| 875 | F–F | 2.62 | 2.7 | 4.15 | 14.07 | 14.07 |
| 300 | F–V | 1.78 | 13.1 | 2.45 | 1.15 | 6.00 |
| 450 | F–V | 1.78 | 12.4 | 2.50 | 1.15 | 6.00 |
| 600 | F–V | 1.83 | 11.6 | 2.65 | 1.15 | 6.00 |
| 725 | F–V | 1.83 | 10.7 | 2.75 | 1.15 | 6.00 |
| 875 | F–V | 1.78 | 10.2 | 2.75 | 1.15 | 5.97 |
| 300 | F–Sr | 2.48 | 4.6 | 3.30 | 1.07 | 9.29 |
| 450 | F–Sr | 2.48 | 4.1 | 3.35 | 1.07 | 9.30 |
| 600 | F–Sr | 2.48 | 3.9 | 3.45 | 1.09 | 9.46 |
| 725 | F–Sr | 2.48 | 3.5 | 3.55 | 1.12 | 9.73 |
| 875 | F–Sr | 2.43 | 3.4 | 3.40 | 1.01 | 8.80 |
| 300 | V–V | 3.73 | 3.3 | 4.10 | 1.60 | 1.60 |
| 450 | V–V | 3.73 | 3.2 | 4.10 | 1.61 | 1.61 |
| 600 | V–V | 3.73 | 2.9 | 4.15 | 1.61 | 1.61 |
| 725 | V–V | 3.73 | 2.9 | 4.20 | 1.62 | 1.62 |
| 875 | V–V | 3.78 | 2.2 | 4.30 | 1.61 | 1.61 |
| 450 | V–Sr | 4.17 | 6.5 | 5.25 | 4.81 | 8.02 |
| 600 | V–Sr | 4.17 | 5.8 | 5.25 | 4.77 | 7.96 |
| 725 | V–Sr | 4.17 | 5.5 | 5.20 | 4.70 | 7.83 |
| 875 | V–Sr | 4.17 | 4.9 | 5.10 | 4.42 | 7.37 |
| 300 | Sr–Sr | 4.17 | 1.7 | 4.55 | 0.67 | 0.67 |
| 450 | Sr–Sr | 4.17 | 1.3 | 4.60 | 0.68 | 0.68 |
| 600 | Sr–Sr | 4.28 | 1.0 | 4.65 | 0.71 | 0.71 |

### Vibrational spectra

Each element's spectrum is the power of the Fourier transform of its velocities, in overlapping windows of 4 ps, with the frequencies corrected for the time step. For comparison the 1224 harmonic modes of the same box were found at 0 K by finite displacements, up to 23.4 THz, and none is imaginary beyond 0.3i THz. The difference between the two is from expansion and anharmonic motion.

The spectrum of F in 1/THz, smoothed by a Gaussian of σ = 0.30 THz, up to 26.8 THz and without the empty rows:

| THz | Harmonic | 300 K | 450 K | 600 K | 725 K | 875 K |
| --- | --- | --- | --- | --- | --- | --- |
| 0.25 | 0.002 | 0.003 | 0.004 | 0.006 | 0.007 | 0.013 |
| 0.75 | 0.013 | 0.016 | 0.017 | 0.021 | 0.024 | 0.033 |
| 1.25 | 0.032 | 0.036 | 0.037 | 0.043 | 0.047 | 0.054 |
| 1.75 | 0.041 | 0.051 | 0.056 | 0.062 | 0.063 | 0.069 |
| 2.25 | 0.053 | 0.063 | 0.066 | 0.071 | 0.070 | 0.072 |
| 2.75 | 0.069 | 0.076 | 0.072 | 0.075 | 0.071 | 0.071 |
| 3.25 | 0.078 | 0.079 | 0.074 | 0.071 | 0.069 | 0.070 |
| 3.75 | 0.077 | 0.077 | 0.075 | 0.070 | 0.071 | 0.071 |
| 4.25 | 0.082 | 0.080 | 0.077 | 0.077 | 0.077 | 0.074 |
| 4.75 | 0.090 | 0.089 | 0.081 | 0.082 | 0.078 | 0.076 |
| 5.25 | 0.093 | 0.085 | 0.080 | 0.079 | 0.077 | 0.075 |
| 5.75 | 0.073 | 0.073 | 0.073 | 0.073 | 0.071 | 0.070 |
| 6.25 | 0.064 | 0.070 | 0.070 | 0.069 | 0.069 | 0.066 |
| 6.75 | 0.078 | 0.074 | 0.074 | 0.070 | 0.067 | 0.065 |
| 7.25 | 0.074 | 0.067 | 0.070 | 0.067 | 0.063 | 0.064 |
| 7.75 | 0.063 | 0.066 | 0.069 | 0.068 | 0.066 | 0.066 |
| 8.25 | 0.078 | 0.076 | 0.076 | 0.076 | 0.076 | 0.075 |
| 8.75 | 0.086 | 0.082 | 0.085 | 0.084 | 0.085 | 0.082 |
| 9.25 | 0.093 | 0.082 | 0.085 | 0.083 | 0.085 | 0.083 |
| 9.75 | 0.074 | 0.072 | 0.074 | 0.074 | 0.076 | 0.075 |
| 10.25 | 0.066 | 0.068 | 0.065 | 0.064 | 0.062 | 0.061 |
| 10.75 | 0.048 | 0.049 | 0.047 | 0.046 | 0.045 | 0.044 |
| 11.25 | 0.018 | 0.027 | 0.030 | 0.031 | 0.032 | 0.033 |
| 11.75 | 0.015 | 0.020 | 0.022 | 0.023 | 0.025 | 0.027 |
| 12.25 | 0.016 | 0.016 | 0.019 | 0.020 | 0.022 | 0.024 |
| 12.75 | 0.007 | 0.014 | 0.018 | 0.020 | 0.023 | 0.024 |
| 13.25 | 0.001 | 0.018 | 0.022 | 0.024 | 0.024 | 0.024 |
| 13.75 | 0.013 | 0.026 | 0.027 | 0.027 | 0.025 | 0.023 |
| 14.25 | 0.028 | 0.033 | 0.028 | 0.025 | 0.024 | 0.022 |
| 14.75 | 0.042 | 0.033 | 0.025 | 0.021 | 0.021 | 0.020 |
| 15.25 | 0.046 | 0.022 | 0.018 | 0.017 | 0.018 | 0.019 |
| 15.75 | 0.021 | 0.013 | 0.014 | 0.016 | 0.018 | 0.020 |
| 16.25 | 0.013 | 0.011 | 0.014 | 0.017 | 0.021 | 0.023 |
| 16.75 | 0.009 | 0.017 | 0.020 | 0.022 | 0.024 | 0.025 |
| 17.25 | 0.026 | 0.027 | 0.027 | 0.027 | 0.027 | 0.026 |
| 17.75 | 0.033 | 0.032 | 0.033 | 0.030 | 0.031 | 0.028 |
| 18.25 | 0.036 | 0.034 | 0.034 | 0.031 | 0.031 | 0.028 |
| 18.75 | 0.033 | 0.033 | 0.032 | 0.031 | 0.032 | 0.029 |
| 19.25 | 0.032 | 0.035 | 0.035 | 0.034 | 0.033 | 0.029 |
| 19.75 | 0.038 | 0.038 | 0.038 | 0.034 | 0.032 | 0.028 |
| 20.25 | 0.044 | 0.035 | 0.035 | 0.031 | 0.028 | 0.024 |
| 20.75 | 0.039 | 0.027 | 0.025 | 0.024 | 0.021 | 0.019 |
| 21.25 | 0.021 | 0.018 | 0.016 | 0.015 | 0.015 | 0.016 |
| 21.75 | 0.013 | 0.013 | 0.012 | 0.012 | 0.012 | 0.013 |
| 22.25 | 0.010 | 0.010 | 0.009 | 0.010 | 0.010 | 0.011 |
| 22.75 | 0.009 | 0.007 | 0.007 | 0.008 | 0.008 | 0.009 |
| 23.25 | 0.004 | 0.003 | 0.004 | 0.004 | 0.005 | 0.006 |
| 23.75 | 0.001 | 0.001 | 0.002 | 0.002 | 0.003 | 0.004 |
| 24.25 | 0.000 | 0.001 | 0.001 | 0.002 | 0.002 | 0.002 |
| 24.75 | 0.000 | 0.001 | 0.001 | 0.001 | 0.001 | 0.002 |
| 25.25 | 0.000 | 0.000 | 0.001 | 0.001 | 0.001 | 0.001 |
| 25.75 | 0.000 | 0.000 | 0.001 | 0.001 | 0.001 | 0.001 |
| 26.25 | 0.000 | 0.000 | 0.000 | 0.001 | 0.001 | 0.001 |
| 26.75 | 0.000 | 0.000 | 0.000 | 0.001 | 0.001 | 0.001 |

The spectrum of V in 1/THz, smoothed by a Gaussian of σ = 0.30 THz, up to 26.8 THz and without the empty rows:

| THz | Harmonic | 300 K | 450 K | 600 K | 725 K | 875 K |
| --- | --- | --- | --- | --- | --- | --- |
| 0.25 | 0.006 | 0.004 | 0.005 | 0.007 | 0.008 | 0.015 |
| 0.75 | 0.021 | 0.025 | 0.025 | 0.029 | 0.032 | 0.042 |
| 1.25 | 0.049 | 0.053 | 0.052 | 0.058 | 0.063 | 0.069 |
| 1.75 | 0.063 | 0.070 | 0.071 | 0.078 | 0.075 | 0.082 |
| 2.25 | 0.065 | 0.071 | 0.074 | 0.078 | 0.073 | 0.076 |
| 2.75 | 0.072 | 0.076 | 0.073 | 0.072 | 0.067 | 0.065 |
| 3.25 | 0.075 | 0.068 | 0.065 | 0.058 | 0.058 | 0.056 |
| 3.75 | 0.059 | 0.056 | 0.055 | 0.049 | 0.049 | 0.050 |
| 4.25 | 0.049 | 0.047 | 0.046 | 0.045 | 0.045 | 0.046 |
| 4.75 | 0.042 | 0.043 | 0.040 | 0.043 | 0.041 | 0.043 |
| 5.25 | 0.042 | 0.039 | 0.036 | 0.037 | 0.036 | 0.038 |
| 5.75 | 0.031 | 0.031 | 0.033 | 0.032 | 0.032 | 0.034 |
| 6.25 | 0.024 | 0.030 | 0.032 | 0.033 | 0.034 | 0.033 |
| 6.75 | 0.033 | 0.035 | 0.036 | 0.037 | 0.037 | 0.035 |
| 7.25 | 0.042 | 0.038 | 0.043 | 0.043 | 0.040 | 0.041 |
| 7.75 | 0.049 | 0.050 | 0.053 | 0.054 | 0.051 | 0.051 |
| 8.25 | 0.061 | 0.061 | 0.061 | 0.061 | 0.062 | 0.062 |
| 8.75 | 0.055 | 0.062 | 0.066 | 0.067 | 0.068 | 0.072 |
| 9.25 | 0.075 | 0.070 | 0.076 | 0.074 | 0.075 | 0.076 |
| 9.75 | 0.076 | 0.075 | 0.077 | 0.075 | 0.076 | 0.075 |
| 10.25 | 0.072 | 0.075 | 0.070 | 0.067 | 0.066 | 0.065 |
| 10.75 | 0.057 | 0.056 | 0.053 | 0.050 | 0.049 | 0.048 |
| 11.25 | 0.029 | 0.033 | 0.036 | 0.036 | 0.036 | 0.033 |
| 11.75 | 0.024 | 0.027 | 0.028 | 0.029 | 0.026 | 0.022 |
| 12.25 | 0.031 | 0.021 | 0.021 | 0.021 | 0.020 | 0.016 |
| 12.75 | 0.014 | 0.013 | 0.014 | 0.015 | 0.016 | 0.014 |
| 13.25 | 0.001 | 0.011 | 0.014 | 0.014 | 0.015 | 0.014 |
| 13.75 | 0.008 | 0.014 | 0.015 | 0.015 | 0.015 | 0.014 |
| 14.25 | 0.017 | 0.016 | 0.015 | 0.015 | 0.016 | 0.015 |
| 14.75 | 0.017 | 0.015 | 0.014 | 0.014 | 0.017 | 0.017 |
| 15.25 | 0.014 | 0.013 | 0.013 | 0.016 | 0.020 | 0.021 |
| 15.75 | 0.008 | 0.012 | 0.015 | 0.021 | 0.027 | 0.029 |
| 16.25 | 0.007 | 0.018 | 0.025 | 0.031 | 0.039 | 0.039 |
| 16.75 | 0.025 | 0.038 | 0.042 | 0.044 | 0.050 | 0.047 |
| 17.25 | 0.070 | 0.061 | 0.061 | 0.057 | 0.057 | 0.052 |
| 17.75 | 0.082 | 0.072 | 0.073 | 0.064 | 0.063 | 0.053 |
| 18.25 | 0.078 | 0.073 | 0.072 | 0.064 | 0.059 | 0.052 |
| 18.75 | 0.066 | 0.066 | 0.060 | 0.056 | 0.051 | 0.049 |
| 19.25 | 0.062 | 0.061 | 0.053 | 0.051 | 0.049 | 0.046 |
| 19.75 | 0.058 | 0.055 | 0.051 | 0.049 | 0.047 | 0.043 |
| 20.25 | 0.047 | 0.047 | 0.047 | 0.046 | 0.043 | 0.040 |
| 20.75 | 0.049 | 0.042 | 0.041 | 0.040 | 0.036 | 0.036 |
| 21.25 | 0.043 | 0.040 | 0.035 | 0.034 | 0.032 | 0.033 |
| 21.75 | 0.040 | 0.037 | 0.033 | 0.031 | 0.031 | 0.031 |
| 22.25 | 0.036 | 0.030 | 0.028 | 0.029 | 0.029 | 0.028 |
| 22.75 | 0.033 | 0.022 | 0.021 | 0.021 | 0.021 | 0.022 |
| 23.25 | 0.017 | 0.011 | 0.011 | 0.011 | 0.012 | 0.015 |
| 23.75 | 0.002 | 0.004 | 0.005 | 0.005 | 0.007 | 0.009 |
| 24.25 | 0.000 | 0.002 | 0.003 | 0.003 | 0.004 | 0.005 |
| 24.75 | 0.000 | 0.001 | 0.002 | 0.002 | 0.003 | 0.004 |
| 25.25 | 0.000 | 0.001 | 0.001 | 0.002 | 0.002 | 0.003 |
| 25.75 | 0.000 | 0.001 | 0.001 | 0.001 | 0.002 | 0.002 |
| 26.25 | 0.000 | 0.001 | 0.001 | 0.001 | 0.001 | 0.002 |
| 26.75 | 0.000 | 0.001 | 0.001 | 0.001 | 0.001 | 0.001 |

The spectrum of Sr in 1/THz, smoothed by a Gaussian of σ = 0.30 THz, up to 26.8 THz and without the empty rows:

| THz | Harmonic | 300 K | 450 K | 600 K | 725 K | 875 K |
| --- | --- | --- | --- | --- | --- | --- |
| 0.25 | 0.010 | 0.012 | 0.015 | 0.022 | 0.029 | 0.047 |
| 0.75 | 0.045 | 0.069 | 0.077 | 0.093 | 0.108 | 0.119 |
| 1.25 | 0.131 | 0.159 | 0.173 | 0.184 | 0.191 | 0.185 |
| 1.75 | 0.197 | 0.222 | 0.226 | 0.223 | 0.219 | 0.214 |
| 2.25 | 0.211 | 0.226 | 0.228 | 0.218 | 0.218 | 0.214 |
| 2.75 | 0.226 | 0.227 | 0.222 | 0.211 | 0.210 | 0.220 |
| 3.25 | 0.218 | 0.211 | 0.211 | 0.207 | 0.208 | 0.207 |
| 3.75 | 0.194 | 0.203 | 0.203 | 0.207 | 0.202 | 0.183 |
| 4.25 | 0.199 | 0.190 | 0.181 | 0.184 | 0.174 | 0.152 |
| 4.75 | 0.195 | 0.161 | 0.142 | 0.138 | 0.127 | 0.114 |
| 5.25 | 0.161 | 0.108 | 0.094 | 0.086 | 0.081 | 0.078 |
| 5.75 | 0.069 | 0.054 | 0.053 | 0.050 | 0.051 | 0.055 |
| 6.25 | 0.024 | 0.029 | 0.033 | 0.033 | 0.033 | 0.039 |
| 6.75 | 0.018 | 0.021 | 0.024 | 0.024 | 0.024 | 0.028 |
| 7.25 | 0.015 | 0.017 | 0.019 | 0.018 | 0.019 | 0.020 |
| 7.75 | 0.014 | 0.015 | 0.016 | 0.015 | 0.015 | 0.016 |
| 8.25 | 0.012 | 0.013 | 0.013 | 0.013 | 0.013 | 0.015 |
| 8.75 | 0.009 | 0.011 | 0.011 | 0.011 | 0.012 | 0.014 |
| 9.25 | 0.010 | 0.011 | 0.011 | 0.011 | 0.011 | 0.013 |
| 9.75 | 0.010 | 0.010 | 0.011 | 0.010 | 0.010 | 0.012 |
| 10.25 | 0.009 | 0.009 | 0.009 | 0.008 | 0.009 | 0.009 |
| 10.75 | 0.005 | 0.005 | 0.006 | 0.006 | 0.006 | 0.007 |
| 11.25 | 0.001 | 0.003 | 0.003 | 0.004 | 0.004 | 0.005 |
| 11.75 | 0.001 | 0.002 | 0.002 | 0.003 | 0.003 | 0.004 |
| 12.25 | 0.001 | 0.001 | 0.002 | 0.002 | 0.002 | 0.003 |
| 12.75 | 0.000 | 0.001 | 0.001 | 0.002 | 0.002 | 0.002 |
| 13.25 | 0.000 | 0.001 | 0.001 | 0.001 | 0.002 | 0.002 |
| 13.75 | 0.000 | 0.001 | 0.001 | 0.001 | 0.001 | 0.002 |
| 14.25 | 0.001 | 0.001 | 0.001 | 0.001 | 0.001 | 0.001 |
| 14.75 | 0.001 | 0.001 | 0.001 | 0.001 | 0.001 | 0.001 |
| 15.25 | 0.001 | 0.001 | 0.001 | 0.001 | 0.001 | 0.001 |
| 15.75 | 0.000 | 0.000 | 0.001 | 0.001 | 0.001 | 0.001 |
| 16.25 | 0.000 | 0.000 | 0.001 | 0.001 | 0.001 | 0.001 |
| 16.75 | 0.000 | 0.000 | 0.001 | 0.001 | 0.001 | 0.001 |
| 17.25 | 0.001 | 0.001 | 0.001 | 0.001 | 0.001 | 0.001 |
| 17.75 | 0.001 | 0.001 | 0.001 | 0.001 | 0.001 | 0.001 |
| 18.25 | 0.001 | 0.001 | 0.001 | 0.001 | 0.001 | 0.001 |
| 18.75 | 0.001 | 0.001 | 0.001 | 0.001 | 0.001 | 0.001 |
| 19.25 | 0.001 | 0.001 | 0.001 | 0.001 | 0.001 | 0.001 |
| 19.75 | 0.001 | 0.001 | 0.001 | 0.001 | 0.001 | 0.001 |
| 20.25 | 0.001 | 0.001 | 0.001 | 0.001 | 0.001 | 0.001 |
| 20.75 | 0.001 | 0.001 | 0.001 | 0.000 | 0.000 | 0.000 |
| 21.25 | 0.001 | 0.000 | 0.000 | 0.000 | 0.000 | 0.000 |

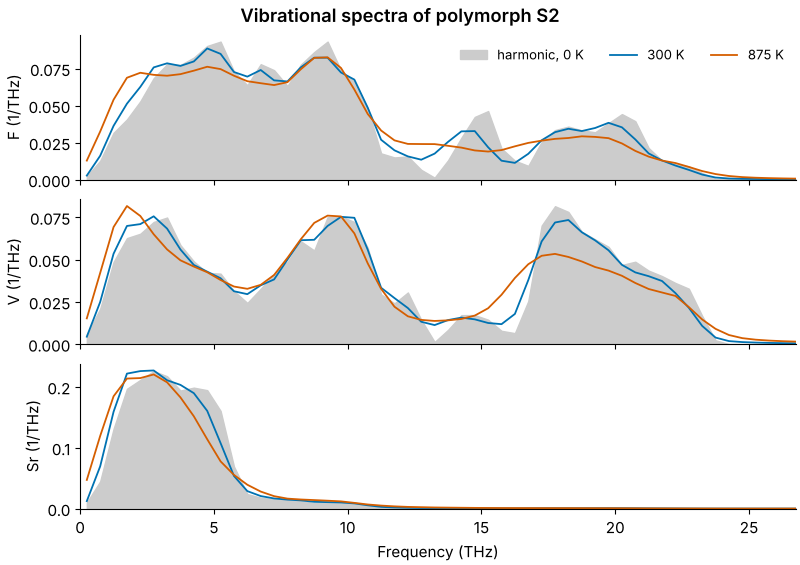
Each element's vibrational spectrum in polymorph S2, from its velocities at 300 and 875 K, over the harmonic spectrum of the same box at 0 K (grey). Each curve has an area of 1.

Each element's mean frequency is the first moment of its spectrum before smoothing, from 0.2 THz to a quarter above the highest harmonic mode. Broad tails count in it, so it can rise while the peaks fall. The table has it in THz, with the error from the scatter between parts of the run, and its change from the harmonic one.

| Element | Harmonic | 300 K | 450 K | 600 K | 725 K | 875 K |
| --- | --- | --- | --- | --- | --- | --- |
| F | 9.38 | 9.15 ± 0.07 (−2.4%) | 9.16 ± 0.01 (−2.4%) | 9.05 ± 0.05 (−3.5%) | 9.08 ± 0.04 (−3.2%) | 8.93 ± 0.04 (−4.8%) |
| V | 11.36 | 11.15 ± 0.07 (−1.8%) | 11.07 ± 0.05 (−2.6%) | 10.95 ± 0.08 (−3.6%) | 10.98 ± 0.04 (−3.3%) | 10.75 ± 0.07 (−5.3%) |
| Sr | 3.64 | 3.52 ± 0.02 (−3.3%) | 3.50 ± 0.01 (−4.0%) | 3.46 ± 0.02 (−4.9%) | 3.43 ± 0.03 (−5.9%) | 3.44 ± 0.02 (−5.6%) |

In the runs beside the melt the potential warned, for 6% of the configurations, that its answers are less reliable.

